# Simulated properties of Hf8GaMo4, polymorph S5

Hf8GaMo4 is treated as an alloy, with no charges. A structure search gave the polymorphs and their orderings their names. “The learned potential” is the interatomic potential of that search. PET-MAD and PET-OMat are open learned potentials, and are named wherever they're used. Our DFT code, like VASP, is a plane-wave DFT code. These logs supplement a report on the compound, whose other calculations supply the inputs that aren't derived here.

S5, an ordered state, as partly relaxed in r²SCAN+rVV10 with no U, in fractional coordinates:
P1; a 5.299, b 5.300, c 30.663, α 87.2, β 87.3, γ 60.2
Hf 0.960 0.621 0.913
Hf 0.636 0.268 0.913
Hf 0.489 0.651 0.755
Hf 0.834 0.983 0.717
Hf 0.307 0.954 0.861
Hf 0.292 0.937 0.952
Hf 0.164 0.300 0.755
Hf 0.816 0.965 0.808
Hf 0.538 0.671 0.580
Hf 0.201 0.338 0.581
Hf 0.592 0.156 0.421
Hf 0.935 0.488 0.382
Hf 0.838 0.016 0.527
Hf 0.865 0.997 0.620
Hf 0.252 0.819 0.418
Hf 0.837 0.548 0.475
Hf 0.615 0.192 0.244
Hf 0.287 0.854 0.243
Hf 0.939 0.574 0.091
Hf 0.277 0.915 0.055
Hf 0.948 0.539 0.198
Hf 0.945 0.513 0.285
Hf 0.602 0.247 0.075
Hf 0.950 0.051 0.152
Ga 0.311 0.460 0.834
Ga 0.812 0.460 0.834
Ga 0.351 0.518 0.501
Mo 0.350 0.990 0.668
Mo 0.280 0.430 0.999
Mo 0.786 0.429 0.999
Mo 0.436 0.506 0.333
Mo 0.847 0.492 0.668
Mo 0.348 0.489 0.668
Mo 0.322 0.032 0.498
Mo 0.786 0.923 0.999
Mo 0.935 0.004 0.333
Mo 0.438 0.003 0.333
Mo 0.446 0.557 0.152
Mo 0.446 0.049 0.152
Hf has 11 to 16 neighbours at 2.62–3.64 Å (uncounted ones from 3.50); Ga has 10 neighbours at 2.64–3.01 Å; Mo has 10 or 12 neighbours at 2.61–3.26 Å (uncounted ones from 3.30).

A calculation below may use another cell or other axes, or relax the structure again.

## Charges and bonding of Hf8GaMo4 in polymorph S5

It is one ordered structure, in space group P1.

Bader's analysis divides space at the surfaces across which the electron density has no gradient, so that each nucleus has a basin. The basins were found in the density of all electrons, rebuilt from the projector-augmented waves, with the weights of Yu and Trinkle in critic2. The smooth valence density was then added up in them, since a grid can't resolve the cusps at the nuclei.

The cell has 39 atoms, and these vectors in Å, which fix the axes x, y and z and all fractional coordinates: a₁ = (5.2990, 0.0024, -0.0070); a₂ = (2.6284, 4.6026, 0.0099); a₃ = (1.4741, 0.8394, 30.6156). The density is that of r²SCAN+rVV10 in VASP at 600 eV, on a 7×7×1 mesh of k-points, and is tabulated on a grid of 90×90×512 points.

```
       N       E                     dE             d eps       ncg     rms          rms(c)
DAV:   1    -0.149808765321E+04   -0.14981E+04   -0.10032E-03 21345   0.649E-02    0.235E-01
DAV:   2    -0.149810156738E+04   -0.13914E-01   -0.90922E-02 23790   0.346E-01    0.700E-01
DAV:   3    -0.149808688945E+04    0.14678E-01   -0.97801E-02 21855   0.351E-01    0.253E-01
DAV:   4    -0.149808822052E+04   -0.13311E-02   -0.92030E-03 20490   0.140E-01    0.220E-01
DAV:   5    -0.149809202278E+04   -0.38023E-02   -0.47519E-02 22005   0.238E-01    0.472E-01
DAV:   6    -0.149808736884E+04    0.46539E-02   -0.20250E-02 20820   0.172E-01    0.209E-01
DAV:   7    -0.149808769516E+04   -0.32632E-03   -0.62354E-04 19350   0.435E-02    0.235E-01
DAV:   8    -0.149808770486E+04   -0.97043E-05   -0.51087E-05 13980   0.145E-02
   1 F= -.14980877E+04 E0= -.14980022E+04  d E =-.171055E+00
```

This is critic2's table, with the atoms in order of atomic number. Volumes are in bohr³, each of 0.14818 Å³. The last column has the valence electrons in each basin, and the columns cp, ncp and mult, which label the sites, aren't used. Nor are Pop and Lap, the sums of the whole density and its Laplacian, which the cusps spoil.

```
* Integrated atomic properties
# Integrable properties 1 to 4
# Id   cp   ncp   Name  Z   mult     Volume            Pop             Lap          electrons
  1    1    1      Ga   31  --   1.36847812E+02  3.21955281E+01  6.27038233E+00  1.44538795E+01
  2    2    2      Ga   31  --   1.36842452E+02  3.18243263E+01  7.05242392E+00  1.44535323E+01
  3    3    3      Ga   31  --   1.34205892E+02  3.13953718E+01 -7.98523839E+00  1.44312680E+01
  4    4    4      Mo   42  --   1.41079690E+02  4.19155567E+01  1.49720732E+01  1.50147909E+01
  5    5    5      Mo   42  --   1.40554644E+02  4.17698519E+01 -1.73228572E+00  1.50041217E+01
  6    6    6      Mo   42  --   1.40250358E+02  4.14479203E+01  1.38809207E+00  1.49851950E+01
  7    7    7      Mo   42  --   1.40830544E+02  4.14448699E+01  2.36746467E+01  1.49764457E+01
  8    8    8      Mo   42  --   1.41686420E+02  4.20494723E+01  6.93584627E+00  1.50037905E+01
  9    9    9      Mo   42  --   1.41346522E+02  4.31579894E+01 -7.58111001E-01  1.49819139E+01
  10   10   10     Mo   42  --   1.58600054E+02  4.64784992E+01  5.93140537E+00  1.54559719E+01
  11   11   11     Mo   42  --   1.39452192E+02  4.17503390E+01 -1.36151301E+00  1.49989008E+01
  12   12   12     Mo   42  --   1.41328536E+02  4.14625514E+01  1.80058610E+01  1.49856980E+01
  13   13   13     Mo   42  --   1.41854216E+02  4.14517946E+01  9.20908316E-01  1.49913971E+01
  14   14   14     Mo   42  --   1.52129851E+02  4.21330259E+01  6.34871756E-01  1.53010825E+01
  15   15   15     Mo   42  --   1.51698755E+02  4.18340110E+01  1.92390318E+01  1.52886929E+01
  16   16   16     Hf   72  --   1.20187296E+02  6.76331838E+01  1.89563037E+00  1.11884816E+01
  17   17   17     Hf   72  --   1.19211244E+02  6.92785474E+01 -2.58580704E+00  1.11474405E+01
  18   18   18     Hf   72  --   1.21240512E+02  6.84784103E+01  1.39313264E-02  1.11850208E+01
  19   19   19     Hf   72  --   1.22391751E+02  6.99352041E+01 -1.18626637E+01  1.14058454E+01
  20   20   20     Hf   72  --   1.24637392E+02  6.99199437E+01 -6.54845157E+00  1.13114358E+01
  21   21   21     Hf   72  --   1.21458211E+02  6.77562424E+01 -5.87554483E+00  1.13727752E+01
  22   22   22     Hf   72  --   1.21277306E+02  7.11095353E+01  1.43192266E-01  1.11844666E+01
  23   23   23     Hf   72  --   1.23313803E+02  6.91285266E+01 -6.95700684E+00  1.12760066E+01
  24   24   24     Hf   72  --   1.22077805E+02  6.96425161E+01 -8.96035041E+00  1.11845114E+01
  25   25   25     Hf   72  --   1.21593320E+02  6.74099446E+01  7.20883316E+00  1.12070219E+01
  26   26   26     Hf   72  --   1.21573273E+02  6.90099394E+01 -1.08895611E+00  1.11798999E+01
  27   27   27     Hf   72  --   1.17165751E+02  7.04201518E+01 -2.09379340E+01  1.12058826E+01
  28   28   28     Hf   72  --   1.25221254E+02  7.02261003E+01  3.48034577E+00  1.13716098E+01
  29   29   29     Hf   72  --   1.19340323E+02  6.99252774E+01 -7.39615285E+00  1.12964363E+01
  30   30   30     Hf   72  --   1.20278129E+02  6.99316090E+01 -1.07452430E-01  1.12264975E+01
  31   31   31     Hf   72  --   1.24409548E+02  6.85926927E+01 -2.07418885E+00  1.13871538E+01
  32   32   32     Hf   72  --   1.22780194E+02  6.97238635E+01 -1.08947345E+01  1.12182149E+01
  33   33   33     Hf   72  --   1.22885867E+02  6.89198859E+01  6.53137801E+00  1.12239488E+01
  34   34   34     Hf   72  --   1.14262261E+02  6.89372301E+01 -6.48636758E+00  1.09861356E+01
  35   35   35     Hf   72  --   1.11540133E+02  7.12348500E+01  5.61513892E+00  1.09235483E+01
  36   36   36     Hf   72  --   1.29551662E+02  6.89232294E+01 -1.65650206E+00  1.16380154E+01
  37   37   37     Hf   72  --   1.20603651E+02  7.60449259E+01 -1.69592487E+01  1.14168337E+01
  38   38   38     Hf   72  --   1.15469683E+02  6.93562041E+01  9.68225868E+00  1.15142571E+01
  39   39   39     Hf   72  --   1.16328080E+02  7.00129577E+01 -1.73677416E+01  1.16218784E+01
------------------------------------------------------------------------------------------------
  Sum                            5.03750639E+03  2.27386208E+03  1.75504056E-12  4.94999999E+02
```

critic2 took 9.3 s, reading the grids included, with 16 threads (AMD EPYC).

The basins hold 495.000 of the cell's 495 valence electrons, and fill 746.48 of its 746.48 Å³. An atom's charge is the valence count that the calculation gives it, less the electrons N in its basin. Its radius is that of a sphere of the basin's volume.

| Site | Atoms | Fractional position | Valence | N | Charge (e) | Volume (Å³) | Radius (Å) |
| --- | --- | --- | --- | --- | --- | --- | --- |
| Hf1 | 1 | 0.960 0.621 0.913 | 12 | 11.188 | +0.812 | 17.81 | 1.62 |
| Hf2 | 1 | 0.636 0.268 0.913 | 12 | 11.147 | +0.853 | 17.67 | 1.62 |
| Hf3 | 1 | 0.489 0.651 0.755 | 12 | 11.185 | +0.815 | 17.97 | 1.62 |
| Hf4 | 1 | 0.834 0.983 0.717 | 12 | 11.406 | +0.594 | 18.14 | 1.63 |
| Hf5 | 1 | 0.307 0.954 0.861 | 12 | 11.311 | +0.689 | 18.47 | 1.64 |
| Hf6 | 1 | 0.292 0.937 0.952 | 12 | 11.373 | +0.627 | 18.00 | 1.63 |
| Hf7 | 1 | 0.164 0.300 0.755 | 12 | 11.184 | +0.816 | 17.97 | 1.62 |
| Hf8 | 1 | 0.816 0.965 0.808 | 12 | 11.276 | +0.724 | 18.27 | 1.63 |
| Hf9 | 1 | 0.538 0.671 0.580 | 12 | 11.184 | +0.816 | 18.09 | 1.63 |
| Hf10 | 1 | 0.201 0.338 0.581 | 12 | 11.207 | +0.793 | 18.02 | 1.63 |
| Hf11 | 1 | 0.592 0.156 0.421 | 12 | 11.180 | +0.820 | 18.02 | 1.63 |
| Hf12 | 1 | 0.935 0.488 0.382 | 12 | 11.206 | +0.794 | 17.36 | 1.61 |
| Hf13 | 1 | 0.838 0.016 0.527 | 12 | 11.372 | +0.628 | 18.56 | 1.64 |
| Hf14 | 1 | 0.865 0.997 0.620 | 12 | 11.296 | +0.704 | 17.68 | 1.62 |
| Hf15 | 1 | 0.252 0.819 0.418 | 12 | 11.226 | +0.774 | 17.82 | 1.62 |
| Hf16 | 1 | 0.837 0.548 0.475 | 12 | 11.387 | +0.613 | 18.44 | 1.64 |
| Hf17 | 1 | 0.615 0.192 0.244 | 12 | 11.218 | +0.782 | 18.19 | 1.63 |
| Hf18 | 1 | 0.287 0.854 0.243 | 12 | 11.224 | +0.776 | 18.21 | 1.63 |
| Hf19 | 1 | 0.939 0.574 0.091 | 12 | 10.986 | +1.014 | 16.93 | 1.59 |
| Hf20 | 1 | 0.277 0.915 0.055 | 12 | 10.924 | +1.076 | 16.53 | 1.58 |
| Hf21 | 1 | 0.949 0.539 0.198 | 12 | 11.638 | +0.362 | 19.20 | 1.66 |
| Hf22 | 1 | 0.945 0.513 0.285 | 12 | 11.417 | +0.583 | 17.87 | 1.62 |
| Hf23 | 1 | 0.602 0.247 0.075 | 12 | 11.514 | +0.486 | 17.11 | 1.60 |
| Hf24 | 1 | 0.950 0.051 0.152 | 12 | 11.622 | +0.378 | 17.24 | 1.60 |
| Ga1 | 1 | 0.311 0.460 0.834 | 13 | 14.454 | -1.454 | 20.28 | 1.69 |
| Ga2 | 1 | 0.812 0.460 0.834 | 13 | 14.454 | -1.454 | 20.28 | 1.69 |
| Ga3 | 1 | 0.351 0.518 0.500 | 13 | 14.431 | -1.431 | 19.89 | 1.68 |
| Mo1 | 1 | 0.350 0.990 0.668 | 14 | 15.015 | -1.015 | 20.91 | 1.71 |
| Mo2 | 1 | 0.280 0.430 0.999 | 14 | 15.004 | -1.004 | 20.83 | 1.71 |
| Mo3 | 1 | 0.786 0.429 0.999 | 14 | 14.985 | -0.985 | 20.78 | 1.71 |
| Mo4 | 1 | 0.436 0.506 0.333 | 14 | 14.976 | -0.976 | 20.87 | 1.71 |
| Mo5 | 1 | 0.847 0.492 0.668 | 14 | 15.004 | -1.004 | 21.00 | 1.71 |
| Mo6 | 1 | 0.348 0.489 0.668 | 14 | 14.982 | -0.982 | 20.95 | 1.71 |
| Mo7 | 1 | 0.322 0.032 0.498 | 14 | 15.456 | -1.456 | 23.50 | 1.78 |
| Mo8 | 1 | 0.786 0.923 0.999 | 14 | 14.999 | -0.999 | 20.66 | 1.70 |
| Mo9 | 1 | 0.935 0.004 0.333 | 14 | 14.986 | -0.986 | 20.94 | 1.71 |
| Mo10 | 1 | 0.438 0.003 0.333 | 14 | 14.991 | -0.991 | 21.02 | 1.71 |
| Mo11 | 1 | 0.446 0.557 0.152 | 14 | 15.301 | -1.301 | 22.54 | 1.75 |
| Mo12 | 1 | 0.446 0.049 0.152 | 14 | 15.289 | -1.289 | 22.48 | 1.75 |

For an error bar the charges were found again in r²SCAN with lighter settings: 500 eV, a 5×5×1 mesh, a grid of 80×80×432 points and no rVV10.

```
* Integrated atomic properties
# Integrable properties 1 to 4
# Id   cp   ncp   Name  Z   mult     Volume            Pop             Lap          electrons
  1    1    1      Ga   31  --   1.36740045E+02  3.14854453E+01 -1.65218831E+01  1.44513441E+01
  2    2    2      Ga   31  --   1.36721076E+02  3.15011348E+01 -9.97962184E+00  1.44504398E+01
  3    3    3      Ga   31  --   1.34029031E+02  3.14172646E+01 -1.61201539E+01  1.44241327E+01
  4    4    4      Mo   42  --   1.41008416E+02  4.16576869E+01 -9.37909490E+00  1.50092378E+01
  5    5    5      Mo   42  --   1.40568896E+02  4.13425011E+01 -2.93748549E+00  1.50039207E+01
  6    6    6      Mo   42  --   1.40204754E+02  4.13637353E+01  8.04077920E-03  1.49820983E+01
  7    7    7      Mo   42  --   1.40763224E+02  4.16629051E+01 -1.28601313E+01  1.49718472E+01
  8    8    8      Mo   42  --   1.41636915E+02  4.14258437E+01 -6.44455839E+00  1.49988461E+01
  9    9    9      Mo   42  --   1.41339398E+02  4.17341069E+01  1.37595978E+00  1.49796798E+01
  10   10   10     Mo   42  --   1.58179316E+02  4.20962107E+01 -5.26465583E+00  1.54489675E+01
  11   11   11     Mo   42  --   1.39359393E+02  4.14357044E+01 -3.19916362E+00  1.49948676E+01
  12   12   12     Mo   42  --   1.41255935E+02  4.26095253E+01 -2.31203842E+01  1.49805643E+01
  13   13   13     Mo   42  --   1.41785718E+02  4.25254048E+01 -1.74396606E+00  1.49863439E+01
  14   14   14     Mo   42  --   1.52027446E+02  4.16423606E+01  1.40672198E+00  1.52974449E+01
  15   15   15     Mo   42  --   1.51598858E+02  4.16688049E+01 -8.60540710E+00  1.52851831E+01
  16   16   16     Hf   72  --   1.20061147E+02  6.61532603E+01 -3.17610856E-01  1.11848697E+01
  17   17   17     Hf   72  --   1.19173973E+02  6.86228659E+01  1.37651057E+00  1.11465379E+01
  18   18   18     Hf   72  --   1.21115717E+02  7.12957502E+01 -1.02130447E+01  1.11811260E+01
  19   19   19     Hf   72  --   1.23165887E+02  6.81784013E+01  4.36976515E+00  1.14298132E+01
  20   20   20     Hf   72  --   1.24561574E+02  7.12987075E+01  1.61513601E+01  1.13103830E+01
  21   21   21     Hf   72  --   1.22020240E+02  6.98795323E+01  1.22048579E+01  1.13893602E+01
  22   22   22     Hf   72  --   1.21157636E+02  7.01136535E+01  1.23202805E+01  1.11807473E+01
  23   23   23     Hf   72  --   1.22962773E+02  7.09902019E+01  9.19685608E+00  1.12678629E+01
  24   24   24     Hf   72  --   1.21970772E+02  6.84087181E+01  8.68832059E+01  1.11819712E+01
  25   25   25     Hf   72  --   1.21387288E+02  1.37847022E+02 -6.88284287E+01  1.12018310E+01
  26   26   26     Hf   72  --   1.21492330E+02  6.70101752E+01  2.72640348E+00  1.11783818E+01
  27   27   27     Hf   72  --   1.17825924E+02  7.96638626E+01  3.22507389E+01  1.12255222E+01
  28   28   28     Hf   72  --   1.25176618E+02  7.24022972E+01 -5.15572308E+00  1.13705588E+01
  29   29   29     Hf   72  --   1.20055075E+02  7.00176933E+01 -2.56783092E+00  1.13187156E+01
  30   30   30     Hf   72  --   1.20069008E+02  6.63493183E+01 -2.58810590E+00  1.12214253E+01
  31   31   31     Hf   72  --   1.24426308E+02  7.29644003E+01  2.20796133E+01  1.13876661E+01
  32   32   32     Hf   72  --   1.22754975E+02  6.59951233E+01 -9.86128664E-01  1.12182049E+01
  33   33   33     Hf   72  --   1.22891415E+02  7.22441246E+01  3.77860553E-01  1.12253087E+01
  34   34   34     Hf   72  --   1.14291387E+02  6.85608638E+01 -4.48062903E+00  1.09875359E+01
  35   35   35     Hf   72  --   1.11884715E+02  6.71698658E+01 -4.33663685E+00  1.09346192E+01
  36   36   36     Hf   72  --   1.29312958E+02  6.90837926E+01  2.41523727E+00  1.16310737E+01
  37   37   37     Hf   72  --   1.21214704E+02  7.03649014E+01  4.56436574E+00  1.14371132E+01
  38   38   38     Hf   72  --   1.14834225E+02  7.09969340E+01  8.88262518E-01  1.14970080E+01
  39   39   39     Hf   72  --   1.16481318E+02  7.20291960E+01  5.05460397E+00  1.16274514E+01
------------------------------------------------------------------------------------------------
  Sum                            5.03750639E+03  2.34320930E+03  4.24122959E-11  4.95000005E+02
```

critic2 took 7.8 s, reading the grids included, with 16 threads (AMD EPYC).

The error bar is the size of the change in each element's mean. It covers the settings, but neither the functional nor the choice of how to divide space.

| Element | First run (e) | Lighter settings (e) | ± |
| --- | --- | --- | --- |
| Hf | +0.722 | +0.719 | 0.003 |
| Ga | -1.446 | -1.442 | 0.004 |
| Mo | -1.082 | -1.078 | 0.004 |

Hirshfeld's rule divides space otherwise. It shares the density at each point among the atoms in proportion to their free, neutral densities, and usually gives smaller charges. Here it was applied to the smooth valence density of the first run.

```
* Integrated atomic properties
# Integrable properties 1 to 4
# Id   cp   ncp   Name  Z   mult     Volume            Pop             Lap          electrons
  1    1    1      Ga   31  --   9.60901547E+01  3.08217119E+01 -8.94242866E-01  1.30643704E+01
  2    2    2      Ga   31  --   9.60936204E+01  3.04509512E+01 -8.83316190E-01  1.30644803E+01
  3    3    3      Ga   31  --   9.49455551E+01  3.00675726E+01 -9.31577423E-01  1.30909093E+01
  4    4    4      Mo   42  --   1.13510103E+02  4.08811327E+01 -4.17699205E-01  1.39518174E+01
  5    5    5      Mo   42  --   1.12910661E+02  4.07407717E+01 -4.24063831E-01  1.39464606E+01
  6    6    6      Mo   42  --   1.12997823E+02  4.04382790E+01 -4.23479092E-01  1.39472024E+01
  7    7    7      Mo   42  --   1.13899205E+02  4.04457687E+01 -4.03262277E-01  1.39484539E+01
  8    8    8      Mo   42  --   1.13906529E+02  4.10249556E+01 -4.20679876E-01  1.39509821E+01
  9    9    9      Mo   42  --   1.13955643E+02  4.21545443E+01 -4.26007948E-01  1.39503822E+01
  10   10   10     Mo   42  --   1.16910900E+02  4.49980618E+01 -5.52026355E-01  1.39268843E+01
  11   11   11     Mo   42  --   1.12568967E+02  4.07282117E+01 -4.21417492E-01  1.39477417E+01
  12   12   12     Mo   42  --   1.14026585E+02  4.04560584E+01 -4.05663604E-01  1.39504720E+01
  13   13   13     Mo   42  --   1.14116060E+02  4.04403276E+01 -4.05883421E-01  1.39516557E+01
  14   14   14     Mo   42  --   1.15268445E+02  4.07974728E+01 -5.52977749E-01  1.39233359E+01
  15   15   15     Mo   42  --   1.15243099E+02  4.05118318E+01 -5.48710887E-01  1.39240713E+01
  16   16   16     Hf   72  --   1.42701373E+02  6.84222405E+01  3.92789095E-01  1.19916026E+01
  17   17   17     Hf   72  --   1.43170469E+02  7.01047223E+01  3.80788261E-01  1.19867663E+01
  18   18   18     Hf   72  --   1.44286823E+02  6.92645520E+01  3.87617183E-01  1.19845865E+01
  19   19   19     Hf   72  --   1.38402286E+02  7.05640586E+01  3.17751344E-01  1.20572656E+01
  20   20   20     Hf   72  --   1.43455851E+02  7.05830143E+01  4.54857231E-01  1.19831867E+01
  21   21   21     Hf   72  --   1.38249256E+02  6.84161933E+01  3.29478766E-01  1.20563256E+01
  22   22   22     Hf   72  --   1.44298598E+02  7.18961394E+01  3.52484288E-01  1.19844093E+01
  23   23   23     Hf   72  --   1.43552126E+02  6.98301242E+01  4.60220700E-01  1.19861762E+01
  24   24   24     Hf   72  --   1.44934392E+02  7.04258902E+01  3.15733244E-01  1.19831079E+01
  25   25   25     Hf   72  --   1.43870100E+02  6.81830354E+01  3.64898146E-01  1.19967518E+01
  26   26   26     Hf   72  --   1.44285263E+02  6.97947904E+01  3.26131372E-01  1.19808089E+01
  27   27   27     Hf   72  --   1.39136114E+02  7.12342808E+01  3.05116568E-01  1.20416903E+01
  28   28   28     Hf   72  --   1.42076211E+02  7.08521231E+01  3.63002862E-01  1.20147814E+01
  29   29   29     Hf   72  --   1.38893901E+02  7.06628033E+01  3.13322350E-01  1.20565512E+01
  30   30   30     Hf   72  --   1.41852862E+02  7.07012230E+01  3.57593246E-01  1.20150944E+01
  31   31   31     Hf   72  --   1.40962160E+02  6.92195293E+01  3.98231900E-01  1.20327601E+01
  32   32   32     Hf   72  --   1.45133730E+02  7.04760778E+01  2.78592925E-01  1.19841911E+01
  33   33   33     Hf   72  --   1.44915265E+02  6.96664331E+01  2.73848928E-01  1.19846681E+01
  34   34   34     Hf   72  --   1.41885366E+02  6.98908815E+01  3.38887048E-01  1.19552610E+01
  35   35   35     Hf   72  --   1.41171022E+02  7.22701609E+01  3.59114974E-01  1.19776902E+01
  36   36   36     Hf   72  --   1.39210913E+02  6.93045200E+01  2.26689041E-01  1.20363079E+01
  37   37   37     Hf   72  --   1.37254231E+02  7.66773045E+01  2.43644660E-01  1.20731049E+01
  38   38   38     Hf   72  --   1.29358582E+02  6.99464255E+01  3.19043299E-01  1.21365326E+01
  39   39   39     Hf   72  --   1.28006146E+02  7.05179043E+01  2.51170781E-01  1.21611588E+01
------------------------------------------------------------------------------------------------
  Sum                            5.03750639E+03  2.27386208E+03 -1.19766830E-09  4.94999999E+02
```

critic2 took 25.3 s, reading the grids included, with 16 threads (AMD EPYC).

| Element | Valence | Mean N | Hirshfeld charge (e) | Bader charge (e) |
| --- | --- | --- | --- | --- |
| Hf | 12 | 12.019 | -0.019 | +0.722 |
| Ga | 13 | 13.073 | -0.073 | -1.446 |
| Mo | 14 | 13.943 | +0.057 | -1.082 |

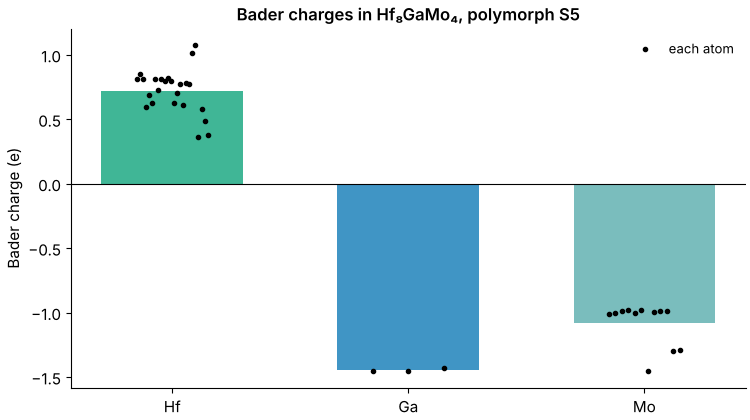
The Bader charge of each atom (dots) and each element's mean (bars).

Neighbours are pairs with no third atom in the sphere that they span, and within 1.2 times either atom's nearest distance, with each distance scaled by the two covalent radii. A contact with under a fifth of the density of the densest one between the same elements is left out, as is one whose line dips twice. Along each pair's straight line the density of all electrons was interpolated, and its least value found. That lies close to the bond critical point of an unbent bond. It is low where closed shells touch, and higher where electrons are shared. Its place divides the distance into two radii.

| Pair | Distance (Å) | In the cell | Least density (e/Å³) | First radius (Å) | Second radius (Å) |
| --- | --- | --- | --- | --- | --- |
| Mo11–Mo12 | 2.605 | 1 | 0.461 | 1.30 | 1.30 |
| Mo2–Mo3 | 2.615 | 1 | 0.450 | 1.31 | 1.31 |
| Mo3–Mo8 | 2.617 | 1 | 0.447 | 1.31 | 1.31 |
| Mo2–Mo8 | 2.624 | 1 | 0.443 | 1.31 | 1.31 |
| Mo10–Mo9 | 2.635 | 1 | 0.435 | 1.32 | 1.32 |
| Mo10–Mo4 | 2.639 | 1 | 0.433 | 1.32 | 1.32 |
| Mo1–Mo6 | 2.643 | 1 | 0.430 | 1.32 | 1.32 |
| Mo5–Mo6 | 2.647 | 1 | 0.426 | 1.32 | 1.32 |
| Mo1–Mo5 | 2.648 | 1 | 0.425 | 1.32 | 1.32 |
| Mo5–Mo6 | 2.652 | 1 | 0.423 | 1.33 | 1.33 |
| Mo1–Mo6 | 2.657 | 1 | 0.420 | 1.33 | 1.33 |
| Mo4–Mo9 | 2.658 | 1 | 0.418 | 1.33 | 1.33 |
| Mo4–Mo9 | 2.661 | 1 | 0.418 | 1.33 | 1.33 |
| Mo10–Mo4 | 2.661 | 1 | 0.418 | 1.33 | 1.33 |
| Mo10–Mo9 | 2.664 | 1 | 0.416 | 1.33 | 1.33 |
| Mo1–Mo5 | 2.671 | 1 | 0.410 | 1.34 | 1.34 |
| Mo3–Mo8 | 2.683 | 1 | 0.404 | 1.34 | 1.34 |
| Mo2–Mo3 | 2.684 | 1 | 0.402 | 1.34 | 1.34 |
| Mo2–Mo8 | 2.695 | 1 | 0.396 | 1.35 | 1.35 |
| Mo11–Mo12 | 2.695 | 1 | 0.401 | 1.35 | 1.35 |
| Ga3–Mo7 | 2.650 | 1 | 0.341 | 1.32 | 1.32 |
| Ga3–Mo7 | 2.660 | 1 | 0.331 | 1.33 | 1.33 |
| Ga1–Ga2 | 2.645 | 1 | 0.297 | 1.32 | 1.32 |
| Ga1–Ga2 | 2.654 | 1 | 0.295 | 1.33 | 1.33 |
| Hf16–Ga3 | 2.732 | 1 | 0.287 | 1.34 | 1.39 |
| Hf13–Ga3 | 2.756 | 1 | 0.277 | 1.35 | 1.41 |
| Hf8–Ga2 | 2.767 | 1 | 0.268 | 1.36 | 1.41 |
| Hf5–Ga1 | 2.772 | 1 | 0.265 | 1.36 | 1.41 |
| Hf8–Ga2 | 2.772 | 1 | 0.265 | 1.36 | 1.41 |
| Hf8–Ga1 | 2.776 | 1 | 0.264 | 1.36 | 1.42 |
| Hf5–Ga1 | 2.777 | 1 | 0.263 | 1.36 | 1.42 |
| Hf8–Ga1 | 2.780 | 1 | 0.263 | 1.36 | 1.42 |
| Hf5–Ga2 | 2.783 | 1 | 0.262 | 1.36 | 1.42 |
| Hf5–Ga2 | 2.784 | 1 | 0.261 | 1.36 | 1.42 |
| Hf16–Ga3 | 2.796 | 1 | 0.263 | 1.37 | 1.43 |
| Hf13–Ga3 | 2.813 | 1 | 0.262 | 1.38 | 1.43 |
| Hf10–Ga3 | 2.825 | 1 | 0.241 | 1.38 | 1.44 |
| Hf15–Ga3 | 2.847 | 1 | 0.236 | 1.40 | 1.45 |
| Hf2–Ga2 | 2.854 | 1 | 0.234 | 1.40 | 1.46 |
| Hf2–Ga1 | 2.859 | 1 | 0.233 | 1.40 | 1.46 |
| Hf7–Ga1 | 2.864 | 1 | 0.231 | 1.40 | 1.46 |
| Hf3–Ga2 | 2.872 | 1 | 0.228 | 1.38 | 1.49 |
| Hf1–Ga2 | 2.873 | 1 | 0.229 | 1.41 | 1.47 |
| Hf1–Ga1 | 2.873 | 1 | 0.229 | 1.38 | 1.49 |
| Hf7–Ga2 | 2.873 | 1 | 0.228 | 1.38 | 1.49 |
| Hf3–Ga1 | 2.875 | 1 | 0.227 | 1.38 | 1.50 |
| Hf9–Ga3 | 2.973 | 1 | 0.203 | 1.43 | 1.55 |
| Hf11–Ga3 | 3.012 | 1 | 0.199 | 1.45 | 1.57 |
| Hf24–Mo12 | 2.623 | 1 | 0.407 | 1.29 | 1.34 |
| Hf24–Mo11 | 2.631 | 1 | 0.401 | 1.29 | 1.34 |
| Hf24–Mo12 | 2.676 | 1 | 0.387 | 1.31 | 1.36 |
| Hf24–Mo11 | 2.688 | 1 | 0.380 | 1.32 | 1.37 |
| Hf13–Mo7 | 2.725 | 1 | 0.323 | 1.31 | 1.42 |
| Hf16–Mo7 | 2.746 | 1 | 0.337 | 1.32 | 1.43 |
| Hf16–Mo7 | 2.751 | 1 | 0.331 | 1.32 | 1.43 |
| Hf23–Mo2 | 2.790 | 1 | 0.309 | 1.34 | 1.45 |
| Hf23–Mo11 | 2.792 | 1 | 0.315 | 1.34 | 1.45 |
| Hf23–Mo12 | 2.792 | 1 | 0.315 | 1.34 | 1.45 |
| Hf23–Mo3 | 2.796 | 1 | 0.307 | 1.37 | 1.43 |
| Hf23–Mo8 | 2.797 | 1 | 0.305 | 1.37 | 1.43 |
| Hf15–Mo7 | 2.853 | 1 | 0.283 | 1.37 | 1.48 |
| Hf13–Mo7 | 2.881 | 1 | 0.277 | 1.38 | 1.50 |
| Hf11–Mo7 | 2.915 | 1 | 0.261 | 1.40 | 1.52 |
| Hf10–Mo7 | 2.966 | 1 | 0.242 | 1.42 | 1.54 |
| Hf21–Mo11 | 2.978 | 1 | 0.244 | 1.43 | 1.55 |
| Hf21–Mo12 | 2.986 | 1 | 0.242 | 1.43 | 1.55 |
| Hf9–Mo7 | 3.006 | 1 | 0.231 | 1.44 | 1.56 |
| Hf14–Mo1 | 3.006 | 1 | 0.240 | 1.44 | 1.56 |
| Hf1–Mo8 | 3.007 | 1 | 0.244 | 1.41 | 1.59 |
| Hf6–Mo2 | 3.012 | 1 | 0.234 | 1.45 | 1.57 |
| Hf6–Mo8 | 3.015 | 1 | 0.233 | 1.45 | 1.57 |
| Hf6–Mo2 | 3.016 | 1 | 0.233 | 1.45 | 1.57 |
| Hf6–Mo8 | 3.016 | 1 | 0.233 | 1.45 | 1.57 |
| Hf4–Mo1 | 3.019 | 1 | 0.233 | 1.45 | 1.57 |
| Hf15–Mo4 | 3.019 | 1 | 0.240 | 1.45 | 1.57 |
| Hf22–Mo9 | 3.019 | 1 | 0.233 | 1.45 | 1.57 |
| Hf6–Mo3 | 3.020 | 1 | 0.231 | 1.45 | 1.57 |
| Hf14–Mo6 | 3.020 | 1 | 0.233 | 1.45 | 1.57 |
| Hf22–Mo4 | 3.023 | 1 | 0.233 | 1.45 | 1.57 |
| Hf15–Mo9 | 3.024 | 1 | 0.236 | 1.45 | 1.57 |
| Hf6–Mo3 | 3.025 | 1 | 0.231 | 1.45 | 1.57 |
| Hf22–Mo10 | 3.027 | 1 | 0.231 | 1.45 | 1.57 |
| Hf22–Mo4 | 3.027 | 1 | 0.230 | 1.45 | 1.57 |
| Hf22–Mo9 | 3.029 | 1 | 0.229 | 1.45 | 1.58 |
| Hf21–Mo11 | 3.030 | 1 | 0.232 | 1.45 | 1.58 |
| Hf4–Mo6 | 3.031 | 1 | 0.231 | 1.45 | 1.58 |
| Hf14–Mo5 | 3.031 | 1 | 0.231 | 1.45 | 1.58 |
| Hf12–Mo10 | 3.035 | 1 | 0.234 | 1.46 | 1.58 |
| Hf21–Mo12 | 3.035 | 1 | 0.231 | 1.46 | 1.58 |
| Hf1–Mo3 | 3.036 | 1 | 0.234 | 1.43 | 1.61 |
| Hf12–Mo4 | 3.036 | 1 | 0.231 | 1.46 | 1.58 |
| Hf15–Mo10 | 3.037 | 1 | 0.235 | 1.46 | 1.58 |
| Hf22–Mo10 | 3.037 | 1 | 0.229 | 1.46 | 1.58 |
| Hf1–Mo2 | 3.038 | 1 | 0.234 | 1.43 | 1.61 |
| Hf14–Mo5 | 3.039 | 1 | 0.233 | 1.46 | 1.58 |
| Hf4–Mo5 | 3.042 | 1 | 0.228 | 1.46 | 1.58 |
| Hf12–Mo9 | 3.042 | 1 | 0.230 | 1.46 | 1.58 |
| Hf2–Mo8 | 3.045 | 1 | 0.233 | 1.46 | 1.58 |
| Hf4–Mo5 | 3.052 | 1 | 0.225 | 1.46 | 1.59 |
| Hf3–Mo1 | 3.053 | 1 | 0.231 | 1.43 | 1.62 |
| Hf12–Mo9 | 3.061 | 1 | 0.231 | 1.47 | 1.59 |
| Hf12–Mo4 | 3.063 | 1 | 0.229 | 1.47 | 1.59 |
| Hf14–Mo1 | 3.065 | 1 | 0.227 | 1.47 | 1.59 |
| Hf10–Mo6 | 3.067 | 1 | 0.227 | 1.47 | 1.59 |
| Hf10–Mo1 | 3.067 | 1 | 0.226 | 1.47 | 1.59 |
| Hf9–Mo5 | 3.070 | 1 | 0.227 | 1.47 | 1.60 |
| Hf14–Mo6 | 3.070 | 1 | 0.224 | 1.47 | 1.60 |
| Hf2–Mo3 | 3.072 | 1 | 0.224 | 1.47 | 1.60 |
| Hf7–Mo1 | 3.072 | 1 | 0.227 | 1.47 | 1.60 |
| Hf4–Mo1 | 3.073 | 1 | 0.222 | 1.48 | 1.60 |
| Hf2–Mo2 | 3.074 | 1 | 0.223 | 1.48 | 1.60 |
| Hf4–Mo6 | 3.076 | 1 | 0.221 | 1.48 | 1.60 |
| Hf3–Mo6 | 3.081 | 1 | 0.221 | 1.45 | 1.63 |
| Hf7–Mo5 | 3.083 | 1 | 0.221 | 1.45 | 1.63 |
| Hf11–Mo9 | 3.083 | 1 | 0.227 | 1.48 | 1.60 |
| Hf12–Mo10 | 3.085 | 1 | 0.224 | 1.48 | 1.60 |
| Hf10–Mo5 | 3.086 | 1 | 0.223 | 1.48 | 1.60 |
| Hf11–Mo4 | 3.091 | 1 | 0.219 | 1.45 | 1.64 |
| Hf7–Mo6 | 3.098 | 1 | 0.218 | 1.46 | 1.64 |
| Hf9–Mo1 | 3.101 | 1 | 0.220 | 1.46 | 1.64 |
| Hf3–Mo5 | 3.104 | 1 | 0.218 | 1.46 | 1.65 |
| Hf9–Mo6 | 3.104 | 1 | 0.216 | 1.46 | 1.65 |
| Hf17–Mo10 | 3.106 | 1 | 0.215 | 1.46 | 1.65 |
| Hf11–Mo10 | 3.107 | 1 | 0.220 | 1.46 | 1.65 |
| Hf17–Mo4 | 3.110 | 1 | 0.213 | 1.46 | 1.65 |
| Hf17–Mo9 | 3.116 | 1 | 0.212 | 1.46 | 1.65 |
| Hf18–Mo10 | 3.138 | 1 | 0.208 | 1.47 | 1.66 |
| Hf18–Mo4 | 3.140 | 1 | 0.207 | 1.48 | 1.66 |
| Hf20–Mo8 | 3.142 | 1 | 0.215 | 1.51 | 1.63 |
| Hf18–Mo9 | 3.153 | 1 | 0.204 | 1.48 | 1.67 |
| Hf20–Mo2 | 3.154 | 1 | 0.211 | 1.51 | 1.64 |
| Hf20–Mo3 | 3.155 | 1 | 0.212 | 1.51 | 1.64 |
| Hf20–Mo2 | 3.155 | 1 | 0.211 | 1.51 | 1.64 |
| Hf18–Mo11 | 3.156 | 1 | 0.206 | 1.48 | 1.67 |
| Hf18–Mo12 | 3.157 | 1 | 0.206 | 1.48 | 1.67 |
| Hf20–Mo8 | 3.160 | 1 | 0.210 | 1.49 | 1.67 |
| Hf19–Mo11 | 3.161 | 1 | 0.209 | 1.49 | 1.68 |
| Hf20–Mo3 | 3.171 | 1 | 0.207 | 1.49 | 1.68 |
| Hf19–Mo12 | 3.172 | 1 | 0.207 | 1.49 | 1.68 |
| Hf19–Mo2 | 3.204 | 1 | 0.199 | 1.51 | 1.70 |
| Hf19–Mo8 | 3.212 | 1 | 0.197 | 1.51 | 1.70 |
| Hf19–Mo3 | 3.216 | 1 | 0.197 | 1.51 | 1.70 |
| Hf17–Mo12 | 3.247 | 1 | 0.192 | 1.53 | 1.72 |
| Hf17–Mo11 | 3.258 | 1 | 0.190 | 1.53 | 1.73 |
| Hf19–Mo11 | 3.297 | 1 | 0.189 | 1.55 | 1.75 |
| Hf19–Mo12 | 3.308 | 1 | 0.188 | 1.55 | 1.75 |
| Hf20–Mo11 | 3.352 | 1 | 0.180 | 1.54 | 1.81 |
| Hf20–Mo12 | 3.355 | 1 | 0.180 | 1.54 | 1.81 |
| Hf21–Hf22 | 2.675 | 1 | 0.250 | 1.34 | 1.34 |
| Hf5–Hf6 | 2.780 | 1 | 0.217 | 1.39 | 1.39 |
| Hf4–Hf8 | 2.784 | 1 | 0.226 | 1.39 | 1.39 |
| Hf13–Hf14 | 2.832 | 1 | 0.225 | 1.42 | 1.42 |
| Hf12–Hf16 | 2.878 | 1 | 0.218 | 1.44 | 1.44 |
| Hf23–Hf24 | 2.892 | 1 | 0.242 | 1.45 | 1.45 |
| Hf12–Hf22 | 2.970 | 1 | 0.212 | 1.49 | 1.49 |
| Hf1–Hf2 | 2.976 | 1 | 0.198 | 1.49 | 1.49 |
| Hf14–Hf4 | 2.984 | 1 | 0.208 | 1.49 | 1.49 |
| Hf3–Hf7 | 2.987 | 1 | 0.196 | 1.49 | 1.49 |
| Hf21–Hf24 | 2.997 | 1 | 0.204 | 1.50 | 1.50 |
| Hf21–Hf24 | 2.999 | 1 | 0.203 | 1.50 | 1.50 |
| Hf13–Hf16 | 3.022 | 1 | 0.203 | 1.51 | 1.51 |
| Hf11–Hf15 | 3.036 | 1 | 0.194 | 1.52 | 1.52 |
| Hf17–Hf18 | 3.048 | 1 | 0.181 | 1.52 | 1.52 |
| Hf17–Hf18 | 3.049 | 1 | 0.180 | 1.52 | 1.52 |
| Hf10–Hf9 | 3.051 | 1 | 0.191 | 1.53 | 1.53 |
| Hf11–Hf15 | 3.052 | 1 | 0.197 | 1.53 | 1.53 |
| Hf10–Hf9 | 3.069 | 1 | 0.194 | 1.53 | 1.53 |
| Hf10–Hf9 | 3.070 | 1 | 0.187 | 1.53 | 1.53 |
| Hf19–Hf23 | 3.081 | 1 | 0.189 | 1.54 | 1.54 |
| Hf17–Hf18 | 3.094 | 1 | 0.187 | 1.55 | 1.55 |
| Hf3–Hf7 | 3.100 | 1 | 0.185 | 1.55 | 1.55 |
| Hf1–Hf2 | 3.106 | 1 | 0.184 | 1.55 | 1.55 |
| Hf3–Hf7 | 3.106 | 1 | 0.184 | 1.55 | 1.55 |
| Hf11–Hf15 | 3.106 | 1 | 0.195 | 1.55 | 1.55 |
| Hf20–Hf23 | 3.106 | 1 | 0.188 | 1.55 | 1.55 |
| Hf5–Hf8 | 3.108 | 2 | 0.190 | 1.55 | 1.55 |
| Hf1–Hf2 | 3.111 | 1 | 0.183 | 1.56 | 1.56 |
| Hf19–Hf23 | 3.112 | 1 | 0.199 | 1.56 | 1.56 |
| Hf20–Hf23 | 3.116 | 1 | 0.187 | 1.56 | 1.56 |
| Hf19–Hf23 | 3.124 | 1 | 0.198 | 1.56 | 1.56 |
| Hf20–Hf6 | 3.147 | 1 | 0.173 | 1.54 | 1.60 |
| Hf20–Hf23 | 3.151 | 1 | 0.194 | 1.58 | 1.58 |
| Hf13–Hf16 | 3.174 | 1 | 0.198 | 1.59 | 1.59 |
| Hf17–Hf24 | 3.186 | 1 | 0.180 | 1.56 | 1.62 |
| Hf11–Hf16 | 3.220 | 1 | 0.199 | 1.61 | 1.61 |
| Hf18–Hf24 | 3.226 | 1 | 0.186 | 1.55 | 1.68 |
| Hf12–Hf15 | 3.227 | 1 | 0.182 | 1.61 | 1.61 |
| Hf12–Hf15 | 3.235 | 1 | 0.174 | 1.62 | 1.62 |
| Hf19–Hf24 | 3.238 | 2 | 0.182 | 1.59 | 1.65 |
| Hf11–Hf12 | 3.248 | 1 | 0.179 | 1.62 | 1.62 |
| Hf4–Hf7 | 3.251 | 1 | 0.183 | 1.63 | 1.63 |
| Hf15–Hf16 | 3.251 | 1 | 0.190 | 1.63 | 1.63 |
| Hf19–Hf20 | 3.253 | 1 | 0.173 | 1.63 | 1.63 |
| Hf3–Hf4 | 3.255 | 1 | 0.185 | 1.63 | 1.63 |
| Hf10–Hf14 | 3.256 | 1 | 0.174 | 1.63 | 1.63 |
| Hf1–Hf6 | 3.257 | 1 | 0.186 | 1.63 | 1.63 |
| Hf2–Hf6 | 3.260 | 1 | 0.185 | 1.63 | 1.63 |
| Hf19–Hf21 | 3.262 | 1 | 0.174 | 1.57 | 1.70 |
| Hf3–Hf4 | 3.263 | 1 | 0.182 | 1.63 | 1.63 |
| Hf19–Hf20 | 3.265 | 1 | 0.172 | 1.63 | 1.63 |
| Hf1–Hf6 | 3.267 | 1 | 0.184 | 1.63 | 1.63 |
| Hf4–Hf7 | 3.269 | 1 | 0.183 | 1.63 | 1.63 |
| Hf19–Hf20 | 3.270 | 1 | 0.164 | 1.64 | 1.64 |
| Hf11–Hf12 | 3.271 | 1 | 0.171 | 1.64 | 1.64 |
| Hf2–Hf6 | 3.276 | 1 | 0.184 | 1.64 | 1.64 |
| Hf14–Hf9 | 3.290 | 1 | 0.175 | 1.65 | 1.65 |
| Hf10–Hf14 | 3.291 | 1 | 0.176 | 1.65 | 1.65 |
| Hf14–Hf9 | 3.292 | 1 | 0.174 | 1.61 | 1.68 |
| Hf14–Hf9 | 3.293 | 1 | 0.177 | 1.61 | 1.68 |
| Hf13–Hf9 | 3.295 | 1 | 0.188 | 1.68 | 1.61 |
| Hf17–Hf22 | 3.295 | 1 | 0.182 | 1.65 | 1.65 |
| Hf12–Hf15 | 3.301 | 1 | 0.178 | 1.62 | 1.68 |
| Hf17–Hf22 | 3.304 | 1 | 0.180 | 1.65 | 1.65 |
| Hf10–Hf14 | 3.305 | 1 | 0.180 | 1.69 | 1.62 |
| Hf20–Hf24 | 3.305 | 1 | 0.173 | 1.59 | 1.72 |
| Hf18–Hf21 | 3.310 | 1 | 0.177 | 1.66 | 1.66 |
| Hf18–Hf22 | 3.318 | 1 | 0.184 | 1.66 | 1.66 |
| Hf3–Hf4 | 3.319 | 1 | 0.175 | 1.66 | 1.66 |
| Hf18–Hf22 | 3.321 | 1 | 0.178 | 1.66 | 1.66 |
| Hf10–Hf13 | 3.323 | 1 | 0.177 | 1.66 | 1.66 |
| Hf4–Hf7 | 3.324 | 1 | 0.174 | 1.66 | 1.66 |
| Hf11–Hf12 | 3.325 | 1 | 0.173 | 1.70 | 1.63 |
| Hf17–Hf22 | 3.327 | 1 | 0.178 | 1.66 | 1.66 |
| Hf1–Hf6 | 3.330 | 1 | 0.175 | 1.67 | 1.67 |
| Hf18–Hf22 | 3.330 | 1 | 0.176 | 1.67 | 1.67 |
| Hf2–Hf6 | 3.339 | 1 | 0.174 | 1.67 | 1.67 |
| Hf17–Hf21 | 3.359 | 1 | 0.183 | 1.65 | 1.71 |
| Hf17–Hf21 | 3.363 | 1 | 0.182 | 1.65 | 1.72 |
| Hf18–Hf21 | 3.376 | 1 | 0.182 | 1.65 | 1.72 |
| Hf18–Hf21 | 3.403 | 1 | 0.179 | 1.67 | 1.74 |
| Hf17–Hf21 | 3.413 | 1 | 0.167 | 1.67 | 1.74 |
| Hf1–Hf5 | 3.418 | 1 | 0.174 | 1.67 | 1.74 |
| Hf2–Hf5 | 3.424 | 1 | 0.173 | 1.68 | 1.75 |
| Hf2–Hf5 | 3.427 | 1 | 0.173 | 1.68 | 1.75 |
| Hf3–Hf8 | 3.431 | 1 | 0.172 | 1.68 | 1.75 |
| Hf7–Hf8 | 3.438 | 1 | 0.171 | 1.68 | 1.75 |
| Hf1–Hf5 | 3.440 | 1 | 0.171 | 1.69 | 1.75 |
| Hf7–Hf8 | 3.442 | 1 | 0.171 | 1.69 | 1.76 |
| Hf3–Hf8 | 3.459 | 1 | 0.169 | 1.69 | 1.76 |
| Hf13–Hf9 | 3.469 | 1 | 0.165 | 1.77 | 1.70 |
| Hf11–Hf16 | 3.470 | 1 | 0.163 | 1.70 | 1.77 |
| Hf16–Hf9 | 3.470 | 1 | 0.150 | 1.84 | 1.63 |
| Hf2–Hf5 | 3.483 | 1 | 0.166 | 1.74 | 1.74 |
| Hf10–Hf13 | 3.488 | 1 | 0.164 | 1.71 | 1.78 |
| Hf11–Hf13 | 3.491 | 1 | 0.140 | 1.68 | 1.82 |
| Hf3–Hf8 | 3.500 | 1 | 0.163 | 1.75 | 1.75 |
| Hf7–Hf8 | 3.503 | 1 | 0.163 | 1.75 | 1.75 |
| Hf1–Hf5 | 3.504 | 1 | 0.164 | 1.75 | 1.75 |
| Hf2–Hf8 | 3.531 | 1 | 0.148 | 1.69 | 1.84 |
| Hf15–Hf16 | 3.534 | 1 | 0.159 | 1.73 | 1.80 |
| Hf1–Hf8 | 3.545 | 1 | 0.146 | 1.70 | 1.84 |
| Hf5–Hf7 | 3.563 | 1 | 0.144 | 1.89 | 1.67 |
| Hf3–Hf5 | 3.568 | 1 | 0.144 | 1.68 | 1.89 |
| Hf10–Hf13 | 3.624 | 1 | 0.163 | 1.74 | 1.88 |
| Hf13–Hf9 | 3.642 | 1 | 0.155 | 1.86 | 1.78 |

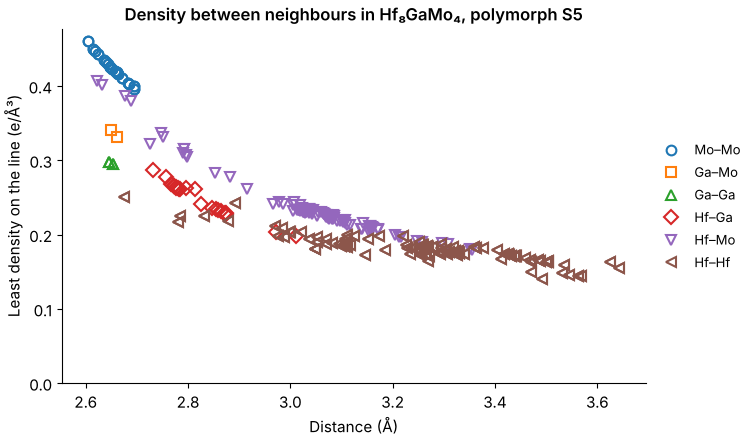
The least electron density on the straight line between each pair of neighbours, against their distance.

This is the density in e/Å³ along the densest contact of each pair of elements, against the share of the way from the first atom to the second.

| Share | Mo–Mo, 2.61 Å | Ga–Mo, 2.65 Å | Ga–Ga, 2.64 Å | Hf–Ga, 2.73 Å | Hf–Mo, 2.62 Å | Hf–Hf, 2.67 Å |
| --- | --- | --- | --- | --- | --- | --- |
| 0.15 | 12.1 | 19.3 | 19.5 | 24.6 | 29.3 | 26.9 |
| 0.20 | 6.46 | 5.53 | 5.6 | 8.27 | 9.54 | 8.88 |
| 0.25 | 3.71 | 1.84 | 1.84 | 3.6 | 4.31 | 3.95 |
| 0.30 | 1.95 | 0.844 | 0.804 | 1.59 | 2.02 | 1.78 |
| 0.35 | 1.06 | 0.531 | 0.482 | 0.743 | 1.01 | 0.837 |
| 0.40 | 0.662 | 0.408 | 0.358 | 0.417 | 0.586 | 0.442 |
| 0.45 | 0.503 | 0.357 | 0.31 | 0.307 | 0.433 | 0.29 |
| 0.50 | 0.461 | 0.341 | 0.297 | 0.288 | 0.41 | 0.25 |
| 0.55 | 0.503 | 0.368 | 0.31 | 0.309 | 0.472 | 0.288 |
| 0.60 | 0.662 | 0.484 | 0.358 | 0.362 | 0.649 | 0.438 |
| 0.65 | 1.06 | 0.812 | 0.482 | 0.474 | 1.06 | 0.83 |
| 0.70 | 1.95 | 1.6 | 0.806 | 0.745 | 1.94 | 1.77 |
| 0.75 | 3.71 | 3.28 | 1.84 | 1.59 | 3.67 | 3.93 |
| 0.80 | 6.46 | 6.06 | 5.6 | 4.77 | 6.39 | 8.86 |
| 0.85 | 12.1 | 11.4 | 19.5 | 17.2 | 11.8 | 26.9 |

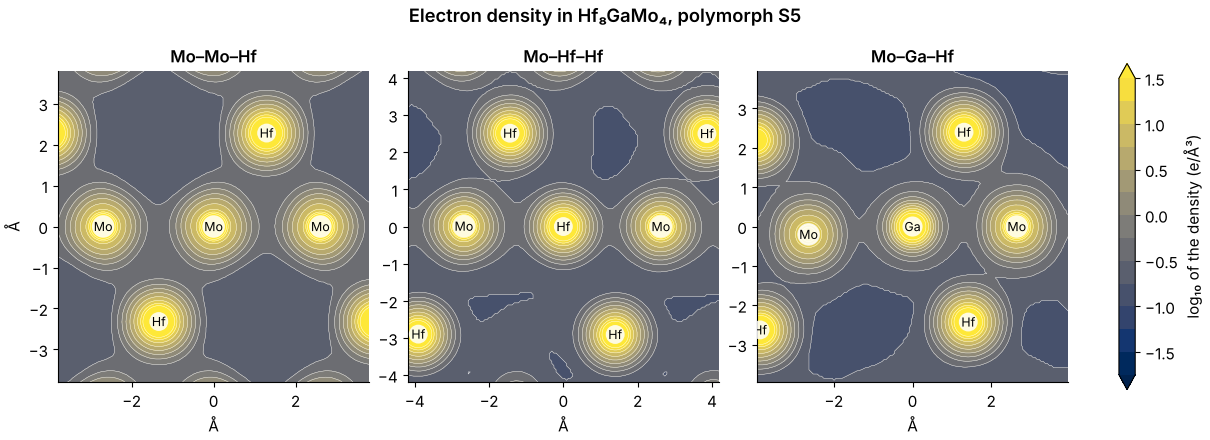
The density of all electrons in planes through Mo–Mo–Hf, Mo–Hf–Hf and Mo–Ga–Hf, with contours a quarter of a decade apart. Atoms within 0.35 Å of a plane are labelled.

The electron localisation function, ELF, is near 1 where electrons pair, 0.5 in a uniform gas, and near 0 between closed shells. It was found from the smooth valence orbitals on a grid of 32×32×192 points, so it is only qualitative near a nucleus, and means nothing inside the cores. These are its values along the same lines.

| Share | Mo–Mo | Ga–Mo | Ga–Ga | Hf–Ga | Hf–Mo | Hf–Hf |
| --- | --- | --- | --- | --- | --- | --- |
| 0.25 | 0.78 | 0.19 | 0.18 | 0.81 | 0.82 | 0.81 |
| 0.30 | 0.64 | 0.23 | 0.20 | 0.60 | 0.66 | 0.65 |
| 0.35 | 0.44 | 0.27 | 0.21 | 0.30 | 0.39 | 0.35 |
| 0.40 | 0.30 | 0.37 | 0.30 | 0.14 | 0.22 | 0.15 |
| 0.45 | 0.27 | 0.40 | 0.41 | 0.17 | 0.19 | 0.08 |
| 0.50 | 0.27 | 0.28 | 0.42 | 0.29 | 0.22 | 0.07 |
| 0.55 | 0.27 | 0.17 | 0.42 | 0.42 | 0.27 | 0.08 |
| 0.60 | 0.31 | 0.15 | 0.30 | 0.40 | 0.33 | 0.15 |
| 0.65 | 0.44 | 0.26 | 0.21 | 0.28 | 0.46 | 0.35 |
| 0.70 | 0.64 | 0.50 | 0.20 | 0.23 | 0.64 | 0.64 |
| 0.75 | 0.77 | 0.71 | 0.18 | 0.20 | 0.77 | 0.81 |

| Pair | Mean ELF where the density is least |
| --- | --- |
| Mo–Mo | 0.27 |
| Ga–Mo | 0.28 |
| Ga–Ga | 0.43 |
| Hf–Ga | 0.25 |
| Hf–Mo | 0.26 |
| Hf–Hf | 0.30 |

Its maxima above 0.6 that lie over 0.45 Å from every nucleus mark bonding pairs, lone pairs, or the closed outer shell of an anion or a cation. One this close to a heavy atom can lie inside its core. In a void with almost no density the function is unreliable. This is the highest beside each site.

| Nearest site | ELF | Fractional position | Distance (Å) | Next nearest | Its distance (Å) |
| --- | --- | --- | --- | --- | --- |
| Hf11 | 0.87 | 0.562 0.094 0.411 | 0.52 | Mo10 | 2.66 |
| Hf7 | 0.87 | 0.188 0.312 0.740 | 0.51 | Mo6 | 2.61 |
| Hf15 | 0.87 | 0.250 0.812 0.401 | 0.52 | Mo4 | 2.56 |
| Hf3 | 0.87 | 0.531 0.625 0.740 | 0.52 | Mo5 | 2.60 |
| Hf17 | 0.87 | 0.656 0.156 0.260 | 0.54 | Mo9 | 2.59 |
| Hf10 | 0.87 | 0.188 0.406 0.594 | 0.52 | Mo6 | 2.60 |
| Hf18 | 0.87 | 0.281 0.844 0.260 | 0.53 | Mo4 | 2.67 |
| Hf19 | 0.87 | 0.875 0.594 0.078 | 0.51 | Mo3 | 2.76 |
| Hf2 | 0.87 | 0.688 0.250 0.927 | 0.51 | Mo3 | 2.61 |
| Hf9 | 0.87 | 0.594 0.625 0.594 | 0.50 | Mo5 | 2.58 |
| Hf1 | 0.87 | 0.906 0.625 0.927 | 0.50 | Mo3 | 2.57 |
| Hf20 | 0.87 | 0.219 0.969 0.042 | 0.50 | Mo3 | 2.71 |
| Hf16 | 0.87 | 0.781 0.500 0.484 | 0.54 | Ga3 | 2.26 |
| Hf22 | 0.87 | 0.844 0.562 0.292 | 0.50 | Mo4 | 2.59 |
| Hf13 | 0.87 | 0.906 0.906 0.531 | 0.52 | Ga3 | 2.42 |
| Hf12 | 0.87 | 0.844 0.594 0.380 | 0.53 | Mo10 | 2.61 |
| Hf5 | 0.87 | 0.375 0.844 0.859 | 0.52 | Ga2 | 2.33 |
| Hf4 | 0.87 | 0.875 0.875 0.714 | 0.52 | Mo5 | 2.59 |
| Hf14 | 0.87 | 0.781 0.094 0.625 | 0.51 | Mo6 | 2.57 |
| Hf6 | 0.87 | 0.375 0.844 0.958 | 0.51 | Mo3 | 2.52 |
| Hf21 | 0.87 | 0.938 0.625 0.188 | 0.52 | Hf24 | 2.49 |
| Hf8 | 0.87 | 0.719 0.062 0.812 | 0.53 | Ga1 | 2.24 |
| Hf24 | 0.87 | 0.938 0.062 0.135 | 0.51 | Hf23 | 2.45 |
| Hf23 | 0.86 | 0.625 0.156 0.068 | 0.49 | Mo8 | 2.40 |
| Mo7 | 0.82 | 0.281 0.000 0.484 | 0.54 | Hf15 | 2.33 |
| Mo6 | 0.82 | 0.375 0.469 0.651 | 0.54 | Hf10 | 2.63 |
| Mo1 | 0.82 | 0.344 0.000 0.651 | 0.52 | Hf10 | 2.61 |
| Mo12 | 0.82 | 0.406 0.156 0.156 | 0.52 | Mo11 | 2.24 |
| Mo5 | 0.82 | 0.844 0.500 0.651 | 0.52 | Hf9 | 2.61 |
| Mo9 | 0.82 | 0.938 0.969 0.349 | 0.52 | Hf15 | 2.60 |
| Mo8 | 0.82 | 0.781 0.938 0.016 | 0.52 | Hf23 | 2.34 |
| Mo10 | 0.82 | 0.469 0.969 0.349 | 0.53 | Mo9 | 2.59 |
| Mo4 | 0.82 | 0.469 0.500 0.349 | 0.53 | Mo10 | 2.61 |
| Mo3 | 0.82 | 0.781 0.406 0.016 | 0.53 | Hf23 | 2.32 |
| Mo2 | 0.82 | 0.281 0.438 0.016 | 0.52 | Hf23 | 2.37 |
| Mo11 | 0.82 | 0.438 0.469 0.156 | 0.51 | Mo12 | 2.21 |
| Ga2 | 0.61 | 0.656 0.750 0.833 | 1.34 | Hf5 | 1.81 |
| Ga1 | 0.61 | 0.188 0.750 0.828 | 1.35 | Hf8 | 1.84 |

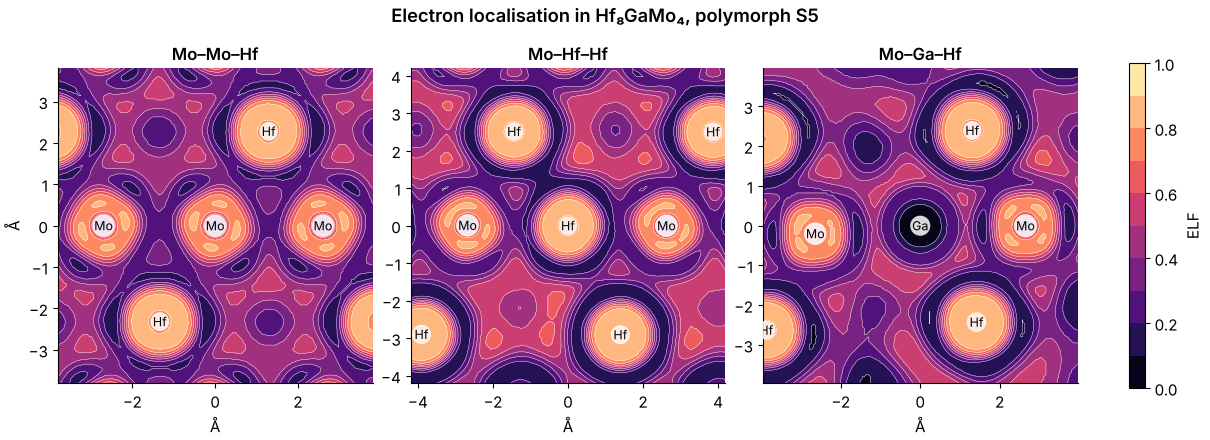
The electron localisation function of the valence electrons in planes through Mo–Mo–Hf, Mo–Hf–Hf and Mo–Ga–Hf. Atoms within 0.35 Å of a plane are labelled, and values inside their cores mean nothing. Any specks or ragged edges where the density is low are numerical noise.

VASP averages an electron's electrostatic energy in the smooth density over a small sphere round each nucleus. Between atoms of one element, a lower energy tends to bind the core electrons more tightly. It isn't a core level, which also feels exchange and correlation, and the true shape of the atom's own shells inside its sphere. So calculated core levels can split by more or less. These are VASP's values in eV, with the atoms in order of atomic number.

```
 average (electrostatic) potential at core
       1-110.8872       2-110.8859       3-110.9518       4-103.0885       5-103.1105
       6-103.1012       7-103.1250       8-103.0916       9-103.0970      10-103.0027
      11-103.0933      12-103.1082      13-103.1071      14-102.8578      15-102.8520
      16 -88.6544      17 -88.6794      18 -88.6843      19 -88.4371      20 -88.6804
      21 -88.4740      22 -88.6840      23 -88.6502      24 -88.7947      25 -88.7450
      26 -88.8300      27 -88.5371      28 -88.7350      29 -88.4726      30 -88.6707
      31 -88.6137      32 -88.6976      33 -88.7030      34 -88.7465      35 -88.7046
      36 -88.4940      37 -88.4471      38 -88.0010      39 -87.8325
```

| Site | Energy at the core (eV) | Below the element's mean (eV) | Madelung potential of the Bader charges (V) |
| --- | --- | --- | --- |
| Hf1 | -88.654 | +0.07 | -4.61 |
| Hf2 | -88.679 | +0.10 | -4.85 |
| Hf3 | -88.684 | +0.10 | -4.56 |
| Hf4 | -88.437 | -0.14 | -4.18 |
| Hf5 | -88.680 | +0.10 | -3.59 |
| Hf6 | -88.474 | -0.11 | -4.55 |
| Hf7 | -88.684 | +0.10 | -4.56 |
| Hf8 | -88.650 | +0.07 | -3.90 |
| Hf9 | -88.795 | +0.21 | -4.79 |
| Hf10 | -88.745 | +0.16 | -4.94 |
| Hf11 | -88.830 | +0.25 | -4.90 |
| Hf12 | -88.537 | -0.04 | -5.81 |
| Hf13 | -88.735 | +0.15 | -4.34 |
| Hf14 | -88.473 | -0.11 | -5.31 |
| Hf15 | -88.671 | +0.09 | -5.06 |
| Hf16 | -88.614 | +0.03 | -4.51 |
| Hf17 | -88.698 | +0.12 | -4.61 |
| Hf18 | -88.703 | +0.12 | -4.65 |
| Hf19 | -88.746 | +0.16 | -8.21 |
| Hf20 | -88.705 | +0.12 | -9.26 |
| Hf21 | -88.494 | -0.09 | -2.21 |
| Hf22 | -88.447 | -0.13 | -4.90 |
| Hf23 | -88.001 | -0.58 | -5.54 |
| Hf24 | -87.832 | -0.75 | -5.12 |
| Ga1 | -110.887 | -0.02 | +12.39 |
| Ga2 | -110.886 | -0.02 | +12.39 |
| Ga3 | -110.952 | +0.04 | +10.67 |
| Mo1 | -103.088 | +0.04 | +4.07 |
| Mo2 | -103.111 | +0.06 | +3.74 |
| Mo3 | -103.101 | +0.05 | +3.57 |
| Mo4 | -103.125 | +0.07 | +3.66 |
| Mo5 | -103.092 | +0.04 | +3.95 |
| Mo6 | -103.097 | +0.04 | +3.71 |
| Mo7 | -103.003 | -0.05 | +10.81 |
| Mo8 | -103.093 | +0.04 | +3.79 |
| Mo9 | -103.108 | +0.06 | +3.77 |
| Mo10 | -103.107 | +0.05 | +3.72 |
| Mo11 | -102.858 | -0.20 | +7.67 |
| Mo12 | -102.852 | -0.20 | +7.57 |

The Madelung potentials are Ewald sums over point charges at the other nuclei. A higher one binds electrons more tightly, but it leaves out the atom's own charge and the shapes of its neighbours, so it need not follow small shifts. Their energy, E = ½ Σ qV, is -2.69 eV per atom with the Bader charges.

## Vibrations at the zone centre, in DFT: polymorph S5 of Hf8GaMo4

### The relaxed cell

Frequencies are curvatures of the energy at its minimum, and a low one moves a lot with a small error in the structure. So the cell and the atoms were relaxed again with the settings that give the forces: r²SCAN+rVV10 in our DFT code, with projector-augmented waves up to 500 eV and a mesh of 8×8×2 k-points through Γ. All the runs here are without spin polarisation or spin–orbit coupling, so what follows holds for the unpolarised crystal only. Our DFT code's steps follow, between which the energy can also shift slightly as the basis follows the cell. The aim was forces under 0.004 eV/Å and stresses under 0.01 GPa.

| Step | Energy above the lowest (meV/atom) | Largest force component (eV/Å) | Pressure (GPa) |
| --- | --- | --- | --- |
| 1 | 0.244 | 0.0932 | 0.137 |
| 2 | 0.052 | 0.0282 | -0.028 |
| 3 | 0.037 | 0.0544 | -0.011 |
| 4 | 0.018 | 0.0211 | 0.005 |
| 5 | 0.010 | 0.0143 | -0.001 |
| 6 | 0.007 | 0.0053 | -0.001 |
| 7 | 0.006 | 0.0039 | 0.003 |
| 8 | 0.000 | 0.0039 | 0.003 |

The volume went from 19.141 to 19.164 Å³ per atom. The total energy at rest is -11499.8145 eV per atom, which compares only with runs of the same build and settings. The space group is P1 and the point group 1. The primitive cell that it returned, averaged over that symmetry, has these vectors, as rows in Å. They fix the Cartesian axes x, y and z of every tensor below:

```
 5.2881  -0.0015   0.0015
 2.6238   4.6006   0.0015
 1.4396   0.9320  30.7171
```

| Atom | Fractional coordinates in the primitive cell |
| --- | --- |
| Ga1 | 0.30892 0.46105 0.83411 |
| Ga2 | 0.80911 0.46166 0.83423 |
| Ga3 | 0.35054 0.51835 0.50045 |
| Mo1 | 0.34354 0.99296 0.66772 |
| Mo2 | 0.27867 0.42944 0.99904 |
| Mo3 | 0.78502 0.42912 0.99890 |
| Mo4 | 0.44216 0.50242 0.33294 |
| Mo5 | 0.84163 0.49490 0.66771 |
| Mo6 | 0.34223 0.49262 0.66782 |
| Mo7 | 0.32196 0.03195 0.49635 |
| Mo8 | 0.78533 0.92269 0.99914 |
| Mo9 | 0.94052 0.00092 0.33292 |
| Mo10 | 0.44392 0.00000 0.33273 |
| Mo11 | 0.45132 0.55495 0.15203 |
| Mo12 | 0.45147 0.04512 0.15223 |
| Hf1 | 0.95834 0.62160 0.91337 |
| Hf2 | 0.63379 0.26897 0.91275 |
| Hf3 | 0.48577 0.65322 0.75498 |
| Hf4 | 0.83011 0.98510 0.71663 |
| Hf5 | 0.30395 0.95510 0.86167 |
| Hf6 | 0.28979 0.93756 0.95222 |
| Hf7 | 0.16078 0.30129 0.75518 |
| Hf8 | 0.81368 0.96680 0.80736 |
| Hf9 | 0.52994 0.67661 0.58004 |
| Hf10 | 0.19442 0.34127 0.58048 |
| Hf11 | 0.59667 0.15346 0.42082 |
| Hf12 | 0.93981 0.48490 0.38225 |
| Hf13 | 0.84092 0.01782 0.52791 |
| Hf14 | 0.85658 1.00205 0.61956 |
| Hf15 | 0.25623 0.81593 0.41771 |
| Hf16 | 0.83579 0.55065 0.47504 |
| Hf17 | 0.62201 0.18821 0.24439 |
| Hf18 | 0.29452 0.85128 0.24338 |
| Hf19 | 0.93866 0.57339 0.09162 |
| Hf20 | 0.27718 0.91458 0.05469 |
| Hf21 | 0.95545 0.53551 0.19816 |
| Hf22 | 0.95218 0.50989 0.28550 |
| Hf23 | 0.60195 0.24642 0.07493 |
| Hf24 | 0.95375 0.04914 0.15193 |

On the 8×8×2 k-mesh, r²SCAN+rVV10 gives this structure no gap. The levels are filled as a metal's, with a Gaussian smearing of 0.1 eV, and the frequencies can depend on both that width and the mesh. The response to an electric field wasn't calculated, as that is done here only for gaps above 0.3 eV.

### Displaced cells and force constants

Each atom that symmetry doesn't relate to an earlier one was moved by 0.015 Å, in as many directions as its site's symmetry needs, and in both senses unless symmetry turns one into the other. That takes 234 cells, where there would be 234 without symmetry. Our DFT code returned these energies in eV (at zero smearing) and forces along x, y and z in eV/Å, with the shifts in Å:

```
at rest; energy -448492.767096
Ga1 -0.00004 0.00015 -0.00003
Ga2 -0.00028 -0.00016 -0.00032
Ga3 0.00043 0.00138 0.00047
Mo1 -0.00015 0.00008 0.00014
Mo2 0.00006 0.00015 0.00117
Mo3 -0.00014 -0.00017 0.00086
Mo4 -0.00048 -0.00054 -0.00029
Mo5 0.00033 -0.00040 -0.00040
Mo6 0.00070 0.00022 -0.00032
Mo7 -0.00177 -0.00112 0.00010
Mo8 0.00025 -0.00014 0.00236
Mo9 0.00076 -0.00016 -0.00018
Mo10 -0.00022 0.00020 -0.00087
Mo11 -0.00042 0.00086 -0.00072
Mo12 -0.00044 0.00010 -0.00098
Hf1 0.00038 -0.00060 0.00088
Hf2 0.00020 0.00008 0.00173
Hf3 -0.00017 0.00036 -0.00125
Hf4 -0.00167 0.00013 -0.00039
Hf5 -0.00013 0.00035 0.00017
Hf6 0.00018 0.00037 -0.00391
Hf7 -0.00038 0.00049 0.00024
Hf8 0.00004 -0.00021 0.00042
Hf9 -0.00148 -0.00182 -0.00256
Hf10 -0.00098 0.00078 0.00197
Hf11 0.00021 0.00121 0.00163
Hf12 0.00007 -0.00033 0.00065
Hf13 0.00213 -0.00096 -0.00035
Hf14 0.00103 -0.00001 -0.00133
Hf15 0.00026 0.00131 -0.00118
Hf16 0.00266 -0.00176 -0.00069
Hf17 -0.00065 -0.00010 -0.00100
Hf18 -0.00078 0.00069 0.00075
Hf19 0.00140 -0.00068 0.00095
Hf20 -0.00056 0.00004 -0.00032
Hf21 -0.00050 0.00042 0.00123
Hf22 -0.00021 0.00018 0.00141
Hf23 0.00059 0.00012 -0.00125
Hf24 -0.00021 -0.00050 0.00124

Ga1 moved by 0.01500 0.00000 0.00000; energy -448492.766011
Ga1 -0.14427 0.00083 -0.00123
Ga2 0.05229 -0.00002 -0.00042
Ga3 0.00050 0.00130 0.00052
Mo1 -0.00043 0.00114 0.00024
Mo2 0.00027 0.00144 0.00126
Mo3 -0.00018 0.00047 0.00081
Mo4 -0.00050 -0.00053 -0.00027
Mo5 0.00050 -0.00095 -0.00036
Mo6 0.00085 -0.00107 -0.00032
Mo7 -0.00187 -0.00098 0.00001
Mo8 0.00022 -0.00094 0.00226
Mo9 0.00075 -0.00017 -0.00017
Mo10 -0.00022 0.00022 -0.00084
Mo11 -0.00048 0.00085 -0.00077
Mo12 -0.00040 -0.00002 -0.00099
Hf1 0.01016 -0.00630 -0.01558
Hf2 0.01051 -0.00614 0.01872
Hf3 0.00938 0.00633 -0.01732
Hf4 -0.00145 -0.00109 -0.00055
Hf5 0.02511 0.04384 0.00037
Hf6 -0.00006 0.00140 -0.00355
Hf7 0.00933 0.00640 0.01635
Hf8 0.02657 -0.04441 0.00069
Hf9 -0.00150 -0.00193 -0.00257
Hf10 -0.00067 0.00063 0.00178
Hf11 0.00014 0.00123 0.00161
Hf12 0.00010 -0.00034 0.00066
Hf13 0.00202 -0.00097 -0.00018
Hf14 0.00109 0.00046 -0.00139
Hf15 0.00031 0.00137 -0.00118
Hf16 0.00274 -0.00181 -0.00067
Hf17 -0.00061 -0.00012 -0.00098
Hf18 -0.00078 0.00067 0.00067
Hf19 0.00146 -0.00073 0.00116
Hf20 -0.00051 -0.00026 -0.00049
Hf21 -0.00054 0.00041 0.00129
Hf22 -0.00022 0.00020 0.00137
Hf23 0.00051 0.00021 -0.00130
Hf24 -0.00015 -0.00064 0.00135

Ga1 moved by -0.01500 0.00000 0.00000; energy -448492.766010
Ga1 0.14424 -0.00053 0.00116
Ga2 -0.05291 -0.00030 -0.00024
Ga3 0.00036 0.00145 0.00042
Mo1 0.00013 -0.00099 0.00007
Mo2 -0.00016 -0.00113 0.00107
Mo3 -0.00009 -0.00081 0.00092
Mo4 -0.00045 -0.00055 -0.00031
Mo5 0.00016 0.00015 -0.00047
Mo6 0.00055 0.00151 -0.00031
Mo7 -0.00168 -0.00126 0.00018
Mo8 0.00027 0.00067 0.00242
Mo9 0.00077 -0.00015 -0.00020
Mo10 -0.00022 0.00018 -0.00091
Mo11 -0.00036 0.00086 -0.00067
Mo12 -0.00048 0.00022 -0.00096
Hf1 -0.00948 0.00514 0.01758
Hf2 -0.01001 0.00625 -0.01503
Hf3 -0.00963 -0.00558 0.01460
Hf4 -0.00189 0.00135 -0.00022
Hf5 -0.02540 -0.04313 0.00019
Hf6 0.00041 -0.00066 -0.00427
Hf7 -0.01018 -0.00545 -0.01611
Hf8 -0.02649 0.04401 -0.00007
Hf9 -0.00148 -0.00172 -0.00255
Hf10 -0.00130 0.00094 0.00216
Hf11 0.00027 0.00118 0.00164
Hf12 0.00004 -0.00031 0.00065
Hf13 0.00224 -0.00094 -0.00053
Hf14 0.00098 -0.00049 -0.00127
Hf15 0.00020 0.00125 -0.00118
Hf16 0.00258 -0.00170 -0.00071
Hf17 -0.00069 -0.00009 -0.00103
Hf18 -0.00078 0.00071 0.00083
Hf19 0.00134 -0.00063 0.00076
Hf20 -0.00061 0.00033 -0.00014
Hf21 -0.00046 0.00042 0.00116
Hf22 -0.00020 0.00016 0.00145
Hf23 0.00067 0.00004 -0.00120
Hf24 -0.00027 -0.00037 0.00112

Ga1 moved by 0.00743 0.01303 0.00000; energy -448492.766012
Ga1 -0.07095 -0.12749 -0.00116
Ga2 0.02568 -0.00371 -0.00054
Ga3 0.00052 0.00129 0.00055
Mo1 -0.00100 0.00001 0.00013
Mo2 -0.00006 0.00185 0.00117
Mo3 -0.00087 -0.00007 0.00088
Mo4 -0.00047 -0.00055 -0.00020
Mo5 0.00083 -0.00078 -0.00048
Mo6 0.00109 0.00029 -0.00023
Mo7 -0.00195 -0.00100 -0.00008
Mo8 0.00109 -0.00068 0.00237
Mo9 0.00076 -0.00018 -0.00014
Mo10 -0.00022 0.00027 -0.00083
Mo11 -0.00046 0.00085 -0.00074
Mo12 -0.00027 0.00012 -0.00128
Hf1 0.00427 -0.00037 -0.00289
Hf2 0.00385 0.00006 0.00488
Hf3 0.00560 0.00632 -0.01442
Hf4 -0.00192 -0.00092 -0.00029
Hf5 0.04289 0.08185 0.00181
Hf6 0.00061 0.00017 -0.00384
Hf7 0.00551 0.00642 0.01350
Hf8 -0.01779 0.03695 0.00019
Hf9 -0.00131 -0.00186 -0.00274
Hf10 -0.00062 0.00063 0.00205
Hf11 0.00012 0.00125 0.00169
Hf12 0.00008 -0.00034 0.00066
Hf13 0.00220 -0.00075 -0.00016
Hf14 0.00078 0.00084 -0.00137
Hf15 0.00027 0.00144 -0.00133
Hf16 0.00277 -0.00204 -0.00063
Hf17 -0.00062 -0.00009 -0.00105
Hf18 -0.00074 0.00070 0.00079
Hf19 0.00143 -0.00075 0.00136
Hf20 -0.00052 0.00026 -0.00053
Hf21 -0.00062 0.00035 0.00129
Hf22 -0.00022 0.00018 0.00136
Hf23 0.00054 0.00016 -0.00105
Hf24 -0.00025 -0.00069 0.00128

Ga1 moved by -0.00743 -0.01303 0.00000; energy -448492.765993
Ga1 0.07087 0.12776 0.00050
Ga2 -0.02624 0.00338 -0.00003
Ga3 0.00035 0.00146 0.00040
Mo1 0.00070 0.00014 0.00013
Mo2 0.00018 -0.00154 0.00112
Mo3 0.00058 -0.00029 0.00079
Mo4 -0.00048 -0.00053 -0.00039
Mo5 -0.00017 -0.00003 -0.00033
Mo6 0.00031 0.00015 -0.00041
Mo7 -0.00160 -0.00123 0.00028
Mo8 -0.00057 0.00041 0.00232
Mo9 0.00076 -0.00015 -0.00023
Mo10 -0.00022 0.00013 -0.00092
Mo11 -0.00038 0.00086 -0.00069
Mo12 -0.00062 0.00007 -0.00067
Hf1 -0.00345 -0.00098 0.00452
Hf2 -0.00350 0.00023 -0.00157
Hf3 -0.00576 -0.00573 0.01157
Hf4 -0.00142 0.00118 -0.00043
Hf5 -0.04313 -0.08112 0.00053
Hf6 -0.00025 0.00057 -0.00392
Hf7 -0.00646 -0.00531 -0.01341
Hf8 0.01787 -0.03734 0.00019
Hf9 -0.00166 -0.00178 -0.00239
Hf10 -0.00135 0.00094 0.00189
Hf11 0.00030 0.00116 0.00156
Hf12 0.00005 -0.00030 0.00065
Hf13 0.00205 -0.00117 -0.00055
Hf14 0.00129 -0.00086 -0.00128
Hf15 0.00023 0.00118 -0.00104
Hf16 0.00256 -0.00148 -0.00075
Hf17 -0.00067 -0.00012 -0.00096
Hf18 -0.00082 0.00069 0.00071
Hf19 0.00137 -0.00062 0.00053
Hf20 -0.00060 -0.00018 -0.00011
Hf21 -0.00038 0.00048 0.00117
Hf22 -0.00019 0.00018 0.00146
Hf23 0.00063 0.00010 -0.00145
Hf24 -0.00017 -0.00031 0.00120

Ga1 moved by 0.00070 0.00045 0.01498; energy -448492.766215
Ga1 -0.00797 -0.00456 -0.11699
Ga2 0.00223 -0.00026 -0.00101
Ga3 0.00046 0.00138 0.00070
Mo1 -0.00031 0.00009 0.00087
Mo2 0.00059 -0.00013 0.00015
Mo3 -0.00052 0.00011 0.00036
Mo4 -0.00050 -0.00056 -0.00025
Mo5 -0.00001 -0.00063 -0.00053
Mo6 0.00080 0.00008 -0.00194
Mo7 -0.00174 -0.00106 -0.00007
Mo8 0.00021 -0.00001 0.00274
Mo9 0.00075 -0.00021 -0.00025
Mo10 -0.00024 0.00020 -0.00081
Mo11 -0.00050 0.00061 -0.00074
Mo12 -0.00027 0.00037 -0.00100
Hf1 -0.00999 0.00802 0.02646
Hf2 0.01219 -0.00923 0.02905
Hf3 -0.01014 -0.00712 0.02330
Hf4 -0.00171 0.00035 0.00218
Hf5 0.00233 0.00433 0.00620
Hf6 -0.00032 0.00055 -0.00132
Hf7 0.01139 0.00931 0.02756
Hf8 0.00015 -0.00015 0.00557
Hf9 -0.00169 -0.00186 -0.00296
Hf10 -0.00044 0.00073 0.00177
Hf11 0.00010 0.00145 0.00150
Hf12 0.00008 -0.00025 0.00077
Hf13 0.00192 -0.00092 -0.00023
Hf14 0.00106 -0.00012 -0.00185
Hf15 0.00019 0.00140 -0.00128
Hf16 0.00284 -0.00201 -0.00065
Hf17 -0.00059 -0.00014 -0.00104
Hf18 -0.00093 0.00079 0.00092
Hf19 0.00146 -0.00058 0.00087
Hf20 -0.00051 0.00000 -0.00045
Hf21 -0.00048 0.00040 0.00104
Hf22 -0.00018 0.00016 0.00144
Hf23 0.00047 0.00002 -0.00131
Hf24 -0.00019 -0.00057 0.00125

Ga1 moved by -0.00070 -0.00045 -0.01498; energy -448492.766219
Ga1 0.00781 0.00482 0.11696
Ga2 -0.00278 -0.00004 0.00037
Ga3 0.00041 0.00137 0.00023
Mo1 0.00001 0.00007 -0.00058
Mo2 -0.00045 0.00042 0.00218
Mo3 0.00024 -0.00046 0.00133
Mo4 -0.00045 -0.00052 -0.00033
Mo5 0.00067 -0.00018 -0.00023
Mo6 0.00059 0.00036 0.00134
Mo7 -0.00180 -0.00118 0.00027
Mo8 0.00028 -0.00026 0.00195
Mo9 0.00078 -0.00011 -0.00011
Mo10 -0.00020 0.00019 -0.00094
Mo11 -0.00034 0.00111 -0.00069
Mo12 -0.00061 -0.00019 -0.00095
Hf1 0.00993 -0.00873 -0.02357
Hf2 -0.01092 0.00881 -0.02439
Hf3 0.01058 0.00835 -0.02686
Hf4 -0.00162 -0.00008 -0.00301
Hf5 -0.00248 -0.00345 -0.00619
Hf6 0.00068 0.00018 -0.00641
Hf7 -0.01306 -0.00891 -0.02840
Hf8 -0.00007 -0.00027 -0.00445
Hf9 -0.00127 -0.00178 -0.00219
Hf10 -0.00153 0.00083 0.00217
Hf11 0.00031 0.00096 0.00176
Hf12 0.00005 -0.00040 0.00054
Hf13 0.00233 -0.00101 -0.00047
Hf14 0.00099 0.00011 -0.00080
Hf15 0.00032 0.00122 -0.00108
Hf16 0.00249 -0.00150 -0.00074
Hf17 -0.00070 -0.00007 -0.00097
Hf18 -0.00064 0.00060 0.00058
Hf19 0.00134 -0.00079 0.00103
Hf20 -0.00062 0.00008 -0.00019
Hf21 -0.00052 0.00043 0.00143
Hf22 -0.00023 0.00020 0.00138
Hf23 0.00070 0.00024 -0.00117
Hf24 -0.00024 -0.00044 0.00123

Ga2 moved by 0.01500 0.00000 0.00000; energy -448492.765977
Ga1 0.05258 0.00006 0.00003
Ga2 -0.14456 -0.00380 0.00089
Ga3 0.00039 0.00147 0.00049
Mo1 -0.00043 -0.00079 0.00005
Mo2 -0.00003 -0.00048 0.00128
Mo3 0.00000 -0.00163 0.00078
Mo4 -0.00048 -0.00055 -0.00032
Mo5 0.00042 0.00066 -0.00046
Mo6 0.00064 0.00078 -0.00043
Mo7 -0.00164 -0.00118 0.00016
Mo8 0.00025 0.00079 0.00231
Mo9 0.00076 -0.00015 -0.00011
Mo10 -0.00022 0.00020 -0.00088
Mo11 -0.00053 0.00071 -0.00072
Mo12 -0.00038 0.00043 -0.00098
Hf1 0.01001 0.00506 0.01779
Hf2 0.01030 0.00648 -0.01539
Hf3 0.00947 -0.00577 0.01465
Hf4 -0.00145 0.00147 -0.00028
Hf5 0.02539 -0.04178 0.00033
Hf6 0.00022 -0.00069 -0.00425
Hf7 0.00940 -0.00542 -0.01582
Hf8 0.02666 0.04550 -0.00037
Hf9 -0.00151 -0.00199 -0.00271
Hf10 -0.00128 0.00115 0.00231
Hf11 0.00024 0.00127 0.00159
Hf12 0.00009 -0.00031 0.00063
Hf13 0.00246 -0.00074 -0.00042
Hf14 0.00116 -0.00056 -0.00127
Hf15 0.00023 0.00126 -0.00126
Hf16 0.00261 -0.00195 -0.00064
Hf17 -0.00065 -0.00009 -0.00105
Hf18 -0.00080 0.00072 0.00085
Hf19 0.00149 -0.00071 0.00074
Hf20 -0.00047 0.00036 -0.00001
Hf21 -0.00054 0.00044 0.00122
Hf22 -0.00020 0.00019 0.00140
Hf23 0.00059 0.00012 -0.00122
Hf24 -0.00018 -0.00050 0.00111

Ga2 moved by -0.01500 0.00000 0.00000; energy -448492.766043
Ga1 -0.05262 0.00023 -0.00007
Ga2 0.14398 0.00348 -0.00154
Ga3 0.00048 0.00129 0.00046
Mo1 0.00013 0.00094 0.00027
Mo2 0.00014 0.00078 0.00105
Mo3 -0.00027 0.00129 0.00094
Mo4 -0.00047 -0.00052 -0.00026
Mo5 0.00025 -0.00147 -0.00035
Mo6 0.00075 -0.00034 -0.00022
Mo7 -0.00190 -0.00106 0.00005
Mo8 0.00026 -0.00106 0.00237
Mo9 0.00077 -0.00017 -0.00026
Mo10 -0.00022 0.00019 -0.00086
Mo11 -0.00033 0.00099 -0.00072
Mo12 -0.00051 -0.00023 -0.00099
Hf1 -0.00916 -0.00623 -0.01578
Hf2 -0.00997 -0.00639 0.01909
Hf3 -0.00991 0.00652 -0.01737
Hf4 -0.00189 -0.00120 -0.00049
Hf5 -0.02567 0.04250 0.00022
Hf6 0.00014 0.00144 -0.00356
Hf7 -0.01009 0.00637 0.01607
Hf8 -0.02658 -0.04590 0.00095
Hf9 -0.00146 -0.00165 -0.00242
Hf10 -0.00068 0.00041 0.00162
Hf11 0.00018 0.00114 0.00166
Hf12 0.00004 -0.00034 0.00068
Hf13 0.00180 -0.00117 -0.00029
Hf14 0.00091 0.00054 -0.00139
Hf15 0.00028 0.00135 -0.00110
Hf16 0.00271 -0.00157 -0.00076
Hf17 -0.00065 -0.00011 -0.00096
Hf18 -0.00076 0.00067 0.00065
Hf19 0.00131 -0.00065 0.00117
Hf20 -0.00065 -0.00028 -0.00062
Hf21 -0.00046 0.00039 0.00125
Hf22 -0.00021 0.00018 0.00142
Hf23 0.00059 0.00014 -0.00128
Hf24 -0.00024 -0.00050 0.00138

Ga2 moved by 0.00743 0.01303 0.00000; energy -448492.765997
Ga1 0.02612 -0.00351 -0.00005
Ga2 -0.07495 -0.12979 0.00140
Ga3 0.00038 0.00138 0.00053
Mo1 0.00040 -0.00042 0.00013
Mo2 0.00039 -0.00029 0.00119
Mo3 0.00007 0.00029 0.00076
Mo4 -0.00046 -0.00048 -0.00024
Mo5 0.00007 0.00113 -0.00054
Mo6 0.00026 0.00031 -0.00017
Mo7 -0.00194 -0.00121 -0.00002
Mo8 -0.00050 -0.00017 0.00228
Mo9 0.00077 -0.00024 -0.00019
Mo10 -0.00027 0.00018 -0.00094
Mo11 -0.00056 0.00071 -0.00072
Mo12 -0.00045 0.00033 -0.00071
Hf1 0.00638 0.00531 0.01448
Hf2 0.00690 0.00646 -0.01252
Hf3 0.00352 0.00026 0.00198
Hf4 -0.00137 -0.00003 -0.00007
Hf5 -0.01660 0.03611 0.00089
Hf6 -0.00040 -0.00093 -0.00442
Hf7 0.00298 0.00048 -0.00294
Hf8 0.04545 0.08454 -0.00174
Hf9 -0.00146 -0.00183 -0.00270
Hf10 -0.00102 0.00083 0.00217
Hf11 0.00029 0.00111 0.00159
Hf12 0.00003 -0.00029 0.00066
Hf13 0.00208 -0.00081 -0.00036
Hf14 0.00149 0.00033 -0.00134
Hf15 0.00042 0.00130 -0.00112
Hf16 0.00262 -0.00171 -0.00053
Hf17 -0.00070 -0.00005 -0.00112
Hf18 -0.00079 0.00075 0.00076
Hf19 0.00157 -0.00072 0.00104
Hf20 -0.00057 0.00065 -0.00006
Hf21 -0.00047 0.00038 0.00115
Hf22 -0.00019 0.00016 0.00145
Hf23 0.00068 -0.00007 -0.00091
Hf24 -0.00016 -0.00044 0.00093

Ga2 moved by -0.00743 -0.01303 0.00000; energy -448492.765956
Ga1 -0.02619 0.00381 -0.00010
Ga2 0.07439 0.12946 -0.00147
Ga3 0.00048 0.00138 0.00041
Mo1 -0.00070 0.00058 0.00016
Mo2 -0.00027 0.00060 0.00115
Mo3 -0.00035 -0.00063 0.00097
Mo4 -0.00049 -0.00059 -0.00035
Mo5 0.00059 -0.00194 -0.00021
Mo6 0.00114 0.00013 -0.00041
Mo7 -0.00160 -0.00101 0.00023
Mo8 0.00098 -0.00011 0.00244
Mo9 0.00075 -0.00009 -0.00018
Mo10 -0.00017 0.00022 -0.00081
Mo11 -0.00029 0.00101 -0.00072
Mo12 -0.00044 -0.00014 -0.00125
Hf1 -0.00543 -0.00666 -0.01234
Hf2 -0.00669 -0.00618 0.01638
Hf3 -0.00381 0.00034 -0.00437
Hf4 -0.00196 0.00031 -0.00073
Hf5 0.01634 -0.03542 -0.00012
Hf6 0.00076 0.00167 -0.00342
Hf7 -0.00381 0.00061 0.00352
Hf8 -0.04535 -0.08491 0.00054
Hf9 -0.00150 -0.00182 -0.00241
Hf10 -0.00097 0.00074 0.00178
Hf11 0.00012 0.00130 0.00166
Hf12 0.00010 -0.00036 0.00065
Hf13 0.00218 -0.00110 -0.00037
Hf14 0.00057 -0.00035 -0.00132
Hf15 0.00009 0.00131 -0.00124
Hf16 0.00270 -0.00181 -0.00086
Hf17 -0.00060 -0.00016 -0.00088
Hf18 -0.00077 0.00064 0.00074
Hf19 0.00123 -0.00064 0.00086
Hf20 -0.00055 -0.00057 -0.00059
Hf21 -0.00052 0.00045 0.00131
Hf22 -0.00023 0.00020 0.00137
Hf23 0.00050 0.00033 -0.00158
Hf24 -0.00025 -0.00058 0.00156

Ga2 moved by 0.00070 0.00045 0.01498; energy -448492.766226
Ga1 0.00233 -0.00022 -0.00072
Ga2 -0.00586 -0.00377 -0.11679
Ga3 0.00037 0.00138 0.00042
Mo1 -0.00017 0.00013 0.00089
Mo2 0.00031 0.00037 0.00060
Mo3 -0.00077 -0.00055 -0.00001
Mo4 -0.00046 -0.00052 -0.00026
Mo5 0.00050 -0.00029 -0.00219
Mo6 0.00034 0.00032 -0.00055
Mo7 -0.00193 -0.00108 -0.00018
Mo8 0.00048 0.00001 0.00298
Mo9 0.00076 -0.00017 -0.00007
Mo10 -0.00021 0.00020 -0.00099
Mo11 -0.00042 0.00074 -0.00066
Mo12 -0.00053 -0.00017 -0.00095
Hf1 0.01201 0.00839 0.02816
Hf2 -0.01120 -0.00888 0.02819
Hf3 0.01064 -0.00782 0.02432
Hf4 -0.00168 0.00009 0.00246
Hf5 -0.00009 0.00005 0.00630
Hf6 0.00056 0.00059 -0.00174
Hf7 -0.01060 0.00850 0.02503
Hf8 0.00211 0.00391 0.00529
Hf9 -0.00140 -0.00173 -0.00275
Hf10 -0.00118 0.00062 0.00165
Hf11 0.00008 0.00116 0.00161
Hf12 0.00006 -0.00030 0.00056
Hf13 0.00240 -0.00089 0.00006
Hf14 0.00124 -0.00011 -0.00199
Hf15 0.00037 0.00130 -0.00097
Hf16 0.00279 -0.00187 -0.00035
Hf17 -0.00067 -0.00011 -0.00116
Hf18 -0.00074 0.00079 0.00096
Hf19 0.00142 -0.00054 0.00074
Hf20 -0.00067 0.00000 -0.00048
Hf21 -0.00046 0.00029 0.00111
Hf22 -0.00028 0.00018 0.00147
Hf23 0.00075 0.00003 -0.00131
Hf24 -0.00020 -0.00003 0.00132

Ga2 moved by -0.00070 -0.00045 -0.01498; energy -448492.766220
Ga1 -0.00242 0.00053 0.00064
Ga2 0.00537 0.00354 0.11603
Ga3 0.00049 0.00137 0.00052
Mo1 -0.00014 0.00003 -0.00060
Mo2 -0.00018 -0.00007 0.00171
Mo3 0.00048 0.00019 0.00172
Mo4 -0.00049 -0.00055 -0.00033
Mo5 0.00016 -0.00052 0.00143
Mo6 0.00105 0.00012 -0.00006
Mo7 -0.00161 -0.00115 0.00038
Mo8 0.00000 -0.00027 0.00173
Mo9 0.00076 -0.00015 -0.00030
Mo10 -0.00023 0.00020 -0.00075
Mo11 -0.00044 0.00098 -0.00078
Mo12 -0.00036 0.00036 -0.00101
Hf1 -0.01036 -0.00904 -0.02512
Hf2 0.01080 0.00850 -0.02362
Hf3 -0.01183 0.00911 -0.02801
Hf4 -0.00165 0.00018 -0.00329
Hf5 -0.00018 0.00066 -0.00626
Hf6 -0.00022 0.00014 -0.00600
Hf7 0.01068 -0.00803 -0.02570
Hf8 -0.00214 -0.00447 -0.00414
Hf9 -0.00157 -0.00191 -0.00239
Hf10 -0.00079 0.00093 0.00228
Hf11 0.00033 0.00125 0.00164
Hf12 0.00007 -0.00035 0.00074
Hf13 0.00186 -0.00103 -0.00075
Hf14 0.00082 0.00008 -0.00067
Hf15 0.00015 0.00131 -0.00139
Hf16 0.00253 -0.00165 -0.00104
Hf17 -0.00063 -0.00009 -0.00085
Hf18 -0.00081 0.00060 0.00054
Hf19 0.00138 -0.00084 0.00116
Hf20 -0.00045 0.00008 -0.00016
Hf21 -0.00052 0.00054 0.00135
Hf22 -0.00014 0.00018 0.00135
Hf23 0.00043 0.00022 -0.00118
Hf24 -0.00022 -0.00098 0.00117

Ga3 moved by 0.01500 0.00000 0.00000; energy -448492.765797
Ga1 0.00003 0.00021 -0.00001
Ga2 -0.00032 -0.00019 -0.00038
Ga3 -0.17406 -0.02229 0.01317
Mo1 -0.00035 0.00092 -0.00046
Mo2 0.00005 0.00015 0.00118
Mo3 -0.00013 -0.00014 0.00093
Mo4 0.00008 -0.00057 -0.00055
Mo5 0.00059 -0.00073 -0.00050
Mo6 0.00059 -0.00025 -0.00024
Mo7 0.03049 0.05042 -0.00069
Mo8 0.00027 -0.00010 0.00228
Mo9 0.00091 0.00009 -0.00046
Mo10 -0.00120 -0.00024 -0.00127
Mo11 -0.00036 0.00085 -0.00077
Mo12 -0.00055 0.00016 -0.00077
Hf1 0.00044 -0.00060 0.00084
Hf2 0.00017 0.00009 0.00177
Hf3 -0.00021 0.00026 -0.00170
Hf4 -0.00181 0.00005 -0.00039
Hf5 -0.00020 0.00029 0.00024
Hf6 0.00016 0.00036 -0.00392
Hf7 -0.00027 0.00057 0.00064
Hf8 0.00017 -0.00037 0.00057
Hf9 0.00733 0.00020 0.00627
Hf10 0.00639 0.00650 -0.01471
Hf11 0.00436 0.00125 0.00160
Hf12 0.00018 -0.00103 0.00022
Hf13 0.02589 -0.03818 -0.00311
Hf14 0.00082 -0.00008 -0.00050
Hf15 0.00025 0.00043 0.00220
Hf16 0.10107 0.00174 -0.00388
Hf17 -0.00067 0.00007 -0.00142
Hf18 -0.00057 0.00069 0.00077
Hf19 0.00141 -0.00070 0.00089
Hf20 -0.00054 0.00006 -0.00031
Hf21 -0.00052 0.00046 0.00139
Hf22 -0.00034 0.00000 0.00135
Hf23 0.00054 0.00007 -0.00126
Hf24 -0.00007 -0.00043 0.00097

Ga3 moved by -0.01500 0.00000 0.00000; energy -448492.765780
Ga1 -0.00011 0.00009 -0.00005
Ga2 -0.00024 -0.00012 -0.00027
Ga3 0.17459 0.02507 -0.01135
Mo1 0.00005 -0.00075 0.00070
Mo2 0.00007 0.00014 0.00115
Mo3 -0.00015 -0.00021 0.00079
Mo4 -0.00102 -0.00052 -0.00005
Mo5 0.00007 -0.00010 -0.00031
Mo6 0.00080 0.00069 -0.00038
Mo7 -0.03425 -0.05300 0.00062
Mo8 0.00022 -0.00017 0.00243
Mo9 0.00062 -0.00040 0.00011
Mo10 0.00077 0.00063 -0.00044
Mo11 -0.00049 0.00086 -0.00067
Mo12 -0.00033 0.00003 -0.00121
Hf1 0.00033 -0.00061 0.00093
Hf2 0.00024 0.00007 0.00167
Hf3 -0.00014 0.00046 -0.00079
Hf4 -0.00152 0.00022 -0.00037
Hf5 -0.00006 0.00040 0.00010
Hf6 0.00020 0.00038 -0.00391
Hf7 -0.00051 0.00041 -0.00017
Hf8 -0.00009 -0.00004 0.00026
Hf9 -0.01017 -0.00372 -0.01102
Hf10 -0.00834 -0.00509 0.01920
Hf11 -0.00404 0.00121 0.00172
Hf12 -0.00005 0.00039 0.00107
Hf13 -0.02164 0.03632 0.00256
Hf14 0.00124 0.00009 -0.00214
Hf15 0.00023 0.00211 -0.00444
Hf16 -0.09520 -0.00495 0.00059
Hf17 -0.00062 -0.00028 -0.00059
Hf18 -0.00099 0.00070 0.00075
Hf19 0.00139 -0.00067 0.00102
Hf20 -0.00058 0.00001 -0.00033
Hf21 -0.00047 0.00037 0.00106
Hf22 -0.00007 0.00037 0.00146
Hf23 0.00064 0.00018 -0.00124
Hf24 -0.00035 -0.00058 0.00152

Ga3 moved by 0.00743 0.01303 0.00000; energy -448492.765589
Ga1 -0.00007 0.00013 -0.00002
Ga2 -0.00022 -0.00022 -0.00035
Ga3 -0.10669 -0.17272 0.02334
Mo1 -0.00019 -0.00002 0.00013
Mo2 0.00008 0.00012 0.00116
Mo3 -0.00015 -0.00015 0.00086
Mo4 -0.00056 -0.00056 -0.00090
Mo5 0.00037 -0.00055 -0.00055
Mo6 0.00070 -0.00005 -0.00070
Mo7 0.06182 0.10641 -0.00627
Mo8 0.00027 -0.00016 0.00232
Mo9 0.00052 -0.00005 -0.00009
Mo10 -0.00035 0.00024 -0.00098
Mo11 -0.00048 0.00080 -0.00082
Mo12 -0.00048 0.00018 -0.00082
Hf1 0.00041 -0.00053 0.00087
Hf2 0.00016 0.00003 0.00174
Hf3 -0.00015 0.00036 -0.00171
Hf4 -0.00178 0.00021 -0.00043
Hf5 -0.00018 0.00036 0.00015
Hf6 0.00017 0.00038 -0.00392
Hf7 -0.00028 0.00058 0.00060
Hf8 0.00018 -0.00020 0.00063
Hf9 0.00562 0.00352 0.00848
Hf10 0.00641 0.00648 -0.01223
Hf11 0.00269 0.00752 0.00581
Hf12 0.00040 -0.00088 0.00125
Hf13 -0.01461 0.03663 -0.00382
Hf14 0.00063 -0.00050 -0.00100
Hf15 0.00250 0.00790 -0.01125
Hf16 0.04424 0.00453 -0.00441
Hf17 -0.00061 -0.00008 -0.00149
Hf18 -0.00077 0.00063 0.00101
Hf19 0.00142 -0.00068 0.00095
Hf20 -0.00056 0.00006 -0.00030
Hf21 -0.00056 0.00058 0.00123
Hf22 -0.00035 0.00009 0.00162
Hf23 0.00053 0.00011 -0.00121
Hf24 -0.00008 -0.00051 0.00113

Ga3 moved by -0.00743 -0.01303 0.00000; energy -448492.765542
Ga1 -0.00002 0.00017 -0.00004
Ga2 -0.00033 -0.00010 -0.00030
Ga3 0.10730 0.17511 -0.02211
Mo1 -0.00012 0.00019 0.00014
Mo2 0.00004 0.00018 0.00117
Mo3 -0.00013 -0.00019 0.00086
Mo4 -0.00037 -0.00051 0.00031
Mo5 0.00030 -0.00026 -0.00028
Mo6 0.00069 0.00047 0.00007
Mo7 -0.06586 -0.10816 0.00580
Mo8 0.00023 -0.00011 0.00239
Mo9 0.00100 -0.00028 -0.00025
Mo10 -0.00009 0.00014 -0.00073
Mo11 -0.00037 0.00091 -0.00063
Mo12 -0.00041 0.00001 -0.00115
Hf1 0.00036 -0.00067 0.00090
Hf2 0.00025 0.00014 0.00171
Hf3 -0.00021 0.00036 -0.00078
Hf4 -0.00155 0.00006 -0.00033
Hf5 -0.00008 0.00034 0.00019
Hf6 0.00019 0.00036 -0.00391
Hf7 -0.00049 0.00040 -0.00014
Hf8 -0.00009 -0.00021 0.00021
Hf9 -0.00842 -0.00716 -0.01317
Hf10 -0.00846 -0.00482 0.01676
Hf11 -0.00217 -0.00525 -0.00290
Hf12 -0.00028 0.00024 0.00010
Hf13 0.01908 -0.03859 0.00369
Hf14 0.00142 0.00049 -0.00173
Hf15 -0.00205 -0.00525 0.00843
Hf16 -0.03848 -0.00812 0.00261
Hf17 -0.00068 -0.00012 -0.00051
Hf18 -0.00080 0.00076 0.00050
Hf19 0.00138 -0.00069 0.00096
Hf20 -0.00055 0.00002 -0.00034
Hf21 -0.00044 0.00025 0.00122
Hf22 -0.00006 0.00027 0.00121
Hf23 0.00064 0.00014 -0.00127
Hf24 -0.00035 -0.00050 0.00137

Ga3 moved by 0.00070 0.00045 0.01498; energy -448492.766255
Ga1 0.00001 0.00021 0.00021
Ga2 -0.00026 -0.00010 -0.00038
Ga3 0.00390 0.01374 -0.11197
Mo1 0.00007 0.00000 0.00146
Mo2 0.00004 0.00015 0.00110
Mo3 -0.00010 -0.00015 0.00088
Mo4 -0.00047 -0.00037 -0.00128
Mo5 0.00055 0.00016 0.00132
Mo6 0.00071 -0.00004 -0.00175
Mo7 0.00271 0.00732 -0.00360
Mo8 0.00030 -0.00018 0.00230
Mo9 0.00101 0.00056 0.00088
Mo10 -0.00054 0.00029 -0.00007
Mo11 -0.00037 0.00062 -0.00029
Mo12 -0.00042 0.00043 -0.00082
Hf1 0.00037 -0.00071 0.00087
Hf2 0.00017 0.00001 0.00187
Hf3 -0.00032 0.00036 -0.00136
Hf4 -0.00194 0.00027 -0.00126
Hf5 -0.00013 0.00043 0.00032
Hf6 0.00011 0.00046 -0.00396
Hf7 -0.00016 0.00055 0.00021
Hf8 0.00006 -0.00030 0.00042
Hf9 0.00637 0.00333 0.01335
Hf10 -0.01975 -0.01063 0.03316
Hf11 0.00090 0.00734 0.01301
Hf12 -0.00131 -0.00096 0.00283
Hf13 0.00389 -0.00293 0.00968
Hf14 0.00108 -0.00128 0.00190
Hf15 -0.00484 -0.01703 0.02990
Hf16 0.00917 -0.00103 0.00910
Hf17 -0.00024 -0.00007 -0.00095
Hf18 -0.00093 0.00061 0.00050
Hf19 0.00135 -0.00062 0.00093
Hf20 -0.00050 0.00003 -0.00034
Hf21 -0.00072 0.00043 0.00120
Hf22 -0.00014 -0.00043 0.00096
Hf23 0.00053 0.00007 -0.00128
Hf24 -0.00017 -0.00053 0.00096

Ga3 moved by -0.00070 -0.00045 -0.01498; energy -448492.766263
Ga1 -0.00009 0.00009 -0.00026
Ga2 -0.00030 -0.00021 -0.00027
Ga3 -0.00292 -0.01105 0.11260
Mo1 -0.00039 0.00015 -0.00118
Mo2 0.00008 0.00015 0.00123
Mo3 -0.00018 -0.00019 0.00084
Mo4 -0.00048 -0.00070 0.00067
Mo5 0.00012 -0.00096 -0.00213
Mo6 0.00068 0.00048 0.00112
Mo7 -0.00629 -0.00969 0.00385
Mo8 0.00020 -0.00010 0.00241
Mo9 0.00051 -0.00089 -0.00126
Mo10 0.00010 0.00012 -0.00169
Mo11 -0.00048 0.00109 -0.00116
Mo12 -0.00046 -0.00024 -0.00114
Hf1 0.00040 -0.00049 0.00090
Hf2 0.00024 0.00016 0.00158
Hf3 -0.00003 0.00035 -0.00113
Hf4 -0.00140 0.00000 0.00047
Hf5 -0.00013 0.00027 0.00001
Hf6 0.00025 0.00027 -0.00386
Hf7 -0.00061 0.00043 0.00026
Hf8 0.00003 -0.00011 0.00041
Hf9 -0.00865 -0.00658 -0.01766
Hf10 0.01681 0.01161 -0.02779
Hf11 -0.00042 -0.00552 -0.01034
Hf12 0.00147 0.00034 -0.00152
Hf13 0.00041 0.00091 -0.01063
Hf14 0.00100 0.00126 -0.00452
Hf15 0.00551 0.02065 -0.03366
Hf16 -0.00393 -0.00244 -0.01024
Hf17 -0.00106 -0.00014 -0.00106
Hf18 -0.00063 0.00078 0.00101
Hf19 0.00145 -0.00075 0.00098
Hf20 -0.00062 0.00005 -0.00030
Hf21 -0.00027 0.00041 0.00127
Hf22 -0.00028 0.00079 0.00187
Hf23 0.00064 0.00017 -0.00121
Hf24 -0.00025 -0.00047 0.00153

Mo1 moved by 0.01500 0.00000 0.00000; energy -448492.765777
Ga1 -0.00033 -0.00067 -0.00016
Ga2 -0.00055 0.00063 -0.00035
Ga3 0.00023 0.00145 0.00072
Mo1 -0.18087 -0.00091 -0.00015
Mo2 0.00013 -0.00025 0.00122
Mo3 -0.00010 0.00022 0.00085
Mo4 -0.00050 -0.00056 -0.00019
Mo5 0.03801 -0.01987 -0.00142
Mo6 0.03917 0.01999 -0.00135
Mo7 -0.00074 -0.00208 0.00152
Mo8 -0.00034 -0.00016 0.00232
Mo9 0.00074 -0.00032 -0.00032
Mo10 -0.00024 0.00026 -0.00102
Mo11 -0.00034 0.00084 -0.00072
Mo12 -0.00047 0.00007 -0.00092
Hf1 0.00041 -0.00061 0.00078
Hf2 0.00042 0.00004 0.00168
Hf3 0.00546 0.00031 -0.00065
Hf4 0.03618 0.00122 0.00090
Hf5 0.00210 0.00027 0.00024
Hf6 -0.00029 0.00044 -0.00390
Hf7 0.00609 0.00101 0.00052
Hf8 -0.00126 -0.00064 0.00047
Hf9 0.00512 -0.00114 -0.00330
Hf10 0.00530 0.00111 0.00135
Hf11 0.00029 0.00080 0.00144
Hf12 -0.00014 -0.00027 0.00098
Hf13 0.00002 -0.00083 -0.00173
Hf14 0.04434 -0.00042 0.00086
Hf15 0.00038 0.00138 -0.00135
Hf16 0.00271 -0.00142 -0.00128
Hf17 -0.00066 -0.00003 -0.00102
Hf18 -0.00079 0.00063 0.00062
Hf19 0.00137 -0.00066 0.00097
Hf20 -0.00060 0.00004 -0.00029
Hf21 -0.00052 0.00041 0.00122
Hf22 -0.00018 0.00016 0.00146
Hf23 0.00067 0.00004 -0.00119
Hf24 -0.00024 -0.00048 0.00119

Mo1 moved by -0.01500 0.00000 0.00000; energy -448492.765702
Ga1 0.00024 0.00097 0.00009
Ga2 0.00000 -0.00095 -0.00030
Ga3 0.00063 0.00130 0.00024
Mo1 0.18072 0.00106 0.00039
Mo2 -0.00001 0.00054 0.00113
Mo3 -0.00017 -0.00056 0.00088
Mo4 -0.00044 -0.00051 -0.00040
Mo5 -0.03739 0.01913 0.00070
Mo6 -0.03789 -0.01963 0.00080
Mo7 -0.00275 -0.00016 -0.00153
Mo8 0.00083 -0.00011 0.00239
Mo9 0.00077 -0.00001 -0.00005
Mo10 -0.00020 0.00014 -0.00074
Mo11 -0.00050 0.00088 -0.00073
Mo12 -0.00042 0.00011 -0.00105
Hf1 0.00035 -0.00062 0.00094
Hf2 -0.00002 0.00015 0.00174
Hf3 -0.00584 0.00041 -0.00150
Hf4 -0.03942 -0.00095 -0.00052
Hf5 -0.00236 0.00042 0.00008
Hf6 0.00063 0.00031 -0.00390
Hf7 -0.00687 -0.00003 0.00034
Hf8 0.00137 0.00022 0.00019
Hf9 -0.00808 -0.00251 -0.00214
Hf10 -0.00730 0.00050 0.00221
Hf11 0.00010 0.00165 0.00182
Hf12 0.00027 -0.00037 0.00039
Hf13 0.00421 -0.00110 0.00127
Hf14 -0.04230 0.00040 -0.00474
Hf15 0.00011 0.00125 -0.00099
Hf16 0.00259 -0.00211 -0.00007
Hf17 -0.00062 -0.00017 -0.00099
Hf18 -0.00077 0.00076 0.00088
Hf19 0.00143 -0.00072 0.00094
Hf20 -0.00052 0.00002 -0.00035
Hf21 -0.00047 0.00041 0.00123
Hf22 -0.00023 0.00021 0.00135
Hf23 0.00050 0.00022 -0.00130
Hf24 -0.00018 -0.00053 0.00130

Mo1 moved by 0.00743 0.01303 0.00000; energy -448492.765517
Ga1 0.00075 -0.00085 -0.00012
Ga2 -0.00117 0.00016 -0.00028
Ga3 0.00106 0.00088 0.00053
Mo1 -0.09073 -0.18095 0.00010
Mo2 -0.00028 0.00001 0.00128
Mo3 0.00027 0.00005 0.00094
Mo4 -0.00046 -0.00040 -0.00022
Mo5 -0.02719 0.05967 0.00116
Mo6 0.06773 0.08299 -0.00281
Mo7 -0.00091 -0.00259 0.00080
Mo8 -0.00012 -0.00067 0.00226
Mo9 0.00089 -0.00040 -0.00034
Mo10 -0.00039 0.00019 -0.00110
Mo11 -0.00032 0.00090 -0.00068
Mo12 -0.00049 0.00002 -0.00090
Hf1 0.00035 -0.00029 0.00110
Hf2 0.00029 0.00029 0.00130
Hf3 0.00334 0.00721 -0.00561
Hf4 0.01624 0.00262 0.00017
Hf5 0.00096 -0.00033 0.00040
Hf6 -0.00002 0.00084 -0.00403
Hf7 0.00248 0.00727 0.00516
Hf8 -0.00148 0.00260 0.00024
Hf9 0.00216 0.00719 0.00282
Hf10 0.00199 0.00834 -0.00416
Hf11 -0.00015 0.00137 0.00182
Hf12 0.00001 -0.00023 0.00090
Hf13 0.00051 0.00118 -0.00046
Hf14 0.02283 0.00302 -0.00046
Hf15 0.00083 0.00130 -0.00155
Hf16 0.00199 -0.00163 -0.00127
Hf17 -0.00071 -0.00009 -0.00113
Hf18 -0.00088 0.00073 0.00077
Hf19 0.00136 -0.00064 0.00086
Hf20 -0.00057 0.00016 -0.00024
Hf21 -0.00044 0.00043 0.00126
Hf22 -0.00018 0.00010 0.00149
Hf23 0.00070 0.00000 -0.00117
Hf24 -0.00025 -0.00045 0.00116

Mo1 moved by -0.00743 -0.01303 0.00000; energy -448492.765636
Ga1 -0.00083 0.00115 0.00004
Ga2 0.00060 -0.00049 -0.00041
Ga3 -0.00019 0.00185 0.00046
Mo1 0.09030 0.18083 0.00042
Mo2 0.00039 0.00029 0.00107
Mo3 -0.00054 -0.00039 0.00079
Mo4 -0.00049 -0.00069 -0.00039
Mo5 0.02796 -0.06041 -0.00199
Mo6 -0.06636 -0.08236 0.00213
Mo7 -0.00258 0.00044 -0.00058
Mo8 0.00061 0.00039 0.00244
Mo9 0.00063 0.00008 -0.00003
Mo10 -0.00005 0.00021 -0.00063
Mo11 -0.00053 0.00081 -0.00076
Mo12 -0.00041 0.00016 -0.00106
Hf1 0.00041 -0.00093 0.00069
Hf2 0.00012 -0.00012 0.00215
Hf3 -0.00341 -0.00646 0.00371
Hf4 -0.01956 -0.00235 -0.00043
Hf5 -0.00122 0.00101 -0.00017
Hf6 0.00037 -0.00011 -0.00374
Hf7 -0.00351 -0.00632 -0.00400
Hf8 0.00159 -0.00300 0.00038
Hf9 -0.00495 -0.01090 -0.00869
Hf10 -0.00417 -0.00671 0.00726
Hf11 0.00056 0.00107 0.00142
Hf12 0.00013 -0.00041 0.00040
Hf13 0.00370 -0.00312 -0.00010
Hf14 -0.02077 -0.00302 -0.00255
Hf15 -0.00034 0.00129 -0.00080
Hf16 0.00338 -0.00192 -0.00006
Hf17 -0.00058 -0.00012 -0.00088
Hf18 -0.00068 0.00066 0.00073
Hf19 0.00144 -0.00073 0.00105
Hf20 -0.00055 -0.00008 -0.00040
Hf21 -0.00055 0.00040 0.00120
Hf22 -0.00024 0.00027 0.00133
Hf23 0.00048 0.00025 -0.00132
Hf24 -0.00017 -0.00056 0.00132

Mo1 moved by 0.00070 0.00045 0.01498; energy -448492.765694
Ga1 0.00007 0.00005 0.00068
Ga2 -0.00042 -0.00008 0.00043
Ga3 -0.00013 0.00169 0.00183
Mo1 -0.00888 -0.00626 -0.17862
Mo2 -0.00012 0.00023 0.00131
Mo3 0.00001 -0.00004 0.00086
Mo4 -0.00041 -0.00044 -0.00029
Mo5 0.00139 0.00015 0.02009
Mo6 0.00443 0.00552 0.02104
Mo7 -0.00115 -0.00285 -0.00104
Mo8 0.00023 -0.00034 0.00220
Mo9 0.00062 -0.00030 -0.00026
Mo10 -0.00022 0.00031 -0.00113
Mo11 -0.00045 0.00068 -0.00036
Mo12 -0.00042 0.00013 -0.00087
Hf1 0.00027 -0.00086 0.00150
Hf2 0.00028 0.00065 0.00237
Hf3 -0.00031 -0.00508 0.01971
Hf4 0.00035 0.00020 0.02700
Hf5 0.00014 0.00029 -0.00462
Hf6 0.00018 0.00043 -0.00233
Hf7 0.00008 0.00624 0.01978
Hf8 -0.00043 0.00012 0.00279
Hf9 -0.00009 -0.00020 0.01413
Hf10 0.00012 -0.00028 0.01747
Hf11 -0.00027 0.00194 0.00119
Hf12 0.00013 -0.00023 0.00099
Hf13 0.00091 -0.00034 0.00510
Hf14 0.00221 -0.00063 0.02660
Hf15 0.00008 0.00208 -0.00043
Hf16 0.00274 -0.00273 0.00021
Hf17 -0.00066 -0.00003 -0.00099
Hf18 -0.00092 0.00068 0.00067
Hf19 0.00129 -0.00066 0.00104
Hf20 -0.00053 -0.00004 -0.00034
Hf21 -0.00048 0.00036 0.00107
Hf22 -0.00019 0.00012 0.00151
Hf23 0.00068 -0.00006 -0.00136
Hf24 -0.00016 -0.00042 0.00106

Mo1 moved by -0.00070 -0.00045 -0.01498; energy -448492.765811
Ga1 -0.00015 0.00027 -0.00075
Ga2 -0.00013 -0.00024 -0.00107
Ga3 0.00099 0.00108 -0.00087
Mo1 0.00854 0.00642 0.17912
Mo2 0.00022 0.00006 0.00105
Mo3 -0.00028 -0.00031 0.00089
Mo4 -0.00053 -0.00065 -0.00034
Mo5 -0.00078 -0.00101 -0.02102
Mo6 -0.00297 -0.00505 -0.02171
Mo7 -0.00240 0.00067 0.00134
Mo8 0.00027 0.00006 0.00249
Mo9 0.00090 -0.00001 -0.00009
Mo10 -0.00022 0.00009 -0.00060
Mo11 -0.00040 0.00103 -0.00108
Mo12 -0.00047 0.00006 -0.00111
Hf1 0.00050 -0.00035 0.00026
Hf2 0.00012 -0.00046 0.00105
Hf3 -0.00009 0.00515 -0.02129
Hf4 -0.00360 0.00007 -0.02790
Hf5 -0.00040 0.00040 0.00495
Hf6 0.00018 0.00033 -0.00550
Hf7 -0.00081 -0.00464 -0.01843
Hf8 0.00053 -0.00051 -0.00174
Hf9 -0.00294 -0.00393 -0.02030
Hf10 -0.00222 0.00234 -0.01454
Hf11 0.00072 0.00050 0.00206
Hf12 0.00000 -0.00042 0.00033
Hf13 0.00341 -0.00165 -0.00608
Hf14 -0.00014 0.00067 -0.02899
Hf15 0.00039 0.00047 -0.00193
Hf16 0.00260 -0.00079 -0.00160
Hf17 -0.00064 -0.00018 -0.00101
Hf18 -0.00064 0.00070 0.00082
Hf19 0.00151 -0.00071 0.00088
Hf20 -0.00059 0.00011 -0.00030
Hf21 -0.00053 0.00047 0.00140
Hf22 -0.00022 0.00025 0.00130
Hf23 0.00049 0.00031 -0.00113
Hf24 -0.00026 -0.00059 0.00141

Mo2 moved by 0.01500 0.00000 0.00000; energy -448492.765515
Ga1 0.00018 -0.00012 0.00050
Ga2 -0.00037 0.00027 -0.00005
Ga3 0.00042 0.00141 0.00045
Mo1 -0.00009 -0.00035 -0.00003
Mo2 -0.20881 0.02297 -0.01968
Mo3 0.10763 0.01826 0.00046
Mo4 -0.00045 -0.00067 -0.00033
Mo5 0.00024 -0.00008 -0.00055
Mo6 0.00071 0.00036 -0.00044
Mo7 -0.00170 -0.00111 0.00010
Mo8 0.04189 -0.06014 0.00411
Mo9 0.00067 -0.00015 0.00000
Mo10 0.00014 0.00009 -0.00048
Mo11 0.00014 0.00166 -0.00171
Mo12 -0.00128 -0.00093 -0.00087
Hf1 0.00568 -0.00124 0.00925
Hf2 0.00741 -0.00068 -0.00787
Hf3 0.00022 0.00025 -0.00245
Hf4 -0.00160 -0.00003 -0.00042
Hf5 0.00218 -0.00104 0.00051
Hf6 0.01198 0.01885 -0.00210
Hf7 -0.00036 0.00023 0.00183
Hf8 -0.00005 0.00048 -0.00019
Hf9 -0.00156 -0.00183 -0.00242
Hf10 -0.00091 0.00079 0.00162
Hf11 0.00017 0.00133 0.00142
Hf12 0.00008 -0.00026 0.00053
Hf13 0.00208 -0.00105 -0.00025
Hf14 0.00110 -0.00016 -0.00127
Hf15 0.00018 0.00131 -0.00101
Hf16 0.00273 -0.00179 -0.00067
Hf17 -0.00063 -0.00012 -0.00073
Hf18 -0.00124 0.00101 -0.00044
Hf19 0.00609 -0.00015 -0.00248
Hf20 0.01338 0.00801 -0.00375
Hf21 -0.00081 0.00040 0.00183
Hf22 -0.00002 0.00009 0.00105
Hf23 0.01473 -0.00584 0.02428
Hf24 -0.00017 -0.00002 0.00225

Mo2 moved by -0.01500 0.00000 0.00000; energy -448492.765535
Ga1 -0.00025 0.00041 -0.00054
Ga2 -0.00020 -0.00058 -0.00052
Ga3 0.00044 0.00134 0.00049
Mo1 -0.00022 0.00050 0.00030
Mo2 0.20913 -0.02265 0.02173
Mo3 -0.10822 -0.01869 0.00121
Mo4 -0.00050 -0.00040 -0.00027
Mo5 0.00042 -0.00071 -0.00026
Mo6 0.00068 0.00008 -0.00020
Mo7 -0.00185 -0.00113 0.00009
Mo8 -0.04099 0.05988 0.00061
Mo9 0.00083 -0.00018 -0.00038
Mo10 -0.00057 0.00031 -0.00126
Mo11 -0.00092 0.00009 0.00022
Mo12 0.00047 0.00107 -0.00122
Hf1 -0.00479 0.00037 -0.00821
Hf2 -0.00715 0.00063 0.01041
Hf3 -0.00054 0.00043 -0.00003
Hf4 -0.00174 0.00029 -0.00034
Hf5 -0.00244 0.00174 -0.00009
Hf6 -0.01161 -0.01820 -0.00614
Hf7 -0.00043 0.00080 -0.00134
Hf8 0.00012 -0.00087 0.00103
Hf9 -0.00140 -0.00182 -0.00271
Hf10 -0.00107 0.00078 0.00232
Hf11 0.00024 0.00109 0.00184
Hf12 0.00006 -0.00039 0.00079
Hf13 0.00218 -0.00086 -0.00045
Hf14 0.00097 0.00014 -0.00140
Hf15 0.00034 0.00130 -0.00135
Hf16 0.00260 -0.00173 -0.00071
Hf17 -0.00063 -0.00008 -0.00125
Hf18 -0.00035 0.00038 0.00192
Hf19 -0.00319 -0.00108 0.00493
Hf20 -0.01453 -0.00774 0.00392
Hf21 -0.00016 0.00041 0.00068
Hf22 -0.00040 0.00026 0.00177
Hf23 -0.01394 0.00577 -0.02581
Hf24 -0.00040 -0.00095 0.00021

Mo2 moved by 0.00743 0.01303 0.00000; energy -448492.765781
Ga1 0.00117 0.00108 -0.00012
Ga2 -0.00086 -0.00008 0.00003
Ga3 0.00043 0.00136 0.00046
Mo1 -0.00046 -0.00008 0.00016
Mo2 -0.08360 -0.14990 0.00098
Mo3 0.03739 0.02434 -0.00174
Mo4 -0.00070 -0.00048 -0.00048
Mo5 0.00058 -0.00008 -0.00062
Mo6 0.00067 0.00032 -0.00027
Mo7 -0.00169 -0.00105 0.00017
Mo8 0.00321 0.04458 0.00528
Mo9 0.00068 -0.00022 -0.00017
Mo10 0.00004 0.00015 -0.00052
Mo11 -0.00030 0.00070 -0.00164
Mo12 -0.00047 0.00004 -0.00021
Hf1 0.00182 0.00507 0.00111
Hf2 0.00086 0.00481 0.00145
Hf3 0.00012 0.00022 -0.00237
Hf4 -0.00140 0.00002 -0.00043
Hf5 0.00091 -0.00015 -0.00011
Hf6 0.02041 0.03673 -0.00448
Hf7 -0.00007 0.00030 0.00181
Hf8 -0.00039 -0.00041 -0.00011
Hf9 -0.00156 -0.00187 -0.00238
Hf10 -0.00096 0.00078 0.00161
Hf11 0.00024 0.00128 0.00161
Hf12 0.00011 -0.00014 0.00062
Hf13 0.00206 -0.00104 -0.00026
Hf14 0.00114 -0.00008 -0.00129
Hf15 0.00029 0.00127 -0.00114
Hf16 0.00260 -0.00174 -0.00071
Hf17 -0.00071 -0.00010 -0.00094
Hf18 -0.00078 0.00089 0.00079
Hf19 0.00350 0.00428 0.00131
Hf20 0.01370 0.02439 0.00037
Hf21 -0.00060 0.00005 0.00121
Hf22 -0.00010 0.00013 0.00145
Hf23 0.00272 0.00462 -0.00162
Hf24 0.00002 0.00001 0.00120

Mo2 moved by -0.00743 -0.01303 0.00000; energy -448492.765822
Ga1 -0.00127 -0.00077 0.00002
Ga2 0.00031 -0.00024 -0.00065
Ga3 0.00043 0.00139 0.00048
Mo1 0.00016 0.00023 0.00014
Mo2 0.08383 0.15017 0.00174
Mo3 -0.03744 -0.02439 0.00343
Mo4 -0.00025 -0.00060 -0.00011
Mo5 0.00008 -0.00073 -0.00018
Mo6 0.00072 0.00012 -0.00039
Mo7 -0.00186 -0.00120 0.00001
Mo8 -0.00289 -0.04524 -0.00055
Mo9 0.00084 -0.00011 -0.00020
Mo10 -0.00048 0.00024 -0.00122
Mo11 -0.00049 0.00095 0.00006
Mo12 -0.00032 0.00015 -0.00188
Hf1 -0.00131 -0.00609 0.00021
Hf2 -0.00033 -0.00477 0.00180
Hf3 -0.00045 0.00045 -0.00010
Hf4 -0.00193 0.00025 -0.00036
Hf5 -0.00116 0.00088 0.00048
Hf6 -0.02000 -0.03602 -0.00462
Hf7 -0.00070 0.00072 -0.00132
Hf8 0.00048 0.00002 0.00100
Hf9 -0.00141 -0.00177 -0.00273
Hf10 -0.00102 0.00078 0.00234
Hf11 0.00017 0.00115 0.00164
Hf12 0.00003 -0.00051 0.00071
Hf13 0.00221 -0.00088 -0.00045
Hf14 0.00092 0.00005 -0.00137
Hf15 0.00023 0.00135 -0.00120
Hf16 0.00273 -0.00178 -0.00068
Hf17 -0.00056 -0.00012 -0.00105
Hf18 -0.00078 0.00049 0.00069
Hf19 -0.00095 -0.00550 0.00096
Hf20 -0.01480 -0.02433 0.00041
Hf21 -0.00042 0.00080 0.00133
Hf22 -0.00031 0.00023 0.00137
Hf23 -0.00149 -0.00440 -0.00095
Hf24 -0.00054 -0.00099 0.00123

Mo2 moved by 0.00070 0.00045 0.01498; energy -448492.765685
Ga1 0.00010 0.00014 -0.00101
Ga2 -0.00019 -0.00020 -0.00083
Ga3 0.00045 0.00137 0.00040
Mo1 -0.00012 0.00016 0.00026
Mo2 -0.03022 0.00734 -0.18407
Mo3 0.00591 -0.00219 0.02236
Mo4 -0.00062 -0.00060 -0.00023
Mo5 0.00038 -0.00063 -0.00038
Mo6 0.00066 0.00020 -0.00011
Mo7 -0.00183 -0.00125 -0.00011
Mo8 0.00486 0.00041 0.02331
Mo9 0.00093 -0.00021 0.00035
Mo10 -0.00016 0.00032 -0.00094
Mo11 -0.00138 0.00083 0.00067
Mo12 -0.00123 0.00103 0.00062
Hf1 0.00103 -0.00129 0.01907
Hf2 -0.00301 0.00325 0.01802
Hf3 0.00016 0.00020 -0.00135
Hf4 -0.00169 0.00012 -0.00017
Hf5 0.00022 -0.00012 0.00519
Hf6 0.00089 0.00223 0.02549
Hf7 -0.00068 0.00058 -0.00014
Hf8 0.00037 0.00008 -0.00017
Hf9 -0.00169 -0.00162 -0.00246
Hf10 -0.00075 0.00072 0.00213
Hf11 0.00025 0.00114 0.00174
Hf12 0.00015 -0.00034 0.00068
Hf13 0.00215 -0.00097 -0.00055
Hf14 0.00093 0.00004 -0.00156
Hf15 0.00037 0.00135 -0.00114
Hf16 0.00243 -0.00173 -0.00069
Hf17 -0.00022 -0.00032 -0.00121
Hf18 -0.00089 0.00071 0.00009
Hf19 0.00315 -0.00181 0.01436
Hf20 0.00319 -0.00046 0.01380
Hf21 0.00052 -0.00008 0.00243
Hf22 -0.00032 0.00030 0.00081
Hf23 0.01434 -0.00719 0.04340
Hf24 0.00155 -0.00152 0.00193

Mo2 moved by -0.00070 -0.00045 -0.01498; energy -448492.765710
Ga1 -0.00018 0.00015 0.00099
Ga2 -0.00037 -0.00014 0.00025
Ga3 0.00042 0.00139 0.00054
Mo1 -0.00018 0.00000 0.00001
Mo2 0.02919 -0.00630 0.18598
Mo3 -0.00588 0.00189 -0.02062
Mo4 -0.00032 -0.00047 -0.00034
Mo5 0.00028 -0.00017 -0.00043
Mo6 0.00072 0.00023 -0.00056
Mo7 -0.00172 -0.00099 0.00030
Mo8 -0.00421 -0.00098 -0.01855
Mo9 0.00059 -0.00011 -0.00072
Mo10 -0.00028 0.00007 -0.00079
Mo11 0.00058 0.00084 -0.00217
Mo12 0.00043 -0.00083 -0.00262
Hf1 -0.00081 0.00046 -0.01828
Hf2 0.00388 -0.00339 -0.01554
Hf3 -0.00053 0.00053 -0.00110
Hf4 -0.00163 0.00014 -0.00064
Hf5 -0.00051 0.00080 -0.00523
Hf6 -0.00050 -0.00162 -0.03275
Hf7 -0.00008 0.00042 0.00062
Hf8 -0.00028 -0.00050 0.00103
Hf9 -0.00128 -0.00202 -0.00268
Hf10 -0.00121 0.00083 0.00181
Hf11 0.00016 0.00128 0.00152
Hf12 -0.00002 -0.00031 0.00063
Hf13 0.00210 -0.00093 -0.00016
Hf14 0.00114 -0.00006 -0.00112
Hf15 0.00014 0.00126 -0.00122
Hf16 0.00290 -0.00179 -0.00069
Hf17 -0.00107 0.00012 -0.00080
Hf18 -0.00068 0.00067 0.00137
Hf19 -0.00072 0.00070 -0.01166
Hf20 -0.00421 0.00054 -0.01401
Hf21 -0.00152 0.00090 0.00002
Hf22 -0.00009 0.00006 0.00202
Hf23 -0.01222 0.00679 -0.04497
Hf24 -0.00205 0.00053 0.00055

Mo3 moved by 0.01500 0.00000 0.00000; energy -448492.765511
Ga1 -0.00009 -0.00066 -0.00035
Ga2 -0.00015 0.00001 -0.00095
Ga3 0.00044 0.00136 0.00051
Mo1 -0.00011 0.00052 0.00027
Mo2 0.10815 -0.01831 0.00263
Mo3 -0.20890 -0.02284 0.01966
Mo4 -0.00052 -0.00056 -0.00030
Mo5 0.00042 -0.00045 -0.00013
Mo6 0.00062 -0.00013 -0.00034
Mo7 -0.00169 -0.00118 0.00019
Mo8 0.04023 0.05869 0.00066
Mo9 0.00092 -0.00001 -0.00030
Mo10 -0.00043 0.00023 -0.00119
Mo11 0.00029 -0.00041 -0.00025
Mo12 -0.00129 0.00024 -0.00128
Hf1 0.00516 -0.00008 -0.00839
Hf2 0.00720 0.00046 0.01011
Hf3 0.00014 0.00058 0.00010
Hf4 -0.00167 0.00030 -0.00031
Hf5 0.00227 0.00199 0.00004
Hf6 0.01224 -0.01754 -0.00543
Hf7 -0.00018 0.00089 -0.00124
Hf8 0.00015 -0.00080 0.00084
Hf9 -0.00138 -0.00174 -0.00273
Hf10 -0.00111 0.00083 0.00230
Hf11 0.00025 0.00117 0.00175
Hf12 0.00003 -0.00035 0.00076
Hf13 0.00206 -0.00085 -0.00054
Hf14 0.00109 0.00004 -0.00136
Hf15 0.00025 0.00128 -0.00122
Hf16 0.00258 -0.00175 -0.00077
Hf17 0.00009 -0.00041 -0.00110
Hf18 -0.00066 0.00079 0.00126
Hf19 0.00628 0.00019 0.00477
Hf20 0.01375 -0.00754 0.00246
Hf21 -0.00054 0.00041 0.00064
Hf22 -0.00015 0.00032 0.00184
Hf23 0.01573 0.00616 -0.02477
Hf24 -0.00149 -0.00085 0.00213

Mo3 moved by -0.01500 0.00000 0.00000; energy -448492.765542
Ga1 0.00001 0.00096 0.00037
Ga2 -0.00042 -0.00032 0.00032
Ga3 0.00042 0.00139 0.00043
Mo1 -0.00018 -0.00037 0.00001
Mo2 -0.10768 0.01856 -0.00020
Mo3 0.20839 0.02249 -0.01832
Mo4 -0.00042 -0.00051 -0.00031
Mo5 0.00024 -0.00035 -0.00068
Mo6 0.00078 0.00058 -0.00030
Mo7 -0.00186 -0.00105 -0.00001
Mo8 -0.04018 -0.05893 0.00413
Mo9 0.00059 -0.00031 -0.00008
Mo10 -0.00001 0.00017 -0.00056
Mo11 -0.00117 0.00217 -0.00130
Mo12 0.00055 -0.00001 -0.00073
Hf1 -0.00452 -0.00076 0.00940
Hf2 -0.00664 -0.00052 -0.00759
Hf3 -0.00048 0.00010 -0.00257
Hf4 -0.00166 -0.00004 -0.00045
Hf5 -0.00252 -0.00131 0.00042
Hf6 -0.01188 0.01818 -0.00281
Hf7 -0.00059 0.00014 0.00173
Hf8 -0.00006 0.00041 0.00000
Hf9 -0.00159 -0.00191 -0.00240
Hf10 -0.00086 0.00074 0.00165
Hf11 0.00015 0.00125 0.00151
Hf12 0.00010 -0.00029 0.00055
Hf13 0.00220 -0.00106 -0.00016
Hf14 0.00098 -0.00006 -0.00132
Hf15 0.00027 0.00133 -0.00114
Hf16 0.00274 -0.00176 -0.00061
Hf17 -0.00141 0.00020 -0.00087
Hf18 -0.00088 0.00058 0.00025
Hf19 -0.00355 -0.00142 -0.00231
Hf20 -0.01480 0.00773 -0.00231
Hf21 -0.00046 0.00044 0.00186
Hf22 -0.00027 0.00003 0.00099
Hf23 -0.01434 -0.00623 0.02316
Hf24 0.00102 -0.00021 0.00025

Mo3 moved by 0.00743 0.01303 0.00000; energy -448492.765482
Ga1 0.00048 -0.00046 0.00005
Ga2 -0.00147 0.00111 -0.00094
Ga3 0.00047 0.00137 0.00050
Mo1 0.00020 0.00032 0.00030
Mo2 0.06945 0.00602 -0.00110
Mo3 -0.12324 -0.17290 0.01930
Mo4 -0.00025 -0.00043 -0.00054
Mo5 0.00037 -0.00038 -0.00025
Mo6 0.00044 0.00018 -0.00037
Mo7 -0.00160 -0.00126 0.00012
Mo8 0.03964 0.10435 0.00335
Mo9 0.00076 -0.00015 -0.00010
Mo10 -0.00026 0.00009 -0.00120
Mo11 -0.00030 0.00006 0.00016
Mo12 -0.00099 0.00040 -0.00126
Hf1 0.00330 0.00621 -0.00765
Hf2 0.00607 0.00537 0.00987
Hf3 0.00006 0.00041 -0.00122
Hf4 -0.00178 0.00008 -0.00028
Hf5 0.00129 0.00092 0.00001
Hf6 -0.00796 0.01780 -0.00500
Hf7 -0.00069 0.00067 0.00019
Hf8 0.00055 -0.00084 0.00007
Hf9 -0.00143 -0.00181 -0.00257
Hf10 -0.00105 0.00080 0.00205
Hf11 0.00019 0.00117 0.00161
Hf12 0.00017 -0.00033 0.00067
Hf13 0.00211 -0.00088 -0.00031
Hf14 0.00093 0.00005 -0.00142
Hf15 0.00010 0.00133 -0.00119
Hf16 0.00253 -0.00174 -0.00073
Hf17 0.00004 -0.00044 -0.00067
Hf18 -0.00089 0.00078 0.00108
Hf19 0.00353 0.00442 0.00451
Hf20 -0.00084 0.01626 0.00383
Hf21 -0.00065 0.00038 0.00027
Hf22 0.00002 0.00014 0.00201
Hf23 0.01212 0.01114 -0.02479
Hf24 -0.00140 -0.00024 0.00165

Mo3 moved by -0.00743 -0.01303 0.00000; energy -448492.765539
Ga1 -0.00058 0.00076 -0.00006
Ga2 0.00094 -0.00142 0.00028
Ga3 0.00040 0.00138 0.00044
Mo1 -0.00051 -0.00017 -0.00003
Mo2 -0.06949 -0.00616 0.00347
Mo3 0.12296 0.17264 -0.01789
Mo4 -0.00070 -0.00065 -0.00005
Mo5 0.00030 -0.00041 -0.00056
Mo6 0.00095 0.00026 -0.00024
Mo7 -0.00195 -0.00098 0.00007
Mo8 -0.03909 -0.10439 0.00147
Mo9 0.00077 -0.00017 -0.00029
Mo10 -0.00017 0.00030 -0.00054
Mo11 -0.00055 0.00170 -0.00182
Mo12 0.00021 -0.00018 -0.00078
Hf1 -0.00235 -0.00761 0.00872
Hf2 -0.00579 -0.00504 -0.00738
Hf3 -0.00041 0.00025 -0.00127
Hf4 -0.00156 0.00019 -0.00049
Hf5 -0.00153 -0.00023 0.00039
Hf6 0.00826 -0.01711 -0.00321
Hf7 -0.00006 0.00035 0.00029
Hf8 -0.00046 0.00042 0.00081
Hf9 -0.00154 -0.00184 -0.00255
Hf10 -0.00093 0.00077 0.00189
Hf11 0.00022 0.00124 0.00165
Hf12 -0.00003 -0.00033 0.00064
Hf13 0.00216 -0.00103 -0.00039
Hf14 0.00113 -0.00008 -0.00125
Hf15 0.00042 0.00128 -0.00117
Hf16 0.00279 -0.00177 -0.00066
Hf17 -0.00134 0.00022 -0.00131
Hf18 -0.00067 0.00061 0.00040
Hf19 -0.00066 -0.00587 -0.00202
Hf20 -0.00016 -0.01624 -0.00368
Hf21 -0.00034 0.00043 0.00221
Hf22 -0.00045 0.00022 0.00083
Hf23 -0.01117 -0.01055 0.02321
Hf24 0.00096 -0.00079 0.00084

Mo3 moved by 0.00070 0.00045 0.01498; energy -448492.765791
Ga1 -0.00008 0.00018 -0.00049
Ga2 -0.00040 -0.00019 -0.00119
Ga3 0.00051 0.00134 0.00049
Mo1 -0.00015 0.00020 0.00013
Mo2 0.00514 -0.00293 0.02269
Mo3 0.00898 0.00408 -0.18258
Mo4 -0.00039 -0.00062 -0.00040
Mo5 0.00040 -0.00050 -0.00013
Mo6 0.00070 0.00011 -0.00036
Mo7 -0.00160 -0.00107 -0.00008
Mo8 0.00080 0.00637 0.02215
Mo9 0.00082 -0.00002 -0.00054
Mo10 -0.00048 0.00012 -0.00067
Mo11 -0.00032 0.00040 0.00311
Mo12 -0.00188 0.00075 -0.00337
Hf1 0.00016 -0.00114 0.02019
Hf2 0.00404 0.00322 0.01920
Hf3 -0.00058 0.00031 -0.00120
Hf4 -0.00172 0.00019 -0.00032
Hf5 -0.00035 0.00016 0.00473
Hf6 0.00051 0.00054 0.02518
Hf7 -0.00002 0.00052 -0.00037
Hf8 -0.00017 -0.00011 0.00041
Hf9 -0.00130 -0.00167 -0.00251
Hf10 -0.00116 0.00072 0.00229
Hf11 0.00017 0.00117 0.00169
Hf12 -0.00007 -0.00035 0.00062
Hf13 0.00208 -0.00086 -0.00053
Hf14 0.00103 -0.00013 -0.00157
Hf15 0.00024 0.00138 -0.00112
Hf16 0.00263 -0.00182 -0.00067
Hf17 -0.00076 -0.00006 -0.00080
Hf18 -0.00145 0.00026 0.00102
Hf19 -0.00114 -0.00222 0.01506
Hf20 -0.00326 -0.00150 0.01439
Hf21 -0.00064 0.00013 0.00130
Hf22 0.00010 0.00035 0.00141
Hf23 -0.01014 -0.00666 0.04027
Hf24 -0.00026 -0.00065 0.00257

Mo3 moved by -0.00070 -0.00045 -0.01498; energy -448492.765656
Ga1 -0.00001 0.00010 0.00049
Ga2 -0.00016 -0.00015 0.00060
Ga3 0.00036 0.00141 0.00045
Mo1 -0.00015 -0.00003 0.00014
Mo2 -0.00532 0.00325 -0.02040
Mo3 -0.00816 -0.00371 0.18423
Mo4 -0.00057 -0.00044 -0.00018
Mo5 0.00027 -0.00030 -0.00069
Mo6 0.00068 0.00033 -0.00029
Mo7 -0.00196 -0.00118 0.00027
Mo8 -0.00053 -0.00704 -0.01745
Mo9 0.00072 -0.00031 0.00017
Mo10 0.00005 0.00027 -0.00106
Mo11 -0.00066 0.00124 -0.00454
Mo12 0.00114 -0.00046 0.00126
Hf1 0.00119 0.00032 -0.01938
Hf2 -0.00412 -0.00338 -0.01676
Hf3 0.00026 0.00043 -0.00126
Hf4 -0.00162 0.00006 -0.00049
Hf5 0.00008 0.00053 -0.00481
Hf6 -0.00010 0.00019 -0.03243
Hf7 -0.00078 0.00047 0.00085
Hf8 0.00024 -0.00029 0.00047
Hf9 -0.00166 -0.00197 -0.00263
Hf10 -0.00081 0.00084 0.00165
Hf11 0.00023 0.00124 0.00157
Hf12 0.00020 -0.00030 0.00068
Hf13 0.00217 -0.00105 -0.00017
Hf14 0.00104 0.00011 -0.00110
Hf15 0.00027 0.00124 -0.00123
Hf16 0.00270 -0.00169 -0.00071
Hf17 -0.00056 -0.00014 -0.00123
Hf18 -0.00011 0.00110 0.00047
Hf19 0.00429 0.00109 -0.01238
Hf20 0.00211 0.00147 -0.01456
Hf21 -0.00040 0.00069 0.00114
Hf22 -0.00051 0.00001 0.00144
Hf23 0.01043 0.00644 -0.04207
Hf24 -0.00027 -0.00039 -0.00006

Mo4 moved by 0.01500 0.00000 0.00000; energy -448492.765729
Ga1 -0.00007 0.00017 -0.00005
Ga2 -0.00029 -0.00014 -0.00030
Ga3 0.00098 0.00095 0.00045
Mo1 -0.00018 0.00011 0.00019
Mo2 0.00008 -0.00012 0.00103
Mo3 -0.00018 0.00011 0.00094
Mo4 -0.18429 0.00001 -0.00221
Mo5 0.00018 -0.00044 -0.00008
Mo6 0.00075 0.00016 -0.00030
Mo7 -0.00199 -0.00133 0.00027
Mo8 0.00023 -0.00004 0.00230
Mo9 0.03968 -0.02061 -0.00005
Mo10 0.04038 0.01953 -0.00027
Mo11 0.00352 0.00017 -0.00059
Mo12 -0.00107 -0.00024 -0.00070
Hf1 0.00035 -0.00065 0.00086
Hf2 0.00027 0.00007 0.00175
Hf3 -0.00013 0.00035 -0.00132
Hf4 -0.00166 0.00002 -0.00035
Hf5 -0.00020 0.00031 0.00015
Hf6 0.00029 0.00034 -0.00392
Hf7 -0.00043 0.00051 0.00029
Hf8 0.00011 -0.00020 0.00036
Hf9 -0.00145 -0.00176 -0.00237
Hf10 -0.00135 0.00053 0.00204
Hf11 0.00766 0.00094 0.00173
Hf12 0.03830 -0.00039 0.00074
Hf13 0.00238 -0.00030 -0.00016
Hf14 0.00105 0.00005 -0.00168
Hf15 0.00587 0.00101 0.00011
Hf16 0.00297 -0.00126 -0.00116
Hf17 0.00659 0.00060 -0.00112
Hf18 0.00632 0.00101 0.00111
Hf19 0.00108 -0.00062 0.00111
Hf20 -0.00066 0.00005 -0.00031
Hf21 -0.00367 -0.00019 0.00065
Hf22 0.03916 0.00073 0.00074
Hf23 0.00026 0.00004 -0.00111
Hf24 -0.00083 0.00051 0.00128

Mo4 moved by -0.01500 0.00000 0.00000; energy -448492.765699
Ga1 -0.00002 0.00013 -0.00001
Ga2 -0.00027 -0.00018 -0.00034
Ga3 -0.00012 0.00180 0.00047
Mo1 -0.00013 0.00004 0.00007
Mo2 0.00004 0.00042 0.00132
Mo3 -0.00009 -0.00045 0.00078
Mo4 0.18330 -0.00123 0.00164
Mo5 0.00048 -0.00037 -0.00071
Mo6 0.00065 0.00029 -0.00032
Mo7 -0.00165 -0.00083 -0.00016
Mo8 0.00027 -0.00023 0.00241
Mo9 -0.03819 0.02040 -0.00032
Mo10 -0.04072 -0.01906 -0.00153
Mo11 -0.00436 0.00152 -0.00080
Mo12 0.00019 0.00045 -0.00128
Hf1 0.00041 -0.00056 0.00090
Hf2 0.00014 0.00010 0.00171
Hf3 -0.00021 0.00036 -0.00118
Hf4 -0.00168 0.00026 -0.00041
Hf5 -0.00006 0.00039 0.00019
Hf6 0.00006 0.00039 -0.00390
Hf7 -0.00033 0.00048 0.00018
Hf8 -0.00003 -0.00020 0.00048
Hf9 -0.00149 -0.00189 -0.00275
Hf10 -0.00059 0.00104 0.00190
Hf11 -0.00727 0.00136 0.00189
Hf12 -0.03817 -0.00023 0.00180
Hf13 0.00183 -0.00162 -0.00052
Hf14 0.00103 -0.00010 -0.00103
Hf15 -0.00537 0.00164 -0.00197
Hf16 0.00244 -0.00227 -0.00039
Hf17 -0.00787 -0.00091 -0.00116
Hf18 -0.00784 0.00045 0.00007
Hf19 0.00172 -0.00074 0.00081
Hf20 -0.00047 0.00003 -0.00035
Hf21 0.00268 0.00096 0.00191
Hf22 -0.03964 -0.00032 0.00087
Hf23 0.00092 0.00018 -0.00144
Hf24 0.00040 -0.00150 0.00117

Mo4 moved by 0.00743 0.01303 0.00000; energy -448492.765646
Ga1 -0.00005 0.00015 -0.00006
Ga2 -0.00030 -0.00008 -0.00030
Ga3 0.00069 0.00116 0.00060
Mo1 -0.00020 0.00025 0.00026
Mo2 -0.00004 0.00014 0.00104
Mo3 -0.00019 0.00009 0.00082
Mo4 -0.09122 -0.17678 -0.00371
Mo5 0.00027 -0.00053 -0.00024
Mo6 0.00084 0.00014 -0.00043
Mo7 0.00035 -0.00006 0.00099
Mo8 0.00030 -0.00019 0.00249
Mo9 -0.02492 0.05959 -0.00107
Mo10 0.06443 0.08213 -0.00081
Mo11 0.00178 0.00097 -0.00103
Mo12 0.00090 0.00005 -0.00104
Hf1 0.00038 -0.00059 0.00089
Hf2 0.00026 0.00013 0.00171
Hf3 -0.00018 0.00037 -0.00117
Hf4 -0.00166 0.00005 -0.00030
Hf5 -0.00016 0.00030 0.00008
Hf6 0.00023 0.00031 -0.00391
Hf7 -0.00037 0.00053 0.00016
Hf8 0.00004 -0.00017 0.00029
Hf9 -0.00165 -0.00173 -0.00251
Hf10 -0.00142 0.00036 0.00201
Hf11 0.00184 0.00709 -0.00277
Hf12 0.01922 0.00317 0.00055
Hf13 0.00197 -0.00077 -0.00134
Hf14 0.00073 0.00012 -0.00144
Hf15 0.00426 0.00908 0.00914
Hf16 0.00230 0.00009 -0.00188
Hf17 0.00295 0.00522 0.00354
Hf18 0.00268 0.00577 -0.00407
Hf19 0.00121 -0.00060 0.00133
Hf20 -0.00061 0.00002 -0.00057
Hf21 -0.00218 0.00259 0.00089
Hf22 0.01908 0.00234 0.00105
Hf23 0.00056 -0.00020 -0.00062
Hf24 -0.00211 -0.00049 0.00140

Mo4 moved by -0.00743 -0.01303 0.00000; energy -448492.765568
Ga1 -0.00004 0.00016 0.00000
Ga2 -0.00026 -0.00023 -0.00035
Ga3 0.00019 0.00160 0.00032
Mo1 -0.00012 -0.00010 0.00002
Mo2 0.00017 0.00016 0.00129
Mo3 -0.00010 -0.00044 0.00090
Mo4 0.08999 0.17569 0.00301
Mo5 0.00038 -0.00027 -0.00055
Mo6 0.00056 0.00030 -0.00022
Mo7 -0.00393 -0.00214 -0.00090
Mo8 0.00021 -0.00007 0.00221
Mo9 0.02654 -0.06005 0.00064
Mo10 -0.06465 -0.08161 -0.00095
Mo11 -0.00260 0.00075 -0.00039
Mo12 -0.00177 0.00012 -0.00093
Hf1 0.00038 -0.00061 0.00086
Hf2 0.00015 0.00004 0.00176
Hf3 -0.00016 0.00035 -0.00132
Hf4 -0.00167 0.00023 -0.00048
Hf5 -0.00010 0.00039 0.00024
Hf6 0.00012 0.00043 -0.00391
Hf7 -0.00040 0.00046 0.00032
Hf8 0.00003 -0.00024 0.00055
Hf9 -0.00129 -0.00187 -0.00261
Hf10 -0.00052 0.00120 0.00193
Hf11 -0.00118 -0.00460 0.00674
Hf12 -0.01904 -0.00384 0.00117
Hf13 0.00226 -0.00117 0.00066
Hf14 0.00133 -0.00016 -0.00123
Hf15 -0.00404 -0.00648 -0.01062
Hf16 0.00302 -0.00368 0.00033
Hf17 -0.00407 -0.00539 -0.00614
Hf18 -0.00439 -0.00437 0.00484
Hf19 0.00158 -0.00077 0.00057
Hf20 -0.00051 0.00005 -0.00007
Hf21 0.00121 -0.00180 0.00167
Hf22 -0.01961 -0.00192 0.00143
Hf23 0.00060 0.00045 -0.00187
Hf24 0.00170 -0.00053 0.00110

Mo4 moved by 0.00070 0.00045 0.01498; energy -448492.765763
Ga1 -0.00003 0.00025 0.00001
Ga2 -0.00031 -0.00007 -0.00029
Ga3 0.00021 0.00079 -0.00048
Mo1 -0.00005 0.00012 0.00016
Mo2 0.00003 -0.00005 0.00122
Mo3 -0.00014 -0.00043 0.00076
Mo4 -0.01099 -0.00952 -0.17918
Mo5 0.00034 -0.00045 -0.00094
Mo6 0.00069 0.00023 -0.00037
Mo7 -0.00106 -0.00117 -0.00074
Mo8 0.00029 0.00028 0.00259
Mo9 0.00013 0.00075 0.02201
Mo10 0.00420 0.00271 0.02201
Mo11 -0.00076 0.00131 -0.00367
Mo12 -0.00021 0.00021 -0.00008
Hf1 0.00035 -0.00057 0.00108
Hf2 0.00031 0.00010 0.00160
Hf3 -0.00023 0.00041 -0.00120
Hf4 -0.00160 0.00003 -0.00019
Hf5 -0.00014 0.00032 0.00030
Hf6 0.00025 0.00016 -0.00401
Hf7 -0.00056 0.00041 0.00025
Hf8 0.00005 -0.00033 0.00007
Hf9 -0.00223 -0.00207 -0.00279
Hf10 -0.00097 0.00044 0.00245
Hf11 0.00230 0.00086 0.02031
Hf12 0.00061 0.00177 0.02612
Hf13 0.00152 -0.00137 -0.00066
Hf14 0.00104 0.00049 -0.00117
Hf15 0.00275 0.00626 0.02382
Hf16 0.00294 -0.00160 0.00320
Hf17 0.00057 0.00032 0.01364
Hf18 -0.00128 -0.00003 0.01451
Hf19 0.00131 -0.00075 0.00123
Hf20 -0.00067 0.00055 -0.00063
Hf21 -0.00061 0.00013 0.00730
Hf22 0.00118 0.00051 0.03186
Hf23 0.00091 -0.00015 -0.00195
Hf24 -0.00015 -0.00083 0.00187

Mo4 moved by -0.00070 -0.00045 -0.01498; energy -448492.765747
Ga1 -0.00006 0.00005 -0.00006
Ga2 -0.00025 -0.00024 -0.00036
Ga3 0.00066 0.00193 0.00140
Mo1 -0.00025 0.00004 0.00011
Mo2 0.00009 0.00035 0.00112
Mo3 -0.00014 0.00010 0.00096
Mo4 0.00992 0.00821 0.17825
Mo5 0.00031 -0.00037 0.00013
Mo6 0.00070 0.00022 -0.00026
Mo7 -0.00248 -0.00100 0.00094
Mo8 0.00019 -0.00056 0.00213
Mo9 0.00147 -0.00102 -0.02233
Mo10 -0.00447 -0.00226 -0.02364
Mo11 -0.00008 0.00040 0.00230
Mo12 -0.00064 -0.00001 -0.00185
Hf1 0.00041 -0.00063 0.00069
Hf2 0.00010 0.00007 0.00186
Hf3 -0.00012 0.00032 -0.00129
Hf4 -0.00173 0.00023 -0.00057
Hf5 -0.00012 0.00037 0.00003
Hf6 0.00011 0.00058 -0.00382
Hf7 -0.00021 0.00057 0.00024
Hf8 0.00004 -0.00009 0.00075
Hf9 -0.00073 -0.00160 -0.00237
Hf10 -0.00097 0.00112 0.00152
Hf11 -0.00190 0.00108 -0.01622
Hf12 -0.00039 -0.00247 -0.02481
Hf13 0.00273 -0.00056 -0.00009
Hf14 0.00104 -0.00052 -0.00150
Hf15 -0.00235 -0.00293 -0.02516
Hf16 0.00237 -0.00194 -0.00442
Hf17 -0.00189 -0.00096 -0.01655
Hf18 -0.00030 0.00187 -0.01392
Hf19 0.00150 -0.00060 0.00069
Hf20 -0.00044 -0.00048 -0.00005
Hf21 -0.00041 0.00062 -0.00512
Hf22 -0.00167 -0.00014 -0.02874
Hf23 0.00024 0.00039 -0.00060
Hf24 -0.00027 -0.00016 0.00062

Mo5 moved by 0.01500 0.00000 0.00000; energy -448492.765620
Ga1 0.00013 0.00062 -0.00042
Ga2 -0.00019 -0.00051 -0.00016
Ga3 0.00068 0.00126 0.00070
Mo1 0.03757 -0.05318 0.00101
Mo2 -0.00003 0.00049 0.00122
Mo3 -0.00005 -0.00018 0.00092
Mo4 -0.00062 -0.00051 -0.00027
Mo5 -0.19691 0.01086 0.00086
Mo6 0.10124 0.01564 -0.00120
Mo7 -0.00126 -0.00231 -0.00132
Mo8 0.00035 -0.00059 0.00235
Mo9 0.00092 -0.00012 -0.00018
Mo10 -0.00019 0.00007 -0.00078
Mo11 -0.00043 0.00089 -0.00067
Mo12 -0.00045 0.00010 -0.00104
Hf1 0.00058 -0.00076 0.00225
Hf2 0.00038 0.00002 0.00044
Hf3 0.00596 0.00048 -0.00734
Hf4 0.01172 0.01564 -0.00062
Hf5 -0.00046 0.00123 0.00027
Hf6 0.00029 0.00019 -0.00408
Hf7 0.00564 0.00018 0.00653
Hf8 0.00225 -0.00168 -0.00014
Hf9 0.00589 -0.00349 0.00238
Hf10 0.00691 0.00176 -0.00357
Hf11 0.00026 0.00140 0.00165
Hf12 0.00012 -0.00038 0.00052
Hf13 0.00267 -0.00210 -0.00065
Hf14 0.01528 0.01532 -0.00098
Hf15 0.00040 0.00132 -0.00136
Hf16 0.00220 -0.00168 0.00069
Hf17 -0.00063 -0.00001 -0.00104
Hf18 -0.00088 0.00062 0.00077
Hf19 0.00139 -0.00068 0.00090
Hf20 -0.00052 -0.00006 -0.00025
Hf21 -0.00042 0.00041 0.00125
Hf22 -0.00018 0.00022 0.00131
Hf23 0.00058 0.00001 -0.00119
Hf24 -0.00019 -0.00049 0.00124

Mo5 moved by -0.01500 0.00000 0.00000; energy -448492.765621
Ga1 -0.00022 -0.00032 0.00029
Ga2 -0.00036 0.00019 -0.00052
Ga3 0.00017 0.00147 0.00029
Mo1 -0.03781 0.05333 -0.00087
Mo2 0.00015 -0.00019 0.00113
Mo3 -0.00023 -0.00016 0.00080
Mo4 -0.00032 -0.00056 -0.00032
Mo5 0.19738 -0.01155 -0.00150
Mo6 -0.09976 -0.01532 0.00069
Mo7 -0.00228 0.00013 0.00150
Mo8 0.00014 0.00032 0.00237
Mo9 0.00060 -0.00021 -0.00018
Mo10 -0.00024 0.00032 -0.00095
Mo11 -0.00042 0.00082 -0.00077
Mo12 -0.00044 0.00009 -0.00093
Hf1 0.00021 -0.00048 -0.00048
Hf2 0.00000 0.00019 0.00301
Hf3 -0.00619 0.00057 0.00558
Hf4 -0.01506 -0.01540 0.00036
Hf5 0.00021 -0.00052 -0.00001
Hf6 0.00006 0.00056 -0.00374
Hf7 -0.00658 0.00048 -0.00537
Hf8 -0.00214 0.00127 0.00074
Hf9 -0.00877 0.00009 -0.00831
Hf10 -0.00895 -0.00042 0.00673
Hf11 0.00016 0.00104 0.00158
Hf12 0.00002 -0.00027 0.00080
Hf13 0.00154 0.00016 0.00013
Hf14 -0.01312 -0.01533 -0.00206
Hf15 0.00007 0.00129 -0.00101
Hf16 0.00316 -0.00185 -0.00203
Hf17 -0.00065 -0.00020 -0.00096
Hf18 -0.00069 0.00077 0.00074
Hf19 0.00142 -0.00070 0.00101
Hf20 -0.00060 0.00013 -0.00039
Hf21 -0.00057 0.00042 0.00120
Hf22 -0.00023 0.00014 0.00151
Hf23 0.00059 0.00024 -0.00130
Hf24 -0.00023 -0.00052 0.00125

Mo5 moved by 0.00743 0.01303 0.00000; energy -448492.765799
Ga1 -0.00043 0.00028 -0.00037
Ga2 0.00069 0.00067 -0.00019
Ga3 0.00029 0.00132 0.00109
Mo1 0.00156 0.04336 -0.00019
Mo2 0.00028 0.00049 0.00097
Mo3 -0.00013 -0.00014 0.00081
Mo4 -0.00058 -0.00063 -0.00032
Mo5 -0.08753 -0.16042 0.00037
Mo6 0.03447 0.02346 -0.00051
Mo7 -0.00267 -0.00249 -0.00037
Mo8 0.00012 -0.00038 0.00253
Mo9 0.00069 -0.00006 -0.00030
Mo10 -0.00010 0.00011 -0.00080
Mo11 -0.00040 0.00093 -0.00078
Mo12 -0.00050 0.00006 -0.00096
Hf1 0.00048 -0.00067 0.00220
Hf2 0.00046 -0.00005 0.00066
Hf3 0.00152 0.00731 -0.00163
Hf4 0.01804 0.03326 0.00051
Hf5 -0.00076 0.00051 0.00006
Hf6 0.00037 0.00030 -0.00406
Hf7 0.00187 0.00714 0.00066
Hf8 0.00053 -0.00144 0.00021
Hf9 0.00118 0.00407 -0.00399
Hf10 0.00347 0.00755 0.00163
Hf11 0.00048 0.00111 0.00180
Hf12 0.00010 -0.00058 0.00052
Hf13 0.00153 -0.00157 -0.00011
Hf14 0.02270 0.03590 -0.00188
Hf15 0.00024 0.00129 -0.00109
Hf16 0.00279 -0.00081 0.00045
Hf17 -0.00060 0.00001 -0.00099
Hf18 -0.00078 0.00062 0.00068
Hf19 0.00140 -0.00063 0.00087
Hf20 -0.00047 -0.00010 -0.00025
Hf21 -0.00052 0.00043 0.00119
Hf22 -0.00019 0.00021 0.00139
Hf23 0.00061 0.00011 -0.00111
Hf24 -0.00021 -0.00052 0.00133

Mo5 moved by -0.00743 -0.01303 0.00000; energy -448492.765654
Ga1 0.00035 0.00001 0.00032
Ga2 -0.00125 -0.00099 -0.00042
Ga3 0.00059 0.00140 -0.00011
Mo1 -0.00193 -0.04326 0.00051
Mo2 -0.00017 -0.00018 0.00137
Mo3 -0.00013 -0.00021 0.00092
Mo4 -0.00037 -0.00043 -0.00028
Mo5 0.08833 0.15972 -0.00126
Mo6 -0.03320 -0.02309 -0.00003
Mo7 -0.00088 0.00026 0.00053
Mo8 0.00038 0.00010 0.00217
Mo9 0.00082 -0.00026 -0.00008
Mo10 -0.00034 0.00028 -0.00093
Mo11 -0.00046 0.00077 -0.00066
Mo12 -0.00039 0.00013 -0.00100
Hf1 0.00029 -0.00058 -0.00045
Hf2 -0.00006 0.00026 0.00277
Hf3 -0.00202 -0.00639 -0.00056
Hf4 -0.02131 -0.03296 -0.00013
Hf5 0.00050 0.00018 0.00020
Hf6 -0.00002 0.00044 -0.00370
Hf7 -0.00247 -0.00635 0.00011
Hf8 -0.00043 0.00102 0.00049
Hf9 -0.00434 -0.00763 -0.00149
Hf10 -0.00521 -0.00611 0.00194
Hf11 -0.00005 0.00133 0.00144
Hf12 0.00002 -0.00007 0.00081
Hf13 0.00267 -0.00034 -0.00044
Hf14 -0.02064 -0.03586 -0.00190
Hf15 0.00026 0.00133 -0.00127
Hf16 0.00254 -0.00274 -0.00180
Hf17 -0.00069 -0.00021 -0.00101
Hf18 -0.00079 0.00077 0.00082
Hf19 0.00140 -0.00073 0.00104
Hf20 -0.00065 0.00017 -0.00039
Hf21 -0.00047 0.00040 0.00126
Hf22 -0.00022 0.00016 0.00143
Hf23 0.00057 0.00014 -0.00139
Hf24 -0.00022 -0.00049 0.00116

Mo5 moved by 0.00070 0.00045 0.01498; energy -448492.765769
Ga1 0.00001 0.00006 -0.00022
Ga2 -0.00030 -0.00031 -0.00215
Ga3 0.00034 0.00128 0.00224
Mo1 -0.00003 0.00243 0.02066
Mo2 -0.00009 0.00000 0.00121
Mo3 0.00015 -0.00015 0.00114
Mo4 -0.00017 -0.00054 -0.00085
Mo5 -0.00734 -0.00541 -0.17340
Mo6 0.00462 0.00172 0.02193
Mo7 -0.00175 -0.00076 0.00020
Mo8 0.00016 -0.00010 0.00239
Mo9 0.00053 -0.00028 -0.00002
Mo10 -0.00022 0.00027 -0.00089
Mo11 -0.00034 0.00096 -0.00081
Mo12 -0.00053 0.00009 -0.00092
Hf1 0.00019 -0.00054 0.00077
Hf2 0.00025 -0.00007 0.00103
Hf3 -0.00177 0.00154 0.01497
Hf4 -0.00063 0.00155 0.02721
Hf5 -0.00029 0.00059 0.00017
Hf6 0.00006 0.00012 -0.00372
Hf7 0.00147 -0.00155 0.01740
Hf8 0.00070 0.00012 0.00426
Hf9 -0.00106 -0.00206 0.01690
Hf10 -0.00065 -0.00044 0.01991
Hf11 0.00040 0.00128 0.00143
Hf12 0.00004 -0.00063 0.00117
Hf13 0.00204 -0.00173 0.00340
Hf14 0.00301 0.00206 0.02579
Hf15 0.00010 0.00069 -0.00146
Hf16 0.00212 -0.00044 -0.00269
Hf17 -0.00046 -0.00012 -0.00081
Hf18 -0.00094 0.00072 0.00071
Hf19 0.00147 -0.00070 0.00086
Hf20 -0.00062 0.00018 -0.00057
Hf21 -0.00044 0.00048 0.00135
Hf22 -0.00028 0.00016 0.00136
Hf23 0.00051 0.00012 -0.00126
Hf24 -0.00030 -0.00060 0.00134

Mo5 moved by -0.00070 -0.00045 -0.01498; energy -448492.765846
Ga1 -0.00009 0.00025 0.00012
Ga2 -0.00027 -0.00002 0.00143
Ga3 0.00052 0.00149 -0.00128
Mo1 -0.00025 -0.00227 -0.02045
Mo2 0.00019 0.00029 0.00114
Mo3 -0.00041 -0.00019 0.00061
Mo4 -0.00078 -0.00054 0.00026
Mo5 0.00798 0.00452 0.17269
Mo6 -0.00324 -0.00126 -0.02254
Mo7 -0.00179 -0.00149 -0.00006
Mo8 0.00034 -0.00018 0.00234
Mo9 0.00099 -0.00004 -0.00036
Mo10 -0.00022 0.00013 -0.00085
Mo11 -0.00052 0.00075 -0.00066
Mo12 -0.00036 0.00010 -0.00106
Hf1 0.00057 -0.00067 0.00098
Hf2 0.00017 0.00023 0.00237
Hf3 0.00098 -0.00062 -0.01662
Hf4 -0.00265 -0.00120 -0.02814
Hf5 0.00003 0.00010 0.00016
Hf6 0.00029 0.00062 -0.00407
Hf7 -0.00183 0.00232 -0.01602
Hf8 -0.00059 -0.00050 -0.00314
Hf9 -0.00232 -0.00128 -0.02305
Hf10 -0.00096 0.00173 -0.01682
Hf11 0.00002 0.00113 0.00185
Hf12 0.00010 -0.00002 0.00018
Hf13 0.00222 -0.00019 -0.00435
Hf14 -0.00096 -0.00213 -0.02821
Hf15 0.00041 0.00193 -0.00091
Hf16 0.00321 -0.00307 0.00139
Hf17 -0.00084 -0.00009 -0.00120
Hf18 -0.00062 0.00066 0.00080
Hf19 0.00133 -0.00067 0.00105
Hf20 -0.00050 -0.00010 -0.00006
Hf21 -0.00055 0.00035 0.00112
Hf22 -0.00014 0.00020 0.00145
Hf23 0.00067 0.00014 -0.00123
Hf24 -0.00012 -0.00042 0.00116

Mo6 moved by 0.01500 0.00000 0.00000; energy -448492.765638
Ga1 0.00011 0.00051 0.00004
Ga2 -0.00033 -0.00064 -0.00070
Ga3 0.00032 0.00143 0.00051
Mo1 0.03843 0.05524 0.00033
Mo2 0.00008 0.00011 0.00114
Mo3 -0.00022 -0.00042 0.00088
Mo4 -0.00042 -0.00040 -0.00031
Mo5 0.10081 -0.01867 -0.00055
Mo6 -0.19649 -0.01062 -0.00016
Mo7 -0.00106 0.00035 -0.00054
Mo8 0.00044 0.00022 0.00236
Mo9 0.00071 -0.00013 -0.00018
Mo10 -0.00024 0.00010 -0.00091
Mo11 -0.00043 0.00091 -0.00075
Mo12 -0.00043 0.00006 -0.00104
Hf1 0.00072 -0.00053 -0.00048
Hf2 0.00020 0.00029 0.00298
Hf3 0.00655 0.00057 0.00484
Hf4 0.01051 -0.01635 0.00030
Hf5 -0.00054 -0.00065 -0.00007
Hf6 0.00023 0.00063 -0.00375
Hf7 0.00632 0.00082 -0.00570
Hf8 0.00274 0.00137 0.00040
Hf9 0.00563 -0.00327 -0.00733
Hf10 0.00673 0.00220 0.00749
Hf11 0.00034 0.00112 0.00159
Hf12 0.00000 -0.00030 0.00069
Hf13 0.00418 -0.00017 -0.00127
Hf14 0.01276 -0.01336 -0.00126
Hf15 0.00039 0.00128 -0.00066
Hf16 0.00283 -0.00197 -0.00096
Hf17 -0.00060 -0.00014 -0.00100
Hf18 -0.00081 0.00073 0.00066
Hf19 0.00146 -0.00070 0.00104
Hf20 -0.00060 0.00010 -0.00038
Hf21 -0.00050 0.00040 0.00127
Hf22 -0.00014 0.00017 0.00144
Hf23 0.00058 0.00030 -0.00125
Hf24 -0.00026 -0.00057 0.00129

Mo6 moved by -0.01500 0.00000 0.00000; energy -448492.765600
Ga1 -0.00020 -0.00021 -0.00012
Ga2 -0.00022 0.00031 -0.00002
Ga3 0.00052 0.00131 0.00047
Mo1 -0.03865 -0.05500 -0.00014
Mo2 0.00004 0.00019 0.00120
Mo3 -0.00006 0.00008 0.00084
Mo4 -0.00052 -0.00066 -0.00028
Mo5 -0.10017 0.01797 -0.00014
Mo6 0.19773 0.01087 -0.00031
Mo7 -0.00249 -0.00248 0.00070
Mo8 0.00005 -0.00049 0.00236
Mo9 0.00082 -0.00020 -0.00019
Mo10 -0.00021 0.00030 -0.00083
Mo11 -0.00042 0.00080 -0.00070
Mo12 -0.00046 0.00013 -0.00093
Hf1 0.00004 -0.00070 0.00226
Hf2 0.00021 -0.00008 0.00047
Hf3 -0.00704 0.00048 -0.00662
Hf4 -0.01382 0.01662 -0.00055
Hf5 0.00029 0.00134 0.00036
Hf6 0.00012 0.00012 -0.00407
Hf7 -0.00698 -0.00015 0.00690
Hf8 -0.00264 -0.00179 0.00016
Hf9 -0.00874 -0.00023 0.00137
Hf10 -0.00853 -0.00082 -0.00436
Hf11 0.00007 0.00130 0.00166
Hf12 0.00013 -0.00034 0.00063
Hf13 0.00009 -0.00177 0.00073
Hf14 -0.01063 0.01334 -0.00175
Hf15 0.00008 0.00132 -0.00170
Hf16 0.00253 -0.00158 -0.00040
Hf17 -0.00068 -0.00006 -0.00101
Hf18 -0.00076 0.00066 0.00084
Hf19 0.00134 -0.00067 0.00087
Hf20 -0.00052 -0.00002 -0.00025
Hf21 -0.00050 0.00043 0.00119
Hf22 -0.00028 0.00019 0.00139
Hf23 0.00060 -0.00005 -0.00123
Hf24 -0.00017 -0.00043 0.00119

Mo6 moved by 0.00743 0.01303 0.00000; energy -448492.765580
Ga1 -0.00108 0.00103 -0.00007
Ga2 0.00018 -0.00059 -0.00044
Ga3 -0.00002 0.00138 0.00030
Mo1 0.03625 0.10017 0.00186
Mo2 0.00019 0.00016 0.00114
Mo3 -0.00048 -0.00016 0.00078
Mo4 -0.00050 -0.00052 -0.00030
Mo5 0.06360 0.00615 -0.00029
Mo6 -0.10645 -0.17151 -0.00096
Mo7 -0.00006 -0.00006 0.00005
Mo8 0.00050 0.00011 0.00242
Mo9 0.00057 -0.00014 0.00005
Mo10 -0.00002 0.00013 -0.00079
Mo11 -0.00047 0.00085 -0.00067
Mo12 -0.00042 0.00011 -0.00102
Hf1 0.00035 -0.00063 0.00090
Hf2 0.00018 0.00020 0.00187
Hf3 0.00462 0.00727 0.00381
Hf4 -0.00815 0.01767 -0.00070
Hf5 0.00007 -0.00024 -0.00021
Hf6 0.00010 0.00040 -0.00373
Hf7 0.00389 0.00768 -0.00459
Hf8 0.00226 0.00013 0.00041
Hf9 0.00211 0.00300 -0.00740
Hf10 0.00353 0.00820 0.00768
Hf11 0.00008 0.00118 0.00151
Hf12 0.00006 -0.00034 0.00075
Hf13 0.00388 0.00128 -0.00188
Hf14 -0.00674 0.01805 -0.00154
Hf15 0.00018 0.00136 -0.00097
Hf16 0.00276 -0.00239 -0.00090
Hf17 -0.00063 -0.00018 -0.00085
Hf18 -0.00083 0.00075 0.00069
Hf19 0.00141 -0.00069 0.00093
Hf20 -0.00063 -0.00006 -0.00038
Hf21 -0.00051 0.00037 0.00119
Hf22 -0.00016 0.00020 0.00135
Hf23 0.00056 0.00021 -0.00128
Hf24 -0.00019 -0.00053 0.00129

Mo6 moved by -0.00743 -0.01303 0.00000; energy -448492.765567
Ga1 0.00100 -0.00074 0.00003
Ga2 -0.00074 0.00026 -0.00024
Ga3 0.00090 0.00137 0.00070
Mo1 -0.03648 -0.10016 -0.00154
Mo2 -0.00007 0.00014 0.00121
Mo3 0.00021 -0.00018 0.00092
Mo4 -0.00044 -0.00055 -0.00031
Mo5 -0.06278 -0.00692 -0.00048
Mo6 0.10761 0.17200 0.00041
Mo7 -0.00344 -0.00211 0.00011
Mo8 -0.00002 -0.00039 0.00230
Mo9 0.00095 -0.00019 -0.00042
Mo10 -0.00042 0.00026 -0.00095
Mo11 -0.00037 0.00086 -0.00077
Mo12 -0.00047 0.00008 -0.00094
Hf1 0.00040 -0.00062 0.00089
Hf2 0.00024 0.00002 0.00157
Hf3 -0.00483 -0.00673 -0.00562
Hf4 0.00487 -0.01738 0.00034
Hf5 -0.00032 0.00090 0.00046
Hf6 0.00026 0.00034 -0.00407
Hf7 -0.00480 -0.00649 0.00578
Hf8 -0.00217 -0.00053 0.00023
Hf9 -0.00500 -0.00694 0.00145
Hf10 -0.00565 -0.00636 -0.00456
Hf11 0.00032 0.00124 0.00174
Hf12 0.00007 -0.00029 0.00056
Hf13 0.00035 -0.00321 0.00137
Hf14 0.00878 -0.01802 -0.00145
Hf15 0.00030 0.00123 -0.00138
Hf16 0.00262 -0.00115 -0.00044
Hf17 -0.00066 -0.00003 -0.00116
Hf18 -0.00073 0.00065 0.00081
Hf19 0.00139 -0.00068 0.00098
Hf20 -0.00049 0.00013 -0.00025
Hf21 -0.00048 0.00046 0.00127
Hf22 -0.00027 0.00016 0.00149
Hf23 0.00062 0.00005 -0.00121
Hf24 -0.00024 -0.00048 0.00120

Mo6 moved by 0.00070 0.00045 0.01498; energy -448492.765846
Ga1 -0.00008 0.00030 -0.00170
Ga2 -0.00037 0.00001 -0.00059
Ga3 0.00049 0.00090 -0.00091
Mo1 0.00117 0.00296 0.02162
Mo2 -0.00007 0.00029 0.00140
Mo3 -0.00016 -0.00024 0.00083
Mo4 -0.00046 -0.00066 -0.00036
Mo5 0.00455 -0.00049 0.02188
Mo6 -0.00870 -0.00683 -0.17071
Mo7 -0.00100 -0.00221 -0.00274
Mo8 0.00037 -0.00004 0.00232
Mo9 0.00091 -0.00004 -0.00037
Mo10 -0.00041 0.00001 -0.00043
Mo11 -0.00034 0.00114 -0.00083
Mo12 -0.00057 -0.00009 -0.00084
Hf1 0.00048 -0.00065 0.00039
Hf2 0.00004 -0.00013 0.00159
Hf3 0.00202 0.00206 0.01588
Hf4 -0.00052 0.00029 0.02740
Hf5 -0.00022 0.00021 -0.00012
Hf6 0.00034 0.00032 -0.00377
Hf7 -0.00160 -0.00027 0.01692
Hf8 0.00011 -0.00067 0.00497
Hf9 -0.00176 -0.00085 0.01314
Hf10 0.00020 0.00428 0.02044
Hf11 0.00075 0.00149 0.00241
Hf12 0.00056 -0.00028 0.00019
Hf13 0.00266 -0.00225 0.00246
Hf14 0.00097 0.00070 0.02653
Hf15 -0.00111 0.00131 -0.00175
Hf16 0.00242 -0.00068 0.00170
Hf17 -0.00050 0.00000 -0.00102
Hf18 -0.00079 0.00066 0.00091
Hf19 0.00141 -0.00072 0.00089
Hf20 -0.00053 0.00002 -0.00053
Hf21 -0.00043 0.00038 0.00118
Hf22 -0.00018 0.00018 0.00159
Hf23 0.00058 0.00022 -0.00124
Hf24 -0.00023 -0.00062 0.00127

Mo6 moved by -0.00070 -0.00045 -0.01498; energy -448492.765797
Ga1 -0.00001 0.00001 0.00157
Ga2 -0.00018 -0.00033 -0.00008
Ga3 0.00039 0.00185 0.00195
Mo1 -0.00148 -0.00282 -0.02151
Mo2 0.00017 0.00001 0.00096
Mo3 -0.00010 -0.00010 0.00090
Mo4 -0.00049 -0.00042 -0.00025
Mo5 -0.00389 -0.00037 -0.02265
Mo6 0.01014 0.00740 0.17019
Mo7 -0.00256 0.00011 0.00293
Mo8 0.00012 -0.00023 0.00240
Mo9 0.00062 -0.00028 0.00000
Mo10 -0.00004 0.00039 -0.00131
Mo11 -0.00051 0.00057 -0.00061
Mo12 -0.00032 0.00027 -0.00112
Hf1 0.00030 -0.00055 0.00134
Hf2 0.00034 0.00028 0.00183
Hf3 -0.00196 -0.00111 -0.01742
Hf4 -0.00281 -0.00007 -0.02836
Hf5 -0.00005 0.00048 0.00047
Hf6 0.00001 0.00043 -0.00402
Hf7 0.00048 0.00108 -0.01566
Hf8 -0.00002 0.00027 -0.00383
Hf9 -0.00087 -0.00261 -0.01911
Hf10 -0.00267 -0.00304 -0.01755
Hf11 -0.00036 0.00094 0.00086
Hf12 -0.00045 -0.00037 0.00113
Hf13 0.00158 0.00033 -0.00337
Hf14 0.00113 -0.00070 -0.02895
Hf15 0.00163 0.00128 -0.00057
Hf16 0.00300 -0.00290 -0.00310
Hf17 -0.00080 -0.00021 -0.00098
Hf18 -0.00077 0.00073 0.00058
Hf19 0.00139 -0.00065 0.00102
Hf20 -0.00058 0.00005 -0.00010
Hf21 -0.00057 0.00045 0.00127
Hf22 -0.00024 0.00018 0.00123
Hf23 0.00059 0.00003 -0.00125
Hf24 -0.00019 -0.00038 0.00122

Mo7 moved by 0.01500 0.00000 0.00000; energy -448492.766059
Ga1 -0.00014 0.00000 0.00001
Ga2 -0.00015 -0.00043 -0.00048
Ga3 0.03303 0.05659 0.00180
Mo1 0.00084 0.00051 0.00067
Mo2 0.00013 0.00020 0.00110
Mo3 -0.00005 -0.00001 0.00103
Mo4 -0.00065 0.00197 0.00031
Mo5 0.00087 -0.00178 -0.00037
Mo6 0.00145 0.00177 0.00035
Mo7 -0.13650 -0.02695 0.00677
Mo8 0.00011 -0.00023 0.00231
Mo9 0.00141 -0.00201 0.00158
Mo10 -0.00200 -0.00152 0.00053
Mo11 -0.00052 0.00081 0.00000
Mo12 -0.00029 -0.00021 -0.00140
Hf1 0.00048 -0.00041 0.00105
Hf2 0.00015 0.00014 0.00174
Hf3 -0.00004 0.00059 -0.00096
Hf4 -0.00077 -0.00035 -0.00149
Hf5 -0.00003 0.00046 0.00060
Hf6 0.00004 0.00018 -0.00416
Hf7 -0.00028 0.00001 -0.00052
Hf8 -0.00035 0.00013 0.00068
Hf9 -0.00745 -0.00535 -0.00357
Hf10 0.00209 0.00364 0.00766
Hf11 0.00668 0.00976 -0.01978
Hf12 0.00000 -0.00041 0.00179
Hf13 0.04385 0.00067 -0.01008
Hf14 0.00056 -0.00004 0.00162
Hf15 0.01023 0.00935 0.00679
Hf16 0.04695 -0.04676 0.00071
Hf17 -0.00034 0.00047 -0.00163
Hf18 -0.00053 0.00010 0.00236
Hf19 0.00161 -0.00061 0.00110
Hf20 -0.00059 -0.00001 -0.00037
Hf21 -0.00037 0.00001 0.00162
Hf22 0.00061 0.00005 0.00081
Hf23 0.00054 0.00004 -0.00137
Hf24 -0.00059 -0.00035 0.00122

Mo7 moved by -0.01500 0.00000 0.00000; energy -448492.766093
Ga1 0.00005 0.00030 -0.00006
Ga2 -0.00041 0.00011 -0.00017
Ga3 -0.03170 -0.05333 -0.00083
Mo1 -0.00118 -0.00027 -0.00047
Mo2 -0.00001 0.00010 0.00123
Mo3 -0.00022 -0.00032 0.00069
Mo4 -0.00031 -0.00315 -0.00097
Mo5 -0.00015 0.00087 -0.00044
Mo6 0.00002 -0.00130 -0.00105
Mo7 0.13574 0.02398 -0.00624
Mo8 0.00038 -0.00004 0.00241
Mo9 0.00014 0.00172 -0.00199
Mo10 0.00154 0.00186 -0.00239
Mo11 -0.00033 0.00089 -0.00146
Mo12 -0.00059 0.00038 -0.00054
Hf1 0.00028 -0.00081 0.00072
Hf2 0.00025 0.00003 0.00171
Hf3 -0.00028 0.00012 -0.00155
Hf4 -0.00251 0.00064 0.00071
Hf5 -0.00022 0.00024 -0.00028
Hf6 0.00030 0.00056 -0.00366
Hf7 -0.00049 0.00098 0.00099
Hf8 0.00042 -0.00059 0.00015
Hf9 0.00426 0.00157 -0.00146
Hf10 -0.00468 -0.00196 -0.00373
Hf11 -0.00643 -0.00701 0.02249
Hf12 0.00004 -0.00015 -0.00028
Hf13 -0.04147 -0.00243 0.01091
Hf14 0.00139 0.00000 -0.00437
Hf15 -0.01001 -0.00672 -0.00926
Hf16 -0.04165 0.04304 -0.00318
Hf17 -0.00096 -0.00067 -0.00035
Hf18 -0.00101 0.00127 -0.00083
Hf19 0.00119 -0.00075 0.00082
Hf20 -0.00052 0.00008 -0.00028
Hf21 -0.00062 0.00082 0.00085
Hf22 -0.00105 0.00038 0.00201
Hf23 0.00064 0.00021 -0.00112
Hf24 0.00016 -0.00066 0.00129

Mo7 moved by 0.00743 0.01303 0.00000; energy -448492.765496
Ga1 0.00003 0.00012 0.00003
Ga2 -0.00026 -0.00037 -0.00038
Ga3 0.06159 0.11001 0.00417
Mo1 -0.00054 -0.00074 -0.00102
Mo2 0.00010 0.00025 0.00102
Mo3 -0.00015 -0.00020 0.00100
Mo4 -0.00075 0.00189 -0.00011
Mo5 -0.00049 -0.00186 0.00002
Mo6 0.00231 0.00130 -0.00102
Mo7 -0.09124 -0.16702 0.00453
Mo8 0.00013 -0.00015 0.00231
Mo9 0.00116 -0.00185 0.00105
Mo10 -0.00160 -0.00147 0.00070
Mo11 -0.00001 0.00089 -0.00037
Mo12 -0.00032 -0.00025 -0.00131
Hf1 0.00040 -0.00050 0.00090
Hf2 0.00021 0.00020 0.00165
Hf3 -0.00060 -0.00019 -0.00181
Hf4 -0.00039 0.00125 -0.00183
Hf5 0.00004 0.00042 0.00097
Hf6 0.00020 0.00021 -0.00421
Hf7 -0.00073 -0.00008 0.00017
Hf8 -0.00037 0.00021 0.00110
Hf9 -0.00370 -0.00419 -0.01165
Hf10 0.00404 0.00899 0.00574
Hf11 0.00209 0.00985 -0.01147
Hf12 0.00077 -0.00260 -0.00137
Hf13 0.01123 0.01256 -0.00549
Hf14 0.00107 -0.00100 0.00249
Hf15 0.00888 0.01490 0.01510
Hf16 0.00732 0.01901 -0.00204
Hf17 -0.00040 -0.00002 -0.00173
Hf18 -0.00058 0.00017 0.00074
Hf19 0.00137 -0.00070 0.00082
Hf20 -0.00054 -0.00001 -0.00041
Hf21 -0.00044 -0.00007 0.00175
Hf22 0.00028 0.00107 0.00054
Hf23 0.00057 0.00019 -0.00148
Hf24 -0.00072 -0.00023 0.00094

Mo7 moved by -0.00743 -0.01303 0.00000; energy -448492.765859
Ga1 -0.00013 0.00018 -0.00009
Ga2 -0.00028 0.00004 -0.00030
Ga3 -0.06044 -0.10776 -0.00277
Mo1 0.00012 0.00097 0.00134
Mo2 0.00001 0.00005 0.00132
Mo3 -0.00012 -0.00014 0.00072
Mo4 -0.00016 -0.00297 -0.00055
Mo5 0.00113 0.00099 -0.00080
Mo6 -0.00087 -0.00087 0.00043
Mo7 0.08799 0.16563 -0.00418
Mo8 0.00036 -0.00012 0.00242
Mo9 0.00040 0.00164 -0.00119
Mo10 0.00109 0.00179 -0.00240
Mo11 -0.00083 0.00082 -0.00109
Mo12 -0.00054 0.00042 -0.00068
Hf1 0.00037 -0.00070 0.00090
Hf2 0.00020 -0.00003 0.00177
Hf3 0.00025 0.00089 -0.00069
Hf4 -0.00291 -0.00096 0.00100
Hf5 -0.00029 0.00029 -0.00066
Hf6 0.00016 0.00052 -0.00364
Hf7 -0.00012 0.00100 0.00019
Hf8 0.00046 -0.00063 -0.00024
Hf9 0.00130 0.00061 0.00672
Hf10 -0.00647 -0.00721 -0.00099
Hf11 -0.00183 -0.00787 0.01398
Hf12 -0.00088 0.00215 0.00258
Hf13 -0.00778 -0.01474 0.00491
Hf14 0.00093 0.00101 -0.00514
Hf15 -0.00854 -0.01212 -0.01825
Hf16 -0.00115 -0.02279 0.00037
Hf17 -0.00091 -0.00020 -0.00025
Hf18 -0.00096 0.00120 0.00084
Hf19 0.00143 -0.00067 0.00110
Hf20 -0.00058 0.00009 -0.00023
Hf21 -0.00058 0.00089 0.00070
Hf22 -0.00070 -0.00068 0.00231
Hf23 0.00061 0.00005 -0.00099
Hf24 0.00027 -0.00079 0.00153

Mo7 moved by 0.00070 0.00045 0.01498; energy -448492.766452
Ga1 -0.00013 -0.00001 -0.00020
Ga2 -0.00022 -0.00037 -0.00062
Ga3 0.00285 0.00029 -0.00282
Mo1 0.00138 0.00004 -0.00106
Mo2 0.00006 0.00025 0.00095
Mo3 -0.00003 -0.00019 0.00067
Mo4 -0.00029 0.00054 -0.00118
Mo5 -0.00109 -0.00026 -0.00012
Mo6 0.00007 0.00060 -0.00319
Mo7 -0.00202 -0.00581 -0.07830
Mo8 0.00030 -0.00027 0.00249
Mo9 0.00090 -0.00189 0.00198
Mo10 -0.00008 -0.00092 0.00427
Mo11 -0.00064 0.00075 0.00023
Mo12 -0.00008 0.00024 -0.00068
Hf1 0.00045 -0.00028 0.00126
Hf2 -0.00023 0.00005 0.00194
Hf3 -0.00022 -0.00102 -0.00112
Hf4 -0.00162 0.00056 -0.00254
Hf5 -0.00005 0.00024 0.00053
Hf6 0.00009 0.00033 -0.00406
Hf7 0.00059 0.00103 -0.00044
Hf8 0.00021 0.00030 0.00107
Hf9 0.00077 -0.01134 0.01534
Hf10 0.00271 0.00974 0.02261
Hf11 -0.00814 0.00024 0.01247
Hf12 -0.00240 0.00491 -0.00232
Hf13 -0.01889 -0.00028 -0.01382
Hf14 0.00571 -0.00038 0.00867
Hf15 0.01577 0.01063 0.03359
Hf16 0.00596 -0.00892 0.00289
Hf17 -0.00118 -0.00009 -0.00117
Hf18 -0.00054 0.00107 0.00028
Hf19 0.00146 -0.00077 0.00107
Hf20 -0.00066 -0.00009 -0.00034
Hf21 -0.00064 0.00073 0.00046
Hf22 -0.00043 0.00060 0.00183
Hf23 0.00068 0.00014 -0.00147
Hf24 -0.00037 -0.00038 0.00085

Mo7 moved by -0.00070 -0.00045 -0.01498; energy -448492.766523
Ga1 0.00004 0.00031 0.00011
Ga2 -0.00034 0.00001 -0.00005
Ga3 -0.00200 0.00258 0.00386
Mo1 -0.00169 0.00022 0.00150
Mo2 0.00005 0.00005 0.00138
Mo3 -0.00024 -0.00014 0.00102
Mo4 -0.00069 -0.00171 0.00054
Mo5 0.00174 -0.00065 -0.00053
Mo6 0.00115 -0.00020 0.00246
Mo7 -0.00076 0.00463 0.08153
Mo8 0.00020 0.00000 0.00225
Mo9 0.00076 0.00165 -0.00231
Mo10 -0.00037 0.00134 -0.00620
Mo11 -0.00021 0.00096 -0.00168
Mo12 -0.00079 -0.00005 -0.00128
Hf1 0.00032 -0.00091 0.00055
Hf2 0.00064 0.00012 0.00154
Hf3 -0.00012 0.00170 -0.00135
Hf4 -0.00163 -0.00026 0.00172
Hf5 -0.00020 0.00046 -0.00032
Hf6 0.00025 0.00040 -0.00376
Hf7 -0.00142 -0.00003 0.00082
Hf8 -0.00008 -0.00070 -0.00025
Hf9 -0.00364 0.00671 -0.02014
Hf10 -0.00525 -0.00721 -0.01789
Hf11 0.00916 0.00243 -0.00999
Hf12 0.00230 -0.00533 0.00332
Hf13 0.02217 -0.00186 0.01238
Hf14 -0.00331 0.00034 -0.01182
Hf15 -0.01596 -0.00867 -0.03704
Hf16 0.00009 0.00475 -0.00491
Hf17 -0.00014 -0.00012 -0.00082
Hf18 -0.00099 0.00029 0.00125
Hf19 0.00134 -0.00061 0.00084
Hf20 -0.00045 0.00017 -0.00030
Hf21 -0.00037 0.00011 0.00198
Hf22 -0.00002 -0.00024 0.00102
Hf23 0.00050 0.00010 -0.00102
Hf24 -0.00006 -0.00062 0.00161

Mo8 moved by 0.01500 0.00000 0.00000; energy -448492.765783
Ga1 -0.00007 0.00112 -0.00009
Ga2 -0.00027 -0.00099 -0.00005
Ga3 0.00046 0.00139 0.00052
Mo1 -0.00074 -0.00001 0.00015
Mo2 0.04134 -0.01998 0.00440
Mo3 0.04023 0.02218 -0.00102
Mo4 -0.00050 -0.00047 -0.00025
Mo5 0.00043 -0.00061 -0.00050
Mo6 0.00090 0.00040 -0.00022
Mo7 -0.00191 -0.00117 0.00015
Mo8 -0.17105 0.00043 0.00246
Mo9 0.00073 -0.00042 -0.00024
Mo10 -0.00032 0.00051 -0.00071
Mo11 -0.00071 0.00144 -0.00048
Mo12 0.00002 -0.00038 -0.00156
Hf1 0.00612 -0.00058 0.00008
Hf2 0.00366 -0.00044 0.00174
Hf3 -0.00044 0.00028 -0.00132
Hf4 -0.00202 0.00020 -0.00039
Hf5 -0.00127 0.00041 -0.00039
Hf6 0.03836 -0.00010 -0.00473
Hf7 -0.00017 0.00048 0.00028
Hf8 0.00205 -0.00033 0.00072
Hf9 -0.00146 -0.00188 -0.00251
Hf10 -0.00093 0.00090 0.00194
Hf11 0.00024 0.00124 0.00181
Hf12 0.00002 -0.00037 0.00071
Hf13 0.00232 -0.00092 -0.00036
Hf14 0.00090 -0.00007 -0.00131
Hf15 0.00033 0.00128 -0.00127
Hf16 0.00261 -0.00175 -0.00077
Hf17 -0.00081 -0.00005 -0.00140
Hf18 -0.00073 0.00039 0.00088
Hf19 0.00643 -0.00145 0.00134
Hf20 0.03026 -0.00050 -0.00089
Hf21 -0.00021 0.00029 0.00147
Hf22 -0.00041 0.00031 0.00123
Hf23 0.00666 -0.00076 -0.00117
Hf24 -0.00002 -0.00007 0.00173

Mo8 moved by -0.01500 0.00000 0.00000; energy -448492.765830
Ga1 -0.00003 -0.00082 0.00004
Ga2 -0.00026 0.00070 -0.00058
Ga3 0.00041 0.00137 0.00042
Mo1 0.00043 0.00016 0.00013
Mo2 -0.04156 0.02031 -0.00202
Mo3 -0.04016 -0.02245 0.00277
Mo4 -0.00045 -0.00060 -0.00034
Mo5 0.00023 -0.00019 -0.00032
Mo6 0.00050 0.00003 -0.00044
Mo7 -0.00164 -0.00106 0.00003
Mo8 0.17161 -0.00061 0.00239
Mo9 0.00080 0.00010 -0.00013
Mo10 -0.00012 -0.00012 -0.00104
Mo11 -0.00010 0.00019 -0.00107
Mo12 -0.00084 0.00061 -0.00053
Hf1 -0.00536 -0.00073 0.00118
Hf2 -0.00326 0.00057 0.00144
Hf3 0.00011 0.00040 -0.00113
Hf4 -0.00131 0.00007 -0.00041
Hf5 0.00103 0.00023 0.00079
Hf6 -0.03802 0.00087 -0.00421
Hf7 -0.00061 0.00053 0.00025
Hf8 -0.00196 -0.00009 0.00012
Hf9 -0.00149 -0.00176 -0.00261
Hf10 -0.00104 0.00066 0.00200
Hf11 0.00017 0.00119 0.00145
Hf12 0.00011 -0.00028 0.00062
Hf13 0.00194 -0.00099 -0.00034
Hf14 0.00116 0.00004 -0.00135
Hf15 0.00018 0.00132 -0.00109
Hf16 0.00271 -0.00176 -0.00062
Hf17 -0.00047 -0.00014 -0.00059
Hf18 -0.00082 0.00099 0.00060
Hf19 -0.00360 -0.00009 0.00095
Hf20 -0.03145 0.00061 0.00163
Hf21 -0.00081 0.00052 0.00102
Hf22 0.00000 0.00005 0.00159
Hf23 -0.00553 0.00112 -0.00130
Hf24 -0.00049 -0.00096 0.00067

Mo8 moved by 0.00743 0.01303 0.00000; energy -448492.765507
Ga1 -0.00076 0.00048 0.00010
Ga2 0.00053 -0.00106 -0.00008
Ga3 0.00048 0.00134 0.00046
Mo1 -0.00047 -0.00049 0.00000
Mo2 -0.03139 0.06503 0.00356
Mo3 0.07081 0.08604 0.00111
Mo4 -0.00041 -0.00061 0.00009
Mo5 -0.00001 -0.00052 -0.00040
Mo6 0.00110 0.00039 -0.00020
Mo7 -0.00192 -0.00112 0.00001
Mo8 -0.08425 -0.19316 -0.01761
Mo9 0.00073 -0.00018 -0.00032
Mo10 -0.00029 0.00043 -0.00074
Mo11 0.00021 0.00033 -0.00053
Mo12 -0.00160 -0.00036 -0.00210
Hf1 0.00358 0.00477 0.00844
Hf2 0.00194 0.00872 -0.00742
Hf3 -0.00038 0.00087 -0.00179
Hf4 -0.00183 0.00064 -0.00058
Hf5 -0.00087 0.00312 -0.00007
Hf6 0.01907 -0.00029 -0.00275
Hf7 -0.00017 0.00070 0.00052
Hf8 0.00095 -0.00103 0.00152
Hf9 -0.00158 -0.00183 -0.00222
Hf10 -0.00088 0.00077 0.00170
Hf11 0.00022 0.00123 0.00173
Hf12 0.00004 -0.00044 0.00064
Hf13 0.00229 -0.00100 -0.00046
Hf14 0.00101 0.00006 -0.00131
Hf15 0.00034 0.00122 -0.00120
Hf16 0.00262 -0.00169 -0.00068
Hf17 -0.00109 0.00036 -0.00127
Hf18 -0.00070 0.00052 0.00028
Hf19 0.00498 0.00359 -0.00259
Hf20 0.01467 0.00800 -0.00406
Hf21 -0.00048 0.00031 0.00226
Hf22 -0.00037 0.00039 0.00075
Hf23 0.00338 0.01556 0.02432
Hf24 0.00047 -0.00107 0.00087

Mo8 moved by -0.00743 -0.01303 0.00000; energy -448492.765538
Ga1 0.00066 -0.00019 -0.00012
Ga2 -0.00106 0.00075 -0.00054
Ga3 0.00039 0.00142 0.00048
Mo1 0.00016 0.00064 0.00030
Mo2 0.03177 -0.06431 -0.00120
Mo3 -0.07134 -0.08654 0.00066
Mo4 -0.00055 -0.00046 -0.00068
Mo5 0.00068 -0.00028 -0.00041
Mo6 0.00029 0.00006 -0.00045
Mo7 -0.00163 -0.00112 0.00018
Mo8 0.08477 0.19282 0.02200
Mo9 0.00079 -0.00015 -0.00008
Mo10 -0.00014 -0.00004 -0.00101
Mo11 -0.00102 0.00127 -0.00095
Mo12 0.00068 0.00054 -0.00008
Hf1 -0.00250 -0.00601 -0.00735
Hf2 -0.00181 -0.00865 0.00999
Hf3 0.00003 -0.00019 -0.00071
Hf4 -0.00151 -0.00038 -0.00021
Hf5 0.00063 -0.00240 0.00049
Hf6 -0.01871 0.00110 -0.00542
Hf7 -0.00060 0.00031 -0.00007
Hf8 -0.00087 0.00064 -0.00065
Hf9 -0.00138 -0.00182 -0.00291
Hf10 -0.00110 0.00080 0.00225
Hf11 0.00019 0.00119 0.00153
Hf12 0.00010 -0.00021 0.00067
Hf13 0.00198 -0.00091 -0.00023
Hf14 0.00105 -0.00008 -0.00136
Hf15 0.00018 0.00139 -0.00116
Hf16 0.00270 -0.00182 -0.00070
Hf17 -0.00020 -0.00056 -0.00070
Hf18 -0.00086 0.00086 0.00121
Hf19 -0.00205 -0.00495 0.00506
Hf20 -0.01567 -0.00803 0.00421
Hf21 -0.00050 0.00054 0.00023
Hf22 -0.00005 -0.00002 0.00208
Hf23 -0.00264 -0.01530 -0.02594
Hf24 -0.00089 0.00011 0.00160

Mo8 moved by 0.00070 0.00045 0.01498; energy -448492.765721
Ga1 -0.00015 0.00027 0.00037
Ga2 -0.00028 -0.00029 0.00032
Ga3 0.00036 0.00138 0.00042
Mo1 -0.00022 -0.00003 0.00001
Mo2 0.00183 0.00432 0.02214
Mo3 0.00194 0.00576 0.02068
Mo4 -0.00053 -0.00034 -0.00005
Mo5 0.00031 -0.00020 -0.00039
Mo6 0.00071 0.00031 -0.00036
Mo7 -0.00183 -0.00116 0.00022
Mo8 -0.00769 -0.03028 -0.19144
Mo9 0.00067 -0.00021 -0.00054
Mo10 -0.00011 0.00014 -0.00094
Mo11 -0.00146 0.00201 -0.00321
Mo12 0.00015 -0.00011 0.00308
Hf1 0.00054 0.00445 0.02493
Hf2 0.00076 -0.00826 0.02108
Hf3 -0.00019 0.00081 -0.00080
Hf4 -0.00168 0.00014 0.00082
Hf5 -0.00038 0.00072 0.00304
Hf6 0.00185 0.00010 0.02719
Hf7 -0.00023 0.00018 0.00139
Hf8 0.00002 -0.00053 -0.00266
Hf9 -0.00149 -0.00184 -0.00261
Hf10 -0.00083 0.00077 0.00186
Hf11 0.00022 0.00124 0.00160
Hf12 0.00012 -0.00020 0.00063
Hf13 0.00215 -0.00091 -0.00012
Hf14 0.00098 -0.00001 -0.00155
Hf15 0.00029 0.00119 -0.00104
Hf16 0.00269 -0.00176 -0.00072
Hf17 -0.00057 0.00003 -0.00100
Hf18 -0.00071 0.00148 0.00123
Hf19 0.00122 0.00272 0.01483
Hf20 0.00105 0.00386 0.01539
Hf21 -0.00074 0.00072 0.00121
Hf22 -0.00009 -0.00011 0.00144
Hf23 0.00190 0.01389 0.04134
Hf24 -0.00057 -0.00024 0.00221

Mo8 moved by -0.00070 -0.00045 -0.01498; energy -448492.765539
Ga1 0.00006 0.00004 -0.00043
Ga2 -0.00027 -0.00003 -0.00096
Ga3 0.00051 0.00138 0.00052
Mo1 -0.00009 0.00018 0.00030
Mo2 -0.00190 -0.00370 -0.01978
Mo3 -0.00192 -0.00570 -0.01887
Mo4 -0.00042 -0.00073 -0.00053
Mo5 0.00035 -0.00060 -0.00043
Mo6 0.00068 0.00014 -0.00029
Mo7 -0.00172 -0.00108 -0.00003
Mo8 0.00815 0.02866 0.19601
Mo9 0.00086 -0.00012 0.00017
Mo10 -0.00034 0.00025 -0.00081
Mo11 0.00058 -0.00043 0.00165
Mo12 -0.00100 0.00043 -0.00501
Hf1 0.00025 -0.00641 -0.02425
Hf2 -0.00037 0.00903 -0.01862
Hf3 -0.00016 -0.00009 -0.00168
Hf4 -0.00166 0.00012 -0.00156
Hf5 0.00010 -0.00005 -0.00313
Hf6 -0.00153 0.00066 -0.03445
Hf7 -0.00054 0.00084 -0.00088
Hf8 0.00006 0.00011 0.00342
Hf9 -0.00148 -0.00180 -0.00253
Hf10 -0.00113 0.00080 0.00208
Hf11 0.00019 0.00117 0.00165
Hf12 0.00002 -0.00044 0.00068
Hf13 0.00210 -0.00100 -0.00058
Hf14 0.00109 -0.00002 -0.00110
Hf15 0.00022 0.00142 -0.00131
Hf16 0.00263 -0.00176 -0.00066
Hf17 -0.00073 -0.00023 -0.00103
Hf18 -0.00083 -0.00008 0.00026
Hf19 0.00161 -0.00449 -0.01220
Hf20 -0.00204 -0.00374 -0.01552
Hf21 -0.00027 0.00015 0.00123
Hf22 -0.00032 0.00047 0.00141
Hf23 -0.00087 -0.01265 -0.04299
Hf24 0.00011 -0.00068 0.00028

Mo9 moved by 0.01500 0.00000 0.00000; energy -448492.765611
Ga1 -0.00005 0.00015 -0.00004
Ga2 -0.00028 -0.00014 -0.00033
Ga3 0.00059 0.00102 0.00071
Mo1 -0.00016 0.00024 -0.00001
Mo2 -0.00002 0.00011 0.00134
Mo3 0.00002 -0.00028 0.00091
Mo4 0.03846 -0.05242 -0.00127
Mo5 0.00049 -0.00057 -0.00063
Mo6 0.00064 0.00004 -0.00017
Mo7 -0.00115 -0.00105 0.00008
Mo8 0.00021 -0.00015 0.00226
Mo9 -0.19627 0.00548 -0.00375
Mo10 0.10092 0.01554 -0.00184
Mo11 -0.00123 -0.00127 -0.00102
Mo12 0.00004 0.00075 -0.00113
Hf1 0.00037 -0.00064 0.00101
Hf2 0.00019 0.00018 0.00161
Hf3 -0.00026 0.00032 -0.00119
Hf4 -0.00165 0.00011 -0.00036
Hf5 -0.00015 0.00024 0.00006
Hf6 0.00021 0.00044 -0.00391
Hf7 -0.00039 0.00063 0.00017
Hf8 0.00005 -0.00020 0.00040
Hf9 -0.00173 -0.00197 -0.00199
Hf10 -0.00137 0.00062 0.00216
Hf11 0.00884 0.00127 -0.00435
Hf12 0.01446 0.01597 0.00057
Hf13 0.00311 -0.00043 -0.00056
Hf14 0.00074 0.00014 -0.00119
Hf15 0.00650 -0.00001 0.00720
Hf16 0.00330 -0.00245 -0.00024
Hf17 0.00533 0.00106 0.00407
Hf18 0.00500 0.00203 -0.00345
Hf19 0.00179 -0.00072 0.00121
Hf20 -0.00067 0.00013 -0.00053
Hf21 0.00025 -0.00107 0.00142
Hf22 0.01245 0.01597 0.00219
Hf23 0.00045 0.00008 -0.00099
Hf24 0.00095 0.00084 0.00158

Mo9 moved by -0.01500 0.00000 0.00000; energy -448492.765620
Ga1 -0.00003 0.00015 -0.00001
Ga2 -0.00027 -0.00017 -0.00032
Ga3 0.00030 0.00174 0.00020
Mo1 -0.00013 -0.00008 0.00028
Mo2 0.00015 0.00020 0.00099
Mo3 -0.00031 -0.00007 0.00081
Mo4 -0.03940 0.05127 0.00057
Mo5 0.00017 -0.00024 -0.00017
Mo6 0.00076 0.00040 -0.00048
Mo7 -0.00242 -0.00121 0.00000
Mo8 0.00028 -0.00012 0.00244
Mo9 0.19793 -0.00568 0.00327
Mo10 -0.10147 -0.01526 0.00010
Mo11 0.00035 0.00298 -0.00040
Mo12 -0.00096 -0.00058 -0.00084
Hf1 0.00039 -0.00058 0.00075
Hf2 0.00022 -0.00001 0.00184
Hf3 -0.00009 0.00040 -0.00130
Hf4 -0.00169 0.00015 -0.00041
Hf5 -0.00011 0.00045 0.00027
Hf6 0.00014 0.00030 -0.00392
Hf7 -0.00037 0.00035 0.00031
Hf8 0.00003 -0.00021 0.00043
Hf9 -0.00123 -0.00165 -0.00311
Hf10 -0.00056 0.00093 0.00180
Hf11 -0.00832 0.00133 0.00838
Hf12 -0.01433 -0.01656 0.00117
Hf13 0.00110 -0.00150 -0.00014
Hf14 0.00131 -0.00017 -0.00148
Hf15 -0.00610 0.00238 -0.00876
Hf16 0.00199 -0.00102 -0.00129
Hf17 -0.00660 -0.00104 -0.00677
Hf18 -0.00664 -0.00076 0.00436
Hf19 0.00101 -0.00065 0.00072
Hf20 -0.00045 -0.00004 -0.00012
Hf21 -0.00122 0.00181 0.00117
Hf22 -0.01286 -0.01558 0.00020
Hf23 0.00074 0.00018 -0.00150
Hf24 -0.00133 -0.00185 0.00094

Mo9 moved by 0.00743 0.01303 0.00000; energy -448492.765608
Ga1 -0.00006 0.00014 -0.00008
Ga2 -0.00027 -0.00023 -0.00033
Ga3 0.00073 0.00117 0.00120
Mo1 -0.00029 0.00000 -0.00005
Mo2 0.00003 0.00006 0.00121
Mo3 0.00008 -0.00029 0.00101
Mo4 0.00100 0.04382 -0.00128
Mo5 0.00044 -0.00041 -0.00063
Mo6 0.00070 0.00014 -0.00015
Mo7 -0.00310 -0.00182 -0.00141
Mo8 0.00001 -0.00003 0.00228
Mo9 -0.09200 -0.16260 0.00267
Mo10 0.03752 0.02344 -0.00147
Mo11 -0.00090 -0.00066 -0.00067
Mo12 -0.00131 -0.00100 -0.00087
Hf1 0.00038 -0.00065 0.00088
Hf2 0.00021 0.00015 0.00163
Hf3 -0.00020 0.00032 -0.00138
Hf4 -0.00162 0.00015 -0.00041
Hf5 -0.00021 0.00031 0.00014
Hf6 0.00029 0.00045 -0.00393
Hf7 -0.00045 0.00063 0.00020
Hf8 0.00011 -0.00021 0.00056
Hf9 -0.00156 -0.00212 -0.00158
Hf10 -0.00118 0.00103 0.00199
Hf11 0.00403 0.00759 -0.00038
Hf12 0.01985 0.03497 0.00204
Hf13 0.00257 -0.00007 0.00034
Hf14 0.00083 -0.00003 -0.00114
Hf15 0.00397 0.00788 -0.00154
Hf16 0.00294 -0.00277 -0.00068
Hf17 0.00288 0.00695 -0.00167
Hf18 0.00378 0.00698 0.00063
Hf19 0.00140 -0.00032 0.00091
Hf20 -0.00057 0.00000 -0.00035
Hf21 -0.00154 -0.00097 0.00128
Hf22 0.01948 0.03532 0.00123
Hf23 0.00071 0.00018 -0.00126
Hf24 0.00131 0.00252 0.00104

Mo9 moved by -0.00743 -0.01303 0.00000; energy -448492.765775
Ga1 -0.00003 0.00016 0.00002
Ga2 -0.00028 -0.00008 -0.00031
Ga3 0.00016 0.00155 -0.00030
Mo1 -0.00001 0.00017 0.00032
Mo2 0.00008 0.00024 0.00112
Mo3 -0.00035 -0.00006 0.00072
Mo4 -0.00199 -0.04476 0.00066
Mo5 0.00021 -0.00040 -0.00018
Mo6 0.00069 0.00031 -0.00051
Mo7 -0.00050 -0.00026 0.00143
Mo8 0.00050 -0.00024 0.00244
Mo9 0.09360 0.16228 -0.00296
Mo10 -0.03801 -0.02310 -0.00029
Mo11 0.00003 0.00235 -0.00076
Mo12 0.00043 0.00121 -0.00107
Hf1 0.00038 -0.00055 0.00089
Hf2 0.00020 0.00001 0.00183
Hf3 -0.00014 0.00039 -0.00111
Hf4 -0.00172 0.00012 -0.00035
Hf5 -0.00006 0.00038 0.00018
Hf6 0.00008 0.00029 -0.00390
Hf7 -0.00031 0.00036 0.00026
Hf8 -0.00003 -0.00021 0.00027
Hf9 -0.00139 -0.00152 -0.00351
Hf10 -0.00077 0.00053 0.00201
Hf11 -0.00374 -0.00505 0.00414
Hf12 -0.01977 -0.03560 0.00050
Hf13 0.00166 -0.00184 -0.00105
Hf14 0.00125 -0.00002 -0.00154
Hf15 -0.00325 -0.00546 -0.00039
Hf16 0.00235 -0.00080 -0.00093
Hf17 -0.00438 -0.00705 -0.00071
Hf18 -0.00514 -0.00567 0.00060
Hf19 0.00137 -0.00103 0.00098
Hf20 -0.00056 0.00008 -0.00031
Hf21 0.00055 0.00177 0.00130
Hf22 -0.01983 -0.03504 0.00034
Hf23 0.00046 0.00007 -0.00128
Hf24 -0.00174 -0.00352 0.00143

Mo9 moved by 0.00070 0.00045 0.01498; energy -448492.765811
Ga1 -0.00003 0.00020 -0.00010
Ga2 -0.00020 -0.00020 -0.00021
Ga3 0.00015 0.00160 0.00157
Mo1 -0.00030 -0.00002 0.00005
Mo2 0.00025 0.00005 0.00170
Mo3 -0.00024 0.00000 0.00052
Mo4 0.00084 -0.00160 0.02188
Mo5 0.00034 -0.00054 -0.00024
Mo6 0.00070 0.00048 -0.00050
Mo7 0.00000 -0.00086 0.00212
Mo8 0.00017 -0.00024 0.00200
Mo9 -0.01176 -0.00034 -0.17994
Mo10 0.00653 0.00055 0.02081
Mo11 -0.00054 0.00086 0.00156
Mo12 -0.00067 -0.00017 0.00112
Hf1 0.00031 -0.00060 0.00101
Hf2 0.00003 0.00020 0.00154
Hf3 -0.00012 0.00035 -0.00129
Hf4 -0.00161 0.00011 -0.00049
Hf5 -0.00006 0.00025 0.00024
Hf6 0.00003 0.00046 -0.00413
Hf7 -0.00057 0.00043 0.00038
Hf8 0.00023 -0.00021 0.00053
Hf9 -0.00210 -0.00205 -0.00240
Hf10 -0.00191 0.00017 0.00151
Hf11 -0.00041 -0.00142 0.02108
Hf12 0.00109 0.00314 0.02565
Hf13 0.00306 -0.00001 -0.00135
Hf14 0.00092 0.00003 -0.00115
Hf15 0.00068 0.00010 0.02442
Hf16 0.00309 -0.00223 0.00268
Hf17 -0.00299 0.00155 0.01288
Hf18 0.00214 -0.00095 0.01222
Hf19 0.00191 -0.00084 0.00016
Hf20 -0.00058 0.00001 -0.00046
Hf21 -0.00036 0.00055 0.00862
Hf22 0.00134 0.00145 0.02964
Hf23 0.00054 0.00016 -0.00196
Hf24 0.00008 -0.00038 -0.00166

Mo9 moved by -0.00070 -0.00045 -0.01498; energy -448492.765691
Ga1 -0.00005 0.00011 0.00005
Ga2 -0.00035 -0.00011 -0.00044
Ga3 0.00070 0.00113 -0.00065
Mo1 -0.00002 0.00017 0.00022
Mo2 -0.00013 0.00024 0.00063
Mo3 -0.00005 -0.00033 0.00121
Mo4 -0.00182 0.00050 -0.02238
Mo5 0.00032 -0.00027 -0.00056
Mo6 0.00069 -0.00003 -0.00013
Mo7 -0.00352 -0.00135 -0.00190
Mo8 0.00031 -0.00003 0.00271
Mo9 0.01325 0.00015 0.17905
Mo10 -0.00692 -0.00022 -0.02246
Mo11 -0.00034 0.00086 -0.00296
Mo12 -0.00024 0.00034 -0.00303
Hf1 0.00046 -0.00061 0.00076
Hf2 0.00038 -0.00004 0.00192
Hf3 -0.00023 0.00036 -0.00120
Hf4 -0.00173 0.00015 -0.00028
Hf5 -0.00021 0.00045 0.00009
Hf6 0.00033 0.00028 -0.00370
Hf7 -0.00020 0.00056 0.00010
Hf8 -0.00014 -0.00020 0.00030
Hf9 -0.00084 -0.00160 -0.00272
Hf10 -0.00006 0.00138 0.00246
Hf11 0.00039 0.00401 -0.01689
Hf12 -0.00099 -0.00377 -0.02435
Hf13 0.00117 -0.00191 0.00058
Hf14 0.00115 -0.00006 -0.00152
Hf15 0.00034 0.00225 -0.02586
Hf16 0.00228 -0.00124 -0.00389
Hf17 0.00137 -0.00151 -0.01585
Hf18 -0.00349 0.00222 -0.01158
Hf19 0.00094 -0.00055 0.00180
Hf20 -0.00053 0.00008 -0.00020
Hf21 -0.00057 0.00026 -0.00641
Hf22 -0.00176 -0.00116 -0.02645
Hf23 0.00062 0.00010 -0.00058
Hf24 -0.00049 -0.00062 0.00408

Mo10 moved by 0.01500 0.00000 0.00000; energy -448492.765590
Ga1 -0.00005 0.00015 -0.00005
Ga2 -0.00028 -0.00021 -0.00031
Ga3 -0.00055 0.00180 0.00017
Mo1 -0.00017 -0.00011 0.00015
Mo2 0.00042 0.00024 0.00121
Mo3 -0.00035 -0.00010 0.00060
Mo4 0.04003 0.05050 0.00054
Mo5 0.00035 -0.00027 -0.00040
Mo6 0.00068 0.00046 -0.00051
Mo7 -0.00356 -0.00169 0.00028
Mo8 0.00014 -0.00016 0.00247
Mo9 0.10202 -0.01427 0.00231
Mo10 -0.20080 -0.00883 0.00248
Mo11 -0.00153 0.00304 -0.00038
Mo12 0.00146 -0.00105 -0.00075
Hf1 0.00047 -0.00057 0.00085
Hf2 0.00021 0.00006 0.00179
Hf3 -0.00005 0.00048 -0.00128
Hf4 -0.00170 0.00010 -0.00041
Hf5 -0.00012 0.00045 0.00020
Hf6 0.00010 0.00027 -0.00394
Hf7 -0.00040 0.00032 0.00036
Hf8 0.00004 -0.00018 0.00045
Hf9 -0.00083 -0.00140 -0.00261
Hf10 -0.00070 0.00082 0.00203
Hf11 0.00825 0.00274 0.00695
Hf12 0.01607 -0.01586 -0.00108
Hf13 0.00173 -0.00217 -0.00074
Hf14 0.00115 -0.00016 -0.00134
Hf15 0.01011 0.00311 -0.00884
Hf16 0.00471 -0.00102 -0.00046
Hf17 0.00409 -0.00073 -0.00681
Hf18 0.00505 -0.00064 0.00507
Hf19 0.00144 -0.00067 0.00064
Hf20 -0.00065 0.00008 0.00002
Hf21 0.00175 0.00324 0.00042
Hf22 0.01169 -0.01572 0.00188
Hf23 0.00038 0.00045 -0.00173
Hf24 -0.00058 -0.00251 0.00077

Mo10 moved by -0.01500 0.00000 0.00000; energy -448492.765586
Ga1 -0.00004 0.00015 -0.00001
Ga2 -0.00028 -0.00010 -0.00034
Ga3 0.00142 0.00097 0.00074
Mo1 -0.00013 0.00026 0.00014
Mo2 -0.00029 0.00006 0.00113
Mo3 0.00007 -0.00024 0.00112
Mo4 -0.04110 -0.05167 -0.00126
Mo5 0.00030 -0.00052 -0.00039
Mo6 0.00071 -0.00002 -0.00013
Mo7 -0.00002 -0.00061 -0.00021
Mo8 0.00035 -0.00011 0.00223
Mo9 -0.10035 0.01412 -0.00255
Mo10 0.20030 0.00917 -0.00459
Mo11 0.00070 -0.00133 -0.00108
Mo12 -0.00238 0.00123 -0.00121
Hf1 0.00030 -0.00064 0.00091
Hf2 0.00020 0.00011 0.00166
Hf3 -0.00030 0.00024 -0.00121
Hf4 -0.00164 0.00016 -0.00037
Hf5 -0.00014 0.00024 0.00013
Hf6 0.00025 0.00047 -0.00388
Hf7 -0.00036 0.00066 0.00012
Hf8 0.00004 -0.00023 0.00037
Hf9 -0.00211 -0.00221 -0.00251
Hf10 -0.00122 0.00074 0.00194
Hf11 -0.00800 -0.00013 -0.00286
Hf12 -0.01585 0.01532 0.00284
Hf13 0.00251 0.00025 0.00006
Hf14 0.00092 0.00012 -0.00134
Hf15 -0.00955 -0.00081 0.00740
Hf16 0.00065 -0.00250 -0.00110
Hf17 -0.00554 0.00068 0.00420
Hf18 -0.00651 0.00195 -0.00418
Hf19 0.00136 -0.00072 0.00128
Hf20 -0.00047 0.00001 -0.00067
Hf21 -0.00271 -0.00248 0.00218
Hf22 -0.01209 0.01610 0.00052
Hf23 0.00080 -0.00020 -0.00077
Hf24 0.00019 0.00152 0.00171

Mo10 moved by 0.00743 0.01303 0.00000; energy -448492.765591
Ga1 -0.00003 0.00021 -0.00004
Ga2 -0.00028 -0.00021 -0.00032
Ga3 -0.00041 0.00184 0.00041
Mo1 -0.00011 -0.00006 0.00024
Mo2 0.00014 0.00020 0.00130
Mo3 -0.00021 -0.00026 0.00067
Mo4 0.03632 0.09699 -0.00061
Mo5 0.00023 -0.00036 -0.00033
Mo6 0.00060 0.00032 -0.00057
Mo7 -0.00414 -0.00217 -0.00074
Mo8 0.00047 -0.00007 0.00235
Mo9 0.06430 0.00844 0.00021
Mo10 -0.10736 -0.17110 0.00167
Mo11 -0.00125 0.00243 -0.00065
Mo12 -0.00167 0.00208 -0.00065
Hf1 0.00042 -0.00056 0.00088
Hf2 0.00015 0.00002 0.00172
Hf3 -0.00017 0.00028 -0.00132
Hf4 -0.00162 0.00026 -0.00045
Hf5 -0.00009 0.00036 0.00027
Hf6 0.00008 0.00040 -0.00395
Hf7 -0.00041 0.00037 0.00039
Hf8 0.00007 -0.00024 0.00048
Hf9 -0.00096 -0.00146 -0.00267
Hf10 -0.00108 0.00104 0.00207
Hf11 0.00518 0.00874 0.00711
Hf12 -0.00453 0.02044 0.00311
Hf13 0.00214 -0.00200 -0.00008
Hf14 0.00136 -0.00010 -0.00129
Hf15 0.00642 0.00920 -0.00935
Hf16 0.00498 -0.00089 -0.00079
Hf17 0.00181 0.00556 -0.00651
Hf18 0.00163 0.00586 0.00493
Hf19 0.00148 -0.00088 0.00068
Hf20 -0.00057 -0.00019 -0.00001
Hf21 0.00252 0.00009 0.00155
Hf22 -0.00675 0.01760 0.00112
Hf23 0.00045 0.00022 -0.00179
Hf24 0.00089 -0.00241 0.00098

Mo10 moved by -0.00743 -0.01303 0.00000; energy -448492.765562
Ga1 -0.00006 0.00010 -0.00002
Ga2 -0.00028 -0.00011 -0.00033
Ga3 0.00132 0.00091 0.00052
Mo1 -0.00019 0.00021 0.00005
Mo2 -0.00002 0.00009 0.00103
Mo3 -0.00006 -0.00009 0.00105
Mo4 -0.03752 -0.09826 0.00012
Mo5 0.00042 -0.00043 -0.00046
Mo6 0.00079 0.00011 -0.00007
Mo7 0.00054 -0.00005 0.00080
Mo8 0.00003 -0.00020 0.00236
Mo9 -0.06263 -0.00878 -0.00066
Mo10 0.10707 0.17167 -0.00380
Mo11 0.00041 -0.00073 -0.00079
Mo12 0.00080 -0.00189 -0.00131
Hf1 0.00034 -0.00064 0.00089
Hf2 0.00026 0.00014 0.00173
Hf3 -0.00017 0.00043 -0.00117
Hf4 -0.00171 0.00001 -0.00034
Hf5 -0.00017 0.00034 0.00006
Hf6 0.00027 0.00034 -0.00387
Hf7 -0.00036 0.00062 0.00007
Hf8 0.00001 -0.00017 0.00036
Hf9 -0.00195 -0.00216 -0.00245
Hf10 -0.00086 0.00053 0.00189
Hf11 -0.00461 -0.00640 -0.00310
Hf12 0.00462 -0.02107 -0.00133
Hf13 0.00204 0.00007 -0.00056
Hf14 0.00070 0.00006 -0.00138
Hf15 -0.00607 -0.00648 0.00797
Hf16 0.00040 -0.00266 -0.00078
Hf17 -0.00305 -0.00588 0.00394
Hf18 -0.00328 -0.00433 -0.00416
Hf19 0.00131 -0.00048 0.00124
Hf20 -0.00055 0.00026 -0.00064
Hf21 -0.00351 0.00069 0.00103
Hf22 0.00628 -0.01719 0.00131
Hf23 0.00072 0.00003 -0.00070
Hf24 -0.00128 0.00140 0.00152

Mo10 moved by 0.00070 0.00045 0.01498; energy -448492.765697
Ga1 -0.00001 0.00018 0.00003
Ga2 -0.00029 -0.00023 -0.00044
Ga3 -0.00007 0.00149 0.00128
Mo1 -0.00029 -0.00013 -0.00011
Mo2 0.00046 0.00034 0.00108
Mo3 -0.00046 -0.00037 0.00106
Mo4 0.00266 0.00403 0.02251
Mo5 0.00041 -0.00037 -0.00043
Mo6 0.00065 0.00035 0.00011
Mo7 -0.00043 -0.00023 0.00525
Mo8 0.00041 -0.00008 0.00228
Mo9 0.00501 -0.00040 0.02163
Mo10 -0.00624 -0.00490 -0.17665
Mo11 -0.00002 0.00117 0.00003
Mo12 -0.00112 0.00034 -0.00382
Hf1 0.00036 -0.00056 0.00097
Hf2 0.00025 0.00001 0.00157
Hf3 -0.00011 0.00044 -0.00134
Hf4 -0.00170 0.00026 -0.00023
Hf5 -0.00025 0.00031 0.00049
Hf6 0.00027 0.00042 -0.00412
Hf7 -0.00041 0.00029 0.00028
Hf8 -0.00002 -0.00018 0.00042
Hf9 -0.00173 -0.00147 -0.00362
Hf10 -0.00031 0.00114 0.00246
Hf11 -0.00020 0.00137 0.01835
Hf12 -0.00071 -0.00135 0.02370
Hf13 0.00066 -0.00113 -0.00048
Hf14 0.00121 0.00007 -0.00120
Hf15 -0.00107 0.00302 0.01732
Hf16 0.00335 -0.00459 0.00388
Hf17 -0.00080 -0.00136 0.01423
Hf18 -0.00048 0.00234 0.01500
Hf19 0.00124 -0.00049 0.00102
Hf20 -0.00086 -0.00007 -0.00046
Hf21 -0.00029 0.00024 0.00638
Hf22 0.00000 0.00063 0.03118
Hf23 0.00077 -0.00010 -0.00186
Hf24 0.00016 -0.00044 0.00223

Mo10 moved by -0.00070 -0.00045 -0.01498; energy -448492.765865
Ga1 -0.00008 0.00011 -0.00009
Ga2 -0.00027 -0.00008 -0.00021
Ga3 0.00088 0.00125 -0.00035
Mo1 -0.00001 0.00028 0.00038
Mo2 -0.00034 -0.00004 0.00126
Mo3 0.00019 0.00004 0.00066
Mo4 -0.00356 -0.00522 -0.02313
Mo5 0.00024 -0.00044 -0.00038
Mo6 0.00075 0.00010 -0.00073
Mo7 -0.00308 -0.00202 -0.00498
Mo8 0.00007 -0.00020 0.00242
Mo9 -0.00343 0.00010 -0.02192
Mo10 0.00591 0.00527 0.17484
Mo11 -0.00083 0.00050 -0.00143
Mo12 0.00027 -0.00017 0.00191
Hf1 0.00040 -0.00064 0.00080
Hf2 0.00016 0.00015 0.00189
Hf3 -0.00023 0.00027 -0.00117
Hf4 -0.00163 0.00001 -0.00053
Hf5 -0.00001 0.00038 -0.00016
Hf6 0.00008 0.00032 -0.00371
Hf7 -0.00036 0.00071 0.00020
Hf8 0.00011 -0.00023 0.00041
Hf9 -0.00122 -0.00216 -0.00146
Hf10 -0.00164 0.00045 0.00152
Hf11 0.00084 0.00133 -0.01411
Hf12 0.00079 0.00062 -0.02256
Hf13 0.00358 -0.00079 -0.00021
Hf14 0.00086 -0.00013 -0.00149
Hf15 0.00102 -0.00046 -0.01889
Hf16 0.00207 0.00101 -0.00525
Hf17 -0.00008 0.00147 -0.01712
Hf18 -0.00152 -0.00119 -0.01448
Hf19 0.00156 -0.00090 0.00091
Hf20 -0.00026 0.00015 -0.00021
Hf21 -0.00072 0.00059 -0.00418
Hf22 -0.00036 -0.00024 -0.02804
Hf23 0.00041 0.00039 -0.00070
Hf24 -0.00058 -0.00057 0.00029

Mo11 moved by 0.01500 0.00000 0.00000; energy -448492.766166
Ga1 -0.00011 0.00015 -0.00010
Ga2 -0.00037 -0.00025 -0.00030
Ga3 0.00051 0.00128 0.00053
Mo1 -0.00008 0.00015 0.00011
Mo2 0.00064 -0.00005 0.00021
Mo3 0.00057 -0.00049 0.00106
Mo4 0.00347 -0.00026 -0.00081
Mo5 0.00032 -0.00036 -0.00031
Mo6 0.00070 0.00017 -0.00023
Mo7 -0.00187 -0.00058 -0.00014
Mo8 -0.00003 0.00080 0.00132
Mo9 0.00000 -0.00024 -0.00026
Mo10 -0.00135 -0.00014 -0.00040
Mo11 -0.12541 0.05167 0.00436
Mo12 0.03321 -0.00231 -0.00618
Hf1 0.00072 -0.00046 0.00042
Hf2 0.00048 -0.00024 0.00182
Hf3 -0.00003 0.00030 -0.00136
Hf4 -0.00177 0.00020 -0.00045
Hf5 -0.00051 0.00042 0.00050
Hf6 -0.00002 0.00017 -0.00395
Hf7 -0.00041 0.00050 0.00021
Hf8 -0.00016 -0.00019 0.00039
Hf9 -0.00152 -0.00179 -0.00259
Hf10 -0.00091 0.00071 0.00194
Hf11 0.00040 0.00115 0.00207
Hf12 0.00001 0.00001 0.00103
Hf13 0.00208 -0.00106 -0.00009
Hf14 0.00100 -0.00003 -0.00143
Hf15 0.00001 0.00102 -0.00132
Hf16 0.00291 -0.00186 -0.00071
Hf17 0.00429 0.00034 -0.00087
Hf18 0.00421 0.00435 0.00483
Hf19 0.01292 -0.00387 -0.00428
Hf20 0.00348 0.00136 -0.00275
Hf21 0.02312 -0.00564 0.00351
Hf22 -0.00145 -0.00042 -0.00038
Hf23 0.00334 0.00091 0.00016
Hf24 0.03762 -0.04540 0.00444

Mo11 moved by -0.01500 0.00000 0.00000; energy -448492.766127
Ga1 0.00001 0.00017 0.00004
Ga2 -0.00018 -0.00006 -0.00033
Ga3 0.00037 0.00148 0.00042
Mo1 -0.00023 -0.00001 0.00017
Mo2 -0.00042 0.00034 0.00222
Mo3 -0.00089 0.00006 0.00077
Mo4 -0.00441 -0.00082 0.00026
Mo5 0.00033 -0.00044 -0.00049
Mo6 0.00071 0.00027 -0.00040
Mo7 -0.00168 -0.00163 0.00031
Mo8 0.00057 -0.00097 0.00340
Mo9 0.00158 -0.00008 -0.00015
Mo10 0.00088 0.00049 -0.00133
Mo11 0.12520 -0.05032 -0.00645
Mo12 -0.03481 0.00219 0.00405
Hf1 -0.00003 -0.00074 0.00136
Hf2 -0.00007 0.00044 0.00160
Hf3 -0.00031 0.00042 -0.00113
Hf4 -0.00156 0.00008 -0.00034
Hf5 0.00026 0.00028 -0.00024
Hf6 0.00034 0.00052 -0.00386
Hf7 -0.00037 0.00047 0.00026
Hf8 0.00024 -0.00023 0.00048
Hf9 -0.00143 -0.00185 -0.00254
Hf10 -0.00106 0.00085 0.00201
Hf11 0.00001 0.00128 0.00126
Hf12 0.00011 -0.00067 0.00023
Hf13 0.00217 -0.00085 -0.00061
Hf14 0.00106 0.00000 -0.00123
Hf15 0.00053 0.00156 -0.00099
Hf16 0.00239 -0.00167 -0.00069
Hf17 -0.00580 -0.00046 -0.00106
Hf18 -0.00572 -0.00292 -0.00286
Hf19 -0.01007 0.00259 0.00498
Hf20 -0.00459 -0.00100 0.00170
Hf21 -0.02432 0.00650 0.00064
Hf22 0.00104 0.00083 0.00318
Hf23 -0.00215 -0.00066 -0.00270
Hf24 -0.03771 0.04454 -0.00192

Mo11 moved by 0.00743 0.01303 0.00000; energy -448492.766094
Ga1 -0.00007 0.00016 -0.00026
Ga2 -0.00046 -0.00028 -0.00039
Ga3 0.00046 0.00128 0.00029
Mo1 -0.00013 0.00017 -0.00003
Mo2 0.00102 -0.00050 0.00060
Mo3 -0.00091 -0.00054 0.00063
Mo4 0.00086 0.00006 -0.00015
Mo5 0.00035 -0.00032 -0.00027
Mo6 0.00075 0.00017 -0.00002
Mo7 -0.00187 -0.00080 -0.00012
Mo8 0.00064 -0.00038 0.00301
Mo9 -0.00148 -0.00066 -0.00014
Mo10 0.00113 0.00055 -0.00048
Mo11 -0.01866 -0.14228 -0.02481
Mo12 0.04995 0.04627 0.00130
Hf1 0.00055 -0.00041 -0.00014
Hf2 0.00068 0.00037 0.00121
Hf3 -0.00018 0.00048 -0.00135
Hf4 -0.00176 0.00003 -0.00042
Hf5 -0.00026 0.00035 0.00005
Hf6 -0.00001 0.00027 -0.00292
Hf7 -0.00040 0.00039 0.00017
Hf8 -0.00010 -0.00031 0.00047
Hf9 -0.00145 -0.00188 -0.00256
Hf10 -0.00098 0.00072 0.00216
Hf11 0.00014 0.00087 0.00060
Hf12 -0.00019 -0.00008 0.00079
Hf13 0.00212 -0.00118 -0.00021
Hf14 0.00103 0.00009 -0.00147
Hf15 0.00043 0.00131 0.00007
Hf16 0.00278 -0.00186 -0.00064
Hf17 -0.00137 0.00310 -0.00054
Hf18 -0.00137 0.00423 0.00549
Hf19 0.00716 0.00854 -0.00451
Hf20 0.00079 0.00329 0.00051
Hf21 0.01323 0.00064 0.00334
Hf22 -0.00029 0.00101 -0.00118
Hf23 0.00520 0.01473 0.02175
Hf24 -0.05736 0.06242 0.00017

Mo11 moved by -0.00743 -0.01303 0.00000; energy -448492.766097
Ga1 0.00000 0.00017 0.00023
Ga2 -0.00011 -0.00003 -0.00022
Ga3 0.00041 0.00148 0.00064
Mo1 -0.00018 -0.00002 0.00030
Mo2 -0.00087 0.00072 0.00164
Mo3 0.00061 0.00010 0.00110
Mo4 -0.00187 -0.00110 -0.00044
Mo5 0.00030 -0.00048 -0.00053
Mo6 0.00065 0.00028 -0.00060
Mo7 -0.00171 -0.00142 0.00029
Mo8 -0.00015 0.00031 0.00192
Mo9 0.00300 0.00031 -0.00028
Mo10 -0.00156 -0.00013 -0.00132
Mo11 0.01706 0.14294 0.02392
Mo12 -0.04992 -0.04535 -0.00293
Hf1 0.00017 -0.00078 0.00188
Hf2 -0.00026 -0.00021 0.00226
Hf3 -0.00016 0.00022 -0.00115
Hf4 -0.00157 0.00024 -0.00033
Hf5 -0.00002 0.00035 0.00020
Hf6 0.00033 0.00045 -0.00492
Hf7 -0.00037 0.00060 0.00033
Hf8 0.00016 -0.00012 0.00035
Hf9 -0.00152 -0.00177 -0.00257
Hf10 -0.00099 0.00084 0.00178
Hf11 0.00026 0.00154 0.00266
Hf12 0.00033 -0.00059 0.00051
Hf13 0.00214 -0.00074 -0.00046
Hf14 0.00103 -0.00011 -0.00119
Hf15 0.00014 0.00129 -0.00240
Hf16 0.00253 -0.00165 -0.00074
Hf17 0.00009 -0.00315 -0.00102
Hf18 -0.00051 -0.00289 -0.00335
Hf19 -0.00445 -0.00981 0.00584
Hf20 -0.00211 -0.00312 -0.00154
Hf21 -0.01417 0.00046 -0.00039
Hf22 -0.00013 -0.00070 0.00403
Hf23 -0.00340 -0.01440 -0.02538
Hf24 0.05681 -0.06377 0.00185

Mo11 moved by 0.00070 0.00045 0.01498; energy -448492.766173
Ga1 -0.00009 0.00016 -0.00005
Ga2 -0.00029 -0.00016 -0.00026
Ga3 0.00039 0.00129 0.00090
Mo1 -0.00014 0.00012 0.00049
Mo2 -0.00084 -0.00040 0.00257
Mo3 0.00035 0.00058 0.00464
Mo4 -0.00019 -0.00095 -0.00326
Mo5 0.00038 -0.00049 -0.00048
Mo6 0.00067 0.00030 -0.00042
Mo7 -0.00106 -0.00109 0.00099
Mo8 0.00056 0.00004 0.00003
Mo9 0.00033 0.00004 0.00201
Mo10 0.00014 0.00009 -0.00017
Mo11 0.00060 -0.03265 -0.10924
Mo12 -0.00448 0.00424 0.02256
Hf1 0.00006 0.00068 0.00142
Hf2 0.00001 0.00079 0.00156
Hf3 -0.00010 0.00024 -0.00131
Hf4 -0.00168 0.00006 -0.00021
Hf5 -0.00018 -0.00015 -0.00052
Hf6 0.00006 0.00099 -0.00329
Hf7 -0.00028 0.00067 0.00011
Hf8 0.00007 -0.00050 -0.00004
Hf9 -0.00142 -0.00214 -0.00272
Hf10 -0.00133 0.00089 0.00142
Hf11 -0.00002 0.00066 0.00029
Hf12 0.00011 -0.00108 0.00056
Hf13 0.00175 -0.00057 -0.00041
Hf14 0.00110 -0.00014 -0.00133
Hf15 -0.00023 0.00226 -0.00172
Hf16 0.00272 -0.00165 -0.00072
Hf17 0.00140 0.00286 0.00600
Hf18 0.00153 -0.00010 0.01168
Hf19 -0.00106 0.00350 0.00687
Hf20 0.00097 0.00477 0.00203
Hf21 -0.00128 -0.00151 0.02487
Hf22 -0.00053 0.00022 0.00934
Hf23 0.00252 0.01222 0.03667
Hf24 -0.00055 0.00592 -0.01087

Mo11 moved by -0.00070 -0.00045 -0.01498; energy -448492.766350
Ga1 0.00001 0.00016 0.00002
Ga2 -0.00027 -0.00015 -0.00037
Ga3 0.00048 0.00147 0.00004
Mo1 -0.00016 0.00003 -0.00020
Mo2 0.00100 0.00051 -0.00029
Mo3 -0.00069 -0.00105 -0.00291
Mo4 -0.00073 -0.00015 0.00271
Mo5 0.00028 -0.00030 -0.00034
Mo6 0.00072 0.00015 -0.00023
Mo7 -0.00250 -0.00114 -0.00083
Mo8 -0.00005 -0.00012 0.00494
Mo9 0.00116 -0.00039 -0.00253
Mo10 -0.00059 0.00033 -0.00165
Mo11 -0.00159 0.03638 0.10792
Mo12 0.00334 -0.00471 -0.02452
Hf1 0.00069 -0.00192 0.00041
Hf2 0.00042 -0.00061 0.00186
Hf3 -0.00024 0.00047 -0.00118
Hf4 -0.00166 0.00021 -0.00056
Hf5 -0.00005 0.00081 0.00070
Hf6 0.00026 -0.00025 -0.00447
Hf7 -0.00050 0.00031 0.00038
Hf8 0.00002 0.00008 0.00087
Hf9 -0.00154 -0.00149 -0.00240
Hf10 -0.00063 0.00067 0.00253
Hf11 0.00043 0.00172 0.00302
Hf12 0.00002 0.00041 0.00071
Hf13 0.00250 -0.00135 -0.00027
Hf14 0.00097 0.00010 -0.00133
Hf15 0.00076 0.00040 -0.00060
Hf16 0.00260 -0.00185 -0.00066
Hf17 -0.00273 -0.00330 -0.00729
Hf18 -0.00307 0.00176 -0.00931
Hf19 0.00399 -0.00483 -0.00534
Hf20 -0.00216 -0.00447 -0.00323
Hf21 0.00033 0.00202 -0.02321
Hf22 0.00024 0.00018 -0.00607
Hf23 -0.00162 -0.01244 -0.03972
Hf24 0.00058 -0.00764 0.01342

Mo12 moved by 0.01500 0.00000 0.00000; energy -448492.765478
Ga1 0.00000 0.00034 0.00014
Ga2 -0.00022 -0.00020 -0.00039
Ga3 0.00033 0.00140 0.00049
Mo1 -0.00018 0.00004 0.00017
Mo2 -0.00076 0.00059 0.00041
Mo3 -0.00112 -0.00037 -0.00058
Mo4 -0.00112 0.00136 -0.00010
Mo5 0.00032 -0.00046 -0.00048
Mo6 0.00072 0.00024 -0.00044
Mo7 -0.00163 -0.00108 0.00042
Mo8 0.00070 -0.00168 0.00296
Mo9 0.00126 -0.00146 -0.00042
Mo10 0.00170 -0.00234 -0.00161
Mo11 0.03394 0.03875 -0.00732
Mo12 -0.22648 -0.00499 0.02785
Hf1 0.00043 -0.00102 0.00117
Hf2 0.00107 0.00058 0.00215
Hf3 -0.00018 0.00017 -0.00119
Hf4 -0.00160 0.00017 -0.00032
Hf5 -0.00017 0.00066 0.00066
Hf6 -0.00026 0.00055 -0.00468
Hf7 -0.00047 0.00056 0.00039
Hf8 -0.00007 -0.00030 0.00037
Hf9 -0.00160 -0.00189 -0.00252
Hf10 -0.00105 0.00087 0.00211
Hf11 -0.00069 0.00108 0.00320
Hf12 0.00016 -0.00064 0.00109
Hf13 0.00251 -0.00103 -0.00055
Hf14 0.00103 0.00002 -0.00120
Hf15 0.00052 0.00139 -0.00283
Hf16 0.00248 -0.00149 -0.00100
Hf17 0.00407 -0.00274 0.00058
Hf18 0.00125 -0.00482 0.00000
Hf19 0.01497 0.00098 0.00083
Hf20 0.00242 -0.00119 -0.00411
Hf21 0.00937 -0.00520 0.00177
Hf22 0.00045 0.00250 0.00204
Hf23 0.01147 0.00837 -0.02390
Hf24 0.14642 -0.02772 0.00486

Mo12 moved by -0.01500 0.00000 0.00000; energy -448492.765308
Ga1 -0.00008 -0.00002 -0.00019
Ga2 -0.00035 -0.00011 -0.00022
Ga3 0.00055 0.00136 0.00045
Mo1 -0.00013 0.00011 0.00011
Mo2 0.00099 -0.00024 0.00200
Mo3 0.00072 -0.00004 0.00235
Mo4 0.00013 -0.00242 -0.00047
Mo5 0.00034 -0.00034 -0.00032
Mo6 0.00068 0.00020 -0.00019
Mo7 -0.00193 -0.00117 -0.00027
Mo8 -0.00016 0.00144 0.00175
Mo9 0.00028 0.00112 -0.00002
Mo10 -0.00213 0.00269 -0.00019
Mo11 -0.03412 -0.03729 0.00599
Mo12 0.22547 0.00514 -0.02955
Hf1 0.00031 -0.00019 0.00057
Hf2 -0.00066 -0.00041 0.00128
Hf3 -0.00017 0.00055 -0.00131
Hf4 -0.00173 0.00010 -0.00046
Hf5 -0.00009 0.00003 -0.00041
Hf6 0.00060 0.00016 -0.00318
Hf7 -0.00030 0.00042 0.00008
Hf8 0.00015 -0.00011 0.00051
Hf9 -0.00136 -0.00175 -0.00260
Hf10 -0.00091 0.00071 0.00185
Hf11 0.00111 0.00133 0.00011
Hf12 -0.00003 -0.00002 0.00018
Hf13 0.00175 -0.00087 -0.00015
Hf14 0.00103 -0.00005 -0.00146
Hf15 0.00001 0.00125 0.00053
Hf16 0.00282 -0.00203 -0.00038
Hf17 -0.00556 0.00259 -0.00206
Hf18 -0.00277 0.00623 0.00186
Hf19 -0.01227 -0.00245 0.00072
Hf20 -0.00356 0.00130 0.00310
Hf21 -0.01053 0.00602 0.00089
Hf22 -0.00083 -0.00214 0.00091
Hf23 -0.01039 -0.00818 0.02074
Hf24 -0.14688 0.02711 -0.00253

Mo12 moved by 0.00743 0.01303 0.00000; energy -448492.766121
Ga1 -0.00013 0.00033 0.00031
Ga2 0.00003 -0.00011 -0.00060
Ga3 0.00043 0.00144 0.00077
Mo1 -0.00018 0.00000 0.00019
Mo2 -0.00119 0.00082 0.00157
Mo3 -0.00055 -0.00005 0.00072
Mo4 -0.00110 0.00053 -0.00011
Mo5 0.00033 -0.00047 -0.00045
Mo6 0.00068 0.00026 -0.00054
Mo7 -0.00197 -0.00129 0.00041
Mo8 0.00006 -0.00110 0.00249
Mo9 0.00159 -0.00224 -0.00051
Mo10 -0.00027 0.00151 -0.00105
Mo11 0.01444 0.06605 -0.00136
Mo12 -0.11650 -0.08515 0.02162
Hf1 0.00027 -0.00098 0.00174
Hf2 0.00099 0.00045 0.00197
Hf3 -0.00016 0.00034 -0.00108
Hf4 -0.00169 0.00020 -0.00031
Hf5 -0.00026 0.00054 0.00012
Hf6 -0.00006 0.00000 -0.00483
Hf7 -0.00043 0.00054 0.00054
Hf8 0.00017 -0.00035 0.00049
Hf9 -0.00148 -0.00177 -0.00255
Hf10 -0.00096 0.00083 0.00190
Hf11 0.00036 0.00091 0.00285
Hf12 0.00029 -0.00082 0.00079
Hf13 0.00242 -0.00083 -0.00038
Hf14 0.00096 0.00000 -0.00119
Hf15 -0.00019 0.00147 -0.00276
Hf16 0.00252 -0.00151 -0.00121
Hf17 0.00272 0.00171 -0.00049
Hf18 0.00058 0.00124 -0.00367
Hf19 0.00658 0.00870 0.00552
Hf20 0.00158 0.00335 -0.00168
Hf21 -0.00684 0.01271 0.00001
Hf22 0.00060 0.00071 0.00385
Hf23 0.01119 0.01130 -0.02529
Hf24 0.08517 -0.01927 0.00220

Mo12 moved by -0.00743 -0.01303 0.00000; energy -448492.766070
Ga1 0.00004 -0.00001 -0.00034
Ga2 -0.00060 -0.00021 -0.00002
Ga3 0.00043 0.00132 0.00017
Mo1 -0.00013 0.00016 0.00009
Mo2 0.00141 -0.00048 0.00069
Mo3 0.00014 -0.00035 0.00115
Mo4 0.00012 -0.00162 -0.00050
Mo5 0.00033 -0.00034 -0.00036
Mo6 0.00072 0.00018 -0.00010
Mo7 -0.00160 -0.00095 -0.00021
Mo8 0.00049 0.00086 0.00230
Mo9 -0.00005 0.00192 0.00010
Mo10 -0.00020 -0.00110 -0.00072
Mo11 -0.01547 -0.06546 0.00010
Mo12 0.11625 0.08650 -0.02303
Hf1 0.00042 -0.00025 0.00003
Hf2 -0.00057 -0.00025 0.00146
Hf3 -0.00018 0.00038 -0.00142
Hf4 -0.00164 0.00007 -0.00046
Hf5 0.00001 0.00019 0.00014
Hf6 0.00045 0.00074 -0.00303
Hf7 -0.00036 0.00043 -0.00008
Hf8 -0.00009 -0.00007 0.00042
Hf9 -0.00149 -0.00188 -0.00258
Hf10 -0.00100 0.00075 0.00205
Hf11 0.00002 0.00149 0.00039
Hf12 -0.00014 0.00013 0.00052
Hf13 0.00183 -0.00108 -0.00031
Hf14 0.00111 -0.00003 -0.00147
Hf15 0.00076 0.00116 0.00042
Hf16 0.00280 -0.00199 -0.00019
Hf17 -0.00417 -0.00199 -0.00102
Hf18 -0.00230 0.00039 0.00576
Hf19 -0.00392 -0.01002 -0.00413
Hf20 -0.00286 -0.00313 0.00067
Hf21 0.00561 -0.01199 0.00292
Hf22 -0.00098 -0.00031 -0.00097
Hf23 -0.00985 -0.01160 0.02166
Hf24 -0.08536 0.01844 -0.00010

Mo12 moved by 0.00070 0.00045 0.01498; energy -448492.766309
Ga1 -0.00006 -0.00018 -0.00002
Ga2 -0.00025 0.00016 -0.00032
Ga3 0.00065 0.00144 0.00063
Mo1 -0.00009 0.00013 0.00026
Mo2 0.00027 0.00107 0.00273
Mo3 -0.00054 -0.00034 -0.00139
Mo4 -0.00022 -0.00066 0.00056
Mo5 0.00027 -0.00035 -0.00034
Mo6 0.00064 0.00021 -0.00019
Mo7 -0.00222 -0.00124 0.00046
Mo8 -0.00021 -0.00100 0.00649
Mo9 0.00066 -0.00005 0.00180
Mo10 0.00007 0.00041 -0.00377
Mo11 -0.00377 0.00980 0.02272
Mo12 0.01665 0.00590 -0.10614
Hf1 -0.00108 -0.00044 0.00105
Hf2 -0.00046 -0.00041 0.00164
Hf3 -0.00018 0.00041 -0.00120
Hf4 -0.00161 -0.00003 -0.00036
Hf5 0.00054 0.00042 -0.00046
Hf6 0.00004 0.00027 -0.00327
Hf7 -0.00029 0.00049 0.00057
Hf8 0.00019 -0.00037 -0.00016
Hf9 -0.00148 -0.00213 -0.00238
Hf10 -0.00104 0.00074 0.00165
Hf11 0.00041 0.00133 0.00118
Hf12 0.00045 -0.00049 0.00006
Hf13 0.00221 -0.00074 -0.00042
Hf14 0.00107 0.00005 -0.00136
Hf15 -0.00067 0.00155 -0.00162
Hf16 0.00292 -0.00133 -0.00121
Hf17 -0.00094 -0.00328 0.00630
Hf18 0.00136 -0.00049 0.01181
Hf19 -0.00281 0.00000 0.00675
Hf20 -0.00411 -0.00314 0.00167
Hf21 -0.00116 0.00270 0.02417
Hf22 -0.00008 0.00048 0.01023
Hf23 -0.00780 -0.00653 0.03538
Hf24 0.00267 -0.00434 -0.01352

Mo12 moved by -0.00070 -0.00045 -0.01498; energy -448492.766304
Ga1 -0.00003 0.00048 -0.00002
Ga2 -0.00029 -0.00046 -0.00033
Ga3 0.00022 0.00131 0.00032
Mo1 -0.00022 0.00003 0.00002
Mo2 0.00007 -0.00073 -0.00042
Mo3 0.00009 -0.00011 0.00330
Mo4 -0.00072 -0.00039 -0.00123
Mo5 0.00039 -0.00046 -0.00047
Mo6 0.00076 0.00023 -0.00045
Mo7 -0.00136 -0.00100 -0.00023
Mo8 0.00080 0.00090 -0.00175
Mo9 0.00086 -0.00022 -0.00233
Mo10 -0.00049 -0.00003 0.00205
Mo11 0.00340 -0.00773 -0.02408
Mo12 -0.01925 -0.00647 0.10400
Hf1 0.00184 -0.00077 0.00073
Hf2 0.00090 0.00054 0.00178
Hf3 -0.00015 0.00030 -0.00128
Hf4 -0.00172 0.00031 -0.00042
Hf5 -0.00077 0.00027 0.00067
Hf6 0.00030 0.00049 -0.00452
Hf7 -0.00049 0.00049 -0.00010
Hf8 -0.00013 -0.00005 0.00102
Hf9 -0.00148 -0.00150 -0.00274
Hf10 -0.00092 0.00083 0.00228
Hf11 0.00004 0.00109 0.00215
Hf12 -0.00032 -0.00017 0.00123
Hf13 0.00204 -0.00116 -0.00028
Hf14 0.00099 -0.00010 -0.00130
Hf15 0.00116 0.00105 -0.00071
Hf16 0.00239 -0.00219 -0.00023
Hf17 -0.00008 0.00326 -0.00749
Hf18 -0.00314 0.00169 -0.00947
Hf19 0.00569 -0.00145 -0.00514
Hf20 0.00274 0.00318 -0.00291
Hf21 0.00026 -0.00178 -0.02262
Hf22 -0.00031 -0.00025 -0.00695
Hf23 0.00922 0.00724 -0.03821
Hf24 -0.00227 0.00334 0.01613

Hf1 moved by 0.01500 0.00000 0.00000; energy -448492.766348
Ga1 0.00979 -0.00108 -0.01058
Ga2 0.00929 0.00109 0.01023
Ga3 0.00049 0.00137 0.00046
Mo1 -0.00012 0.00004 0.00003
Mo2 0.00527 -0.00107 0.00206
Mo3 0.00474 0.00029 0.00030
Mo4 -0.00050 -0.00052 -0.00033
Mo5 0.00052 -0.00040 -0.00060
Mo6 0.00104 -0.00001 -0.00023
Mo7 -0.00167 -0.00115 0.00015
Mo8 0.00599 -0.00001 0.00220
Mo9 0.00075 -0.00016 -0.00026
Mo10 -0.00014 0.00020 -0.00090
Mo11 -0.00004 0.00089 -0.00105
Mo12 -0.00039 -0.00003 -0.00243
Hf1 -0.10726 -0.00089 0.00068
Hf2 0.04153 -0.00066 0.00181
Hf3 -0.00064 0.00001 -0.00125
Hf4 -0.00229 0.00023 -0.00035
Hf5 0.00128 0.00123 -0.00093
Hf6 0.03520 0.00114 -0.00317
Hf7 0.00100 0.00048 0.00022
Hf8 0.00270 -0.00005 0.00069
Hf9 -0.00152 -0.00196 -0.00268
Hf10 -0.00089 0.00087 0.00196
Hf11 0.00020 0.00123 0.00158
Hf12 0.00010 -0.00036 0.00071
Hf13 0.00208 -0.00088 -0.00028
Hf14 0.00074 0.00011 -0.00122
Hf15 0.00030 0.00129 -0.00124
Hf16 0.00254 -0.00178 -0.00070
Hf17 -0.00095 -0.00017 -0.00088
Hf18 -0.00075 0.00070 0.00101
Hf19 -0.00079 -0.00112 0.00111
Hf20 -0.00750 0.00036 -0.00032
Hf21 -0.00015 0.00042 0.00152
Hf22 -0.00033 0.00023 0.00117
Hf23 0.00047 0.00053 -0.00078
Hf24 -0.00008 -0.00039 0.00229

Hf1 moved by -0.01500 0.00000 0.00000; energy -448492.766220
Ga1 -0.00984 0.00123 0.01019
Ga2 -0.00987 -0.00156 -0.01119
Ga3 0.00038 0.00138 0.00049
Mo1 -0.00018 0.00013 0.00025
Mo2 -0.00521 0.00132 0.00063
Mo3 -0.00494 -0.00070 0.00179
Mo4 -0.00045 -0.00055 -0.00026
Mo5 0.00014 -0.00041 -0.00020
Mo6 0.00035 0.00044 -0.00039
Mo7 -0.00188 -0.00108 0.00003
Mo8 -0.00551 -0.00045 0.00246
Mo9 0.00077 -0.00017 -0.00011
Mo10 -0.00030 0.00020 -0.00084
Mo11 -0.00079 0.00087 -0.00038
Mo12 -0.00051 0.00021 0.00048
Hf1 0.10777 0.00106 0.00101
Hf2 -0.04094 -0.00127 0.00116
Hf3 0.00031 0.00065 -0.00126
Hf4 -0.00103 0.00002 -0.00038
Hf5 -0.00149 0.00001 0.00046
Hf6 -0.03483 0.00056 -0.00361
Hf7 -0.00178 0.00059 0.00030
Hf8 -0.00263 -0.00055 0.00023
Hf9 -0.00144 -0.00169 -0.00247
Hf10 -0.00108 0.00070 0.00197
Hf11 0.00020 0.00119 0.00168
Hf12 0.00004 -0.00028 0.00059
Hf13 0.00218 -0.00103 -0.00041
Hf14 0.00133 -0.00013 -0.00145
Hf15 0.00021 0.00132 -0.00112
Hf16 0.00278 -0.00174 -0.00067
Hf17 -0.00035 -0.00002 -0.00113
Hf18 -0.00081 0.00068 0.00047
Hf19 0.00357 -0.00022 0.00077
Hf20 0.00639 -0.00030 -0.00024
Hf21 -0.00084 0.00041 0.00097
Hf22 -0.00008 0.00013 0.00165
Hf23 0.00074 -0.00031 -0.00167
Hf24 -0.00036 -0.00064 0.00019

Hf1 moved by 0.00743 0.01303 0.00000; energy -448492.766302
Ga1 -0.00025 0.00276 0.00235
Ga2 0.00932 0.00370 0.01197
Ga3 0.00047 0.00144 0.00037
Mo1 -0.00013 0.00038 -0.00014
Mo2 0.00187 0.00556 0.00059
Mo3 0.00255 0.00685 -0.00017
Mo4 -0.00053 -0.00050 -0.00028
Mo5 0.00030 -0.00038 -0.00044
Mo6 0.00094 0.00006 -0.00032
Mo7 -0.00155 -0.00115 0.00040
Mo8 0.00307 0.00533 0.00698
Mo9 0.00073 -0.00019 -0.00022
Mo10 -0.00014 0.00022 -0.00085
Mo11 -0.00012 0.00099 0.00026
Mo12 -0.00079 -0.00015 -0.00154
Hf1 -0.05322 -0.11239 -0.01697
Hf2 0.01975 0.05595 -0.00086
Hf3 -0.00015 0.00030 -0.00509
Hf4 -0.00192 -0.00005 -0.00044
Hf5 0.00156 0.00794 -0.00728
Hf6 0.01837 0.02842 0.00151
Hf7 0.00001 0.00106 0.00206
Hf8 0.00132 0.00339 0.00702
Hf9 -0.00153 -0.00162 -0.00223
Hf10 -0.00106 0.00060 0.00202
Hf11 0.00024 0.00125 0.00157
Hf12 0.00005 -0.00030 0.00077
Hf13 0.00203 -0.00106 -0.00039
Hf14 0.00086 -0.00003 -0.00109
Hf15 0.00025 0.00131 -0.00113
Hf16 0.00262 -0.00175 -0.00090
Hf17 -0.00084 -0.00038 -0.00090
Hf18 -0.00073 0.00085 0.00068
Hf19 -0.00035 -0.00363 0.00092
Hf20 -0.00352 -0.00577 -0.00025
Hf21 -0.00029 0.00076 0.00122
Hf22 -0.00027 0.00021 0.00133
Hf23 0.00095 0.00006 -0.00183
Hf24 0.00012 -0.00005 0.00133

Hf1 moved by -0.00743 -0.01303 0.00000; energy -448492.766032
Ga1 -0.00004 -0.00237 -0.00221
Ga2 -0.00998 -0.00399 -0.01315
Ga3 0.00040 0.00131 0.00058
Mo1 -0.00017 -0.00021 0.00044
Mo2 -0.00192 -0.00521 0.00169
Mo3 -0.00284 -0.00710 0.00227
Mo4 -0.00042 -0.00057 -0.00030
Mo5 0.00037 -0.00043 -0.00037
Mo6 0.00045 0.00037 -0.00031
Mo7 -0.00200 -0.00110 -0.00019
Mo8 -0.00275 -0.00559 -0.00201
Mo9 0.00079 -0.00013 -0.00015
Mo10 -0.00029 0.00018 -0.00089
Mo11 -0.00073 0.00076 -0.00165
Mo12 -0.00013 0.00029 -0.00043
Hf1 0.05506 0.10956 0.01842
Hf2 -0.02112 -0.05406 0.00404
Hf3 -0.00020 0.00040 0.00263
Hf4 -0.00144 0.00034 -0.00034
Hf5 -0.00136 -0.00727 0.00702
Hf6 -0.01713 -0.02814 -0.00835
Hf7 -0.00078 -0.00005 -0.00161
Hf8 -0.00122 -0.00370 -0.00631
Hf9 -0.00144 -0.00203 -0.00291
Hf10 -0.00092 0.00098 0.00193
Hf11 0.00018 0.00117 0.00168
Hf12 0.00008 -0.00034 0.00054
Hf13 0.00223 -0.00086 -0.00032
Hf14 0.00121 0.00001 -0.00159
Hf15 0.00027 0.00130 -0.00123
Hf16 0.00270 -0.00176 -0.00049
Hf17 -0.00045 0.00017 -0.00110
Hf18 -0.00083 0.00054 0.00079
Hf19 0.00317 0.00225 0.00094
Hf20 0.00242 0.00586 -0.00033
Hf21 -0.00072 0.00007 0.00125
Hf22 -0.00015 0.00015 0.00148
Hf23 0.00024 0.00018 -0.00063
Hf24 -0.00052 -0.00096 0.00118

Hf1 moved by 0.00070 0.00045 0.01498; energy -448492.766128
Ga1 -0.01599 0.00514 0.02483
Ga2 0.01673 0.00559 0.02547
Ga3 0.00039 0.00139 0.00045
Mo1 -0.00023 0.00036 0.00074
Mo2 0.00927 -0.00432 0.02001
Mo3 -0.00906 -0.00445 0.02157
Mo4 -0.00049 -0.00051 -0.00010
Mo5 0.00169 0.00034 -0.00060
Mo6 -0.00065 0.00100 -0.00075
Mo7 -0.00160 -0.00121 0.00045
Mo8 -0.00003 0.00985 0.02735
Mo9 0.00088 -0.00024 -0.00006
Mo10 -0.00024 0.00021 -0.00079
Mo11 -0.00088 -0.00004 -0.00011
Mo12 -0.00014 0.00091 -0.00090
Hf1 -0.00482 -0.02437 -0.13389
Hf2 0.00197 0.00515 -0.00087
Hf3 -0.00042 0.00435 0.00019
Hf4 -0.00154 0.00022 -0.00064
Hf5 -0.00027 -0.00123 0.00573
Hf6 0.00234 0.00629 0.01026
Hf7 -0.00021 0.00308 0.00233
Hf8 0.00012 -0.00618 0.00591
Hf9 -0.00141 -0.00197 -0.00327
Hf10 -0.00099 0.00102 0.00234
Hf11 0.00022 0.00126 0.00167
Hf12 0.00009 -0.00026 0.00055
Hf13 0.00194 -0.00100 -0.00023
Hf14 0.00104 0.00030 -0.00119
Hf15 0.00015 0.00128 -0.00117
Hf16 0.00283 -0.00183 -0.00075
Hf17 -0.00068 -0.00018 -0.00167
Hf18 -0.00098 0.00093 0.00217
Hf19 0.00176 -0.00081 0.00099
Hf20 -0.00058 -0.00051 0.00086
Hf21 -0.00040 0.00026 -0.00044
Hf22 -0.00025 0.00012 0.00183
Hf23 0.00086 0.00029 -0.00969
Hf24 -0.00044 -0.00021 0.00138

Hf1 moved by -0.00070 -0.00045 -0.01498; energy -448492.766032
Ga1 0.01657 -0.00534 -0.02598
Ga2 -0.01803 -0.00646 -0.02738
Ga3 0.00047 0.00137 0.00049
Mo1 -0.00007 -0.00023 -0.00046
Mo2 -0.00860 0.00429 -0.01679
Mo3 0.00824 0.00374 -0.01897
Mo4 -0.00045 -0.00057 -0.00049
Mo5 -0.00104 -0.00115 -0.00021
Mo6 0.00205 -0.00056 0.00012
Mo7 -0.00194 -0.00102 -0.00027
Mo8 0.00054 -0.00932 -0.02161
Mo9 0.00063 -0.00008 -0.00030
Mo10 -0.00019 0.00018 -0.00096
Mo11 0.00001 0.00174 -0.00127
Mo12 -0.00072 -0.00068 -0.00102
Hf1 0.00558 0.02388 0.13555
Hf2 -0.00154 -0.00503 0.00438
Hf3 0.00009 -0.00360 -0.00293
Hf4 -0.00179 0.00001 -0.00016
Hf5 0.00000 0.00219 -0.00555
Hf6 -0.00189 -0.00559 -0.01797
Hf7 -0.00058 -0.00207 -0.00178
Hf8 -0.00005 0.00586 -0.00495
Hf9 -0.00157 -0.00168 -0.00186
Hf10 -0.00098 0.00055 0.00158
Hf11 0.00020 0.00115 0.00158
Hf12 0.00004 -0.00039 0.00076
Hf13 0.00232 -0.00093 -0.00044
Hf14 0.00103 -0.00034 -0.00145
Hf15 0.00035 0.00134 -0.00119
Hf16 0.00249 -0.00168 -0.00064
Hf17 -0.00063 -0.00002 -0.00035
Hf18 -0.00058 0.00045 -0.00063
Hf19 0.00103 -0.00055 0.00093
Hf20 -0.00057 0.00060 -0.00159
Hf21 -0.00060 0.00057 0.00285
Hf22 -0.00017 0.00024 0.00102
Hf23 0.00029 -0.00005 0.00680
Hf24 0.00005 -0.00080 0.00114

Hf2 moved by 0.01500 0.00000 0.00000; energy -448492.766243
Ga1 0.01019 -0.00142 0.01094
Ga2 0.00989 0.00194 -0.01202
Ga3 0.00040 0.00134 0.00044
Mo1 0.00007 0.00005 0.00021
Mo2 0.00741 -0.00325 -0.00232
Mo3 0.00673 0.00279 0.00473
Mo4 -0.00041 -0.00051 -0.00019
Mo5 0.00053 -0.00021 -0.00038
Mo6 0.00069 0.00019 -0.00046
Mo7 -0.00182 -0.00108 -0.00034
Mo8 0.00370 0.00007 0.00273
Mo9 0.00075 -0.00014 -0.00036
Mo10 -0.00021 0.00013 -0.00082
Mo11 -0.00014 0.00127 -0.00096
Mo12 0.00040 0.00047 -0.00174
Hf1 0.04153 0.00044 0.00050
Hf2 -0.10833 -0.00115 0.00250
Hf3 0.00103 0.00027 -0.00133
Hf4 -0.00205 -0.00001 -0.00050
Hf5 0.00288 -0.00012 0.00021
Hf6 0.03427 0.00084 -0.00435
Hf7 -0.00039 0.00041 0.00027
Hf8 0.00161 0.00009 0.00059
Hf9 -0.00139 -0.00192 -0.00229
Hf10 -0.00103 0.00081 0.00214
Hf11 0.00020 0.00117 0.00163
Hf12 0.00005 -0.00029 0.00062
Hf13 0.00213 -0.00103 -0.00035
Hf14 0.00091 0.00010 -0.00138
Hf15 0.00023 0.00133 -0.00104
Hf16 0.00278 -0.00180 -0.00057
Hf17 -0.00078 -0.00001 -0.00099
Hf18 -0.00083 0.00057 0.00081
Hf19 0.00227 -0.00066 0.00147
Hf20 -0.00751 -0.00007 -0.00039
Hf21 -0.00083 0.00047 0.00146
Hf22 -0.00002 0.00009 0.00147
Hf23 -0.00485 -0.00014 -0.00121
Hf24 -0.00004 -0.00102 0.00126

Hf2 moved by -0.01500 0.00000 0.00000; energy -448492.766310
Ga1 -0.01034 0.00184 -0.01135
Ga2 -0.01038 -0.00214 0.01106
Ga3 0.00047 0.00141 0.00050
Mo1 -0.00037 0.00011 0.00007
Mo2 -0.00715 0.00370 0.00503
Mo3 -0.00711 -0.00298 -0.00262
Mo4 -0.00054 -0.00057 -0.00039
Mo5 0.00014 -0.00059 -0.00043
Mo6 0.00070 0.00025 -0.00017
Mo7 -0.00173 -0.00114 0.00052
Mo8 -0.00322 -0.00027 0.00191
Mo9 0.00078 -0.00018 -0.00002
Mo10 -0.00023 0.00027 -0.00092
Mo11 -0.00069 0.00050 -0.00050
Mo12 -0.00134 -0.00033 -0.00027
Hf1 -0.04094 0.00046 0.00086
Hf2 0.10892 -0.00017 0.00084
Hf3 -0.00135 0.00036 -0.00118
Hf4 -0.00128 0.00028 -0.00018
Hf5 -0.00314 0.00030 -0.00068
Hf6 -0.03394 -0.00101 -0.00232
Hf7 -0.00040 0.00064 0.00019
Hf8 -0.00154 -0.00027 0.00022
Hf9 -0.00158 -0.00172 -0.00284
Hf10 -0.00093 0.00077 0.00178
Hf11 0.00021 0.00124 0.00163
Hf12 0.00008 -0.00036 0.00070
Hf13 0.00212 -0.00089 -0.00035
Hf14 0.00116 -0.00013 -0.00129
Hf15 0.00028 0.00128 -0.00132
Hf16 0.00254 -0.00172 -0.00081
Hf17 -0.00051 -0.00020 -0.00101
Hf18 -0.00073 0.00081 0.00067
Hf19 0.00052 -0.00071 0.00044
Hf20 0.00640 0.00017 -0.00017
Hf21 -0.00017 0.00036 0.00102
Hf22 -0.00039 0.00028 0.00134
Hf23 0.00607 0.00031 -0.00122
Hf24 -0.00037 0.00004 0.00124

Hf2 moved by 0.00743 0.01303 0.00000; energy -448492.766090
Ga1 -0.00023 0.00227 -0.00208
Ga2 0.01040 0.00396 -0.01425
Ga3 0.00042 0.00130 0.00039
Mo1 -0.00009 0.00028 0.00067
Mo2 0.00312 0.00355 0.00207
Mo3 0.00378 0.00615 0.00557
Mo4 -0.00046 -0.00047 -0.00023
Mo5 0.00034 -0.00043 -0.00052
Mo6 0.00086 0.00020 -0.00058
Mo7 -0.00175 -0.00101 -0.00015
Mo8 0.00165 0.00889 -0.00512
Mo9 0.00083 -0.00013 -0.00016
Mo10 -0.00024 0.00012 -0.00090
Mo11 -0.00059 0.00153 -0.00021
Mo12 0.00041 0.00037 -0.00178
Hf1 0.02194 0.05335 0.00343
Hf2 -0.05466 -0.10775 0.02038
Hf3 0.00027 0.00062 -0.00264
Hf4 -0.00186 -0.00014 -0.00010
Hf5 0.00085 0.00808 0.00677
Hf6 0.01737 0.02776 -0.00827
Hf7 -0.00028 0.00053 0.00349
Hf8 0.00089 0.00394 -0.00690
Hf9 -0.00151 -0.00225 -0.00278
Hf10 -0.00094 0.00097 0.00183
Hf11 0.00025 0.00120 0.00164
Hf12 0.00007 -0.00029 0.00062
Hf13 0.00205 -0.00115 -0.00027
Hf14 0.00100 0.00009 -0.00149
Hf15 0.00012 0.00132 -0.00115
Hf16 0.00270 -0.00175 -0.00049
Hf17 -0.00071 -0.00008 -0.00115
Hf18 -0.00089 0.00050 0.00092
Hf19 0.00217 -0.00027 0.00132
Hf20 -0.00418 -0.00579 -0.00060
Hf21 -0.00071 0.00005 0.00106
Hf22 -0.00011 0.00016 0.00146
Hf23 -0.00212 -0.00477 -0.00091
Hf24 -0.00018 -0.00093 0.00114

Hf2 moved by -0.00743 -0.01303 0.00000; energy -448492.766271
Ga1 0.00035 -0.00208 0.00223
Ga2 -0.01082 -0.00433 0.01301
Ga3 0.00044 0.00145 0.00055
Mo1 -0.00021 -0.00015 -0.00036
Mo2 -0.00295 -0.00324 0.00020
Mo3 -0.00395 -0.00663 -0.00348
Mo4 -0.00050 -0.00060 -0.00035
Mo5 0.00030 -0.00039 -0.00030
Mo6 0.00055 0.00024 -0.00005
Mo7 -0.00180 -0.00122 0.00035
Mo8 -0.00091 -0.00915 0.01001
Mo9 0.00069 -0.00019 -0.00020
Mo10 -0.00020 0.00028 -0.00084
Mo11 -0.00026 0.00023 -0.00120
Mo12 -0.00131 -0.00024 -0.00018
Hf1 -0.01948 -0.05634 -0.00190
Hf2 0.05389 0.10968 -0.01721
Hf3 -0.00060 0.00006 0.00012
Hf4 -0.00144 0.00036 -0.00069
Hf5 -0.00159 -0.00726 -0.00707
Hf6 -0.01781 -0.02668 0.00155
Hf7 -0.00049 0.00046 -0.00294
Hf8 -0.00083 -0.00441 0.00756
Hf9 -0.00145 -0.00141 -0.00235
Hf10 -0.00102 0.00061 0.00210
Hf11 0.00016 0.00122 0.00161
Hf12 0.00006 -0.00036 0.00069
Hf13 0.00221 -0.00076 -0.00045
Hf14 0.00106 -0.00010 -0.00118
Hf15 0.00039 0.00129 -0.00121
Hf16 0.00262 -0.00178 -0.00089
Hf17 -0.00059 -0.00012 -0.00084
Hf18 -0.00068 0.00089 0.00055
Hf19 0.00062 -0.00109 0.00060
Hf20 0.00312 0.00576 0.00001
Hf21 -0.00029 0.00076 0.00140
Hf22 -0.00030 0.00021 0.00135
Hf23 0.00324 0.00511 -0.00157
Hf24 -0.00022 -0.00009 0.00135

Hf2 moved by 0.00070 0.00045 0.01498; energy -448492.766227
Ga1 0.01673 -0.00547 0.02573
Ga2 -0.01651 -0.00649 0.02524
Ga3 0.00048 0.00136 0.00061
Mo1 -0.00017 -0.00038 0.00084
Mo2 -0.00907 0.00537 0.01854
Mo3 0.00936 0.00520 0.01896
Mo4 -0.00045 -0.00057 -0.00042
Mo5 -0.00095 -0.00088 -0.00101
Mo6 0.00196 -0.00033 -0.00049
Mo7 -0.00177 -0.00119 0.00028
Mo8 0.00054 -0.01029 0.02269
Mo9 0.00065 -0.00021 -0.00037
Mo10 -0.00016 0.00016 -0.00103
Mo11 -0.00032 0.00020 -0.00085
Mo12 0.00007 0.00018 -0.00113
Hf1 0.00265 -0.00166 -0.00152
Hf2 -0.00403 0.01698 -0.13206
Hf3 -0.00027 -0.00225 0.00107
Hf4 -0.00155 -0.00045 -0.00101
Hf5 0.00027 0.00313 0.00702
Hf6 0.00127 -0.00353 0.01207
Hf7 -0.00075 -0.00368 0.00216
Hf8 0.00018 0.00595 0.00436
Hf9 -0.00133 -0.00204 -0.00215
Hf10 -0.00089 0.00096 0.00142
Hf11 0.00020 0.00125 0.00152
Hf12 0.00007 -0.00036 0.00074
Hf13 0.00207 -0.00078 -0.00055
Hf14 0.00095 -0.00037 -0.00099
Hf15 0.00034 0.00131 -0.00093
Hf16 0.00261 -0.00178 -0.00068
Hf17 -0.00077 -0.00003 -0.00121
Hf18 -0.00049 0.00050 0.00021
Hf19 0.00190 -0.00109 -0.00105
Hf20 -0.00119 0.00028 0.00053
Hf21 -0.00076 0.00068 0.00192
Hf22 -0.00027 0.00019 0.00144
Hf23 -0.00044 0.00050 -0.00124
Hf24 -0.00020 -0.00038 0.00133

Hf2 moved by -0.00070 -0.00045 -0.01498; energy -448492.765958
Ga1 -0.01754 0.00631 -0.02698
Ga2 0.01661 0.00670 -0.02698
Ga3 0.00038 0.00140 0.00033
Mo1 -0.00013 0.00055 -0.00056
Mo2 0.00855 -0.00466 -0.01542
Mo3 -0.00899 -0.00515 -0.01641
Mo4 -0.00050 -0.00050 -0.00017
Mo5 0.00160 0.00008 0.00019
Mo6 -0.00056 0.00077 -0.00013
Mo7 -0.00179 -0.00105 -0.00009
Mo8 -0.00004 0.00925 -0.01710
Mo9 0.00087 -0.00011 0.00000
Mo10 -0.00028 0.00024 -0.00071
Mo11 -0.00054 0.00147 -0.00059
Mo12 -0.00091 0.00004 -0.00085
Hf1 -0.00187 0.00051 0.00340
Hf2 0.00442 -0.01772 0.13566
Hf3 -0.00005 0.00295 -0.00355
Hf4 -0.00180 0.00075 0.00023
Hf5 -0.00055 -0.00262 -0.00700
Hf6 -0.00084 0.00428 -0.01966
Hf7 -0.00003 0.00465 -0.00187
Hf8 -0.00010 -0.00648 -0.00347
Hf9 -0.00164 -0.00161 -0.00299
Hf10 -0.00108 0.00062 0.00251
Hf11 0.00021 0.00117 0.00172
Hf12 0.00006 -0.00029 0.00057
Hf13 0.00219 -0.00113 -0.00012
Hf14 0.00112 0.00036 -0.00165
Hf15 0.00016 0.00131 -0.00143
Hf16 0.00273 -0.00174 -0.00071
Hf17 -0.00053 -0.00018 -0.00083
Hf18 -0.00108 0.00088 0.00132
Hf19 0.00087 -0.00026 0.00292
Hf20 0.00006 -0.00022 -0.00130
Hf21 -0.00023 0.00015 0.00049
Hf22 -0.00015 0.00016 0.00140
Hf23 0.00162 -0.00025 -0.00133
Hf24 -0.00024 -0.00060 0.00115

Hf3 moved by 0.01500 0.00000 0.00000; energy -448492.766278
Ga1 0.00943 0.00120 -0.01071
Ga2 0.00945 -0.00154 0.01067
Ga3 0.00040 0.00143 0.00032
Mo1 0.00549 0.00068 -0.00024
Mo2 0.00044 0.00026 0.00149
Mo3 0.00017 -0.00008 0.00042
Mo4 -0.00043 -0.00057 -0.00035
Mo5 0.00637 -0.00188 -0.00217
Mo6 0.00754 0.00176 0.00116
Mo7 -0.00165 -0.00168 0.00008
Mo8 -0.00003 -0.00021 0.00235
Mo9 0.00067 -0.00015 -0.00012
Mo10 -0.00010 0.00013 -0.00082
Mo11 -0.00029 0.00077 -0.00065
Mo12 -0.00045 0.00012 -0.00099
Hf1 -0.00009 -0.00033 0.00067
Hf2 0.00139 -0.00004 0.00156
Hf3 -0.10660 -0.00026 -0.00027
Hf4 0.03344 0.00113 -0.00080
Hf5 0.00315 0.00034 -0.00025
Hf6 -0.00040 0.00042 -0.00383
Hf7 0.03954 -0.00113 -0.00059
Hf8 0.00014 0.00091 0.00181
Hf9 -0.00613 -0.00149 -0.00206
Hf10 0.00015 0.00032 0.00163
Hf11 0.00010 0.00132 0.00150
Hf12 0.00020 -0.00033 0.00063
Hf13 0.00237 -0.00209 -0.00088
Hf14 -0.00582 0.00012 -0.00151
Hf15 0.00022 0.00138 -0.00090
Hf16 0.00235 -0.00054 -0.00030
Hf17 -0.00065 -0.00008 -0.00100
Hf18 -0.00074 0.00071 0.00075
Hf19 0.00137 -0.00064 0.00098
Hf20 -0.00054 -0.00009 -0.00019
Hf21 -0.00055 0.00038 0.00115
Hf22 -0.00014 0.00010 0.00149
Hf23 0.00055 0.00012 -0.00120
Hf24 -0.00034 -0.00044 0.00116

Hf3 moved by -0.01500 0.00000 0.00000; energy -448492.766315
Ga1 -0.00958 -0.00103 0.01097
Ga2 -0.00994 0.00108 -0.01102
Ga3 0.00047 0.00132 0.00061
Mo1 -0.00581 -0.00064 0.00054
Mo2 -0.00032 0.00003 0.00085
Mo3 -0.00044 -0.00027 0.00130
Mo4 -0.00052 -0.00050 -0.00024
Mo5 -0.00579 0.00098 0.00105
Mo6 -0.00605 -0.00138 -0.00209
Mo7 -0.00188 -0.00056 0.00016
Mo8 0.00052 -0.00006 0.00235
Mo9 0.00085 -0.00018 -0.00024
Mo10 -0.00034 0.00027 -0.00093
Mo11 -0.00056 0.00094 -0.00079
Mo12 -0.00044 0.00008 -0.00097
Hf1 0.00085 -0.00093 0.00116
Hf2 -0.00099 0.00032 0.00187
Hf3 0.10615 0.00224 -0.00217
Hf4 -0.03675 0.00011 -0.00087
Hf5 -0.00341 0.00018 0.00047
Hf6 0.00075 0.00032 -0.00402
Hf7 -0.04025 0.00004 0.00150
Hf8 -0.00003 -0.00084 -0.00030
Hf9 0.00316 -0.00212 -0.00314
Hf10 -0.00211 0.00125 0.00222
Hf11 0.00032 0.00109 0.00175
Hf12 -0.00007 -0.00031 0.00068
Hf13 0.00188 0.00019 0.00020
Hf14 0.00787 -0.00015 -0.00121
Hf15 0.00028 0.00124 -0.00146
Hf16 0.00296 -0.00298 -0.00111
Hf17 -0.00064 -0.00012 -0.00101
Hf18 -0.00082 0.00067 0.00075
Hf19 0.00144 -0.00074 0.00092
Hf20 -0.00058 0.00017 -0.00044
Hf21 -0.00045 0.00045 0.00130
Hf22 -0.00028 0.00026 0.00134
Hf23 0.00063 0.00014 -0.00129
Hf24 -0.00008 -0.00057 0.00132

Hf3 moved by 0.00743 0.01303 0.00000; energy -448492.766226
Ga1 0.00978 0.00378 -0.01221
Ga2 -0.00090 0.00223 -0.00225
Ga3 0.00033 0.00146 0.00041
Mo1 0.00250 0.00727 -0.00484
Mo2 0.00017 0.00013 0.00120
Mo3 0.00022 -0.00016 0.00058
Mo4 -0.00045 -0.00054 -0.00028
Mo5 0.00325 0.00574 -0.00044
Mo6 0.00411 0.00804 0.00148
Mo7 -0.00149 -0.00205 -0.00106
Mo8 0.00006 0.00039 0.00272
Mo9 0.00068 -0.00017 -0.00015
Mo10 -0.00005 0.00003 -0.00077
Mo11 -0.00041 0.00097 -0.00078
Mo12 -0.00061 0.00018 -0.00094
Hf1 -0.00012 -0.00035 0.00421
Hf2 0.00074 0.00030 -0.00060
Hf3 -0.05347 -0.10843 0.01700
Hf4 0.01704 0.02760 -0.00523
Hf5 0.00186 0.00347 -0.00600
Hf6 -0.00021 -0.00002 -0.00367
Hf7 0.01798 0.05418 0.00301
Hf8 0.00094 0.00648 0.00746
Hf9 -0.00335 -0.00640 -0.00183
Hf10 -0.00007 0.00109 0.00171
Hf11 0.00020 0.00137 0.00148
Hf12 0.00022 -0.00030 0.00063
Hf13 0.00215 -0.00112 -0.00046
Hf14 -0.00255 -0.00588 -0.00167
Hf15 0.00014 0.00146 -0.00080
Hf16 0.00207 -0.00081 -0.00045
Hf17 -0.00058 -0.00015 -0.00097
Hf18 -0.00079 0.00079 0.00078
Hf19 0.00145 -0.00058 0.00066
Hf20 -0.00058 0.00012 -0.00052
Hf21 -0.00043 0.00040 0.00128
Hf22 -0.00019 0.00020 0.00147
Hf23 0.00056 -0.00007 -0.00152
Hf24 -0.00022 -0.00062 0.00137

Hf3 moved by -0.00743 -0.01303 0.00000; energy -448492.766152
Ga1 -0.00998 -0.00347 0.01264
Ga2 0.00016 -0.00249 0.00141
Ga3 0.00054 0.00130 0.00054
Mo1 -0.00301 -0.00710 0.00485
Mo2 -0.00005 0.00016 0.00116
Mo3 -0.00051 -0.00018 0.00113
Mo4 -0.00049 -0.00053 -0.00031
Mo5 -0.00268 -0.00660 -0.00031
Mo6 -0.00271 -0.00747 -0.00246
Mo7 -0.00202 -0.00018 0.00133
Mo8 0.00043 -0.00065 0.00196
Mo9 0.00084 -0.00016 -0.00021
Mo10 -0.00038 0.00037 -0.00097
Mo11 -0.00044 0.00073 -0.00064
Mo12 -0.00027 0.00001 -0.00103
Hf1 0.00091 -0.00087 -0.00249
Hf2 -0.00036 -0.00013 0.00409
Hf3 0.05417 0.10769 -0.01911
Hf4 -0.01949 -0.02778 0.00351
Hf5 -0.00209 -0.00267 0.00639
Hf6 0.00054 0.00079 -0.00411
Hf7 -0.02058 -0.05156 -0.00229
Hf8 -0.00037 -0.00692 -0.00607
Hf9 0.00035 0.00271 -0.00335
Hf10 -0.00194 0.00048 0.00215
Hf11 0.00020 0.00104 0.00176
Hf12 -0.00008 -0.00034 0.00068
Hf13 0.00215 -0.00081 -0.00025
Hf14 0.00463 0.00593 -0.00096
Hf15 0.00036 0.00115 -0.00158
Hf16 0.00324 -0.00271 -0.00093
Hf17 -0.00071 -0.00006 -0.00103
Hf18 -0.00078 0.00060 0.00072
Hf19 0.00135 -0.00078 0.00126
Hf20 -0.00054 -0.00004 -0.00012
Hf21 -0.00057 0.00043 0.00118
Hf22 -0.00023 0.00016 0.00135
Hf23 0.00061 0.00032 -0.00098
Hf24 -0.00019 -0.00039 0.00111

Hf3 moved by 0.00070 0.00045 0.01498; energy -448492.766119
Ga1 -0.01569 -0.00580 0.02573
Ga2 0.01633 -0.00587 0.02608
Ga3 -0.00003 0.00110 0.00038
Mo1 0.00052 -0.00492 0.02022
Mo2 -0.00114 -0.00047 0.00113
Mo3 0.00122 -0.00091 0.00082
Mo4 -0.00055 -0.00041 -0.00025
Mo5 -0.00557 0.00266 0.01522
Mo6 0.00649 0.00254 0.01571
Mo7 -0.00145 -0.00196 0.00022
Mo8 0.00014 -0.00070 0.00281
Mo9 0.00081 -0.00035 -0.00023
Mo10 -0.00025 0.00012 -0.00095
Mo11 -0.00053 0.00082 -0.00078
Mo12 -0.00039 0.00026 -0.00094
Hf1 0.00036 -0.00502 0.00282
Hf2 0.00017 -0.00145 0.00397
Hf3 -0.00418 0.01719 -0.12922
Hf4 -0.00113 -0.00282 0.01618
Hf5 -0.00027 0.00606 0.00436
Hf6 0.00004 -0.00033 -0.00498
Hf7 0.00178 -0.00138 -0.00207
Hf8 0.00002 0.00203 0.00508
Hf9 -0.00100 -0.00040 -0.00478
Hf10 -0.00077 0.00111 0.00125
Hf11 -0.00038 0.00159 0.00135
Hf12 0.00009 -0.00023 0.00066
Hf13 0.00153 -0.00138 -0.00026
Hf14 0.00113 -0.00112 -0.00071
Hf15 0.00042 0.00137 -0.00133
Hf16 0.00310 -0.00172 -0.00099
Hf17 -0.00069 -0.00008 -0.00114
Hf18 -0.00082 0.00078 0.00079
Hf19 0.00134 -0.00089 0.00088
Hf20 -0.00059 0.00017 0.00011
Hf21 -0.00037 0.00040 0.00112
Hf22 -0.00022 0.00017 0.00157
Hf23 0.00076 0.00021 -0.00102
Hf24 -0.00025 -0.00040 0.00117

Hf3 moved by -0.00070 -0.00045 -0.01498; energy -448492.766158
Ga1 0.01496 0.00559 -0.02477
Ga2 -0.01616 0.00500 -0.02560
Ga3 0.00090 0.00164 0.00056
Mo1 -0.00085 0.00574 -0.02072
Mo2 0.00125 0.00075 0.00121
Mo3 -0.00149 0.00055 0.00089
Mo4 -0.00040 -0.00067 -0.00035
Mo5 0.00677 -0.00380 -0.01668
Mo6 -0.00558 -0.00241 -0.01716
Mo7 -0.00206 -0.00024 0.00005
Mo8 0.00036 0.00041 0.00186
Mo9 0.00071 0.00003 -0.00015
Mo10 -0.00019 0.00028 -0.00080
Mo11 -0.00032 0.00091 -0.00067
Mo12 -0.00050 -0.00007 -0.00102
Hf1 0.00042 0.00383 -0.00079
Hf2 0.00022 0.00165 -0.00057
Hf3 0.00386 -0.01567 0.12659
Hf4 -0.00228 0.00301 -0.01707
Hf5 0.00001 -0.00526 -0.00424
Hf6 0.00030 0.00103 -0.00276
Hf7 -0.00257 0.00231 0.00241
Hf8 0.00009 -0.00215 -0.00406
Hf9 -0.00196 -0.00324 -0.00040
Hf10 -0.00122 0.00048 0.00268
Hf11 0.00080 0.00085 0.00192
Hf12 0.00004 -0.00042 0.00065
Hf13 0.00270 -0.00059 -0.00045
Hf14 0.00091 0.00111 -0.00169
Hf15 0.00006 0.00122 -0.00103
Hf16 0.00221 -0.00180 -0.00042
Hf17 -0.00060 -0.00014 -0.00086
Hf18 -0.00075 0.00061 0.00071
Hf19 0.00147 -0.00049 0.00101
Hf20 -0.00053 -0.00009 -0.00076
Hf21 -0.00062 0.00043 0.00134
Hf22 -0.00019 0.00020 0.00124
Hf23 0.00041 0.00006 -0.00147
Hf24 -0.00018 -0.00062 0.00132

Hf4 moved by 0.01500 0.00000 0.00000; energy -448492.766175
Ga1 0.00017 -0.00026 -0.00008
Ga2 -0.00006 0.00005 -0.00038
Ga3 0.00029 0.00133 0.00020
Mo1 0.03762 -0.00087 0.00013
Mo2 0.00013 0.00041 0.00113
Mo3 -0.00015 -0.00030 0.00082
Mo4 -0.00047 -0.00053 -0.00023
Mo5 0.01372 0.01458 -0.00057
Mo6 0.01286 -0.01420 0.00060
Mo7 -0.00089 -0.00019 -0.00001
Mo8 -0.00011 -0.00012 0.00237
Mo9 0.00078 -0.00012 -0.00013
Mo10 -0.00025 0.00026 -0.00091
Mo11 -0.00052 0.00081 -0.00073
Mo12 -0.00038 0.00003 -0.00093
Hf1 -0.00025 -0.00054 0.00103
Hf2 -0.00018 0.00008 0.00188
Hf3 0.03490 0.00087 -0.00187
Hf4 -0.10985 -0.00085 0.00028
Hf5 0.00269 0.00022 -0.00008
Hf6 0.00083 0.00026 -0.00373
Hf7 0.03421 0.00153 0.00174
Hf8 -0.00511 -0.00050 0.00070
Hf9 -0.00753 -0.00185 -0.00224
Hf10 -0.00772 0.00021 0.00136
Hf11 0.00019 0.00105 0.00139
Hf12 0.00001 -0.00023 0.00058
Hf13 0.00145 -0.00020 -0.00101
Hf14 -0.00880 0.00009 -0.00233
Hf15 0.00021 0.00132 -0.00104
Hf16 0.00291 -0.00251 -0.00099
Hf17 -0.00071 -0.00010 -0.00098
Hf18 -0.00075 0.00066 0.00083
Hf19 0.00137 -0.00068 0.00094
Hf20 -0.00036 0.00000 -0.00031
Hf21 -0.00051 0.00043 0.00127
Hf22 -0.00021 0.00019 0.00135
Hf23 0.00059 0.00018 -0.00129
Hf24 -0.00012 -0.00049 0.00121

Hf4 moved by -0.01500 0.00000 0.00000; energy -448492.766392
Ga1 -0.00027 0.00057 -0.00001
Ga2 -0.00050 -0.00039 -0.00031
Ga3 0.00057 0.00143 0.00073
Mo1 -0.03799 0.00102 -0.00036
Mo2 0.00000 -0.00012 0.00121
Mo3 -0.00013 -0.00005 0.00091
Mo4 -0.00048 -0.00054 -0.00036
Mo5 -0.01307 -0.01542 -0.00045
Mo6 -0.01149 0.01469 -0.00145
Mo7 -0.00263 -0.00210 0.00013
Mo8 0.00060 -0.00015 0.00235
Mo9 0.00074 -0.00021 -0.00024
Mo10 -0.00019 0.00013 -0.00084
Mo11 -0.00032 0.00091 -0.00072
Mo12 -0.00051 0.00016 -0.00104
Hf1 0.00101 -0.00071 0.00074
Hf2 0.00059 0.00013 0.00159
Hf3 -0.03529 -0.00113 0.00032
Hf4 0.10690 0.00111 -0.00161
Hf5 -0.00293 0.00048 0.00046
Hf6 -0.00048 0.00048 -0.00407
Hf7 -0.03500 0.00044 -0.00028
Hf8 0.00518 0.00008 -0.00077
Hf9 0.00455 -0.00177 -0.00304
Hf10 0.00573 0.00136 0.00245
Hf11 0.00020 0.00137 0.00187
Hf12 0.00012 -0.00042 0.00073
Hf13 0.00281 -0.00171 0.00029
Hf14 0.01068 -0.00012 0.00042
Hf15 0.00029 0.00133 -0.00132
Hf16 0.00241 -0.00100 -0.00038
Hf17 -0.00058 -0.00010 -0.00103
Hf18 -0.00081 0.00072 0.00068
Hf19 0.00143 -0.00069 0.00097
Hf20 -0.00076 0.00007 -0.00032
Hf21 -0.00049 0.00041 0.00119
Hf22 -0.00021 0.00018 0.00146
Hf23 0.00058 0.00008 -0.00120
Hf24 -0.00030 -0.00051 0.00127

Hf4 moved by 0.00743 0.01303 0.00000; energy -448492.766260
Ga1 -0.00100 -0.00050 0.00021
Ga2 0.00099 -0.00089 -0.00039
Ga3 0.00029 0.00148 0.00045
Mo1 0.01951 0.00156 0.00007
Mo2 -0.00004 0.00024 0.00116
Mo3 0.00001 -0.00037 0.00090
Mo4 -0.00057 -0.00056 -0.00034
Mo5 0.02045 0.03241 -0.00084
Mo6 -0.00759 0.01877 0.00013
Mo7 -0.00178 0.00067 0.00038
Mo8 0.00012 0.00035 0.00235
Mo9 0.00076 -0.00012 -0.00017
Mo10 -0.00027 0.00037 -0.00078
Mo11 -0.00042 0.00069 -0.00079
Mo12 -0.00038 0.00011 -0.00110
Hf1 0.00016 -0.00083 0.00104
Hf2 -0.00011 -0.00009 0.00128
Hf3 0.01725 0.02849 -0.00479
Hf4 -0.05614 -0.08444 0.00026
Hf5 0.00133 0.00205 0.00025
Hf6 0.00043 -0.00058 -0.00372
Hf7 0.01767 0.02789 0.00437
Hf8 -0.00249 -0.00510 0.00030
Hf9 -0.00470 -0.00736 -0.00230
Hf10 -0.00455 -0.00518 0.00087
Hf11 0.00016 0.00101 0.00158
Hf12 0.00016 -0.00030 0.00075
Hf13 0.00226 -0.00137 -0.00051
Hf14 -0.00410 -0.00753 -0.00125
Hf15 0.00024 0.00134 -0.00108
Hf16 0.00314 -0.00239 -0.00145
Hf17 -0.00065 -0.00011 -0.00100
Hf18 -0.00073 0.00062 0.00079
Hf19 0.00142 -0.00068 0.00118
Hf20 -0.00049 -0.00003 -0.00039
Hf21 -0.00053 0.00045 0.00133
Hf22 -0.00020 0.00021 0.00131
Hf23 0.00058 0.00015 -0.00124
Hf24 -0.00019 -0.00044 0.00119

Hf4 moved by -0.00743 -0.01303 0.00000; energy -448492.766433
Ga1 0.00090 0.00080 -0.00025
Ga2 -0.00155 0.00056 -0.00022
Ga3 0.00058 0.00129 0.00048
Mo1 -0.01984 -0.00139 -0.00008
Mo2 0.00017 0.00005 0.00120
Mo3 -0.00028 0.00003 0.00083
Mo4 -0.00037 -0.00051 -0.00024
Mo5 -0.01983 -0.03329 -0.00037
Mo6 0.00900 -0.01832 -0.00098
Mo7 -0.00178 -0.00297 -0.00023
Mo8 0.00036 -0.00062 0.00236
Mo9 0.00077 -0.00021 -0.00020
Mo10 -0.00018 0.00002 -0.00096
Mo11 -0.00042 0.00101 -0.00065
Mo12 -0.00051 0.00008 -0.00086
Hf1 0.00060 -0.00042 0.00070
Hf2 0.00053 0.00029 0.00217
Hf3 -0.01843 -0.02737 0.00307
Hf4 0.05299 0.08481 -0.00137
Hf5 -0.00158 -0.00136 0.00007
Hf6 -0.00009 0.00132 -0.00406
Hf7 -0.01761 -0.02731 -0.00308
Hf8 0.00252 0.00467 -0.00030
Hf9 0.00167 0.00379 -0.00296
Hf10 0.00264 0.00667 0.00296
Hf11 0.00024 0.00139 0.00168
Hf12 -0.00003 -0.00035 0.00056
Hf13 0.00202 -0.00053 -0.00028
Hf14 0.00607 0.00749 -0.00065
Hf15 0.00027 0.00130 -0.00127
Hf16 0.00217 -0.00110 0.00006
Hf17 -0.00064 -0.00009 -0.00100
Hf18 -0.00084 0.00076 0.00071
Hf19 0.00138 -0.00069 0.00074
Hf20 -0.00062 0.00011 -0.00026
Hf21 -0.00046 0.00038 0.00113
Hf22 -0.00021 0.00015 0.00151
Hf23 0.00059 0.00011 -0.00125
Hf24 -0.00023 -0.00056 0.00129

Hf4 moved by 0.00070 0.00045 0.01498; energy -448492.765548
Ga1 -0.00024 0.00029 0.00251
Ga2 -0.00012 0.00014 0.00248
Ga3 0.00042 0.00132 -0.00039
Mo1 0.00230 0.00005 0.02743
Mo2 0.00002 0.00014 0.00141
Mo3 -0.00006 -0.00010 0.00094
Mo4 -0.00045 -0.00045 -0.00011
Mo5 0.00092 0.00175 0.02712
Mo6 0.00120 -0.00039 0.02745
Mo7 -0.00283 -0.00201 -0.00188
Mo8 0.00024 -0.00034 0.00358
Mo9 0.00079 -0.00021 -0.00029
Mo10 -0.00024 0.00015 -0.00072
Mo11 -0.00048 0.00083 -0.00054
Mo12 -0.00037 0.00014 -0.00095
Hf1 0.00037 -0.00066 0.00061
Hf2 0.00003 0.00050 0.00104
Hf3 0.00155 -0.00369 0.01550
Hf4 -0.00580 -0.00241 -0.23640
Hf5 -0.00003 -0.00012 -0.00013
Hf6 0.00017 0.00042 -0.00183
Hf7 0.00121 0.00593 0.01787
Hf8 0.00047 -0.00092 0.05565
Hf9 -0.00106 -0.00088 -0.00062
Hf10 -0.00024 0.00018 0.00324
Hf11 0.00010 0.00116 0.00196
Hf12 -0.00014 -0.00033 0.00056
Hf13 0.00231 -0.00074 -0.00051
Hf14 -0.00190 0.00029 0.05585
Hf15 0.00054 0.00180 -0.00103
Hf16 0.00224 -0.00197 -0.00158
Hf17 -0.00071 -0.00022 -0.00116
Hf18 -0.00069 0.00078 0.00081
Hf19 0.00147 -0.00076 0.00080
Hf20 -0.00058 0.00010 -0.00076
Hf21 -0.00051 0.00037 0.00114
Hf22 -0.00018 0.00017 0.00131
Hf23 0.00063 0.00003 -0.00149
Hf24 -0.00033 -0.00037 0.00112

Hf4 moved by -0.00070 -0.00045 -0.01498; energy -448492.765096
Ga1 0.00015 0.00002 -0.00269
Ga2 -0.00043 -0.00046 -0.00324
Ga3 0.00046 0.00142 0.00136
Mo1 -0.00271 0.00014 -0.02742
Mo2 0.00010 0.00015 0.00093
Mo3 -0.00021 -0.00024 0.00078
Mo4 -0.00050 -0.00062 -0.00048
Mo5 -0.00028 -0.00271 -0.02822
Mo6 0.00023 0.00086 -0.02843
Mo7 -0.00067 -0.00019 0.00220
Mo8 0.00025 0.00006 0.00118
Mo9 0.00074 -0.00011 -0.00008
Mo10 -0.00020 0.00024 -0.00103
Mo11 -0.00036 0.00089 -0.00089
Mo12 -0.00051 0.00005 -0.00100
Hf1 0.00039 -0.00053 0.00106
Hf2 0.00039 -0.00033 0.00232
Hf3 -0.00182 0.00440 -0.01770
Hf4 0.00236 0.00268 0.23585
Hf5 -0.00022 0.00080 0.00033
Hf6 0.00018 0.00032 -0.00592
Hf7 -0.00189 -0.00486 -0.01713
Hf8 -0.00045 0.00050 -0.05263
Hf9 -0.00194 -0.00277 -0.00449
Hf10 -0.00185 0.00139 0.00073
Hf11 0.00033 0.00125 0.00133
Hf12 0.00026 -0.00032 0.00073
Hf13 0.00193 -0.00121 -0.00033
Hf14 0.00418 -0.00029 -0.06027
Hf15 -0.00006 0.00080 -0.00136
Hf16 0.00310 -0.00153 0.00024
Hf17 -0.00059 0.00002 -0.00085
Hf18 -0.00088 0.00061 0.00068
Hf19 0.00133 -0.00062 0.00111
Hf20 -0.00054 -0.00003 0.00013
Hf21 -0.00049 0.00046 0.00132
Hf22 -0.00023 0.00019 0.00151
Hf23 0.00055 0.00023 -0.00098
Hf24 -0.00009 -0.00064 0.00136

Hf5 moved by 0.01500 0.00000 0.00000; energy -448492.766407
Ga1 0.02521 0.03520 -0.00001
Ga2 0.02526 -0.03371 -0.00060
Ga3 0.00036 0.00136 0.00047
Mo1 0.00208 0.00006 0.00031
Mo2 0.00236 0.00003 0.00148
Mo3 0.00227 0.00010 0.00059
Mo4 -0.00054 -0.00054 -0.00030
Mo5 -0.00001 -0.00095 -0.00049
Mo6 0.00029 0.00068 -0.00035
Mo7 -0.00168 -0.00098 0.00018
Mo8 -0.00091 -0.00035 0.00219
Mo9 0.00074 -0.00024 -0.00011
Mo10 -0.00021 0.00024 -0.00099
Mo11 -0.00080 0.00095 -0.00075
Mo12 -0.00049 -0.00005 -0.00033
Hf1 0.00174 -0.00001 0.00061
Hf2 0.00322 0.00007 0.00197
Hf3 0.00311 0.00071 -0.00152
Hf4 0.00116 0.00022 -0.00028
Hf5 -0.08736 -0.00139 0.00069
Hf6 -0.00629 0.00008 -0.00419
Hf7 0.00232 0.00040 0.00062
Hf8 0.02501 -0.00053 0.00010
Hf9 -0.00158 -0.00147 -0.00274
Hf10 -0.00082 0.00041 0.00200
Hf11 0.00012 0.00111 0.00173
Hf12 0.00005 -0.00026 0.00057
Hf13 0.00193 -0.00093 -0.00060
Hf14 0.00106 -0.00004 -0.00119
Hf15 0.00019 0.00138 -0.00121
Hf16 0.00285 -0.00185 -0.00067
Hf17 -0.00058 -0.00016 -0.00101
Hf18 -0.00077 0.00077 0.00061
Hf19 0.00101 -0.00045 0.00084
Hf20 -0.00023 0.00001 -0.00018
Hf21 -0.00038 0.00035 0.00111
Hf22 -0.00025 0.00019 0.00149
Hf23 0.00071 -0.00001 -0.00099
Hf24 -0.00013 -0.00037 0.00096

Hf5 moved by -0.01500 0.00000 0.00000; energy -448492.766448
Ga1 -0.02530 -0.03493 -0.00034
Ga2 -0.02580 0.03336 -0.00033
Ga3 0.00051 0.00139 0.00046
Mo1 -0.00238 0.00009 -0.00002
Mo2 -0.00226 0.00029 0.00096
Mo3 -0.00252 -0.00043 0.00126
Mo4 -0.00041 -0.00054 -0.00029
Mo5 0.00066 0.00013 -0.00023
Mo6 0.00112 -0.00025 -0.00019
Mo7 -0.00187 -0.00126 0.00004
Mo8 0.00139 0.00007 0.00254
Mo9 0.00078 -0.00008 -0.00026
Mo10 -0.00023 0.00016 -0.00075
Mo11 -0.00003 0.00079 -0.00065
Mo12 -0.00040 0.00022 -0.00165
Hf1 -0.00101 -0.00179 0.00107
Hf2 -0.00280 0.00069 0.00142
Hf3 -0.00346 -0.00009 -0.00090
Hf4 -0.00447 0.00008 -0.00020
Hf5 0.08711 0.00214 0.00040
Hf6 0.00665 0.00062 -0.00418
Hf7 -0.00311 0.00067 -0.00004
Hf8 -0.02492 0.00017 0.00035
Hf9 -0.00139 -0.00216 -0.00238
Hf10 -0.00115 0.00116 0.00193
Hf11 0.00029 0.00130 0.00154
Hf12 0.00008 -0.00039 0.00073
Hf13 0.00234 -0.00098 -0.00012
Hf14 0.00100 0.00003 -0.00142
Hf15 0.00032 0.00123 -0.00116
Hf16 0.00246 -0.00166 -0.00072
Hf17 -0.00072 -0.00004 -0.00101
Hf18 -0.00080 0.00062 0.00091
Hf19 0.00179 -0.00089 0.00101
Hf20 -0.00090 0.00006 -0.00042
Hf21 -0.00060 0.00046 0.00138
Hf22 -0.00016 0.00018 0.00132
Hf23 0.00047 0.00024 -0.00155
Hf24 -0.00030 -0.00064 0.00152

Hf5 moved by 0.00743 0.01303 0.00000; energy -448492.766043
Ga1 0.05028 0.07744 -0.00103
Ga2 -0.02423 0.03987 -0.00097
Ga3 0.00035 0.00140 0.00055
Mo1 0.00089 -0.00056 0.00018
Mo2 -0.00002 0.00026 0.00098
Mo3 0.00250 -0.00027 0.00055
Mo4 -0.00054 -0.00056 -0.00031
Mo5 0.00092 -0.00094 -0.00026
Mo6 -0.00038 0.00037 -0.00043
Mo7 -0.00163 -0.00102 0.00005
Mo8 -0.00023 0.00247 0.00246
Mo9 0.00066 -0.00018 -0.00022
Mo10 -0.00012 0.00017 -0.00096
Mo11 -0.00056 0.00086 -0.00113
Mo12 -0.00018 0.00007 -0.00059
Hf1 0.00136 0.00705 -0.00090
Hf2 0.00175 0.00773 0.00424
Hf3 0.00161 0.00346 0.00341
Hf4 -0.00038 0.00196 -0.00065
Hf5 -0.04492 -0.13234 0.00089
Hf6 -0.00330 -0.00664 -0.00388
Hf7 0.00113 0.00380 -0.00417
Hf8 0.01264 -0.00271 0.00095
Hf9 -0.00167 -0.00183 -0.00300
Hf10 -0.00106 0.00084 0.00248
Hf11 0.00004 0.00115 0.00160
Hf12 0.00009 -0.00028 0.00054
Hf13 0.00209 -0.00101 -0.00049
Hf14 0.00104 -0.00025 -0.00118
Hf15 0.00028 0.00128 -0.00120
Hf16 0.00285 -0.00184 -0.00062
Hf17 -0.00063 -0.00010 -0.00094
Hf18 -0.00065 0.00059 0.00073
Hf19 0.00130 -0.00078 0.00073
Hf20 -0.00046 -0.00003 -0.00020
Hf21 -0.00051 0.00070 0.00138
Hf22 -0.00022 0.00016 0.00147
Hf23 0.00023 0.00017 -0.00140
Hf24 -0.00033 -0.00047 0.00135

Hf5 moved by -0.00743 -0.01303 0.00000; energy -448492.766092
Ga1 -0.05038 -0.07717 -0.00078
Ga2 0.02367 -0.04020 -0.00030
Ga3 0.00052 0.00135 0.00041
Mo1 -0.00119 0.00071 0.00007
Mo2 0.00011 0.00004 0.00141
Mo3 -0.00274 -0.00004 0.00131
Mo4 -0.00040 -0.00051 -0.00027
Mo5 -0.00026 0.00013 -0.00050
Mo6 0.00177 0.00006 -0.00020
Mo7 -0.00191 -0.00118 0.00018
Mo8 0.00075 -0.00275 0.00214
Mo9 0.00086 -0.00014 -0.00014
Mo10 -0.00032 0.00022 -0.00078
Mo11 -0.00030 0.00085 -0.00024
Mo12 -0.00068 0.00016 -0.00135
Hf1 -0.00107 -0.00844 0.00279
Hf2 -0.00087 -0.00752 -0.00058
Hf3 -0.00178 -0.00299 -0.00594
Hf4 -0.00294 -0.00165 0.00029
Hf5 0.04469 0.13323 0.00175
Hf6 0.00365 0.00732 -0.00423
Hf7 -0.00209 -0.00258 0.00448
Hf8 -0.01255 0.00229 -0.00049
Hf9 -0.00130 -0.00186 -0.00213
Hf10 -0.00093 0.00075 0.00145
Hf11 0.00036 0.00127 0.00164
Hf12 0.00004 -0.00037 0.00077
Hf13 0.00217 -0.00088 -0.00021
Hf14 0.00101 0.00021 -0.00144
Hf15 0.00024 0.00134 -0.00118
Hf16 0.00247 -0.00171 -0.00075
Hf17 -0.00067 -0.00011 -0.00108
Hf18 -0.00092 0.00080 0.00077
Hf19 0.00151 -0.00055 0.00115
Hf20 -0.00066 0.00009 -0.00044
Hf21 -0.00049 0.00013 0.00109
Hf22 -0.00019 0.00020 0.00134
Hf23 0.00093 0.00004 -0.00114
Hf24 -0.00011 -0.00056 0.00110

Hf5 moved by 0.00070 0.00045 0.01498; energy -448492.766529
Ga1 0.00249 0.00447 0.00632
Ga2 -0.00029 0.00079 0.00610
Ga3 0.00050 0.00131 0.00063
Mo1 0.00003 0.00035 -0.00466
Mo2 0.00041 -0.00035 0.00643
Mo3 -0.00014 -0.00027 0.00565
Mo4 -0.00050 -0.00061 -0.00015
Mo5 0.00049 -0.00060 -0.00038
Mo6 0.00042 -0.00002 -0.00060
Mo7 -0.00132 -0.00041 0.00051
Mo8 -0.00040 -0.00003 0.00546
Mo9 0.00065 -0.00013 -0.00011
Mo10 -0.00018 0.00030 -0.00056
Mo11 -0.00007 0.00057 -0.00135
Mo12 0.00010 -0.00023 -0.00154
Hf1 -0.00022 -0.00821 0.00693
Hf2 0.00084 0.00810 0.00877
Hf3 -0.00038 -0.00646 0.00336
Hf4 -0.00181 0.00046 -0.00074
Hf5 -0.00406 -0.00477 -0.12262
Hf6 0.00049 0.00010 0.04776
Hf7 -0.00022 0.00768 0.00350
Hf8 0.00170 -0.00071 0.03076
Hf9 -0.00192 -0.00242 -0.00283
Hf10 -0.00119 0.00117 0.00204
Hf11 0.00023 0.00092 0.00141
Hf12 0.00003 -0.00022 0.00057
Hf13 0.00217 -0.00096 -0.00058
Hf14 0.00106 -0.00008 -0.00133
Hf15 0.00041 0.00123 -0.00157
Hf16 0.00273 -0.00194 -0.00024
Hf17 -0.00058 -0.00010 -0.00079
Hf18 -0.00079 0.00057 0.00079
Hf19 0.00109 -0.00061 0.00158
Hf20 -0.00094 0.00013 -0.00125
Hf21 -0.00062 0.00037 0.00172
Hf22 -0.00016 0.00011 0.00123
Hf23 0.00092 0.00067 -0.00104
Hf24 -0.00098 -0.00017 0.00082

Hf5 moved by -0.00070 -0.00045 -0.01498; energy -448492.765827
Ga1 -0.00269 -0.00437 -0.00602
Ga2 -0.00024 -0.00111 -0.00639
Ga3 0.00037 0.00143 0.00032
Mo1 -0.00034 -0.00018 0.00492
Mo2 -0.00032 0.00067 -0.00400
Mo3 -0.00008 -0.00006 -0.00386
Mo4 -0.00045 -0.00046 -0.00042
Mo5 0.00018 -0.00021 -0.00038
Mo6 0.00095 0.00046 -0.00003
Mo7 -0.00222 -0.00180 -0.00027
Mo8 0.00089 -0.00022 -0.00077
Mo9 0.00086 -0.00019 -0.00026
Mo10 -0.00026 0.00010 -0.00118
Mo11 -0.00078 0.00116 -0.00008
Mo12 -0.00099 0.00041 -0.00044
Hf1 0.00100 0.00687 -0.00474
Hf2 -0.00033 -0.00781 -0.00493
Hf3 0.00004 0.00712 -0.00599
Hf4 -0.00152 -0.00018 -0.00025
Hf5 0.00386 0.00572 0.11971
Hf6 -0.00016 0.00058 -0.05363
Hf7 -0.00052 -0.00664 -0.00319
Hf8 -0.00173 0.00029 -0.02963
Hf9 -0.00106 -0.00123 -0.00232
Hf10 -0.00077 0.00039 0.00187
Hf11 0.00018 0.00149 0.00184
Hf12 0.00010 -0.00042 0.00073
Hf13 0.00207 -0.00095 -0.00013
Hf14 0.00100 0.00005 -0.00132
Hf15 0.00011 0.00139 -0.00079
Hf16 0.00261 -0.00159 -0.00116
Hf17 -0.00073 -0.00010 -0.00122
Hf18 -0.00077 0.00082 0.00073
Hf19 0.00169 -0.00074 0.00032
Hf20 -0.00019 -0.00007 0.00049
Hf21 -0.00036 0.00045 0.00076
Hf22 -0.00025 0.00024 0.00159
Hf23 0.00027 -0.00046 -0.00151
Hf24 0.00056 -0.00082 0.00165

Hf6 moved by 0.01500 0.00000 0.00000; energy -448492.766247
Ga1 -0.00028 0.00078 -0.00051
Ga2 -0.00024 -0.00085 0.00011
Ga3 0.00041 0.00137 0.00040
Mo1 -0.00061 0.00012 0.00015
Mo2 0.01187 0.01666 0.00092
Mo3 0.01191 -0.01638 0.00119
Mo4 -0.00036 -0.00053 -0.00022
Mo5 0.00045 -0.00024 -0.00054
Mo6 0.00075 0.00010 -0.00016
Mo7 -0.00190 -0.00102 0.00002
Mo8 0.03844 -0.00017 0.00257
Mo9 0.00080 -0.00006 -0.00033
Mo10 -0.00030 0.00013 -0.00077
Mo11 -0.00060 0.00076 -0.00084
Mo12 -0.00088 0.00004 -0.00112
Hf1 0.03539 -0.00065 0.00089
Hf2 0.03432 0.00133 0.00067
Hf3 -0.00074 0.00024 -0.00136
Hf4 -0.00102 0.00006 -0.00043
Hf5 -0.00658 0.00005 0.00124
Hf6 -0.11516 -0.00083 -0.00417
Hf7 -0.00109 0.00064 0.00025
Hf8 0.00328 -0.00032 0.00047
Hf9 -0.00137 -0.00193 -0.00255
Hf10 -0.00105 0.00077 0.00193
Hf11 0.00022 0.00120 0.00163
Hf12 0.00009 -0.00039 0.00064
Hf13 0.00214 -0.00100 -0.00026
Hf14 0.00126 0.00006 -0.00131
Hf15 0.00017 0.00133 -0.00122
Hf16 0.00270 -0.00180 -0.00063
Hf17 -0.00081 -0.00005 -0.00122
Hf18 -0.00048 0.00062 0.00082
Hf19 -0.00224 -0.00053 0.00075
Hf20 -0.00096 -0.00001 0.00057
Hf21 -0.00029 0.00039 0.00128
Hf22 -0.00015 0.00023 0.00137
Hf23 -0.00706 0.00017 -0.00185
Hf24 -0.00004 -0.00029 0.00159

Hf6 moved by -0.01500 0.00000 0.00000; energy -448492.766217
Ga1 0.00020 -0.00049 0.00051
Ga2 -0.00032 0.00053 -0.00070
Ga3 0.00045 0.00138 0.00054
Mo1 0.00031 0.00004 0.00011
Mo2 -0.01174 -0.01637 0.00162
Mo3 -0.01222 0.01608 0.00071
Mo4 -0.00059 -0.00054 -0.00036
Mo5 0.00022 -0.00056 -0.00029
Mo6 0.00064 0.00034 -0.00049
Mo7 -0.00164 -0.00121 0.00017
Mo8 -0.03795 -0.00011 0.00275
Mo9 0.00073 -0.00026 -0.00003
Mo10 -0.00014 0.00026 -0.00097
Mo11 -0.00024 0.00095 -0.00067
Mo12 -0.00003 0.00014 -0.00091
Hf1 -0.03464 -0.00156 -0.00005
Hf2 -0.03390 -0.00025 0.00179
Hf3 0.00041 0.00044 -0.00116
Hf4 -0.00232 0.00020 -0.00037
Hf5 0.00634 0.00068 -0.00007
Hf6 0.11552 0.00154 -0.00342
Hf7 0.00032 0.00038 0.00021
Hf8 -0.00320 -0.00009 0.00033
Hf9 -0.00159 -0.00171 -0.00260
Hf10 -0.00092 0.00079 0.00200
Hf11 0.00019 0.00122 0.00163
Hf12 0.00004 -0.00026 0.00067
Hf13 0.00212 -0.00092 -0.00043
Hf14 0.00081 -0.00008 -0.00137
Hf15 0.00034 0.00129 -0.00115
Hf16 0.00263 -0.00172 -0.00076
Hf17 -0.00049 -0.00013 -0.00079
Hf18 -0.00107 0.00076 0.00067
Hf19 0.00503 -0.00088 0.00131
Hf20 -0.00017 0.00007 -0.00150
Hf21 -0.00072 0.00044 0.00118
Hf22 -0.00026 0.00012 0.00146
Hf23 0.00824 0.00021 -0.00048
Hf24 -0.00038 -0.00073 0.00088

Hf6 moved by 0.00743 0.01303 0.00000; energy -448492.766295
Ga1 0.00073 -0.00025 -0.00017
Ga2 -0.00118 -0.00127 0.00014
Ga3 0.00042 0.00139 0.00052
Mo1 -0.00032 0.00054 0.00017
Mo2 0.02202 0.03555 0.00138
Mo3 -0.00968 0.01811 0.00116
Mo4 -0.00044 -0.00058 -0.00044
Mo5 0.00023 -0.00030 -0.00068
Mo6 0.00095 0.00006 -0.00029
Mo7 -0.00200 -0.00113 0.00004
Mo8 0.01874 -0.00062 0.00223
Mo9 0.00084 -0.00007 -0.00018
Mo10 -0.00035 0.00024 -0.00077
Mo11 -0.00065 0.00081 -0.00023
Mo12 -0.00050 -0.00042 -0.00115
Hf1 0.01758 0.02794 0.00504
Hf2 0.01829 0.02706 -0.00322
Hf3 -0.00042 -0.00014 -0.00188
Hf4 -0.00144 -0.00080 -0.00034
Hf5 -0.00355 -0.00664 0.00090
Hf6 -0.05803 -0.09166 -0.00425
Hf7 -0.00090 0.00042 0.00055
Hf8 0.00165 0.00152 0.00056
Hf9 -0.00136 -0.00188 -0.00276
Hf10 -0.00107 0.00083 0.00217
Hf11 0.00015 0.00125 0.00158
Hf12 0.00003 -0.00044 0.00069
Hf13 0.00218 -0.00079 -0.00032
Hf14 0.00119 0.00001 -0.00132
Hf15 0.00032 0.00124 -0.00119
Hf16 0.00275 -0.00185 -0.00066
Hf17 -0.00079 -0.00024 -0.00090
Hf18 -0.00067 0.00089 0.00080
Hf19 -0.00052 -0.00342 0.00079
Hf20 -0.00074 0.00061 0.00005
Hf21 -0.00027 0.00077 0.00110
Hf22 -0.00018 0.00031 0.00135
Hf23 -0.00301 -0.00680 -0.00161
Hf24 -0.00003 -0.00029 0.00116

Hf6 moved by -0.00743 -0.01303 0.00000; energy -448492.766268
Ga1 -0.00083 0.00055 0.00006
Ga2 0.00063 0.00095 -0.00080
Ga3 0.00045 0.00136 0.00042
Mo1 0.00002 -0.00039 0.00010
Mo2 -0.02189 -0.03521 0.00152
Mo3 0.00940 -0.01843 0.00075
Mo4 -0.00051 -0.00049 -0.00015
Mo5 0.00043 -0.00050 -0.00014
Mo6 0.00045 0.00038 -0.00035
Mo7 -0.00154 -0.00111 0.00016
Mo8 -0.01825 0.00031 0.00272
Mo9 0.00068 -0.00026 -0.00018
Mo10 -0.00009 0.00015 -0.00096
Mo11 -0.00017 0.00092 -0.00124
Mo12 -0.00041 0.00057 -0.00087
Hf1 -0.01763 -0.02878 -0.00403
Hf2 -0.01712 -0.02724 0.00583
Hf3 0.00007 0.00082 -0.00061
Hf4 -0.00189 0.00107 -0.00045
Hf5 0.00332 0.00735 0.00022
Hf6 0.05836 0.09236 -0.00362
Hf7 0.00014 0.00062 -0.00007
Hf8 -0.00158 -0.00194 0.00031
Hf9 -0.00160 -0.00177 -0.00238
Hf10 -0.00090 0.00074 0.00177
Hf11 0.00026 0.00116 0.00168
Hf12 0.00010 -0.00020 0.00062
Hf13 0.00208 -0.00113 -0.00038
Hf14 0.00087 -0.00004 -0.00134
Hf15 0.00020 0.00137 -0.00117
Hf16 0.00257 -0.00167 -0.00073
Hf17 -0.00049 0.00003 -0.00112
Hf18 -0.00089 0.00049 0.00070
Hf19 0.00324 0.00210 0.00126
Hf20 -0.00039 -0.00054 -0.00097
Hf21 -0.00075 0.00007 0.00136
Hf22 -0.00023 0.00005 0.00149
Hf23 0.00432 0.00698 -0.00073
Hf24 -0.00041 -0.00070 0.00132

Hf6 moved by 0.00070 0.00045 0.01498; energy -448492.765021
Ga1 0.00033 -0.00002 0.00254
Ga2 -0.00064 -0.00060 0.00191
Ga3 0.00042 0.00138 0.00042
Mo1 -0.00017 -0.00007 0.00171
Mo2 0.00318 0.00088 0.03031
Mo3 -0.00141 -0.00029 0.02983
Mo4 -0.00048 -0.00053 -0.00039
Mo5 0.00016 -0.00050 -0.00023
Mo6 0.00087 0.00032 -0.00020
Mo7 -0.00204 -0.00130 -0.00004
Mo8 0.00182 0.00150 0.03320
Mo9 0.00077 -0.00018 -0.00041
Mo10 -0.00025 0.00017 -0.00107
Mo11 -0.00049 0.00203 -0.00016
Mo12 -0.00121 -0.00052 -0.00031
Hf1 0.00219 0.00593 0.01487
Hf2 0.00078 -0.00407 0.01745
Hf3 -0.00010 0.00055 -0.00236
Hf4 -0.00147 0.00020 0.00165
Hf5 -0.00044 0.00035 0.04968
Hf6 -0.00558 -0.00302 -0.21885
Hf7 -0.00048 0.00054 0.00009
Hf8 0.00005 -0.00011 -0.00031
Hf9 -0.00154 -0.00164 -0.00261
Hf10 -0.00082 0.00054 0.00160
Hf11 0.00023 0.00129 0.00158
Hf12 0.00011 -0.00036 0.00078
Hf13 0.00215 -0.00094 -0.00029
Hf14 0.00111 0.00016 -0.00171
Hf15 0.00018 0.00137 -0.00109
Hf16 0.00265 -0.00172 -0.00083
Hf17 -0.00079 -0.00013 -0.00059
Hf18 -0.00083 0.00073 -0.00052
Hf19 0.00097 -0.00088 -0.00005
Hf20 0.00085 -0.00064 0.03967
Hf21 -0.00042 0.00055 0.00073
Hf22 -0.00024 0.00025 0.00141
Hf23 -0.00019 -0.00008 0.00018
Hf24 0.00080 -0.00112 0.00240

Hf6 moved by -0.00070 -0.00045 -0.01498; energy -448492.765917
Ga1 -0.00043 0.00030 -0.00249
Ga2 0.00011 0.00027 -0.00247
Ga3 0.00044 0.00137 0.00052
Mo1 -0.00013 0.00022 -0.00148
Mo2 -0.00307 -0.00041 -0.02779
Mo3 0.00118 -0.00003 -0.02796
Mo4 -0.00047 -0.00054 -0.00019
Mo5 0.00050 -0.00030 -0.00057
Mo6 0.00052 0.00012 -0.00044
Mo7 -0.00151 -0.00093 0.00023
Mo8 -0.00119 -0.00183 -0.02835
Mo9 0.00075 -0.00015 0.00004
Mo10 -0.00018 0.00023 -0.00068
Mo11 -0.00038 -0.00031 -0.00130
Mo12 0.00031 0.00073 -0.00165
Hf1 -0.00154 -0.00716 -0.01334
Hf2 -0.00043 0.00414 -0.01432
Hf3 -0.00023 0.00019 -0.00007
Hf4 -0.00187 0.00008 -0.00242
Hf5 0.00022 0.00047 -0.05175
Hf6 0.00590 0.00370 0.21196
Hf7 -0.00028 0.00043 0.00049
Hf8 0.00002 -0.00030 0.00121
Hf9 -0.00144 -0.00201 -0.00254
Hf10 -0.00114 0.00103 0.00233
Hf11 0.00018 0.00113 0.00167
Hf12 0.00002 -0.00029 0.00053
Hf13 0.00211 -0.00097 -0.00041
Hf14 0.00096 -0.00019 -0.00098
Hf15 0.00033 0.00124 -0.00126
Hf16 0.00268 -0.00180 -0.00055
Hf17 -0.00051 -0.00007 -0.00145
Hf18 -0.00073 0.00065 0.00201
Hf19 0.00184 -0.00051 0.00190
Hf20 -0.00196 0.00067 -0.03885
Hf21 -0.00058 0.00029 0.00172
Hf22 -0.00018 0.00010 0.00142
Hf23 0.00135 0.00033 -0.00279
Hf24 -0.00120 0.00012 0.00009

Hf7 moved by 0.01500 0.00000 0.00000; energy -448492.766327
Ga1 0.00975 0.00154 0.01187
Ga2 0.00942 -0.00176 -0.01121
Ga3 0.00055 0.00143 0.00068
Mo1 0.00633 -0.00009 0.00030
Mo2 0.00010 0.00050 0.00086
Mo3 0.00007 -0.00065 0.00124
Mo4 -0.00052 -0.00049 -0.00047
Mo5 0.00650 -0.00138 0.00085
Mo6 0.00730 0.00145 -0.00185
Mo7 -0.00167 -0.00153 0.00112
Mo8 0.00047 -0.00002 0.00249
Mo9 0.00075 -0.00023 -0.00037
Mo10 -0.00024 0.00019 -0.00089
Mo11 -0.00044 0.00085 -0.00061
Mo12 -0.00053 0.00010 -0.00087
Hf1 0.00177 -0.00098 0.00102
Hf2 0.00021 0.00022 0.00137
Hf3 0.03969 0.00084 -0.00072
Hf4 0.03293 0.00021 -0.00093
Hf5 0.00259 0.00075 0.00012
Hf6 -0.00053 0.00018 -0.00399
Hf7 -0.10784 -0.00039 -0.00020
Hf8 0.00067 0.00003 0.00052
Hf9 -0.00016 -0.00138 -0.00337
Hf10 -0.00513 0.00122 0.00152
Hf11 0.00037 0.00111 0.00163
Hf12 -0.00006 -0.00030 0.00087
Hf13 0.00202 -0.00065 0.00006
Hf14 -0.00618 -0.00064 -0.00106
Hf15 0.00048 0.00104 -0.00136
Hf16 0.00228 -0.00149 -0.00128
Hf17 -0.00060 -0.00015 -0.00096
Hf18 -0.00083 0.00078 0.00063
Hf19 0.00139 -0.00072 0.00084
Hf20 -0.00075 0.00014 -0.00038
Hf21 -0.00044 0.00054 0.00117
Hf22 -0.00022 0.00016 0.00141
Hf23 0.00072 0.00015 -0.00136
Hf24 -0.00023 -0.00056 0.00131

Hf7 moved by -0.01500 0.00000 0.00000; energy -448492.766242
Ga1 -0.00976 -0.00112 -0.01162
Ga2 -0.01007 0.00154 0.01089
Ga3 0.00031 0.00133 0.00025
Mo1 -0.00664 0.00042 -0.00001
Mo2 0.00003 -0.00019 0.00148
Mo3 -0.00034 0.00031 0.00047
Mo4 -0.00042 -0.00058 -0.00012
Mo5 -0.00573 0.00060 -0.00195
Mo6 -0.00600 -0.00096 0.00091
Mo7 -0.00188 -0.00071 -0.00090
Mo8 0.00003 -0.00026 0.00221
Mo9 0.00077 -0.00009 0.00000
Mo10 -0.00020 0.00021 -0.00084
Mo11 -0.00041 0.00087 -0.00084
Mo12 -0.00036 0.00009 -0.00108
Hf1 -0.00101 -0.00031 0.00076
Hf2 0.00019 -0.00002 0.00210
Hf3 -0.04010 0.00199 -0.00136
Hf4 -0.03627 -0.00092 -0.00077
Hf5 -0.00283 0.00013 0.00009
Hf6 0.00087 0.00057 -0.00386
Hf7 0.10721 0.00009 0.00074
Hf8 -0.00065 -0.00090 0.00104
Hf9 -0.00281 -0.00225 -0.00186
Hf10 0.00317 0.00030 0.00234
Hf11 0.00002 0.00131 0.00161
Hf12 0.00019 -0.00034 0.00044
Hf13 0.00222 -0.00132 -0.00070
Hf14 0.00824 0.00067 -0.00166
Hf15 0.00003 0.00158 -0.00102
Hf16 0.00307 -0.00203 -0.00011
Hf17 -0.00068 -0.00006 -0.00105
Hf18 -0.00074 0.00061 0.00087
Hf19 0.00142 -0.00066 0.00106
Hf20 -0.00037 -0.00007 -0.00024
Hf21 -0.00056 0.00029 0.00129
Hf22 -0.00020 0.00020 0.00141
Hf23 0.00046 0.00012 -0.00113
Hf24 -0.00019 -0.00044 0.00118

Hf7 moved by 0.00743 0.01303 0.00000; energy -448492.766157
Ga1 0.01001 0.00373 0.01364
Ga2 -0.00049 0.00183 0.00144
Ga3 0.00056 0.00145 0.00063
Mo1 0.00360 0.00653 0.00459
Mo2 -0.00018 0.00026 0.00111
Mo3 0.00030 -0.00043 0.00105
Mo4 -0.00048 -0.00048 -0.00044
Mo5 0.00327 0.00591 -0.00156
Mo6 0.00442 0.00758 -0.00196
Mo7 -0.00214 -0.00159 0.00111
Mo8 0.00034 0.00012 0.00212
Mo9 0.00088 -0.00013 -0.00034
Mo10 -0.00038 0.00015 -0.00105
Mo11 -0.00042 0.00073 -0.00050
Mo12 -0.00043 0.00012 -0.00093
Hf1 0.00104 -0.00020 0.00319
Hf2 0.00010 0.00024 -0.00211
Hf3 0.02001 0.05243 -0.00415
Hf4 0.01554 0.02795 0.00292
Hf5 0.00109 0.00371 0.00636
Hf6 -0.00006 0.00010 -0.00388
Hf7 -0.05439 -0.10583 -0.01691
Hf8 0.00040 0.00612 -0.00540
Hf9 -0.00125 -0.00072 -0.00316
Hf10 -0.00301 -0.00344 0.00212
Hf11 0.00045 0.00125 0.00189
Hf12 -0.00006 -0.00025 0.00068
Hf13 0.00252 -0.00019 -0.00032
Hf14 -0.00305 -0.00655 -0.00079
Hf15 0.00061 0.00101 -0.00120
Hf16 0.00227 -0.00178 -0.00087
Hf17 -0.00072 -0.00006 -0.00103
Hf18 -0.00069 0.00079 0.00067
Hf19 0.00141 -0.00083 0.00094
Hf20 -0.00060 0.00007 -0.00016
Hf21 -0.00051 0.00040 0.00105
Hf22 -0.00021 0.00012 0.00142
Hf23 0.00053 0.00039 -0.00137
Hf24 -0.00025 -0.00051 0.00122

Hf7 moved by -0.00743 -0.01303 0.00000; energy -448492.766232
Ga1 -0.00996 -0.00345 -0.01319
Ga2 0.00011 -0.00224 -0.00231
Ga3 0.00030 0.00130 0.00033
Mo1 -0.00372 -0.00629 -0.00458
Mo2 0.00028 0.00006 0.00125
Mo3 -0.00056 0.00009 0.00066
Mo4 -0.00046 -0.00059 -0.00013
Mo5 -0.00253 -0.00675 0.00081
Mo6 -0.00303 -0.00730 0.00103
Mo7 -0.00139 -0.00059 -0.00088
Mo8 0.00017 -0.00041 0.00257
Mo9 0.00065 -0.00019 -0.00003
Mo10 -0.00006 0.00025 -0.00068
Mo11 -0.00043 0.00097 -0.00093
Mo12 -0.00046 0.00008 -0.00103
Hf1 -0.00024 -0.00104 -0.00138
Hf2 0.00029 -0.00006 0.00549
Hf3 -0.01854 -0.05332 0.00192
Hf4 -0.01970 -0.02727 -0.00468
Hf5 -0.00136 -0.00311 -0.00593
Hf6 0.00042 0.00061 -0.00391
Hf7 0.05261 0.10833 0.01776
Hf8 -0.00083 -0.00650 0.00677
Hf9 -0.00171 -0.00293 -0.00209
Hf10 0.00101 0.00503 0.00177
Hf11 -0.00005 0.00116 0.00135
Hf12 0.00019 -0.00041 0.00063
Hf13 0.00167 -0.00174 -0.00035
Hf14 0.00515 0.00647 -0.00183
Hf15 -0.00009 0.00162 -0.00118
Hf16 0.00307 -0.00177 -0.00051
Hf17 -0.00057 -0.00014 -0.00098
Hf18 -0.00087 0.00060 0.00083
Hf19 0.00139 -0.00053 0.00097
Hf20 -0.00052 0.00001 -0.00048
Hf21 -0.00049 0.00043 0.00141
Hf22 -0.00021 0.00024 0.00141
Hf23 0.00066 -0.00014 -0.00112
Hf24 -0.00017 -0.00050 0.00126

Hf7 moved by 0.00070 0.00045 0.01498; energy -448492.766147
Ga1 0.01718 0.00683 0.02844
Ga2 -0.01627 0.00547 0.02590
Ga3 0.00085 0.00157 0.00044
Mo1 0.00024 0.00519 0.01886
Mo2 0.00162 0.00107 0.00068
Mo3 -0.00159 0.00060 0.00031
Mo4 -0.00043 -0.00066 -0.00030
Mo5 0.00630 -0.00315 0.01574
Mo6 -0.00503 -0.00170 0.01591
Mo7 -0.00255 -0.00070 -0.00042
Mo8 0.00028 0.00022 0.00347
Mo9 0.00069 -0.00016 -0.00005
Mo10 -0.00010 0.00032 -0.00084
Mo11 -0.00044 0.00079 -0.00085
Mo12 -0.00029 0.00036 -0.00065
Hf1 0.00041 0.00152 0.00296
Hf2 0.00024 0.00373 0.00357
Hf3 0.00062 0.00584 -0.00367
Hf4 0.00093 0.00479 0.01705
Hf5 0.00032 -0.00475 0.00376
Hf6 0.00017 0.00071 -0.00408
Hf7 -0.00584 -0.02328 -0.12990
Hf8 0.00035 -0.00233 0.00561
Hf9 -0.00209 -0.00194 -0.00412
Hf10 0.00109 -0.00044 -0.00050
Hf11 0.00022 0.00093 0.00117
Hf12 0.00004 -0.00051 0.00090
Hf13 0.00189 -0.00098 -0.00019
Hf14 -0.00038 0.00072 -0.00046
Hf15 0.00016 0.00144 -0.00069
Hf16 0.00249 -0.00168 -0.00078
Hf17 -0.00053 -0.00005 -0.00108
Hf18 -0.00071 0.00070 0.00078
Hf19 0.00147 -0.00059 0.00119
Hf20 -0.00061 -0.00030 -0.00006
Hf21 -0.00057 0.00042 0.00120
Hf22 -0.00030 0.00020 0.00143
Hf23 0.00045 0.00051 -0.00186
Hf24 -0.00028 -0.00072 0.00111

Hf7 moved by -0.00070 -0.00045 -0.01498; energy -448492.766084
Ga1 -0.01649 -0.00595 -0.02726
Ga2 0.01504 -0.00530 -0.02548
Ga3 0.00003 0.00118 0.00052
Mo1 -0.00057 -0.00566 -0.01935
Mo2 -0.00153 -0.00075 0.00166
Mo3 0.00133 -0.00093 0.00140
Mo4 -0.00053 -0.00042 -0.00029
Mo5 -0.00613 0.00262 -0.01731
Mo6 0.00691 0.00246 -0.01722
Mo7 -0.00102 -0.00147 0.00066
Mo8 0.00023 -0.00047 0.00123
Mo9 0.00083 -0.00017 -0.00032
Mo10 -0.00033 0.00009 -0.00089
Mo11 -0.00039 0.00095 -0.00061
Mo12 -0.00059 -0.00017 -0.00130
Hf1 0.00036 -0.00274 -0.00119
Hf2 0.00017 -0.00362 0.00005
Hf3 -0.00100 -0.00509 0.00113
Hf4 -0.00436 -0.00457 -0.01791
Hf5 -0.00058 0.00533 -0.00364
Hf6 0.00018 0.00005 -0.00365
Hf7 0.00512 0.02349 0.12991
Hf8 -0.00022 0.00174 -0.00456
Hf9 -0.00090 -0.00173 -0.00098
Hf10 -0.00307 0.00204 0.00439
Hf11 0.00020 0.00150 0.00209
Hf12 0.00010 -0.00015 0.00041
Hf13 0.00233 -0.00094 -0.00054
Hf14 0.00246 -0.00071 -0.00197
Hf15 0.00033 0.00117 -0.00168
Hf16 0.00284 -0.00188 -0.00061
Hf17 -0.00075 -0.00016 -0.00092
Hf18 -0.00086 0.00069 0.00072
Hf19 0.00134 -0.00079 0.00072
Hf20 -0.00051 0.00039 -0.00060
Hf21 -0.00043 0.00041 0.00127
Hf22 -0.00012 0.00017 0.00138
Hf23 0.00072 -0.00026 -0.00062
Hf24 -0.00016 -0.00030 0.00138

Hf8 moved by 0.01500 0.00000 0.00000; energy -448492.766435
Ga1 0.02650 -0.03554 0.00007
Ga2 0.02633 0.03686 -0.00041
Ga3 0.00056 0.00146 0.00049
Mo1 -0.00147 -0.00093 -0.00026
Mo2 -0.00002 -0.00029 0.00147
Mo3 -0.00004 0.00036 0.00059
Mo4 -0.00041 -0.00057 -0.00029
Mo5 0.00252 -0.00111 0.00010
Mo6 0.00339 0.00123 -0.00046
Mo7 -0.00215 -0.00136 0.00028
Mo8 0.00225 -0.00023 0.00223
Mo9 0.00078 -0.00009 -0.00001
Mo10 -0.00022 0.00023 -0.00094
Mo11 -0.00062 0.00082 -0.00070
Mo12 -0.00055 0.00030 -0.00082
Hf1 0.00305 -0.00070 0.00079
Hf2 0.00179 0.00019 0.00172
Hf3 -0.00011 0.00075 -0.00126
Hf4 -0.00681 0.00019 0.00063
Hf5 0.02483 0.00062 0.00089
Hf6 0.00342 0.00039 -0.00419
Hf7 0.00031 0.00114 0.00055
Hf8 -0.08585 -0.00248 -0.00115
Hf9 -0.00127 -0.00178 -0.00234
Hf10 -0.00121 0.00106 0.00219
Hf11 0.00023 0.00140 0.00178
Hf12 0.00015 -0.00036 0.00059
Hf13 0.00258 -0.00084 -0.00047
Hf14 0.00045 0.00021 -0.00153
Hf15 0.00007 0.00134 -0.00142
Hf16 0.00266 -0.00217 -0.00086
Hf17 -0.00062 -0.00013 -0.00099
Hf18 -0.00073 0.00071 0.00075
Hf19 0.00153 -0.00071 0.00099
Hf20 -0.00077 0.00000 -0.00038
Hf21 -0.00046 0.00030 0.00119
Hf22 -0.00028 0.00020 0.00140
Hf23 0.00037 0.00003 -0.00136
Hf24 -0.00017 -0.00049 0.00112

Hf8 moved by -0.01500 0.00000 0.00000; energy -448492.766440
Ga1 -0.02657 0.03581 0.00018
Ga2 -0.02690 -0.03721 0.00007
Ga3 0.00030 0.00129 0.00047
Mo1 0.00116 0.00111 0.00051
Mo2 0.00015 0.00061 0.00079
Mo3 -0.00025 -0.00069 0.00105
Mo4 -0.00054 -0.00050 -0.00030
Mo5 -0.00187 0.00028 -0.00102
Mo6 -0.00199 -0.00081 -0.00028
Mo7 -0.00138 -0.00086 -0.00006
Mo8 -0.00176 -0.00005 0.00246
Mo9 0.00075 -0.00024 -0.00037
Mo10 -0.00023 0.00017 -0.00080
Mo11 -0.00022 0.00089 -0.00077
Mo12 -0.00033 -0.00012 -0.00114
Hf1 -0.00229 -0.00059 0.00086
Hf2 -0.00136 0.00003 0.00159
Hf3 -0.00028 -0.00067 -0.00113
Hf4 0.00349 0.00009 -0.00079
Hf5 -0.02511 0.00008 -0.00021
Hf6 -0.00306 0.00036 -0.00391
Hf7 -0.00101 0.00049 0.00005
Hf8 0.08593 0.00214 0.00110
Hf9 -0.00174 -0.00183 -0.00281
Hf10 -0.00072 0.00048 0.00174
Hf11 0.00018 0.00103 0.00148
Hf12 -0.00002 -0.00028 0.00073
Hf13 0.00169 -0.00107 -0.00024
Hf14 0.00160 -0.00026 -0.00106
Hf15 0.00044 0.00128 -0.00095
Hf16 0.00267 -0.00138 -0.00053
Hf17 -0.00067 -0.00007 -0.00102
Hf18 -0.00084 0.00069 0.00076
Hf19 0.00126 -0.00066 0.00091
Hf20 -0.00035 0.00007 -0.00028
Hf21 -0.00054 0.00052 0.00127
Hf22 -0.00014 0.00016 0.00142
Hf23 0.00080 0.00022 -0.00113
Hf24 -0.00025 -0.00050 0.00138

Hf8 moved by 0.00743 0.01303 0.00000; energy -448492.766030
Ga1 -0.02528 0.04152 0.00031
Ga2 0.05264 0.08023 0.00035
Ga3 0.00035 0.00150 0.00040
Mo1 -0.00117 0.00258 0.00023
Mo2 0.00060 -0.00061 0.00157
Mo3 -0.00061 -0.00024 0.00083
Mo4 -0.00044 -0.00052 -0.00039
Mo5 0.00013 -0.00126 0.00020
Mo6 0.00339 0.00028 -0.00086
Mo7 -0.00168 -0.00099 0.00060
Mo8 0.00113 -0.00098 0.00206
Mo9 0.00077 -0.00013 -0.00010
Mo10 -0.00020 0.00017 -0.00088
Mo11 -0.00050 0.00073 -0.00095
Mo12 -0.00059 0.00010 -0.00104
Hf1 0.00202 0.00266 -0.00443
Hf2 0.00105 0.00431 0.00709
Hf3 0.00044 0.00690 0.00021
Hf4 -0.00447 -0.00458 -0.00031
Hf5 0.01192 -0.00186 0.00025
Hf6 0.00168 0.00218 -0.00412
Hf7 0.00056 0.00680 -0.00173
Hf8 -0.04454 -0.13813 -0.00070
Hf9 -0.00107 -0.00110 -0.00264
Hf10 -0.00171 0.00181 0.00244
Hf11 0.00020 0.00132 0.00170
Hf12 0.00005 -0.00034 0.00064
Hf13 0.00239 -0.00126 -0.00082
Hf14 0.00105 -0.00074 -0.00104
Hf15 0.00009 0.00119 -0.00139
Hf16 0.00282 -0.00204 -0.00079
Hf17 -0.00058 -0.00016 -0.00094
Hf18 -0.00085 0.00062 0.00060
Hf19 0.00133 -0.00067 0.00114
Hf20 -0.00068 0.00012 -0.00030
Hf21 -0.00040 0.00044 0.00140
Hf22 -0.00024 0.00024 0.00136
Hf23 0.00054 0.00023 -0.00126
Hf24 -0.00014 -0.00032 0.00129

Hf8 moved by -0.00743 -0.01303 0.00000; energy -448492.766038
Ga1 0.02521 -0.04123 0.00024
Ga2 -0.05322 -0.08061 0.00079
Ga3 0.00051 0.00125 0.00055
Mo1 0.00088 -0.00242 0.00022
Mo2 -0.00048 0.00093 0.00075
Mo3 0.00034 -0.00009 0.00083
Mo4 -0.00051 -0.00055 -0.00018
Mo5 0.00052 0.00043 -0.00104
Mo6 -0.00201 0.00018 0.00014
Mo7 -0.00191 -0.00123 -0.00040
Mo8 -0.00065 0.00066 0.00266
Mo9 0.00075 -0.00020 -0.00027
Mo10 -0.00024 0.00023 -0.00086
Mo11 -0.00033 0.00098 -0.00049
Mo12 -0.00032 0.00008 -0.00093
Hf1 -0.00107 -0.00412 0.00629
Hf2 -0.00083 -0.00394 -0.00352
Hf3 -0.00117 -0.00633 -0.00291
Hf4 0.00114 0.00485 -0.00011
Hf5 -0.01220 0.00253 0.00040
Hf6 -0.00133 -0.00141 -0.00405
Hf7 -0.00091 -0.00568 0.00196
Hf8 0.04468 0.13788 -0.00098
Hf9 -0.00189 -0.00252 -0.00249
Hf10 -0.00027 -0.00026 0.00149
Hf11 0.00023 0.00110 0.00157
Hf12 0.00008 -0.00030 0.00068
Hf13 0.00189 -0.00067 0.00010
Hf14 0.00102 0.00071 -0.00159
Hf15 0.00043 0.00142 -0.00098
Hf16 0.00251 -0.00151 -0.00060
Hf17 -0.00072 -0.00005 -0.00105
Hf18 -0.00071 0.00077 0.00088
Hf19 0.00147 -0.00071 0.00077
Hf20 -0.00044 -0.00005 -0.00039
Hf21 -0.00059 0.00038 0.00108
Hf22 -0.00017 0.00012 0.00145
Hf23 0.00063 0.00004 -0.00123
Hf24 -0.00028 -0.00066 0.00120

Hf8 moved by 0.00070 0.00045 0.01498; energy -448492.766087
Ga1 0.00024 0.00032 0.00479
Ga2 0.00174 0.00288 0.00427
Ga3 0.00059 0.00153 0.00046
Mo1 -0.00009 -0.00003 0.00245
Mo2 -0.00054 -0.00018 0.00062
Mo3 0.00027 -0.00082 0.00082
Mo4 -0.00053 -0.00065 -0.00063
Mo5 -0.00005 -0.00038 0.00337
Mo6 0.00099 0.00029 0.00406
Mo7 -0.00152 -0.00050 0.00079
Mo8 0.00064 0.00091 -0.00073
Mo9 0.00075 0.00002 -0.00008
Mo10 -0.00018 0.00024 -0.00087
Mo11 -0.00048 0.00095 -0.00117
Mo12 -0.00052 0.00019 -0.00156
Hf1 0.00074 0.00701 0.00597
Hf2 0.00046 -0.00815 0.00619
Hf3 0.00087 0.00763 0.00290
Hf4 -0.00118 -0.00010 0.05296
Hf5 0.00092 0.00119 0.03022
Hf6 0.00040 0.00054 -0.00456
Hf7 -0.00061 -0.00599 0.00526
Hf8 -0.00516 -0.00435 -0.11988
Hf9 -0.00164 -0.00209 -0.00194
Hf10 -0.00225 0.00041 0.00254
Hf11 0.00060 0.00104 0.00163
Hf12 0.00014 -0.00035 0.00078
Hf13 0.00205 -0.00094 0.00100
Hf14 0.00118 0.00004 -0.00158
Hf15 0.00029 0.00069 -0.00116
Hf16 0.00278 -0.00124 -0.00102
Hf17 -0.00064 -0.00006 -0.00088
Hf18 -0.00077 0.00050 0.00081
Hf19 0.00161 -0.00060 0.00084
Hf20 -0.00068 0.00030 -0.00015
Hf21 -0.00042 0.00063 0.00121
Hf22 -0.00021 0.00031 0.00139
Hf23 0.00035 -0.00027 -0.00097
Hf24 -0.00014 -0.00091 0.00183

Hf8 moved by -0.00070 -0.00045 -0.01498; energy -448492.766277
Ga1 -0.00033 -0.00002 -0.00520
Ga2 -0.00220 -0.00304 -0.00525
Ga3 0.00028 0.00121 0.00048
Mo1 -0.00022 0.00018 -0.00204
Mo2 0.00065 0.00048 0.00170
Mo3 -0.00054 0.00049 0.00089
Mo4 -0.00042 -0.00042 0.00005
Mo5 0.00070 -0.00046 -0.00414
Mo6 0.00041 0.00016 -0.00468
Mo7 -0.00204 -0.00173 -0.00051
Mo8 -0.00013 -0.00119 0.00547
Mo9 0.00077 -0.00034 -0.00031
Mo10 -0.00026 0.00016 -0.00086
Mo11 -0.00037 0.00077 -0.00025
Mo12 -0.00037 0.00001 -0.00039
Hf1 0.00002 -0.00827 -0.00404
Hf2 -0.00006 0.00838 -0.00251
Hf3 -0.00130 -0.00722 -0.00581
Hf4 -0.00212 0.00039 -0.05530
Hf5 -0.00112 -0.00047 -0.03016
Hf6 -0.00004 0.00020 -0.00303
Hf7 -0.00018 0.00726 -0.00524
Hf8 0.00520 0.00378 0.12325
Hf9 -0.00138 -0.00154 -0.00324
Hf10 0.00028 0.00117 0.00133
Hf11 -0.00018 0.00137 0.00164
Hf12 0.00000 -0.00029 0.00051
Hf13 0.00222 -0.00098 -0.00171
Hf14 0.00088 -0.00006 -0.00098
Hf15 0.00022 0.00191 -0.00122
Hf16 0.00253 -0.00229 -0.00037
Hf17 -0.00066 -0.00014 -0.00113
Hf18 -0.00080 0.00089 0.00069
Hf19 0.00119 -0.00075 0.00106
Hf20 -0.00044 -0.00023 -0.00049
Hf21 -0.00057 0.00019 0.00124
Hf22 -0.00020 0.00005 0.00143
Hf23 0.00083 0.00049 -0.00153
Hf24 -0.00026 -0.00011 0.00065

Hf9 moved by 0.01500 0.00000 0.00000; energy -448492.766274
Ga1 -0.00006 0.00035 -0.00024
Ga2 -0.00029 -0.00012 -0.00024
Ga3 0.00910 0.00448 0.00728
Mo1 0.00641 0.00037 0.00126
Mo2 -0.00003 0.00011 0.00096
Mo3 -0.00003 -0.00016 0.00103
Mo4 -0.00044 -0.00075 -0.00104
Mo5 0.00764 -0.00149 0.00001
Mo6 0.00803 0.00020 -0.00103
Mo7 -0.00742 -0.00071 0.00249
Mo8 0.00026 -0.00026 0.00235
Mo9 0.00053 -0.00012 -0.00082
Mo10 0.00040 0.00040 -0.00116
Mo11 -0.00047 0.00091 -0.00067
Mo12 -0.00056 0.00018 -0.00099
Hf1 0.00034 -0.00063 0.00097
Hf2 0.00030 0.00000 0.00188
Hf3 -0.00482 0.00089 -0.00054
Hf4 -0.00768 -0.00008 0.00034
Hf5 -0.00022 0.00019 -0.00025
Hf6 0.00029 0.00044 -0.00397
Hf7 0.00091 0.00001 -0.00039
Hf8 0.00027 0.00014 0.00026
Hf9 -0.11437 -0.00469 -0.00931
Hf10 0.05618 -0.00424 0.00561
Hf11 0.00013 -0.00116 0.00102
Hf12 0.00020 -0.00114 0.00152
Hf13 0.00738 0.00352 -0.00418
Hf14 0.03197 0.00144 -0.00376
Hf15 0.00091 0.00100 -0.00050
Hf16 0.00619 0.00077 -0.00086
Hf17 -0.00060 -0.00012 -0.00101
Hf18 -0.00076 0.00059 0.00047
Hf19 0.00139 -0.00069 0.00090
Hf20 -0.00059 0.00005 -0.00025
Hf21 -0.00065 0.00036 0.00147
Hf22 -0.00029 0.00033 0.00132
Hf23 0.00055 0.00015 -0.00111
Hf24 -0.00006 -0.00053 0.00117

Hf9 moved by -0.01500 0.00000 0.00000; energy -448492.766221
Ga1 -0.00004 -0.00006 0.00019
Ga2 -0.00025 -0.00018 -0.00041
Ga3 -0.00840 -0.00171 -0.00675
Mo1 -0.00679 -0.00029 -0.00096
Mo2 0.00014 0.00019 0.00137
Mo3 -0.00024 -0.00018 0.00068
Mo4 -0.00049 -0.00031 0.00046
Mo5 -0.00703 0.00052 -0.00063
Mo6 -0.00635 0.00022 0.00052
Mo7 0.00430 -0.00163 -0.00246
Mo8 0.00023 -0.00001 0.00236
Mo9 0.00103 -0.00021 0.00042
Mo10 -0.00087 -0.00002 -0.00057
Mo11 -0.00038 0.00079 -0.00080
Mo12 -0.00032 0.00003 -0.00100
Hf1 0.00042 -0.00058 0.00080
Hf2 0.00011 0.00017 0.00158
Hf3 0.00447 -0.00015 -0.00192
Hf4 0.00440 0.00036 -0.00112
Hf5 -0.00003 0.00050 0.00059
Hf6 0.00006 0.00030 -0.00385
Hf7 -0.00173 0.00100 0.00090
Hf8 -0.00020 -0.00054 0.00056
Hf9 0.11079 0.00251 0.00399
Hf10 -0.05813 0.00333 -0.00174
Hf11 0.00018 0.00359 0.00221
Hf12 -0.00011 0.00047 -0.00016
Hf13 -0.00283 -0.00507 0.00284
Hf14 -0.02993 -0.00051 0.00214
Hf15 -0.00030 0.00166 -0.00179
Hf16 -0.00088 -0.00432 -0.00058
Hf17 -0.00071 -0.00009 -0.00101
Hf18 -0.00081 0.00078 0.00107
Hf19 0.00141 -0.00068 0.00101
Hf20 -0.00053 0.00003 -0.00038
Hf21 -0.00034 0.00046 0.00099
Hf22 -0.00012 0.00003 0.00149
Hf23 0.00062 0.00010 -0.00137
Hf24 -0.00037 -0.00047 0.00134

Hf9 moved by 0.00743 0.01303 0.00000; energy -448492.766325
Ga1 -0.00014 0.00027 -0.00017
Ga2 -0.00044 -0.00008 -0.00021
Ga3 0.00645 0.00733 0.00785
Mo1 0.00360 0.00893 0.00212
Mo2 0.00001 0.00009 0.00124
Mo3 -0.00001 -0.00019 0.00107
Mo4 -0.00040 -0.00061 -0.00090
Mo5 0.00235 0.00581 -0.00068
Mo6 0.00300 0.00603 0.00005
Mo7 -0.00755 -0.00151 -0.00639
Mo8 0.00021 -0.00018 0.00235
Mo9 0.00051 -0.00033 -0.00068
Mo10 0.00044 0.00045 -0.00074
Mo11 -0.00042 0.00082 -0.00098
Mo12 -0.00057 0.00022 -0.00125
Hf1 0.00024 -0.00034 0.00080
Hf2 0.00016 -0.00033 0.00161
Hf3 -0.00221 -0.00411 0.00045
Hf4 -0.00467 -0.00551 0.00100
Hf5 0.00013 0.00011 -0.00056
Hf6 0.00013 0.00041 -0.00377
Hf7 0.00062 0.00112 -0.00021
Hf8 0.00020 0.00066 0.00006
Hf9 -0.05992 -0.09971 -0.00462
Hf10 0.02869 0.03998 0.00507
Hf11 0.00189 0.00078 0.00106
Hf12 0.00032 -0.00096 0.00161
Hf13 0.01011 0.00954 0.00117
Hf14 0.01660 0.02662 -0.00325
Hf15 -0.00094 -0.00114 -0.00306
Hf16 0.00251 0.00546 -0.00307
Hf17 -0.00061 0.00000 -0.00102
Hf18 -0.00063 0.00041 0.00048
Hf19 0.00136 -0.00065 0.00097
Hf20 -0.00056 0.00009 -0.00026
Hf21 -0.00060 0.00059 0.00140
Hf22 -0.00038 0.00030 0.00130
Hf23 0.00057 0.00007 -0.00118
Hf24 -0.00007 -0.00045 0.00134

Hf9 moved by -0.00743 -0.01303 0.00000; energy -448492.766167
Ga1 0.00005 0.00005 0.00011
Ga2 -0.00012 -0.00027 -0.00046
Ga3 -0.00563 -0.00447 -0.00730
Mo1 -0.00413 -0.00881 -0.00164
Mo2 0.00011 0.00021 0.00109
Mo3 -0.00026 -0.00015 0.00064
Mo4 -0.00053 -0.00048 0.00025
Mo5 -0.00182 -0.00666 -0.00007
Mo6 -0.00149 -0.00540 -0.00049
Mo7 0.00428 -0.00061 0.00654
Mo8 0.00029 -0.00009 0.00239
Mo9 0.00104 0.00006 0.00030
Mo10 -0.00090 -0.00006 -0.00100
Mo11 -0.00043 0.00090 -0.00048
Mo12 -0.00032 -0.00004 -0.00071
Hf1 0.00052 -0.00086 0.00097
Hf2 0.00024 0.00050 0.00181
Hf3 0.00185 0.00480 -0.00296
Hf4 0.00139 0.00583 -0.00170
Hf5 -0.00037 0.00058 0.00091
Hf6 0.00021 0.00033 -0.00405
Hf7 -0.00145 -0.00017 0.00069
Hf8 -0.00007 -0.00108 0.00073
Hf9 0.05794 0.09461 -0.00053
Hf10 -0.03266 -0.03691 -0.00117
Hf11 -0.00153 0.00165 0.00214
Hf12 -0.00022 0.00027 -0.00031
Hf13 -0.00557 -0.01151 -0.00306
Hf14 -0.01371 -0.02686 0.00156
Hf15 0.00151 0.00374 0.00081
Hf16 0.00269 -0.00903 0.00193
Hf17 -0.00069 -0.00020 -0.00096
Hf18 -0.00094 0.00098 0.00104
Hf19 0.00145 -0.00072 0.00094
Hf20 -0.00056 -0.00002 -0.00038
Hf21 -0.00040 0.00022 0.00106
Hf22 -0.00003 0.00007 0.00151
Hf23 0.00061 0.00017 -0.00131
Hf24 -0.00036 -0.00055 0.00115

Hf9 moved by 0.00070 0.00045 0.01498; energy -448492.766285
Ga1 -0.00006 -0.00004 -0.00043
Ga2 -0.00043 -0.00024 -0.00050
Ga3 0.00926 0.00902 0.01542
Mo1 -0.00042 0.00770 0.01772
Mo2 0.00019 0.00027 0.00126
Mo3 -0.00029 -0.00009 0.00094
Mo4 -0.00029 -0.00058 -0.00055
Mo5 0.00626 -0.00488 0.01990
Mo6 -0.00358 -0.00234 0.01642
Mo7 -0.00329 -0.01072 0.01777
Mo8 0.00029 0.00022 0.00230
Mo9 0.00131 0.00062 -0.00011
Mo10 -0.00024 0.00012 -0.00191
Mo11 -0.00045 0.00087 -0.00089
Mo12 -0.00041 0.00011 -0.00082
Hf1 0.00027 -0.00015 0.00016
Hf2 0.00047 -0.00034 0.00214
Hf3 0.00013 0.00077 -0.00338
Hf4 -0.00155 0.00005 0.00150
Hf5 -0.00030 -0.00006 -0.00010
Hf6 0.00020 0.00015 -0.00394
Hf7 -0.00106 0.00031 -0.00140
Hf8 0.00028 -0.00037 0.00105
Hf9 -0.01332 -0.00398 -0.11587
Hf10 0.00240 0.00174 0.00163
Hf11 0.00002 -0.00207 0.00323
Hf12 0.00060 -0.00154 0.00204
Hf13 0.00359 0.00218 0.00715
Hf14 0.00183 0.00023 0.01312
Hf15 0.00346 0.00331 0.00259
Hf16 -0.00415 -0.00038 0.00124
Hf17 -0.00077 -0.00022 -0.00119
Hf18 -0.00054 0.00057 0.00070
Hf19 0.00133 -0.00062 0.00113
Hf20 -0.00058 0.00007 -0.00045
Hf21 -0.00064 0.00059 0.00102
Hf22 0.00003 0.00023 0.00118
Hf23 0.00063 0.00005 -0.00144
Hf24 -0.00019 -0.00058 0.00134

Hf9 moved by -0.00070 -0.00045 -0.01498; energy -448492.766199
Ga1 -0.00003 0.00034 0.00035
Ga2 -0.00012 -0.00008 -0.00017
Ga3 -0.00894 -0.00662 -0.01526
Mo1 0.00008 -0.00681 -0.01654
Mo2 -0.00008 0.00003 0.00108
Mo3 0.00002 -0.00025 0.00078
Mo4 -0.00067 -0.00048 -0.00003
Mo5 -0.00498 0.00371 -0.01982
Mo6 0.00454 0.00248 -0.01637
Mo7 -0.00042 0.00923 -0.01811
Mo8 0.00020 -0.00051 0.00241
Mo9 0.00023 -0.00095 -0.00026
Mo10 -0.00023 0.00028 0.00024
Mo11 -0.00040 0.00083 -0.00055
Mo12 -0.00047 0.00009 -0.00116
Hf1 0.00049 -0.00107 0.00160
Hf2 -0.00007 0.00050 0.00130
Hf3 -0.00053 -0.00009 0.00092
Hf4 -0.00179 0.00017 -0.00247
Hf5 0.00005 0.00077 0.00044
Hf6 0.00015 0.00060 -0.00389
Hf7 0.00029 0.00066 0.00173
Hf8 -0.00020 -0.00002 -0.00021
Hf9 0.01065 0.00010 0.11038
Hf10 -0.00449 -0.00012 0.00222
Hf11 0.00036 0.00450 -0.00008
Hf12 -0.00051 0.00090 -0.00081
Hf13 0.00073 -0.00410 -0.00807
Hf14 0.00036 -0.00015 -0.01542
Hf15 -0.00293 -0.00071 -0.00508
Hf16 0.00980 -0.00348 -0.00292
Hf17 -0.00053 0.00001 -0.00082
Hf18 -0.00102 0.00082 0.00081
Hf19 0.00147 -0.00075 0.00078
Hf20 -0.00054 0.00001 -0.00019
Hf21 -0.00036 0.00023 0.00144
Hf22 -0.00045 0.00013 0.00165
Hf23 0.00055 0.00019 -0.00105
Hf24 -0.00024 -0.00043 0.00115

Hf10 moved by 0.01500 0.00000 0.00000; energy -448492.766189
Ga1 0.00027 0.00039 0.00049
Ga2 -0.00058 -0.00003 -0.00050
Ga3 0.00774 0.00580 -0.01849
Mo1 0.00612 0.00011 0.00107
Mo2 0.00014 0.00014 0.00139
Mo3 -0.00026 -0.00017 0.00069
Mo4 -0.00085 -0.00083 -0.00028
Mo5 0.00838 0.00003 -0.00056
Mo6 0.00827 0.00123 0.00084
Mo7 0.00181 0.00309 0.00376
Mo8 0.00030 -0.00004 0.00251
Mo9 0.00037 -0.00015 -0.00111
Mo10 0.00002 -0.00008 -0.00020
Mo11 -0.00035 0.00082 -0.00108
Mo12 -0.00051 0.00016 -0.00105
Hf1 0.00048 -0.00074 0.00088
Hf2 0.00015 0.00016 0.00182
Hf3 0.00094 0.00077 -0.00107
Hf4 -0.00837 -0.00014 0.00077
Hf5 0.00004 0.00018 -0.00006
Hf6 0.00011 0.00031 -0.00374
Hf7 -0.00453 0.00053 0.00253
Hf8 -0.00021 -0.00091 -0.00083
Hf9 0.05558 0.00205 -0.00194
Hf10 -0.12047 -0.00810 0.01674
Hf11 0.00063 -0.00080 0.00188
Hf12 0.00104 -0.00030 -0.00015
Hf13 0.00869 -0.00281 0.00008
Hf14 0.03387 -0.00097 -0.00173
Hf15 -0.00112 0.00019 0.00039
Hf16 0.00312 -0.00019 -0.00598
Hf17 -0.00066 -0.00011 -0.00109
Hf18 -0.00076 0.00091 0.00059
Hf19 0.00137 -0.00072 0.00093
Hf20 -0.00053 0.00010 -0.00038
Hf21 -0.00043 0.00047 0.00103
Hf22 -0.00021 0.00002 0.00165
Hf23 0.00057 0.00020 -0.00133
Hf24 -0.00017 -0.00058 0.00155

Hf10 moved by -0.01500 0.00000 0.00000; energy -448492.766206
Ga1 -0.00036 -0.00010 -0.00055
Ga2 0.00002 -0.00030 -0.00013
Ga3 -0.00700 -0.00290 0.01905
Mo1 -0.00647 0.00023 -0.00069
Mo2 -0.00002 0.00016 0.00093
Mo3 -0.00001 -0.00018 0.00103
Mo4 -0.00008 -0.00023 -0.00033
Mo5 -0.00748 -0.00092 -0.00012
Mo6 -0.00699 -0.00064 -0.00126
Mo7 -0.00496 -0.00514 -0.00368
Mo8 0.00019 -0.00024 0.00221
Mo9 0.00118 -0.00015 0.00070
Mo10 -0.00050 0.00048 -0.00152
Mo11 -0.00050 0.00089 -0.00038
Mo12 -0.00037 0.00003 -0.00094
Hf1 0.00028 -0.00046 0.00090
Hf2 0.00026 0.00000 0.00163
Hf3 -0.00132 -0.00010 -0.00139
Hf4 0.00507 0.00046 -0.00149
Hf5 -0.00029 0.00052 0.00037
Hf6 0.00024 0.00043 -0.00407
Hf7 0.00377 0.00043 -0.00202
Hf8 0.00028 0.00047 0.00163
Hf9 -0.05874 -0.00336 -0.00332
Hf10 0.11826 0.00816 -0.01293
Hf11 -0.00028 0.00325 0.00141
Hf12 -0.00092 -0.00035 0.00149
Hf13 -0.00418 0.00059 -0.00130
Hf14 -0.03184 0.00003 -0.00010
Hf15 0.00164 0.00241 -0.00283
Hf16 0.00213 -0.00351 0.00453
Hf17 -0.00064 -0.00009 -0.00093
Hf18 -0.00081 0.00047 0.00096
Hf19 0.00143 -0.00065 0.00098
Hf20 -0.00059 -0.00002 -0.00025
Hf21 -0.00056 0.00035 0.00143
Hf22 -0.00020 0.00034 0.00116
Hf23 0.00061 0.00005 -0.00115
Hf24 -0.00025 -0.00043 0.00096

Hf10 moved by 0.00743 0.01303 0.00000; energy -448492.766122
Ga1 -0.00002 0.00019 0.00019
Ga2 -0.00010 -0.00023 -0.00056
Ga3 0.00913 0.00625 -0.01903
Mo1 0.00329 0.00746 -0.00066
Mo2 0.00010 0.00014 0.00123
Mo3 -0.00016 -0.00017 0.00072
Mo4 -0.00087 -0.00097 -0.00057
Mo5 0.00530 0.00607 -0.00167
Mo6 0.00583 0.00717 0.00322
Mo7 0.00249 0.00759 0.00884
Mo8 0.00038 -0.00016 0.00242
Mo9 0.00044 0.00018 -0.00117
Mo10 -0.00008 0.00029 -0.00025
Mo11 -0.00045 0.00081 -0.00079
Mo12 -0.00041 0.00012 -0.00105
Hf1 0.00051 -0.00091 0.00109
Hf2 0.00020 0.00030 0.00191
Hf3 -0.00004 0.00111 -0.00088
Hf4 -0.00550 -0.00566 -0.00016
Hf5 -0.00038 0.00049 0.00041
Hf6 0.00013 0.00039 -0.00404
Hf7 -0.00208 -0.00395 0.00039
Hf8 0.00016 0.00035 -0.00056
Hf9 0.02456 0.03911 -0.00252
Hf10 -0.06799 -0.09991 0.01116
Hf11 -0.00127 -0.00141 0.00426
Hf12 0.00073 -0.00019 -0.00101
Hf13 0.00532 0.00662 -0.00637
Hf14 0.01822 0.02606 -0.00090
Hf15 -0.00044 0.00136 -0.00015
Hf16 0.00389 0.00127 0.00284
Hf17 -0.00048 -0.00019 -0.00066
Hf18 -0.00084 0.00098 0.00078
Hf19 0.00138 -0.00075 0.00103
Hf20 -0.00056 0.00012 -0.00034
Hf21 -0.00050 0.00032 0.00101
Hf22 -0.00020 -0.00001 0.00162
Hf23 0.00051 0.00019 -0.00125
Hf24 -0.00019 -0.00046 0.00148

Hf10 moved by -0.00743 -0.01303 0.00000; energy -448492.766253
Ga1 -0.00006 0.00011 -0.00026
Ga2 -0.00045 -0.00009 -0.00009
Ga3 -0.00824 -0.00363 0.01954
Mo1 -0.00348 -0.00723 0.00122
Mo2 0.00002 0.00015 0.00110
Mo3 -0.00012 -0.00016 0.00100
Mo4 -0.00005 -0.00010 -0.00004
Mo5 -0.00444 -0.00699 0.00091
Mo6 -0.00435 -0.00682 -0.00366
Mo7 -0.00575 -0.00991 -0.00896
Mo8 0.00012 -0.00011 0.00230
Mo9 0.00112 -0.00047 0.00079
Mo10 -0.00040 0.00010 -0.00149
Mo11 -0.00040 0.00090 -0.00065
Mo12 -0.00048 0.00006 -0.00091
Hf1 0.00026 -0.00031 0.00068
Hf2 0.00022 -0.00012 0.00153
Hf3 -0.00035 -0.00039 -0.00159
Hf4 0.00216 0.00592 -0.00062
Hf5 0.00011 0.00020 -0.00008
Hf6 0.00022 0.00034 -0.00378
Hf7 0.00123 0.00492 0.00007
Hf8 -0.00010 -0.00074 0.00140
Hf9 -0.02552 -0.04420 -0.00268
Hf10 0.06445 0.10252 -0.00718
Hf11 0.00160 0.00376 -0.00098
Hf12 -0.00066 -0.00048 0.00231
Hf13 -0.00125 -0.00820 0.00492
Hf14 -0.01693 -0.02564 -0.00078
Hf15 0.00105 0.00129 -0.00227
Hf16 0.00143 -0.00482 -0.00414
Hf17 -0.00082 -0.00001 -0.00136
Hf18 -0.00073 0.00040 0.00075
Hf19 0.00142 -0.00062 0.00088
Hf20 -0.00056 -0.00005 -0.00030
Hf21 -0.00050 0.00049 0.00144
Hf22 -0.00021 0.00038 0.00119
Hf23 0.00067 0.00007 -0.00124
Hf24 -0.00023 -0.00055 0.00101

Hf10 moved by 0.00070 0.00045 0.01498; energy -448492.766131
Ga1 -0.00022 0.00036 -0.00021
Ga2 0.00006 -0.00014 -0.00068
Ga3 -0.01560 -0.00511 0.03000
Mo1 -0.00029 -0.00630 0.01683
Mo2 -0.00029 -0.00007 0.00136
Mo3 0.00018 -0.00027 0.00116
Mo4 -0.00044 -0.00056 0.00016
Mo5 -0.00468 0.00274 0.01847
Mo6 0.00727 0.00431 0.01887
Mo7 0.00432 -0.00030 0.02018
Mo8 0.00022 -0.00043 0.00226
Mo9 0.00092 -0.00025 -0.00072
Mo10 -0.00017 0.00026 -0.00036
Mo11 -0.00046 0.00108 -0.00130
Mo12 -0.00032 -0.00006 -0.00131
Hf1 0.00038 -0.00057 0.00127
Hf2 0.00038 -0.00016 0.00118
Hf3 -0.00043 0.00029 -0.00198
Hf4 -0.00253 -0.00097 0.00089
Hf5 -0.00010 0.00092 0.00023
Hf6 0.00014 0.00062 -0.00428
Hf7 -0.00098 0.00079 -0.00213
Hf8 0.00027 0.00021 0.00092
Hf9 0.00468 0.00112 -0.00318
Hf10 0.00753 -0.00096 -0.12411
Hf11 -0.00373 -0.00059 0.00651
Hf12 -0.00057 -0.00012 -0.00032
Hf13 -0.00029 -0.00267 0.00425
Hf14 0.00351 0.00263 0.01481
Hf15 0.00122 0.00221 -0.00255
Hf16 0.00122 0.00188 0.00022
Hf17 -0.00101 -0.00020 -0.00151
Hf18 -0.00058 0.00057 0.00136
Hf19 0.00141 -0.00066 0.00078
Hf20 -0.00054 0.00023 -0.00027
Hf21 -0.00039 0.00037 0.00150
Hf22 -0.00035 0.00022 0.00122
Hf23 0.00054 -0.00008 -0.00111
Hf24 -0.00029 -0.00037 0.00160

Hf10 moved by -0.00070 -0.00045 -0.01498; energy -448492.766173
Ga1 0.00014 -0.00005 0.00014
Ga2 -0.00061 -0.00020 0.00001
Ga3 0.01725 0.00831 -0.03051
Mo1 -0.00002 0.00582 -0.01559
Mo2 0.00040 0.00037 0.00098
Mo3 -0.00046 -0.00007 0.00056
Mo4 -0.00052 -0.00053 -0.00075
Mo5 0.00480 -0.00324 -0.01848
Mo6 -0.00535 -0.00355 -0.01865
Mo7 -0.00754 -0.00241 -0.02060
Mo8 0.00028 0.00016 0.00245
Mo9 0.00061 -0.00005 0.00037
Mo10 -0.00028 0.00012 -0.00137
Mo11 -0.00039 0.00061 -0.00015
Mo12 -0.00057 0.00026 -0.00066
Hf1 0.00038 -0.00064 0.00050
Hf2 0.00003 0.00034 0.00226
Hf3 0.00008 0.00039 -0.00062
Hf4 -0.00078 0.00123 -0.00182
Hf5 -0.00017 -0.00023 0.00009
Hf6 0.00022 0.00012 -0.00354
Hf7 0.00020 0.00023 0.00260
Hf8 -0.00017 -0.00062 -0.00010
Hf9 -0.00779 -0.00491 -0.00220
Hf10 -0.01051 0.00236 0.12844
Hf11 0.00426 0.00306 -0.00339
Hf12 0.00066 -0.00050 0.00161
Hf13 0.00454 0.00075 -0.00533
Hf14 -0.00138 -0.00254 -0.01709
Hf15 -0.00075 0.00040 0.00018
Hf16 0.00406 -0.00521 -0.00183
Hf17 -0.00030 -0.00001 -0.00050
Hf18 -0.00097 0.00082 0.00014
Hf19 0.00140 -0.00071 0.00113
Hf20 -0.00058 -0.00016 -0.00037
Hf21 -0.00061 0.00046 0.00096
Hf22 -0.00006 0.00014 0.00160
Hf23 0.00064 0.00033 -0.00139
Hf24 -0.00013 -0.00064 0.00090

Hf11 moved by 0.01500 0.00000 0.00000; energy -448492.766236
Ga1 -0.00011 0.00009 -0.00013
Ga2 -0.00025 -0.00008 -0.00046
Ga3 0.00461 0.00170 0.00089
Mo1 -0.00006 -0.00038 -0.00035
Mo2 0.00002 0.00020 0.00121
Mo3 -0.00009 -0.00022 0.00083
Mo4 0.00700 -0.00312 0.00155
Mo5 0.00038 -0.00014 -0.00021
Mo6 0.00082 0.00001 0.00023
Mo7 0.00469 -0.00255 -0.00842
Mo8 0.00028 -0.00013 0.00237
Mo9 0.00934 -0.00062 -0.00106
Mo10 0.00790 0.00119 -0.00198
Mo11 -0.00024 0.00068 -0.00096
Mo12 -0.00135 0.00079 -0.00082
Hf1 0.00039 -0.00057 0.00089
Hf2 0.00019 0.00013 0.00172
Hf3 -0.00029 0.00042 -0.00184
Hf4 -0.00168 0.00010 -0.00049
Hf5 -0.00022 0.00021 0.00021
Hf6 0.00019 0.00029 -0.00389
Hf7 -0.00020 0.00068 0.00023
Hf8 0.00007 -0.00024 0.00081
Hf9 -0.00151 0.00015 -0.00279
Hf10 -0.00054 -0.00115 -0.00200
Hf11 -0.11461 0.00629 0.01605
Hf12 0.03135 0.00154 -0.00062
Hf13 0.00486 -0.00222 -0.00212
Hf14 0.00057 0.00005 -0.00069
Hf15 0.05327 -0.00882 -0.00207
Hf16 0.00472 0.00557 0.00252
Hf17 -0.00514 0.00000 -0.00072
Hf18 0.00040 0.00142 -0.00087
Hf19 0.00109 -0.00062 0.00119
Hf20 -0.00056 0.00000 -0.00045
Hf21 0.00012 0.00046 0.00121
Hf22 -0.00628 -0.00051 0.00094
Hf23 0.00080 0.00013 -0.00112
Hf24 0.00006 -0.00074 0.00122

Hf11 moved by -0.01500 0.00000 0.00000; energy -448492.766239
Ga1 0.00002 0.00022 0.00008
Ga2 -0.00031 -0.00024 -0.00020
Ga3 -0.00380 0.00091 -0.00002
Mo1 -0.00025 0.00056 0.00062
Mo2 0.00009 0.00009 0.00112
Mo3 -0.00019 -0.00012 0.00089
Mo4 -0.00792 0.00193 -0.00212
Mo5 0.00028 -0.00068 -0.00057
Mo6 0.00055 0.00044 -0.00088
Mo7 -0.00841 0.00040 0.00942
Mo8 0.00022 -0.00014 0.00235
Mo9 -0.00781 0.00022 0.00051
Mo10 -0.00835 -0.00082 -0.00012
Mo11 -0.00062 0.00104 -0.00050
Mo12 0.00046 -0.00064 -0.00122
Hf1 0.00038 -0.00064 0.00087
Hf2 0.00021 0.00003 0.00173
Hf3 -0.00007 0.00029 -0.00066
Hf4 -0.00166 0.00018 -0.00027
Hf5 -0.00005 0.00049 0.00014
Hf6 0.00016 0.00045 -0.00394
Hf7 -0.00056 0.00030 0.00024
Hf8 0.00002 -0.00018 0.00003
Hf9 -0.00147 -0.00381 -0.00234
Hf10 -0.00146 0.00267 0.00592
Hf11 0.11473 -0.00242 -0.01237
Hf12 -0.03118 -0.00129 0.00121
Hf13 -0.00060 0.00038 0.00133
Hf14 0.00151 -0.00013 -0.00195
Hf15 -0.05249 0.00923 -0.00025
Hf16 0.00087 -0.00894 -0.00372
Hf17 0.00381 -0.00021 -0.00128
Hf18 -0.00197 0.00004 0.00244
Hf19 0.00170 -0.00073 0.00071
Hf20 -0.00056 0.00008 -0.00018
Hf21 -0.00109 0.00036 0.00127
Hf22 0.00590 0.00083 0.00178
Hf23 0.00039 0.00012 -0.00136
Hf24 -0.00049 -0.00025 0.00129

Hf11 moved by 0.00743 0.01303 0.00000; energy -448492.766190
Ga1 -0.00005 0.00015 0.00013
Ga2 -0.00021 -0.00025 -0.00043
Ga3 0.00246 0.00796 0.00624
Mo1 -0.00047 0.00020 0.00053
Mo2 0.00015 0.00018 0.00113
Mo3 -0.00015 -0.00021 0.00082
Mo4 0.00297 0.00409 0.00025
Mo5 0.00051 -0.00047 -0.00023
Mo6 0.00069 0.00012 0.00019
Mo7 0.00871 0.00293 -0.00547
Mo8 0.00029 -0.00013 0.00239
Mo9 0.00496 0.00604 -0.00316
Mo10 0.00503 0.00762 -0.00177
Mo11 -0.00039 0.00047 -0.00130
Mo12 -0.00101 0.00019 -0.00080
Hf1 0.00040 -0.00056 0.00093
Hf2 0.00017 0.00011 0.00176
Hf3 -0.00013 0.00050 -0.00124
Hf4 -0.00181 0.00001 -0.00047
Hf5 -0.00025 0.00026 -0.00005
Hf6 0.00018 0.00038 -0.00383
Hf7 -0.00038 0.00068 -0.00001
Hf8 0.00021 -0.00021 0.00046
Hf9 -0.00354 -0.00011 -0.00538
Hf10 -0.00249 -0.00179 -0.00144
Hf11 -0.05231 -0.11022 0.01570
Hf12 0.01668 0.02421 -0.00355
Hf13 0.00348 0.00019 -0.00173
Hf14 0.00037 -0.00022 -0.00072
Hf15 0.01197 0.04963 0.00147
Hf16 0.00917 0.01421 -0.00513
Hf17 -0.00219 -0.00335 0.00022
Hf18 -0.00088 0.00227 0.00057
Hf19 0.00128 -0.00055 0.00096
Hf20 -0.00066 0.00002 -0.00030
Hf21 -0.00007 0.00132 0.00119
Hf22 -0.00347 -0.00526 0.00151
Hf23 0.00065 0.00022 -0.00115
Hf24 0.00015 -0.00063 0.00173

Hf11 moved by -0.00743 -0.01303 0.00000; energy -448492.766157
Ga1 -0.00003 0.00016 -0.00019
Ga2 -0.00035 -0.00007 -0.00023
Ga3 -0.00173 -0.00519 -0.00501
Mo1 0.00017 -0.00006 -0.00026
Mo2 -0.00003 0.00012 0.00121
Mo3 -0.00013 -0.00013 0.00091
Mo4 -0.00405 -0.00531 -0.00105
Mo5 0.00014 -0.00034 -0.00054
Mo6 0.00071 0.00031 -0.00084
Mo7 -0.01235 -0.00503 0.00623
Mo8 0.00021 -0.00014 0.00232
Mo9 -0.00348 -0.00623 0.00273
Mo10 -0.00553 -0.00708 -0.00034
Mo11 -0.00046 0.00125 -0.00018
Mo12 0.00009 -0.00005 -0.00124
Hf1 0.00037 -0.00064 0.00083
Hf2 0.00023 0.00005 0.00169
Hf3 -0.00022 0.00022 -0.00129
Hf4 -0.00152 0.00028 -0.00031
Hf5 -0.00001 0.00043 0.00040
Hf6 0.00018 0.00035 -0.00400
Hf7 -0.00038 0.00030 0.00050
Hf8 -0.00013 -0.00022 0.00038
Hf9 0.00060 -0.00357 0.00040
Hf10 0.00058 0.00326 0.00538
Hf11 0.05381 0.11202 -0.01275
Hf12 -0.01578 -0.02533 0.00431
Hf13 0.00064 -0.00188 0.00074
Hf14 0.00173 0.00016 -0.00188
Hf15 -0.01326 -0.04553 -0.00371
Hf16 -0.00342 -0.01844 0.00446
Hf17 0.00088 0.00310 -0.00220
Hf18 -0.00066 -0.00082 0.00098
Hf19 0.00152 -0.00082 0.00096
Hf20 -0.00046 0.00006 -0.00034
Hf21 -0.00089 -0.00053 0.00133
Hf22 0.00304 0.00565 0.00115
Hf23 0.00054 0.00003 -0.00133
Hf24 -0.00055 -0.00034 0.00079

Hf11 moved by 0.00070 0.00045 0.01498; energy -448492.766295
Ga1 -0.00006 0.00024 -0.00016
Ga2 -0.00031 -0.00018 -0.00034
Ga3 0.00054 0.00688 0.01251
Mo1 -0.00037 0.00042 -0.00031
Mo2 -0.00015 0.00026 0.00128
Mo3 -0.00002 -0.00026 0.00092
Mo4 -0.00024 -0.00558 0.01785
Mo5 0.00038 -0.00022 -0.00061
Mo6 0.00066 0.00010 0.00050
Mo7 -0.02267 -0.00370 0.01227
Mo8 0.00043 -0.00012 0.00233
Mo9 -0.00490 0.00092 0.01851
Mo10 0.00481 0.00337 0.01455
Mo11 -0.00002 -0.00057 -0.00208
Mo12 0.00105 0.00065 -0.00153
Hf1 0.00033 -0.00064 0.00093
Hf2 0.00020 0.00011 0.00162
Hf3 -0.00030 0.00028 -0.00154
Hf4 -0.00190 0.00021 -0.00006
Hf5 -0.00004 0.00027 -0.00006
Hf6 0.00018 0.00031 -0.00396
Hf7 -0.00037 0.00080 -0.00025
Hf8 0.00020 -0.00022 0.00041
Hf9 -0.00216 -0.00195 -0.00094
Hf10 -0.00082 0.00350 0.00667
Hf11 0.00957 0.00572 -0.10942
Hf12 0.00059 -0.00164 0.01445
Hf13 0.01077 -0.00612 0.00854
Hf14 0.00006 0.00010 -0.00210
Hf15 0.00069 -0.00010 -0.00312
Hf16 0.00638 -0.00424 0.00963
Hf17 -0.00104 0.00052 -0.00116
Hf18 -0.00030 0.00021 0.00038
Hf19 0.00110 -0.00050 0.00093
Hf20 -0.00061 0.00003 -0.00051
Hf21 -0.00074 0.00061 0.00037
Hf22 0.00007 0.00024 0.00241
Hf23 0.00075 -0.00005 -0.00100
Hf24 -0.00173 0.00035 0.00212

Hf11 moved by -0.00070 -0.00045 -0.01498; energy -448492.766230
Ga1 -0.00003 0.00007 0.00010
Ga2 -0.00024 -0.00014 -0.00031
Ga3 0.00028 -0.00368 -0.01095
Mo1 0.00003 -0.00025 0.00056
Mo2 0.00026 0.00004 0.00105
Mo3 -0.00026 -0.00008 0.00080
Mo4 -0.00075 0.00508 -0.01917
Mo5 0.00029 -0.00060 -0.00020
Mo6 0.00073 0.00035 -0.00114
Mo7 0.01845 0.00131 -0.01139
Mo8 0.00006 -0.00015 0.00239
Mo9 0.00702 -0.00153 -0.01974
Mo10 -0.00582 -0.00334 -0.01717
Mo11 -0.00083 0.00229 0.00066
Mo12 -0.00194 -0.00047 -0.00041
Hf1 0.00043 -0.00057 0.00084
Hf2 0.00021 0.00006 0.00182
Hf3 -0.00005 0.00045 -0.00096
Hf4 -0.00142 0.00006 -0.00069
Hf5 -0.00022 0.00043 0.00040
Hf6 0.00018 0.00043 -0.00388
Hf7 -0.00040 0.00017 0.00070
Hf8 -0.00011 -0.00020 0.00041
Hf9 -0.00083 -0.00162 -0.00411
Hf10 -0.00120 -0.00197 -0.00256
Hf11 -0.00842 -0.00333 0.11298
Hf12 -0.00055 0.00099 -0.01355
Hf13 -0.00630 0.00414 -0.00899
Hf14 0.00196 -0.00008 -0.00058
Hf15 -0.00036 0.00280 0.00096
Hf16 -0.00089 0.00038 -0.01061
Hf17 -0.00025 -0.00069 -0.00082
Hf18 -0.00130 0.00121 0.00119
Hf19 0.00171 -0.00087 0.00098
Hf20 -0.00050 0.00005 -0.00014
Hf21 -0.00025 0.00018 0.00207
Hf22 -0.00044 0.00015 0.00060
Hf23 0.00044 0.00029 -0.00151
Hf24 0.00132 -0.00135 0.00035

Hf12 moved by 0.01500 0.00000 0.00000; energy -448492.766316
Ga1 -0.00001 0.00015 -0.00001
Ga2 -0.00026 -0.00021 -0.00032
Ga3 0.00055 0.00171 -0.00094
Mo1 -0.00035 0.00013 0.00020
Mo2 0.00007 0.00019 0.00124
Mo3 -0.00018 -0.00004 0.00072
Mo4 0.03777 -0.00030 -0.00188
Mo5 0.00038 -0.00039 -0.00044
Mo6 0.00063 0.00025 0.00019
Mo7 -0.00176 -0.00012 -0.00228
Mo8 0.00020 -0.00014 0.00241
Mo9 0.01524 0.01441 -0.00039
Mo10 0.01576 -0.01419 -0.00206
Mo11 -0.00048 0.00059 -0.00069
Mo12 -0.00034 0.00027 -0.00062
Hf1 0.00041 -0.00063 0.00091
Hf2 0.00019 0.00010 0.00173
Hf3 -0.00004 0.00045 -0.00122
Hf4 -0.00172 0.00028 -0.00059
Hf5 -0.00015 0.00039 0.00013
Hf6 0.00021 0.00031 -0.00388
Hf7 -0.00051 0.00042 0.00021
Hf8 0.00013 -0.00027 0.00048
Hf9 -0.00132 -0.00159 -0.00203
Hf10 0.00001 0.00101 0.00132
Hf11 0.03144 0.00155 0.00115
Hf12 -0.11299 -0.00442 0.00926
Hf13 0.00143 -0.00083 0.00045
Hf14 0.00161 -0.00027 -0.00174
Hf15 0.03515 0.00399 0.00235
Hf16 0.00121 -0.00292 -0.00718
Hf17 -0.00738 -0.00021 -0.00036
Hf18 -0.00689 0.00029 0.00123
Hf19 0.00170 -0.00075 0.00087
Hf20 -0.00078 0.00014 -0.00026
Hf21 -0.00028 0.00012 0.00104
Hf22 -0.00894 0.00091 0.00148
Hf23 0.00023 0.00019 -0.00132
Hf24 0.00005 -0.00056 0.00082

Hf12 moved by -0.01500 0.00000 0.00000; energy -448492.766183
Ga1 -0.00007 0.00015 -0.00004
Ga2 -0.00030 -0.00011 -0.00032
Ga3 0.00032 0.00104 0.00188
Mo1 0.00005 0.00004 0.00006
Mo2 0.00005 0.00011 0.00108
Mo3 -0.00011 -0.00030 0.00100
Mo4 -0.03871 -0.00074 0.00071
Mo5 0.00028 -0.00042 -0.00038
Mo6 0.00076 0.00018 -0.00082
Mo7 -0.00172 -0.00204 0.00249
Mo8 0.00029 -0.00013 0.00230
Mo9 -0.01356 -0.01476 -0.00025
Mo10 -0.01616 0.01457 0.00005
Mo11 -0.00037 0.00113 -0.00081
Mo12 -0.00054 -0.00011 -0.00137
Hf1 0.00035 -0.00057 0.00087
Hf2 0.00022 0.00007 0.00172
Hf3 -0.00031 0.00026 -0.00125
Hf4 -0.00161 -0.00001 -0.00019
Hf5 -0.00012 0.00031 0.00021
Hf6 0.00015 0.00042 -0.00396
Hf7 -0.00026 0.00057 0.00025
Hf8 -0.00005 -0.00014 0.00035
Hf9 -0.00162 -0.00204 -0.00311
Hf10 -0.00196 0.00053 0.00267
Hf11 -0.03108 -0.00014 0.00298
Hf12 0.11266 0.00388 -0.00819
Hf13 0.00274 -0.00106 -0.00119
Hf14 0.00046 0.00023 -0.00092
Hf15 -0.03460 -0.00029 -0.00392
Hf16 0.00429 -0.00081 0.00519
Hf17 0.00609 -0.00001 -0.00181
Hf18 0.00532 0.00113 0.00018
Hf19 0.00109 -0.00061 0.00103
Hf20 -0.00034 -0.00006 -0.00039
Hf21 -0.00069 0.00069 0.00144
Hf22 0.00858 -0.00058 0.00196
Hf23 0.00095 0.00004 -0.00119
Hf24 -0.00049 -0.00043 0.00167

Hf12 moved by 0.00743 0.01303 0.00000; energy -448492.766245
Ga1 -0.00004 0.00014 0.00004
Ga2 -0.00026 -0.00015 -0.00031
Ga3 -0.00014 0.00133 -0.00076
Mo1 -0.00021 0.00017 0.00024
Mo2 0.00012 0.00032 0.00119
Mo3 -0.00018 -0.00009 0.00077
Mo4 0.01839 0.00305 0.00068
Mo5 0.00031 -0.00062 -0.00067
Mo6 0.00068 0.00019 -0.00003
Mo7 -0.00192 -0.00296 0.00343
Mo8 0.00019 -0.00023 0.00249
Mo9 0.02203 0.03434 0.00101
Mo10 -0.00590 0.02156 -0.00262
Mo11 -0.00015 0.00081 -0.00136
Mo12 -0.00066 -0.00014 -0.00091
Hf1 0.00036 -0.00058 0.00096
Hf2 0.00023 0.00011 0.00170
Hf3 -0.00012 0.00043 -0.00116
Hf4 -0.00161 0.00019 -0.00049
Hf5 -0.00008 0.00038 0.00024
Hf6 0.00013 0.00026 -0.00392
Hf7 -0.00042 0.00052 0.00007
Hf8 0.00005 -0.00024 0.00042
Hf9 -0.00208 -0.00191 -0.00331
Hf10 -0.00046 0.00102 0.00182
Hf11 0.01653 0.02593 -0.00038
Hf12 -0.05945 -0.09705 -0.00702
Hf13 0.00311 0.00042 0.00044
Hf14 0.00109 0.00013 -0.00200
Hf15 0.02027 0.03405 0.00198
Hf16 0.00212 -0.00341 0.00512
Hf17 -0.00477 -0.00542 -0.00110
Hf18 -0.00383 -0.00480 -0.00010
Hf19 0.00156 -0.00056 0.00099
Hf20 -0.00069 -0.00005 -0.00025
Hf21 -0.00041 0.00080 0.00169
Hf22 -0.00403 -0.00719 0.00107
Hf23 0.00057 0.00010 -0.00118
Hf24 -0.00030 -0.00086 0.00123

Hf12 moved by -0.00743 -0.01303 0.00000; energy -448492.766239
Ga1 -0.00005 0.00016 -0.00010
Ga2 -0.00030 -0.00016 -0.00034
Ga3 0.00099 0.00141 0.00169
Mo1 -0.00010 -0.00001 0.00001
Mo2 -0.00001 -0.00003 0.00115
Mo3 -0.00010 -0.00025 0.00095
Mo4 -0.01935 -0.00426 -0.00152
Mo5 0.00035 -0.00018 -0.00013
Mo6 0.00071 0.00023 -0.00061
Mo7 -0.00168 0.00071 -0.00327
Mo8 0.00031 -0.00004 0.00222
Mo9 -0.02052 -0.03457 -0.00196
Mo10 0.00537 -0.02117 0.00060
Mo11 -0.00069 0.00090 -0.00009
Mo12 -0.00022 0.00031 -0.00105
Hf1 0.00040 -0.00062 0.00082
Hf2 0.00019 0.00005 0.00176
Hf3 -0.00023 0.00029 -0.00133
Hf4 -0.00172 0.00008 -0.00028
Hf5 -0.00018 0.00032 0.00010
Hf6 0.00022 0.00049 -0.00392
Hf7 -0.00034 0.00046 0.00040
Hf8 0.00003 -0.00017 0.00041
Hf9 -0.00083 -0.00170 -0.00180
Hf10 -0.00148 0.00053 0.00216
Hf11 -0.01693 -0.02304 0.00439
Hf12 0.05960 0.09693 0.00810
Hf13 0.00113 -0.00236 -0.00113
Hf14 0.00097 -0.00017 -0.00068
Hf15 -0.01881 -0.03198 -0.00339
Hf16 0.00323 -0.00036 -0.00715
Hf17 0.00342 0.00525 -0.00095
Hf18 0.00231 0.00616 0.00143
Hf19 0.00122 -0.00079 0.00091
Hf20 -0.00042 0.00012 -0.00041
Hf21 -0.00058 0.00001 0.00076
Hf22 0.00361 0.00745 0.00233
Hf23 0.00061 0.00015 -0.00133
Hf24 -0.00014 -0.00015 0.00125

Hf12 moved by 0.00070 0.00045 0.01498; energy -448492.765572
Ga1 -0.00004 0.00015 0.00009
Ga2 -0.00030 -0.00014 -0.00041
Ga3 -0.00001 0.00232 0.00250
Mo1 0.00013 0.00022 0.00046
Mo2 -0.00007 0.00018 0.00120
Mo3 -0.00004 -0.00021 0.00082
Mo4 0.00074 -0.00044 0.02495
Mo5 0.00019 -0.00051 0.00010
Mo6 0.00073 0.00031 -0.00076
Mo7 -0.00067 -0.00416 -0.00279
Mo8 0.00029 -0.00018 0.00234
Mo9 0.00158 0.00247 0.02463
Mo10 -0.00189 0.00414 0.02193
Mo11 -0.00002 0.00077 -0.00081
Mo12 0.00000 -0.00001 -0.00155
Hf1 0.00044 -0.00050 0.00078
Hf2 0.00017 0.00006 0.00181
Hf3 -0.00020 0.00035 -0.00124
Hf4 -0.00174 0.00029 -0.00048
Hf5 -0.00021 0.00026 0.00009
Hf6 0.00016 0.00041 -0.00379
Hf7 -0.00018 0.00039 0.00047
Hf8 -0.00003 -0.00019 0.00056
Hf9 -0.00067 -0.00119 -0.00121
Hf10 -0.00176 -0.00066 0.00107
Hf11 0.00085 -0.00191 0.01589
Hf12 0.00351 -0.01755 -0.22547
Hf13 0.00336 -0.00204 0.00193
Hf14 0.00081 -0.00008 -0.00084
Hf15 0.00415 0.00166 0.01475
Hf16 -0.00665 0.01594 0.06046
Hf17 -0.00079 -0.00035 -0.00010
Hf18 -0.00059 0.00055 0.00251
Hf19 0.00126 -0.00068 0.00078
Hf20 -0.00060 0.00001 -0.00040
Hf21 -0.00070 0.00020 0.00189
Hf22 -0.00102 0.00042 0.05818
Hf23 0.00050 0.00026 -0.00121
Hf24 -0.00069 -0.00056 0.00089

Hf12 moved by -0.00070 -0.00045 -0.01498; energy -448492.765224
Ga1 -0.00005 0.00015 -0.00015
Ga2 -0.00026 -0.00018 -0.00023
Ga3 0.00087 0.00049 -0.00166
Mo1 -0.00044 -0.00004 -0.00018
Mo2 0.00019 0.00012 0.00113
Mo3 -0.00024 -0.00013 0.00090
Mo4 -0.00177 -0.00059 -0.02604
Mo5 0.00047 -0.00031 -0.00089
Mo6 0.00067 0.00012 0.00014
Mo7 -0.00273 0.00162 0.00268
Mo8 0.00020 -0.00009 0.00237
Mo9 -0.00013 -0.00290 -0.02544
Mo10 0.00148 -0.00383 -0.02411
Mo11 -0.00084 0.00092 -0.00059
Mo12 -0.00090 0.00020 -0.00037
Hf1 0.00032 -0.00070 0.00099
Hf2 0.00025 0.00010 0.00164
Hf3 -0.00015 0.00036 -0.00125
Hf4 -0.00159 -0.00002 -0.00029
Hf5 -0.00005 0.00043 0.00023
Hf6 0.00019 0.00033 -0.00404
Hf7 -0.00060 0.00058 0.00000
Hf8 0.00011 -0.00022 0.00028
Hf9 -0.00230 -0.00244 -0.00393
Hf10 -0.00021 0.00220 0.00289
Hf11 -0.00032 0.00432 -0.01222
Hf12 -0.00323 0.01671 0.22739
Hf13 0.00090 0.00011 -0.00273
Hf14 0.00124 0.00006 -0.00184
Hf15 -0.00364 0.00113 -0.01686
Hf16 0.01162 -0.01900 -0.05942
Hf17 -0.00051 0.00014 -0.00186
Hf18 -0.00098 0.00084 -0.00099
Hf19 0.00156 -0.00069 0.00115
Hf20 -0.00052 0.00008 -0.00024
Hf21 -0.00029 0.00059 0.00047
Hf22 0.00072 -0.00003 -0.05727
Hf23 0.00069 -0.00001 -0.00129
Hf24 0.00028 -0.00043 0.00163

Hf13 moved by 0.01500 0.00000 0.00000; energy -448492.766593
Ga1 -0.00015 0.00030 -0.00023
Ga2 0.00005 -0.00039 -0.00007
Ga3 0.02426 -0.03169 0.00188
Mo1 -0.00224 -0.00056 -0.00103
Mo2 0.00000 0.00010 0.00119
Mo3 -0.00020 -0.00016 0.00081
Mo4 -0.00018 -0.00090 -0.00095
Mo5 0.00091 -0.00142 -0.00047
Mo6 0.00279 0.00110 0.00009
Mo7 0.04175 -0.01431 -0.02239
Mo8 0.00043 -0.00006 0.00237
Mo9 0.00176 -0.00017 0.00068
Mo10 -0.00063 0.00047 -0.00228
Mo11 -0.00046 0.00087 -0.00110
Mo12 -0.00007 0.00021 -0.00092
Hf1 0.00033 -0.00069 0.00070
Hf2 0.00021 -0.00002 0.00166
Hf3 0.00008 0.00020 -0.00187
Hf4 -0.00229 0.00067 -0.00015
Hf5 -0.00032 0.00041 0.00021
Hf6 0.00019 0.00042 -0.00390
Hf7 -0.00049 0.00105 -0.00001
Hf8 0.00048 -0.00019 0.00032
Hf9 0.00349 0.00398 -0.00123
Hf10 0.00535 0.00112 -0.00052
Hf11 0.00296 0.00133 0.00991
Hf12 -0.00060 0.00124 0.00191
Hf13 -0.08255 0.02131 0.01011
Hf14 -0.00540 -0.00032 0.00185
Hf15 0.00076 0.00031 -0.00205
Hf16 0.01161 0.01493 0.00173
Hf17 -0.00115 0.00015 -0.00162
Hf18 -0.00100 0.00082 0.00136
Hf19 0.00136 -0.00069 0.00108
Hf20 -0.00057 0.00009 -0.00025
Hf21 -0.00054 0.00043 0.00132
Hf22 -0.00012 0.00046 0.00149
Hf23 0.00067 0.00013 -0.00110
Hf24 -0.00047 -0.00052 0.00149

Hf13 moved by -0.01500 0.00000 0.00000; energy -448492.766349
Ga1 0.00006 0.00000 0.00017
Ga2 -0.00062 0.00009 -0.00059
Ga3 -0.02327 0.03422 -0.00139
Mo1 0.00194 0.00073 0.00123
Mo2 0.00011 0.00021 0.00114
Mo3 -0.00007 -0.00018 0.00090
Mo4 -0.00074 -0.00025 0.00026
Mo5 -0.00022 0.00054 -0.00031
Mo6 -0.00130 -0.00063 -0.00075
Mo7 -0.04359 0.01241 0.02193
Mo8 0.00005 -0.00020 0.00235
Mo9 -0.00024 -0.00008 -0.00113
Mo10 0.00015 -0.00009 0.00062
Mo11 -0.00037 0.00084 -0.00035
Mo12 -0.00084 -0.00003 -0.00105
Hf1 0.00043 -0.00052 0.00107
Hf2 0.00020 0.00018 0.00178
Hf3 -0.00041 0.00048 -0.00069
Hf4 -0.00093 -0.00038 -0.00056
Hf5 0.00008 0.00027 0.00010
Hf6 0.00016 0.00032 -0.00393
Hf7 -0.00029 -0.00003 0.00045
Hf8 -0.00042 -0.00026 0.00052
Hf9 -0.00672 -0.00823 -0.00323
Hf10 -0.00753 0.00089 0.00492
Hf11 -0.00249 0.00118 -0.00693
Hf12 0.00072 -0.00179 -0.00053
Hf13 0.08530 -0.02296 -0.00923
Hf14 0.00732 0.00031 -0.00549
Hf15 -0.00023 0.00225 -0.00029
Hf16 -0.00626 -0.01874 -0.00330
Hf17 -0.00014 -0.00036 -0.00040
Hf18 -0.00057 0.00058 0.00012
Hf19 0.00144 -0.00067 0.00083
Hf20 -0.00055 -0.00001 -0.00039
Hf21 -0.00045 0.00039 0.00116
Hf22 -0.00029 -0.00010 0.00131
Hf23 0.00051 0.00012 -0.00138
Hf24 0.00006 -0.00050 0.00103

Hf13 moved by 0.00743 0.01303 0.00000; energy -448492.766408
Ga1 -0.00011 0.00045 -0.00010
Ga2 0.00008 -0.00024 -0.00015
Ga3 -0.02019 0.04104 -0.00098
Mo1 -0.00110 0.00187 0.00008
Mo2 -0.00005 0.00009 0.00117
Mo3 -0.00008 -0.00014 0.00091
Mo4 0.00026 -0.00084 -0.00099
Mo5 -0.00038 -0.00102 -0.00106
Mo6 0.00245 0.00251 -0.00133
Mo7 0.02093 0.00526 -0.01062
Mo8 0.00037 -0.00017 0.00240
Mo9 0.00174 0.00046 0.00103
Mo10 -0.00149 -0.00009 -0.00163
Mo11 -0.00054 0.00070 -0.00056
Mo12 -0.00033 0.00031 -0.00076
Hf1 0.00042 -0.00078 0.00076
Hf2 0.00015 -0.00013 0.00185
Hf3 -0.00104 0.00069 -0.00186
Hf4 -0.00132 -0.00040 -0.00006
Hf5 -0.00021 0.00030 0.00018
Hf6 0.00015 0.00059 -0.00389
Hf7 -0.00015 0.00138 0.00003
Hf8 0.00037 -0.00052 0.00040
Hf9 0.00459 0.00959 0.00051
Hf10 0.00068 0.00891 -0.00089
Hf11 0.00049 0.00295 0.00142
Hf12 -0.00015 0.00176 0.00027
Hf13 -0.02011 -0.10465 0.00783
Hf14 -0.00247 -0.00391 0.00272
Hf15 0.00226 0.00049 -0.00479
Hf16 0.01593 0.03302 0.00489
Hf17 -0.00111 0.00012 -0.00145
Hf18 -0.00089 0.00089 0.00132
Hf19 0.00148 -0.00067 0.00092
Hf20 -0.00057 0.00013 -0.00030
Hf21 -0.00037 0.00040 0.00112
Hf22 0.00001 0.00020 0.00161
Hf23 0.00060 0.00003 -0.00118
Hf24 -0.00029 -0.00057 0.00118

Hf13 moved by -0.00743 -0.01303 0.00000; energy -448492.766267
Ga1 0.00002 -0.00014 0.00004
Ga2 -0.00062 -0.00008 -0.00051
Ga3 0.02095 -0.03842 0.00112
Mo1 0.00073 -0.00166 0.00019
Mo2 0.00016 0.00021 0.00117
Mo3 -0.00019 -0.00020 0.00080
Mo4 -0.00116 -0.00025 0.00036
Mo5 0.00102 0.00006 0.00027
Mo6 -0.00096 -0.00204 0.00067
Mo7 -0.02399 -0.00728 0.01087
Mo8 0.00012 -0.00011 0.00232
Mo9 -0.00018 -0.00074 -0.00143
Mo10 0.00099 0.00050 -0.00002
Mo11 -0.00031 0.00102 -0.00089
Mo12 -0.00056 -0.00014 -0.00119
Hf1 0.00035 -0.00042 0.00100
Hf2 0.00026 0.00029 0.00158
Hf3 0.00069 0.00001 -0.00066
Hf4 -0.00195 0.00067 -0.00067
Hf5 -0.00005 0.00039 0.00014
Hf6 0.00020 0.00016 -0.00393
Hf7 -0.00064 -0.00038 0.00036
Hf8 -0.00027 0.00014 0.00045
Hf9 -0.00794 -0.01325 -0.00509
Hf10 -0.00276 -0.00771 0.00515
Hf11 0.00004 -0.00048 0.00198
Hf12 0.00029 -0.00240 0.00102
Hf13 0.02459 0.10350 -0.00717
Hf14 0.00438 0.00386 -0.00608
Hf15 -0.00181 0.00225 0.00234
Hf16 -0.01072 -0.03710 -0.00705
Hf17 -0.00018 -0.00032 -0.00056
Hf18 -0.00069 0.00050 0.00016
Hf19 0.00132 -0.00070 0.00098
Hf20 -0.00055 -0.00005 -0.00033
Hf21 -0.00062 0.00042 0.00134
Hf22 -0.00043 0.00014 0.00123
Hf23 0.00058 0.00022 -0.00130
Hf24 -0.00013 -0.00043 0.00131

Hf13 moved by 0.00070 0.00045 0.01498; energy -448492.766279
Ga1 0.00013 0.00029 0.00008
Ga2 -0.00032 -0.00014 0.00009
Ga3 -0.00243 -0.00094 0.01096
Mo1 -0.00180 0.00081 0.00561
Mo2 0.00015 0.00020 0.00096
Mo3 -0.00032 -0.00002 0.00067
Mo4 -0.00026 -0.00184 -0.00059
Mo5 -0.00009 -0.00009 0.00351
Mo6 -0.00019 -0.00099 0.00260
Mo7 -0.00994 -0.00110 -0.01330
Mo8 0.00024 -0.00027 0.00260
Mo9 0.00063 0.00076 -0.00113
Mo10 -0.00068 0.00072 -0.00110
Mo11 -0.00017 0.00084 -0.00082
Mo12 -0.00063 0.00018 -0.00104
Hf1 0.00045 -0.00069 0.00098
Hf2 0.00020 0.00018 0.00150
Hf3 -0.00075 0.00051 -0.00121
Hf4 -0.00231 0.00040 -0.00045
Hf5 -0.00038 0.00033 -0.00005
Hf6 0.00026 0.00036 -0.00385
Hf7 -0.00001 0.00036 0.00035
Hf8 -0.00003 -0.00067 0.00179
Hf9 -0.00470 0.00303 0.00527
Hf10 -0.00023 -0.00567 0.00709
Hf11 -0.00146 0.00092 0.01048
Hf12 0.00084 0.00025 0.00285
Hf13 0.00853 -0.00097 -0.11785
Hf14 0.00352 0.00043 0.05566
Hf15 0.00625 -0.00100 0.00048
Hf16 0.00664 0.00380 0.02538
Hf17 -0.00064 -0.00011 -0.00139
Hf18 -0.00090 0.00082 0.00058
Hf19 0.00140 -0.00066 0.00097
Hf20 -0.00055 -0.00005 -0.00031
Hf21 -0.00048 0.00037 0.00107
Hf22 -0.00022 0.00016 0.00116
Hf23 0.00065 0.00024 -0.00101
Hf24 -0.00041 -0.00074 0.00138

Hf13 moved by -0.00070 -0.00045 -0.01498; energy -448492.766179
Ga1 -0.00021 0.00002 -0.00012
Ga2 -0.00024 -0.00020 -0.00075
Ga3 0.00326 0.00365 -0.00981
Mo1 0.00138 -0.00057 -0.00558
Mo2 -0.00004 0.00010 0.00136
Mo3 0.00005 -0.00033 0.00103
Mo4 -0.00068 0.00070 0.00000
Mo5 0.00071 -0.00082 -0.00419
Mo6 0.00157 0.00140 -0.00336
Mo7 0.00691 -0.00074 0.01395
Mo8 0.00025 -0.00002 0.00213
Mo9 0.00091 -0.00112 0.00070
Mo10 0.00023 -0.00029 -0.00069
Mo11 -0.00068 0.00087 -0.00065
Mo12 -0.00027 0.00001 -0.00094
Hf1 0.00032 -0.00052 0.00079
Hf2 0.00020 0.00000 0.00193
Hf3 0.00038 0.00012 -0.00136
Hf4 -0.00100 -0.00007 -0.00034
Hf5 0.00012 0.00038 0.00037
Hf6 0.00009 0.00037 -0.00398
Hf7 -0.00077 0.00066 0.00005
Hf8 0.00015 0.00028 -0.00096
Hf9 0.00158 -0.00697 -0.01026
Hf10 -0.00210 0.00748 -0.00248
Hf11 0.00180 0.00168 -0.00771
Hf12 -0.00074 -0.00086 -0.00176
Hf13 -0.00431 -0.00127 0.11513
Hf14 -0.00134 -0.00050 -0.05715
Hf15 -0.00577 0.00359 -0.00261
Hf16 -0.00107 -0.00733 -0.02639
Hf17 -0.00064 -0.00007 -0.00062
Hf18 -0.00067 0.00056 0.00091
Hf19 0.00140 -0.00071 0.00093
Hf20 -0.00057 0.00013 -0.00033
Hf21 -0.00051 0.00046 0.00138
Hf22 -0.00020 0.00020 0.00168
Hf23 0.00053 0.00002 -0.00146
Hf24 -0.00001 -0.00028 0.00112

Hf14 moved by 0.01500 0.00000 0.00000; energy -448492.766300
Ga1 0.00001 -0.00018 0.00002
Ga2 -0.00015 0.00029 -0.00012
Ga3 0.00023 0.00103 0.00054
Mo1 0.04321 0.00049 -0.00050
Mo2 0.00013 0.00024 0.00106
Mo3 -0.00009 -0.00032 0.00085
Mo4 -0.00046 -0.00089 -0.00030
Mo5 0.01456 0.01639 0.00053
Mo6 0.01238 -0.01540 -0.00035
Mo7 -0.00217 -0.00078 0.00461
Mo8 0.00011 -0.00008 0.00231
Mo9 0.00048 -0.00025 -0.00029
Mo10 -0.00011 0.00051 -0.00070
Mo11 -0.00045 0.00087 -0.00065
Mo12 -0.00045 0.00001 -0.00094
Hf1 0.00009 -0.00064 0.00090
Hf2 0.00008 0.00012 0.00165
Hf3 -0.00703 0.00013 -0.00069
Hf4 -0.01130 -0.00018 -0.00330
Hf5 -0.00010 0.00035 0.00023
Hf6 0.00040 0.00042 -0.00385
Hf7 -0.00758 -0.00012 -0.00074
Hf8 -0.00053 0.00014 0.00057
Hf9 0.02945 -0.00243 -0.00364
Hf10 0.03194 0.00268 0.00244
Hf11 -0.00027 0.00070 0.00071
Hf12 0.00064 -0.00058 0.00042
Hf13 -0.00427 -0.00123 0.00283
Hf14 -0.10279 -0.00219 -0.00619
Hf15 0.00029 0.00166 -0.00075
Hf16 0.00448 -0.00099 0.00050
Hf17 -0.00056 -0.00027 -0.00062
Hf18 -0.00070 0.00075 0.00062
Hf19 0.00140 -0.00073 0.00093
Hf20 -0.00053 0.00006 -0.00036
Hf21 -0.00055 0.00046 0.00105
Hf22 -0.00018 0.00036 0.00139
Hf23 0.00062 0.00013 -0.00133
Hf24 -0.00022 -0.00052 0.00118

Hf14 moved by -0.01500 0.00000 0.00000; energy -448492.766345
Ga1 -0.00010 0.00048 -0.00005
Ga2 -0.00041 -0.00062 -0.00050
Ga3 0.00065 0.00170 0.00042
Mo1 -0.04344 -0.00031 0.00121
Mo2 -0.00001 0.00006 0.00127
Mo3 -0.00020 -0.00002 0.00086
Mo4 -0.00048 -0.00018 -0.00032
Mo5 -0.01385 -0.01727 -0.00112
Mo6 -0.01102 0.01583 -0.00006
Mo7 -0.00133 -0.00142 -0.00445
Mo8 0.00038 -0.00019 0.00241
Mo9 0.00104 -0.00009 -0.00010
Mo10 -0.00034 -0.00012 -0.00103
Mo11 -0.00040 0.00084 -0.00079
Mo12 -0.00045 0.00018 -0.00103
Hf1 0.00068 -0.00057 0.00087
Hf2 0.00033 0.00005 0.00180
Hf3 0.00666 0.00059 -0.00156
Hf4 0.00817 0.00042 0.00182
Hf5 -0.00016 0.00034 0.00017
Hf6 -0.00005 0.00032 -0.00398
Hf7 0.00684 0.00110 0.00140
Hf8 0.00062 -0.00055 0.00024
Hf9 -0.03245 -0.00200 -0.00224
Hf10 -0.03378 -0.00028 0.00070
Hf11 0.00066 0.00174 0.00253
Hf12 -0.00050 -0.00007 0.00089
Hf13 0.00845 -0.00060 -0.00267
Hf14 0.10447 0.00220 0.00356
Hf15 0.00023 0.00096 -0.00156
Hf16 0.00088 -0.00263 -0.00189
Hf17 -0.00072 0.00007 -0.00140
Hf18 -0.00086 0.00064 0.00090
Hf19 0.00140 -0.00064 0.00098
Hf20 -0.00059 0.00001 -0.00027
Hf21 -0.00044 0.00038 0.00139
Hf22 -0.00024 0.00001 0.00144
Hf23 0.00056 0.00012 -0.00117
Hf24 -0.00020 -0.00048 0.00131

Hf14 moved by 0.00743 0.01303 0.00000; energy -448492.766356
Ga1 0.00040 0.00060 -0.00012
Ga2 -0.00070 0.00068 -0.00030
Ga3 0.00026 0.00077 -0.00058
Mo1 0.02099 0.00354 -0.00079
Mo2 -0.00004 0.00020 0.00117
Mo3 -0.00007 -0.00020 0.00075
Mo4 -0.00040 -0.00061 0.00013
Mo5 0.02066 0.03618 0.00054
Mo6 -0.00508 0.01717 0.00010
Mo7 -0.00197 -0.00192 0.00212
Mo8 0.00013 -0.00001 0.00233
Mo9 0.00076 -0.00029 -0.00020
Mo10 -0.00029 0.00035 -0.00069
Mo11 -0.00045 0.00097 -0.00079
Mo12 -0.00042 0.00005 -0.00090
Hf1 0.00034 -0.00071 0.00117
Hf2 0.00024 0.00015 0.00136
Hf3 -0.00346 -0.00573 -0.00176
Hf4 -0.00634 -0.00755 -0.00156
Hf5 -0.00014 0.00013 0.00015
Hf6 0.00035 0.00039 -0.00372
Hf7 -0.00451 -0.00599 0.00062
Hf8 -0.00005 -0.00089 0.00059
Hf9 0.01424 0.02453 -0.00397
Hf10 0.01528 0.02741 0.00349
Hf11 0.00005 0.00071 0.00124
Hf12 0.00014 -0.00018 0.00048
Hf13 -0.00127 -0.00481 0.00191
Hf14 -0.05233 -0.08688 -0.00490
Hf15 0.00007 0.00183 -0.00147
Hf16 0.00456 -0.00005 0.00057
Hf17 -0.00066 -0.00015 -0.00097
Hf18 -0.00074 0.00067 0.00082
Hf19 0.00143 -0.00069 0.00090
Hf20 -0.00055 0.00003 -0.00035
Hf21 -0.00054 0.00035 0.00130
Hf22 -0.00018 0.00038 0.00134
Hf23 0.00062 0.00015 -0.00127
Hf24 -0.00030 -0.00057 0.00125

Hf14 moved by -0.00743 -0.01303 0.00000; energy -448492.766313
Ga1 -0.00048 -0.00030 0.00011
Ga2 0.00014 -0.00100 -0.00033
Ga3 0.00061 0.00200 0.00154
Mo1 -0.02122 -0.00330 0.00134
Mo2 0.00015 0.00010 0.00118
Mo3 -0.00021 -0.00014 0.00097
Mo4 -0.00054 -0.00046 -0.00074
Mo5 -0.02007 -0.03708 -0.00097
Mo6 0.00652 -0.01668 -0.00057
Mo7 -0.00152 -0.00025 -0.00180
Mo8 0.00036 -0.00026 0.00237
Mo9 0.00077 -0.00004 -0.00017
Mo10 -0.00016 0.00006 -0.00103
Mo11 -0.00040 0.00074 -0.00064
Mo12 -0.00047 0.00014 -0.00107
Hf1 0.00043 -0.00052 0.00060
Hf2 0.00017 0.00003 0.00209
Hf3 0.00309 0.00644 -0.00060
Hf4 0.00312 0.00787 0.00001
Hf5 -0.00011 0.00056 0.00022
Hf6 0.00000 0.00035 -0.00408
Hf7 0.00378 0.00699 0.00001
Hf8 0.00012 0.00045 0.00031
Hf9 -0.01813 -0.02777 -0.00193
Hf10 -0.01642 -0.02625 -0.00034
Hf11 0.00035 0.00170 0.00198
Hf12 0.00000 -0.00047 0.00084
Hf13 0.00558 0.00295 -0.00189
Hf14 0.05420 0.08672 0.00241
Hf15 0.00043 0.00076 -0.00087
Hf16 0.00082 -0.00353 -0.00193
Hf17 -0.00063 -0.00006 -0.00103
Hf18 -0.00082 0.00072 0.00069
Hf19 0.00137 -0.00068 0.00101
Hf20 -0.00056 0.00005 -0.00029
Hf21 -0.00045 0.00047 0.00115
Hf22 -0.00024 -0.00001 0.00148
Hf23 0.00057 0.00010 -0.00123
Hf24 -0.00012 -0.00043 0.00123

Hf14 moved by 0.00070 0.00045 0.01498; energy -448492.765079
Ga1 -0.00008 0.00014 -0.00057
Ga2 -0.00022 -0.00017 -0.00100
Ga3 0.00124 0.00128 0.00367
Mo1 0.00474 -0.00018 0.02786
Mo2 0.00012 0.00016 0.00094
Mo3 -0.00015 -0.00027 0.00062
Mo4 -0.00080 -0.00049 -0.00010
Mo5 0.00202 0.00113 0.02678
Mo6 0.00107 0.00013 0.02762
Mo7 0.00128 0.00159 0.01039
Mo8 0.00026 -0.00011 0.00213
Mo9 0.00089 -0.00002 -0.00002
Mo10 -0.00022 0.00027 -0.00071
Mo11 -0.00053 0.00075 -0.00071
Mo12 -0.00031 0.00018 -0.00101
Hf1 0.00049 -0.00039 0.00102
Hf2 0.00016 -0.00007 0.00205
Hf3 -0.00062 -0.00019 -0.00078
Hf4 -0.00356 0.00027 0.05850
Hf5 -0.00002 0.00043 0.00015
Hf6 0.00022 0.00036 -0.00428
Hf7 -0.00044 0.00068 0.00091
Hf8 -0.00022 0.00024 0.00022
Hf9 -0.00294 -0.00215 0.01155
Hf10 -0.00038 0.00221 0.01784
Hf11 0.00083 0.00148 0.00079
Hf12 -0.00033 -0.00085 0.00117
Hf13 0.00540 0.00190 0.05483
Hf14 -0.00872 -0.00451 -0.24238
Hf15 -0.00166 0.00015 -0.00389
Hf16 0.00330 -0.00408 0.00284
Hf17 -0.00070 -0.00006 -0.00098
Hf18 -0.00080 0.00068 0.00079
Hf19 0.00144 -0.00075 0.00095
Hf20 -0.00052 0.00005 -0.00003
Hf21 -0.00049 0.00036 0.00144
Hf22 -0.00006 0.00011 0.00122
Hf23 0.00050 0.00022 -0.00113
Hf24 -0.00017 -0.00048 0.00132

Hf14 moved by -0.00070 -0.00045 -0.01498; energy -448492.765490
Ga1 0.00000 0.00017 0.00047
Ga2 -0.00032 -0.00016 0.00031
Ga3 -0.00037 0.00144 -0.00260
Mo1 -0.00487 0.00035 -0.02736
Mo2 -0.00001 0.00014 0.00139
Mo3 -0.00012 -0.00008 0.00109
Mo4 -0.00015 -0.00059 -0.00049
Mo5 -0.00130 -0.00182 -0.02729
Mo6 0.00030 0.00026 -0.02787
Mo7 -0.00469 -0.00372 -0.01008
Mo8 0.00024 -0.00016 0.00258
Mo9 0.00062 -0.00030 -0.00037
Mo10 -0.00023 0.00013 -0.00102
Mo11 -0.00033 0.00095 -0.00073
Mo12 -0.00058 0.00002 -0.00095
Hf1 0.00027 -0.00082 0.00076
Hf2 0.00025 0.00024 0.00140
Hf3 0.00031 0.00088 -0.00178
Hf4 0.00012 -0.00002 -0.05752
Hf5 -0.00024 0.00027 0.00017
Hf6 0.00013 0.00037 -0.00356
Hf7 -0.00033 0.00031 -0.00052
Hf8 0.00030 -0.00063 0.00080
Hf9 0.00000 -0.00179 -0.01722
Hf10 -0.00179 -0.00053 -0.01430
Hf11 -0.00040 0.00093 0.00247
Hf12 0.00046 0.00021 0.00013
Hf13 -0.00125 -0.00374 -0.05774
Hf14 0.01071 0.00444 0.23986
Hf15 0.00219 0.00245 0.00155
Hf16 0.00209 0.00059 -0.00405
Hf17 -0.00058 -0.00014 -0.00103
Hf18 -0.00076 0.00070 0.00073
Hf19 0.00136 -0.00062 0.00095
Hf20 -0.00060 0.00003 -0.00061
Hf21 -0.00051 0.00047 0.00102
Hf22 -0.00036 0.00026 0.00160
Hf23 0.00068 0.00003 -0.00135
Hf24 -0.00025 -0.00053 0.00116

Hf15 moved by 0.01500 0.00000 0.00000; energy -448492.766153
Ga1 0.00002 0.00014 -0.00009
Ga2 -0.00031 0.00004 -0.00022
Ga3 0.00045 0.00401 -0.00487
Mo1 -0.00003 0.00069 -0.00005
Mo2 -0.00002 0.00023 0.00128
Mo3 -0.00015 -0.00035 0.00085
Mo4 0.00513 0.00102 0.00196
Mo5 0.00050 -0.00052 -0.00056
Mo6 0.00084 0.00006 -0.00167
Mo7 0.00848 0.00329 0.01557
Mo8 0.00032 -0.00008 0.00239
Mo9 0.00719 0.00046 -0.00048
Mo10 0.00951 0.00183 -0.00258
Mo11 -0.00068 0.00117 -0.00121
Mo12 -0.00021 -0.00062 -0.00192
Hf1 0.00043 -0.00064 0.00079
Hf2 0.00018 -0.00006 0.00182
Hf3 -0.00021 0.00025 -0.00106
Hf4 -0.00171 0.00014 -0.00008
Hf5 -0.00020 0.00041 0.00033
Hf6 0.00009 0.00049 -0.00399
Hf7 -0.00015 0.00077 0.00012
Hf8 -0.00014 -0.00030 0.00046
Hf9 -0.00087 -0.00358 0.00064
Hf10 -0.00234 0.00071 0.00308
Hf11 0.05290 -0.01329 0.00022
Hf12 0.03489 0.00171 0.00259
Hf13 0.00252 0.00117 0.00559
Hf14 0.00110 -0.00026 -0.00326
Hf15 -0.11966 0.00260 -0.01912
Hf16 0.01210 -0.00144 0.00106
Hf17 0.00015 -0.00110 -0.00026
Hf18 -0.00558 0.00103 -0.00074
Hf19 0.00143 -0.00059 0.00065
Hf20 -0.00050 0.00006 -0.00022
Hf21 0.00062 0.00044 0.00139
Hf22 -0.00633 0.00041 0.00104
Hf23 0.00085 -0.00008 -0.00123
Hf24 -0.00062 -0.00021 0.00178

Hf15 moved by -0.01500 0.00000 0.00000; energy -448492.766235
Ga1 -0.00010 0.00017 0.00004
Ga2 -0.00025 -0.00037 -0.00043
Ga3 0.00042 -0.00120 0.00563
Mo1 -0.00030 -0.00050 0.00031
Mo2 0.00013 0.00007 0.00105
Mo3 -0.00013 0.00001 0.00087
Mo4 -0.00611 -0.00212 -0.00253
Mo5 0.00017 -0.00031 -0.00024
Mo6 0.00053 0.00038 0.00108
Mo7 -0.01177 -0.00521 -0.01501
Mo8 0.00017 -0.00019 0.00233
Mo9 -0.00541 -0.00066 -0.00020
Mo10 -0.01016 -0.00133 0.00051
Mo11 -0.00016 0.00054 -0.00023
Mo12 -0.00071 0.00077 -0.00010
Hf1 0.00034 -0.00057 0.00098
Hf2 0.00023 0.00022 0.00163
Hf3 -0.00014 0.00047 -0.00144
Hf4 -0.00163 0.00013 -0.00069
Hf5 -0.00007 0.00030 0.00003
Hf6 0.00027 0.00025 -0.00385
Hf7 -0.00061 0.00022 0.00033
Hf8 0.00023 -0.00012 0.00036
Hf9 -0.00209 -0.00007 -0.00581
Hf10 0.00042 0.00084 0.00097
Hf11 -0.05287 0.01801 0.00317
Hf12 -0.03486 -0.00347 -0.00178
Hf13 0.00153 -0.00295 -0.00628
Hf14 0.00103 0.00018 0.00059
Hf15 0.12029 -0.00126 0.01687
Hf16 -0.00650 -0.00263 -0.00186
Hf17 -0.00153 0.00090 -0.00170
Hf18 0.00408 0.00039 0.00232
Hf19 0.00137 -0.00077 0.00126
Hf20 -0.00061 0.00002 -0.00042
Hf21 -0.00160 0.00034 0.00109
Hf22 0.00586 -0.00005 0.00169
Hf23 0.00033 0.00033 -0.00125
Hf24 0.00021 -0.00076 0.00072

Hf15 moved by 0.00743 0.01303 0.00000; energy -448492.766173
Ga1 0.00004 0.00025 0.00001
Ga2 -0.00033 -0.00004 -0.00028
Ga3 -0.00023 0.00968 -0.01850
Mo1 -0.00003 0.00035 0.00074
Mo2 0.00003 0.00014 0.00127
Mo3 -0.00016 -0.00023 0.00092
Mo4 0.00213 0.00817 0.00446
Mo5 0.00041 -0.00049 -0.00101
Mo6 0.00076 0.00020 -0.00099
Mo7 0.01033 0.01064 0.01568
Mo8 0.00027 -0.00018 0.00228
Mo9 0.00296 0.00735 -0.00138
Mo10 0.00630 0.00779 -0.00057
Mo11 -0.00079 0.00116 -0.00014
Mo12 -0.00027 -0.00013 -0.00125
Hf1 0.00039 -0.00060 0.00081
Hf2 0.00021 0.00002 0.00177
Hf3 -0.00013 0.00043 -0.00109
Hf4 -0.00169 0.00016 0.00021
Hf5 -0.00010 0.00031 0.00017
Hf6 0.00015 0.00035 -0.00390
Hf7 -0.00050 0.00045 0.00031
Hf8 -0.00002 -0.00038 -0.00008
Hf9 -0.00145 -0.00495 0.00087
Hf10 -0.00263 0.00131 0.00334
Hf11 0.01951 0.04477 -0.00153
Hf12 0.01869 0.03315 0.00053
Hf13 0.00147 -0.00029 0.00064
Hf14 0.00136 0.00022 -0.00331
Hf15 -0.05808 -0.11152 -0.00176
Hf16 0.00684 0.00067 -0.00248
Hf17 0.00013 0.00003 0.00037
Hf18 -0.00369 -0.00305 0.00014
Hf19 0.00146 -0.00078 0.00108
Hf20 -0.00048 0.00024 -0.00038
Hf21 0.00025 0.00049 0.00079
Hf22 -0.00339 -0.00501 0.00232
Hf23 0.00068 0.00022 -0.00142
Hf24 -0.00039 -0.00090 0.00134

Hf15 moved by -0.00743 -0.01303 0.00000; energy -448492.766116
Ga1 -0.00012 0.00006 -0.00007
Ga2 -0.00023 -0.00027 -0.00037
Ga3 0.00120 -0.00688 0.01982
Mo1 -0.00028 -0.00019 -0.00048
Mo2 0.00009 0.00016 0.00106
Mo3 -0.00012 -0.00012 0.00080
Mo4 -0.00290 -0.00927 -0.00530
Mo5 0.00022 -0.00034 0.00022
Mo6 0.00064 0.00022 0.00035
Mo7 -0.01366 -0.01266 -0.01503
Mo8 0.00023 -0.00009 0.00243
Mo9 -0.00122 -0.00773 0.00097
Mo10 -0.00685 -0.00751 -0.00150
Mo11 -0.00007 0.00056 -0.00129
Mo12 -0.00064 0.00031 -0.00077
Hf1 0.00037 -0.00060 0.00096
Hf2 0.00020 0.00014 0.00168
Hf3 -0.00022 0.00030 -0.00140
Hf4 -0.00164 0.00011 -0.00096
Hf5 -0.00017 0.00038 0.00017
Hf6 0.00020 0.00039 -0.00393
Hf7 -0.00026 0.00053 0.00015
Hf8 0.00011 -0.00004 0.00093
Hf9 -0.00148 0.00133 -0.00599
Hf10 0.00067 0.00021 0.00067
Hf11 -0.01724 -0.04381 0.00488
Hf12 -0.01961 -0.03334 0.00002
Hf13 0.00267 -0.00154 -0.00136
Hf14 0.00072 -0.00028 0.00065
Hf15 0.05751 0.11510 -0.00047
Hf16 -0.00169 -0.00429 0.00134
Hf17 -0.00147 -0.00021 -0.00236
Hf18 0.00217 0.00453 0.00138
Hf19 0.00134 -0.00059 0.00084
Hf20 -0.00064 -0.00016 -0.00028
Hf21 -0.00126 0.00031 0.00170
Hf22 0.00295 0.00535 0.00044
Hf23 0.00050 0.00003 -0.00106
Hf24 -0.00003 -0.00010 0.00119

Hf15 moved by 0.00070 0.00045 0.01498; energy -448492.765890
Ga1 -0.00004 -0.00001 -0.00013
Ga2 -0.00036 -0.00004 -0.00011
Ga3 0.00364 -0.01189 0.03241
Mo1 -0.00033 -0.00023 0.00092
Mo2 0.00022 0.00009 0.00121
Mo3 -0.00018 -0.00017 0.00092
Mo4 0.00081 0.01020 0.02360
Mo5 0.00016 -0.00021 -0.00071
Mo6 0.00124 0.00016 -0.00100
Mo7 0.00742 0.01427 0.03623
Mo8 0.00016 -0.00010 0.00249
Mo9 0.00868 -0.00488 0.02421
Mo10 -0.00750 -0.00466 0.01726
Mo11 -0.00062 0.00237 -0.00130
Mo12 -0.00210 -0.00080 -0.00134
Hf1 0.00033 -0.00051 0.00089
Hf2 0.00034 0.00003 0.00198
Hf3 0.00011 0.00065 -0.00142
Hf4 -0.00153 0.00017 -0.00020
Hf5 -0.00015 0.00034 -0.00022
Hf6 0.00014 0.00038 -0.00383
Hf7 -0.00056 0.00058 0.00074
Hf8 -0.00020 -0.00032 0.00044
Hf9 -0.00085 -0.00462 0.00157
Hf10 0.00052 0.00111 0.00064
Hf11 0.00146 0.00590 -0.00051
Hf12 0.00483 0.00219 0.01618
Hf13 0.00113 -0.00453 0.00160
Hf14 0.00146 -0.00058 -0.00416
Hf15 -0.02360 0.00727 -0.15374
Hf16 0.00580 -0.01112 0.00456
Hf17 -0.00077 -0.00045 -0.00171
Hf18 -0.00027 0.00043 0.00048
Hf19 0.00107 -0.00060 0.00039
Hf20 -0.00055 0.00013 -0.00043
Hf21 0.00033 0.00042 0.00084
Hf22 -0.00194 0.00010 0.00170
Hf23 0.00055 0.00009 -0.00137
Hf24 0.00115 -0.00118 0.00093

Hf15 moved by -0.00070 -0.00045 -0.01498; energy -448492.766006
Ga1 -0.00004 0.00032 0.00007
Ga2 -0.00020 -0.00028 -0.00054
Ga3 -0.00292 0.01380 -0.03000
Mo1 0.00001 0.00037 -0.00065
Mo2 -0.00011 0.00021 0.00112
Mo3 -0.00010 -0.00017 0.00080
Mo4 -0.00176 -0.01203 -0.02511
Mo5 0.00049 -0.00060 -0.00010
Mo6 0.00018 0.00030 0.00035
Mo7 -0.01003 -0.01600 -0.03473
Mo8 0.00033 -0.00017 0.00222
Mo9 -0.00776 0.00498 -0.02554
Mo10 0.00768 0.00538 -0.01997
Mo11 -0.00025 -0.00069 -0.00011
Mo12 0.00122 0.00100 -0.00057
Hf1 0.00044 -0.00069 0.00088
Hf2 0.00006 0.00013 0.00147
Hf3 -0.00046 0.00008 -0.00110
Hf4 -0.00180 0.00010 -0.00057
Hf5 -0.00011 0.00035 0.00056
Hf6 0.00022 0.00036 -0.00400
Hf7 -0.00022 0.00040 -0.00026
Hf8 0.00028 -0.00010 0.00039
Hf9 -0.00217 0.00088 -0.00663
Hf10 -0.00250 0.00047 0.00338
Hf11 -0.00112 -0.00326 0.00401
Hf12 -0.00482 -0.00288 -0.01520
Hf13 0.00290 0.00251 -0.00222
Hf14 0.00063 0.00056 0.00153
Hf15 0.02335 -0.00401 0.15072
Hf16 -0.00007 0.00730 -0.00559
Hf17 -0.00054 0.00023 -0.00018
Hf18 -0.00129 0.00098 0.00098
Hf19 0.00175 -0.00077 0.00152
Hf20 -0.00057 -0.00005 -0.00022
Hf21 -0.00130 0.00040 0.00168
Hf22 0.00153 0.00024 0.00123
Hf23 0.00062 0.00017 -0.00114
Hf24 -0.00158 0.00018 0.00152

Hf16 moved by 0.01500 0.00000 0.00000; energy -448492.765792
Ga1 0.00003 0.00022 0.00014
Ga2 -0.00033 -0.00018 -0.00020
Ga3 0.09833 -0.00709 0.00375
Mo1 -0.00010 -0.00073 0.00022
Mo2 0.00012 0.00003 0.00093
Mo3 -0.00022 -0.00028 0.00084
Mo4 -0.00023 -0.00109 -0.00004
Mo5 -0.00016 -0.00001 -0.00088
Mo6 0.00084 0.00022 -0.00059
Mo7 0.04240 -0.02124 0.00202
Mo8 0.00020 -0.00016 0.00239
Mo9 0.00145 -0.00016 0.00018
Mo10 0.00180 0.00166 -0.00039
Mo11 -0.00016 0.00085 -0.00067
Mo12 -0.00062 0.00003 -0.00072
Hf1 0.00026 -0.00059 0.00107
Hf2 0.00032 0.00006 0.00166
Hf3 -0.00048 -0.00014 -0.00074
Hf4 -0.00142 0.00056 -0.00085
Hf5 0.00007 0.00046 0.00021
Hf6 0.00021 0.00045 -0.00393
Hf7 -0.00079 0.00024 0.00005
Hf8 0.00004 -0.00002 0.00053
Hf9 0.00206 -0.00394 -0.00980
Hf10 -0.00056 0.00185 0.00049
Hf11 0.00203 0.00736 0.00492
Hf12 -0.00155 0.00000 -0.00828
Hf13 0.01097 0.00929 0.00283
Hf14 0.00290 0.00108 -0.00088
Hf15 0.00954 0.00109 0.00114
Hf16 -0.16589 0.01020 0.00081
Hf17 0.00001 -0.00028 -0.00098
Hf18 -0.00068 0.00044 0.00107
Hf19 0.00131 -0.00080 0.00085
Hf20 -0.00047 0.00000 -0.00034
Hf21 -0.00057 0.00063 0.00100
Hf22 -0.00123 0.00019 0.00234
Hf23 0.00058 0.00034 -0.00129
Hf24 -0.00002 -0.00054 0.00116

Hf16 moved by -0.01500 0.00000 0.00000; energy -448492.765857
Ga1 -0.00012 0.00007 -0.00020
Ga2 -0.00023 -0.00014 -0.00046
Ga3 -0.09793 0.00958 -0.00069
Mo1 -0.00023 0.00095 0.00004
Mo2 -0.00001 0.00026 0.00140
Mo3 -0.00006 -0.00006 0.00089
Mo4 -0.00076 0.00005 -0.00064
Mo5 0.00080 -0.00085 0.00019
Mo6 0.00054 0.00022 0.00001
Mo7 -0.04624 0.01958 -0.00095
Mo8 0.00029 -0.00011 0.00232
Mo9 0.00014 -0.00010 -0.00059
Mo10 -0.00226 -0.00129 -0.00140
Mo11 -0.00069 0.00086 -0.00077
Mo12 -0.00028 0.00016 -0.00127
Hf1 0.00050 -0.00062 0.00072
Hf2 0.00008 0.00011 0.00178
Hf3 0.00013 0.00086 -0.00170
Hf4 -0.00191 -0.00027 0.00006
Hf5 -0.00032 0.00024 0.00011
Hf6 0.00015 0.00029 -0.00389
Hf7 0.00000 0.00072 0.00035
Hf8 0.00004 -0.00039 0.00030
Hf9 -0.00501 0.00030 0.00436
Hf10 -0.00154 -0.00042 0.00345
Hf11 -0.00182 -0.00492 -0.00181
Hf12 0.00153 -0.00049 0.00985
Hf13 -0.00690 -0.01117 -0.00344
Hf14 -0.00070 -0.00117 -0.00186
Hf15 -0.00906 0.00187 -0.00389
Hf16 0.17263 -0.01443 -0.00462
Hf17 -0.00131 0.00007 -0.00097
Hf18 -0.00090 0.00096 0.00043
Hf19 0.00149 -0.00057 0.00106
Hf20 -0.00065 0.00008 -0.00030
Hf21 -0.00041 0.00020 0.00145
Hf22 0.00082 0.00017 0.00051
Hf23 0.00060 -0.00010 -0.00120
Hf24 -0.00040 -0.00047 0.00137

Hf16 moved by 0.00743 0.01303 0.00000; energy -448492.766250
Ga1 -0.00005 -0.00006 -0.00015
Ga2 -0.00046 -0.00003 -0.00035
Ga3 0.05176 0.00197 0.00224
Mo1 0.00016 -0.00033 -0.00069
Mo2 0.00006 0.00013 0.00108
Mo3 -0.00017 -0.00021 0.00079
Mo4 0.00007 0.00080 -0.00009
Mo5 0.00015 0.00069 0.00049
Mo6 0.00061 -0.00032 0.00054
Mo7 -0.01895 0.03194 -0.00447
Mo8 0.00023 -0.00008 0.00237
Mo9 0.00055 -0.00077 -0.00037
Mo10 0.00139 0.00143 -0.00315
Mo11 -0.00038 0.00080 -0.00059
Mo12 -0.00030 0.00017 -0.00049
Hf1 0.00031 -0.00058 0.00091
Hf2 0.00023 0.00010 0.00168
Hf3 0.00072 0.00046 -0.00103
Hf4 -0.00219 0.00009 -0.00077
Hf5 -0.00011 0.00039 0.00004
Hf6 0.00016 0.00034 -0.00388
Hf7 -0.00036 0.00022 0.00023
Hf8 -0.00029 -0.00019 0.00095
Hf9 0.00251 0.00311 -0.00508
Hf10 0.00062 0.00349 0.00426
Hf11 0.00738 0.01730 0.00025
Hf12 -0.00166 -0.00108 0.01169
Hf13 0.02128 0.03099 0.00515
Hf14 0.00267 0.00185 -0.00323
Hf15 0.00551 0.00339 -0.00807
Hf16 -0.07021 -0.09634 -0.00255
Hf17 -0.00035 -0.00008 -0.00177
Hf18 -0.00047 0.00064 0.00133
Hf19 0.00134 -0.00080 0.00095
Hf20 -0.00046 -0.00006 -0.00034
Hf21 -0.00077 0.00087 0.00128
Hf22 -0.00097 -0.00008 0.00096
Hf23 0.00060 0.00019 -0.00121
Hf24 -0.00011 -0.00033 0.00112

Hf16 moved by -0.00743 -0.01303 0.00000; energy -448492.766167
Ga1 -0.00004 0.00037 0.00010
Ga2 -0.00009 -0.00030 -0.00030
Ga3 -0.05123 0.00088 -0.00063
Mo1 -0.00050 0.00055 0.00093
Mo2 0.00005 0.00017 0.00125
Mo3 -0.00010 -0.00013 0.00093
Mo4 -0.00107 -0.00191 -0.00053
Mo5 0.00047 -0.00156 -0.00121
Mo6 0.00080 0.00073 -0.00114
Mo7 0.01513 -0.03413 0.00491
Mo8 0.00027 -0.00019 0.00235
Mo9 0.00114 0.00052 0.00002
Mo10 -0.00191 -0.00106 0.00131
Mo11 -0.00048 0.00093 -0.00083
Mo12 -0.00060 0.00003 -0.00148
Hf1 0.00046 -0.00063 0.00087
Hf2 0.00018 0.00006 0.00177
Hf3 -0.00109 0.00026 -0.00145
Hf4 -0.00112 0.00022 -0.00002
Hf5 -0.00014 0.00032 0.00029
Hf6 0.00020 0.00040 -0.00394
Hf7 -0.00043 0.00073 0.00022
Hf8 0.00040 -0.00024 -0.00011
Hf9 -0.00542 -0.00676 -0.00019
Hf10 -0.00275 -0.00207 -0.00018
Hf11 -0.00715 -0.01424 0.00229
Hf12 0.00171 0.00069 -0.00988
Hf13 -0.01685 -0.03258 -0.00466
Hf14 -0.00054 -0.00193 0.00050
Hf15 -0.00474 -0.00059 0.00563
Hf16 0.07610 0.09154 -0.00059
Hf17 -0.00099 -0.00010 -0.00023
Hf18 -0.00110 0.00075 0.00021
Hf19 0.00146 -0.00057 0.00096
Hf20 -0.00066 0.00014 -0.00030
Hf21 -0.00021 -0.00006 0.00118
Hf22 0.00056 0.00040 0.00186
Hf23 0.00057 0.00005 -0.00128
Hf24 -0.00030 -0.00069 0.00138

Hf16 moved by 0.00070 0.00045 0.01498; energy -448492.766061
Ga1 -0.00002 0.00020 0.00001
Ga2 -0.00023 0.00000 0.00002
Ga3 0.00301 -0.00159 0.01025
Mo1 -0.00075 -0.00027 0.00105
Mo2 0.00008 0.00011 0.00116
Mo3 -0.00022 -0.00017 0.00088
Mo4 -0.00086 -0.00158 0.00357
Mo5 0.00168 0.00015 -0.00251
Mo6 0.00039 0.00007 0.00212
Mo7 0.00090 -0.00299 0.00406
Mo8 0.00017 -0.00008 0.00233
Mo9 0.00130 -0.00031 0.00308
Mo10 0.00019 0.00013 0.00362
Mo11 -0.00043 0.00091 -0.00074
Mo12 -0.00075 -0.00031 -0.00142
Hf1 0.00036 -0.00083 0.00085
Hf2 0.00033 0.00025 0.00173
Hf3 0.00025 0.00039 -0.00152
Hf4 -0.00199 -0.00056 -0.00132
Hf5 -0.00009 0.00041 0.00062
Hf6 0.00024 0.00038 -0.00406
Hf7 -0.00098 0.00060 0.00015
Hf8 -0.00013 -0.00021 0.00014
Hf9 -0.00144 -0.00447 -0.00055
Hf10 -0.00616 0.00785 0.00318
Hf11 0.00352 -0.00529 0.01181
Hf12 -0.00610 0.01003 0.05969
Hf13 0.00557 0.00594 0.02547
Hf14 0.00238 0.00085 0.00203
Hf15 0.00214 -0.00157 0.00368
Hf16 -0.00219 -0.00750 -0.13423
Hf17 -0.00078 -0.00013 -0.00051
Hf18 -0.00102 0.00127 0.00120
Hf19 0.00154 -0.00063 0.00094
Hf20 -0.00051 0.00005 -0.00013
Hf21 -0.00023 -0.00035 0.00247
Hf22 0.00020 -0.00056 0.00086
Hf23 0.00055 0.00020 -0.00105
Hf24 0.00004 -0.00040 0.00108

Hf16 moved by -0.00070 -0.00045 -0.01498; energy -448492.766100
Ga1 -0.00006 0.00010 -0.00008
Ga2 -0.00034 -0.00032 -0.00066
Ga3 -0.00191 0.00439 -0.00970
Mo1 0.00044 0.00051 -0.00079
Mo2 0.00004 0.00018 0.00118
Mo3 -0.00005 -0.00018 0.00083
Mo4 -0.00014 0.00046 -0.00418
Mo5 -0.00100 -0.00099 0.00171
Mo6 0.00094 0.00033 -0.00275
Mo7 -0.00441 0.00091 -0.00347
Mo8 0.00033 -0.00019 0.00239
Mo9 0.00024 0.00005 -0.00346
Mo10 -0.00068 0.00034 -0.00536
Mo11 -0.00043 0.00079 -0.00069
Mo12 -0.00013 0.00051 -0.00055
Hf1 0.00040 -0.00037 0.00094
Hf2 0.00008 -0.00008 0.00172
Hf3 -0.00061 0.00032 -0.00095
Hf4 -0.00135 0.00082 0.00049
Hf5 -0.00016 0.00029 -0.00030
Hf6 0.00011 0.00036 -0.00377
Hf7 0.00020 0.00038 0.00027
Hf8 0.00022 -0.00019 0.00073
Hf9 -0.00165 0.00091 -0.00432
Hf10 0.00419 -0.00642 0.00100
Hf11 -0.00333 0.00781 -0.00871
Hf12 0.00650 -0.01106 -0.06032
Hf13 -0.00130 -0.00772 -0.02625
Hf14 -0.00021 -0.00087 -0.00461
Hf15 -0.00166 0.00436 -0.00619
Hf16 0.00741 0.00363 0.13453
Hf17 -0.00052 -0.00006 -0.00145
Hf18 -0.00051 0.00011 0.00032
Hf19 0.00126 -0.00074 0.00097
Hf20 -0.00061 0.00003 -0.00052
Hf21 -0.00077 0.00120 -0.00003
Hf22 -0.00068 0.00097 0.00203
Hf23 0.00062 0.00005 -0.00144
Hf24 -0.00046 -0.00061 0.00143

Hf17 moved by 0.01500 0.00000 0.00000; energy -448492.766290
Ga1 0.00000 0.00015 0.00002
Ga2 -0.00028 -0.00021 -0.00034
Ga3 0.00041 0.00143 0.00089
Mo1 -0.00017 0.00002 0.00013
Mo2 0.00006 0.00006 0.00160
Mo3 0.00060 0.00020 0.00073
Mo4 0.00672 -0.00070 0.00059
Mo5 0.00034 -0.00035 -0.00021
Mo6 0.00073 0.00022 -0.00016
Mo7 -0.00149 -0.00098 -0.00046
Mo8 0.00006 -0.00055 0.00245
Mo9 0.00666 0.00059 -0.00261
Mo10 0.00468 0.00020 -0.00137
Mo11 0.00460 -0.00289 0.00120
Mo12 0.00440 0.00125 -0.00172
Hf1 0.00008 -0.00066 0.00088
Hf2 0.00007 0.00009 0.00161
Hf3 -0.00018 0.00044 -0.00129
Hf4 -0.00173 0.00016 -0.00045
Hf5 -0.00006 0.00033 0.00023
Hf6 0.00002 0.00029 -0.00405
Hf7 -0.00035 0.00038 0.00035
Hf8 0.00006 -0.00014 0.00043
Hf9 -0.00143 -0.00181 -0.00267
Hf10 -0.00098 0.00098 0.00161
Hf11 -0.00428 0.00201 0.00147
Hf12 -0.00667 -0.00122 0.00088
Hf13 0.00162 -0.00121 -0.00032
Hf14 0.00110 -0.00007 -0.00139
Hf15 0.00112 0.00175 -0.00132
Hf16 0.00331 -0.00175 -0.00089
Hf17 -0.11143 -0.00287 0.00560
Hf18 0.04944 0.00145 0.00080
Hf19 -0.00243 -0.00068 0.00133
Hf20 -0.00003 0.00012 -0.00059
Hf21 0.01587 0.00323 0.00097
Hf22 0.02910 0.00071 0.00332
Hf23 -0.00205 0.00068 -0.00004
Hf24 0.00249 -0.00066 -0.00721

Hf17 moved by -0.01500 0.00000 0.00000; energy -448492.766236
Ga1 -0.00009 0.00015 -0.00008
Ga2 -0.00028 -0.00010 -0.00030
Ga3 0.00046 0.00133 0.00006
Mo1 -0.00013 0.00013 0.00015
Mo2 0.00006 0.00023 0.00074
Mo3 -0.00090 -0.00053 0.00102
Mo4 -0.00773 -0.00053 -0.00121
Mo5 0.00032 -0.00044 -0.00059
Mo6 0.00066 0.00022 -0.00047
Mo7 -0.00211 -0.00122 0.00062
Mo8 0.00040 0.00028 0.00225
Mo9 -0.00527 -0.00097 0.00236
Mo10 -0.00495 0.00011 -0.00021
Mo11 -0.00548 0.00455 -0.00269
Mo12 -0.00523 -0.00121 -0.00034
Hf1 0.00068 -0.00056 0.00090
Hf2 0.00034 0.00008 0.00184
Hf3 -0.00017 0.00028 -0.00120
Hf4 -0.00160 0.00010 -0.00034
Hf5 -0.00020 0.00036 0.00009
Hf6 0.00034 0.00045 -0.00379
Hf7 -0.00043 0.00059 0.00013
Hf8 0.00002 -0.00027 0.00042
Hf9 -0.00153 -0.00183 -0.00243
Hf10 -0.00097 0.00059 0.00233
Hf11 0.00468 0.00044 0.00189
Hf12 0.00679 0.00053 0.00047
Hf13 0.00264 -0.00072 -0.00038
Hf14 0.00095 0.00005 -0.00127
Hf15 -0.00055 0.00086 -0.00098
Hf16 0.00199 -0.00172 -0.00056
Hf17 0.11047 0.00409 -0.00774
Hf18 -0.05134 -0.00258 0.00066
Hf19 0.00528 -0.00074 0.00056
Hf20 -0.00109 -0.00002 0.00000
Hf21 -0.01670 -0.00176 0.00057
Hf22 -0.02959 0.00058 0.00066
Hf23 0.00327 -0.00034 -0.00254
Hf24 -0.00302 -0.00045 0.00941

Hf17 moved by 0.00743 0.01303 0.00000; energy -448492.766218
Ga1 -0.00004 0.00017 -0.00003
Ga2 -0.00027 -0.00013 -0.00034
Ga3 0.00058 0.00133 0.00070
Mo1 -0.00010 0.00003 0.00020
Mo2 0.00004 0.00013 0.00118
Mo3 -0.00004 -0.00015 0.00084
Mo4 0.00368 0.00434 0.00059
Mo5 0.00042 -0.00031 -0.00033
Mo6 0.00068 0.00016 -0.00015
Mo7 -0.00115 -0.00124 -0.00019
Mo8 0.00019 0.00009 0.00251
Mo9 0.00456 0.00676 -0.00033
Mo10 0.00154 0.00634 -0.00245
Mo11 0.00242 0.00196 0.00282
Mo12 -0.00043 0.00390 -0.00419
Hf1 0.00016 -0.00087 0.00084
Hf2 0.00023 0.00006 0.00173
Hf3 -0.00015 0.00034 -0.00124
Hf4 -0.00170 0.00014 -0.00052
Hf5 -0.00015 0.00037 0.00018
Hf6 0.00013 0.00018 -0.00400
Hf7 -0.00041 0.00050 0.00034
Hf8 0.00003 -0.00021 0.00046
Hf9 -0.00146 -0.00170 -0.00272
Hf10 -0.00100 0.00078 0.00171
Hf11 -0.00188 -0.00173 0.00220
Hf12 -0.00338 -0.00603 0.00070
Hf13 0.00210 -0.00098 -0.00036
Hf14 0.00092 -0.00001 -0.00132
Hf15 -0.00016 0.00214 -0.00150
Hf16 0.00283 -0.00164 -0.00081
Hf17 -0.05796 -0.10301 -0.00119
Hf18 0.02493 0.04868 0.00070
Hf19 -0.00074 -0.00399 0.00083
Hf20 -0.00029 0.00043 -0.00030
Hf21 0.00996 0.01877 0.00032
Hf22 0.01480 0.02379 0.00337
Hf23 -0.00019 -0.00175 -0.00117
Hf24 0.00131 0.00234 0.00094

Hf17 moved by -0.00743 -0.01303 0.00000; energy -448492.766193
Ga1 -0.00005 0.00013 -0.00002
Ga2 -0.00029 -0.00018 -0.00030
Ga3 0.00030 0.00142 0.00024
Mo1 -0.00020 0.00013 0.00008
Mo2 0.00007 0.00018 0.00114
Mo3 -0.00025 -0.00016 0.00088
Mo4 -0.00479 -0.00545 -0.00105
Mo5 0.00025 -0.00049 -0.00048
Mo6 0.00071 0.00028 -0.00048
Mo7 -0.00245 -0.00098 0.00036
Mo8 0.00028 -0.00037 0.00221
Mo9 -0.00318 -0.00697 -0.00006
Mo10 -0.00201 -0.00583 0.00089
Mo11 -0.00327 -0.00021 -0.00427
Mo12 -0.00058 -0.00366 0.00218
Hf1 0.00059 -0.00034 0.00097
Hf2 0.00020 0.00010 0.00171
Hf3 -0.00019 0.00038 -0.00125
Hf4 -0.00164 0.00013 -0.00026
Hf5 -0.00011 0.00031 0.00011
Hf6 0.00023 0.00056 -0.00382
Hf7 -0.00037 0.00048 0.00013
Hf8 0.00005 -0.00019 0.00038
Hf9 -0.00148 -0.00192 -0.00239
Hf10 -0.00097 0.00076 0.00223
Hf11 0.00237 0.00404 0.00117
Hf12 0.00347 0.00541 0.00060
Hf13 0.00216 -0.00093 -0.00033
Hf14 0.00114 -0.00002 -0.00135
Hf15 0.00076 0.00047 -0.00078
Hf16 0.00248 -0.00182 -0.00059
Hf17 0.05807 0.10180 -0.00116
Hf18 -0.02881 -0.04585 0.00062
Hf19 0.00348 0.00266 0.00113
Hf20 -0.00079 -0.00038 -0.00038
Hf21 -0.01038 -0.01830 0.00103
Hf22 -0.01445 -0.02382 0.00063
Hf23 0.00148 0.00197 -0.00143
Hf24 -0.00182 -0.00331 0.00172

Hf17 moved by 0.00070 0.00045 0.01498; energy -448492.766172
Ga1 -0.00001 0.00008 -0.00006
Ga2 -0.00032 -0.00027 -0.00048
Ga3 0.00003 0.00105 0.00058
Mo1 -0.00017 -0.00006 0.00016
Mo2 0.00032 0.00006 0.00096
Mo3 -0.00023 0.00028 0.00107
Mo4 -0.00010 0.00542 0.01506
Mo5 0.00029 -0.00036 -0.00020
Mo6 0.00070 0.00039 -0.00033
Mo7 -0.00238 -0.00161 -0.00005
Mo8 -0.00017 -0.00024 0.00241
Mo9 0.00672 -0.00367 0.01436
Mo10 -0.00573 -0.00258 0.01544
Mo11 -0.00010 0.00117 0.00589
Mo12 0.00084 -0.00026 0.00549
Hf1 0.00049 -0.00057 0.00021
Hf2 0.00021 -0.00010 0.00155
Hf3 -0.00016 0.00039 -0.00139
Hf4 -0.00165 0.00012 -0.00055
Hf5 -0.00013 0.00043 0.00037
Hf6 -0.00004 0.00061 -0.00347
Hf7 -0.00034 0.00044 0.00017
Hf8 0.00006 -0.00015 0.00053
Hf9 -0.00148 -0.00186 -0.00276
Hf10 -0.00106 0.00124 0.00144
Hf11 0.00028 0.00236 0.00143
Hf12 0.00046 -0.00107 0.00145
Hf13 0.00149 -0.00113 -0.00071
Hf14 0.00142 -0.00021 -0.00132
Hf15 0.00098 0.00252 -0.00211
Hf16 0.00268 -0.00263 -0.00021
Hf17 0.00063 -0.00753 -0.11652
Hf18 0.00167 0.00235 0.00500
Hf19 0.00022 -0.00025 0.00300
Hf20 -0.00041 -0.00021 0.00021
Hf21 0.00190 0.00021 0.01203
Hf22 0.00060 0.00182 0.01782
Hf23 0.00015 0.00010 0.00199
Hf24 -0.00766 0.00370 0.02157

Hf17 moved by -0.00070 -0.00045 -0.01498; energy -448492.766279
Ga1 -0.00007 0.00022 0.00000
Ga2 -0.00024 -0.00004 -0.00017
Ga3 0.00085 0.00171 0.00037
Mo1 -0.00014 0.00022 0.00013
Mo2 -0.00020 0.00024 0.00136
Mo3 -0.00006 -0.00061 0.00066
Mo4 -0.00086 -0.00601 -0.01491
Mo5 0.00037 -0.00044 -0.00060
Mo6 0.00069 0.00005 -0.00030
Mo7 -0.00117 -0.00063 0.00026
Mo8 0.00066 -0.00003 0.00231
Mo9 -0.00472 0.00309 -0.01393
Mo10 0.00487 0.00274 -0.01646
Mo11 -0.00079 0.00087 -0.00774
Mo12 -0.00207 0.00029 -0.00794
Hf1 0.00028 -0.00064 0.00155
Hf2 0.00020 0.00027 0.00192
Hf3 -0.00018 0.00033 -0.00110
Hf4 -0.00169 0.00015 -0.00022
Hf5 -0.00014 0.00027 -0.00006
Hf6 0.00040 0.00013 -0.00432
Hf7 -0.00043 0.00055 0.00031
Hf8 0.00002 -0.00026 0.00029
Hf9 -0.00148 -0.00180 -0.00237
Hf10 -0.00090 0.00033 0.00250
Hf11 0.00012 0.00006 0.00184
Hf12 -0.00034 0.00038 -0.00028
Hf13 0.00274 -0.00078 0.00000
Hf14 0.00064 0.00017 -0.00134
Hf15 -0.00047 0.00012 -0.00040
Hf16 0.00264 -0.00087 -0.00119
Hf17 -0.00216 0.00741 0.11427
Hf18 -0.00332 -0.00093 -0.00361
Hf19 0.00261 -0.00113 -0.00109
Hf20 -0.00070 0.00027 -0.00083
Hf21 -0.00290 0.00057 -0.00994
Hf22 -0.00096 -0.00138 -0.01475
Hf23 0.00104 0.00015 -0.00437
Hf24 0.00786 -0.00503 -0.01983

Hf18 moved by 0.01500 0.00000 0.00000; energy -448492.766282
Ga1 -0.00005 0.00020 -0.00017
Ga2 -0.00030 -0.00016 -0.00028
Ga3 0.00065 0.00128 0.00031
Mo1 -0.00016 -0.00003 0.00001
Mo2 -0.00040 0.00040 0.00106
Mo3 -0.00003 -0.00035 0.00019
Mo4 0.00658 -0.00043 -0.00112
Mo5 0.00024 -0.00034 -0.00056
Mo6 0.00067 0.00017 -0.00032
Mo7 -0.00156 -0.00102 0.00029
Mo8 0.00028 -0.00007 0.00241
Mo9 0.00666 0.00169 0.00238
Mo10 0.00550 -0.00024 -0.00054
Mo11 0.00453 -0.00234 0.00147
Mo12 0.00157 0.00065 0.00107
Hf1 0.00041 -0.00057 0.00069
Hf2 0.00016 -0.00001 0.00202
Hf3 -0.00013 0.00033 -0.00128
Hf4 -0.00164 0.00018 -0.00031
Hf5 -0.00012 0.00050 0.00014
Hf6 0.00047 0.00033 -0.00398
Hf7 -0.00043 0.00062 0.00031
Hf8 0.00010 -0.00032 0.00045
Hf9 -0.00146 -0.00165 -0.00232
Hf10 -0.00096 0.00071 0.00217
Hf11 0.00139 0.00039 0.00214
Hf12 -0.00604 -0.00037 0.00115
Hf13 0.00191 -0.00094 -0.00045
Hf14 0.00111 -0.00002 -0.00136
Hf15 -0.00453 0.00063 -0.00038
Hf16 0.00274 -0.00145 -0.00098
Hf17 0.04992 0.00335 -0.00090
Hf18 -0.11548 0.00164 -0.00561
Hf19 -0.00206 -0.00177 0.00031
Hf20 -0.00206 0.00033 -0.00022
Hf21 0.02154 -0.00208 -0.00306
Hf22 0.02651 -0.00088 0.00035
Hf23 0.00169 -0.00019 -0.00032
Hf24 0.00274 0.00185 0.00524

Hf18 moved by -0.01500 0.00000 0.00000; energy -448492.766188
Ga1 -0.00004 0.00010 0.00012
Ga2 -0.00026 -0.00015 -0.00036
Ga3 0.00024 0.00147 0.00063
Mo1 -0.00014 0.00018 0.00028
Mo2 0.00049 -0.00011 0.00125
Mo3 -0.00025 0.00004 0.00153
Mo4 -0.00758 -0.00047 0.00051
Mo5 0.00043 -0.00046 -0.00025
Mo6 0.00072 0.00026 -0.00031
Mo7 -0.00204 -0.00119 -0.00014
Mo8 0.00019 -0.00020 0.00230
Mo9 -0.00498 -0.00193 -0.00261
Mo10 -0.00606 0.00070 -0.00107
Mo11 -0.00540 0.00431 -0.00288
Mo12 -0.00245 -0.00036 -0.00323
Hf1 0.00035 -0.00065 0.00110
Hf2 0.00026 0.00018 0.00142
Hf3 -0.00022 0.00039 -0.00121
Hf4 -0.00170 0.00009 -0.00048
Hf5 -0.00014 0.00020 0.00016
Hf6 -0.00012 0.00041 -0.00385
Hf7 -0.00034 0.00037 0.00016
Hf8 -0.00002 -0.00009 0.00041
Hf9 -0.00150 -0.00198 -0.00279
Hf10 -0.00101 0.00086 0.00178
Hf11 -0.00099 0.00200 0.00120
Hf12 0.00617 -0.00027 0.00018
Hf13 0.00234 -0.00096 -0.00024
Hf14 0.00095 -0.00001 -0.00131
Hf15 0.00513 0.00186 -0.00189
Hf16 0.00252 -0.00204 -0.00044
Hf17 -0.05086 -0.00101 -0.00106
Hf18 0.11311 -0.00163 0.00701
Hf19 0.00488 0.00037 0.00158
Hf20 0.00095 -0.00029 -0.00040
Hf21 -0.02237 0.00217 0.00458
Hf22 -0.02676 0.00037 0.00359
Hf23 -0.00044 0.00040 -0.00219
Hf24 -0.00307 -0.00292 -0.00310

Hf18 moved by 0.00743 0.01303 0.00000; energy -448492.766208
Ga1 -0.00006 0.00019 -0.00002
Ga2 -0.00027 -0.00011 -0.00022
Ga3 0.00054 0.00127 0.00032
Mo1 -0.00021 0.00009 0.00006
Mo2 0.00010 0.00032 0.00113
Mo3 0.00002 -0.00022 0.00014
Mo4 0.00329 0.00441 -0.00165
Mo5 0.00023 -0.00041 -0.00045
Mo6 0.00072 0.00023 -0.00035
Mo7 -0.00220 -0.00128 0.00058
Mo8 0.00000 -0.00014 0.00307
Mo9 0.00494 0.00636 -0.00057
Mo10 0.00155 0.00564 0.00074
Mo11 0.00522 0.00088 -0.00070
Mo12 -0.00421 0.00354 -0.00081
Hf1 0.00040 -0.00043 0.00101
Hf2 0.00008 -0.00009 0.00172
Hf3 -0.00014 0.00043 -0.00119
Hf4 -0.00168 0.00010 -0.00027
Hf5 -0.00006 0.00027 0.00003
Hf6 0.00027 0.00058 -0.00392
Hf7 -0.00033 0.00060 0.00027
Hf8 0.00008 -0.00034 0.00026
Hf9 -0.00154 -0.00196 -0.00254
Hf10 -0.00078 0.00091 0.00194
Hf11 0.00137 0.00197 0.00139
Hf12 -0.00329 -0.00565 0.00094
Hf13 0.00213 -0.00081 -0.00030
Hf14 0.00111 -0.00007 -0.00135
Hf15 -0.00185 -0.00291 -0.00087
Hf16 0.00247 -0.00151 -0.00034
Hf17 0.02728 0.04651 -0.00100
Hf18 -0.05682 -0.09491 0.00012
Hf19 -0.00119 -0.00551 0.00094
Hf20 -0.00115 -0.00088 -0.00043
Hf21 0.00817 0.01507 0.00121
Hf22 0.01220 0.02273 0.00114
Hf23 0.00099 0.00041 -0.00119
Hf24 0.00262 0.00473 0.00115

Hf18 moved by -0.00743 -0.01303 0.00000; energy -448492.766314
Ga1 -0.00002 0.00012 -0.00004
Ga2 -0.00029 -0.00020 -0.00041
Ga3 0.00035 0.00149 0.00061
Mo1 -0.00010 0.00007 0.00022
Mo2 -0.00001 -0.00001 0.00122
Mo3 -0.00028 -0.00009 0.00155
Mo4 -0.00421 -0.00547 0.00112
Mo5 0.00044 -0.00039 -0.00036
Mo6 0.00067 0.00021 -0.00028
Mo7 -0.00142 -0.00092 -0.00038
Mo8 0.00048 -0.00016 0.00163
Mo9 -0.00325 -0.00671 0.00018
Mo10 -0.00193 -0.00538 -0.00235
Mo11 -0.00602 0.00065 -0.00083
Mo12 0.00339 -0.00328 -0.00131
Hf1 0.00035 -0.00078 0.00081
Hf2 0.00033 0.00028 0.00173
Hf3 -0.00021 0.00030 -0.00130
Hf4 -0.00165 0.00016 -0.00051
Hf5 -0.00020 0.00041 0.00025
Hf6 0.00010 0.00015 -0.00391
Hf7 -0.00044 0.00037 0.00020
Hf8 0.00001 -0.00006 0.00058
Hf9 -0.00140 -0.00166 -0.00257
Hf10 -0.00119 0.00063 0.00199
Hf11 -0.00100 0.00036 0.00192
Hf12 0.00349 0.00494 0.00037
Hf13 0.00213 -0.00110 -0.00041
Hf14 0.00094 0.00004 -0.00131
Hf15 0.00239 0.00559 -0.00135
Hf16 0.00281 -0.00196 -0.00110
Hf17 -0.02617 -0.04819 -0.00096
Hf18 0.05366 0.09740 0.00087
Hf19 0.00402 0.00412 0.00103
Hf20 0.00003 0.00096 -0.00026
Hf21 -0.00985 -0.01390 0.00033
Hf22 -0.01326 -0.02202 0.00293
Hf23 0.00015 -0.00013 -0.00139
Hf24 -0.00285 -0.00584 0.00148

Hf18 moved by 0.00070 0.00045 0.01498; energy -448492.766221
Ga1 -0.00012 0.00025 0.00014
Ga2 -0.00018 -0.00019 -0.00011
Ga3 0.00045 0.00166 0.00020
Mo1 -0.00028 0.00017 0.00007
Mo2 -0.00113 0.00089 0.00054
Mo3 0.00037 -0.00008 0.00105
Mo4 0.00037 -0.00605 0.01431
Mo5 0.00034 -0.00049 -0.00046
Mo6 0.00060 0.00020 -0.00015
Mo7 -0.00019 -0.00209 -0.00042
Mo8 0.00038 -0.00074 0.00286
Mo9 -0.00300 0.00248 0.01224
Mo10 0.00485 0.00310 0.01402
Mo11 0.00376 0.00347 0.00933
Mo12 -0.00129 -0.00458 0.00967
Hf1 0.00065 -0.00082 0.00227
Hf2 0.00027 0.00025 0.00118
Hf3 -0.00017 0.00039 -0.00121
Hf4 -0.00159 0.00013 -0.00032
Hf5 -0.00028 0.00041 0.00018
Hf6 0.00026 0.00039 -0.00516
Hf7 -0.00050 0.00048 0.00028
Hf8 0.00004 -0.00037 0.00048
Hf9 -0.00178 -0.00198 -0.00258
Hf10 -0.00116 0.00091 0.00259
Hf11 -0.00138 0.00191 0.00126
Hf12 0.00027 -0.00171 0.00236
Hf13 0.00273 -0.00062 -0.00056
Hf14 0.00090 0.00014 -0.00130
Hf15 -0.00149 0.00132 -0.00134
Hf16 0.00298 -0.00127 -0.00028
Hf17 0.00183 0.00163 0.00327
Hf18 -0.01227 0.00050 -0.11415
Hf19 0.00100 -0.00049 0.00401
Hf20 -0.00023 -0.00002 0.00050
Hf21 -0.00352 0.00377 0.01372
Hf22 0.00086 0.00154 0.01819
Hf23 0.00233 -0.00099 -0.00420
Hf24 0.00532 -0.00347 0.01756

Hf18 moved by -0.00070 -0.00045 -0.01498; energy -448492.766232
Ga1 0.00004 0.00005 -0.00020
Ga2 -0.00038 -0.00012 -0.00053
Ga3 0.00042 0.00110 0.00074
Mo1 -0.00002 -0.00001 0.00023
Mo2 0.00125 -0.00059 0.00176
Mo3 -0.00065 -0.00027 0.00063
Mo4 -0.00134 0.00444 -0.01425
Mo5 0.00033 -0.00031 -0.00035
Mo6 0.00079 0.00024 -0.00049
Mo7 -0.00337 -0.00015 0.00060
Mo8 0.00012 0.00048 0.00181
Mo9 0.00417 -0.00257 -0.01191
Mo10 -0.00484 -0.00243 -0.01500
Mo11 -0.00460 -0.00212 -0.01127
Mo12 0.00071 0.00493 -0.01214
Hf1 0.00011 -0.00039 -0.00052
Hf2 0.00014 -0.00008 0.00229
Hf3 -0.00017 0.00032 -0.00129
Hf4 -0.00174 0.00013 -0.00045
Hf5 0.00002 0.00028 0.00012
Hf6 0.00009 0.00035 -0.00263
Hf7 -0.00027 0.00051 0.00019
Hf8 0.00004 -0.00004 0.00035
Hf9 -0.00118 -0.00167 -0.00253
Hf10 -0.00080 0.00066 0.00135
Hf11 0.00178 0.00049 0.00195
Hf12 -0.00018 0.00102 -0.00121
Hf13 0.00151 -0.00126 -0.00016
Hf14 0.00116 -0.00017 -0.00137
Hf15 0.00199 0.00133 -0.00103
Hf16 0.00235 -0.00222 -0.00112
Hf17 -0.00314 -0.00181 -0.00534
Hf18 0.01086 0.00075 0.11558
Hf19 0.00181 -0.00088 -0.00209
Hf20 -0.00089 0.00010 -0.00115
Hf21 0.00247 -0.00297 -0.01169
Hf22 -0.00120 -0.00113 -0.01498
Hf23 -0.00119 0.00128 0.00183
Hf24 -0.00619 0.00273 -0.01576

Hf19 moved by 0.01500 0.00000 0.00000; energy -448492.766133
Ga1 0.00002 0.00016 0.00002
Ga2 -0.00019 -0.00001 -0.00031
Ga3 0.00044 0.00139 0.00042
Mo1 -0.00018 0.00005 0.00004
Mo2 0.00463 0.00008 0.00280
Mo3 0.00483 -0.00057 -0.00214
Mo4 -0.00080 -0.00057 -0.00035
Mo5 0.00032 -0.00040 -0.00033
Mo6 0.00076 0.00020 -0.00031
Mo7 -0.00157 -0.00127 0.00014
Mo8 0.00528 0.00104 0.00183
Mo9 0.00115 -0.00037 0.00029
Mo10 -0.00017 0.00027 -0.00103
Mo11 0.01104 0.00101 -0.00349
Mo12 0.01319 -0.00153 -0.00566
Hf1 -0.00180 -0.00137 0.00139
Hf2 0.00109 0.00049 0.00218
Hf3 -0.00021 0.00044 -0.00131
Hf4 -0.00170 0.00018 -0.00032
Hf5 -0.00052 0.00046 -0.00012
Hf6 -0.00347 0.00025 -0.00418
Hf7 -0.00040 0.00050 0.00030
Hf8 0.00017 -0.00037 0.00063
Hf9 -0.00149 -0.00186 -0.00263
Hf10 -0.00102 0.00078 0.00198
Hf11 -0.00010 0.00124 0.00133
Hf12 0.00037 -0.00031 0.00049
Hf13 0.00209 -0.00084 -0.00035
Hf14 0.00103 0.00002 -0.00130
Hf15 0.00028 0.00137 -0.00151
Hf16 0.00258 -0.00178 -0.00055
Hf17 -0.00451 -0.00037 -0.00197
Hf18 -0.00427 -0.00030 0.00058
Hf19 -0.13013 -0.00522 0.00379
Hf20 0.03267 0.00057 0.00255
Hf21 0.00053 0.00356 0.00170
Hf22 0.00008 0.00038 0.00131
Hf23 0.05767 -0.00433 0.00016
Hf24 0.01230 0.00704 0.00390

Hf19 moved by -0.01500 0.00000 0.00000; energy -448492.766079
Ga1 -0.00011 0.00015 -0.00009
Ga2 -0.00037 -0.00030 -0.00033
Ga3 0.00043 0.00136 0.00052
Mo1 -0.00012 0.00010 0.00024
Mo2 -0.00465 0.00027 -0.00066
Mo3 -0.00500 0.00021 0.00374
Mo4 -0.00015 -0.00051 -0.00019
Mo5 0.00034 -0.00041 -0.00047
Mo6 0.00064 0.00024 -0.00032
Mo7 -0.00199 -0.00096 0.00004
Mo8 -0.00475 -0.00132 0.00276
Mo9 0.00036 0.00005 -0.00066
Mo10 -0.00026 0.00013 -0.00071
Mo11 -0.01195 0.00076 0.00266
Mo12 -0.01406 0.00192 0.00403
Hf1 0.00256 0.00019 0.00040
Hf2 -0.00066 -0.00030 0.00126
Hf3 -0.00014 0.00028 -0.00118
Hf4 -0.00163 0.00009 -0.00045
Hf5 0.00026 0.00024 0.00045
Hf6 0.00380 0.00042 -0.00366
Hf7 -0.00037 0.00047 0.00017
Hf8 -0.00009 -0.00005 0.00021
Hf9 -0.00147 -0.00178 -0.00249
Hf10 -0.00095 0.00079 0.00197
Hf11 0.00051 0.00117 0.00192
Hf12 -0.00024 -0.00035 0.00082
Hf13 0.00217 -0.00107 -0.00035
Hf14 0.00103 -0.00005 -0.00137
Hf15 0.00023 0.00126 -0.00083
Hf16 0.00275 -0.00174 -0.00084
Hf17 0.00320 0.00009 0.00005
Hf18 0.00268 0.00173 0.00101
Hf19 0.13293 0.00444 -0.00150
Hf20 -0.03368 0.00055 -0.00384
Hf21 -0.00156 -0.00280 0.00068
Hf22 -0.00049 -0.00002 0.00157
Hf23 -0.05651 0.00257 -0.00329
Hf24 -0.01269 -0.00783 -0.00126

Hf19 moved by 0.00743 0.01303 0.00000; energy -448492.766049
Ga1 -0.00006 0.00011 0.00009
Ga2 -0.00026 -0.00011 -0.00018
Ga3 0.00042 0.00140 0.00050
Mo1 -0.00014 0.00009 0.00011
Mo2 0.00272 0.00479 0.00073
Mo3 0.00303 0.00439 -0.00230
Mo4 -0.00058 -0.00050 -0.00040
Mo5 0.00033 -0.00036 -0.00038
Mo6 0.00071 0.00021 -0.00034
Mo7 -0.00161 -0.00124 0.00005
Mo8 0.00214 0.00502 0.00505
Mo9 0.00092 0.00011 -0.00006
Mo10 -0.00017 0.00003 -0.00076
Mo11 0.00254 0.01167 0.00130
Mo12 0.00786 0.00770 -0.00300
Hf1 -0.00108 -0.00372 0.00112
Hf2 0.00066 0.00067 0.00158
Hf3 -0.00015 0.00047 -0.00146
Hf4 -0.00168 0.00016 -0.00041
Hf5 -0.00013 0.00018 0.00008
Hf6 -0.00149 -0.00250 -0.00414
Hf7 -0.00042 0.00037 0.00037
Hf8 0.00009 -0.00026 0.00058
Hf9 -0.00149 -0.00181 -0.00254
Hf10 -0.00103 0.00073 0.00201
Hf11 0.00010 0.00133 0.00164
Hf12 0.00016 -0.00017 0.00057
Hf13 0.00210 -0.00088 -0.00033
Hf14 0.00099 0.00002 -0.00137
Hf15 0.00035 0.00119 -0.00127
Hf16 0.00252 -0.00183 -0.00057
Hf17 -0.00257 -0.00354 -0.00099
Hf18 -0.00343 -0.00409 0.00100
Hf19 -0.06774 -0.12039 0.00149
Hf20 0.01625 0.02781 -0.00076
Hf21 0.00273 0.00600 0.00138
Hf22 0.00003 0.00066 0.00131
Hf23 0.02492 0.04406 -0.00126
Hf24 0.01245 0.02222 0.00158

Hf19 moved by -0.00743 -0.01303 0.00000; energy -448492.766062
Ga1 -0.00003 0.00019 -0.00016
Ga2 -0.00030 -0.00020 -0.00046
Ga3 0.00044 0.00135 0.00043
Mo1 -0.00016 0.00006 0.00017
Mo2 -0.00268 -0.00444 0.00152
Mo3 -0.00324 -0.00471 0.00385
Mo4 -0.00037 -0.00058 -0.00018
Mo5 0.00033 -0.00045 -0.00042
Mo6 0.00068 0.00023 -0.00028
Mo7 -0.00194 -0.00099 0.00014
Mo8 -0.00165 -0.00537 -0.00054
Mo9 0.00059 -0.00043 -0.00026
Mo10 -0.00026 0.00038 -0.00098
Mo11 -0.00323 -0.01001 -0.00252
Mo12 -0.00863 -0.00761 0.00119
Hf1 0.00186 0.00249 0.00066
Hf2 -0.00025 -0.00051 0.00187
Hf3 -0.00020 0.00024 -0.00104
Hf4 -0.00166 0.00011 -0.00036
Hf5 -0.00012 0.00052 0.00025
Hf6 0.00180 0.00327 -0.00372
Hf7 -0.00035 0.00062 0.00011
Hf8 -0.00001 -0.00016 0.00025
Hf9 -0.00147 -0.00183 -0.00258
Hf10 -0.00094 0.00084 0.00194
Hf11 0.00031 0.00108 0.00162
Hf12 -0.00003 -0.00048 0.00074
Hf13 0.00216 -0.00103 -0.00037
Hf14 0.00107 -0.00005 -0.00130
Hf15 0.00017 0.00142 -0.00108
Hf16 0.00281 -0.00169 -0.00082
Hf17 0.00120 0.00337 -0.00096
Hf18 0.00188 0.00547 0.00053
Hf19 0.07104 0.11878 0.00045
Hf20 -0.01649 -0.02823 -0.00043
Hf21 -0.00376 -0.00515 0.00081
Hf22 -0.00043 -0.00031 0.00160
Hf23 -0.02538 -0.04289 -0.00169
Hf24 -0.01276 -0.02330 0.00202

Hf19 moved by 0.00070 0.00045 0.01498; energy -448492.766158
Ga1 0.00016 0.00051 -0.00012
Ga2 -0.00049 0.00007 -0.00052
Ga3 0.00037 0.00141 0.00044
Mo1 -0.00014 -0.00005 0.00022
Mo2 -0.00321 0.00249 0.01393
Mo3 0.00344 0.00161 0.01381
Mo4 -0.00034 -0.00019 -0.00004
Mo5 0.00028 -0.00047 -0.00049
Mo6 0.00079 0.00014 -0.00038
Mo7 -0.00163 -0.00138 0.00021
Mo8 0.00062 -0.00420 0.01572
Mo9 0.00102 -0.00033 -0.00102
Mo10 -0.00053 0.00006 -0.00080
Mo11 -0.00468 -0.00215 0.00585
Mo12 0.00030 0.00592 0.00476
Hf1 0.00042 -0.00085 0.00096
Hf2 0.00077 0.00024 -0.00025
Hf3 -0.00014 0.00000 -0.00131
Hf4 -0.00168 0.00039 -0.00054
Hf5 -0.00023 0.00016 0.00077
Hf6 -0.00025 0.00014 -0.00483
Hf7 -0.00050 0.00054 0.00049
Hf8 0.00009 -0.00003 0.00030
Hf9 -0.00154 -0.00177 -0.00239
Hf10 -0.00101 0.00088 0.00179
Hf11 0.00043 0.00108 0.00158
Hf12 0.00000 -0.00023 0.00046
Hf13 0.00225 -0.00105 -0.00033
Hf14 0.00101 -0.00006 -0.00133
Hf15 -0.00004 0.00163 -0.00176
Hf16 0.00255 -0.00170 -0.00069
Hf17 -0.00045 -0.00062 0.00102
Hf18 -0.00164 0.00082 0.00381
Hf19 -0.00216 -0.00593 -0.11880
Hf20 -0.00003 0.00157 0.02044
Hf21 0.00223 -0.00039 0.02659
Hf22 -0.00012 0.00017 -0.00044
Hf23 0.00304 0.00146 0.00176
Hf24 0.00103 0.00009 0.02116

Hf19 moved by -0.00070 -0.00045 -0.01498; energy -448492.766226
Ga1 -0.00024 -0.00021 0.00007
Ga2 -0.00007 -0.00039 -0.00012
Ga3 0.00050 0.00134 0.00049
Mo1 -0.00017 0.00019 0.00007
Mo2 0.00374 -0.00244 -0.01237
Mo3 -0.00414 -0.00214 -0.01280
Mo4 -0.00062 -0.00089 -0.00054
Mo5 0.00038 -0.00034 -0.00031
Mo6 0.00061 0.00030 -0.00025
Mo7 -0.00193 -0.00087 -0.00002
Mo8 -0.00019 0.00440 -0.01173
Mo9 0.00049 0.00001 0.00059
Mo10 0.00010 0.00035 -0.00095
Mo11 0.00369 0.00373 -0.00694
Mo12 -0.00119 -0.00554 -0.00635
Hf1 0.00031 -0.00036 0.00086
Hf2 -0.00034 -0.00007 0.00375
Hf3 -0.00020 0.00071 -0.00117
Hf4 -0.00165 -0.00013 -0.00021
Hf5 -0.00003 0.00054 -0.00049
Hf6 0.00064 0.00057 -0.00289
Hf7 -0.00028 0.00046 -0.00001
Hf8 -0.00001 -0.00039 0.00051
Hf9 -0.00143 -0.00186 -0.00274
Hf10 -0.00096 0.00069 0.00215
Hf11 -0.00002 0.00133 0.00166
Hf12 0.00014 -0.00043 0.00085
Hf13 0.00201 -0.00086 -0.00037
Hf14 0.00106 0.00003 -0.00134
Hf15 0.00055 0.00100 -0.00060
Hf16 0.00277 -0.00181 -0.00068
Hf17 -0.00085 0.00041 -0.00300
Hf18 0.00002 0.00060 -0.00233
Hf19 0.00510 0.00447 0.12080
Hf20 -0.00109 -0.00155 -0.02136
Hf21 -0.00311 0.00115 -0.02310
Hf22 -0.00030 0.00019 0.00330
Hf23 -0.00199 -0.00119 -0.00389
Hf24 -0.00132 -0.00102 -0.01854

Hf20 moved by 0.01500 0.00000 0.00000; energy -448492.766043
Ga1 0.00001 0.00017 0.00001
Ga2 -0.00018 -0.00022 -0.00044
Ga3 0.00045 0.00136 0.00053
Mo1 -0.00019 0.00008 0.00017
Mo2 0.01404 0.00849 0.00387
Mo3 0.01413 -0.00885 -0.00232
Mo4 -0.00057 -0.00054 -0.00041
Mo5 0.00037 -0.00032 -0.00046
Mo6 0.00066 0.00017 -0.00029
Mo7 -0.00181 -0.00107 -0.00001
Mo8 0.03115 -0.00027 0.00206
Mo9 0.00065 -0.00010 -0.00021
Mo10 -0.00031 0.00023 -0.00117
Mo11 0.00363 0.00027 0.00071
Mo12 0.00255 0.00090 -0.00450
Hf1 -0.00655 -0.00007 0.00111
Hf2 -0.00675 -0.00013 0.00133
Hf3 -0.00015 0.00032 -0.00127
Hf4 -0.00147 0.00009 -0.00042
Hf5 0.00021 0.00027 -0.00025
Hf6 -0.00022 0.00041 -0.00229
Hf7 -0.00057 0.00055 0.00019
Hf8 -0.00017 -0.00022 0.00028
Hf9 -0.00151 -0.00180 -0.00258
Hf10 -0.00096 0.00077 0.00199
Hf11 0.00021 0.00109 0.00158
Hf12 -0.00016 -0.00035 0.00062
Hf13 0.00212 -0.00097 -0.00034
Hf14 0.00106 -0.00002 -0.00130
Hf15 0.00031 0.00137 -0.00117
Hf16 0.00275 -0.00169 -0.00065
Hf17 -0.00013 -0.00011 -0.00089
Hf18 -0.00230 0.00088 0.00114
Hf19 0.03453 -0.00126 0.00026
Hf20 -0.14071 -0.00196 0.00495
Hf21 -0.00194 0.00011 0.00086
Hf22 -0.00021 0.00034 0.00156
Hf23 0.05333 0.00411 -0.00069
Hf24 0.00470 -0.00202 -0.00155

Hf20 moved by -0.01500 0.00000 0.00000; energy -448492.766039
Ga1 -0.00010 0.00013 -0.00009
Ga2 -0.00037 -0.00009 -0.00022
Ga3 0.00041 0.00139 0.00041
Mo1 -0.00011 0.00007 0.00011
Mo2 -0.01388 -0.00838 -0.00173
Mo3 -0.01444 0.00824 0.00386
Mo4 -0.00038 -0.00054 -0.00018
Mo5 0.00029 -0.00048 -0.00034
Mo6 0.00074 0.00027 -0.00034
Mo7 -0.00174 -0.00116 0.00020
Mo8 -0.03057 -0.00001 0.00184
Mo9 0.00088 -0.00022 -0.00016
Mo10 -0.00014 0.00017 -0.00057
Mo11 -0.00444 0.00153 -0.00208
Mo12 -0.00342 -0.00080 0.00269
Hf1 0.00733 -0.00116 0.00050
Hf2 0.00716 0.00034 0.00191
Hf3 -0.00019 0.00039 -0.00121
Hf4 -0.00187 0.00017 -0.00035
Hf5 -0.00046 0.00041 0.00053
Hf6 0.00056 0.00036 -0.00516
Hf7 -0.00020 0.00043 0.00029
Hf8 0.00025 -0.00019 0.00050
Hf9 -0.00145 -0.00184 -0.00254
Hf10 -0.00101 0.00080 0.00196
Hf11 0.00021 0.00132 0.00168
Hf12 0.00028 -0.00030 0.00068
Hf13 0.00214 -0.00095 -0.00036
Hf14 0.00100 0.00000 -0.00137
Hf15 0.00020 0.00125 -0.00119
Hf16 0.00257 -0.00182 -0.00074
Hf17 -0.00119 -0.00008 -0.00113
Hf18 0.00071 0.00052 0.00034
Hf19 -0.03183 -0.00109 0.00228
Hf20 0.13948 0.00171 -0.00582
Hf21 0.00096 0.00070 0.00164
Hf22 -0.00019 0.00002 0.00128
Hf23 -0.05217 -0.00215 -0.00132
Hf24 -0.00503 0.00101 0.00421

Hf20 moved by 0.00743 0.01303 0.00000; energy -448492.766041
Ga1 -0.00028 0.00053 -0.00004
Ga2 0.00005 0.00026 -0.00045
Ga3 0.00047 0.00137 0.00049
Mo1 -0.00017 0.00019 0.00009
Mo2 0.01379 0.02481 0.00079
Mo3 0.00023 0.01566 -0.00234
Mo4 -0.00051 -0.00056 0.00010
Mo5 0.00027 -0.00045 -0.00031
Mo6 0.00073 0.00007 -0.00031
Mo7 -0.00183 -0.00113 -0.00007
Mo8 0.01499 0.00814 0.00539
Mo9 0.00078 -0.00022 -0.00023
Mo10 -0.00023 -0.00003 -0.00111
Mo11 0.00261 0.00321 0.00397
Mo12 -0.00008 0.00435 -0.00550
Hf1 -0.00278 -0.00631 0.00065
Hf2 -0.00332 -0.00577 0.00188
Hf3 -0.00027 0.00049 -0.00115
Hf4 -0.00159 0.00006 -0.00035
Hf5 0.00001 0.00026 0.00003
Hf6 -0.00005 0.00098 -0.00360
Hf7 -0.00039 0.00050 -0.00008
Hf8 -0.00010 -0.00012 0.00057
Hf9 -0.00149 -0.00176 -0.00255
Hf10 -0.00092 0.00083 0.00215
Hf11 0.00017 0.00115 0.00159
Hf12 0.00004 -0.00047 0.00060
Hf13 0.00217 -0.00089 -0.00043
Hf14 0.00107 -0.00004 -0.00131
Hf15 0.00030 0.00153 -0.00111
Hf16 0.00267 -0.00181 -0.00066
Hf17 -0.00034 0.00027 -0.00117
Hf18 -0.00127 -0.00028 0.00090
Hf19 0.01738 0.02755 0.00127
Hf20 -0.07176 -0.12191 -0.00042
Hf21 -0.00176 -0.00165 0.00112
Hf22 -0.00013 0.00049 0.00154
Hf23 0.03031 0.04914 -0.00112
Hf24 0.00121 0.00156 0.00117

Hf20 moved by -0.00743 -0.01303 0.00000; energy -448492.766027
Ga1 0.00018 -0.00022 -0.00003
Ga2 -0.00060 -0.00057 -0.00022
Ga3 0.00040 0.00138 0.00045
Mo1 -0.00014 -0.00004 0.00019
Mo2 -0.01374 -0.02447 0.00076
Mo3 -0.00067 -0.01595 0.00390
Mo4 -0.00043 -0.00052 -0.00068
Mo5 0.00039 -0.00036 -0.00050
Mo6 0.00066 0.00037 -0.00032
Mo7 -0.00171 -0.00111 0.00026
Mo8 -0.01462 -0.00831 -0.00088
Mo9 0.00074 -0.00010 -0.00015
Mo10 -0.00021 0.00042 -0.00063
Mo11 -0.00343 -0.00141 -0.00522
Mo12 -0.00087 -0.00422 0.00371
Hf1 0.00353 0.00512 0.00098
Hf2 0.00378 0.00590 0.00138
Hf3 -0.00007 0.00023 -0.00134
Hf4 -0.00174 0.00021 -0.00044
Hf5 -0.00027 0.00043 0.00023
Hf6 0.00041 -0.00024 -0.00385
Hf7 -0.00038 0.00049 0.00057
Hf8 0.00017 -0.00030 0.00022
Hf9 -0.00147 -0.00188 -0.00258
Hf10 -0.00105 0.00074 0.00180
Hf11 0.00024 0.00126 0.00166
Hf12 0.00008 -0.00017 0.00070
Hf13 0.00209 -0.00102 -0.00028
Hf14 0.00099 0.00002 -0.00136
Hf15 0.00021 0.00108 -0.00125
Hf16 0.00265 -0.00170 -0.00073
Hf17 -0.00098 -0.00046 -0.00084
Hf18 -0.00032 0.00168 0.00057
Hf19 -0.01552 -0.02838 0.00125
Hf20 0.07031 0.12217 -0.00040
Hf21 0.00082 0.00244 0.00136
Hf22 -0.00028 -0.00013 0.00130
Hf23 -0.02761 -0.04977 -0.00092
Hf24 -0.00154 -0.00262 0.00127

Hf20 moved by 0.00070 0.00045 0.01498; energy -448492.766136
Ga1 -0.00023 0.00002 -0.00014
Ga2 0.00004 -0.00001 -0.00050
Ga3 0.00045 0.00138 0.00045
Mo1 -0.00012 0.00015 0.00012
Mo2 -0.00288 0.00337 0.01502
Mo3 0.00265 0.00306 0.01468
Mo4 -0.00046 -0.00084 -0.00057
Mo5 0.00040 -0.00036 -0.00065
Mo6 0.00063 0.00018 -0.00052
Mo7 -0.00182 -0.00119 0.00007
Mo8 0.00038 -0.00386 0.01783
Mo9 0.00055 -0.00006 -0.00032
Mo10 0.00013 0.00036 -0.00104
Mo11 -0.00241 0.00325 0.00232
Mo12 -0.00384 0.00104 0.00137
Hf1 0.00003 -0.00071 0.00213
Hf2 -0.00023 -0.00043 0.00263
Hf3 -0.00005 0.00006 -0.00081
Hf4 -0.00165 0.00005 -0.00082
Hf5 0.00000 0.00041 -0.00077
Hf6 0.00120 0.00039 0.03473
Hf7 -0.00046 0.00071 0.00049
Hf8 -0.00002 -0.00012 0.00058
Hf9 -0.00142 -0.00178 -0.00270
Hf10 -0.00105 0.00080 0.00203
Hf11 0.00007 0.00130 0.00145
Hf12 0.00012 -0.00027 0.00057
Hf13 0.00220 -0.00098 -0.00035
Hf14 0.00099 -0.00003 -0.00104
Hf15 0.00037 0.00120 -0.00128
Hf16 0.00264 -0.00177 -0.00049
Hf17 -0.00092 0.00012 -0.00049
Hf18 -0.00078 0.00053 0.00158
Hf19 0.00617 -0.00171 0.02185
Hf20 -0.00167 -0.00739 -0.13602
Hf21 -0.00024 0.00010 0.00237
Hf22 -0.00038 0.00020 0.00076
Hf23 0.00451 0.00135 0.00470
Hf24 -0.00290 0.00149 0.02079

Hf20 moved by -0.00070 -0.00045 -0.01498; energy -448492.766008
Ga1 0.00014 0.00028 0.00010
Ga2 -0.00059 -0.00030 -0.00012
Ga3 0.00042 0.00137 0.00048
Mo1 -0.00018 0.00000 0.00016
Mo2 0.00300 -0.00316 -0.01317
Mo3 -0.00298 -0.00345 -0.01347
Mo4 -0.00049 -0.00025 -0.00002
Mo5 0.00026 -0.00044 -0.00014
Mo6 0.00076 0.00026 -0.00010
Mo7 -0.00173 -0.00104 0.00012
Mo8 0.00005 0.00365 -0.01367
Mo9 0.00096 -0.00025 -0.00006
Mo10 -0.00055 0.00004 -0.00071
Mo11 0.00158 -0.00176 -0.00340
Mo12 0.00316 -0.00073 -0.00297
Hf1 0.00075 -0.00048 -0.00032
Hf2 0.00065 0.00056 0.00077
Hf3 -0.00029 0.00066 -0.00170
Hf4 -0.00168 0.00022 0.00007
Hf5 -0.00027 0.00028 0.00101
Hf6 -0.00081 0.00038 -0.04379
Hf7 -0.00031 0.00027 -0.00002
Hf8 0.00010 -0.00029 0.00024
Hf9 -0.00155 -0.00185 -0.00242
Hf10 -0.00092 0.00076 0.00191
Hf11 0.00034 0.00111 0.00181
Hf12 0.00001 -0.00038 0.00074
Hf13 0.00206 -0.00093 -0.00036
Hf14 0.00107 0.00000 -0.00163
Hf15 0.00016 0.00141 -0.00107
Hf16 0.00268 -0.00174 -0.00089
Hf17 -0.00038 -0.00032 -0.00154
Hf18 -0.00083 0.00089 -0.00011
Hf19 -0.00330 0.00036 -0.01972
Hf20 0.00072 0.00734 0.13694
Hf21 -0.00075 0.00070 0.00007
Hf22 -0.00003 0.00016 0.00204
Hf23 -0.00334 -0.00102 -0.00760
Hf24 0.00212 -0.00229 -0.01744

Hf21 moved by 0.01500 0.00000 0.00000; energy -448492.766466
Ga1 -0.00008 0.00004 -0.00001
Ga2 -0.00032 -0.00011 -0.00029
Ga3 0.00041 0.00132 0.00024
Mo1 -0.00018 0.00015 0.00016
Mo2 -0.00028 0.00023 0.00221
Mo3 -0.00017 -0.00032 0.00077
Mo4 -0.00364 -0.00067 -0.00025
Mo5 0.00041 -0.00047 -0.00035
Mo6 0.00070 0.00021 -0.00024
Mo7 -0.00164 -0.00111 -0.00006
Mo8 0.00054 -0.00030 0.00212
Mo9 0.00151 -0.00179 -0.00011
Mo10 0.00202 0.00238 -0.00084
Mo11 0.02335 0.00308 -0.00292
Mo12 0.00956 -0.01278 -0.00192
Hf1 0.00073 -0.00055 0.00096
Hf2 -0.00012 0.00003 0.00147
Hf3 -0.00022 0.00046 -0.00113
Hf4 -0.00168 0.00010 -0.00040
Hf5 -0.00002 0.00028 0.00003
Hf6 0.00039 0.00052 -0.00385
Hf7 -0.00032 0.00045 0.00016
Hf8 0.00008 -0.00011 0.00049
Hf9 -0.00164 -0.00184 -0.00269
Hf10 -0.00092 0.00075 0.00207
Hf11 0.00080 0.00134 0.00139
Hf12 0.00027 -0.00034 0.00044
Hf13 0.00208 -0.00078 -0.00034
Hf14 0.00097 -0.00003 -0.00132
Hf15 0.00137 0.00153 -0.00039
Hf16 0.00257 -0.00203 -0.00041
Hf17 0.01550 0.00202 0.00096
Hf18 0.02119 -0.00110 -0.00283
Hf19 0.00248 0.00247 0.00359
Hf20 -0.00201 -0.00057 -0.00001
Hf21 -0.07415 -0.01500 0.00245
Hf22 -0.01042 -0.00093 0.00122
Hf23 -0.00582 -0.00165 -0.00217
Hf24 0.01670 0.02515 0.00177

Hf21 moved by -0.01500 0.00000 0.00000; energy -448492.766618
Ga1 -0.00001 0.00027 -0.00005
Ga2 -0.00024 -0.00021 -0.00035
Ga3 0.00046 0.00143 0.00069
Mo1 -0.00012 0.00000 0.00012
Mo2 0.00038 0.00007 0.00015
Mo3 -0.00009 0.00000 0.00100
Mo4 0.00271 -0.00040 -0.00036
Mo5 0.00026 -0.00033 -0.00046
Mo6 0.00070 0.00024 -0.00039
Mo7 -0.00190 -0.00113 0.00023
Mo8 -0.00006 0.00002 0.00261
Mo9 0.00004 0.00146 -0.00035
Mo10 -0.00244 -0.00201 -0.00092
Mo11 -0.02409 -0.00142 0.00103
Mo12 -0.01035 0.01292 -0.00035
Hf1 0.00003 -0.00065 0.00079
Hf2 0.00053 0.00012 0.00197
Hf3 -0.00012 0.00025 -0.00137
Hf4 -0.00166 0.00017 -0.00038
Hf5 -0.00024 0.00042 0.00030
Hf6 -0.00004 0.00022 -0.00398
Hf7 -0.00045 0.00054 0.00031
Hf8 0.00000 -0.00029 0.00035
Hf9 -0.00133 -0.00179 -0.00242
Hf10 -0.00105 0.00082 0.00186
Hf11 -0.00040 0.00109 0.00194
Hf12 -0.00013 -0.00030 0.00087
Hf13 0.00218 -0.00113 -0.00037
Hf14 0.00109 0.00001 -0.00135
Hf15 -0.00084 0.00105 -0.00191
Hf16 0.00273 -0.00147 -0.00098
Hf17 -0.01705 -0.00281 -0.00218
Hf18 -0.02272 0.00320 0.00510
Hf19 0.00040 -0.00381 -0.00148
Hf20 0.00089 0.00075 -0.00069
Hf21 0.07313 0.01581 0.00006
Hf22 0.01002 0.00132 0.00121
Hf23 0.00696 0.00175 -0.00047
Hf24 -0.01718 -0.02617 0.00024

Hf21 moved by 0.00743 0.01303 0.00000; energy -448492.766433
Ga1 -0.00006 0.00003 -0.00003
Ga2 -0.00028 -0.00018 -0.00042
Ga3 0.00046 0.00149 0.00036
Mo1 -0.00017 0.00013 0.00010
Mo2 -0.00012 -0.00018 0.00123
Mo3 -0.00016 -0.00026 0.00059
Mo4 -0.00255 0.00186 -0.00054
Mo5 0.00037 -0.00042 -0.00032
Mo6 0.00069 0.00018 -0.00031
Mo7 -0.00207 -0.00139 0.00031
Mo8 0.00028 -0.00029 0.00252
Mo9 -0.00010 -0.00163 0.00004
Mo10 0.00337 -0.00043 -0.00109
Mo11 0.00606 0.00497 -0.00319
Mo12 -0.00033 0.00891 0.00025
Hf1 0.00056 -0.00024 0.00078
Hf2 0.00008 -0.00032 0.00184
Hf3 -0.00023 0.00041 -0.00120
Hf4 -0.00166 0.00015 -0.00043
Hf5 -0.00012 0.00062 0.00005
Hf6 0.00027 0.00081 -0.00376
Hf7 -0.00024 0.00039 0.00020
Hf8 -0.00004 -0.00008 0.00065
Hf9 -0.00160 -0.00162 -0.00247
Hf10 -0.00090 0.00065 0.00199
Hf11 0.00055 0.00217 0.00167
Hf12 -0.00007 0.00019 0.00037
Hf13 0.00211 -0.00089 -0.00038
Hf14 0.00104 -0.00010 -0.00137
Hf15 0.00084 0.00149 -0.00078
Hf16 0.00281 -0.00153 -0.00125
Hf17 0.00936 0.01855 -0.00065
Hf18 0.00845 0.01504 0.00159
Hf19 0.00467 0.00489 0.00147
Hf20 -0.00154 -0.00219 -0.00033
Hf21 -0.05038 -0.08694 0.00083
Hf22 -0.00619 -0.01028 0.00151
Hf23 -0.00416 -0.00733 -0.00130
Hf24 0.03098 0.05340 0.00148

Hf21 moved by -0.00743 -0.01303 0.00000; energy -448492.766242
Ga1 -0.00002 0.00027 -0.00003
Ga2 -0.00028 -0.00014 -0.00023
Ga3 0.00041 0.00126 0.00057
Mo1 -0.00014 0.00003 0.00018
Mo2 0.00022 0.00049 0.00104
Mo3 -0.00010 -0.00006 0.00118
Mo4 0.00160 -0.00296 -0.00006
Mo5 0.00030 -0.00038 -0.00049
Mo6 0.00071 0.00026 -0.00032
Mo7 -0.00149 -0.00084 -0.00014
Mo8 0.00019 -0.00001 0.00225
Mo9 0.00166 0.00130 -0.00049
Mo10 -0.00380 0.00082 -0.00069
Mo11 -0.00689 -0.00344 0.00151
Mo12 -0.00043 -0.00862 -0.00241
Hf1 0.00020 -0.00097 0.00099
Hf2 0.00032 0.00048 0.00160
Hf3 -0.00012 0.00031 -0.00130
Hf4 -0.00167 0.00012 -0.00034
Hf5 -0.00013 0.00007 0.00026
Hf6 0.00010 -0.00007 -0.00404
Hf7 -0.00052 0.00059 0.00027
Hf8 0.00011 -0.00033 0.00019
Hf9 -0.00137 -0.00202 -0.00264
Hf10 -0.00107 0.00092 0.00196
Hf11 -0.00014 0.00025 0.00163
Hf12 0.00022 -0.00086 0.00094
Hf13 0.00213 -0.00103 -0.00032
Hf14 0.00103 0.00007 -0.00129
Hf15 -0.00035 0.00113 -0.00154
Hf16 0.00251 -0.00197 -0.00015
Hf17 -0.01112 -0.01844 -0.00064
Hf18 -0.00962 -0.01390 0.00041
Hf19 -0.00189 -0.00623 0.00079
Hf20 0.00041 0.00226 -0.00029
Hf21 0.04939 0.08767 0.00200
Hf22 0.00573 0.01071 0.00095
Hf23 0.00526 0.00764 -0.00120
Hf24 -0.03137 -0.05438 -0.00012

Hf21 moved by 0.00070 0.00045 0.01498; energy -448492.765701
Ga1 0.00002 0.00018 -0.00023
Ga2 -0.00030 -0.00025 -0.00044
Ga3 0.00060 0.00129 0.00042
Mo1 -0.00016 0.00011 -0.00003
Mo2 0.00065 -0.00027 0.00238
Mo3 -0.00077 -0.00094 0.00098
Mo4 -0.00127 -0.00055 0.00598
Mo5 0.00036 -0.00046 -0.00028
Mo6 0.00074 0.00015 -0.00036
Mo7 -0.00139 -0.00074 -0.00069
Mo8 0.00047 0.00091 0.00232
Mo9 0.00087 -0.00032 0.00741
Mo10 -0.00089 0.00103 0.00447
Mo11 0.00187 0.00245 0.02305
Mo12 0.00027 -0.00189 0.02247
Hf1 0.00068 -0.00077 -0.00076
Hf2 0.00041 -0.00025 0.00245
Hf3 -0.00025 0.00046 -0.00135
Hf4 -0.00163 0.00023 -0.00048
Hf5 -0.00026 0.00060 0.00062
Hf6 0.00024 0.00021 -0.00440
Hf7 -0.00044 0.00032 0.00021
Hf8 0.00000 0.00001 0.00041
Hf9 -0.00126 -0.00175 -0.00278
Hf10 -0.00118 0.00065 0.00226
Hf11 0.00017 0.00119 0.00077
Hf12 -0.00012 0.00036 0.00129
Hf13 0.00220 -0.00112 -0.00050
Hf14 0.00086 0.00016 -0.00112
Hf15 0.00049 0.00070 -0.00155
Hf16 0.00244 -0.00158 0.00053
Hf17 0.00044 0.00010 0.01028
Hf18 -0.00363 0.00385 0.01360
Hf19 0.00206 -0.00036 0.02526
Hf20 -0.00105 0.00004 0.00088
Hf21 -0.00311 -0.00445 -0.19705
Hf22 -0.00010 -0.00057 0.06390
Hf23 -0.00008 -0.00003 0.00012
Hf24 0.00206 0.00133 0.01997

Hf21 moved by -0.00070 -0.00045 -0.01498; energy -448492.765515
Ga1 -0.00010 0.00012 0.00017
Ga2 -0.00027 -0.00007 -0.00020
Ga3 0.00027 0.00146 0.00052
Mo1 -0.00015 0.00004 0.00030
Mo2 -0.00047 0.00054 -0.00007
Mo3 0.00046 0.00061 0.00075
Mo4 0.00032 -0.00053 -0.00648
Mo5 0.00030 -0.00034 -0.00052
Mo6 0.00066 0.00029 -0.00028
Mo7 -0.00214 -0.00149 0.00088
Mo8 0.00000 -0.00115 0.00243
Mo9 0.00065 0.00004 -0.00763
Mo10 0.00049 -0.00065 -0.00611
Mo11 -0.00284 -0.00063 -0.02454
Mo12 -0.00119 0.00211 -0.02445
Hf1 0.00009 -0.00046 0.00254
Hf2 0.00000 0.00042 0.00103
Hf3 -0.00009 0.00025 -0.00114
Hf4 -0.00171 0.00004 -0.00028
Hf5 0.00000 0.00010 -0.00032
Hf6 0.00012 0.00053 -0.00343
Hf7 -0.00033 0.00067 0.00027
Hf8 0.00008 -0.00042 0.00042
Hf9 -0.00171 -0.00188 -0.00233
Hf10 -0.00079 0.00092 0.00169
Hf11 0.00017 0.00124 0.00248
Hf12 0.00027 -0.00097 -0.00008
Hf13 0.00204 -0.00079 -0.00019
Hf14 0.00121 -0.00020 -0.00154
Hf15 0.00007 0.00190 -0.00081
Hf16 0.00288 -0.00194 -0.00196
Hf17 -0.00165 -0.00027 -0.01178
Hf18 0.00208 -0.00239 -0.01181
Hf19 0.00076 -0.00099 -0.02455
Hf20 -0.00012 0.00006 -0.00147
Hf21 0.00222 0.00520 0.19707
Hf22 -0.00034 0.00086 -0.05860
Hf23 0.00123 0.00030 -0.00254
Hf24 -0.00251 -0.00253 -0.01744

Hf22 moved by 0.01500 0.00000 0.00000; energy -448492.766384
Ga1 -0.00005 0.00014 -0.00001
Ga2 -0.00028 -0.00014 -0.00039
Ga3 0.00030 0.00128 0.00055
Mo1 -0.00013 0.00010 0.00015
Mo2 0.00025 0.00016 0.00104
Mo3 -0.00007 0.00006 0.00115
Mo4 0.03898 -0.00075 -0.00054
Mo5 0.00036 -0.00040 -0.00047
Mo6 0.00077 0.00024 -0.00029
Mo7 -0.00094 -0.00101 -0.00015
Mo8 0.00004 -0.00020 0.00248
Mo9 0.01341 0.01522 0.00044
Mo10 0.01171 -0.01410 -0.00068
Mo11 -0.00165 0.00147 -0.00103
Mo12 0.00021 0.00064 -0.00088
Hf1 0.00026 -0.00060 0.00085
Hf2 0.00039 0.00008 0.00166
Hf3 -0.00010 0.00034 -0.00127
Hf4 -0.00167 0.00014 -0.00036
Hf5 -0.00018 0.00036 0.00021
Hf6 0.00023 0.00037 -0.00395
Hf7 -0.00039 0.00050 0.00014
Hf8 -0.00003 -0.00020 0.00042
Hf9 -0.00157 -0.00198 -0.00232
Hf10 -0.00099 0.00079 0.00183
Hf11 -0.00589 0.00091 0.00224
Hf12 -0.00870 0.00030 -0.00021
Hf13 0.00222 -0.00075 -0.00036
Hf14 0.00107 0.00000 -0.00118
Hf15 -0.00584 0.00115 -0.00256
Hf16 0.00162 -0.00205 -0.00021
Hf17 0.02870 -0.00046 -0.00199
Hf18 0.02582 0.00056 0.00014
Hf19 0.00169 -0.00058 0.00100
Hf20 -0.00057 0.00013 -0.00051
Hf21 -0.01070 -0.00063 0.00224
Hf22 -0.08924 0.00062 0.00211
Hf23 0.00149 -0.00014 -0.00128
Hf24 -0.00051 -0.00155 0.00199

Hf22 moved by -0.01500 0.00000 0.00000; energy -448492.766475
Ga1 -0.00003 0.00016 -0.00005
Ga2 -0.00028 -0.00018 -0.00025
Ga3 0.00057 0.00146 0.00040
Mo1 -0.00018 0.00006 0.00013
Mo2 -0.00013 0.00015 0.00129
Mo3 -0.00020 -0.00040 0.00056
Mo4 -0.03984 -0.00036 0.00027
Mo5 0.00031 -0.00040 -0.00033
Mo6 0.00063 0.00020 -0.00034
Mo7 -0.00261 -0.00119 0.00034
Mo8 0.00046 -0.00007 0.00223
Mo9 -0.01191 -0.01556 -0.00056
Mo10 -0.01208 0.01449 -0.00081
Mo11 0.00084 0.00022 -0.00035
Mo12 -0.00107 -0.00044 -0.00102
Hf1 0.00051 -0.00060 0.00092
Hf2 0.00002 0.00008 0.00179
Hf3 -0.00024 0.00037 -0.00123
Hf4 -0.00167 0.00013 -0.00041
Hf5 -0.00009 0.00034 0.00011
Hf6 0.00012 0.00037 -0.00388
Hf7 -0.00038 0.00049 0.00033
Hf8 0.00011 -0.00020 0.00042
Hf9 -0.00140 -0.00166 -0.00282
Hf10 -0.00098 0.00077 0.00211
Hf11 0.00629 0.00145 0.00115
Hf12 0.00882 -0.00090 0.00071
Hf13 0.00205 -0.00116 -0.00032
Hf14 0.00100 -0.00003 -0.00148
Hf15 0.00636 0.00149 0.00034
Hf16 0.00367 -0.00145 -0.00121
Hf17 -0.02998 -0.00066 -0.00080
Hf18 -0.02745 0.00165 0.00053
Hf19 0.00111 -0.00079 0.00085
Hf20 -0.00055 -0.00006 -0.00016
Hf21 0.00973 0.00142 0.00095
Hf22 0.08869 -0.00014 0.00132
Hf23 -0.00032 0.00042 -0.00125
Hf24 0.00009 0.00055 0.00051

Hf22 moved by 0.00743 0.01303 0.00000; energy -448492.766462
Ga1 -0.00003 0.00013 -0.00003
Ga2 -0.00028 -0.00017 -0.00035
Ga3 0.00021 0.00133 -0.00001
Mo1 -0.00016 0.00001 0.00009
Mo2 0.00008 0.00015 0.00121
Mo3 0.00003 -0.00017 0.00115
Mo4 0.01951 0.00125 -0.00016
Mo5 0.00037 -0.00040 -0.00046
Mo6 0.00073 0.00025 -0.00031
Mo7 -0.00153 -0.00010 0.00029
Mo8 0.00026 -0.00003 0.00215
Mo9 0.02076 0.03483 -0.00012
Mo10 -0.00816 0.01838 -0.00045
Mo11 -0.00157 0.00231 -0.00087
Mo12 0.00190 -0.00027 -0.00070
Hf1 0.00036 -0.00060 0.00082
Hf2 0.00022 0.00011 0.00171
Hf3 -0.00020 0.00041 -0.00127
Hf4 -0.00167 0.00016 -0.00039
Hf5 -0.00015 0.00032 0.00013
Hf6 0.00025 0.00048 -0.00387
Hf7 -0.00041 0.00045 0.00021
Hf8 0.00002 -0.00016 0.00053
Hf9 -0.00139 -0.00185 -0.00239
Hf10 -0.00112 0.00067 0.00194
Hf11 -0.00342 -0.00404 0.00220
Hf12 -0.00363 -0.00768 0.00044
Hf13 0.00242 -0.00097 -0.00036
Hf14 0.00120 0.00010 -0.00134
Hf15 -0.00251 -0.00408 -0.00175
Hf16 0.00215 -0.00214 -0.00111
Hf17 0.01359 0.02392 -0.00097
Hf18 0.01219 0.02293 0.00078
Hf19 0.00171 -0.00025 0.00094
Hf20 -0.00043 0.00031 -0.00042
Hf21 -0.00654 -0.01005 0.00166
Hf22 -0.04394 -0.07397 0.00129
Hf23 0.00069 0.00037 -0.00140
Hf24 -0.00150 -0.00196 0.00118

Hf22 moved by -0.00743 -0.01303 0.00000; energy -448492.766436
Ga1 -0.00005 0.00017 -0.00002
Ga2 -0.00029 -0.00014 -0.00029
Ga3 0.00066 0.00142 0.00096
Mo1 -0.00015 0.00014 0.00019
Mo2 0.00004 0.00015 0.00113
Mo3 -0.00029 -0.00017 0.00057
Mo4 -0.02045 -0.00231 -0.00018
Mo5 0.00029 -0.00041 -0.00035
Mo6 0.00067 0.00018 -0.00033
Mo7 -0.00207 -0.00210 -0.00016
Mo8 0.00024 -0.00025 0.00256
Mo9 -0.01922 -0.03514 0.00004
Mo10 0.00769 -0.01803 -0.00104
Mo11 0.00075 -0.00063 -0.00056
Mo12 -0.00277 0.00047 -0.00126
Hf1 0.00040 -0.00061 0.00096
Hf2 0.00020 0.00006 0.00174
Hf3 -0.00014 0.00031 -0.00123
Hf4 -0.00167 0.00011 -0.00038
Hf5 -0.00012 0.00037 0.00020
Hf6 0.00011 0.00027 -0.00396
Hf7 -0.00036 0.00054 0.00027
Hf8 0.00006 -0.00025 0.00030
Hf9 -0.00157 -0.00178 -0.00271
Hf10 -0.00083 0.00089 0.00199
Hf11 0.00379 0.00647 0.00122
Hf12 0.00376 0.00709 0.00008
Hf13 0.00185 -0.00095 -0.00030
Hf14 0.00086 -0.00013 -0.00134
Hf15 0.00314 0.00668 -0.00049
Hf16 0.00314 -0.00136 -0.00029
Hf17 -0.01560 -0.02372 -0.00172
Hf18 -0.01312 -0.02189 -0.00003
Hf19 0.00108 -0.00111 0.00093
Hf20 -0.00070 -0.00023 -0.00025
Hf21 0.00554 0.01084 0.00156
Hf22 0.04358 0.07424 0.00198
Hf23 0.00046 -0.00011 -0.00113
Hf24 0.00111 0.00092 0.00135

Hf22 moved by 0.00070 0.00045 0.01498; energy -448492.764977
Ga1 -0.00008 0.00012 0.00000
Ga2 -0.00029 -0.00011 -0.00027
Ga3 0.00037 0.00163 -0.00002
Mo1 -0.00010 0.00014 0.00024
Mo2 -0.00028 0.00039 0.00058
Mo3 0.00029 0.00027 0.00083
Mo4 0.00138 -0.00067 0.03016
Mo5 0.00023 -0.00037 -0.00045
Mo6 0.00073 0.00012 -0.00013
Mo7 -0.00233 -0.00178 0.00054
Mo8 0.00006 -0.00079 0.00240
Mo9 0.00284 0.00152 0.02798
Mo10 0.00053 -0.00014 0.02891
Mo11 -0.00228 -0.00104 0.00708
Mo12 0.00021 0.00252 0.00750
Hf1 0.00014 -0.00055 0.00129
Hf2 0.00028 0.00011 0.00174
Hf3 -0.00010 0.00039 -0.00108
Hf4 -0.00172 0.00005 -0.00048
Hf5 -0.00005 0.00037 -0.00002
Hf6 0.00014 0.00032 -0.00391
Hf7 -0.00039 0.00050 0.00026
Hf8 0.00002 -0.00025 0.00040
Hf9 -0.00156 -0.00189 -0.00279
Hf10 -0.00074 0.00089 0.00176
Hf11 -0.00056 0.00147 0.00255
Hf12 -0.00062 -0.00120 0.05934
Hf13 0.00221 -0.00077 -0.00064
Hf14 0.00102 -0.00008 -0.00152
Hf15 -0.00034 0.00241 -0.00106
Hf16 0.00355 -0.00283 -0.00127
Hf17 0.00203 0.00152 0.01503
Hf18 -0.00123 0.00136 0.01718
Hf19 0.00129 -0.00076 -0.00086
Hf20 -0.00042 0.00011 -0.00097
Hf21 -0.00103 0.00034 0.06121
Hf22 -0.00385 -0.00295 -0.25225
Hf23 0.00095 0.00017 -0.00423
Hf24 -0.00027 -0.00055 0.00494

Hf22 moved by -0.00070 -0.00045 -0.01498; energy -448492.765404
Ga1 0.00000 0.00018 -0.00006
Ga2 -0.00027 -0.00021 -0.00038
Ga3 0.00050 0.00111 0.00093
Mo1 -0.00021 0.00002 0.00004
Mo2 0.00043 -0.00011 0.00177
Mo3 -0.00058 -0.00061 0.00089
Mo4 -0.00220 -0.00041 -0.03044
Mo5 0.00043 -0.00044 -0.00036
Mo6 0.00067 0.00031 -0.00050
Mo7 -0.00120 -0.00049 -0.00037
Mo8 0.00043 0.00053 0.00232
Mo9 -0.00128 -0.00171 -0.02806
Mo10 -0.00096 0.00044 -0.03031
Mo11 0.00143 0.00279 -0.00858
Mo12 -0.00112 -0.00237 -0.00950
Hf1 0.00063 -0.00065 0.00046
Hf2 0.00014 0.00005 0.00171
Hf3 -0.00024 0.00033 -0.00140
Hf4 -0.00161 0.00022 -0.00030
Hf5 -0.00022 0.00033 0.00034
Hf6 0.00022 0.00042 -0.00390
Hf7 -0.00038 0.00048 0.00022
Hf8 0.00006 -0.00016 0.00043
Hf9 -0.00139 -0.00174 -0.00236
Hf10 -0.00122 0.00068 0.00219
Hf11 0.00088 0.00096 0.00066
Hf12 0.00067 0.00047 -0.05615
Hf13 0.00201 -0.00112 -0.00009
Hf14 0.00105 0.00005 -0.00115
Hf15 0.00087 0.00026 -0.00135
Hf16 0.00181 -0.00070 -0.00007
Hf17 -0.00336 -0.00178 -0.01735
Hf18 -0.00045 0.00006 -0.01615
Hf19 0.00152 -0.00062 0.00286
Hf20 -0.00071 -0.00003 0.00034
Hf21 0.00002 0.00052 -0.06132
Hf22 0.00350 0.00336 0.25564
Hf23 0.00020 0.00010 0.00174
Hf24 -0.00007 -0.00050 -0.00239

Hf23 moved by 0.01500 0.00000 0.00000; energy -448492.765952
Ga1 -0.00012 0.00014 -0.00014
Ga2 -0.00028 -0.00006 -0.00016
Ga3 0.00038 0.00134 0.00042
Mo1 -0.00007 0.00016 0.00023
Mo2 0.01472 -0.00554 0.01367
Mo3 0.01468 0.00475 -0.01057
Mo4 -0.00081 -0.00038 0.00005
Mo5 0.00033 -0.00038 -0.00047
Mo6 0.00068 0.00020 -0.00031
Mo7 -0.00182 -0.00111 0.00018
Mo8 0.00633 -0.00007 0.00349
Mo9 0.00062 0.00006 -0.00023
Mo10 -0.00043 0.00017 -0.00067
Mo11 0.00229 0.00429 0.00115
Mo12 0.01065 0.00583 -0.00975
Hf1 0.00026 -0.00016 0.00119
Hf2 -0.00526 0.00013 0.00096
Hf3 -0.00021 0.00037 -0.00108
Hf4 -0.00166 0.00013 -0.00034
Hf5 -0.00002 -0.00012 0.00049
Hf6 -0.00748 0.00049 -0.00433
Hf7 -0.00026 0.00035 0.00011
Hf8 -0.00018 -0.00013 0.00020
Hf9 -0.00152 -0.00182 -0.00252
Hf10 -0.00101 0.00071 0.00192
Hf11 0.00041 0.00115 0.00179
Hf12 -0.00030 -0.00015 0.00057
Hf13 0.00221 -0.00100 -0.00029
Hf14 0.00107 0.00000 -0.00143
Hf15 0.00052 0.00126 -0.00124
Hf16 0.00265 -0.00173 -0.00073
Hf17 -0.00332 0.00044 -0.00139
Hf18 0.00025 0.00058 0.00241
Hf19 0.05842 -0.00319 0.00116
Hf20 0.05218 0.00236 0.00085
Hf21 -0.00687 -0.00136 0.00099
Hf22 0.00070 -0.00018 0.00176
Hf23 -0.15266 0.00265 -0.01328
Hf24 0.01491 -0.01015 0.01535

Hf23 moved by -0.01500 0.00000 0.00000; energy -448492.765933
Ga1 0.00004 0.00015 0.00008
Ga2 -0.00028 -0.00027 -0.00047
Ga3 0.00048 0.00141 0.00052
Mo1 -0.00024 0.00000 0.00004
Mo2 -0.01396 0.00597 -0.01197
Mo3 -0.01537 -0.00491 0.01170
Mo4 -0.00015 -0.00071 -0.00064
Mo5 0.00034 -0.00043 -0.00031
Mo6 0.00071 0.00025 -0.00031
Mo7 -0.00172 -0.00112 0.00000
Mo8 -0.00587 -0.00005 0.00127
Mo9 0.00090 -0.00038 -0.00014
Mo10 0.00000 0.00023 -0.00106
Mo11 -0.00320 -0.00250 -0.00255
Mo12 -0.01119 -0.00591 0.00865
Hf1 0.00053 -0.00113 0.00065
Hf2 0.00565 0.00007 0.00252
Hf3 -0.00013 0.00038 -0.00145
Hf4 -0.00167 0.00015 -0.00042
Hf5 -0.00026 0.00082 -0.00018
Hf6 0.00781 0.00020 -0.00349
Hf7 -0.00052 0.00065 0.00039
Hf8 0.00025 -0.00028 0.00066
Hf9 -0.00145 -0.00182 -0.00260
Hf10 -0.00097 0.00087 0.00202
Hf11 0.00000 0.00125 0.00149
Hf12 0.00043 -0.00051 0.00073
Hf13 0.00205 -0.00092 -0.00041
Hf14 0.00100 -0.00002 -0.00124
Hf15 0.00000 0.00136 -0.00114
Hf16 0.00267 -0.00177 -0.00066
Hf17 0.00200 -0.00068 -0.00072
Hf18 -0.00188 0.00083 -0.00102
Hf19 -0.05577 0.00404 0.00125
Hf20 -0.05332 -0.00412 -0.00187
Hf21 0.00592 0.00219 0.00160
Hf22 -0.00111 0.00057 0.00107
Hf23 0.15377 -0.00277 0.01064
Hf24 -0.01550 0.00895 -0.01264

Hf23 moved by 0.00743 0.01303 0.00000; energy -448492.766014
Ga1 -0.00001 0.00013 -0.00018
Ga2 -0.00028 -0.00031 -0.00031
Ga3 0.00036 0.00137 0.00040
Mo1 -0.00019 0.00004 0.00003
Mo2 0.00226 0.00463 0.00152
Mo3 0.01267 0.00977 -0.01120
Mo4 -0.00070 -0.00075 -0.00034
Mo5 0.00023 -0.00035 -0.00045
Mo6 0.00084 0.00020 -0.00024
Mo7 -0.00187 -0.00100 0.00015
Mo8 0.00263 0.01589 0.01366
Mo9 0.00066 0.00003 -0.00018
Mo10 -0.00004 0.00013 -0.00100
Mo11 0.00147 0.01662 0.01084
Mo12 0.01217 0.01052 -0.01173
Hf1 0.00069 -0.00067 0.00118
Hf2 -0.00271 -0.00471 0.00188
Hf3 -0.00020 0.00017 -0.00110
Hf4 -0.00162 0.00012 -0.00045
Hf5 -0.00018 0.00026 0.00081
Hf6 -0.00366 -0.00643 -0.00410
Hf7 -0.00030 0.00068 0.00050
Hf8 -0.00014 -0.00002 -0.00001
Hf9 -0.00148 -0.00189 -0.00260
Hf10 -0.00094 0.00078 0.00176
Hf11 0.00031 0.00127 0.00156
Hf12 -0.00005 -0.00029 0.00073
Hf13 0.00218 -0.00107 -0.00023
Hf14 0.00106 0.00001 -0.00129
Hf15 0.00021 0.00148 -0.00124
Hf16 0.00285 -0.00179 -0.00065
Hf17 -0.00155 -0.00192 -0.00121
Hf18 -0.00053 0.00106 0.00056
Hf19 0.02757 0.04223 0.00108
Hf20 0.02752 0.04999 -0.00040
Hf21 -0.00512 -0.00712 0.00123
Hf22 -0.00001 0.00038 0.00162
Hf23 -0.07318 -0.12761 -0.00163
Hf24 -0.00091 -0.00180 0.00104

Hf23 moved by -0.00743 -0.01303 0.00000; energy -448492.765963
Ga1 -0.00007 0.00016 0.00012
Ga2 -0.00027 -0.00002 -0.00031
Ga3 0.00050 0.00138 0.00054
Mo1 -0.00012 0.00012 0.00025
Mo2 -0.00188 -0.00444 0.00094
Mo3 -0.01298 -0.01055 0.01221
Mo4 -0.00026 -0.00034 -0.00023
Mo5 0.00043 -0.00046 -0.00035
Mo6 0.00055 0.00024 -0.00039
Mo7 -0.00168 -0.00123 0.00003
Mo8 -0.00177 -0.01589 -0.00966
Mo9 0.00088 -0.00035 -0.00018
Mo10 -0.00039 0.00028 -0.00074
Mo11 -0.00261 -0.01510 -0.01153
Mo12 -0.01303 -0.00998 0.01048
Hf1 0.00010 -0.00061 0.00064
Hf2 0.00310 0.00492 0.00169
Hf3 -0.00015 0.00055 -0.00142
Hf4 -0.00171 0.00014 -0.00031
Hf5 -0.00009 0.00047 -0.00051
Hf6 0.00396 0.00717 -0.00374
Hf7 -0.00046 0.00032 -0.00002
Hf8 0.00023 -0.00039 0.00088
Hf9 -0.00148 -0.00176 -0.00252
Hf10 -0.00104 0.00080 0.00218
Hf11 0.00010 0.00113 0.00172
Hf12 0.00019 -0.00036 0.00058
Hf13 0.00209 -0.00085 -0.00048
Hf14 0.00101 -0.00003 -0.00136
Hf15 0.00030 0.00114 -0.00113
Hf16 0.00248 -0.00172 -0.00073
Hf17 0.00020 0.00175 -0.00093
Hf18 -0.00107 0.00035 0.00084
Hf19 -0.02303 -0.04456 0.00128
Hf20 -0.03022 -0.04904 -0.00066
Hf21 0.00417 0.00792 0.00128
Hf22 -0.00042 -0.00001 0.00121
Hf23 0.07400 0.12805 -0.00083
Hf24 0.00044 0.00081 0.00119

Hf23 moved by 0.00070 0.00045 0.01498; energy -448492.765268
Ga1 -0.00010 0.00041 -0.00011
Ga2 -0.00025 0.00020 -0.00040
Ga3 0.00042 0.00142 0.00043
Mo1 -0.00010 0.00013 0.00002
Mo2 0.02501 -0.01419 0.04440
Mo3 -0.02270 -0.01332 0.04223
Mo4 -0.00033 0.00009 -0.00098
Mo5 0.00039 -0.00027 -0.00043
Mo6 0.00069 0.00018 -0.00031
Mo7 -0.00191 -0.00133 -0.00012
Mo8 0.00057 0.02864 0.04342
Mo9 0.00101 -0.00028 -0.00088
Mo10 -0.00070 -0.00016 -0.00142
Mo11 0.00115 0.02857 0.03768
Mo12 -0.02261 -0.01403 0.03719
Hf1 0.00084 -0.00153 -0.00729
Hf2 -0.00004 0.00027 0.00172
Hf3 -0.00013 0.00003 -0.00100
Hf4 -0.00171 0.00016 -0.00064
Hf5 0.00015 0.00003 0.00045
Hf6 -0.00086 0.00002 -0.00247
Hf7 -0.00049 0.00042 -0.00037
Hf8 -0.00009 -0.00015 0.00068
Hf9 -0.00135 -0.00182 -0.00276
Hf10 -0.00107 0.00082 0.00211
Hf11 0.00034 0.00124 0.00188
Hf12 -0.00002 -0.00019 0.00069
Hf13 0.00227 -0.00097 -0.00012
Hf14 0.00095 0.00001 -0.00122
Hf15 0.00027 0.00110 -0.00128
Hf16 0.00262 -0.00169 -0.00049
Hf17 0.00047 -0.00070 0.00215
Hf18 0.00017 0.00029 -0.00233
Hf19 0.00575 -0.00003 0.00360
Hf20 0.00230 0.00154 0.00610
Hf21 -0.00168 0.00052 0.00265
Hf22 -0.00019 0.00003 -0.00157
Hf23 -0.01844 0.00218 -0.24193
Hf24 0.02938 -0.01763 0.04075

Hf23 moved by -0.00070 -0.00045 -0.01498; energy -448492.765303
Ga1 0.00001 -0.00011 0.00005
Ga2 -0.00031 -0.00053 -0.00025
Ga3 0.00045 0.00134 0.00051
Mo1 -0.00020 0.00002 0.00026
Mo2 -0.02598 0.01515 -0.04332
Mo3 0.02341 0.01358 -0.04174
Mo4 -0.00062 -0.00116 0.00040
Mo5 0.00028 -0.00054 -0.00038
Mo6 0.00070 0.00025 -0.00032
Mo7 -0.00165 -0.00092 0.00030
Mo8 -0.00007 -0.03016 -0.04005
Mo9 0.00052 -0.00005 0.00051
Mo10 0.00026 0.00055 -0.00033
Mo11 -0.00200 -0.02529 -0.03789
Mo12 0.02048 0.01348 -0.03806
Hf1 -0.00006 0.00032 0.00915
Hf2 0.00047 -0.00014 0.00170
Hf3 -0.00022 0.00070 -0.00149
Hf4 -0.00162 0.00010 -0.00014
Hf5 -0.00042 0.00069 -0.00009
Hf6 0.00122 0.00072 -0.00547
Hf7 -0.00028 0.00057 0.00085
Hf8 0.00016 -0.00027 0.00015
Hf9 -0.00161 -0.00182 -0.00236
Hf10 -0.00090 0.00074 0.00184
Hf11 0.00008 0.00117 0.00137
Hf12 0.00015 -0.00045 0.00061
Hf13 0.00199 -0.00095 -0.00058
Hf14 0.00111 -0.00003 -0.00144
Hf15 0.00024 0.00152 -0.00106
Hf16 0.00270 -0.00182 -0.00089
Hf17 -0.00181 0.00052 -0.00410
Hf18 -0.00178 0.00111 0.00368
Hf19 -0.00281 -0.00138 -0.00193
Hf20 -0.00345 -0.00151 -0.00627
Hf21 0.00072 0.00029 -0.00004
Hf22 -0.00022 0.00033 0.00435
Hf23 0.01947 -0.00183 0.23960
Hf24 -0.02840 0.01580 -0.03712

Hf24 moved by 0.01500 0.00000 0.00000; energy -448492.765185
Ga1 0.00002 0.00007 0.00001
Ga2 -0.00025 -0.00012 -0.00030
Ga3 0.00058 0.00145 0.00051
Mo1 -0.00018 0.00004 0.00019
Mo2 0.00025 0.00040 0.00298
Mo3 -0.00146 -0.00083 0.00098
Mo4 -0.00109 -0.00238 -0.00012
Mo5 0.00035 -0.00040 -0.00049
Mo6 0.00065 0.00028 -0.00033
Mo7 -0.00216 -0.00147 -0.00004
Mo8 0.00047 0.00053 0.00202
Mo9 0.00192 0.00095 -0.00004
Mo10 -0.00061 0.00166 -0.00052
Mo11 0.03706 -0.08648 -0.00041
Mo12 0.14619 0.01467 -0.00572
Hf1 0.00051 -0.00032 0.00061
Hf2 0.00036 0.00001 0.00174
Hf3 -0.00030 0.00042 -0.00129
Hf4 -0.00157 0.00011 -0.00051
Hf5 -0.00004 0.00018 -0.00063
Hf6 0.00034 0.00048 -0.00294
Hf7 -0.00041 0.00045 0.00018
Hf8 0.00008 -0.00015 0.00047
Hf9 -0.00133 -0.00174 -0.00254
Hf10 -0.00094 0.00078 0.00188
Hf11 0.00049 0.00145 0.00008
Hf12 0.00034 -0.00057 0.00019
Hf13 0.00186 -0.00090 -0.00053
Hf14 0.00102 -0.00011 -0.00129
Hf15 -0.00017 0.00135 0.00022
Hf16 0.00285 -0.00176 -0.00044
Hf17 0.00226 0.00015 -0.00873
Hf18 0.00197 0.00221 0.00645
Hf19 0.01389 0.00667 0.00119
Hf20 0.00427 -0.00122 -0.00317
Hf21 0.01640 0.02670 0.00212
Hf22 -0.00053 -0.00117 0.00134
Hf23 0.01599 -0.00928 0.02695
Hf24 -0.23908 0.04790 -0.02004

Hf24 moved by -0.01500 0.00000 0.00000; energy -448492.765421
Ga1 -0.00010 0.00023 -0.00005
Ga2 -0.00031 -0.00019 -0.00032
Ga3 0.00029 0.00130 0.00044
Mo1 -0.00012 0.00010 0.00009
Mo2 0.00002 -0.00011 -0.00061
Mo3 0.00106 0.00046 0.00081
Mo4 0.00014 0.00130 -0.00042
Mo5 0.00031 -0.00039 -0.00032
Mo6 0.00074 0.00017 -0.00030
Mo7 -0.00141 -0.00076 0.00021
Mo8 0.00001 -0.00076 0.00278
Mo9 -0.00036 -0.00127 -0.00044
Mo10 0.00016 -0.00127 -0.00121
Mo11 -0.03830 0.08798 -0.00103
Mo12 -0.14716 -0.01445 0.00398
Hf1 0.00024 -0.00089 0.00113
Hf2 0.00004 0.00016 0.00171
Hf3 -0.00004 0.00030 -0.00122
Hf4 -0.00176 0.00016 -0.00026
Hf5 -0.00022 0.00053 0.00091
Hf6 0.00000 0.00023 -0.00492
Hf7 -0.00036 0.00052 0.00030
Hf8 0.00000 -0.00026 0.00036
Hf9 -0.00163 -0.00190 -0.00257
Hf10 -0.00102 0.00078 0.00205
Hf11 -0.00005 0.00095 0.00317
Hf12 -0.00021 -0.00008 0.00117
Hf13 0.00239 -0.00101 -0.00016
Hf14 0.00104 0.00008 -0.00137
Hf15 0.00066 0.00129 -0.00256
Hf16 0.00246 -0.00176 -0.00093
Hf17 -0.00326 -0.00033 0.00708
Hf18 -0.00383 -0.00077 -0.00473
Hf19 -0.01111 -0.00807 0.00044
Hf20 -0.00546 0.00117 0.00223
Hf21 -0.01749 -0.02571 0.00071
Hf22 0.00008 0.00149 0.00143
Hf23 -0.01443 0.00964 -0.03009
Hf24 0.23899 -0.04886 0.02249

Hf24 moved by 0.00743 0.01303 0.00000; energy -448492.765914
Ga1 -0.00012 -0.00001 -0.00006
Ga2 -0.00027 -0.00008 0.00011
Ga3 0.00057 0.00137 0.00046
Mo1 -0.00014 0.00010 0.00023
Mo2 0.00056 0.00052 0.00112
Mo3 -0.00110 -0.00008 0.00080
Mo4 0.00010 -0.00192 -0.00052
Mo5 0.00035 -0.00042 -0.00052
Mo6 0.00062 0.00026 -0.00042
Mo7 -0.00184 -0.00109 0.00012
Mo8 0.00074 -0.00055 0.00240
Mo9 0.00249 0.00274 -0.00011
Mo10 -0.00216 0.00001 -0.00053
Mo11 -0.02084 0.04326 0.00462
Mo12 0.04823 0.00194 -0.00538
Hf1 0.00055 -0.00007 0.00092
Hf2 -0.00017 -0.00012 0.00188
Hf3 -0.00018 0.00024 -0.00118
Hf4 -0.00161 0.00017 -0.00033
Hf5 0.00002 0.00026 0.00004
Hf6 0.00046 0.00052 -0.00398
Hf7 -0.00045 0.00049 0.00004
Hf8 0.00006 -0.00001 0.00010
Hf9 -0.00143 -0.00172 -0.00261
Hf10 -0.00102 0.00086 0.00205
Hf11 0.00013 0.00130 0.00160
Hf12 0.00014 -0.00078 0.00036
Hf13 0.00198 -0.00099 -0.00063
Hf14 0.00101 -0.00011 -0.00128
Hf15 0.00030 0.00079 -0.00107
Hf16 0.00272 -0.00155 -0.00049
Hf17 0.00073 0.00284 -0.00122
Hf18 0.00263 0.00558 0.00055
Hf19 0.01396 0.02212 0.00016
Hf20 0.00048 0.00232 0.00002
Hf21 0.03019 0.05459 0.00212
Hf22 -0.00128 -0.00140 0.00140
Hf23 0.00010 -0.00131 -0.00123
Hf24 -0.07653 -0.13006 0.00047

Hf24 moved by -0.00743 -0.01303 0.00000; energy -448492.766012
Ga1 0.00005 0.00031 0.00001
Ga2 -0.00030 -0.00024 -0.00073
Ga3 0.00030 0.00139 0.00048
Mo1 -0.00016 0.00004 0.00004
Mo2 -0.00036 -0.00027 0.00119
Mo3 0.00070 -0.00032 0.00094
Mo4 -0.00103 0.00086 -0.00003
Mo5 0.00030 -0.00037 -0.00028
Mo6 0.00079 0.00019 -0.00021
Mo7 -0.00174 -0.00115 0.00006
Mo8 -0.00026 0.00043 0.00239
Mo9 -0.00098 -0.00306 -0.00026
Mo10 0.00172 0.00038 -0.00120
Mo11 0.01994 -0.04106 -0.00598
Mo12 -0.04940 -0.00193 0.00357
Hf1 0.00020 -0.00114 0.00070
Hf2 0.00059 0.00027 0.00162
Hf3 -0.00016 0.00048 -0.00134
Hf4 -0.00172 0.00010 -0.00044
Hf5 -0.00030 0.00048 0.00024
Hf6 -0.00008 0.00020 -0.00385
Hf7 -0.00032 0.00049 0.00046
Hf8 0.00001 -0.00040 0.00075
Hf9 -0.00153 -0.00193 -0.00250
Hf10 -0.00093 0.00070 0.00189
Hf11 0.00029 0.00109 0.00163
Hf12 -0.00001 0.00011 0.00094
Hf13 0.00226 -0.00092 -0.00005
Hf14 0.00106 0.00009 -0.00137
Hf15 0.00023 0.00184 -0.00127
Hf16 0.00260 -0.00195 -0.00091
Hf17 -0.00182 -0.00315 -0.00082
Hf18 -0.00440 -0.00411 0.00084
Hf19 -0.01136 -0.02336 0.00058
Hf20 -0.00170 -0.00217 -0.00055
Hf21 -0.03122 -0.05374 0.00265
Hf22 0.00085 0.00176 0.00135
Hf23 0.00161 0.00121 -0.00099
Hf24 0.07630 0.12887 0.00046

Hf24 moved by 0.00070 0.00045 0.01498; energy -448492.766244
Ga1 0.00006 0.00013 -0.00003
Ga2 -0.00041 -0.00043 -0.00022
Ga3 0.00017 0.00140 0.00021
Mo1 -0.00021 0.00001 -0.00002
Mo2 0.00117 -0.00046 0.00190
Mo3 0.00065 -0.00026 0.00216
Mo4 -0.00041 -0.00052 0.00027
Mo5 0.00033 -0.00030 -0.00032
Mo6 0.00074 0.00025 -0.00030
Mo7 -0.00183 -0.00145 -0.00028
Mo8 0.00075 -0.00079 0.00334
Mo9 0.00115 -0.00041 -0.00306
Mo10 -0.00076 0.00019 0.00011
Mo11 0.00291 -0.00273 -0.01286
Mo12 0.00898 -0.00006 -0.01635
Hf1 0.00144 -0.00109 0.00098
Hf2 0.00021 -0.00006 0.00181
Hf3 -0.00025 0.00055 -0.00132
Hf4 -0.00170 0.00010 -0.00050
Hf5 -0.00041 0.00065 -0.00033
Hf6 0.00053 0.00009 -0.00272
Hf7 -0.00033 0.00043 0.00010
Hf8 -0.00008 -0.00007 0.00100
Hf9 -0.00156 -0.00166 -0.00247
Hf10 -0.00070 0.00089 0.00230
Hf11 0.00018 0.00177 0.00246
Hf12 -0.00035 -0.00012 0.00028
Hf13 0.00234 -0.00116 -0.00024
Hf14 0.00097 0.00002 -0.00125
Hf15 0.00078 0.00107 -0.00141
Hf16 0.00257 -0.00183 -0.00085
Hf17 -0.00906 0.00441 0.02021
Hf18 0.00379 -0.00178 0.01799
Hf19 0.00480 -0.00149 0.02069
Hf20 -0.00308 0.00156 0.01830
Hf21 0.00180 0.00367 0.01937
Hf22 0.00049 -0.00045 0.00516
Hf23 0.01458 -0.00800 0.03790
Hf24 -0.03029 0.00795 -0.11199

Hf24 moved by -0.00070 -0.00045 -0.01498; energy -448492.766216
Ga1 -0.00016 0.00019 -0.00004
Ga2 -0.00014 0.00012 -0.00042
Ga3 0.00070 0.00136 0.00075
Mo1 -0.00010 0.00014 0.00031
Mo2 -0.00090 0.00069 0.00047
Mo3 -0.00108 -0.00009 -0.00038
Mo4 -0.00052 -0.00059 -0.00095
Mo5 0.00034 -0.00050 -0.00049
Mo6 0.00065 0.00019 -0.00034
Mo7 -0.00173 -0.00079 0.00046
Mo8 -0.00034 0.00065 0.00144
Mo9 0.00033 0.00013 0.00268
Mo10 0.00034 0.00020 -0.00192
Mo11 -0.00424 0.00504 0.01117
Mo12 -0.01048 0.00048 0.01419
Hf1 -0.00068 -0.00012 0.00081
Hf2 0.00021 0.00021 0.00162
Hf3 -0.00009 0.00016 -0.00117
Hf4 -0.00164 0.00017 -0.00027
Hf5 0.00014 0.00005 0.00055
Hf6 -0.00020 0.00066 -0.00507
Hf7 -0.00045 0.00055 0.00038
Hf8 0.00017 -0.00034 -0.00017
Hf9 -0.00140 -0.00199 -0.00265
Hf10 -0.00128 0.00068 0.00163
Hf11 0.00025 0.00063 0.00082
Hf12 0.00046 -0.00053 0.00104
Hf13 0.00191 -0.00075 -0.00045
Hf14 0.00110 -0.00005 -0.00142
Hf15 -0.00026 0.00154 -0.00088
Hf16 0.00277 -0.00167 -0.00055
Hf17 0.00730 -0.00438 -0.02123
Hf18 -0.00494 0.00293 -0.01543
Hf19 -0.00196 -0.00006 -0.01888
Hf20 0.00233 -0.00169 -0.01996
Hf21 -0.00286 -0.00261 -0.01796
Hf22 -0.00088 0.00078 -0.00213
Hf23 -0.01418 0.00876 -0.04081
Hf24 0.03153 -0.01013 0.11525
```

The force constants are Φ(iα, jβ) = −ΔF(jβ)/Δu(iα), with the forces at rest taken off. In the first cell the force on Ga1 changes by -0.14423 eV/Å along its shift, so its spring that way is 0.14423/0.015 = 9.615 eV/Å² from this one sense. The two senses are averaged, and symmetry supplies the other atoms.

An exact Φ is symmetric, and each row sums to zero over the atoms, since moving the whole crystal costs nothing. The raw one is asymmetric by 0.00023 eV/Å² in root mean square and 0.0038 at most, and its sums miss zero by up to 8.1e-05. Both faults were taken out. That repair, weighted by the masses and applied to a mode's eigenvector, measures the mode's noise, which is taken as no less than the root-mean-square asymmetry divided by the mode's mean mass, weighted by the squared displacements. For the lowest mode its size is 3.73e-06 eV/Å²/amu, which is worth 521.47 × √3.73e-06 = 1.0 cm⁻¹. A mode whose frequency is under its own noise can't be told from zero.

Each site's own block of Φ gives the springs that hold it when all other atoms stand still, and the frequencies at which it would rattle alone:

| Site | Atoms | Principal springs (eV/Å²) | Lone frequencies (cm⁻¹) |
| --- | --- | --- | --- |
| Ga1 | 1 | 7.80 9.61 9.83 | 174 194 196 |
| Ga2 | 1 | 7.77 9.45 9.98 | 174 192 197 |
| Ga3 | 1 | 7.21 10.40 14.02 | 168 201 234 |
| Mo1 | 1 | 11.94 12.05 13.85 | 184 185 198 |
| Mo2 | 1 | 11.42 11.59 15.61 | 180 181 210 |
| Mo3 | 1 | 11.44 11.68 15.51 | 180 182 210 |
| Mo4 | 1 | 11.86 12.29 13.57 | 183 187 196 |
| Mo5 | 1 | 11.55 12.16 13.70 | 181 186 197 |
| Mo6 | 1 | 11.38 12.22 13.70 | 180 186 197 |
| Mo7 | 1 | 5.31 8.30 12.62 | 123 153 189 |
| Mo8 | 1 | 11.42 12.06 15.66 | 180 185 211 |
| Mo9 | 1 | 11.83 12.53 13.44 | 183 188 195 |
| Mo10 | 1 | 11.71 12.43 13.78 | 182 188 198 |
| Mo11 | 1 | 5.97 7.26 15.20 | 130 143 208 |
| Mo12 | 1 | 5.97 7.08 15.53 | 130 142 210 |
| Hf1 | 1 | 7.16 7.36 10.09 | 104 106 124 |
| Hf2 | 1 | 7.20 7.24 10.11 | 105 105 124 |
| Hf3 | 1 | 7.04 7.10 9.78 | 104 104 122 |
| Hf4 | 1 | 6.45 7.23 15.77 | 99 105 155 |
| Hf5 | 1 | 5.81 8.09 10.13 | 94 111 124 |
| Hf6 | 1 | 7.01 7.70 14.38 | 103 108 148 |
| Hf7 | 1 | 7.09 7.17 9.75 | 104 105 122 |
| Hf8 | 1 | 5.72 8.12 10.51 | 93 111 127 |
| Hf9 | 1 | 6.93 7.45 7.98 | 103 107 110 |
| Hf10 | 1 | 6.93 7.62 9.35 | 103 108 119 |
| Hf11 | 1 | 6.45 8.46 8.92 | 99 114 117 |
| Hf12 | 1 | 6.96 7.71 15.26 | 103 108 152 |
| Hf13 | 1 | 4.87 7.97 9.40 | 86 110 120 |
| Hf14 | 1 | 6.52 6.95 16.09 | 100 103 157 |
| Hf15 | 1 | 7.44 8.59 10.86 | 106 114 129 |
| Hf16 | 1 | 7.49 8.97 11.48 | 107 117 132 |
| Hf17 | 1 | 6.94 7.85 8.06 | 103 109 111 |
| Hf18 | 1 | 7.19 7.39 8.13 | 105 106 111 |
| Hf19 | 1 | 7.95 8.59 9.23 | 110 114 119 |
| Hf20 | 1 | 8.75 9.40 9.61 | 115 120 121 |
| Hf21 | 1 | 4.32 6.70 13.16 | 81 101 142 |
| Hf22 | 1 | 5.70 5.93 16.96 | 93 95 161 |
| Hf23 | 1 | 9.83 10.16 16.19 | 122 124 157 |
| Hf24 | 1 | 7.29 10.02 17.95 | 105 124 165 |

### The modes

Dividing Φ by the square roots of the two masses gives the dynamical matrix, whose eigenvalues are the squared frequencies. Three are the crystal's rigid translations, which leaves 114 optical modes. The matrix was first split by the point group's representations, so that each mode has a label however close two frequencies lie. By symmetry the optical modes are 114A, allowed in both Raman and infrared spectra.

For the highest mode the eigenvalue is 0.2916 eV/Å²/amu, and 521.47 × √0.2916 = 281.6 cm⁻¹. The number of atoms that take part is the inverse of the sum of the squares of their shares of the kinetic energy.

| Mode | cm⁻¹ | THz | Symmetry | Allowed in | Atoms taking part | Kinetic energy and motion |
| --- | --- | --- | --- | --- | --- | --- |
| 1 | 15.6 | 0.47 | A | Raman and infrared | 24.0 | Hf 79%, Mo 16% |
| 2 | 17.4 | 0.52 | A | Raman and infrared | 24.7 | Hf 78%, Mo 18% |
| 3 | 17.9 | 0.54 | A | Raman and infrared | 24.7 | Hf 79%, Mo 19% |
| 4 | 19.0 | 0.57 | A | Raman and infrared | 23.5 | Hf 80%, Mo 17% |
| 5 | 29.5 | 0.89 | A | Raman and infrared | 15.9 | Hf 88% |
| 6 | 31.5 | 0.95 | A | Raman and infrared | 19.9 | Hf 85% |
| 7 | 33.4 | 1.00 | A | Raman and infrared | 18.5 | Hf 87% |
| 8 | 34.7 | 1.04 | A | Raman and infrared | 22.9 | Hf 83% |
| 9 | 41.4 | 1.24 | A | Raman and infrared | 22.2 | Hf 86% |
| 10 | 43.3 | 1.30 | A | Raman and infrared | 25.5 | Hf 83% |
| 11 | 43.4 | 1.30 | A | Raman and infrared | 26.0 | Hf 79%, Mo 18% |
| 12 | 44.2 | 1.33 | A | Raman and infrared | 24.9 | Hf 85% |
| 13 | 45.9 | 1.38 | A | Raman and infrared | 20.9 | Hf 95% |
| 14 | 55.9 | 1.68 | A | Raman and infrared | 12.8 | Hf 76% |
| 15 | 59.4 | 1.78 | A | Raman and infrared | 14.5 | Hf 83% |
| 16 | 61.5 | 1.84 | A | Raman and infrared | 10.7 | Hf 88% |
| 17 | 64.5 | 1.94 | A | Raman and infrared | 5.1 | Hf 88% |
| 18 | 65.3 | 1.96 | A | Raman and infrared | 8.7 | Hf 93% |
| 19 | 80.3 | 2.41 | A | Raman and infrared | 9.0 | Hf 81%, Mo 16% |
| 20 | 81.3 | 2.44 | A | Raman and infrared | 14.2 | Hf 65%, Mo 29% |
| 21 | 83.0 | 2.49 | A | Raman and infrared | 17.7 | Hf 78%, Mo 20% |
| 22 | 83.8 | 2.51 | A | Raman and infrared | 2.8 | Hf 87% |
| 23 | 86.6 | 2.60 | A | Raman and infrared | 18.7 | Hf 86% |
| 24 | 92.7 | 2.78 | A | Raman and infrared | 7.5 | Hf 90% |
| 25 | 97.7 | 2.93 | A | Raman and infrared | 12.4 | Hf 89% |
| 26 | 98.2 | 2.94 | A | Raman and infrared | 10.8 | Hf 90% |
| 27 | 99.5 | 2.98 | A | Raman and infrared | 17.7 | Hf 75%, Mo 25% |
| 28 | 100.7 | 3.02 | A | Raman and infrared | 18.7 | Hf 73%, Mo 25% |
| 29 | 101.5 | 3.04 | A | Raman and infrared | 13.0 | Hf 82% |
| 30 | 103.5 | 3.10 | A | Raman and infrared | 13.3 | Hf 90% |
| 31 | 103.9 | 3.11 | A | Raman and infrared | 17.7 | Hf 84%, Mo 15% |
| 32 | 105.7 | 3.17 | A | Raman and infrared | 10.1 | Hf 92% |
| 33 | 107.0 | 3.21 | A | Raman and infrared | 20.8 | Hf 83% |
| 34 | 107.2 | 3.21 | A | Raman and infrared | 11.9 | Hf 96% |
| 35 | 109.1 | 3.27 | A | Raman and infrared | 6.8 | Hf 92% |
| 36 | 109.8 | 3.29 | A | Raman and infrared | 7.9 | Hf 86% |
| 37 | 110.8 | 3.32 | A | Raman and infrared | 16.7 | Hf 76%, Mo 23% |
| 38 | 111.5 | 3.34 | A | Raman and infrared | 14.4 | Hf 86% |
| 39 | 112.8 | 3.38 | A | Raman and infrared | 13.6 | Hf 94% |
| 40 | 113.1 | 3.39 | A | Raman and infrared | 12.4 | Hf 96% |
| 41 | 114.6 | 3.44 | A | Raman and infrared | 11.5 | Hf 82%, Mo 17% |
| 42 | 116.2 | 3.48 | A | Raman and infrared | 5.5 | Hf 92% |
| 43 | 116.7 | 3.50 | A | Raman and infrared | 6.5 | Hf 95% |
| 44 | 117.1 | 3.51 | A | Raman and infrared | 10.0 | Hf 89% |
| 45 | 117.6 | 3.53 | A | Raman and infrared | 8.2 | Hf 96% |
| 46 | 117.9 | 3.54 | A | Raman and infrared | 11.3 | Hf 83% |
| 47 | 118.9 | 3.57 | A | Raman and infrared | 5.5 | Hf 94% |
| 48 | 119.7 | 3.59 | A | Raman and infrared | 8.0 | Hf 96% |
| 49 | 120.3 | 3.61 | A | Raman and infrared | 17.3 | Hf 95% |
| 50 | 120.7 | 3.62 | A | Raman and infrared | 13.1 | Hf 93% |
| 51 | 121.5 | 3.64 | A | Raman and infrared | 12.2 | Hf 92% |
| 52 | 121.8 | 3.65 | A | Raman and infrared | 8.0 | Hf 96% |
| 53 | 125.7 | 3.77 | A | Raman and infrared | 13.8 | Hf 78%, Mo 22% |
| 54 | 126.4 | 3.79 | A | Raman and infrared | 14.8 | Hf 79%, Mo 20% |
| 55 | 127.9 | 3.83 | A | Raman and infrared | 10.0 | Hf 89% |
| 56 | 128.3 | 3.85 | A | Raman and infrared | 13.2 | Hf 77%, Mo 22% |
| 57 | 129.0 | 3.87 | A | Raman and infrared | 12.8 | Hf 63%, Mo 36% |
| 58 | 130.4 | 3.91 | A | Raman and infrared | 5.1 | Hf 93% |
| 59 | 131.2 | 3.93 | A | Raman and infrared | 8.8 | Hf 84% |
| 60 | 131.3 | 3.94 | A | Raman and infrared | 4.6 | Mo 67%, Hf 33% |
| 61 | 132.0 | 3.96 | A | Raman and infrared | 11.7 | Hf 86% |
| 62 | 132.5 | 3.97 | A | Raman and infrared | 20.6 | Hf 82%, Mo 17% |
| 63 | 133.1 | 3.99 | A | Raman and infrared | 8.5 | Hf 50%, Mo 50% |
| 64 | 133.6 | 4.01 | A | Raman and infrared | 14.9 | Hf 58%, Mo 41% |
| 65 | 134.0 | 4.02 | A | Raman and infrared | 22.5 | Hf 75%, Mo 24% |
| 66 | 135.7 | 4.07 | A | Raman and infrared | 12.6 | Hf 80%, Mo 18% |
| 67 | 136.3 | 4.09 | A | Raman and infrared | 5.7 | Hf 63%, Mo 35% |
| 68 | 138.2 | 4.14 | A | Raman and infrared | 5.0 | Hf 84%, Mo 15% |
| 69 | 138.8 | 4.16 | A | Raman and infrared | 15.5 | Hf 68%, Mo 31% |
| 70 | 141.2 | 4.23 | A | Raman and infrared | 10.4 | Hf 61%, Mo 30% |
| 71 | 142.7 | 4.28 | A | Raman and infrared | 3.8 | Hf 93% |
| 72 | 143.7 | 4.31 | A | Raman and infrared | 5.3 | Hf 81%, Mo 19% |
| 73 | 144.2 | 4.32 | A | Raman and infrared | 3.4 | Hf 90% |
| 74 | 148.0 | 4.44 | A | Raman and infrared | 15.1 | Hf 74%, Mo 22% |
| 75 | 152.2 | 4.56 | A | Raman and infrared | 6.7 | Hf 51%, Mo 49% |
| 76 | 153.9 | 4.61 | A | Raman and infrared | 8.5 | Hf 57%, Mo 40% |
| 77 | 155.5 | 4.66 | A | Raman and infrared | 3.4 | Mo 80%, Hf 20% |
| 78 | 157.5 | 4.72 | A | Raman and infrared | 9.5 | Hf 73%, Mo 26% |
| 79 | 165.7 | 4.97 | A | Raman and infrared | 6.2 | Hf 74%, Mo 26% |
| 80 | 167.2 | 5.01 | A | Raman and infrared | 2.8 | Ga 83%, Hf 16% |
| 81 | 176.9 | 5.30 | A | Raman and infrared | 3.6 | Mo 53%, Hf 43% |
| 82 | 178.3 | 5.34 | A | Raman and infrared | 2.5 | Ga 89% |
| 83 | 178.7 | 5.36 | A | Raman and infrared | 6.9 | Hf 56%, Mo 35% |
| 84 | 179.6 | 5.38 | A | Raman and infrared | 7.0 | Hf 75%, Mo 22% |
| 85 | 180.8 | 5.42 | A | Raman and infrared | 6.3 | Hf 47%, Mo 45% |
| 86 | 182.3 | 5.46 | A | Raman and infrared | 3.0 | Mo 100% |
| 87 | 185.5 | 5.56 | A | Raman and infrared | 5.3 | Hf 57%, Mo 23%, Ga 20% |
| 88 | 188.0 | 5.64 | A | Raman and infrared | 3.2 | Mo 98% |
| 89 | 189.1 | 5.67 | A | Raman and infrared | 5.2 | Mo 78% |
| 90 | 189.9 | 5.69 | A | Raman and infrared | 6.9 | Mo 55%, Ga 25%, Hf 20% |
| 91 | 192.0 | 5.76 | A | Raman and infrared | 2.7 | Mo 91% |
| 92 | 192.2 | 5.76 | A | Raman and infrared | 9.8 | Mo 43%, Hf 30%, Ga 27% |
| 93 | 193.8 | 5.81 | A | Raman and infrared | 1.7 | Mo 97% |
| 94 | 194.9 | 5.84 | A | Raman and infrared | 2.7 | Mo 96% |
| 95 | 195.5 | 5.86 | A | Raman and infrared | 4.1 | Mo 96% |
| 96 | 195.6 | 5.86 | A | Raman and infrared | 4.7 | Mo 98% |
| 97 | 196.5 | 5.89 | A | Raman and infrared | 4.2 | Mo 84% |
| 98 | 201.0 | 6.03 | A | Raman and infrared | 6.6 | Mo 45%, Hf 30%, Ga 25% |
| 99 | 203.8 | 6.11 | A | Raman and infrared | 2.7 | Ga 85% |
| 100 | 211.7 | 6.35 | A | Raman and infrared | 3.0 | Mo 95% |
| 101 | 213.1 | 6.39 | A | Raman and infrared | 6.6 | Mo 94% |
| 102 | 213.6 | 6.40 | A | Raman and infrared | 4.7 | Mo 94% |
| 103 | 213.7 | 6.41 | A | Raman and infrared | 6.2 | Mo 95% |
| 104 | 215.3 | 6.45 | A | Raman and infrared | 4.6 | Mo 96% |
| 105 | 216.2 | 6.48 | A | Raman and infrared | 3.3 | Mo 97% |
| 106 | 217.8 | 6.53 | A | Raman and infrared | 5.8 | Mo 93% |
| 107 | 227.3 | 6.82 | A | Raman and infrared | 1.8 | Ga 73%, Hf 24% |
| 108 | 230.0 | 6.89 | A | Raman and infrared | 3.3 | Ga 73%, Hf 26% |
| 109 | 240.4 | 7.21 | A | Raman and infrared | 2.6 | Ga 86% |
| 110 | 261.3 | 7.83 | A | Raman and infrared | 3.4 | Mo 69%, Hf 31% |
| 111 | 266.3 | 7.98 | A | Raman and infrared | 3.3 | Mo 98% |
| 112 | 268.4 | 8.05 | A | Raman and infrared | 3.1 | Mo 100% |
| 113 | 274.3 | 8.22 | A | Raman and infrared | 1.9 | Ga 66%, Mo 32% |
| 114 | 281.6 | 8.44 | A | Raman and infrared | 3.2 | Mo 97% |

The eigenvectors of the lowest and highest modes follow, weighted by mass and of unit length, with one partner of any degenerate set:

| Atom | 16 cm⁻¹ (A) | 17 cm⁻¹ (A) | 18 cm⁻¹ (A) | 274 cm⁻¹ (A) | 282 cm⁻¹ (A) |
| --- | --- | --- | --- | --- | --- |
| Ga1 | 0.125 -0.061 0.001 | 0.041 0.092 0.000 | 0.026 0.052 0.001 | 0.002 0.000 0.000 | 0.000 -0.005 0.001 |
| Ga2 | 0.127 -0.062 0.000 | 0.045 0.092 0.000 | 0.020 0.061 0.001 | -0.001 0.000 0.000 | 0.000 -0.007 0.001 |
| Ga3 | -0.092 0.046 -0.003 | -0.051 -0.140 -0.002 | -0.117 0.042 0.000 | 0.449 0.667 -0.103 | 0.000 0.000 0.000 |
| Mo1 | 0.078 -0.043 0.001 | -0.004 -0.057 0.000 | -0.100 0.115 0.001 | -0.002 -0.014 -0.002 | 0.000 -0.017 -0.001 |
| Mo2 | 0.086 -0.038 -0.009 | 0.048 0.157 0.000 | 0.102 -0.052 0.006 | 0.000 0.000 0.000 | -0.487 0.285 -0.065 |
| Mo3 | 0.088 -0.039 0.004 | 0.046 0.157 0.003 | 0.102 -0.051 0.002 | 0.000 0.000 0.000 | 0.483 0.285 -0.057 |
| Mo4 | -0.153 0.079 0.000 | -0.047 -0.109 -0.002 | -0.011 -0.064 -0.003 | -0.001 0.025 0.001 | 0.000 -0.007 0.002 |
| Mo5 | 0.074 -0.042 0.001 | -0.004 -0.058 0.000 | -0.095 0.118 0.002 | -0.013 0.003 0.002 | -0.013 0.007 0.000 |
| Mo6 | 0.076 -0.044 0.000 | -0.005 -0.057 -0.002 | -0.098 0.119 0.004 | 0.015 0.012 -0.002 | 0.013 0.008 0.000 |
| Mo7 | -0.111 0.058 0.048 | -0.060 -0.165 0.006 | -0.137 0.045 -0.033 | -0.271 -0.495 0.022 | 0.000 0.000 0.000 |
| Mo8 | 0.087 -0.039 0.003 | 0.048 0.155 -0.003 | 0.103 -0.051 -0.005 | 0.000 0.000 0.000 | 0.002 -0.568 -0.067 |
| Mo9 | -0.152 0.077 -0.001 | -0.047 -0.109 0.001 | -0.015 -0.065 -0.004 | 0.018 -0.014 0.002 | -0.006 0.003 0.000 |
| Mo10 | -0.153 0.078 0.001 | -0.046 -0.110 0.002 | -0.012 -0.065 -0.004 | -0.018 -0.014 0.004 | 0.006 0.004 0.002 |
| Mo11 | -0.042 0.023 -0.022 | 0.018 0.087 0.010 | 0.108 -0.110 0.002 | 0.002 -0.002 0.001 | 0.008 -0.035 -0.018 |
| Mo12 | -0.038 0.031 -0.023 | 0.023 0.084 -0.004 | 0.111 -0.106 -0.004 | 0.003 0.000 -0.001 | 0.033 0.011 -0.017 |
| Hf1 | 0.192 -0.087 0.002 | 0.078 0.221 -0.015 | 0.085 0.009 0.011 | 0.000 0.000 0.000 | 0.001 -0.001 0.044 |
| Hf2 | 0.193 -0.088 0.000 | 0.078 0.223 0.016 | 0.083 0.011 -0.009 | 0.000 0.000 0.000 | 0.001 0.005 -0.030 |
| Hf3 | 0.199 -0.097 0.001 | 0.056 0.052 -0.013 | -0.012 0.159 0.014 | -0.001 -0.001 0.000 | 0.000 0.000 -0.003 |
| Hf4 | 0.187 -0.091 0.000 | 0.043 0.017 -0.001 | -0.043 0.175 0.006 | 0.002 0.001 -0.003 | 0.000 0.000 0.000 |
| Hf5 | 0.205 -0.100 0.000 | 0.069 0.149 0.000 | 0.027 0.094 0.004 | 0.000 0.000 0.001 | -0.001 0.003 0.001 |
| Hf6 | 0.171 -0.075 0.002 | 0.077 0.233 0.000 | 0.110 -0.030 0.003 | 0.000 0.000 0.000 | 0.000 -0.001 0.021 |
| Hf7 | 0.200 -0.097 0.003 | 0.055 0.053 0.012 | -0.013 0.160 -0.008 | -0.001 -0.001 0.000 | 0.000 -0.001 0.003 |
| Hf8 | 0.202 -0.098 0.000 | 0.071 0.148 -0.001 | 0.048 0.089 0.006 | -0.001 0.001 0.000 | 0.000 0.004 0.000 |
| Hf9 | 0.003 -0.024 -0.005 | -0.063 -0.195 0.000 | -0.230 0.149 0.004 | -0.015 -0.011 -0.032 | 0.000 0.000 0.001 |
| Hf10 | 0.002 -0.010 0.028 | -0.062 -0.194 0.005 | -0.230 0.142 -0.010 | -0.015 -0.004 0.043 | 0.000 0.000 -0.001 |
| Hf11 | -0.228 0.107 -0.014 | -0.084 -0.223 0.001 | -0.100 -0.018 0.007 | -0.003 0.001 -0.021 | 0.000 0.000 -0.001 |
| Hf12 | -0.226 0.119 -0.013 | -0.082 -0.215 0.000 | -0.086 -0.047 0.008 | 0.000 -0.002 -0.008 | 0.000 0.000 0.000 |
| Hf13 | -0.192 0.050 -0.031 | -0.081 -0.222 -0.006 | -0.166 0.085 0.013 | 0.043 -0.053 0.004 | 0.000 0.000 0.000 |
| Hf14 | 0.040 -0.030 -0.007 | -0.052 -0.174 -0.001 | -0.227 0.159 0.005 | 0.003 0.000 0.005 | 0.000 0.000 0.000 |
| Hf15 | -0.217 0.120 0.029 | -0.082 -0.222 0.001 | -0.107 -0.028 -0.033 | 0.007 -0.003 0.048 | 0.000 0.000 0.001 |
| Hf16 | -0.154 0.056 -0.018 | -0.082 -0.223 -0.002 | -0.185 0.077 0.009 | -0.103 0.019 0.010 | 0.000 0.000 0.000 |
| Hf17 | -0.176 0.092 -0.012 | -0.031 -0.037 0.002 | 0.092 -0.156 -0.007 | 0.000 0.000 -0.001 | -0.002 0.001 0.000 |
| Hf18 | -0.171 0.089 0.009 | -0.031 -0.037 -0.001 | 0.092 -0.157 0.002 | 0.000 -0.001 0.000 | -0.001 0.000 -0.001 |
| Hf19 | 0.042 -0.015 0.004 | 0.044 0.178 -0.001 | 0.174 -0.139 0.002 | 0.000 0.000 0.000 | 0.000 0.000 -0.010 |
| Hf20 | 0.060 -0.024 0.011 | 0.053 0.196 -0.002 | 0.173 -0.125 0.002 | 0.000 0.000 0.000 | -0.001 0.000 -0.010 |
| Hf21 | -0.122 0.069 -0.003 | 0.009 0.062 0.000 | 0.127 -0.154 0.000 | 0.000 -0.001 0.001 | -0.001 0.000 0.007 |
| Hf22 | -0.196 0.100 -0.006 | -0.050 -0.091 0.001 | 0.059 -0.143 -0.002 | 0.001 0.001 -0.001 | 0.000 0.000 -0.002 |
| Hf23 | 0.050 -0.018 -0.011 | 0.050 0.190 0.002 | 0.176 -0.133 -0.001 | 0.000 0.000 0.000 | 0.004 -0.002 0.154 |
| Hf24 | -0.045 0.028 0.030 | 0.019 0.104 -0.004 | 0.151 -0.155 0.001 | -0.003 0.002 0.000 | -0.029 0.017 -0.011 |

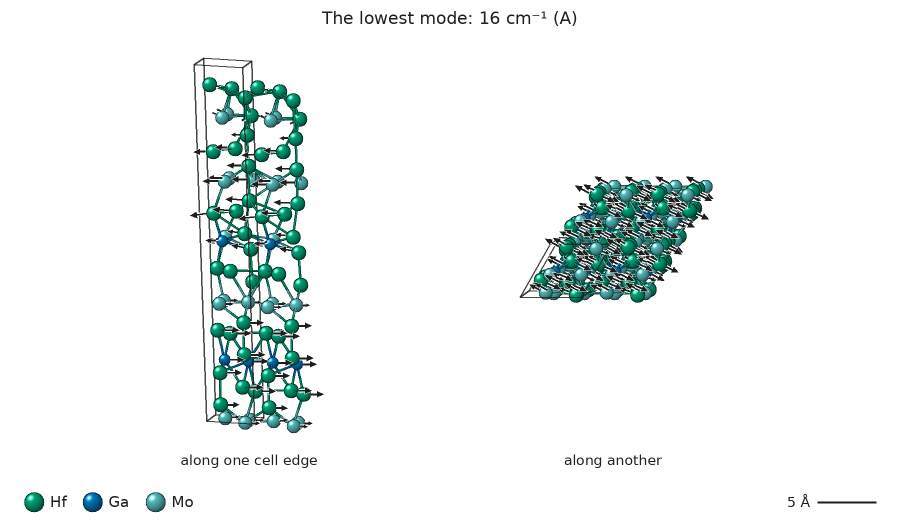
The lowest mode of polymorph S5 of Hf8GaMo4, at 16 cm⁻¹ (A). Its kinetic energy and motion: Hf 79%, Mo 16%. The arrows give the atoms' displacements, much enlarged and seen along two edges of the cell. Those under 15% of the largest are left out.

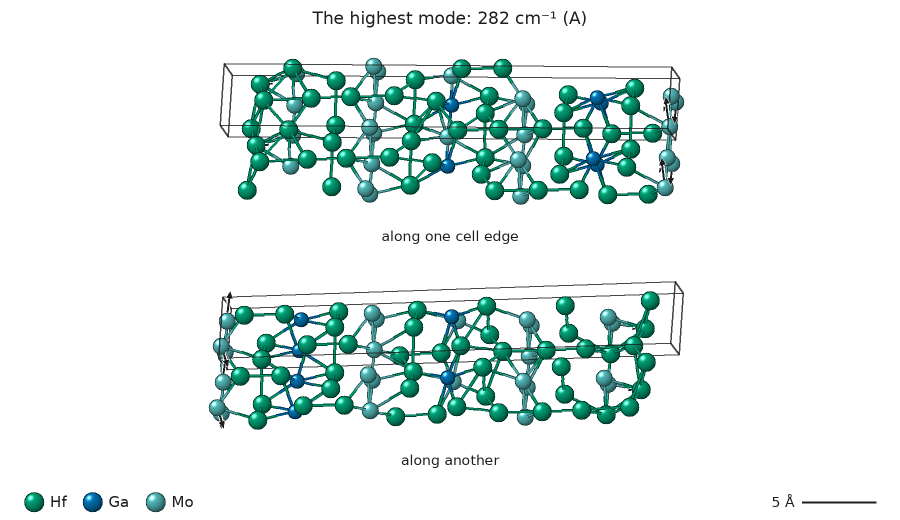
The highest mode of polymorph S5 of Hf8GaMo4, at 282 cm⁻¹ (A). Its kinetic energy and motion: Mo 97%. The arrows give the atoms' displacements, much enlarged and seen along two edges of the cell. Those under 15% of the largest are left out.

### Convergence and error bars

To test the settings, a mode was frozen in, by 0.03 Å for the atom that moves most, in both senses. The table has its normal coordinate Q in Å √amu, and the returned forces projected on it, in eV/(Å √amu). The frequency is 521.47 times the root of (F₋ − F₊)/2Q.

| Mode | k-mesh | Cutoff (eV) | Q | F₊ | F₋ | cm⁻¹ |
| --- | --- | --- | --- | --- | --- | --- |
| 16 cm⁻¹ (A) | 8×8×2 | 500 | 1.56869 | -0.001416 | 0.001409 | 15.65 |
| 16 cm⁻¹ (A) | 12×11×2 | 500 | 1.56869 | -0.001597 | 0.001266 | 15.75 |
| 16 cm⁻¹ (A) | 8×8×2 | 650 | 1.56869 | -0.001416 | 0.001409 | 15.65 |
| 282 cm⁻¹ (A) | 8×8×2 | 500 | 0.51372 | -0.150165 | 0.150699 | 282.19 |
| 282 cm⁻¹ (A) | 12×11×2 | 500 | 0.51372 | -0.150388 | 0.151678 | 282.75 |
| 282 cm⁻¹ (A) | 8×8×2 | 650 | 0.51372 | -0.150216 | 0.150740 | 282.23 |

So the mode at 16 cm⁻¹ (A) moves by 0.10 for the finer mesh, 0.00 for the higher cutoff, 0.00 for freezing the mode in place of single atoms and 0.03 for the noise in the force constants, which add in quadrature to ±0.2 cm⁻¹.

So the mode at 282 cm⁻¹ (A) moves by 0.56 for the finer mesh, 0.04 for the higher cutoff, 0.59 for freezing the mode in place of single atoms and 0.01 for the noise in the force constants, which add in quadrature to ±0.9 cm⁻¹.

The error bars are numerical, and rounded up. They leave out the functional's own error, which is usually the larger, and all effects of temperature.

### Against the learned potential

The search for structures calculated the same modes in its learned interatomic potential, which is neither PET-MAD nor PET-OMat, and returned the frequencies in the last column.

| Place | DFT (cm⁻¹) | Potential (cm⁻¹) |
| --- | --- | --- |
| 1 | 16 | 12 |
| 2 | 17 | 15 |
| 3 | 18 | 17 |
| 4 | 19 | 19 |
| 5 | 30 | 22 |
| 6 | 32 | 31 |
| 7 | 33 | 34 |
| 8 | 35 | 34 |
| 9 | 41 | 38 |
| 10 | 43 | 43 |
| 11 | 43 | 44 |
| 12 | 44 | 45 |
| 13 | 46 | 47 |
| 14 | 56 | 50 |
| 15 | 59 | 52 |
| 16 | 62 | 56 |
| 17 | 65 | 62 |
| 18 | 65 | 64 |
| 19 | 80 | 76 |
| 20 | 81 | 76 |
| 21 | 83 | 81 |
| 22 | 84 | 82 |
| 23 | 87 | 86 |
| 24 | 93 | 91 |
| 25 | 98 | 93 |
| 26 | 98 | 94 |
| 27 | 100 | 94 |
| 28 | 101 | 95 |
| 29 | 102 | 96 |
| 30 | 104 | 97 |
| 31 | 104 | 97 |
| 32 | 106 | 99 |
| 33 | 107 | 101 |
| 34 | 107 | 103 |
| 35 | 109 | 104 |
| 36 | 110 | 105 |
| 37 | 111 | 105 |
| 38 | 111 | 106 |
| 39 | 113 | 107 |
| 40 | 113 | 108 |
| 41 | 115 | 109 |
| 42 | 116 | 110 |
| 43 | 117 | 110 |
| 44 | 117 | 111 |
| 45 | 118 | 111 |
| 46 | 118 | 112 |
| 47 | 119 | 113 |
| 48 | 120 | 114 |
| 49 | 120 | 115 |
| 50 | 121 | 117 |
| 51 | 122 | 117 |
| 52 | 122 | 118 |
| 53 | 126 | 121 |
| 54 | 126 | 123 |
| 55 | 128 | 123 |
| 56 | 128 | 124 |
| 57 | 129 | 125 |
| 58 | 130 | 125 |
| 59 | 131 | 126 |
| 60 | 131 | 126 |
| 61 | 132 | 127 |
| 62 | 133 | 127 |
| 63 | 133 | 128 |
| 64 | 134 | 129 |
| 65 | 134 | 129 |
| 66 | 136 | 130 |
| 67 | 136 | 131 |
| 68 | 138 | 133 |
| 69 | 139 | 134 |
| 70 | 141 | 136 |
| 71 | 143 | 137 |
| 72 | 144 | 139 |
| 73 | 144 | 141 |
| 74 | 148 | 145 |
| 75 | 152 | 146 |
| 76 | 154 | 148 |
| 77 | 155 | 152 |
| 78 | 157 | 158 |
| 79 | 166 | 162 |
| 80 | 167 | 163 |
| 81 | 177 | 166 |
| 82 | 178 | 171 |
| 83 | 179 | 172 |
| 84 | 180 | 174 |
| 85 | 181 | 175 |
| 86 | 182 | 176 |
| 87 | 185 | 180 |
| 88 | 188 | 180 |
| 89 | 189 | 181 |
| 90 | 190 | 181 |
| 91 | 192 | 182 |
| 92 | 192 | 182 |
| 93 | 194 | 182 |
| 94 | 195 | 183 |
| 95 | 195 | 184 |
| 96 | 196 | 184 |
| 97 | 197 | 187 |
| 98 | 201 | 195 |
| 99 | 204 | 203 |
| 100 | 212 | 204 |
| 101 | 213 | 209 |
| 102 | 214 | 209 |
| 103 | 214 | 209 |
| 104 | 215 | 211 |
| 105 | 216 | 211 |
| 106 | 218 | 211 |
| 107 | 227 | 223 |
| 108 | 230 | 229 |
| 109 | 240 | 233 |
| 110 | 261 | 260 |
| 111 | 266 | 267 |
| 112 | 268 | 270 |
| 113 | 274 | 272 |
| 114 | 282 | 282 |

Paired in order of frequency, the learned potential's 114 optical modes differ from DFT's by 5 cm⁻¹ in root mean square, and by 12 at most. Above 100 cm⁻¹ the potential is 3.8% lower at the median. Its lowest is 12 cm⁻¹ and its highest 282. Each method is on its own relaxed cell.

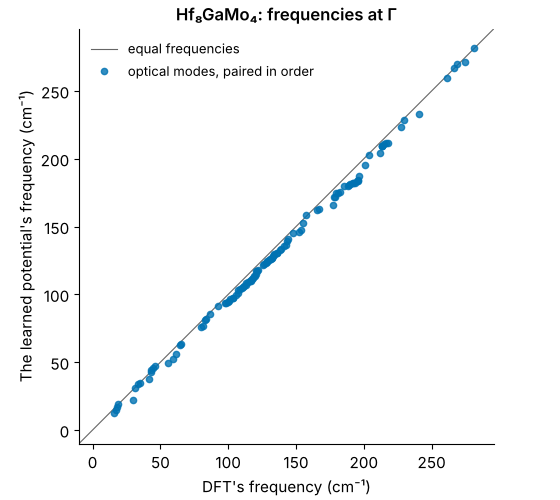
The optical frequencies at Γ of polymorph S5 of Hf8GaMo4, in the learned potential against DFT, paired in order of frequency and not by symmetry. An imaginary frequency is drawn as negative.

```
Our DFT code, r²SCAN+rVV10, a relaxation of the cell and the atoms: 39 atoms (P1 at rest), 8×8×2 k-points, 500 eV, 169 s on one NVIDIA GB200 GPU
Our DFT code, r²SCAN+rVV10, the forces and stress at rest: 39 atoms (P1 at rest), 8×8×2 k-points, 500 eV, 24 s on one NVIDIA GB200 GPU
Our DFT code, r²SCAN+rVV10, the forces of a displaced cell: 39 atoms (P1 at rest), 8×8×2 k-points, 500 eV, 22 s (median of 234 runs) on one NVIDIA GB200 GPU
Our DFT code, r²SCAN+rVV10, the forces of a frozen mode: 39 atoms (P1 at rest), 8×8×2 k-points, 500 eV, 23 s (median of 4 runs) on one NVIDIA GB200 GPU
Our DFT code, r²SCAN+rVV10, the forces of a frozen mode: 39 atoms (P1 at rest), 12×11×2 k-points, 500 eV, 42 s (median of 4 runs) on one NVIDIA GB200 GPU
Our DFT code, r²SCAN+rVV10, the forces of a frozen mode: 39 atoms (P1 at rest), 8×8×2 k-points, 650 eV, 29 s (median of 4 runs) on one NVIDIA GB200 GPU
```

### Limits

Only Γ was calculated, so these modes say nothing of distortions that enlarge the cell. They are harmonic, at 0 K.

## Isotope shifts of the vibrations: polymorph S5 of Hf8GaMo4

The modes are from r²SCAN+rVV10, in our DFT code. The log of the vibrations tells of the occupations.

Changing an isotope changes the masses and leaves the force constants alone, so the shifts show which atoms each line belongs to. The dynamical matrix was built again from the force constants that were calculated for the vibrations at Γ, with each of the elements below in turn given another mass, and modes were paired by the overlap of their eigenvectors. A star marks a pair whose squared overlap is under 0.7, where the new mass mixes neighbouring modes and the shift means little. The masses are physical constants.

| Element | Usual mass (amu) | Substituted mass (amu) |
| --- | --- | --- |
| Ga | 69.723 | 70.925 |
| Mo | 95.950 | 99.907 |

| cm⁻¹ | Symmetry | Ga's share (%), and shift with ⁷¹Ga (cm⁻¹) | Mo's share (%), and shift with ¹⁰⁰Mo (cm⁻¹) |
| --- | --- | --- | --- |
| 15.6 | A | 5, -0.01 | 16, -0.05 |
| 17.4 | A | 4, -0.01 | 18, -0.06 |
| 17.9 | A | 2, 0.00 | 19, -0.07 |
| 19.0 | A | 3, 0.00 | 17, -0.07 |
| 29.5 | A | 2, -0.01 | 10, -0.06 |
| 31.5 | A | 3, -0.01 | 12, -0.08 |
| 33.4 | A | 2, -0.01 | 11, -0.08 |
| 34.7 | A | 2, -0.01 | 15, -0.11 |
| 41.4 | A | 3, -0.01 | 11, -0.10 |
| 43.3 | A | 2, -0.01 | 15, -0.14 |
| 43.4 | A | 3, -0.01 | 18, -0.16 |
| 44.2 | A | 3, -0.01 | 12, -0.11 |
| 45.9 | A | 1, -0.01 | 3, -0.03 |
| 55.9 | A | 12, -0.06 | 12, -0.14 |
| 59.4 | A | 5, -0.03 | 12, -0.14 |
| 61.5 | A | 4, -0.02 | 8, -0.10 |
| 64.5 | A | 1, 0.00 | 11, -0.14 |
| 65.3 | A | 1, -0.01 | 6, -0.08 |
| 80.3 | A | 4, -0.02 | 16, -0.27 |
| 81.3 | A | 6, -0.04 | 29, -0.49 |
| 83.0 | A | 3, -0.02 | 20, -0.33 |
| 83.8 | A | 12, -0.09 | 1, -0.02 |
| 86.6 | A | 3, -0.02 | 11, -0.19 |
| 92.7 | A | 10, -0.08 | 1, -0.01 |
| 97.7 | A | 4, -0.03 | 7, -0.16 |
| 98.2 | A | 5, -0.04 | 5, -0.11 |
| 99.5 | A | 1, 0.00 | 25, -0.55 |
| 100.7 | A | 2, -0.02 | 25, -0.53 |
| 101.5 | A | 3, -0.03 | 15, -0.29 |
| 103.5 | A | 2, -0.01 | 8, -0.17 |
| 103.9 | A | 1, -0.01 | 15, -0.33 |
| 105.7 | A | 1, -0.01 | 7, -0.15 |
| 107.0 | A | 2, -0.02 | 14, -0.36 |
| 107.2 | A | 0, 0.00 | 4, -0.07 |
| 109.1 | A | 2, -0.02 | 5, -0.14 |
| 109.8 | A | 0, 0.00 | 13, -0.41 |
| 110.8 | A | 1, -0.01 | 23, -0.42 |
| 111.5 | A | 2, -0.02 | 13, -0.21 |
| 112.8 | A | 1, -0.01 | 5, -0.13 |
| 113.1 | A | 1, -0.01 | 3, -0.08 |
| 114.6 | A | 0, 0.00 | 17, -0.40 |
| 116.2 | A | 6, -0.07 | 1, -0.03 |
| 116.7 | A | 2, -0.02 | 3, -0.08 |
| 117.1 | A | 0, 0.00 | 11, -0.24 |
| 117.6 | A | 1, -0.01 | 3, -0.09 |
| 117.9 | A | 7, -0.07 | 10, -0.25 |
| 118.9 | A | 1, -0.01 | 5, -0.13 |
| 119.7 | A | 1, -0.01 | 3, -0.07 |
| 120.3 | A | 0, 0.00 | 5, -0.13 |
| 120.7 | A | 0, 0.00 | 7, -0.17 |
| 121.5 | A | 1, -0.01 | 7, -0.21 |
| 121.8 | A | 0, 0.00 | 4, -0.07 |
| 125.7 | A | 1, -0.01 | 22, -0.66 |
| 126.4 | A | 0, 0.00 | 20, -0.63 |
| 127.9 | A | 1, -0.01 | 10, -0.39* |
| 128.3 | A | 0, 0.00 | 22, -0.64* |
| 129.0 | A | 1, -0.01 | 36, -0.70 |
| 130.4 | A | 1, -0.02 | 5, -0.08 |
| 131.2 | A | 1, -0.01 | 15, -0.54 |
| 131.3 | A | 0, 0.00 | 67, -1.83 |
| 132.0 | A | 1, -0.01 | 13, -0.54* |
| 132.5 | A | 1, -0.02 | 17, -0.39* |
| 133.1 | A | 0, 0.00 | 50, -1.30* |
| 133.6 | A | 1, -0.01 | 41, -0.79 |
| 134.0 | A | 1, -0.01 | 24, -0.52 |
| 135.7 | A | 2, -0.02 | 18, -0.47 |
| 136.3 | A | 1, -0.01 | 35, -0.87 |
| 138.2 | A | 0, 0.00 | 15, -0.42 |
| 138.8 | A | 1, -0.02 | 31, -0.84 |
| 141.2 | A | 9, -0.11 | 30, -0.85 |
| 142.7 | A | 1, -0.02 | 6, -0.22 |
| 143.7 | A | 1, -0.01 | 19, -0.56 |
| 144.2 | A | 0, -0.01 | 9, -0.29 |
| 148.0 | A | 4, -0.04 | 22, -0.70 |
| 152.2 | A | 0, 0.00 | 49, -1.41 |
| 153.9 | A | 3, -0.04 | 40, -1.59* |
| 155.5 | A | 0, -0.01 | 80, -2.12* |
| 157.5 | A | 1, -0.01 | 26, -0.76 |
| 165.7 | A | 0, 0.00 | 26, -0.78 |
| 167.2 | A | 83, -1.19 | 0, -0.01 |
| 176.9 | A | 3, -0.07* | 53, -1.99 |
| 178.3 | A | 89, -1.35* | 1, -0.04 |
| 178.7 | A | 9, -0.15 | 35, -1.55 |
| 179.6 | A | 2, -0.03 | 22, -1.20* |
| 180.8 | A | 8, -0.13 | 45, -1.02* |
| 182.3 | A | 0, 0.00 | 100, -3.62 |
| 185.5 | A | 20, -0.37 | 23, -0.73 |
| 188.0 | A | 1, -0.02 | 98, -3.69 |
| 189.1 | A | 12, -0.28 | 78, -3.55 |
| 189.9 | A | 25, -0.28 | 55, -2.19* |
| 192.0 | A | 5, -0.02 | 91, -2.95* |
| 192.2 | A | 27, -0.53 | 43, -1.67* |
| 193.8 | A | 0, 0.00 | 97, -3.93 |
| 194.9 | A | 2, -0.03 | 96, -3.63 |
| 195.5 | A | 2, -0.03 | 96, -3.53* |
| 195.6 | A | 1, -0.01 | 98, -3.84* |
| 196.5 | A | 9, -0.15 | 84, -3.31 |
| 201.0 | A | 25, -0.38 | 45, -1.54 |
| 203.8 | A | 85, -1.48 | 2, -0.12 |
| 211.7 | A | 0, 0.00 | 95, -4.00 |
| 213.1 | A | 0, 0.00 | 94, -4.02 |
| 213.6 | A | 1, -0.01 | 94, -4.01 |
| 213.7 | A | 0, 0.00 | 95, -4.04 |
| 215.3 | A | 0, 0.00 | 96, -4.13 |
| 216.2 | A | 0, -0.01 | 97, -4.16 |
| 217.8 | A | 0, 0.00 | 93, -4.02 |
| 227.3 | A | 73, -1.41 | 3, -0.11 |
| 230.0 | A | 73, -1.43 | 0, -0.01 |
| 240.4 | A | 86, -1.76 | 0, -0.01 |
| 261.3 | A | 0, 0.00 | 69, -3.62 |
| 266.3 | A | 0, 0.00 | 98, -5.21 |
| 268.4 | A | 0, 0.00 | 100, -5.35 |
| 274.3 | A | 66, -1.53 | 32, -1.73 |
| 281.6 | A | 0, 0.00 | 97, -5.46 |

For a small change of mass, or a mode that the element dominates, and unless the mode mixes with a near one of its own symmetry, a shift is close to ω[√(1 − s(1 − m/m′)) − 1], where m and m′ are the two masses and s is the element's share of the kinetic energy. That is exact for a diatomic molecule, and for any mode to first order in the change of mass. For the mode at 282 cm⁻¹ (A) with ¹⁰⁰Mo that is 281.6 × [√(1 − 0.971 × 0.0396) − 1] = -5.47 cm⁻¹, against -5.46 from the whole matrix. The shifts are harmonic, and leave out the change of volume and the disorder of a mixture of isotopes.

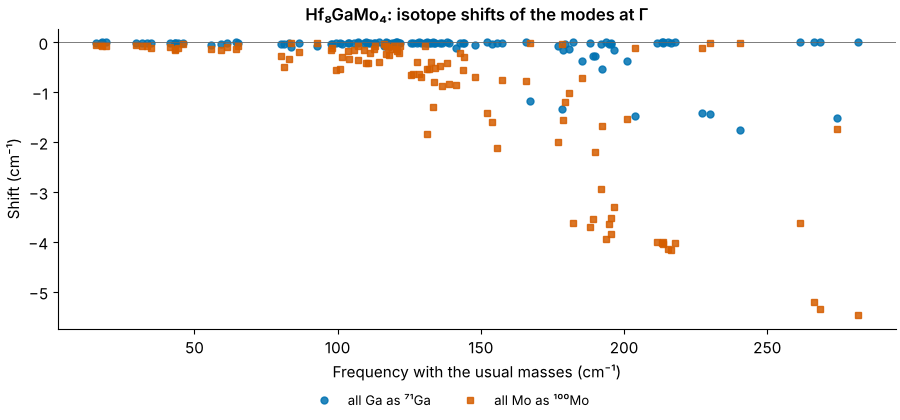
How far each real mode at Γ of polymorph S5 of Hf8GaMo4 moves when all atoms of one element are given another isotope's mass.

## The vibrations under pressure: polymorph S5 of Hf8GaMo4

The modes are from r²SCAN+rVV10, in our DFT code. The log of the vibrations tells of the occupations.

Pressure shortens bonds and usually raises their frequencies, and a mode that falls instead may point to a coming distortion. The elastic constants and the atoms' shifts under strain, from strained cells, gave the cell and the atoms for a small pressure of each sign. Each of those cells then had its force constants calculated as the relaxed one had, by displacements of 0.015 Å in r²SCAN+rVV10, in our DFT code.

The relaxed cell was strained in each of the six ways, in both senses, with the atoms held at their fractional places. The stress in GPa, positive in tension, and the forces in eV/Å are from r²SCAN+rVV10 on a mesh of 9×9×2 k-points. Shears are engineering strains, and tensors are listed as xx, yy, zz, yz, xz and xy. Our DFT code returned:

```
strain xx +1%
stress 2.3388 1.2439 1.0934 0.0039 -0.0081 -0.0173
Ga1 -0.00260 -0.00018 0.00061
Ga2 0.00384 -0.00348 -0.00291
Ga3 0.01088 0.00951 -0.02576
Mo1 -0.00331 -0.00338 0.00868
Mo2 -0.01788 -0.00241 0.00322
Mo3 0.02101 0.00518 -0.00877
Mo4 -0.00125 -0.00196 0.00514
Mo5 -0.00297 -0.00291 0.00148
Mo6 0.00331 0.00903 0.00780
Mo7 0.01082 0.00555 0.04408
Mo8 0.00076 -0.01405 -0.02990
Mo9 -0.00481 0.00741 0.00078
Mo10 -0.00025 -0.00011 0.01137
Mo11 -0.01511 0.01462 0.01929
Mo12 -0.01187 0.01036 0.00651
Hf1 0.00159 -0.05471 0.01830
Hf2 0.00223 0.05132 0.02212
Hf3 0.01012 -0.06053 -0.04073
Hf4 -0.00917 0.00278 -0.03669
Hf5 -0.00443 0.00558 -0.12548
Hf6 0.00212 -0.00004 0.05580
Hf7 -0.00021 0.06510 -0.02710
Hf8 -0.00487 -0.00017 0.12403
Hf9 0.00341 -0.04249 0.02603
Hf10 -0.00774 0.03410 0.04055
Hf11 0.00607 -0.04425 -0.05052
Hf12 0.00852 -0.01996 -0.04495
Hf13 0.00480 -0.01536 -0.07402
Hf14 0.01279 -0.00261 0.04369
Hf15 0.00293 0.05856 -0.03108
Hf16 -0.03873 0.00038 0.07690
Hf17 0.00419 -0.03778 0.03365
Hf18 -0.00082 0.03483 0.00378
Hf19 0.00346 -0.01689 -0.02097
Hf20 0.00464 0.00594 -0.00211
Hf21 -0.00003 0.00141 -0.06193
Hf22 -0.00299 -0.00220 0.04133
Hf23 -0.01324 0.02000 -0.00814
Hf24 0.02480 -0.01616 -0.00408

strain xx -1%
stress -2.7359 -1.3515 -0.9362 -0.0195 0.0264 -0.0002
Ga1 0.00131 0.00035 0.00517
Ga2 -0.00162 -0.00246 0.00531
Ga3 -0.01241 -0.00861 0.02939
Mo1 -0.00554 0.00550 -0.00397
Mo2 0.02994 -0.00336 0.00004
Mo3 -0.02028 -0.00830 0.00117
Mo4 -0.00324 -0.00042 0.00244
Mo5 0.00001 -0.00846 -0.00408
Mo6 0.00571 0.00157 0.00212
Mo7 -0.02251 0.00957 -0.03855
Mo8 0.00161 0.01481 0.00748
Mo9 0.00233 -0.00152 -0.01781
Mo10 0.00345 0.00339 0.01520
Mo11 -0.01506 -0.01394 -0.01235
Mo12 -0.00626 0.01657 0.00967
Hf1 0.00111 0.03736 -0.04256
Hf2 0.00183 -0.04424 -0.03968
Hf3 0.00148 0.04102 0.02597
Hf4 0.00610 0.00179 0.04051
Hf5 -0.00116 0.00155 0.02540
Hf6 0.00183 0.00274 -0.03185
Hf7 0.00043 -0.03686 0.02993
Hf8 -0.00382 0.00011 -0.03554
Hf9 -0.00942 0.03804 -0.00356
Hf10 0.00462 -0.03876 -0.00900
Hf11 0.00922 0.04329 0.03674
Hf12 -0.01064 0.00955 0.04195
Hf13 -0.00370 0.01403 0.08002
Hf14 -0.00543 -0.00448 -0.04260
Hf15 -0.00337 -0.05695 0.01163
Hf16 0.04639 -0.00754 -0.08950
Hf17 -0.00377 0.02794 -0.00388
Hf18 -0.00033 -0.02348 -0.00430
Hf19 0.01658 0.00951 0.01554
Hf20 -0.00510 -0.00919 -0.00791
Hf21 0.00026 -0.00392 0.05807
Hf22 -0.00153 0.00011 -0.04748
Hf23 0.00126 -0.00995 0.01502
Hf24 -0.00029 0.00362 -0.02415

strain yy +1%
stress 1.1411 2.4550 1.0417 -0.0134 0.0066 0.0146
Ga1 0.00047 -0.00085 0.00091
Ga2 0.00019 -0.00232 -0.00188
Ga3 0.00206 -0.00134 0.01744
Mo1 -0.00033 -0.00094 0.00003
Mo2 -0.00411 0.01346 -0.00868
Mo3 0.01107 0.01298 -0.01218
Mo4 -0.01131 -0.00003 0.01072
Mo5 -0.00002 -0.00180 0.00027
Mo6 0.00249 0.00632 0.00944
Mo7 0.00684 -0.01642 0.00064
Mo8 -0.00246 -0.01843 -0.01118
Mo9 -0.00089 0.00410 -0.00971
Mo10 0.01079 0.00139 0.00328
Mo11 -0.00521 0.00997 -0.00565
Mo12 -0.02396 -0.00119 0.02044
Hf1 0.00130 0.05121 0.03954
Hf2 0.00268 -0.06150 0.03675
Hf3 0.00743 0.05148 -0.05185
Hf4 -0.00610 0.00359 -0.03754
Hf5 -0.00288 0.00300 -0.12346
Hf6 0.00228 0.00229 0.05585
Hf7 -0.00222 -0.04777 -0.04006
Hf8 -0.00480 -0.00023 0.12331
Hf9 -0.00779 0.04760 0.03350
Hf10 -0.00702 -0.05302 0.03490
Hf11 -0.00603 0.02865 -0.00421
Hf12 0.00720 -0.01658 -0.04837
Hf13 -0.02482 0.00306 -0.09550
Hf14 0.02001 -0.00440 0.04890
Hf15 0.00827 -0.03155 -0.04043
Hf16 0.00550 0.03038 0.05806
Hf17 -0.00506 0.03399 0.04018
Hf18 0.00954 -0.04250 0.01935
Hf19 0.00764 0.01287 -0.01241
Hf20 0.00643 -0.01256 -0.00799
Hf21 0.00168 0.00293 -0.08092
Hf22 0.00181 0.00194 0.05192
Hf23 -0.02052 0.00167 -0.01131
Hf24 0.01987 -0.00947 -0.00209

strain yy -1%
stress -1.4570 -2.6453 -0.8803 -0.0005 0.0109 -0.0305
Ga1 -0.00227 0.00070 0.00494
Ga2 0.00254 -0.00363 0.00434
Ga3 -0.00387 0.00164 -0.02182
Mo1 -0.00871 0.00340 0.00481
Mo2 0.01397 -0.02030 0.01080
Mo3 -0.00895 -0.01760 0.00311
Mo4 0.00675 -0.00245 -0.00011
Mo5 -0.00287 -0.00985 -0.00303
Mo6 0.00636 0.00391 0.00130
Mo7 -0.02086 0.03302 0.00511
Mo8 0.00507 0.02158 -0.00945
Mo9 -0.00143 0.00201 -0.00847
Mo10 -0.00821 0.00102 0.02233
Mo11 -0.02404 -0.00935 0.01238
Mo12 0.00640 0.02992 -0.00664
Hf1 0.00192 -0.06592 -0.06471
Hf2 0.00096 0.06577 -0.05602
Hf3 0.00456 -0.06725 0.03938
Hf4 0.00254 0.00086 0.04160
Hf5 -0.00259 0.00545 0.02208
Hf6 0.00166 -0.00015 -0.03176
Hf7 0.00282 0.07243 0.04489
Hf8 -0.00406 0.00012 -0.03426
Hf9 0.00148 -0.04836 -0.01070
Hf10 0.00516 0.04426 -0.00150
Hf11 0.02154 -0.02805 -0.01040
Hf12 -0.00914 0.00679 0.04504
Hf13 0.02817 -0.00404 0.10397
Hf14 -0.01305 -0.00222 -0.04885
Hf15 -0.00918 0.03281 0.02188
Hf16 0.00245 -0.03956 -0.06815
Hf17 0.00603 -0.03762 -0.01064
Hf18 -0.01244 0.04708 -0.01898
Hf19 0.01114 -0.02251 0.00626
Hf20 -0.00688 0.01102 -0.00196
Hf21 -0.00008 -0.00369 0.07896
Hf22 -0.00652 -0.00530 -0.05877
Hf23 0.00977 0.00871 0.01791
Hf24 0.00387 -0.00466 -0.02488

strain zz +1%
stress 0.8666 0.9051 2.3603 -0.0146 -0.0120 -0.0166
Ga1 0.00009 -0.00090 0.00520
Ga2 -0.00102 -0.00352 0.00417
Ga3 -0.01270 0.01265 0.00620
Mo1 -0.00262 0.00049 -0.00461
Mo2 0.03025 -0.01574 0.02816
Mo3 -0.02134 -0.01412 0.01342
Mo4 -0.00067 0.00156 0.01882
Mo5 -0.00345 -0.00732 -0.01561
Mo6 0.00441 0.00312 0.00090
Mo7 0.00174 -0.01206 -0.01944
Mo8 0.00207 0.02389 -0.01048
Mo9 -0.00033 0.00320 0.01898
Mo10 -0.00219 0.00199 0.04138
Mo11 0.00722 -0.03309 -0.01111
Mo12 0.03305 0.01253 -0.00851
Hf1 0.00355 -0.02479 -0.01364
Hf2 0.00008 0.02304 -0.01409
Hf3 0.00544 -0.02286 -0.00233
Hf4 0.00783 0.00176 -0.04324
Hf5 -0.00127 0.00221 0.05161
Hf6 -0.00017 0.00257 0.04346
Hf7 0.00158 0.02867 0.00601
Hf8 -0.00670 -0.00004 -0.06842
Hf9 -0.01034 0.02496 0.03215
Hf10 0.04275 -0.01791 0.02047
Hf11 -0.01224 -0.01170 -0.02674
Hf12 -0.01749 0.02081 -0.04669
Hf13 -0.00613 0.01661 0.11814
Hf14 -0.02062 -0.00485 0.02786
Hf15 0.03736 -0.03328 -0.01273
Hf16 -0.00525 -0.00167 -0.12190
Hf17 0.00241 -0.00658 0.01981
Hf18 -0.00450 0.00883 0.00755
Hf19 -0.00530 0.00529 0.00577
Hf20 -0.01244 0.00537 -0.07194
Hf21 -0.00426 0.00012 0.06110
Hf22 -0.00401 -0.00363 0.02608
Hf23 0.00803 -0.00463 -0.01014
Hf24 -0.03281 0.01903 -0.05558

strain zz -1%
stress -1.1655 -1.0171 -2.2664 0.0020 0.0338 -0.0015
Ga1 -0.00145 0.00085 -0.00102
Ga2 0.00398 -0.00280 -0.00314
Ga3 0.01219 -0.01167 -0.00869
Mo1 -0.00655 0.00111 0.00921
Mo2 -0.02109 0.00945 -0.02247
Mo3 0.02383 0.01010 -0.01724
Mo4 -0.00411 -0.00418 -0.00880
Mo5 0.00039 -0.00367 0.01460
Mo6 0.00408 0.00796 0.01067
Mo7 -0.01262 0.02743 0.02766
Mo8 0.00083 -0.02144 -0.00650
Mo9 -0.00248 0.00312 -0.03637
Mo10 0.00562 0.00100 -0.01479
Mo11 -0.03666 0.03440 0.01466
Mo12 -0.05135 0.01528 0.02190
Hf1 -0.00034 0.00781 -0.01190
Hf2 0.00404 -0.01688 -0.00139
Hf3 0.00595 0.00398 -0.01701
Hf4 -0.01128 0.00308 0.06061
Hf5 -0.00457 0.00580 -0.16082
Hf6 0.00435 0.00041 -0.02293
Hf7 -0.00160 -0.00149 -0.00718
Hf8 -0.00194 0.00030 0.15926
Hf9 0.00362 -0.02936 -0.00752
Hf10 -0.05099 0.00988 0.01475
Hf11 0.02993 0.01264 0.01199
Hf12 0.01663 -0.03214 0.05019
Hf13 0.01189 -0.01828 -0.11513
Hf14 0.02897 -0.00233 -0.03803
Hf15 -0.04149 0.03935 -0.00996
Hf16 0.01296 -0.00732 0.11759
Hf17 -0.00247 -0.00060 0.01027
Hf18 0.00210 -0.00040 -0.00535
Hf19 0.02499 -0.01402 -0.01287
Hf20 0.01145 -0.00775 0.06461
Hf21 0.00566 -0.00205 -0.06594
Hf22 -0.00011 0.00020 -0.03683
Hf23 -0.01979 0.01495 0.01652
Hf24 0.05745 -0.03271 0.02738

strain yz +2%
stress -0.1344 -0.0687 0.0727 0.8959 0.0278 0.0018
Ga1 0.03546 0.00246 -0.00058
Ga2 -0.03517 -0.00789 -0.00038
Ga3 -0.02736 0.02463 0.01943
Mo1 0.00099 -0.00094 0.00220
Mo2 -0.01034 -0.01145 -0.04082
Mo3 0.01616 -0.01126 -0.04879
Mo4 -0.00704 0.01687 0.01278
Mo5 0.00245 -0.00452 0.00245
Mo6 -0.00217 0.00309 0.00007
Mo7 0.00430 -0.02657 -0.03955
Mo8 -0.00066 0.02314 0.07567
Mo9 -0.00694 0.00205 -0.01737
Mo10 0.00607 0.01536 0.00714
Mo11 -0.01313 -0.05761 -0.07640
Mo12 -0.07376 0.00715 0.04482
Hf1 0.00069 -0.01211 -0.07334
Hf2 0.00142 0.00013 0.06048
Hf3 0.00758 -0.01646 -0.07034
Hf4 -0.00240 0.05089 -0.00330
Hf5 -0.00319 -0.14680 -0.05501
Hf6 0.00378 -0.00017 0.00880
Hf7 -0.00221 0.00581 0.06536
Hf8 -0.00290 0.15426 0.04891
Hf9 -0.01264 0.02104 0.02058
Hf10 -0.00955 0.00754 0.03872
Hf11 0.01699 -0.00814 -0.00348
Hf12 0.00799 0.05340 0.02938
Hf13 0.02190 -0.12764 -0.00600
Hf14 0.00568 -0.06736 0.00614
Hf15 0.00938 -0.01860 -0.06786
Hf16 -0.01384 0.10943 0.02922
Hf17 0.01130 0.01923 -0.00579
Hf18 0.00460 0.02478 0.01754
Hf19 0.03052 -0.02693 -0.00510
Hf20 -0.00154 0.04879 0.01001
Hf21 -0.02747 -0.05120 0.01248
Hf22 0.00095 -0.03290 -0.01317
Hf23 -0.01525 0.00527 -0.01516
Hf24 0.07935 0.03323 0.03024

strain yz -2%
stress -0.1817 -0.0428 0.1060 -0.9102 -0.0075 -0.0191
Ga1 -0.03735 -0.00264 0.00617
Ga2 0.03821 0.00238 0.00165
Ga3 0.02337 -0.02026 -0.01345
Mo1 -0.01047 0.00336 0.00319
Mo2 0.02066 0.00189 0.04160
Mo3 -0.01412 0.00514 0.03849
Mo4 0.00183 -0.02090 -0.00621
Mo5 -0.00650 -0.00804 -0.00391
Mo6 0.01150 0.00685 0.01003
Mo7 -0.01557 0.04116 0.04258
Mo8 0.00292 -0.01835 -0.10153
Mo9 0.00773 0.00577 -0.00164
Mo10 -0.00373 -0.01222 0.01871
Mo11 -0.01671 0.05507 0.09027
Mo12 0.05394 0.02369 -0.02742
Hf1 0.00184 -0.01157 0.05115
Hf2 0.00282 0.01163 -0.07210
Hf3 0.00457 -0.00467 0.05314
Hf4 0.00086 -0.04827 0.00787
Hf5 -0.00197 0.15543 -0.05362
Hf6 0.00023 0.00381 0.01625
Hf7 0.00233 0.02433 -0.06663
Hf8 -0.00616 -0.15332 0.04779
Hf9 0.00788 -0.02376 0.00596
Hf10 0.00309 -0.01161 0.00001
Hf11 0.00102 0.01274 -0.01807
Hf12 -0.01287 -0.06244 -0.03012
Hf13 -0.01722 0.12487 0.00566
Hf14 0.00015 0.06191 -0.00748
Hf15 -0.01281 0.02209 0.04379
Hf16 0.02536 -0.12661 -0.03113
Hf17 -0.01011 -0.02403 0.03542
Hf18 -0.00952 -0.01681 -0.01771
Hf19 -0.01122 0.02090 -0.00948
Hf20 0.00132 -0.05601 -0.01853
Hf21 0.03031 0.04833 -0.02096
Hf22 -0.00588 0.02952 0.01141
Hf23 0.00338 0.00607 0.02078
Hf24 -0.05311 -0.04543 -0.05193

strain xz +2%
stress -0.1913 -0.0666 0.0431 0.0119 0.9626 0.0126
Ga1 -0.00207 0.06534 0.00379
Ga2 -0.00118 -0.06826 -0.00162
Ga3 -0.04479 -0.02060 -0.02433
Mo1 -0.01198 -0.00558 0.01059
Mo2 0.01428 -0.02154 0.07018
Mo3 0.01267 0.01668 -0.08302
Mo4 -0.00230 -0.00519 0.00701
Mo5 -0.00221 -0.00421 0.00080
Mo6 -0.00207 0.00606 0.00110
Mo7 -0.02347 0.01916 0.01836
Mo8 -0.00116 -0.00237 -0.01517
Mo9 0.00911 -0.00555 -0.01326
Mo10 0.02644 0.00384 0.00415
Mo11 0.01930 -0.03314 0.01109
Mo12 -0.03072 -0.02076 0.08928
Hf1 -0.01654 -0.01184 -0.00568
Hf2 -0.02242 0.00551 -0.00217
Hf3 0.02217 -0.01614 -0.01176
Hf4 0.08275 0.00440 0.01559
Hf5 -0.17643 0.00627 -0.06521
Hf6 -0.03644 0.00191 0.01816
Hf7 0.01549 0.01613 -0.00103
Hf8 0.16542 0.00091 0.05013
Hf9 0.02701 -0.01450 -0.01394
Hf10 0.01661 -0.00952 0.09157
Hf11 -0.02531 0.00228 -0.04293
Hf12 0.07056 0.00161 -0.02073
Hf13 -0.10668 0.01663 -0.02900
Hf14 -0.06867 -0.00092 -0.01194
Hf15 -0.01596 0.00970 0.04512
Hf16 0.15110 -0.00037 -0.00590
Hf17 0.01121 0.00416 0.04962
Hf18 0.00799 0.01526 -0.03314
Hf19 -0.04706 0.01786 -0.00712
Hf20 0.06557 0.00067 -0.03374
Hf21 -0.01131 -0.03299 -0.02293
Hf22 -0.04408 0.00164 0.00968
Hf23 0.00365 -0.00449 0.03364
Hf24 -0.02846 0.06197 -0.08522

strain xz -2%
stress -0.1230 -0.0586 0.1338 -0.0235 -0.9423 -0.0318
Ga1 0.00095 -0.06433 0.00250
Ga2 0.00449 0.06251 0.00354
Ga3 0.04112 0.02240 0.00996
Mo1 0.00045 0.00864 -0.00538
Mo2 -0.00076 0.01537 -0.07204
Mo3 -0.01244 -0.01990 0.06913
Mo4 -0.00158 0.00187 0.00150
Mo5 -0.00086 -0.01011 -0.00110
Mo6 0.01162 0.00643 0.01152
Mo7 0.01688 -0.00123 -0.00327
Mo8 0.00325 0.00557 -0.01053
Mo9 -0.01062 0.01103 -0.00776
Mo10 -0.02310 -0.00128 0.01984
Mo11 -0.04896 0.03315 -0.00163
Mo12 0.01507 0.04868 -0.06419
Hf1 0.01954 -0.00960 -0.00725
Hf2 0.02734 0.00317 -0.00211
Hf3 -0.01081 -0.00639 -0.01318
Hf4 -0.08332 -0.00047 -0.01104
Hf5 0.17042 0.00212 -0.05734
Hf6 0.04033 -0.00013 0.00806
Hf7 -0.01510 0.01452 -0.00755
Hf8 -0.17323 -0.00090 0.05653
Hf9 -0.03738 0.01171 0.04236
Hf10 -0.02571 0.00174 -0.05098
Hf11 0.04585 -0.00320 0.02392
Hf12 -0.07427 -0.00990 0.02108
Hf13 0.11156 -0.01746 0.02858
Hf14 0.07454 -0.00506 0.01348
Hf15 0.01002 -0.00452 -0.06804
Hf16 -0.13962 -0.01169 0.00242
Hf17 -0.01269 -0.01329 -0.01707
Hf18 -0.01213 -0.00513 0.03615
Hf19 0.06589 -0.02870 -0.00403
Hf20 -0.06464 -0.00047 0.02213
Hf21 0.01291 0.03000 0.01208
Hf22 0.03953 -0.00469 -0.00926
Hf23 -0.01802 0.01612 -0.02744
Hf24 0.05348 -0.07659 0.05641

strain xy +2%
stress -0.1561 -0.0456 0.0601 0.0011 0.0319 1.3695
Ga1 -0.00161 0.00004 0.02407
Ga2 0.00193 -0.00140 -0.01629
Ga3 -0.00860 0.03106 -0.03314
Mo1 -0.00394 -0.00616 0.00223
Mo2 0.00550 -0.01937 -0.01876
Mo3 -0.00018 0.00660 0.01257
Mo4 -0.00032 -0.00229 -0.00296
Mo5 -0.00092 -0.00714 0.00591
Mo6 0.00671 0.00984 -0.00110
Mo7 0.01160 0.02492 0.02772
Mo8 -0.01290 0.00542 -0.00746
Mo9 -0.00409 -0.00084 -0.02784
Mo10 0.00593 0.00575 0.01875
Mo11 -0.00347 0.02100 -0.00066
Mo12 -0.00698 -0.00275 -0.01828
Hf1 -0.09665 -0.00976 -0.01445
Hf2 0.10858 0.00297 -0.01247
Hf3 -0.09355 -0.00860 -0.00921
Hf4 -0.00200 -0.00099 0.00548
Hf5 -0.00186 0.00528 -0.04815
Hf6 0.00013 0.00198 0.01553
Hf7 0.10215 0.01602 0.00380
Hf8 -0.00543 -0.00211 0.04920
Hf9 -0.10116 -0.00609 -0.00570
Hf10 0.07880 -0.00171 0.00359
Hf11 -0.08224 0.01657 0.00978
Hf12 0.01308 -0.01619 -0.00278
Hf13 0.00381 -0.02766 0.02040
Hf14 0.00069 -0.00626 0.00962
Hf15 0.07627 0.00188 -0.00313
Hf16 0.00448 -0.02097 -0.00542
Hf17 -0.08036 0.00216 0.02002
Hf18 0.07877 -0.00391 0.02412
Hf19 -0.02421 -0.00728 0.00978
Hf20 0.02348 -0.00246 -0.01647
Hf21 0.00206 -0.00275 -0.02203
Hf22 -0.00163 -0.00363 0.00634
Hf23 0.00857 0.01085 -0.00465
Hf24 -0.00044 -0.00203 0.00204

strain xy -2%
stress -0.1212 -0.1349 0.0911 -0.0199 -0.0134 -1.3750
Ga1 -0.00016 -0.00043 -0.01793
Ga2 0.00081 -0.00498 0.01907
Ga3 0.01010 -0.02526 0.02622
Mo1 -0.00565 0.00975 0.00002
Mo2 0.00394 0.01194 0.01948
Mo3 0.00263 -0.01151 -0.02334
Mo4 -0.00465 -0.00063 0.01288
Mo5 -0.00195 -0.00400 -0.00683
Mo6 0.00164 -0.00033 0.01285
Mo7 -0.02662 -0.01150 -0.02146
Mo8 0.01573 -0.00175 -0.01561
Mo9 0.00181 0.00734 0.01014
Mo10 -0.00221 -0.00247 0.00520
Mo11 -0.02683 -0.02287 0.00087
Mo12 -0.00884 0.03235 0.03416
Hf1 0.09886 -0.01165 -0.01105
Hf2 -0.10465 0.00741 -0.00965
Hf3 0.10479 -0.01533 -0.00155
Hf4 -0.00089 0.00535 -0.01578
Hf5 -0.00402 0.00325 -0.05356
Hf6 0.00354 0.00282 0.02252
Hf7 -0.10015 0.01619 0.00201
Hf8 -0.00274 0.00142 0.03912
Hf9 0.09360 0.00378 0.02572
Hf10 -0.07854 -0.00360 0.02944
Hf11 0.09750 -0.01956 -0.02199
Hf12 -0.01653 0.00910 -0.00879
Hf13 -0.00165 0.02549 -0.01441
Hf14 0.00471 0.00030 0.00099
Hf15 -0.07469 -0.00207 -0.01423
Hf16 0.00226 0.01123 -0.00427
Hf17 0.07987 -0.00909 0.00903
Hf18 -0.08101 0.01218 -0.02261
Hf19 0.04166 0.00083 -0.01122
Hf20 -0.02525 -0.00150 0.00500
Hf21 -0.00169 0.00060 0.01386
Hf22 -0.00329 -0.00026 0.00176
Hf23 -0.01615 -0.00232 0.01173
Hf24 0.02469 -0.01022 -0.02779
```

### The squeezed cell

Its vectors, as rows in Å, are:

```
 5.2704  -0.0015  -0.0007
 2.6150   4.5842   0.0007
 1.4217   0.9311  30.5602
```

It returned this stress in GPa, positive in tension:

```
-1.8237  -0.0004   0.0044
-0.0004  -1.8459   0.0002
 0.0044   0.0002  -1.8600
```

So its pressure is +1.8404 GPa from the relaxed cell's 0.0028, at a volume -1.20% from it. The largest force left on an atom is 5.8 meV/Å. Its displaced cells returned these forces in eV/Å, with the shifts in Å:

```
at rest
Ga1 0.00020 -0.00004 0.00014
Ga2 -0.00066 -0.00003 -0.00080
Ga3 0.00043 0.00126 0.00044
Mo1 0.00020 0.00017 -0.00066
Mo2 0.00011 0.00017 0.00117
Mo3 -0.00027 -0.00011 0.00054
Mo4 -0.00059 -0.00134 -0.00100
Mo5 0.00023 -0.00063 0.00007
Mo6 0.00061 0.00023 -0.00024
Mo7 -0.00075 -0.00166 0.00118
Mo8 0.00012 0.00000 0.00251
Mo9 0.00098 0.00023 0.00081
Mo10 0.00003 0.00035 -0.00163
Mo11 0.00082 0.00096 -0.00132
Mo12 -0.00016 -0.00085 -0.00067
Hf1 0.00088 0.00068 0.00443
Hf2 0.00034 -0.00131 0.00568
Hf3 -0.00032 0.00179 -0.00375
Hf4 -0.00207 0.00049 0.00075
Hf5 -0.00091 0.00007 0.00296
Hf6 0.00031 0.00053 -0.00416
Hf7 -0.00041 -0.00122 -0.00230
Hf8 0.00058 0.00003 -0.00207
Hf9 -0.00042 -0.00129 -0.00140
Hf10 -0.00098 0.00086 0.00226
Hf11 -0.00022 0.00082 0.00043
Hf12 -0.00005 0.00020 0.00162
Hf13 0.00111 -0.00104 -0.00085
Hf14 0.00072 -0.00024 -0.00346
Hf15 0.00049 0.00093 -0.00170
Hf16 0.00212 -0.00117 -0.00077
Hf17 -0.00031 -0.00021 -0.00097
Hf18 -0.00078 0.00069 0.00220
Hf19 0.00010 -0.00012 -0.00006
Hf20 -0.00072 0.00025 -0.00121
Hf21 -0.00103 0.00071 0.00129
Hf22 -0.00033 0.00029 0.00130
Hf23 0.00153 -0.00056 -0.00118
Hf24 -0.00091 0.00010 0.00044

Ga1 moved by 0.01500 0.00000 0.00000
Ga1 -0.14916 0.00066 -0.00102
Ga2 0.05354 0.00014 -0.00090
Ga3 0.00050 0.00118 0.00049
Mo1 -0.00010 0.00126 -0.00056
Mo2 0.00032 0.00150 0.00126
Mo3 -0.00029 0.00057 0.00049
Mo4 -0.00062 -0.00133 -0.00098
Mo5 0.00044 -0.00120 0.00012
Mo6 0.00075 -0.00108 -0.00025
Mo7 -0.00085 -0.00151 0.00111
Mo8 0.00007 -0.00078 0.00243
Mo9 0.00097 0.00022 0.00082
Mo10 0.00003 0.00037 -0.00159
Mo11 0.00076 0.00095 -0.00138
Mo12 -0.00012 -0.00096 -0.00070
Hf1 0.01115 -0.00544 -0.01304
Hf2 0.01118 -0.00802 0.02365
Hf3 0.00974 0.00823 -0.02084
Hf4 -0.00185 -0.00075 0.00055
Hf5 0.02507 0.04518 0.00315
Hf6 0.00007 0.00158 -0.00377
Hf7 0.00975 0.00513 0.01479
Hf8 0.02786 -0.04588 -0.00176
Hf9 -0.00041 -0.00139 -0.00144
Hf10 -0.00065 0.00069 0.00210
Hf11 -0.00029 0.00085 0.00040
Hf12 -0.00002 0.00019 0.00163
Hf13 0.00097 -0.00105 -0.00068
Hf14 0.00079 0.00024 -0.00351
Hf15 0.00055 0.00099 -0.00171
Hf16 0.00221 -0.00122 -0.00075
Hf17 -0.00027 -0.00022 -0.00093
Hf18 -0.00079 0.00066 0.00212
Hf19 0.00017 -0.00016 0.00014
Hf20 -0.00066 -0.00005 -0.00139
Hf21 -0.00108 0.00070 0.00136
Hf22 -0.00034 0.00030 0.00126
Hf23 0.00145 -0.00050 -0.00123
Hf24 -0.00084 -0.00004 0.00055

Ga1 moved by -0.01500 0.00000 0.00000
Ga1 0.14962 -0.00074 0.00127
Ga2 -0.05491 -0.00021 -0.00070
Ga3 0.00036 0.00133 0.00039
Mo1 0.00051 -0.00092 -0.00072
Mo2 -0.00010 -0.00114 0.00109
Mo3 -0.00024 -0.00079 0.00059
Mo4 -0.00057 -0.00135 -0.00102
Mo5 0.00002 -0.00006 0.00000
Mo6 0.00047 0.00153 -0.00023
Mo7 -0.00064 -0.00180 0.00125
Mo8 0.00017 0.00079 0.00255
Mo9 0.00099 0.00024 0.00080
Mo10 0.00004 0.00032 -0.00167
Mo11 0.00088 0.00096 -0.00126
Mo12 -0.00019 -0.00072 -0.00064
Hf1 -0.00948 0.00685 0.02213
Hf2 -0.01041 0.00534 -0.01204
Hf3 -0.01030 -0.00462 0.01310
Hf4 -0.00229 0.00173 0.00094
Hf5 -0.02691 -0.04502 0.00299
Hf6 0.00055 -0.00052 -0.00455
Hf7 -0.01066 -0.00760 -0.01962
Hf8 -0.02671 0.04596 -0.00259
Hf9 -0.00044 -0.00120 -0.00137
Hf10 -0.00132 0.00104 0.00242
Hf11 -0.00014 0.00080 0.00045
Hf12 -0.00008 0.00021 0.00162
Hf13 0.00124 -0.00102 -0.00103
Hf14 0.00066 -0.00071 -0.00341
Hf15 0.00043 0.00088 -0.00170
Hf16 0.00204 -0.00111 -0.00078
Hf17 -0.00036 -0.00020 -0.00101
Hf18 -0.00077 0.00071 0.00229
Hf19 0.00003 -0.00008 -0.00026
Hf20 -0.00078 0.00055 -0.00104
Hf21 -0.00100 0.00071 0.00122
Hf22 -0.00032 0.00027 0.00135
Hf23 0.00161 -0.00063 -0.00114
Hf24 -0.00097 0.00023 0.00032

Ga1 moved by 0.00743 0.01303 0.00000
Ga1 -0.07325 -0.13290 -0.00093
Ga2 0.02614 -0.00356 -0.00101
Ga3 0.00053 0.00115 0.00052
Mo1 -0.00068 0.00008 -0.00067
Mo2 0.00000 0.00191 0.00116
Mo3 -0.00101 0.00004 0.00057
Mo4 -0.00058 -0.00135 -0.00090
Mo5 0.00075 -0.00098 0.00001
Mo6 0.00097 0.00030 -0.00017
Mo7 -0.00093 -0.00154 0.00103
Mo8 0.00095 -0.00055 0.00255
Mo9 0.00097 0.00021 0.00086
Mo10 0.00003 0.00041 -0.00159
Mo11 0.00078 0.00095 -0.00134
Mo12 0.00001 -0.00083 -0.00097
Hf1 0.00476 0.00077 0.00058
Hf2 0.00399 -0.00152 0.00882
Hf3 0.00593 0.00803 -0.01794
Hf4 -0.00226 -0.00056 0.00084
Hf5 0.04411 0.08486 0.00463
Hf6 0.00071 0.00032 -0.00405
Hf7 0.00593 0.00505 0.01190
Hf8 -0.01851 0.03872 -0.00230
Hf9 -0.00022 -0.00132 -0.00163
Hf10 -0.00057 0.00073 0.00237
Hf11 -0.00032 0.00087 0.00049
Hf12 -0.00004 0.00019 0.00163
Hf13 0.00116 -0.00082 -0.00065
Hf14 0.00047 0.00062 -0.00350
Hf15 0.00051 0.00106 -0.00186
Hf16 0.00222 -0.00145 -0.00072
Hf17 -0.00028 -0.00020 -0.00101
Hf18 -0.00074 0.00068 0.00224
Hf19 0.00014 -0.00017 0.00036
Hf20 -0.00068 0.00047 -0.00144
Hf21 -0.00116 0.00065 0.00136
Hf22 -0.00035 0.00028 0.00125
Hf23 0.00148 -0.00052 -0.00099
Hf24 -0.00094 -0.00009 0.00049

Ga1 moved by -0.00743 -0.01303 0.00000
Ga1 0.07365 0.13278 0.00063
Ga2 -0.02745 0.00349 -0.00051
Ga3 0.00034 0.00136 0.00037
Mo1 0.00108 0.00027 -0.00067
Mo2 0.00022 -0.00156 0.00114
Mo3 0.00047 -0.00027 0.00046
Mo4 -0.00061 -0.00133 -0.00111
Mo5 -0.00029 -0.00028 0.00012
Mo6 0.00025 0.00015 -0.00033
Mo7 -0.00056 -0.00177 0.00135
Mo8 -0.00070 0.00056 0.00246
Mo9 0.00098 0.00025 0.00076
Mo10 0.00003 0.00028 -0.00168
Mo11 0.00087 0.00097 -0.00128
Mo12 -0.00034 -0.00087 -0.00037
Hf1 -0.00295 0.00044 0.00812
Hf2 -0.00338 -0.00097 0.00239
Hf3 -0.00638 -0.00458 0.01006
Hf4 -0.00188 0.00154 0.00071
Hf5 -0.04591 -0.08467 0.00336
Hf6 -0.00009 0.00074 -0.00421
Hf7 -0.00695 -0.00735 -0.01690
Hf8 0.01966 -0.03862 -0.00233
Hf9 -0.00064 -0.00127 -0.00119
Hf10 -0.00140 0.00101 0.00215
Hf11 -0.00012 0.00078 0.00037
Hf12 -0.00006 0.00022 0.00162
Hf13 0.00105 -0.00126 -0.00105
Hf14 0.00097 -0.00109 -0.00340
Hf15 0.00046 0.00081 -0.00156
Hf16 0.00203 -0.00089 -0.00082
Hf17 -0.00034 -0.00022 -0.00093
Hf18 -0.00082 0.00070 0.00217
Hf19 0.00006 -0.00007 -0.00049
Hf20 -0.00077 0.00003 -0.00100
Hf21 -0.00091 0.00076 0.00122
Hf22 -0.00032 0.00029 0.00136
Hf23 0.00158 -0.00060 -0.00138
Hf24 -0.00088 0.00029 0.00039

Ga1 moved by 0.00070 0.00046 0.01498
Ga1 -0.00791 -0.00490 -0.12304
Ga2 0.00191 -0.00014 -0.00180
Ga3 0.00047 0.00126 0.00067
Mo1 0.00006 0.00020 0.00007
Mo2 0.00063 -0.00011 0.00020
Mo3 -0.00064 0.00016 -0.00001
Mo4 -0.00061 -0.00136 -0.00096
Mo5 -0.00009 -0.00086 -0.00012
Mo6 0.00068 0.00007 -0.00184
Mo7 -0.00071 -0.00160 0.00102
Mo8 0.00011 0.00012 0.00287
Mo9 0.00097 0.00019 0.00074
Mo10 0.00001 0.00035 -0.00157
Mo11 0.00075 0.00071 -0.00131
Mo12 0.00002 -0.00056 -0.00068
Hf1 -0.01052 0.00994 0.03164
Hf2 0.01334 -0.01133 0.03464
Hf3 -0.01121 -0.00631 0.02240
Hf4 -0.00212 0.00070 0.00320
Hf5 0.00166 0.00425 0.00912
Hf6 -0.00019 0.00072 -0.00165
Hf7 0.01237 0.00821 0.02668
Hf8 0.00063 0.00014 0.00315
Hf9 -0.00064 -0.00131 -0.00182
Hf10 -0.00043 0.00082 0.00206
Hf11 -0.00033 0.00105 0.00030
Hf12 -0.00004 0.00027 0.00175
Hf13 0.00090 -0.00101 -0.00072
Hf14 0.00075 -0.00034 -0.00397
Hf15 0.00042 0.00102 -0.00181
Hf16 0.00229 -0.00142 -0.00075
Hf17 -0.00026 -0.00024 -0.00099
Hf18 -0.00093 0.00078 0.00237
Hf19 0.00014 0.00000 -0.00013
Hf20 -0.00066 0.00021 -0.00135
Hf21 -0.00104 0.00069 0.00109
Hf22 -0.00031 0.00027 0.00134
Hf23 0.00141 -0.00066 -0.00124
Hf24 -0.00087 0.00002 0.00046

Ga1 moved by -0.00070 -0.00046 -0.01498
Ga1 0.00825 0.00479 0.12334
Ga2 -0.00322 0.00009 0.00021
Ga3 0.00040 0.00125 0.00020
Mo1 0.00035 0.00015 -0.00137
Mo2 -0.00040 0.00045 0.00214
Mo3 0.00011 -0.00038 0.00105
Mo4 -0.00057 -0.00132 -0.00104
Mo5 0.00056 -0.00039 0.00029
Mo6 0.00054 0.00038 0.00140
Mo7 -0.00078 -0.00172 0.00134
Mo8 0.00013 -0.00010 0.00213
Mo9 0.00099 0.00027 0.00088
Mo10 0.00006 0.00034 -0.00170
Mo11 0.00089 0.00121 -0.00132
Mo12 -0.00034 -0.00115 -0.00066
Hf1 0.01140 -0.00806 -0.02161
Hf2 -0.01175 0.00809 -0.02202
Hf3 0.01140 0.01043 -0.03102
Hf4 -0.00201 0.00029 -0.00175
Hf5 -0.00335 -0.00392 -0.00354
Hf6 0.00082 0.00033 -0.00660
Hf7 -0.01415 -0.01126 -0.03264
Hf8 0.00053 -0.00008 -0.00700
Hf9 -0.00021 -0.00126 -0.00100
Hf10 -0.00154 0.00090 0.00245
Hf11 -0.00011 0.00059 0.00056
Hf12 -0.00007 0.00014 0.00149
Hf13 0.00131 -0.00108 -0.00098
Hf14 0.00068 -0.00013 -0.00294
Hf15 0.00056 0.00085 -0.00160
Hf16 0.00197 -0.00091 -0.00080
Hf17 -0.00036 -0.00018 -0.00095
Hf18 -0.00063 0.00061 0.00204
Hf19 0.00006 -0.00024 0.00001
Hf20 -0.00079 0.00029 -0.00109
Hf21 -0.00104 0.00072 0.00150
Hf22 -0.00036 0.00030 0.00127
Hf23 0.00165 -0.00045 -0.00111
Hf24 -0.00095 0.00018 0.00043

Ga2 moved by 0.01500 0.00000 0.00000
Ga1 0.05445 -0.00011 0.00020
Ga2 -0.15010 -0.00386 0.00046
Ga3 0.00039 0.00135 0.00047
Mo1 -0.00012 -0.00070 -0.00074
Mo2 0.00003 -0.00050 0.00129
Mo3 -0.00015 -0.00160 0.00046
Mo4 -0.00060 -0.00136 -0.00103
Mo5 0.00028 0.00043 0.00000
Mo6 0.00058 0.00082 -0.00034
Mo7 -0.00060 -0.00171 0.00126
Mo8 0.00012 0.00091 0.00244
Mo9 0.00097 0.00024 0.00088
Mo10 0.00003 0.00036 -0.00164
Mo11 0.00071 0.00080 -0.00131
Mo12 -0.00010 -0.00051 -0.00067
Hf1 0.01104 0.00678 0.02236
Hf2 0.01094 0.00558 -0.01243
Hf3 0.00981 -0.00480 0.01310
Hf4 -0.00185 0.00185 0.00089
Hf5 0.02528 -0.04363 0.00313
Hf6 0.00036 -0.00056 -0.00454
Hf7 0.00989 -0.00757 -0.01935
Hf8 0.02800 0.04749 -0.00291
Hf9 -0.00047 -0.00147 -0.00154
Hf10 -0.00129 0.00124 0.00256
Hf11 -0.00018 0.00088 0.00039
Hf12 -0.00003 0.00021 0.00160
Hf13 0.00145 -0.00080 -0.00091
Hf14 0.00088 -0.00079 -0.00341
Hf15 0.00045 0.00090 -0.00179
Hf16 0.00207 -0.00137 -0.00071
Hf17 -0.00032 -0.00020 -0.00102
Hf18 -0.00080 0.00072 0.00231
Hf19 0.00019 -0.00016 -0.00028
Hf20 -0.00062 0.00058 -0.00090
Hf21 -0.00107 0.00072 0.00128
Hf22 -0.00033 0.00029 0.00130
Hf23 0.00154 -0.00055 -0.00116
Hf24 -0.00087 0.00011 0.00031

Ga2 moved by -0.01500 0.00000 0.00000
Ga1 -0.05400 0.00001 0.00010
Ga2 0.14876 0.00379 -0.00206
Ga3 0.00048 0.00116 0.00042
Mo1 0.00052 0.00105 -0.00054
Mo2 0.00019 0.00085 0.00105
Mo3 -0.00038 0.00137 0.00062
Mo4 -0.00059 -0.00132 -0.00097
Mo5 0.00019 -0.00169 0.00013
Mo6 0.00063 -0.00036 -0.00015
Mo7 -0.00088 -0.00161 0.00113
Mo8 0.00013 -0.00090 0.00255
Mo9 0.00098 0.00022 0.00074
Mo10 0.00003 0.00033 -0.00162
Mo11 0.00091 0.00110 -0.00133
Mo12 -0.00022 -0.00118 -0.00069
Hf1 -0.00921 -0.00538 -0.01326
Hf2 -0.01034 -0.00826 0.02406
Hf3 -0.01055 0.00841 -0.02084
Hf4 -0.00229 -0.00087 0.00062
Hf5 -0.02712 0.04380 0.00299
Hf6 0.00026 0.00161 -0.00378
Hf7 -0.01064 0.00511 0.01452
Hf8 -0.02685 -0.04741 -0.00149
Hf9 -0.00039 -0.00111 -0.00127
Hf10 -0.00068 0.00049 0.00195
Hf11 -0.00025 0.00076 0.00046
Hf12 -0.00007 0.00019 0.00164
Hf13 0.00076 -0.00126 -0.00079
Hf14 0.00056 0.00031 -0.00350
Hf15 0.00052 0.00097 -0.00162
Hf16 0.00216 -0.00097 -0.00084
Hf17 -0.00032 -0.00022 -0.00092
Hf18 -0.00076 0.00066 0.00210
Hf19 0.00001 -0.00008 0.00015
Hf20 -0.00083 -0.00008 -0.00152
Hf21 -0.00099 0.00068 0.00131
Hf22 -0.00034 0.00028 0.00131
Hf23 0.00152 -0.00056 -0.00121
Hf24 -0.00094 0.00009 0.00058

Ga2 moved by 0.00743 0.01303 0.00000
Ga1 0.02720 -0.00369 0.00012
Ga2 -0.07805 -0.13497 0.00094
Ga3 0.00038 0.00126 0.00050
Mo1 0.00075 -0.00036 -0.00066
Mo2 0.00048 -0.00027 0.00120
Mo3 -0.00009 0.00037 0.00043
Mo4 -0.00058 -0.00128 -0.00095
Mo5 -0.00004 0.00091 -0.00007
Mo6 0.00019 0.00036 -0.00009
Mo7 -0.00093 -0.00177 0.00105
Mo8 -0.00065 -0.00008 0.00243
Mo9 0.00099 0.00015 0.00081
Mo10 -0.00002 0.00033 -0.00171
Mo11 0.00068 0.00079 -0.00132
Mo12 -0.00016 -0.00060 -0.00040
Hf1 0.00739 0.00687 0.01904
Hf2 0.00755 0.00542 -0.00956
Hf3 0.00337 0.00153 -0.00049
Hf4 -0.00183 0.00035 0.00106
Hf5 -0.01862 0.03726 0.00370
Hf6 -0.00022 -0.00077 -0.00468
Hf7 0.00298 -0.00142 -0.00549
Hf8 0.04804 0.08827 -0.00431
Hf9 -0.00043 -0.00127 -0.00155
Hf10 -0.00101 0.00093 0.00247
Hf11 -0.00013 0.00073 0.00040
Hf12 -0.00008 0.00023 0.00162
Hf13 0.00107 -0.00089 -0.00087
Hf14 0.00121 0.00012 -0.00346
Hf15 0.00066 0.00093 -0.00165
Hf16 0.00209 -0.00112 -0.00061
Hf17 -0.00036 -0.00015 -0.00109
Hf18 -0.00079 0.00074 0.00222
Hf19 0.00028 -0.00015 0.00004
Hf20 -0.00074 0.00087 -0.00096
Hf21 -0.00101 0.00067 0.00121
Hf22 -0.00031 0.00027 0.00135
Hf23 0.00163 -0.00073 -0.00085
Hf24 -0.00086 0.00016 0.00016

Ga2 moved by -0.00743 -0.01303 0.00000
Ga1 -0.02679 0.00360 0.00006
Ga2 0.07674 0.13489 -0.00196
Ga3 0.00049 0.00125 0.00038
Mo1 -0.00035 0.00071 -0.00065
Mo2 -0.00025 0.00062 0.00116
Mo3 -0.00045 -0.00059 0.00066
Mo4 -0.00061 -0.00140 -0.00105
Mo5 0.00051 -0.00217 0.00026
Mo6 0.00102 0.00009 -0.00034
Mo7 -0.00055 -0.00152 0.00133
Mo8 0.00088 0.00008 0.00261
Mo9 0.00096 0.00031 0.00081
Mo10 0.00008 0.00037 -0.00156
Mo11 0.00095 0.00113 -0.00133
Mo12 -0.00015 -0.00110 -0.00095
Hf1 -0.00544 -0.00566 -0.00979
Hf2 -0.00708 -0.00791 0.02136
Hf3 -0.00396 0.00193 -0.00689
Hf4 -0.00230 0.00064 0.00041
Hf5 0.01680 -0.03713 0.00266
Hf6 0.00084 0.00182 -0.00367
Hf7 -0.00388 -0.00090 0.00101
Hf8 -0.04687 -0.08815 -0.00195
Hf9 -0.00041 -0.00132 -0.00125
Hf10 -0.00098 0.00080 0.00206
Hf11 -0.00031 0.00091 0.00046
Hf12 -0.00002 0.00017 0.00161
Hf13 0.00114 -0.00118 -0.00086
Hf14 0.00024 -0.00059 -0.00346
Hf15 0.00033 0.00093 -0.00176
Hf16 0.00216 -0.00121 -0.00093
Hf17 -0.00026 -0.00027 -0.00085
Hf18 -0.00077 0.00064 0.00219
Hf19 -0.00008 -0.00009 -0.00017
Hf20 -0.00071 -0.00037 -0.00148
Hf21 -0.00106 0.00074 0.00138
Hf22 -0.00035 0.00031 0.00126
Hf23 0.00144 -0.00039 -0.00151
Hf24 -0.00095 0.00002 0.00073

Ga2 moved by 0.00070 0.00046 0.01498
Ga1 0.00262 -0.00040 -0.00086
Ga2 -0.00644 -0.00385 -0.12351
Ga3 0.00037 0.00126 0.00040
Mo1 0.00018 0.00020 0.00008
Mo2 0.00035 0.00038 0.00056
Mo3 -0.00090 -0.00047 -0.00028
Mo4 -0.00058 -0.00132 -0.00097
Mo5 0.00038 -0.00051 -0.00168
Mo6 0.00029 0.00033 -0.00053
Mo7 -0.00089 -0.00163 0.00090
Mo8 0.00034 0.00014 0.00311
Mo9 0.00098 0.00022 0.00092
Mo10 0.00005 0.00034 -0.00174
Mo11 0.00082 0.00082 -0.00125
Mo12 -0.00024 -0.00112 -0.00064
Hf1 0.01359 0.01032 0.03347
Hf2 -0.01204 -0.01093 0.03376
Hf3 0.01144 -0.00700 0.02342
Hf4 -0.00210 0.00044 0.00348
Hf5 -0.00095 -0.00018 0.00921
Hf6 0.00070 0.00075 -0.00206
Hf7 -0.01154 0.00740 0.02407
Hf8 0.00273 0.00429 0.00286
Hf9 -0.00033 -0.00118 -0.00160
Hf10 -0.00120 0.00071 0.00194
Hf11 -0.00034 0.00077 0.00040
Hf12 -0.00006 0.00022 0.00153
Hf13 0.00139 -0.00096 -0.00042
Hf14 0.00092 -0.00034 -0.00410
Hf15 0.00060 0.00093 -0.00149
Hf16 0.00224 -0.00127 -0.00043
Hf17 -0.00034 -0.00021 -0.00112
Hf18 -0.00075 0.00079 0.00242
Hf19 0.00011 0.00004 -0.00025
Hf20 -0.00083 0.00022 -0.00139
Hf21 -0.00099 0.00057 0.00116
Hf22 -0.00041 0.00029 0.00137
Hf23 0.00170 -0.00064 -0.00126
Hf24 -0.00090 0.00058 0.00053

Ga2 moved by -0.00070 -0.00046 -0.01498
Ga1 -0.00222 0.00032 0.00112
Ga2 0.00519 0.00387 0.12181
Ga3 0.00050 0.00125 0.00048
Mo1 0.00022 0.00015 -0.00138
Mo2 -0.00012 -0.00003 0.00176
Mo3 0.00036 0.00023 0.00135
Mo4 -0.00061 -0.00136 -0.00103
Mo5 0.00007 -0.00075 0.00186
Mo6 0.00092 0.00012 0.00008
Mo7 -0.00060 -0.00167 0.00147
Mo8 -0.00011 -0.00011 0.00191
Mo9 0.00098 0.00024 0.00069
Mo10 0.00002 0.00035 -0.00152
Mo11 0.00081 0.00110 -0.00139
Mo12 -0.00008 -0.00058 -0.00070
Hf1 -0.01089 -0.00838 -0.02328
Hf2 0.01186 0.00773 -0.02123
Hf3 -0.01299 0.01118 -0.03217
Hf4 -0.00203 0.00054 -0.00204
Hf5 -0.00088 0.00034 -0.00360
Hf6 -0.00010 0.00029 -0.00619
Hf7 0.01161 -0.01039 -0.02987
Hf8 -0.00169 -0.00438 -0.00667
Hf9 -0.00052 -0.00139 -0.00122
Hf10 -0.00077 0.00101 0.00256
Hf11 -0.00010 0.00087 0.00045
Hf12 -0.00005 0.00018 0.00170
Hf13 0.00083 -0.00111 -0.00128
Hf14 0.00052 -0.00013 -0.00282
Hf15 0.00038 0.00094 -0.00191
Hf16 0.00200 -0.00107 -0.00110
Hf17 -0.00029 -0.00021 -0.00081
Hf18 -0.00081 0.00060 0.00198
Hf19 0.00009 -0.00028 0.00012
Hf20 -0.00062 0.00029 -0.00104
Hf21 -0.00107 0.00084 0.00142
Hf22 -0.00026 0.00028 0.00124
Hf23 0.00137 -0.00048 -0.00109
Hf24 -0.00092 -0.00039 0.00036

Ga3 moved by 0.01500 0.00000 0.00000
Ga1 0.00027 0.00002 0.00017
Ga2 -0.00070 -0.00007 -0.00086
Ga3 -0.18054 -0.02350 0.01319
Mo1 0.00000 0.00104 -0.00128
Mo2 0.00010 0.00017 0.00119
Mo3 -0.00026 -0.00007 0.00061
Mo4 0.00001 -0.00145 -0.00126
Mo5 0.00044 -0.00097 -0.00004
Mo6 0.00053 -0.00028 -0.00020
Mo7 0.03231 0.05234 0.00040
Mo8 0.00014 0.00005 0.00243
Mo9 0.00111 0.00053 0.00051
Mo10 -0.00097 -0.00007 -0.00203
Mo11 0.00089 0.00096 -0.00138
Mo12 -0.00027 -0.00078 -0.00046
Hf1 0.00093 0.00069 0.00438
Hf2 0.00030 -0.00131 0.00574
Hf3 -0.00036 0.00170 -0.00424
Hf4 -0.00220 0.00039 0.00077
Hf5 -0.00098 0.00002 0.00304
Hf6 0.00029 0.00052 -0.00417
Hf7 -0.00029 -0.00113 -0.00185
Hf8 0.00072 -0.00013 -0.00193
Hf9 0.00900 0.00105 0.00848
Hf10 0.00695 0.00674 -0.01532
Hf11 0.00400 0.00071 0.00024
Hf12 -0.00002 -0.00054 0.00117
Hf13 0.02540 -0.03994 -0.00369
Hf14 0.00042 -0.00029 -0.00263
Hf15 0.00039 -0.00002 0.00180
Hf16 0.10468 0.00247 -0.00397
Hf17 -0.00035 -0.00004 -0.00137
Hf18 -0.00056 0.00068 0.00222
Hf19 0.00011 -0.00014 -0.00013
Hf20 -0.00070 0.00028 -0.00120
Hf21 -0.00106 0.00075 0.00146
Hf22 -0.00047 0.00007 0.00123
Hf23 0.00147 -0.00061 -0.00119
Hf24 -0.00076 0.00017 0.00018

Ga3 moved by -0.01500 0.00000 0.00000
Ga1 0.00013 -0.00011 0.00011
Ga2 -0.00061 0.00000 -0.00073
Ga3 0.18108 0.02606 -0.01145
Mo1 0.00041 -0.00068 -0.00008
Mo2 0.00012 0.00017 0.00116
Mo3 -0.00027 -0.00015 0.00047
Mo4 -0.00119 -0.00125 -0.00076
Mo5 0.00002 -0.00031 0.00017
Mo6 0.00068 0.00074 -0.00026
Mo7 -0.03403 -0.05601 0.00170
Mo8 0.00010 -0.00003 0.00259
Mo9 0.00085 -0.00005 0.00113
Mo10 0.00105 0.00076 -0.00121
Mo11 0.00075 0.00096 -0.00126
Mo12 -0.00005 -0.00092 -0.00090
Hf1 0.00082 0.00068 0.00448
Hf2 0.00038 -0.00132 0.00563
Hf3 -0.00029 0.00188 -0.00326
Hf4 -0.00193 0.00059 0.00074
Hf5 -0.00084 0.00013 0.00288
Hf6 0.00033 0.00053 -0.00416
Hf7 -0.00055 -0.00132 -0.00275
Hf8 0.00044 0.00020 -0.00222
Hf9 -0.00973 -0.00350 -0.01089
Hf10 -0.00890 -0.00519 0.02042
Hf11 -0.00453 0.00098 0.00069
Hf12 -0.00009 0.00095 0.00205
Hf13 -0.02320 0.03792 0.00216
Hf14 0.00102 -0.00015 -0.00427
Hf15 0.00055 0.00180 -0.00507
Hf16 -0.09988 -0.00449 0.00045
Hf17 -0.00028 -0.00039 -0.00056
Hf18 -0.00099 0.00071 0.00221
Hf19 0.00009 -0.00010 0.00000
Hf20 -0.00074 0.00023 -0.00123
Hf21 -0.00101 0.00066 0.00112
Hf22 -0.00019 0.00050 0.00138
Hf23 0.00159 -0.00052 -0.00118
Hf24 -0.00106 0.00002 0.00071

Ga3 moved by 0.00743 0.01303 0.00000
Ga1 0.00016 -0.00007 0.00016
Ga2 -0.00059 -0.00009 -0.00082
Ga3 -0.11086 -0.17931 0.02306
Mo1 0.00018 0.00007 -0.00071
Mo2 0.00014 0.00014 0.00117
Mo3 -0.00028 -0.00009 0.00054
Mo4 -0.00070 -0.00140 -0.00161
Mo5 0.00027 -0.00077 -0.00010
Mo6 0.00061 -0.00006 -0.00065
Mo7 0.06575 0.11033 -0.00503
Mo8 0.00014 -0.00002 0.00247
Mo9 0.00073 0.00034 0.00088
Mo10 -0.00009 0.00041 -0.00175
Mo11 0.00076 0.00091 -0.00143
Mo12 -0.00019 -0.00076 -0.00051
Hf1 0.00090 0.00075 0.00441
Hf2 0.00029 -0.00137 0.00570
Hf3 -0.00029 0.00179 -0.00423
Hf4 -0.00218 0.00056 0.00071
Hf5 -0.00096 0.00010 0.00294
Hf6 0.00030 0.00054 -0.00417
Hf7 -0.00029 -0.00112 -0.00193
Hf8 0.00069 0.00004 -0.00186
Hf9 0.00721 0.00420 0.01072
Hf10 0.00690 0.00671 -0.01270
Hf11 0.00220 0.00754 0.00518
Hf12 0.00027 -0.00039 0.00225
Hf13 -0.01706 0.03802 -0.00447
Hf14 0.00028 -0.00077 -0.00307
Hf15 0.00264 0.00781 -0.01227
Hf16 0.04559 0.00481 -0.00459
Hf17 -0.00029 -0.00019 -0.00147
Hf18 -0.00076 0.00062 0.00246
Hf19 0.00012 -0.00012 -0.00007
Hf20 -0.00072 0.00027 -0.00120
Hf21 -0.00110 0.00086 0.00131
Hf22 -0.00048 0.00018 0.00149
Hf23 0.00148 -0.00057 -0.00114
Hf24 -0.00077 0.00008 0.00031

Ga3 moved by -0.00743 -0.01303 0.00000
Ga1 0.00023 -0.00001 0.00012
Ga2 -0.00072 0.00002 -0.00077
Ga3 0.11148 0.18145 -0.02187
Mo1 0.00021 0.00029 -0.00063
Mo2 0.00008 0.00021 0.00117
Mo3 -0.00026 -0.00013 0.00054
Mo4 -0.00046 -0.00128 -0.00039
Mo5 0.00020 -0.00049 0.00021
Mo6 0.00059 0.00050 0.00017
Mo7 -0.06777 -0.11314 0.00669
Mo8 0.00010 0.00003 0.00256
Mo9 0.00122 0.00012 0.00077
Mo10 0.00016 0.00026 -0.00149
Mo11 0.00087 0.00100 -0.00122
Mo12 -0.00012 -0.00093 -0.00085
Hf1 0.00085 0.00062 0.00444
Hf2 0.00039 -0.00125 0.00566
Hf3 -0.00037 0.00180 -0.00328
Hf4 -0.00196 0.00042 0.00080
Hf5 -0.00086 0.00005 0.00298
Hf6 0.00032 0.00051 -0.00417
Hf7 -0.00054 -0.00133 -0.00268
Hf8 0.00046 0.00003 -0.00229
Hf9 -0.00788 -0.00679 -0.01307
Hf10 -0.00895 -0.00488 0.01783
Hf11 -0.00252 -0.00604 -0.00468
Hf12 -0.00038 0.00080 0.00104
Hf13 0.01947 -0.04013 0.00334
Hf14 0.00116 0.00031 -0.00391
Hf15 -0.00172 -0.00592 0.00840
Hf16 -0.04090 -0.00723 0.00263
Hf17 -0.00034 -0.00022 -0.00046
Hf18 -0.00080 0.00076 0.00196
Hf19 0.00008 -0.00012 -0.00005
Hf20 -0.00072 0.00024 -0.00123
Hf21 -0.00097 0.00055 0.00127
Hf22 -0.00019 0.00039 0.00112
Hf23 0.00158 -0.00056 -0.00122
Hf24 -0.00105 0.00011 0.00058

Ga3 moved by 0.00070 0.00046 0.01498
Ga1 0.00025 0.00002 0.00037
Ga2 -0.00063 0.00002 -0.00084
Ga3 0.00362 0.01302 -0.11736
Mo1 0.00042 0.00012 0.00066
Mo2 0.00010 0.00017 0.00110
Mo3 -0.00023 -0.00009 0.00056
Mo4 -0.00059 -0.00119 -0.00197
Mo5 0.00045 -0.00007 0.00182
Mo6 0.00060 -0.00006 -0.00168
Mo7 0.00392 0.00732 -0.00304
Mo8 0.00018 -0.00004 0.00246
Mo9 0.00121 0.00099 0.00192
Mo10 -0.00029 0.00042 -0.00082
Mo11 0.00086 0.00071 -0.00091
Mo12 -0.00014 -0.00050 -0.00054
Hf1 0.00087 0.00057 0.00442
Hf2 0.00030 -0.00139 0.00582
Hf3 -0.00046 0.00183 -0.00389
Hf4 -0.00236 0.00063 -0.00014
Hf5 -0.00091 0.00016 0.00313
Hf6 0.00024 0.00062 -0.00422
Hf7 -0.00018 -0.00121 -0.00234
Hf8 0.00058 -0.00005 -0.00206
Hf9 0.00858 0.00461 0.01614
Hf10 -0.02089 -0.01093 0.03483
Hf11 0.00038 0.00803 0.01301
Hf12 -0.00144 -0.00043 0.00376
Hf13 0.00301 -0.00318 0.00955
Hf14 0.00076 -0.00150 -0.00035
Hf15 -0.00461 -0.01842 0.03076
Hf16 0.00872 -0.00062 0.00909
Hf17 0.00010 -0.00017 -0.00096
Hf18 -0.00091 0.00058 0.00193
Hf19 0.00006 -0.00005 -0.00009
Hf20 -0.00066 0.00024 -0.00123
Hf21 -0.00126 0.00072 0.00129
Hf22 -0.00026 -0.00034 0.00085
Hf23 0.00147 -0.00062 -0.00120
Hf24 -0.00087 0.00008 0.00019

Ga3 moved by -0.00070 -0.00046 -0.01498
Ga1 0.00015 -0.00010 -0.00009
Ga2 -0.00068 -0.00009 -0.00075
Ga3 -0.00266 -0.01058 0.11791
Mo1 -0.00004 0.00022 -0.00199
Mo2 0.00012 0.00018 0.00124
Mo3 -0.00030 -0.00013 0.00052
Mo4 -0.00060 -0.00149 -0.00006
Mo5 0.00002 -0.00119 -0.00169
Mo6 0.00061 0.00051 0.00120
Mo7 -0.00545 -0.01077 0.00547
Mo8 0.00006 0.00005 0.00256
Mo9 0.00074 -0.00054 -0.00031
Mo10 0.00035 0.00028 -0.00246
Mo11 0.00077 0.00120 -0.00174
Mo12 -0.00018 -0.00120 -0.00080
Hf1 0.00089 0.00079 0.00444
Hf2 0.00037 -0.00123 0.00554
Hf3 -0.00019 0.00175 -0.00362
Hf4 -0.00177 0.00036 0.00162
Hf5 -0.00091 -0.00002 0.00279
Hf6 0.00037 0.00043 -0.00411
Hf7 -0.00065 -0.00123 -0.00225
Hf8 0.00057 0.00012 -0.00208
Hf9 -0.00869 -0.00676 -0.01806
Hf10 0.01790 0.01205 -0.02884
Hf11 -0.00075 -0.00703 -0.01278
Hf12 0.00137 0.00086 -0.00051
Hf13 -0.00075 0.00101 -0.01152
Hf14 0.00070 0.00103 -0.00653
Hf15 0.00575 0.02134 -0.03562
Hf16 -0.00456 -0.00166 -0.01037
Hf17 -0.00073 -0.00026 -0.00098
Hf18 -0.00064 0.00081 0.00249
Hf19 0.00014 -0.00019 -0.00003
Hf20 -0.00078 0.00027 -0.00120
Hf21 -0.00081 0.00069 0.00130
Hf22 -0.00041 0.00092 0.00178
Hf23 0.00160 -0.00051 -0.00116
Hf24 -0.00095 0.00012 0.00070

Mo1 moved by 0.01500 0.00000 0.00000
Ga1 -0.00011 -0.00088 0.00002
Ga2 -0.00097 0.00078 -0.00083
Ga3 0.00023 0.00134 0.00068
Mo1 -0.18609 -0.00079 -0.00091
Mo2 0.00019 -0.00023 0.00121
Mo3 -0.00024 0.00028 0.00053
Mo4 -0.00062 -0.00136 -0.00090
Mo5 0.03899 -0.02333 -0.00089
Mo6 0.04027 0.02318 -0.00130
Mo7 0.00040 -0.00262 0.00260
Mo8 -0.00050 -0.00002 0.00247
Mo9 0.00097 0.00006 0.00068
Mo10 0.00000 0.00041 -0.00179
Mo11 0.00089 0.00094 -0.00132
Mo12 -0.00018 -0.00087 -0.00059
Hf1 0.00090 0.00068 0.00431
Hf2 0.00056 -0.00135 0.00565
Hf3 0.00524 0.00178 -0.00319
Hf4 0.03754 0.00162 0.00209
Hf5 0.00145 -0.00003 0.00301
Hf6 -0.00014 0.00060 -0.00416
Hf7 0.00599 -0.00070 -0.00196
Hf8 -0.00080 -0.00042 -0.00206
Hf9 0.00615 -0.00050 -0.00206
Hf10 0.00524 0.00123 0.00158
Hf11 -0.00011 0.00040 0.00024
Hf12 -0.00025 0.00024 0.00195
Hf13 -0.00108 -0.00099 -0.00222
Hf14 0.04588 -0.00070 -0.00126
Hf15 0.00060 0.00099 -0.00191
Hf16 0.00210 -0.00082 -0.00144
Hf17 -0.00032 -0.00014 -0.00099
Hf18 -0.00079 0.00063 0.00207
Hf19 0.00006 -0.00009 -0.00005
Hf20 -0.00076 0.00025 -0.00119
Hf21 -0.00106 0.00070 0.00128
Hf22 -0.00030 0.00026 0.00137
Hf23 0.00163 -0.00065 -0.00113
Hf24 -0.00094 0.00012 0.00038

Mo1 moved by -0.01500 0.00000 0.00000
Ga1 0.00050 0.00080 0.00024
Ga2 -0.00034 -0.00085 -0.00077
Ga3 0.00063 0.00116 0.00021
Mo1 0.18663 0.00113 -0.00045
Mo2 0.00004 0.00057 0.00114
Mo3 -0.00030 -0.00050 0.00056
Mo4 -0.00056 -0.00132 -0.00112
Mo5 -0.03856 0.02215 0.00110
Mo6 -0.03915 -0.02280 0.00091
Mo7 -0.00180 -0.00068 -0.00043
Mo8 0.00074 0.00003 0.00255
Mo9 0.00097 0.00039 0.00094
Mo10 0.00006 0.00029 -0.00149
Mo11 0.00075 0.00098 -0.00132
Mo12 -0.00014 -0.00084 -0.00076
Hf1 0.00085 0.00065 0.00449
Hf2 0.00011 -0.00125 0.00569
Hf3 -0.00592 0.00182 -0.00398
Hf4 -0.04159 -0.00064 0.00058
Hf5 -0.00325 0.00018 0.00288
Hf6 0.00074 0.00046 -0.00415
Hf7 -0.00682 -0.00175 -0.00225
Hf8 0.00199 0.00047 -0.00227
Hf9 -0.00699 -0.00209 -0.00107
Hf10 -0.00725 0.00054 0.00257
Hf11 -0.00035 0.00129 0.00062
Hf12 0.00014 0.00016 0.00136
Hf13 0.00325 -0.00110 0.00075
Hf14 -0.04448 0.00023 -0.00689
Hf15 0.00036 0.00088 -0.00148
Hf16 0.00213 -0.00153 -0.00006
Hf17 -0.00029 -0.00028 -0.00095
Hf18 -0.00077 0.00075 0.00234
Hf19 0.00013 -0.00015 -0.00007
Hf20 -0.00068 0.00024 -0.00124
Hf21 -0.00100 0.00070 0.00129
Hf22 -0.00036 0.00032 0.00123
Hf23 0.00143 -0.00047 -0.00123
Hf24 -0.00088 0.00006 0.00051

Mo1 moved by 0.00743 0.01303 0.00000
Ga1 0.00100 -0.00110 0.00007
Ga2 -0.00157 0.00026 -0.00077
Ga3 0.00108 0.00076 0.00052
Mo1 -0.09314 -0.18945 -0.00068
Mo2 -0.00025 0.00004 0.00127
Mo3 0.00015 0.00011 0.00062
Mo4 -0.00056 -0.00119 -0.00092
Mo5 -0.02894 0.06181 0.00170
Mo6 0.07040 0.08869 -0.00277
Mo7 0.00017 -0.00308 0.00184
Mo8 -0.00026 -0.00057 0.00241
Mo9 0.00112 -0.00001 0.00065
Mo10 -0.00016 0.00033 -0.00186
Mo11 0.00092 0.00102 -0.00127
Mo12 -0.00020 -0.00093 -0.00058
Hf1 0.00085 0.00100 0.00467
Hf2 0.00042 -0.00112 0.00526
Hf3 0.00309 0.00891 -0.00856
Hf4 0.01675 0.00284 0.00138
Hf5 0.00024 -0.00062 0.00318
Hf6 0.00013 0.00103 -0.00429
Hf7 0.00244 0.00579 0.00309
Hf8 -0.00101 0.00294 -0.00231
Hf9 0.00317 0.00803 0.00443
Hf10 0.00189 0.00869 -0.00432
Hf11 -0.00060 0.00100 0.00067
Hf12 -0.00011 0.00032 0.00190
Hf13 -0.00049 0.00106 -0.00095
Hf14 0.02347 0.00245 -0.00264
Hf15 0.00107 0.00093 -0.00214
Hf16 0.00143 -0.00111 -0.00137
Hf17 -0.00037 -0.00020 -0.00111
Hf18 -0.00088 0.00072 0.00222
Hf19 0.00006 -0.00007 -0.00016
Hf20 -0.00073 0.00037 -0.00113
Hf21 -0.00099 0.00072 0.00131
Hf22 -0.00031 0.00019 0.00140
Hf23 0.00165 -0.00068 -0.00110
Hf24 -0.00095 0.00015 0.00034

Mo1 moved by -0.00743 -0.01303 0.00000
Ga1 -0.00060 0.00101 0.00018
Ga2 0.00026 -0.00034 -0.00086
Ga3 -0.00021 0.00173 0.00041
Mo1 0.09340 0.18952 -0.00040
Mo2 0.00046 0.00031 0.00108
Mo3 -0.00068 -0.00033 0.00047
Mo4 -0.00062 -0.00150 -0.00111
Mo5 0.02951 -0.06299 -0.00158
Mo6 -0.06921 -0.08804 0.00225
Mo7 -0.00159 -0.00013 0.00056
Mo8 0.00051 0.00058 0.00261
Mo9 0.00083 0.00048 0.00097
Mo10 0.00022 0.00036 -0.00140
Mo11 0.00071 0.00089 -0.00137
Mo12 -0.00013 -0.00077 -0.00077
Hf1 0.00090 0.00036 0.00420
Hf2 0.00025 -0.00150 0.00611
Hf3 -0.00345 -0.00528 0.00165
Hf4 -0.02087 -0.00186 0.00065
Hf5 -0.00204 0.00076 0.00263
Hf6 0.00049 0.00002 -0.00398
Hf7 -0.00353 -0.00827 -0.00699
Hf8 0.00219 -0.00286 -0.00206
Hf9 -0.00385 -0.01069 -0.00800
Hf10 -0.00408 -0.00689 0.00798
Hf11 0.00016 0.00067 0.00017
Hf12 0.00000 0.00010 0.00134
Hf13 0.00265 -0.00316 -0.00062
Hf14 -0.02203 -0.00290 -0.00462
Hf15 -0.00012 0.00091 -0.00126
Hf16 0.00286 -0.00126 -0.00010
Hf17 -0.00026 -0.00022 -0.00083
Hf18 -0.00068 0.00066 0.00219
Hf19 0.00015 -0.00017 0.00004
Hf20 -0.00071 0.00014 -0.00130
Hf21 -0.00108 0.00069 0.00127
Hf22 -0.00036 0.00039 0.00121
Hf23 0.00141 -0.00044 -0.00127
Hf24 -0.00087 0.00005 0.00054

Mo1 moved by 0.00070 0.00046 0.01498
Ga1 0.00030 -0.00015 0.00085
Ga2 -0.00079 0.00005 -0.00006
Ga3 -0.00015 0.00154 0.00180
Mo1 -0.00876 -0.00648 -0.18519
Mo2 -0.00006 0.00024 0.00137
Mo3 -0.00011 0.00003 0.00058
Mo4 -0.00054 -0.00125 -0.00097
Mo5 0.00127 -0.00003 0.02046
Mo6 0.00448 0.00575 0.02110
Mo7 0.00002 -0.00327 0.00025
Mo8 0.00009 -0.00021 0.00234
Mo9 0.00084 0.00011 0.00071
Mo10 0.00004 0.00046 -0.00191
Mo11 0.00079 0.00079 -0.00097
Mo12 -0.00014 -0.00081 -0.00055
Hf1 0.00075 0.00042 0.00503
Hf2 0.00044 -0.00074 0.00632
Hf3 -0.00052 -0.00447 0.01844
Hf4 0.00004 0.00053 0.02903
Hf5 -0.00062 0.00003 -0.00190
Hf6 0.00030 0.00061 -0.00251
Hf7 0.00007 0.00536 0.01851
Hf8 0.00008 0.00034 0.00016
Hf9 0.00104 0.00097 0.01613
Hf10 -0.00001 -0.00080 0.01863
Hf11 -0.00077 0.00155 -0.00001
Hf12 -0.00002 0.00030 0.00190
Hf13 -0.00014 -0.00037 0.00438
Hf14 0.00194 -0.00082 0.02539
Hf15 0.00037 0.00170 -0.00091
Hf16 0.00225 -0.00227 0.00016
Hf17 -0.00033 -0.00014 -0.00095
Hf18 -0.00091 0.00068 0.00211
Hf19 -0.00001 -0.00008 0.00003
Hf20 -0.00069 0.00017 -0.00123
Hf21 -0.00100 0.00064 0.00114
Hf22 -0.00032 0.00022 0.00140
Hf23 0.00163 -0.00077 -0.00130
Hf24 -0.00087 0.00018 0.00025

Mo1 moved by -0.00070 -0.00046 -0.01498
Ga1 0.00010 0.00008 -0.00058
Ga2 -0.00051 -0.00013 -0.00153
Ga3 0.00101 0.00098 -0.00090
Mo1 0.00912 0.00683 0.18404
Mo2 0.00027 0.00009 0.00100
Mo3 -0.00042 -0.00025 0.00053
Mo4 -0.00063 -0.00144 -0.00108
Mo5 -0.00086 -0.00128 -0.02045
Mo6 -0.00319 -0.00526 -0.02160
Mo7 -0.00153 0.00001 0.00221
Mo8 0.00016 0.00022 0.00266
Mo9 0.00111 0.00037 0.00093
Mo10 0.00002 0.00024 -0.00134
Mo11 0.00085 0.00113 -0.00167
Mo12 -0.00018 -0.00089 -0.00081
Hf1 0.00100 0.00094 0.00382
Hf2 0.00024 -0.00186 0.00502
Hf3 -0.00018 0.00738 -0.02501
Hf4 -0.00408 0.00045 -0.02765
Hf5 -0.00119 0.00011 0.00782
Hf6 0.00032 0.00045 -0.00583
Hf7 -0.00085 -0.00714 -0.02220
Hf8 0.00109 -0.00026 -0.00408
Hf9 -0.00196 -0.00406 -0.02000
Hf10 -0.00209 0.00304 -0.01514
Hf11 0.00038 0.00013 0.00085
Hf12 -0.00009 0.00011 0.00136
Hf13 0.00242 -0.00178 -0.00636
Hf14 -0.00049 0.00041 -0.03203
Hf15 0.00057 0.00011 -0.00249
Hf16 0.00201 -0.00007 -0.00171
Hf17 -0.00030 -0.00028 -0.00097
Hf18 -0.00065 0.00070 0.00230
Hf19 0.00021 -0.00015 -0.00015
Hf20 -0.00075 0.00033 -0.00120
Hf21 -0.00107 0.00076 0.00145
Hf22 -0.00034 0.00037 0.00120
Hf23 0.00142 -0.00036 -0.00106
Hf24 -0.00095 0.00000 0.00063

Mo2 moved by 0.01500 0.00000 0.00000
Ga1 0.00041 -0.00030 0.00066
Ga2 -0.00074 0.00043 -0.00053
Ga3 0.00042 0.00129 0.00043
Mo1 0.00027 -0.00028 -0.00082
Mo2 -0.21783 0.02507 -0.02003
Mo3 0.11389 0.01821 0.00003
Mo4 -0.00056 -0.00148 -0.00104
Mo5 0.00015 -0.00029 -0.00008
Mo6 0.00062 0.00038 -0.00039
Mo7 -0.00067 -0.00164 0.00120
Mo8 0.04300 -0.06295 0.00419
Mo9 0.00088 0.00026 0.00102
Mo10 0.00041 0.00023 -0.00125
Mo11 0.00136 0.00174 -0.00231
Mo12 -0.00109 -0.00183 -0.00063
Hf1 0.00634 -0.00017 0.01352
Hf2 0.00771 -0.00217 -0.00462
Hf3 0.00007 0.00167 -0.00496
Hf4 -0.00201 0.00033 0.00071
Hf5 0.00146 -0.00139 0.00328
Hf6 0.01237 0.02007 -0.00238
Hf7 -0.00037 -0.00148 -0.00072
Hf8 0.00052 0.00074 -0.00268
Hf9 -0.00051 -0.00130 -0.00126
Hf10 -0.00091 0.00088 0.00190
Hf11 -0.00024 0.00096 0.00022
Hf12 -0.00004 0.00026 0.00150
Hf13 0.00104 -0.00113 -0.00076
Hf14 0.00078 -0.00042 -0.00339
Hf15 0.00041 0.00093 -0.00154
Hf16 0.00218 -0.00120 -0.00076
Hf17 -0.00028 -0.00022 -0.00068
Hf18 -0.00124 0.00101 0.00096
Hf19 0.00481 0.00039 -0.00383
Hf20 0.01363 0.00880 -0.00476
Hf21 -0.00139 0.00070 0.00190
Hf22 -0.00015 0.00020 0.00088
Hf23 0.01606 -0.00684 0.02560
Hf24 -0.00079 0.00055 0.00140

Mo2 moved by -0.01500 0.00000 0.00000
Ga1 0.00000 0.00020 -0.00037
Ga2 -0.00058 -0.00049 -0.00099
Ga3 0.00044 0.00122 0.00045
Mo1 0.00012 0.00063 -0.00051
Mo2 0.21828 -0.02470 0.02208
Mo3 -0.11476 -0.01852 0.00100
Mo4 -0.00063 -0.00120 -0.00097
Mo5 0.00032 -0.00096 0.00022
Mo6 0.00059 0.00007 -0.00010
Mo7 -0.00083 -0.00167 0.00117
Mo8 -0.04234 0.06296 0.00084
Mo9 0.00106 0.00020 0.00060
Mo10 -0.00034 0.00046 -0.00201
Mo11 0.00034 0.00022 -0.00037
Mo12 0.00084 0.00007 -0.00085
Hf1 -0.00446 0.00187 -0.00541
Hf2 -0.00719 -0.00067 0.01505
Hf3 -0.00069 0.00189 -0.00253
Hf4 -0.00213 0.00065 0.00080
Hf5 -0.00326 0.00153 0.00274
Hf6 -0.01174 -0.01911 -0.00637
Hf7 -0.00047 -0.00092 -0.00386
Hf8 0.00062 -0.00065 -0.00146
Hf9 -0.00034 -0.00129 -0.00156
Hf10 -0.00107 0.00085 0.00262
Hf11 -0.00020 0.00069 0.00064
Hf12 -0.00006 0.00015 0.00174
Hf13 0.00117 -0.00094 -0.00094
Hf14 0.00067 -0.00005 -0.00354
Hf15 0.00057 0.00093 -0.00187
Hf16 0.00207 -0.00114 -0.00078
Hf17 -0.00031 -0.00019 -0.00123
Hf18 -0.00033 0.00037 0.00342
Hf19 -0.00452 -0.00049 0.00426
Hf20 -0.01511 -0.00809 0.00315
Hf21 -0.00065 0.00069 0.00074
Hf22 -0.00052 0.00035 0.00173
Hf23 -0.01339 0.00539 -0.02699
Hf24 -0.00118 -0.00033 -0.00055

Mo2 moved by 0.00743 0.01303 0.00000
Ga1 0.00144 0.00091 0.00005
Ga2 -0.00128 0.00009 -0.00046
Ga3 0.00043 0.00124 0.00043
Mo1 -0.00011 0.00001 -0.00065
Mo2 -0.08626 -0.15480 0.00099
Mo3 0.04064 0.02386 -0.00208
Mo4 -0.00082 -0.00128 -0.00119
Mo5 0.00050 -0.00026 -0.00017
Mo6 0.00057 0.00033 -0.00020
Mo7 -0.00067 -0.00158 0.00127
Mo8 0.00091 0.04744 0.00546
Mo9 0.00090 0.00017 0.00081
Mo10 0.00030 0.00031 -0.00126
Mo11 0.00101 0.00077 -0.00221
Mo12 -0.00026 -0.00089 0.00007
Hf1 0.00221 0.00622 0.00467
Hf2 0.00088 0.00339 0.00542
Hf3 -0.00004 0.00164 -0.00490
Hf4 -0.00180 0.00036 0.00068
Hf5 0.00016 -0.00045 0.00267
Hf6 0.02160 0.03870 -0.00473
Hf7 -0.00009 -0.00140 -0.00069
Hf8 0.00019 -0.00023 -0.00259
Hf9 -0.00050 -0.00134 -0.00120
Hf10 -0.00096 0.00087 0.00188
Hf11 -0.00017 0.00090 0.00041
Hf12 -0.00001 0.00039 0.00159
Hf13 0.00102 -0.00113 -0.00075
Hf14 0.00084 -0.00034 -0.00342
Hf15 0.00052 0.00088 -0.00166
Hf16 0.00205 -0.00115 -0.00079
Hf17 -0.00036 -0.00020 -0.00090
Hf18 -0.00079 0.00090 0.00224
Hf19 0.00217 0.00483 0.00029
Hf20 0.01424 0.02584 -0.00052
Hf21 -0.00114 0.00032 0.00128
Hf22 -0.00022 0.00024 0.00134
Hf23 0.00359 0.00381 -0.00159
Hf24 -0.00068 0.00060 0.00041

Mo2 moved by -0.00743 -0.01303 0.00000
Ga1 -0.00106 -0.00100 0.00019
Ga2 -0.00003 -0.00016 -0.00111
Ga3 0.00044 0.00127 0.00045
Mo1 0.00051 0.00033 -0.00066
Mo2 0.08660 0.15511 0.00173
Mo3 -0.04094 -0.02378 0.00314
Mo4 -0.00037 -0.00141 -0.00081
Mo5 -0.00003 -0.00099 0.00031
Mo6 0.00064 0.00012 -0.00031
Mo7 -0.00083 -0.00174 0.00109
Mo8 -0.00084 -0.04782 -0.00041
Mo9 0.00106 0.00029 0.00080
Mo10 -0.00023 0.00038 -0.00200
Mo11 0.00069 0.00108 -0.00057
Mo12 0.00004 -0.00081 -0.00156
Hf1 -0.00071 -0.00467 0.00374
Hf2 -0.00008 -0.00614 0.00573
Hf3 -0.00059 0.00189 -0.00259
Hf4 -0.00234 0.00063 0.00079
Hf5 -0.00196 0.00063 0.00328
Hf6 -0.02093 -0.03768 -0.00490
Hf7 -0.00075 -0.00100 -0.00389
Hf8 0.00097 0.00031 -0.00151
Hf9 -0.00035 -0.00123 -0.00160
Hf10 -0.00101 0.00085 0.00265
Hf11 -0.00027 0.00076 0.00045
Hf12 -0.00008 0.00001 0.00167
Hf13 0.00119 -0.00095 -0.00096
Hf14 0.00060 -0.00014 -0.00350
Hf15 0.00046 0.00099 -0.00173
Hf16 0.00219 -0.00119 -0.00075
Hf17 -0.00024 -0.00023 -0.00101
Hf18 -0.00076 0.00048 0.00215
Hf19 -0.00223 -0.00493 -0.00006
Hf20 -0.01567 -0.02535 -0.00045
Hf21 -0.00095 0.00110 0.00139
Hf22 -0.00044 0.00033 0.00127
Hf23 -0.00049 -0.00496 -0.00087
Hf24 -0.00124 -0.00038 0.00042

Mo2 moved by 0.00070 0.00046 0.01498
Ga1 0.00033 -0.00006 -0.00080
Ga2 -0.00056 -0.00008 -0.00135
Ga3 0.00045 0.00125 0.00037
Mo1 0.00023 0.00025 -0.00049
Mo2 -0.03090 0.00746 -0.18963
Mo3 0.00600 -0.00221 0.02194
Mo4 -0.00075 -0.00141 -0.00097
Mo5 0.00028 -0.00084 0.00009
Mo6 0.00057 0.00021 -0.00002
Mo7 -0.00081 -0.00178 0.00098
Mo8 0.00462 0.00072 0.02322
Mo9 0.00115 0.00018 0.00135
Mo10 0.00010 0.00048 -0.00173
Mo11 -0.00020 0.00089 0.00009
Mo12 -0.00094 0.00015 0.00092
Hf1 0.00210 -0.00050 0.02381
Hf2 -0.00347 0.00233 0.02312
Hf3 0.00001 0.00163 -0.00391
Hf4 -0.00208 0.00045 0.00103
Hf5 -0.00054 -0.00037 0.00806
Hf6 0.00104 0.00246 0.02594
Hf7 -0.00072 -0.00113 -0.00273
Hf8 0.00095 0.00033 -0.00277
Hf9 -0.00063 -0.00107 -0.00130
Hf10 -0.00074 0.00078 0.00240
Hf11 -0.00018 0.00076 0.00053
Hf12 0.00003 0.00018 0.00165
Hf13 0.00111 -0.00106 -0.00105
Hf14 0.00063 -0.00018 -0.00367
Hf15 0.00061 0.00097 -0.00165
Hf16 0.00189 -0.00113 -0.00076
Hf17 0.00014 -0.00044 -0.00122
Hf18 -0.00084 0.00069 0.00153
Hf19 0.00145 -0.00105 0.01412
Hf20 0.00310 -0.00020 0.01358
Hf21 0.00002 0.00019 0.00251
Hf22 -0.00046 0.00041 0.00068
Hf23 0.01623 -0.00842 0.04528
Hf24 0.00079 -0.00088 0.00086

Mo2 moved by -0.00070 -0.00046 -0.01498
Ga1 0.00007 -0.00004 0.00112
Ga2 -0.00076 -0.00002 -0.00018
Ga3 0.00042 0.00127 0.00051
Mo1 0.00018 0.00011 -0.00084
Mo2 0.02994 -0.00635 0.19156
Mo3 -0.00621 0.00204 -0.02085
Mo4 -0.00043 -0.00127 -0.00102
Mo5 0.00018 -0.00040 0.00005
Mo6 0.00063 0.00024 -0.00049
Mo7 -0.00068 -0.00153 0.00138
Mo8 -0.00421 -0.00102 -0.01814
Mo9 0.00081 0.00028 0.00027
Mo10 -0.00004 0.00020 -0.00153
Mo11 0.00189 0.00098 -0.00279
Mo12 0.00071 -0.00185 -0.00230
Hf1 -0.00092 0.00225 -0.01596
Hf2 0.00463 -0.00527 -0.01275
Hf3 -0.00067 0.00197 -0.00356
Hf4 -0.00205 0.00052 0.00042
Hf5 -0.00130 0.00050 -0.00253
Hf6 -0.00039 -0.00154 -0.03370
Hf7 -0.00009 -0.00130 -0.00186
Hf8 0.00022 -0.00027 -0.00135
Hf9 -0.00022 -0.00151 -0.00152
Hf10 -0.00122 0.00094 0.00213
Hf11 -0.00026 0.00088 0.00033
Hf12 -0.00014 0.00022 0.00160
Hf13 0.00110 -0.00101 -0.00065
Hf14 0.00082 -0.00029 -0.00325
Hf15 0.00037 0.00089 -0.00175
Hf16 0.00236 -0.00121 -0.00078
Hf17 -0.00077 0.00003 -0.00072
Hf18 -0.00072 0.00069 0.00284
Hf19 -0.00164 0.00108 -0.01343
Hf20 -0.00444 0.00070 -0.01557
Hf21 -0.00209 0.00121 0.00008
Hf22 -0.00020 0.00016 0.00195
Hf23 -0.01219 0.00662 -0.04671
Hf24 -0.00269 0.00109 0.00000

Mo3 moved by 0.01500 0.00000 0.00000
Ga1 0.00017 -0.00088 -0.00017
Ga2 -0.00054 0.00011 -0.00143
Ga3 0.00044 0.00124 0.00047
Mo1 0.00023 0.00063 -0.00052
Mo2 0.11461 -0.01806 0.00257
Mo3 -0.21812 -0.02499 0.01986
Mo4 -0.00064 -0.00136 -0.00101
Mo5 0.00031 -0.00070 0.00034
Mo6 0.00053 -0.00013 -0.00025
Mo7 -0.00065 -0.00173 0.00127
Mo8 0.04140 0.06177 0.00087
Mo9 0.00115 0.00040 0.00068
Mo10 -0.00019 0.00036 -0.00197
Mo11 0.00152 -0.00032 -0.00082
Mo12 -0.00093 -0.00077 -0.00076
Hf1 0.00579 0.00137 -0.00559
Hf2 0.00750 -0.00084 0.01470
Hf3 0.00001 0.00203 -0.00241
Hf4 -0.00207 0.00065 0.00083
Hf5 0.00152 0.00175 0.00289
Hf6 0.01262 -0.01834 -0.00565
Hf7 -0.00023 -0.00078 -0.00377
Hf8 0.00072 -0.00058 -0.00163
Hf9 -0.00033 -0.00121 -0.00156
Hf10 -0.00111 0.00092 0.00260
Hf11 -0.00018 0.00078 0.00056
Hf12 -0.00009 0.00017 0.00173
Hf13 0.00105 -0.00094 -0.00103
Hf14 0.00077 -0.00015 -0.00350
Hf15 0.00048 0.00091 -0.00175
Hf16 0.00205 -0.00116 -0.00085
Hf17 0.00044 -0.00052 -0.00109
Hf18 -0.00066 0.00079 0.00277
Hf19 0.00507 0.00084 0.00411
Hf20 0.01403 -0.00789 0.00164
Hf21 -0.00108 0.00071 0.00067
Hf22 -0.00027 0.00042 0.00178
Hf23 0.01694 0.00575 -0.02591
Hf24 -0.00226 -0.00026 0.00131

Mo3 moved by -0.01500 0.00000 0.00000
Ga1 0.00023 0.00079 0.00053
Ga2 -0.00078 -0.00017 -0.00015
Ga3 0.00043 0.00127 0.00040
Mo1 0.00017 -0.00029 -0.00080
Mo2 -0.11402 0.01836 -0.00012
Mo3 0.21735 0.02477 -0.01917
Mo4 -0.00054 -0.00133 -0.00102
Mo5 0.00014 -0.00055 -0.00021
Mo6 0.00068 0.00059 -0.00024
Mo7 -0.00084 -0.00158 0.00108
Mo8 -0.04160 -0.06173 0.00423
Mo9 0.00079 0.00007 0.00092
Mo10 0.00025 0.00033 -0.00131
Mo11 0.00009 0.00228 -0.00193
Mo12 0.00077 -0.00088 -0.00065
Hf1 -0.00417 0.00036 0.01367
Hf2 -0.00667 -0.00200 -0.00428
Hf3 -0.00066 0.00152 -0.00507
Hf4 -0.00206 0.00032 0.00068
Hf5 -0.00332 -0.00163 0.00317
Hf6 -0.01200 0.01930 -0.00310
Hf7 -0.00060 -0.00161 -0.00081
Hf8 0.00044 0.00067 -0.00251
Hf9 -0.00052 -0.00137 -0.00124
Hf10 -0.00085 0.00082 0.00192
Hf11 -0.00027 0.00087 0.00031
Hf12 -0.00003 0.00023 0.00152
Hf13 0.00116 -0.00114 -0.00067
Hf14 0.00068 -0.00032 -0.00344
Hf15 0.00051 0.00095 -0.00166
Hf16 0.00220 -0.00118 -0.00069
Hf17 -0.00109 0.00010 -0.00081
Hf18 -0.00088 0.00058 0.00165
Hf19 -0.00493 -0.00094 -0.00367
Hf20 -0.01540 0.00851 -0.00326
Hf21 -0.00099 0.00072 0.00196
Hf22 -0.00040 0.00013 0.00083
Hf23 -0.01366 -0.00721 0.02445
Hf24 0.00039 0.00039 -0.00054

Mo3 moved by 0.00743 0.01303 0.00000
Ga1 0.00077 -0.00064 0.00021
Ga2 -0.00188 0.00126 -0.00141
Ga3 0.00047 0.00125 0.00047
Mo1 0.00055 0.00043 -0.00049
Mo2 0.07258 0.00565 -0.00118
Mo3 -0.12981 -0.17978 0.01946
Mo4 -0.00037 -0.00123 -0.00126
Mo5 0.00027 -0.00063 0.00022
Mo6 0.00035 0.00019 -0.00030
Mo7 -0.00056 -0.00179 0.00122
Mo8 0.04298 0.11019 0.00366
Mo9 0.00099 0.00026 0.00090
Mo10 -0.00002 0.00023 -0.00198
Mo11 0.00098 0.00020 -0.00045
Mo12 -0.00068 -0.00062 -0.00072
Hf1 0.00403 0.00760 -0.00486
Hf2 0.00651 0.00402 0.01448
Hf3 -0.00007 0.00186 -0.00377
Hf4 -0.00220 0.00042 0.00087
Hf5 0.00052 0.00064 0.00285
Hf6 -0.00858 0.01861 -0.00521
Hf7 -0.00073 -0.00101 -0.00229
Hf8 0.00105 -0.00067 -0.00243
Hf9 -0.00036 -0.00128 -0.00141
Hf10 -0.00104 0.00087 0.00233
Hf11 -0.00025 0.00079 0.00041
Hf12 0.00005 0.00019 0.00164
Hf13 0.00109 -0.00096 -0.00081
Hf14 0.00061 -0.00015 -0.00356
Hf15 0.00033 0.00095 -0.00172
Hf16 0.00198 -0.00115 -0.00080
Hf17 0.00039 -0.00054 -0.00064
Hf18 -0.00090 0.00077 0.00256
Hf19 0.00233 0.00509 0.00384
Hf20 -0.00128 0.01715 0.00298
Hf21 -0.00122 0.00066 0.00030
Hf22 -0.00011 0.00025 0.00194
Hf23 0.01335 0.01054 -0.02591
Hf24 -0.00215 0.00036 0.00085

Mo3 moved by -0.00743 -0.01303 0.00000
Ga1 -0.00038 0.00055 0.00013
Ga2 0.00059 -0.00131 -0.00020
Ga3 0.00039 0.00126 0.00041
Mo1 -0.00015 -0.00009 -0.00084
Mo2 -0.07253 -0.00575 0.00355
Mo3 0.12927 0.17964 -0.01870
Mo4 -0.00082 -0.00147 -0.00075
Mo5 0.00020 -0.00061 -0.00010
Mo6 0.00087 0.00026 -0.00016
Mo7 -0.00093 -0.00152 0.00115
Mo8 -0.04268 -0.10994 0.00149
Mo9 0.00097 0.00021 0.00070
Mo10 0.00009 0.00046 -0.00129
Mo11 0.00064 0.00176 -0.00241
Mo12 0.00047 -0.00105 -0.00070
Hf1 -0.00209 -0.00642 0.01301
Hf2 -0.00596 -0.00649 -0.00410
Hf3 -0.00058 0.00167 -0.00373
Hf4 -0.00194 0.00056 0.00064
Hf5 -0.00231 -0.00049 0.00314
Hf6 0.00914 -0.01761 -0.00351
Hf7 -0.00008 -0.00138 -0.00230
Hf8 0.00010 0.00073 -0.00167
Hf9 -0.00048 -0.00130 -0.00140
Hf10 -0.00093 0.00086 0.00219
Hf11 -0.00019 0.00085 0.00045
Hf12 -0.00015 0.00021 0.00160
Hf13 0.00113 -0.00111 -0.00089
Hf14 0.00083 -0.00032 -0.00337
Hf15 0.00065 0.00091 -0.00169
Hf16 0.00226 -0.00118 -0.00074
Hf17 -0.00102 0.00011 -0.00126
Hf18 -0.00066 0.00061 0.00183
Hf19 -0.00206 -0.00541 -0.00337
Hf20 -0.00005 -0.01669 -0.00461
Hf21 -0.00084 0.00073 0.00231
Hf22 -0.00057 0.00032 0.00069
Hf23 -0.01052 -0.01132 0.02447
Hf24 0.00032 -0.00020 0.00003

Mo3 moved by 0.00070 0.00046 0.01498
Ga1 0.00017 -0.00001 -0.00038
Ga2 -0.00077 -0.00008 -0.00162
Ga3 0.00051 0.00122 0.00046
Mo1 0.00020 0.00029 -0.00063
Mo2 0.00534 -0.00286 0.02260
Mo3 0.00889 0.00410 -0.18816
Mo4 -0.00052 -0.00142 -0.00111
Mo5 0.00030 -0.00073 0.00035
Mo6 0.00062 0.00011 -0.00029
Mo7 -0.00057 -0.00161 0.00101
Mo8 0.00080 0.00671 0.02230
Mo9 0.00104 0.00038 0.00044
Mo10 -0.00023 0.00024 -0.00143
Mo11 0.00094 0.00055 0.00237
Mo12 -0.00146 -0.00008 -0.00343
Hf1 0.00011 -0.00029 0.02478
Hf2 0.00482 0.00230 0.02432
Hf3 -0.00073 0.00175 -0.00373
Hf4 -0.00211 0.00055 0.00087
Hf5 -0.00113 -0.00012 0.00755
Hf6 0.00065 0.00069 0.02565
Hf7 -0.00006 -0.00121 -0.00295
Hf8 0.00032 0.00016 -0.00219
Hf9 -0.00024 -0.00110 -0.00135
Hf10 -0.00115 0.00078 0.00259
Hf11 -0.00026 0.00080 0.00050
Hf12 -0.00019 0.00017 0.00159
Hf13 0.00106 -0.00094 -0.00104
Hf14 0.00073 -0.00036 -0.00369
Hf15 0.00047 0.00100 -0.00165
Hf16 0.00208 -0.00124 -0.00076
Hf17 -0.00045 -0.00017 -0.00078
Hf18 -0.00147 0.00023 0.00251
Hf19 -0.00193 -0.00140 0.01489
Hf20 -0.00347 -0.00129 0.01412
Hf21 -0.00125 0.00035 0.00139
Hf22 -0.00002 0.00046 0.00129
Hf23 -0.01005 -0.00795 0.04197
Hf24 -0.00100 0.00000 0.00166

Mo3 moved by -0.00070 -0.00046 -0.01498
Ga1 0.00023 -0.00010 0.00071
Ga2 -0.00054 0.00000 0.00008
Ga3 0.00036 0.00129 0.00042
Mo1 0.00020 0.00007 -0.00070
Mo2 -0.00544 0.00324 -0.02031
Mo3 -0.00830 -0.00359 0.18920
Mo4 -0.00068 -0.00126 -0.00089
Mo5 0.00018 -0.00053 -0.00024
Mo6 0.00059 0.00034 -0.00020
Mo7 -0.00093 -0.00171 0.00136
Mo8 -0.00079 -0.00711 -0.01727
Mo9 0.00092 0.00008 0.00118
Mo10 0.00030 0.00043 -0.00182
Mo11 0.00057 0.00130 -0.00500
Mo12 0.00129 -0.00152 0.00192
Hf1 0.00224 0.00205 -0.01691
Hf2 -0.00466 -0.00526 -0.01399
Hf3 0.00011 0.00185 -0.00374
Hf4 -0.00203 0.00041 0.00059
Hf5 -0.00069 0.00026 -0.00206
Hf6 0.00002 0.00035 -0.03340
Hf7 -0.00079 -0.00122 -0.00163
Hf8 0.00082 -0.00008 -0.00192
Hf9 -0.00060 -0.00147 -0.00148
Hf10 -0.00082 0.00094 0.00193
Hf11 -0.00018 0.00085 0.00036
Hf12 0.00008 0.00023 0.00165
Hf13 0.00114 -0.00113 -0.00066
Hf14 0.00073 -0.00011 -0.00324
Hf15 0.00051 0.00087 -0.00176
Hf16 0.00216 -0.00109 -0.00078
Hf17 -0.00019 -0.00025 -0.00117
Hf18 -0.00008 0.00113 0.00189
Hf19 0.00251 0.00141 -0.01422
Hf20 0.00200 0.00169 -0.01608
Hf21 -0.00085 0.00105 0.00118
Hf22 -0.00065 0.00011 0.00136
Hf23 0.01220 0.00633 -0.04363
Hf24 -0.00094 0.00015 -0.00076

Mo4 moved by 0.01500 0.00000 0.00000
Ga1 0.00017 -0.00002 0.00012
Ga2 -0.00066 -0.00001 -0.00078
Ga3 0.00104 0.00078 0.00042
Mo1 0.00017 0.00022 -0.00063
Mo2 0.00014 -0.00011 0.00102
Mo3 -0.00032 0.00018 0.00062
Mo4 -0.19066 -0.00075 -0.00274
Mo5 0.00007 -0.00068 0.00039
Mo6 0.00066 0.00016 -0.00022
Mo7 -0.00094 -0.00179 0.00137
Mo8 0.00011 0.00010 0.00247
Mo9 0.04135 -0.02350 0.00086
Mo10 0.04191 0.02287 -0.00107
Mo11 0.00480 0.00027 -0.00124
Mo12 -0.00078 -0.00112 -0.00046
Hf1 0.00085 0.00064 0.00440
Hf2 0.00039 -0.00133 0.00570
Hf3 -0.00029 0.00178 -0.00383
Hf4 -0.00205 0.00037 0.00078
Hf5 -0.00097 0.00003 0.00294
Hf6 0.00043 0.00050 -0.00418
Hf7 -0.00046 -0.00120 -0.00225
Hf8 0.00064 0.00004 -0.00213
Hf9 -0.00043 -0.00126 -0.00125
Hf10 -0.00141 0.00060 0.00236
Hf11 0.00713 0.00056 0.00052
Hf12 0.03997 0.00017 0.00174
Hf13 0.00137 -0.00033 -0.00069
Hf14 0.00076 -0.00016 -0.00383
Hf15 0.00597 0.00062 -0.00033
Hf16 0.00245 -0.00072 -0.00127
Hf17 0.00685 0.00048 -0.00104
Hf18 0.00632 0.00104 0.00251
Hf19 -0.00024 -0.00005 0.00011
Hf20 -0.00081 0.00026 -0.00120
Hf21 -0.00427 0.00006 0.00078
Hf22 0.04105 0.00086 0.00054
Hf23 0.00117 -0.00065 -0.00104
Hf24 -0.00149 0.00109 0.00052

Mo4 moved by -0.01500 0.00000 0.00000
Ga1 0.00022 -0.00007 0.00016
Ga2 -0.00065 -0.00005 -0.00081
Ga3 -0.00017 0.00173 0.00043
Mo1 0.00023 0.00012 -0.00071
Mo2 0.00008 0.00045 0.00133
Mo3 -0.00021 -0.00040 0.00046
Mo4 0.18944 -0.00208 0.00077
Mo5 0.00039 -0.00058 -0.00025
Mo6 0.00056 0.00030 -0.00025
Mo7 -0.00066 -0.00145 0.00090
Mo8 0.00013 -0.00008 0.00255
Mo9 -0.03943 0.02409 0.00075
Mo10 -0.04176 -0.02211 -0.00225
Mo11 -0.00316 0.00163 -0.00134
Mo12 0.00047 -0.00056 -0.00091
Hf1 0.00090 0.00072 0.00445
Hf2 0.00028 -0.00129 0.00567
Hf3 -0.00035 0.00181 -0.00369
Hf4 -0.00208 0.00062 0.00073
Hf5 -0.00084 0.00012 0.00297
Hf6 0.00019 0.00055 -0.00415
Hf7 -0.00036 -0.00123 -0.00234
Hf8 0.00051 0.00003 -0.00202
Hf9 -0.00040 -0.00133 -0.00155
Hf10 -0.00053 0.00112 0.00216
Hf11 -0.00759 0.00097 0.00069
Hf12 -0.04007 0.00027 0.00275
Hf13 0.00080 -0.00175 -0.00100
Hf14 0.00071 -0.00034 -0.00313
Hf15 -0.00500 0.00128 -0.00257
Hf16 0.00188 -0.00164 -0.00044
Hf17 -0.00746 -0.00100 -0.00117
Hf18 -0.00783 0.00041 0.00158
Hf19 0.00045 -0.00018 -0.00023
Hf20 -0.00064 0.00025 -0.00125
Hf21 0.00221 0.00129 0.00191
Hf22 -0.04179 -0.00023 0.00084
Hf23 0.00189 -0.00050 -0.00139
Hf24 -0.00034 -0.00088 0.00033

Mo4 moved by 0.00743 0.01303 0.00000
Ga1 0.00019 -0.00004 0.00011
Ga2 -0.00068 0.00005 -0.00077
Ga3 0.00065 0.00101 0.00056
Mo1 0.00016 0.00036 -0.00056
Mo2 0.00001 0.00017 0.00103
Mo3 -0.00031 0.00015 0.00051
Mo4 -0.09442 -0.18614 -0.00437
Mo5 0.00017 -0.00078 0.00024
Mo6 0.00075 0.00014 -0.00035
Mo7 0.00145 -0.00048 0.00215
Mo8 0.00017 -0.00006 0.00266
Mo9 -0.02652 0.06248 -0.00010
Mo10 0.06782 0.08799 -0.00163
Mo11 0.00303 0.00110 -0.00167
Mo12 0.00122 -0.00089 -0.00080
Hf1 0.00087 0.00071 0.00442
Hf2 0.00040 -0.00127 0.00565
Hf3 -0.00034 0.00181 -0.00367
Hf4 -0.00205 0.00040 0.00084
Hf5 -0.00093 0.00003 0.00289
Hf6 0.00037 0.00046 -0.00417
Hf7 -0.00041 -0.00119 -0.00238
Hf8 0.00059 0.00006 -0.00220
Hf9 -0.00064 -0.00121 -0.00139
Hf10 -0.00143 0.00045 0.00230
Hf11 0.00129 0.00684 -0.00448
Hf12 0.01999 0.00364 0.00148
Hf13 0.00090 -0.00086 -0.00185
Hf14 0.00042 -0.00010 -0.00357
Hf15 0.00452 0.00886 0.00933
Hf16 0.00182 0.00065 -0.00199
Hf17 0.00324 0.00524 0.00415
Hf18 0.00264 0.00588 -0.00324
Hf19 -0.00010 0.00000 0.00034
Hf20 -0.00077 0.00023 -0.00149
Hf21 -0.00274 0.00290 0.00098
Hf22 0.01996 0.00222 0.00094
Hf23 0.00150 -0.00089 -0.00050
Hf24 -0.00281 0.00009 0.00060

Mo4 moved by -0.00743 -0.01303 0.00000
Ga1 0.00020 -0.00004 0.00016
Ga2 -0.00063 -0.00011 -0.00082
Ga3 0.00023 0.00150 0.00030
Mo1 0.00023 -0.00002 -0.00076
Mo2 0.00022 0.00018 0.00130
Mo3 -0.00023 -0.00039 0.00058
Mo4 0.09295 0.18344 0.00226
Mo5 0.00029 -0.00048 -0.00009
Mo6 0.00048 0.00031 -0.00014
Mo7 -0.00297 -0.00279 0.00010
Mo8 0.00008 0.00008 0.00236
Mo9 0.02857 -0.06216 0.00165
Mo10 -0.06754 -0.08718 -0.00165
Mo11 -0.00138 0.00082 -0.00095
Mo12 -0.00152 -0.00082 -0.00056
Hf1 0.00087 0.00066 0.00442
Hf2 0.00028 -0.00135 0.00572
Hf3 -0.00030 0.00177 -0.00384
Hf4 -0.00208 0.00058 0.00066
Hf5 -0.00088 0.00012 0.00301
Hf6 0.00025 0.00059 -0.00415
Hf7 -0.00041 -0.00125 -0.00221
Hf8 0.00056 0.00000 -0.00194
Hf9 -0.00019 -0.00132 -0.00141
Hf10 -0.00051 0.00127 0.00221
Hf11 -0.00147 -0.00511 0.00605
Hf12 -0.02006 -0.00327 0.00219
Hf13 0.00127 -0.00124 0.00017
Hf14 0.00102 -0.00039 -0.00335
Hf15 -0.00383 -0.00701 -0.01185
Hf16 0.00242 -0.00305 0.00028
Hf17 -0.00369 -0.00563 -0.00669
Hf18 -0.00435 -0.00449 0.00690
Hf19 0.00029 -0.00023 -0.00046
Hf20 -0.00068 0.00027 -0.00095
Hf21 0.00069 -0.00154 0.00172
Hf22 -0.02074 -0.00159 0.00133
Hf23 0.00156 -0.00023 -0.00186
Hf24 0.00100 0.00008 0.00030

Mo4 moved by 0.00070 0.00046 0.01498
Ga1 0.00022 0.00007 0.00017
Ga2 -0.00068 0.00005 -0.00076
Ga3 0.00021 0.00065 -0.00050
Mo1 0.00031 0.00023 -0.00061
Mo2 0.00007 -0.00004 0.00120
Mo3 -0.00026 -0.00038 0.00044
Mo4 -0.01124 -0.01068 -0.18575
Mo5 0.00024 -0.00068 -0.00050
Mo6 0.00060 0.00022 -0.00029
Mo7 -0.00009 -0.00168 0.00033
Mo8 0.00016 0.00042 0.00275
Mo9 0.00024 0.00121 0.02304
Mo10 0.00454 0.00316 0.02127
Mo11 0.00044 0.00134 -0.00419
Mo12 0.00005 -0.00065 0.00029
Hf1 0.00083 0.00071 0.00465
Hf2 0.00045 -0.00129 0.00557
Hf3 -0.00038 0.00184 -0.00370
Hf4 -0.00200 0.00039 0.00094
Hf5 -0.00092 0.00005 0.00308
Hf6 0.00039 0.00032 -0.00427
Hf7 -0.00060 -0.00130 -0.00230
Hf8 0.00059 -0.00009 -0.00242
Hf9 -0.00118 -0.00149 -0.00165
Hf10 -0.00099 0.00048 0.00278
Hf11 0.00187 -0.00009 0.02013
Hf12 0.00052 0.00231 0.02780
Hf13 0.00042 -0.00150 -0.00126
Hf14 0.00075 0.00025 -0.00328
Hf15 0.00317 0.00654 0.02461
Hf16 0.00242 -0.00102 0.00304
Hf17 0.00093 0.00073 0.01472
Hf18 -0.00135 -0.00059 0.01700
Hf19 0.00003 -0.00019 0.00020
Hf20 -0.00083 0.00074 -0.00155
Hf21 -0.00109 0.00044 0.00737
Hf22 0.00112 0.00058 0.03257
Hf23 0.00188 -0.00083 -0.00193
Hf24 -0.00082 -0.00024 0.00101

Mo4 moved by -0.00070 -0.00046 -0.01498
Ga1 0.00018 -0.00015 0.00010
Ga2 -0.00063 -0.00011 -0.00083
Ga3 0.00066 0.00182 0.00135
Mo1 0.00010 0.00011 -0.00072
Mo2 0.00015 0.00038 0.00115
Mo3 -0.00027 0.00017 0.00064
Mo4 0.00993 0.00776 0.18340
Mo5 0.00022 -0.00059 0.00062
Mo6 0.00062 0.00024 -0.00018
Mo7 -0.00140 -0.00155 0.00205
Mo8 0.00008 -0.00042 0.00228
Mo9 0.00178 -0.00069 -0.02137
Mo10 -0.00431 -0.00242 -0.02442
Mo11 0.00120 0.00057 0.00163
Mo12 -0.00033 -0.00105 -0.00160
Hf1 0.00091 0.00065 0.00421
Hf2 0.00022 -0.00133 0.00580
Hf3 -0.00027 0.00175 -0.00381
Hf4 -0.00213 0.00059 0.00057
Hf5 -0.00090 0.00009 0.00282
Hf6 0.00023 0.00074 -0.00406
Hf7 -0.00023 -0.00115 -0.00229
Hf8 0.00057 0.00016 -0.00174
Hf9 0.00033 -0.00111 -0.00119
Hf10 -0.00095 0.00125 0.00176
Hf11 -0.00231 0.00124 -0.01841
Hf12 -0.00053 -0.00196 -0.02456
Hf13 0.00178 -0.00059 -0.00050
Hf14 0.00071 -0.00073 -0.00363
Hf15 -0.00231 -0.00393 -0.02697
Hf16 0.00181 -0.00133 -0.00442
Hf17 -0.00158 -0.00161 -0.01759
Hf18 -0.00022 0.00245 -0.01354
Hf19 0.00019 -0.00003 -0.00030
Hf20 -0.00061 -0.00024 -0.00092
Hf21 -0.00099 0.00089 -0.00507
Hf22 -0.00186 0.00001 -0.02967
Hf23 0.00115 -0.00031 -0.00050
Hf24 -0.00100 0.00044 -0.00013

Mo5 moved by 0.01500 0.00000 0.00000
Ga1 0.00040 0.00043 -0.00025
Ga2 -0.00060 -0.00038 -0.00065
Ga3 0.00064 0.00116 0.00067
Mo1 0.03900 -0.05561 0.00023
Mo2 0.00003 0.00053 0.00122
Mo3 -0.00018 -0.00012 0.00059
Mo4 -0.00075 -0.00131 -0.00099
Mo5 -0.20556 0.01218 0.00128
Mo6 0.10746 0.01527 -0.00106
Mo7 -0.00022 -0.00282 -0.00023
Mo8 0.00023 -0.00047 0.00250
Mo9 0.00115 0.00028 0.00080
Mo10 0.00006 0.00022 -0.00151
Mo11 0.00082 0.00100 -0.00126
Mo12 -0.00017 -0.00085 -0.00072
Hf1 0.00108 0.00050 0.00581
Hf2 0.00052 -0.00137 0.00439
Hf3 0.00589 0.00185 -0.01030
Hf4 0.01174 0.01695 0.00051
Hf5 -0.00124 0.00101 0.00306
Hf6 0.00042 0.00034 -0.00434
Hf7 0.00572 -0.00159 0.00446
Hf8 0.00283 -0.00153 -0.00263
Hf9 0.00703 -0.00309 0.00397
Hf10 0.00701 0.00171 -0.00359
Hf11 -0.00019 0.00100 0.00043
Hf12 0.00001 0.00016 0.00148
Hf13 0.00169 -0.00226 -0.00120
Hf14 0.01532 0.01600 -0.00312
Hf15 0.00062 0.00093 -0.00191
Hf16 0.00166 -0.00109 0.00058
Hf17 -0.00031 -0.00011 -0.00103
Hf18 -0.00087 0.00062 0.00221
Hf19 0.00009 -0.00011 -0.00012
Hf20 -0.00068 0.00013 -0.00114
Hf21 -0.00096 0.00070 0.00132
Hf22 -0.00031 0.00032 0.00120
Hf23 0.00152 -0.00067 -0.00111
Hf24 -0.00089 0.00010 0.00043

Mo5 moved by -0.01500 0.00000 0.00000
Ga1 -0.00001 -0.00052 0.00045
Ga2 -0.00070 0.00031 -0.00097
Ga3 0.00021 0.00133 0.00026
Mo1 -0.03854 0.05595 -0.00169
Mo2 0.00020 -0.00018 0.00113
Mo3 -0.00035 -0.00011 0.00048
Mo4 -0.00043 -0.00136 -0.00102
Mo5 0.20583 -0.01332 -0.00099
Mo6 -0.10615 -0.01493 0.00072
Mo7 -0.00127 -0.00042 0.00257
Mo8 0.00001 0.00047 0.00253
Mo9 0.00080 0.00018 0.00082
Mo10 0.00000 0.00047 -0.00175
Mo11 0.00081 0.00091 -0.00138
Mo12 -0.00015 -0.00085 -0.00062
Hf1 0.00070 0.00083 0.00305
Hf2 0.00013 -0.00121 0.00698
Hf3 -0.00642 0.00206 0.00354
Hf4 -0.01588 -0.01599 0.00151
Hf5 -0.00057 -0.00085 0.00279
Hf6 0.00019 0.00072 -0.00398
Hf7 -0.00672 -0.00118 -0.00835
Hf8 -0.00165 0.00160 -0.00177
Hf9 -0.00779 0.00075 -0.00759
Hf10 -0.00905 -0.00020 0.00732
Hf11 -0.00025 0.00066 0.00039
Hf12 -0.00011 0.00024 0.00177
Hf13 0.00048 0.00015 -0.00030
Hf14 -0.01377 -0.01646 -0.00418
Hf15 0.00031 0.00093 -0.00151
Hf16 0.00261 -0.00126 -0.00207
Hf17 -0.00031 -0.00031 -0.00091
Hf18 -0.00069 0.00076 0.00221
Hf19 0.00012 -0.00014 -0.00001
Hf20 -0.00077 0.00037 -0.00129
Hf21 -0.00111 0.00071 0.00126
Hf22 -0.00036 0.00025 0.00141
Hf23 0.00154 -0.00044 -0.00125
Hf24 -0.00093 0.00009 0.00046

Mo5 moved by 0.00743 0.01303 0.00000
Ga1 -0.00019 0.00012 -0.00021
Ga2 0.00029 0.00081 -0.00067
Ga3 0.00026 0.00122 0.00107
Mo1 -0.00037 0.04617 -0.00094
Mo2 0.00036 0.00055 0.00098
Mo3 -0.00029 -0.00008 0.00049
Mo4 -0.00072 -0.00145 -0.00104
Mo5 -0.09054 -0.16600 0.00079
Mo6 0.03773 0.02294 -0.00045
Mo7 -0.00174 -0.00299 0.00072
Mo8 0.00000 -0.00023 0.00268
Mo9 0.00091 0.00034 0.00068
Mo10 0.00016 0.00026 -0.00154
Mo11 0.00085 0.00102 -0.00138
Mo12 -0.00021 -0.00089 -0.00064
Hf1 0.00096 0.00060 0.00578
Hf2 0.00058 -0.00141 0.00459
Hf3 0.00130 0.00877 -0.00418
Hf4 0.01873 0.03530 0.00163
Hf5 -0.00147 0.00021 0.00286
Hf6 0.00051 0.00042 -0.00431
Hf7 0.00179 0.00541 -0.00185
Hf8 0.00101 -0.00131 -0.00226
Hf9 0.00234 0.00458 -0.00285
Hf10 0.00353 0.00744 0.00198
Hf11 0.00004 0.00068 0.00056
Hf12 -0.00003 -0.00007 0.00146
Hf13 0.00031 -0.00175 -0.00059
Hf14 0.02341 0.03749 -0.00396
Hf15 0.00047 0.00090 -0.00162
Hf16 0.00231 -0.00016 0.00035
Hf17 -0.00027 -0.00010 -0.00096
Hf18 -0.00078 0.00063 0.00212
Hf19 0.00009 -0.00007 -0.00014
Hf20 -0.00062 0.00009 -0.00116
Hf21 -0.00105 0.00072 0.00126
Hf22 -0.00032 0.00032 0.00128
Hf23 0.00156 -0.00058 -0.00104
Hf24 -0.00091 0.00008 0.00051

Mo5 moved by -0.00743 -0.01303 0.00000
Ga1 0.00059 -0.00021 0.00049
Ga2 -0.00160 -0.00089 -0.00089
Ga3 0.00062 0.00126 -0.00014
Mo1 0.00069 -0.04588 -0.00033
Mo2 -0.00014 -0.00020 0.00137
Mo3 -0.00024 -0.00014 0.00061
Mo4 -0.00047 -0.00123 -0.00099
Mo5 0.09114 0.16486 -0.00073
Mo6 -0.03663 -0.02255 0.00006
Mo7 0.00026 -0.00030 0.00161
Mo8 0.00025 0.00023 0.00233
Mo9 0.00104 0.00013 0.00093
Mo10 -0.00010 0.00043 -0.00171
Mo11 0.00078 0.00089 -0.00126
Mo12 -0.00011 -0.00081 -0.00071
Hf1 0.00081 0.00072 0.00306
Hf2 0.00008 -0.00117 0.00676
Hf3 -0.00211 -0.00499 -0.00302
Hf4 -0.02280 -0.03429 0.00103
Hf5 -0.00034 -0.00007 0.00297
Hf6 0.00010 0.00063 -0.00396
Hf7 -0.00245 -0.00805 -0.00244
Hf8 0.00016 0.00137 -0.00203
Hf9 -0.00337 -0.00707 -0.00032
Hf10 -0.00528 -0.00583 0.00217
Hf11 -0.00046 0.00098 0.00028
Hf12 -0.00009 0.00047 0.00180
Hf13 0.00183 -0.00032 -0.00096
Hf14 -0.02197 -0.03791 -0.00409
Hf15 0.00049 0.00097 -0.00179
Hf16 0.00194 -0.00220 -0.00185
Hf17 -0.00035 -0.00032 -0.00097
Hf18 -0.00078 0.00075 0.00229
Hf19 0.00011 -0.00017 0.00002
Hf20 -0.00082 0.00040 -0.00128
Hf21 -0.00101 0.00069 0.00132
Hf22 -0.00034 0.00026 0.00133
Hf23 0.00151 -0.00054 -0.00133
Hf24 -0.00091 0.00011 0.00037

Mo5 moved by 0.00070 0.00046 0.01498
Ga1 0.00026 -0.00012 -0.00011
Ga2 -0.00069 -0.00018 -0.00259
Ga3 0.00032 0.00114 0.00224
Mo1 0.00033 0.00261 0.01975
Mo2 -0.00004 0.00001 0.00121
Mo3 0.00002 -0.00009 0.00083
Mo4 -0.00028 -0.00135 -0.00158
Mo5 -0.00784 -0.00582 -0.17845
Mo6 0.00479 0.00168 0.02222
Mo7 -0.00076 -0.00117 0.00116
Mo8 0.00004 0.00005 0.00256
Mo9 0.00075 0.00011 0.00097
Mo10 0.00001 0.00042 -0.00167
Mo11 0.00091 0.00106 -0.00141
Mo12 -0.00024 -0.00085 -0.00063
Hf1 0.00069 0.00071 0.00428
Hf2 0.00036 -0.00142 0.00495
Hf3 -0.00239 0.00331 0.01340
Hf4 -0.00093 0.00200 0.02921
Hf5 -0.00106 0.00029 0.00283
Hf6 0.00021 0.00029 -0.00392
Hf7 0.00196 -0.00364 0.01591
Hf8 0.00125 0.00036 0.00165
Hf9 0.00038 -0.00193 0.01926
Hf10 -0.00101 0.00007 0.02116
Hf11 -0.00002 0.00094 0.00026
Hf12 -0.00009 -0.00010 0.00214
Hf13 0.00100 -0.00187 0.00273
Hf14 0.00270 0.00185 0.02454
Hf15 0.00028 0.00031 -0.00199
Hf16 0.00168 0.00011 -0.00272
Hf17 -0.00012 -0.00022 -0.00079
Hf18 -0.00093 0.00070 0.00216
Hf19 0.00017 -0.00015 -0.00018
Hf20 -0.00078 0.00039 -0.00146
Hf21 -0.00098 0.00077 0.00143
Hf22 -0.00040 0.00027 0.00126
Hf23 0.00143 -0.00055 -0.00117
Hf24 -0.00099 0.00000 0.00055

Mo5 moved by -0.00070 -0.00046 -0.01498
Ga1 0.00015 0.00005 0.00034
Ga2 -0.00063 0.00009 0.00092
Ga3 0.00054 0.00138 -0.00134
Mo1 0.00010 -0.00226 -0.02114
Mo2 0.00024 0.00034 0.00115
Mo3 -0.00054 -0.00014 0.00028
Mo4 -0.00090 -0.00134 -0.00042
Mo5 0.00828 0.00448 0.17869
Mo6 -0.00359 -0.00121 -0.02267
Mo7 -0.00072 -0.00215 0.00115
Mo8 0.00021 -0.00004 0.00247
Mo9 0.00120 0.00036 0.00063
Mo10 0.00004 0.00028 -0.00159
Mo11 0.00072 0.00086 -0.00126
Mo12 -0.00008 -0.00084 -0.00074
Hf1 0.00105 0.00065 0.00456
Hf2 0.00033 -0.00122 0.00637
Hf3 0.00127 0.00050 -0.02003
Hf4 -0.00315 -0.00093 -0.02788
Hf5 -0.00075 -0.00015 0.00308
Hf6 0.00041 0.00076 -0.00438
Hf7 -0.00235 0.00097 -0.01958
Hf8 -0.00007 -0.00027 -0.00552
Hf9 -0.00167 -0.00033 -0.02313
Hf10 -0.00057 0.00136 -0.01752
Hf11 -0.00041 0.00070 0.00062
Hf12 -0.00001 0.00050 0.00113
Hf13 0.00120 -0.00022 -0.00469
Hf14 -0.00127 -0.00236 -0.03120
Hf15 0.00069 0.00157 -0.00143
Hf16 0.00258 -0.00243 0.00127
Hf17 -0.00051 -0.00020 -0.00115
Hf18 -0.00062 0.00068 0.00227
Hf19 0.00003 -0.00009 0.00005
Hf20 -0.00066 0.00011 -0.00096
Hf21 -0.00108 0.00064 0.00116
Hf22 -0.00026 0.00030 0.00133
Hf23 0.00163 -0.00056 -0.00119
Hf24 -0.00083 0.00018 0.00035

Mo6 moved by 0.01500 0.00000 0.00000
Ga1 0.00033 0.00029 0.00018
Ga2 -0.00068 -0.00050 -0.00113
Ga3 0.00034 0.00130 0.00045
Mo1 0.03996 0.05783 -0.00048
Mo2 0.00012 0.00012 0.00114
Mo3 -0.00035 -0.00037 0.00057
Mo4 -0.00054 -0.00121 -0.00102
Mo5 0.10701 -0.01864 -0.00010
Mo6 -0.20517 -0.01203 -0.00002
Mo7 -0.00006 -0.00019 0.00057
Mo8 0.00032 0.00037 0.00251
Mo9 0.00092 0.00026 0.00082
Mo10 0.00002 0.00024 -0.00171
Mo11 0.00080 0.00101 -0.00135
Mo12 -0.00014 -0.00088 -0.00072
Hf1 0.00120 0.00078 0.00305
Hf2 0.00033 -0.00111 0.00695
Hf3 0.00653 0.00208 0.00284
Hf4 0.01046 -0.01693 0.00149
Hf5 -0.00129 -0.00099 0.00273
Hf6 0.00036 0.00079 -0.00398
Hf7 0.00641 -0.00085 -0.00869
Hf8 0.00329 0.00168 -0.00211
Hf9 0.00664 -0.00266 -0.00663
Hf10 0.00678 0.00233 0.00816
Hf11 -0.00008 0.00075 0.00038
Hf12 -0.00012 0.00022 0.00164
Hf13 0.00327 -0.00021 -0.00174
Hf14 0.01279 -0.01434 -0.00350
Hf15 0.00068 0.00091 -0.00114
Hf16 0.00226 -0.00138 -0.00101
Hf17 -0.00027 -0.00025 -0.00096
Hf18 -0.00081 0.00072 0.00213
Hf19 0.00016 -0.00014 0.00003
Hf20 -0.00077 0.00033 -0.00128
Hf21 -0.00103 0.00070 0.00132
Hf22 -0.00026 0.00028 0.00134
Hf23 0.00152 -0.00039 -0.00120
Hf24 -0.00096 0.00004 0.00050

Mo6 moved by -0.01500 0.00000 0.00000
Ga1 0.00006 -0.00037 0.00007
Ga2 -0.00062 0.00043 -0.00053
Ga3 0.00050 0.00120 0.00046
Mo1 -0.03949 -0.05741 -0.00094
Mo2 0.00010 0.00022 0.00121
Mo3 -0.00020 0.00015 0.00051
Mo4 -0.00064 -0.00147 -0.00099
Mo5 -0.10657 0.01750 0.00034
Mo6 0.20625 0.01229 -0.00029
Mo7 -0.00143 -0.00301 0.00175
Mo8 -0.00008 -0.00037 0.00252
Mo9 0.00104 0.00019 0.00080
Mo10 0.00004 0.00045 -0.00156
Mo11 0.00083 0.00090 -0.00129
Mo12 -0.00018 -0.00081 -0.00063
Hf1 0.00055 0.00056 0.00582
Hf2 0.00035 -0.00147 0.00442
Hf3 -0.00732 0.00183 -0.00962
Hf4 -0.01457 0.01791 0.00054
Hf5 -0.00051 0.00113 0.00314
Hf6 0.00025 0.00027 -0.00435
Hf7 -0.00713 -0.00191 0.00484
Hf8 -0.00212 -0.00163 -0.00232
Hf9 -0.00764 0.00022 0.00298
Hf10 -0.00858 -0.00079 -0.00446
Hf11 -0.00036 0.00089 0.00047
Hf12 0.00001 0.00020 0.00161
Hf13 -0.00105 -0.00190 0.00021
Hf14 -0.01127 0.01387 -0.00376
Hf15 0.00027 0.00094 -0.00226
Hf16 0.00203 -0.00099 -0.00051
Hf17 -0.00035 -0.00017 -0.00098
Hf18 -0.00076 0.00066 0.00229
Hf19 0.00004 -0.00010 -0.00015
Hf20 -0.00068 0.00017 -0.00114
Hf21 -0.00104 0.00071 0.00125
Hf22 -0.00041 0.00029 0.00128
Hf23 0.00155 -0.00073 -0.00116
Hf24 -0.00086 0.00015 0.00039

Mo6 moved by 0.00743 0.01303 0.00000
Ga1 -0.00086 0.00083 0.00007
Ga2 -0.00016 -0.00043 -0.00089
Ga3 -0.00004 0.00125 0.00024
Mo1 0.03995 0.10563 0.00099
Mo2 0.00025 0.00017 0.00115
Mo3 -0.00062 -0.00009 0.00046
Mo4 -0.00063 -0.00132 -0.00103
Mo5 0.06630 0.00571 0.00016
Mo6 -0.11204 -0.17844 -0.00077
Mo7 0.00103 -0.00063 0.00114
Mo8 0.00037 0.00027 0.00259
Mo9 0.00078 0.00026 0.00105
Mo10 0.00025 0.00028 -0.00157
Mo11 0.00078 0.00095 -0.00128
Mo12 -0.00015 -0.00084 -0.00071
Hf1 0.00084 0.00068 0.00446
Hf2 0.00031 -0.00118 0.00580
Hf3 0.00472 0.00876 0.00178
Hf4 -0.00921 0.01872 0.00042
Hf5 -0.00075 -0.00060 0.00257
Hf6 0.00022 0.00054 -0.00396
Hf7 0.00401 0.00610 -0.00756
Hf8 0.00286 0.00032 -0.00208
Hf9 0.00319 0.00352 -0.00672
Hf10 0.00359 0.00835 0.00841
Hf11 -0.00035 0.00078 0.00029
Hf12 -0.00004 0.00017 0.00169
Hf13 0.00295 0.00126 -0.00241
Hf14 -0.00768 0.01871 -0.00366
Hf15 0.00041 0.00101 -0.00144
Hf16 0.00223 -0.00179 -0.00093
Hf17 -0.00030 -0.00028 -0.00081
Hf18 -0.00084 0.00073 0.00215
Hf19 0.00012 -0.00013 -0.00009
Hf20 -0.00079 0.00016 -0.00127
Hf21 -0.00103 0.00065 0.00126
Hf22 -0.00028 0.00032 0.00125
Hf23 0.00150 -0.00048 -0.00122
Hf24 -0.00089 0.00008 0.00050

Mo6 moved by -0.00743 -0.01303 0.00000
Ga1 0.00126 -0.00093 0.00022
Ga2 -0.00116 0.00035 -0.00074
Ga3 0.00092 0.00125 0.00070
Mo1 -0.03948 -0.10542 -0.00228
Mo2 -0.00003 0.00017 0.00121
Mo3 0.00008 -0.00013 0.00061
Mo4 -0.00055 -0.00135 -0.00100
Mo5 -0.06568 -0.00693 0.00001
Mo6 0.11303 0.17894 0.00038
Mo7 -0.00247 -0.00261 0.00118
Mo8 -0.00013 -0.00027 0.00244
Mo9 0.00117 0.00020 0.00057
Mo10 -0.00020 0.00041 -0.00170
Mo11 0.00086 0.00097 -0.00136
Mo12 -0.00018 -0.00086 -0.00064
Hf1 0.00089 0.00064 0.00442
Hf2 0.00037 -0.00139 0.00555
Hf3 -0.00522 -0.00535 -0.00859
Hf4 0.00513 -0.01773 0.00151
Hf5 -0.00105 0.00071 0.00325
Hf6 0.00040 0.00051 -0.00435
Hf7 -0.00498 -0.00833 0.00369
Hf8 -0.00170 -0.00025 -0.00226
Hf9 -0.00397 -0.00641 0.00306
Hf10 -0.00571 -0.00633 -0.00472
Hf11 -0.00010 0.00086 0.00056
Hf12 -0.00006 0.00026 0.00156
Hf13 -0.00076 -0.00334 0.00091
Hf14 0.00910 -0.01914 -0.00359
Hf15 0.00054 0.00084 -0.00195
Hf16 0.00206 -0.00057 -0.00056
Hf17 -0.00032 -0.00014 -0.00113
Hf18 -0.00072 0.00065 0.00226
Hf19 0.00008 -0.00012 -0.00004
Hf20 -0.00065 0.00034 -0.00115
Hf21 -0.00103 0.00075 0.00133
Hf22 -0.00039 0.00026 0.00138
Hf23 0.00157 -0.00063 -0.00114
Hf24 -0.00094 0.00011 0.00039

Mo6 moved by 0.00070 0.00046 0.01498
Ga1 0.00016 0.00010 -0.00152
Ga2 -0.00073 0.00013 -0.00113
Ga3 0.00045 0.00076 -0.00095
Mo1 0.00164 0.00327 0.02079
Mo2 -0.00003 0.00032 0.00142
Mo3 -0.00028 -0.00020 0.00050
Mo4 -0.00057 -0.00148 -0.00107
Mo5 0.00476 -0.00074 0.02256
Mo6 -0.00919 -0.00702 -0.17587
Mo7 0.00003 -0.00280 -0.00175
Mo8 0.00026 0.00012 0.00250
Mo9 0.00114 0.00037 0.00062
Mo10 -0.00016 0.00016 -0.00118
Mo11 0.00090 0.00123 -0.00142
Mo12 -0.00028 -0.00102 -0.00054
Hf1 0.00096 0.00059 0.00393
Hf2 0.00017 -0.00147 0.00552
Hf3 0.00236 0.00393 0.01446
Hf4 -0.00088 0.00064 0.02934
Hf5 -0.00101 -0.00008 0.00251
Hf6 0.00048 0.00047 -0.00397
Hf7 -0.00209 -0.00237 0.01532
Hf8 0.00065 -0.00043 0.00244
Hf9 -0.00100 -0.00077 0.01515
Hf10 0.00051 0.00478 0.02163
Hf11 0.00037 0.00112 0.00119
Hf12 0.00040 0.00023 0.00115
Hf13 0.00163 -0.00231 0.00183
Hf14 0.00060 0.00055 0.02534
Hf15 -0.00091 0.00094 -0.00229
Hf16 0.00188 -0.00014 0.00166
Hf17 -0.00017 -0.00011 -0.00099
Hf18 -0.00078 0.00066 0.00238
Hf19 0.00012 -0.00017 -0.00013
Hf20 -0.00069 0.00024 -0.00144
Hf21 -0.00096 0.00066 0.00122
Hf22 -0.00030 0.00029 0.00149
Hf23 0.00153 -0.00044 -0.00117
Hf24 -0.00093 -0.00002 0.00048

Mo6 moved by -0.00070 -0.00046 -0.01498
Ga1 0.00024 -0.00017 0.00173
Ga2 -0.00058 -0.00021 -0.00049
Ga3 0.00043 0.00174 0.00192
Mo1 -0.00125 -0.00294 -0.02228
Mo2 0.00024 0.00003 0.00095
Mo3 -0.00024 -0.00002 0.00059
Mo4 -0.00061 -0.00121 -0.00096
Mo5 -0.00430 -0.00056 -0.02239
Mo6 0.01045 0.00760 0.17550
Mo7 -0.00154 -0.00038 0.00411
Mo8 -0.00001 -0.00011 0.00254
Mo9 0.00082 0.00010 0.00099
Mo10 0.00022 0.00054 -0.00209
Mo11 0.00075 0.00068 -0.00122
Mo12 -0.00004 -0.00068 -0.00081
Hf1 0.00081 0.00078 0.00489
Hf2 0.00048 -0.00116 0.00582
Hf3 -0.00258 -0.00010 -0.02099
Hf4 -0.00325 0.00029 -0.02804
Hf5 -0.00080 0.00021 0.00342
Hf6 0.00014 0.00059 -0.00433
Hf7 0.00088 -0.00027 -0.01912
Hf8 0.00052 0.00051 -0.00628
Hf9 0.00051 -0.00160 -0.01883
Hf10 -0.00300 -0.00340 -0.01819
Hf11 -0.00083 0.00055 -0.00032
Hf12 -0.00053 0.00016 0.00211
Hf13 0.00057 0.00024 -0.00374
Hf14 0.00089 -0.00101 -0.03199
Hf15 0.00190 0.00090 -0.00108
Hf16 0.00247 -0.00226 -0.00322
Hf17 -0.00047 -0.00031 -0.00094
Hf18 -0.00077 0.00072 0.00201
Hf19 0.00008 -0.00007 0.00000
Hf20 -0.00074 0.00027 -0.00099
Hf21 -0.00111 0.00075 0.00136
Hf22 -0.00037 0.00028 0.00112
Hf23 0.00153 -0.00068 -0.00119
Hf24 -0.00088 0.00022 0.00041

Mo7 moved by 0.01500 0.00000 0.00000
Ga1 0.00010 -0.00020 0.00018
Ga2 -0.00052 -0.00033 -0.00094
Ga3 0.03383 0.05938 0.00183
Mo1 0.00129 0.00061 0.00001
Mo2 0.00019 0.00022 0.00110
Mo3 -0.00017 0.00006 0.00071
Mo4 -0.00074 0.00123 -0.00045
Mo5 0.00079 -0.00213 0.00007
Mo6 0.00133 0.00187 0.00043
Mo7 -0.14000 -0.02939 0.00745
Mo8 -0.00003 -0.00010 0.00247
Mo9 0.00164 -0.00166 0.00281
Mo10 -0.00180 -0.00145 -0.00026
Mo11 0.00072 0.00090 -0.00061
Mo12 0.00003 -0.00116 -0.00109
Hf1 0.00097 0.00088 0.00460
Hf2 0.00029 -0.00125 0.00570
Hf3 -0.00017 0.00207 -0.00337
Hf4 -0.00118 -0.00003 -0.00028
Hf5 -0.00079 0.00019 0.00338
Hf6 0.00016 0.00033 -0.00441
Hf7 -0.00032 -0.00176 -0.00307
Hf8 0.00015 0.00041 -0.00185
Hf9 -0.00708 -0.00475 -0.00239
Hf10 0.00154 0.00367 0.00798
Hf11 0.00670 0.00993 -0.02227
Hf12 -0.00022 0.00009 0.00290
Hf13 0.04618 0.00096 -0.01087
Hf14 0.00029 -0.00018 -0.00044
Hf15 0.01068 0.00959 0.00720
Hf16 0.04733 -0.04867 0.00083
Hf17 0.00001 0.00043 -0.00158
Hf18 -0.00053 0.00003 0.00394
Hf19 0.00031 -0.00007 0.00011
Hf20 -0.00075 0.00021 -0.00126
Hf21 -0.00090 0.00030 0.00166
Hf22 0.00048 0.00012 0.00071
Hf23 0.00150 -0.00063 -0.00132
Hf24 -0.00133 0.00029 0.00042

Mo7 moved by -0.01500 0.00000 0.00000
Ga1 0.00030 0.00011 0.00010
Ga2 -0.00080 0.00026 -0.00066
Ga3 -0.03249 -0.05635 -0.00093
Mo1 -0.00091 -0.00017 -0.00141
Mo2 0.00003 0.00013 0.00124
Mo3 -0.00036 -0.00027 0.00037
Mo4 -0.00046 -0.00402 -0.00162
Mo5 -0.00026 0.00077 0.00006
Mo6 -0.00003 -0.00138 -0.00099
Mo7 0.14159 0.02532 -0.00473
Mo8 0.00026 0.00011 0.00256
Mo9 0.00034 0.00217 -0.00122
Mo10 0.00185 0.00209 -0.00312
Mo11 0.00092 0.00100 -0.00205
Mo12 -0.00033 -0.00057 -0.00024
Hf1 0.00078 0.00048 0.00426
Hf2 0.00038 -0.00137 0.00566
Hf3 -0.00046 0.00150 -0.00416
Hf4 -0.00288 0.00105 0.00177
Hf5 -0.00101 -0.00004 0.00252
Hf6 0.00044 0.00072 -0.00392
Hf7 -0.00052 -0.00067 -0.00152
Hf8 0.00098 -0.00039 -0.00230
Hf9 0.00599 0.00205 -0.00035
Hf10 -0.00417 -0.00186 -0.00348
Hf11 -0.00732 -0.00794 0.02254
Hf12 0.00002 0.00039 0.00054
Hf13 -0.04609 -0.00286 0.01077
Hf14 0.00103 -0.00031 -0.00655
Hf15 -0.00999 -0.00772 -0.01072
Hf16 -0.04310 0.04615 -0.00349
Hf17 -0.00066 -0.00084 -0.00034
Hf18 -0.00100 0.00132 0.00050
Hf19 -0.00011 -0.00016 -0.00023
Hf20 -0.00069 0.00029 -0.00117
Hf21 -0.00117 0.00111 0.00093
Hf22 -0.00118 0.00052 0.00192
Hf23 0.00157 -0.00049 -0.00103
Hf24 -0.00050 -0.00010 0.00049

Mo7 moved by 0.00743 0.01303 0.00000
Ga1 0.00027 -0.00008 0.00021
Ga2 -0.00062 -0.00029 -0.00086
Ga3 0.06413 0.11456 0.00447
Mo1 -0.00015 -0.00059 -0.00164
Mo2 0.00015 0.00027 0.00103
Mo3 -0.00029 -0.00012 0.00067
Mo4 -0.00079 0.00120 -0.00083
Mo5 -0.00056 -0.00212 0.00058
Mo6 0.00220 0.00132 -0.00098
Mo7 -0.09414 -0.17379 0.00481
Mo8 0.00000 -0.00002 0.00247
Mo9 0.00136 -0.00153 0.00213
Mo10 -0.00147 -0.00131 -0.00004
Mo11 0.00123 0.00098 -0.00094
Mo12 0.00000 -0.00120 -0.00102
Hf1 0.00089 0.00077 0.00444
Hf2 0.00034 -0.00118 0.00561
Hf3 -0.00075 0.00123 -0.00432
Hf4 -0.00081 0.00167 -0.00065
Hf5 -0.00074 0.00015 0.00375
Hf6 0.00032 0.00035 -0.00446
Hf7 -0.00075 -0.00188 -0.00239
Hf8 0.00018 0.00053 -0.00144
Hf9 -0.00323 -0.00356 -0.01119
Hf10 0.00368 0.00917 0.00664
Hf11 0.00200 0.00972 -0.01361
Hf12 0.00065 -0.00211 -0.00046
Hf13 0.01227 0.01200 -0.00592
Hf14 0.00086 -0.00124 0.00033
Hf15 0.00960 0.01481 0.01557
Hf16 0.00614 0.02090 -0.00203
Hf17 0.00000 -0.00009 -0.00166
Hf18 -0.00059 0.00016 0.00218
Hf19 0.00007 -0.00016 -0.00018
Hf20 -0.00071 0.00021 -0.00130
Hf21 -0.00098 0.00021 0.00181
Hf22 0.00016 0.00115 0.00052
Hf23 0.00152 -0.00049 -0.00143
Hf24 -0.00144 0.00041 0.00015

Mo7 moved by -0.00743 -0.01303 0.00000
Ga1 0.00012 -0.00001 0.00007
Ga2 -0.00068 0.00020 -0.00077
Ga3 -0.06298 -0.11255 -0.00309
Mo1 0.00045 0.00102 0.00036
Mo2 0.00005 0.00007 0.00132
Mo3 -0.00024 -0.00009 0.00040
Mo4 -0.00036 -0.00389 -0.00123
Mo5 0.00101 0.00081 -0.00042
Mo6 -0.00094 -0.00087 0.00055
Mo7 0.09301 0.17135 -0.00229
Mo8 0.00024 0.00003 0.00258
Mo9 0.00064 0.00211 -0.00028
Mo10 0.00147 0.00193 -0.00318
Mo11 0.00041 0.00093 -0.00172
Mo12 -0.00029 -0.00051 -0.00037
Hf1 0.00088 0.00060 0.00445
Hf2 0.00034 -0.00144 0.00574
Hf3 0.00010 0.00234 -0.00320
Hf4 -0.00329 -0.00066 0.00209
Hf5 -0.00106 0.00001 0.00213
Hf6 0.00029 0.00069 -0.00389
Hf7 -0.00016 -0.00063 -0.00232
Hf8 0.00098 -0.00046 -0.00268
Hf9 0.00294 0.00104 0.00856
Hf10 -0.00613 -0.00725 -0.00131
Hf11 -0.00260 -0.00853 0.01371
Hf12 -0.00100 0.00270 0.00361
Hf13 -0.01092 -0.01436 0.00435
Hf14 0.00053 0.00080 -0.00723
Hf15 -0.00879 -0.01277 -0.01980
Hf16 -0.00105 -0.02347 0.00017
Hf17 -0.00064 -0.00034 -0.00026
Hf18 -0.00094 0.00121 0.00230
Hf19 0.00013 -0.00008 0.00008
Hf20 -0.00073 0.00030 -0.00114
Hf21 -0.00112 0.00119 0.00077
Hf22 -0.00083 -0.00055 0.00213
Hf23 0.00155 -0.00064 -0.00092
Hf24 -0.00040 -0.00023 0.00072

Mo7 moved by 0.00070 0.00046 0.01498
Ga1 0.00013 -0.00019 -0.00002
Ga2 -0.00059 -0.00027 -0.00110
Ga3 0.00297 0.00061 -0.00337
Mo1 0.00173 0.00008 -0.00163
Mo2 0.00012 0.00028 0.00096
Mo3 -0.00017 -0.00012 0.00036
Mo4 -0.00039 -0.00018 -0.00191
Mo5 -0.00118 -0.00049 0.00023
Mo6 0.00000 0.00061 -0.00321
Mo7 -0.00167 -0.00732 -0.08212
Mo8 0.00018 -0.00015 0.00265
Mo9 0.00108 -0.00170 0.00291
Mo10 0.00015 -0.00077 0.00354
Mo11 0.00057 0.00084 -0.00039
Mo12 0.00022 -0.00072 -0.00039
Hf1 0.00097 0.00103 0.00478
Hf2 -0.00012 -0.00138 0.00587
Hf3 -0.00042 0.00040 -0.00367
Hf4 -0.00210 0.00095 -0.00145
Hf5 -0.00083 -0.00003 0.00333
Hf6 0.00023 0.00048 -0.00429
Hf7 0.00053 -0.00067 -0.00288
Hf8 0.00076 0.00055 -0.00145
Hf9 0.00175 -0.01135 0.01788
Hf10 0.00288 0.01048 0.02396
Hf11 -0.00946 -0.00054 0.01271
Hf12 -0.00241 0.00530 -0.00155
Hf13 -0.01947 -0.00050 -0.01520
Hf14 0.00529 -0.00070 0.00691
Hf15 0.01696 0.01124 0.03511
Hf16 0.00552 -0.00806 0.00301
Hf17 -0.00082 -0.00020 -0.00111
Hf18 -0.00052 0.00104 0.00177
Hf19 0.00015 -0.00018 0.00007
Hf20 -0.00083 0.00013 -0.00124
Hf21 -0.00118 0.00102 0.00056
Hf22 -0.00058 0.00079 0.00173
Hf23 0.00163 -0.00058 -0.00142
Hf24 -0.00107 0.00026 0.00008

Mo7 moved by -0.00070 -0.00046 -0.01498
Ga1 0.00027 0.00010 0.00027
Ga2 -0.00073 0.00016 -0.00052
Ga3 -0.00211 0.00201 0.00435
Mo1 -0.00132 0.00036 0.00048
Mo2 0.00009 0.00007 0.00138
Mo3 -0.00036 -0.00009 0.00069
Mo4 -0.00083 -0.00260 -0.00014
Mo5 0.00163 -0.00088 0.00006
Mo6 0.00104 -0.00019 0.00263
Mo7 0.00095 0.00506 0.08778
Mo8 0.00007 0.00016 0.00241
Mo9 0.00102 0.00224 -0.00124
Mo10 -0.00009 0.00149 -0.00697
Mo11 0.00106 0.00106 -0.00226
Mo12 -0.00052 -0.00097 -0.00096
Hf1 0.00078 0.00035 0.00413
Hf2 0.00081 -0.00124 0.00553
Hf3 -0.00023 0.00313 -0.00380
Hf4 -0.00194 0.00006 0.00288
Hf5 -0.00097 0.00019 0.00244
Hf6 0.00038 0.00056 -0.00403
Hf7 -0.00141 -0.00175 -0.00182
Hf8 0.00043 -0.00047 -0.00271
Hf9 -0.00249 0.00774 -0.02036
Hf10 -0.00541 -0.00775 -0.01865
Hf11 0.00968 0.00244 -0.01269
Hf12 0.00207 -0.00466 0.00446
Hf13 0.02064 -0.00179 0.01259
Hf14 -0.00352 0.00021 -0.01430
Hf15 -0.01671 -0.01008 -0.03966
Hf16 -0.00053 0.00510 -0.00519
Hf17 0.00016 -0.00022 -0.00082
Hf18 -0.00100 0.00032 0.00265
Hf19 0.00004 -0.00007 -0.00020
Hf20 -0.00062 0.00037 -0.00119
Hf21 -0.00090 0.00041 0.00200
Hf22 -0.00012 -0.00022 0.00092
Hf23 0.00145 -0.00055 -0.00094
Hf24 -0.00076 -0.00007 0.00078

Mo8 moved by 0.01500 0.00000 0.00000
Ga1 0.00014 0.00094 0.00010
Ga2 -0.00065 -0.00090 -0.00053
Ga3 0.00045 0.00126 0.00049
Mo1 -0.00042 0.00009 -0.00066
Mo2 0.04261 -0.02316 0.00434
Mo3 0.04139 0.02548 -0.00136
Mo4 -0.00060 -0.00128 -0.00097
Mo5 0.00034 -0.00083 -0.00003
Mo6 0.00081 0.00040 -0.00013
Mo7 -0.00089 -0.00171 0.00124
Mo8 -0.17651 0.00060 0.00271
Mo9 0.00093 -0.00004 0.00075
Mo10 -0.00008 0.00068 -0.00146
Mo11 0.00057 0.00152 -0.00108
Mo12 0.00032 -0.00127 -0.00124
Hf1 0.00644 0.00070 0.00363
Hf2 0.00363 -0.00185 0.00573
Hf3 -0.00060 0.00174 -0.00383
Hf4 -0.00240 0.00056 0.00074
Hf5 -0.00210 0.00019 0.00239
Hf6 0.04032 0.00003 -0.00504
Hf7 -0.00021 -0.00124 -0.00226
Hf8 0.00271 -0.00011 -0.00176
Hf9 -0.00040 -0.00135 -0.00135
Hf10 -0.00092 0.00098 0.00222
Hf11 -0.00018 0.00085 0.00061
Hf12 -0.00010 0.00015 0.00167
Hf13 0.00129 -0.00100 -0.00086
Hf14 0.00060 -0.00028 -0.00344
Hf15 0.00056 0.00091 -0.00179
Hf16 0.00208 -0.00116 -0.00085
Hf17 -0.00048 -0.00016 -0.00139
Hf18 -0.00072 0.00039 0.00236
Hf19 0.00511 -0.00091 0.00033
Hf20 0.03163 -0.00026 -0.00173
Hf21 -0.00075 0.00057 0.00156
Hf22 -0.00054 0.00041 0.00113
Hf23 0.00736 -0.00152 -0.00118
Hf24 -0.00073 0.00058 0.00093

Mo8 moved by -0.01500 0.00000 0.00000
Ga1 0.00024 -0.00102 0.00019
Ga2 -0.00064 0.00085 -0.00104
Ga3 0.00041 0.00125 0.00038
Mo1 0.00082 0.00026 -0.00065
Mo2 -0.04275 0.02355 -0.00195
Mo3 -0.04158 -0.02564 0.00248
Mo4 -0.00059 -0.00139 -0.00104
Mo5 0.00013 -0.00042 0.00014
Mo6 0.00041 0.00005 -0.00037
Mo7 -0.00060 -0.00161 0.00112
Mo8 0.17683 -0.00050 0.00245
Mo9 0.00103 0.00050 0.00087
Mo10 0.00014 0.00001 -0.00182
Mo11 0.00110 0.00032 -0.00166
Mo12 -0.00057 -0.00038 -0.00024
Hf1 -0.00469 0.00057 0.00472
Hf2 -0.00297 -0.00081 0.00537
Hf3 -0.00003 0.00181 -0.00364
Hf4 -0.00173 0.00043 0.00072
Hf5 0.00031 -0.00009 0.00359
Hf6 -0.03972 0.00106 -0.00443
Hf7 -0.00063 -0.00117 -0.00229
Hf8 -0.00155 0.00017 -0.00237
Hf9 -0.00044 -0.00123 -0.00145
Hf10 -0.00105 0.00075 0.00230
Hf11 -0.00026 0.00080 0.00026
Hf12 -0.00001 0.00026 0.00159
Hf13 0.00093 -0.00107 -0.00084
Hf14 0.00084 -0.00019 -0.00347
Hf15 0.00042 0.00094 -0.00163
Hf16 0.00216 -0.00118 -0.00069
Hf17 -0.00014 -0.00025 -0.00053
Hf18 -0.00083 0.00100 0.00203
Hf19 -0.00488 0.00050 -0.00008
Hf20 -0.03315 0.00080 0.00072
Hf21 -0.00134 0.00082 0.00106
Hf22 -0.00012 0.00016 0.00149
Hf23 -0.00434 0.00050 -0.00118
Hf24 -0.00117 -0.00040 -0.00013

Mo8 moved by 0.00743 0.01303 0.00000
Ga1 -0.00051 0.00027 0.00027
Ga2 0.00014 -0.00099 -0.00057
Ga3 0.00048 0.00121 0.00043
Mo1 -0.00013 -0.00043 -0.00082
Mo2 -0.03328 0.06764 0.00364
Mo3 0.07388 0.09194 0.00072
Mo4 -0.00052 -0.00143 -0.00061
Mo5 -0.00012 -0.00072 0.00008
Mo6 0.00103 0.00040 -0.00011
Mo7 -0.00091 -0.00165 0.00108
Mo8 -0.08703 -0.20228 -0.01798
Mo9 0.00094 0.00022 0.00067
Mo10 -0.00003 0.00060 -0.00149
Mo11 0.00139 0.00041 -0.00136
Mo12 -0.00133 -0.00127 -0.00185
Hf1 0.00399 0.00632 0.01269
Hf2 0.00197 0.00760 -0.00415
Hf3 -0.00053 0.00232 -0.00430
Hf4 -0.00222 0.00102 0.00054
Hf5 -0.00167 0.00293 0.00272
Hf6 0.02013 -0.00039 -0.00309
Hf7 -0.00020 -0.00104 -0.00200
Hf8 0.00156 -0.00080 -0.00090
Hf9 -0.00053 -0.00130 -0.00105
Hf10 -0.00087 0.00085 0.00198
Hf11 -0.00019 0.00085 0.00053
Hf12 -0.00007 0.00008 0.00159
Hf13 0.00126 -0.00108 -0.00097
Hf14 0.00071 -0.00017 -0.00344
Hf15 0.00058 0.00084 -0.00171
Hf16 0.00208 -0.00110 -0.00075
Hf17 -0.00076 0.00026 -0.00122
Hf18 -0.00068 0.00051 0.00171
Hf19 0.00369 0.00430 -0.00400
Hf20 0.01527 0.00831 -0.00501
Hf21 -0.00102 0.00057 0.00238
Hf22 -0.00050 0.00049 0.00061
Hf23 0.00421 0.01518 0.02564
Hf24 -0.00019 -0.00045 0.00008

Mo8 moved by -0.00743 -0.01303 0.00000
Ga1 0.00090 -0.00037 0.00005
Ga2 -0.00142 0.00093 -0.00100
Ga3 0.00039 0.00130 0.00045
Mo1 0.00053 0.00078 -0.00048
Mo2 0.03377 -0.06687 -0.00128
Mo3 -0.07467 -0.09233 0.00041
Mo4 -0.00067 -0.00125 -0.00139
Mo5 0.00059 -0.00053 0.00005
Mo6 0.00019 0.00006 -0.00039
Mo7 -0.00058 -0.00166 0.00128
Mo8 0.08730 0.20223 0.02268
Mo9 0.00102 0.00024 0.00092
Mo10 0.00011 0.00009 -0.00177
Mo11 0.00029 0.00141 -0.00132
Mo12 0.00097 -0.00044 0.00028
Hf1 -0.00192 -0.00498 -0.00452
Hf2 -0.00157 -0.01032 0.01461
Hf3 -0.00011 0.00122 -0.00322
Hf4 -0.00192 -0.00005 0.00094
Hf5 -0.00011 -0.00277 0.00329
Hf6 -0.01951 0.00152 -0.00560
Hf7 -0.00062 -0.00139 -0.00262
Hf8 -0.00040 0.00090 -0.00321
Hf9 -0.00032 -0.00129 -0.00177
Hf10 -0.00111 0.00087 0.00256
Hf11 -0.00025 0.00080 0.00033
Hf12 -0.00003 0.00032 0.00165
Hf13 0.00096 -0.00098 -0.00073
Hf14 0.00074 -0.00030 -0.00348
Hf15 0.00041 0.00102 -0.00169
Hf16 0.00217 -0.00124 -0.00078
Hf17 0.00014 -0.00067 -0.00069
Hf18 -0.00087 0.00086 0.00269
Hf19 -0.00336 -0.00453 0.00444
Hf20 -0.01659 -0.00791 0.00338
Hf21 -0.00102 0.00085 0.00025
Hf22 -0.00018 0.00008 0.00201
Hf23 -0.00160 -0.01630 -0.02711
Hf24 -0.00162 0.00070 0.00078

Mo8 moved by 0.00070 0.00046 0.01498
Ga1 0.00011 0.00008 0.00050
Ga2 -0.00068 -0.00017 -0.00018
Ga3 0.00036 0.00125 0.00039
Mo1 0.00013 0.00006 -0.00081
Mo2 0.00175 0.00444 0.02189
Mo3 0.00202 0.00626 0.02033
Mo4 -0.00063 -0.00114 -0.00075
Mo5 0.00020 -0.00043 0.00010
Mo6 0.00063 0.00032 -0.00026
Mo7 -0.00081 -0.00169 0.00131
Mo8 -0.00799 -0.03115 -0.19707
Mo9 0.00089 0.00016 0.00043
Mo10 0.00013 0.00029 -0.00170
Mo11 -0.00024 0.00193 -0.00424
Mo12 0.00041 -0.00105 0.00328
Hf1 0.00101 0.00649 0.02969
Hf2 0.00091 -0.01049 0.02624
Hf3 -0.00035 0.00225 -0.00333
Hf4 -0.00208 0.00049 0.00201
Hf5 -0.00117 0.00049 0.00573
Hf6 0.00207 0.00025 0.02796
Hf7 -0.00024 -0.00155 -0.00110
Hf8 0.00056 -0.00030 -0.00512
Hf9 -0.00045 -0.00133 -0.00145
Hf10 -0.00083 0.00087 0.00214
Hf11 -0.00019 0.00085 0.00042
Hf12 0.00000 0.00033 0.00160
Hf13 0.00113 -0.00100 -0.00061
Hf14 0.00068 -0.00022 -0.00370
Hf15 0.00054 0.00082 -0.00156
Hf16 0.00215 -0.00117 -0.00079
Hf17 -0.00025 -0.00003 -0.00096
Hf18 -0.00071 0.00151 0.00269
Hf19 -0.00005 0.00269 0.01472
Hf20 0.00093 0.00411 0.01516
Hf21 -0.00128 0.00111 0.00130
Hf22 -0.00022 -0.00002 0.00132
Hf23 0.00289 0.01432 0.04310
Hf24 -0.00132 0.00034 0.00130

Mo8 moved by -0.00070 -0.00046 -0.01498
Ga1 0.00028 -0.00017 -0.00024
Ga2 -0.00062 0.00009 -0.00142
Ga3 0.00051 0.00126 0.00049
Mo1 0.00027 0.00028 -0.00048
Mo2 -0.00174 -0.00375 -0.01952
Mo3 -0.00225 -0.00607 -0.01916
Mo4 -0.00055 -0.00153 -0.00124
Mo5 0.00026 -0.00083 0.00002
Mo6 0.00059 0.00014 -0.00023
Mo7 -0.00069 -0.00162 0.00106
Mo8 0.00821 0.02977 0.20202
Mo9 0.00107 0.00029 0.00119
Mo10 -0.00007 0.00040 -0.00157
Mo11 0.00184 -0.00014 0.00147
Mo12 -0.00070 -0.00051 -0.00461
Hf1 0.00077 -0.00591 -0.02196
Hf2 -0.00025 0.00850 -0.01590
Hf3 -0.00030 0.00133 -0.00417
Hf4 -0.00206 0.00048 -0.00048
Hf5 -0.00066 -0.00037 -0.00023
Hf6 -0.00150 0.00082 -0.03574
Hf7 -0.00059 -0.00086 -0.00345
Hf8 0.00059 0.00035 0.00089
Hf9 -0.00040 -0.00125 -0.00138
Hf10 -0.00113 0.00086 0.00238
Hf11 -0.00024 0.00079 0.00043
Hf12 -0.00010 0.00007 0.00164
Hf13 0.00107 -0.00106 -0.00109
Hf14 0.00077 -0.00025 -0.00320
Hf15 0.00045 0.00104 -0.00185
Hf16 0.00209 -0.00117 -0.00074
Hf17 -0.00040 -0.00038 -0.00099
Hf18 -0.00083 -0.00013 0.00170
Hf19 0.00028 -0.00336 -0.01409
Hf20 -0.00225 -0.00357 -0.01707
Hf21 -0.00081 0.00034 0.00127
Hf22 -0.00044 0.00059 0.00132
Hf23 0.00003 -0.01443 -0.04462
Hf24 -0.00053 -0.00006 -0.00042

Mo9 moved by 0.01500 0.00000 0.00000
Ga1 0.00019 -0.00004 0.00013
Ga2 -0.00066 -0.00001 -0.00080
Ga3 0.00057 0.00091 0.00067
Mo1 0.00021 0.00034 -0.00081
Mo2 0.00003 0.00014 0.00135
Mo3 -0.00009 -0.00021 0.00059
Mo4 0.03979 -0.05615 -0.00205
Mo5 0.00041 -0.00080 -0.00016
Mo6 0.00055 0.00003 -0.00008
Mo7 -0.00011 -0.00162 0.00113
Mo8 0.00008 -0.00001 0.00242
Mo9 -0.20495 0.00760 -0.00288
Mo10 0.10743 0.01545 -0.00263
Mo11 0.00004 -0.00112 -0.00160
Mo12 0.00038 -0.00023 -0.00083
Hf1 0.00087 0.00065 0.00455
Hf2 0.00032 -0.00122 0.00556
Hf3 -0.00042 0.00176 -0.00369
Hf4 -0.00204 0.00047 0.00077
Hf5 -0.00092 -0.00004 0.00285
Hf6 0.00033 0.00060 -0.00416
Hf7 -0.00043 -0.00108 -0.00237
Hf8 0.00059 0.00005 -0.00208
Hf9 -0.00070 -0.00147 -0.00084
Hf10 -0.00139 0.00072 0.00240
Hf11 0.00858 0.00088 -0.00599
Hf12 0.01477 0.01732 0.00158
Hf13 0.00208 -0.00054 -0.00104
Hf14 0.00042 -0.00008 -0.00329
Hf15 0.00676 -0.00044 0.00732
Hf16 0.00282 -0.00192 -0.00026
Hf17 0.00577 0.00090 0.00465
Hf18 0.00511 0.00193 -0.00254
Hf19 0.00050 -0.00018 0.00018
Hf20 -0.00083 0.00034 -0.00144
Hf21 -0.00029 -0.00083 0.00138
Hf22 0.01256 0.01706 0.00212
Hf23 0.00140 -0.00061 -0.00090
Hf24 0.00026 0.00148 0.00077

Mo9 moved by -0.01500 0.00000 0.00000
Ga1 0.00021 -0.00005 0.00015
Ga2 -0.00065 -0.00005 -0.00080
Ga3 0.00031 0.00162 0.00019
Mo1 0.00020 0.00001 -0.00052
Mo2 0.00021 0.00022 0.00100
Mo3 -0.00046 -0.00002 0.00049
Mo4 -0.04097 0.05339 -0.00007
Mo5 0.00005 -0.00045 0.00029
Mo6 0.00068 0.00042 -0.00042
Mo7 -0.00141 -0.00171 0.00113
Mo8 0.00017 0.00003 0.00260
Mo9 0.20704 -0.00701 0.00440
Mo10 -0.10746 -0.01487 -0.00063
Mo11 0.00156 0.00304 -0.00102
Mo12 -0.00073 -0.00148 -0.00052
Hf1 0.00087 0.00071 0.00429
Hf2 0.00036 -0.00140 0.00581
Hf3 -0.00023 0.00182 -0.00382
Hf4 -0.00209 0.00051 0.00073
Hf5 -0.00089 0.00019 0.00306
Hf6 0.00028 0.00045 -0.00417
Hf7 -0.00039 -0.00136 -0.00222
Hf8 0.00056 0.00002 -0.00206
Hf9 -0.00014 -0.00109 -0.00194
Hf10 -0.00054 0.00099 0.00213
Hf11 -0.00889 0.00095 0.00762
Hf12 -0.01487 -0.01686 0.00211
Hf13 0.00008 -0.00156 -0.00066
Hf14 0.00102 -0.00040 -0.00363
Hf15 -0.00590 0.00206 -0.00992
Hf16 0.00140 -0.00036 -0.00142
Hf17 -0.00637 -0.00110 -0.00728
Hf18 -0.00674 -0.00067 0.00634
Hf19 -0.00030 -0.00006 -0.00029
Hf20 -0.00061 0.00017 -0.00100
Hf21 -0.00174 0.00215 0.00134
Hf22 -0.01323 -0.01645 0.00006
Hf23 0.00168 -0.00050 -0.00146
Hf24 -0.00204 -0.00129 0.00015

Mo9 moved by 0.00743 0.01303 0.00000
Ga1 0.00018 -0.00005 0.00010
Ga2 -0.00065 -0.00010 -0.00080
Ga3 0.00077 0.00103 0.00120
Mo1 0.00006 0.00009 -0.00084
Mo2 0.00008 0.00008 0.00122
Mo3 -0.00004 -0.00022 0.00069
Mo4 -0.00125 0.04570 -0.00197
Mo5 0.00036 -0.00064 -0.00016
Mo6 0.00061 0.00014 -0.00005
Mo7 -0.00212 -0.00243 -0.00052
Mo8 -0.00013 0.00012 0.00243
Mo9 -0.09471 -0.16760 0.00361
Mo10 0.04102 0.02311 -0.00218
Mo11 0.00032 -0.00051 -0.00119
Mo12 -0.00098 -0.00194 -0.00061
Hf1 0.00087 0.00063 0.00443
Hf2 0.00035 -0.00124 0.00558
Hf3 -0.00037 0.00174 -0.00390
Hf4 -0.00201 0.00049 0.00072
Hf5 -0.00098 0.00003 0.00292
Hf6 0.00042 0.00061 -0.00418
Hf7 -0.00047 -0.00106 -0.00234
Hf8 0.00065 0.00004 -0.00192
Hf9 -0.00053 -0.00162 -0.00042
Hf10 -0.00120 0.00115 0.00225
Hf11 0.00357 0.00726 -0.00160
Hf12 0.02071 0.03702 0.00306
Hf13 0.00161 -0.00012 -0.00011
Hf14 0.00051 -0.00023 -0.00324
Hf15 0.00403 0.00748 -0.00207
Hf16 0.00242 -0.00226 -0.00068
Hf17 0.00322 0.00682 -0.00167
Hf18 0.00379 0.00694 0.00205
Hf19 0.00009 0.00022 -0.00011
Hf20 -0.00073 0.00022 -0.00124
Hf21 -0.00212 -0.00079 0.00131
Hf22 0.02032 0.03723 0.00119
Hf23 0.00163 -0.00052 -0.00120
Hf24 0.00069 0.00318 0.00027

Mo9 moved by -0.00743 -0.01303 0.00000
Ga1 0.00021 -0.00003 0.00018
Ga2 -0.00066 0.00004 -0.00079
Ga3 0.00013 0.00145 -0.00035
Mo1 0.00035 0.00027 -0.00049
Mo2 0.00012 0.00027 0.00112
Mo3 -0.00050 -0.00001 0.00039
Mo4 0.00003 -0.04825 -0.00006
Mo5 0.00010 -0.00063 0.00029
Mo6 0.00060 0.00032 -0.00045
Mo7 0.00056 -0.00073 0.00271
Mo8 0.00039 -0.00011 0.00261
Mo9 0.09674 0.16806 -0.00192
Mo10 -0.04101 -0.02248 -0.00110
Mo11 0.00129 0.00240 -0.00144
Mo12 0.00068 0.00026 -0.00071
Hf1 0.00087 0.00074 0.00443
Hf2 0.00034 -0.00139 0.00579
Hf3 -0.00028 0.00184 -0.00361
Hf4 -0.00212 0.00049 0.00079
Hf5 -0.00083 0.00012 0.00299
Hf6 0.00020 0.00045 -0.00415
Hf7 -0.00035 -0.00137 -0.00226
Hf8 0.00051 0.00003 -0.00223
Hf9 -0.00031 -0.00096 -0.00234
Hf10 -0.00075 0.00057 0.00234
Hf11 -0.00412 -0.00549 0.00296
Hf12 -0.02086 -0.03660 0.00144
Hf13 0.00058 -0.00195 -0.00160
Hf14 0.00094 -0.00026 -0.00369
Hf15 -0.00285 -0.00581 -0.00092
Hf16 0.00180 -0.00013 -0.00110
Hf17 -0.00405 -0.00715 -0.00063
Hf18 -0.00515 -0.00564 0.00209
Hf19 0.00008 -0.00044 -0.00004
Hf20 -0.00072 0.00029 -0.00121
Hf21 0.00006 0.00217 0.00140
Hf22 -0.02092 -0.03673 0.00016
Hf23 0.00142 -0.00060 -0.00121
Hf24 -0.00251 -0.00298 0.00061

Mo9 moved by 0.00070 0.00046 0.01498
Ga1 0.00021 0.00001 0.00007
Ga2 -0.00058 -0.00008 -0.00068
Ga3 0.00013 0.00147 0.00159
Mo1 0.00006 0.00007 -0.00077
Mo2 0.00031 0.00006 0.00171
Mo3 -0.00038 0.00007 0.00018
Mo4 0.00060 -0.00235 0.02121
Mo5 0.00023 -0.00077 0.00023
Mo6 0.00062 0.00049 -0.00042
Mo7 0.00126 -0.00143 0.00312
Mo8 0.00004 -0.00010 0.00214
Mo9 -0.01205 -0.00007 -0.18485
Mo10 0.00707 0.00077 0.01999
Mo11 0.00071 0.00095 0.00099
Mo12 -0.00041 -0.00110 0.00146
Hf1 0.00082 0.00068 0.00458
Hf2 0.00016 -0.00119 0.00550
Hf3 -0.00027 0.00180 -0.00380
Hf4 -0.00200 0.00046 0.00063
Hf5 -0.00083 -0.00003 0.00302
Hf6 0.00016 0.00061 -0.00440
Hf7 -0.00060 -0.00129 -0.00213
Hf8 0.00078 0.00003 -0.00195
Hf9 -0.00108 -0.00149 -0.00121
Hf10 -0.00192 0.00021 0.00174
Hf11 -0.00144 -0.00164 0.02085
Hf12 0.00108 0.00369 0.02728
Hf13 0.00199 -0.00002 -0.00179
Hf14 0.00060 -0.00021 -0.00326
Hf15 0.00164 -0.00057 0.02536
Hf16 0.00253 -0.00162 0.00248
Hf17 -0.00229 0.00117 0.01394
Hf18 0.00177 -0.00073 0.01473
Hf19 0.00062 -0.00028 -0.00089
Hf20 -0.00078 0.00024 -0.00141
Hf21 -0.00085 0.00082 0.00884
Hf22 0.00123 0.00167 0.03023
Hf23 0.00148 -0.00056 -0.00190
Hf24 -0.00062 0.00025 -0.00237

Mo9 moved by -0.00070 -0.00046 -0.01498
Ga1 0.00019 -0.00009 0.00021
Ga2 -0.00073 0.00001 -0.00091
Ga3 0.00072 0.00102 -0.00072
Mo1 0.00033 0.00028 -0.00056
Mo2 -0.00010 0.00028 0.00063
Mo3 -0.00017 -0.00028 0.00091
Mo4 -0.00182 -0.00036 -0.02313
Mo5 0.00023 -0.00048 -0.00009
Mo6 0.00060 -0.00003 -0.00005
Mo7 -0.00272 -0.00185 -0.00073
Mo8 0.00019 0.00011 0.00289
Mo9 0.01396 0.00067 0.18594
Mo10 -0.00694 -0.00014 -0.02316
Mo11 0.00089 0.00097 -0.00359
Mo12 0.00007 -0.00062 -0.00274
Hf1 0.00094 0.00068 0.00428
Hf2 0.00052 -0.00144 0.00587
Hf3 -0.00038 0.00179 -0.00371
Hf4 -0.00213 0.00052 0.00087
Hf5 -0.00098 0.00018 0.00289
Hf6 0.00046 0.00044 -0.00394
Hf7 -0.00023 -0.00115 -0.00246
Hf8 0.00038 0.00003 -0.00220
Hf9 0.00025 -0.00109 -0.00160
Hf10 -0.00004 0.00150 0.00281
Hf11 0.00055 0.00346 -0.01902
Hf12 -0.00122 -0.00328 -0.02405
Hf13 0.00019 -0.00206 0.00001
Hf14 0.00085 -0.00027 -0.00367
Hf15 -0.00013 0.00216 -0.02781
Hf16 0.00176 -0.00066 -0.00384
Hf17 0.00132 -0.00134 -0.01686
Hf18 -0.00310 0.00197 -0.01121
Hf19 -0.00038 0.00003 0.00081
Hf20 -0.00066 0.00027 -0.00104
Hf21 -0.00116 0.00057 -0.00650
Hf22 -0.00191 -0.00117 -0.02723
Hf23 0.00157 -0.00056 -0.00051
Hf24 -0.00119 -0.00006 0.00319

Mo10 moved by 0.01500 0.00000 0.00000
Ga1 0.00019 -0.00004 0.00011
Ga2 -0.00066 -0.00009 -0.00078
Ga3 -0.00057 0.00169 0.00014
Mo1 0.00017 -0.00003 -0.00064
Mo2 0.00049 0.00026 0.00123
Mo3 -0.00048 -0.00005 0.00028
Mo4 0.04119 0.05257 -0.00023
Mo5 0.00026 -0.00049 0.00005
Mo6 0.00060 0.00049 -0.00044
Mo7 -0.00259 -0.00234 0.00134
Mo8 0.00001 -0.00001 0.00261
Mo9 0.10849 -0.01371 0.00331
Mo10 -0.20956 -0.01040 0.00196
Mo11 -0.00034 0.00313 -0.00100
Mo12 0.00176 -0.00203 -0.00045
Hf1 0.00095 0.00071 0.00440
Hf2 0.00035 -0.00132 0.00575
Hf3 -0.00020 0.00191 -0.00378
Hf4 -0.00210 0.00045 0.00073
Hf5 -0.00090 0.00018 0.00300
Hf6 0.00023 0.00042 -0.00420
Hf7 -0.00042 -0.00139 -0.00217
Hf8 0.00057 0.00006 -0.00204
Hf9 0.00026 -0.00084 -0.00142
Hf10 -0.00070 0.00088 0.00232
Hf11 0.00800 0.00245 0.00612
Hf12 0.01640 -0.01616 -0.00019
Hf13 0.00072 -0.00218 -0.00121
Hf14 0.00083 -0.00040 -0.00345
Hf15 0.01068 0.00285 -0.00993
Hf16 0.00407 -0.00040 -0.00053
Hf17 0.00456 -0.00075 -0.00737
Hf18 0.00517 -0.00057 0.00713
Hf19 0.00015 -0.00007 -0.00038
Hf20 -0.00081 0.00030 -0.00086
Hf21 0.00124 0.00360 0.00058
Hf22 0.01193 -0.01652 0.00172
Hf23 0.00131 -0.00022 -0.00170
Hf24 -0.00125 -0.00193 0.00000

Mo10 moved by -0.01500 0.00000 0.00000
Ga1 0.00020 -0.00004 0.00016
Ga2 -0.00065 0.00002 -0.00081
Ga3 0.00145 0.00083 0.00071
Mo1 0.00023 0.00037 -0.00067
Mo2 -0.00026 0.00008 0.00113
Mo3 -0.00005 -0.00017 0.00080
Mo4 -0.04250 -0.05536 -0.00191
Mo5 0.00020 -0.00076 0.00009
Mo6 0.00062 -0.00004 -0.00005
Mo7 0.00106 -0.00103 0.00090
Mo8 0.00023 0.00003 0.00240
Mo9 -0.10639 0.01434 -0.00157
Mo10 0.20956 0.01103 -0.00559
Mo11 0.00199 -0.00121 -0.00166
Mo12 -0.00211 0.00032 -0.00090
Hf1 0.00080 0.00065 0.00445
Hf2 0.00033 -0.00130 0.00561
Hf3 -0.00045 0.00168 -0.00372
Hf4 -0.00204 0.00053 0.00077
Hf5 -0.00092 -0.00004 0.00291
Hf6 0.00038 0.00063 -0.00413
Hf7 -0.00040 -0.00105 -0.00243
Hf8 0.00058 0.00001 -0.00211
Hf9 -0.00108 -0.00170 -0.00138
Hf10 -0.00123 0.00084 0.00222
Hf11 -0.00859 -0.00061 -0.00442
Hf12 -0.01642 0.01668 0.00390
Hf13 0.00146 0.00010 -0.00047
Hf14 0.00062 -0.00009 -0.00348
Hf15 -0.00965 -0.00129 0.00746
Hf16 0.00021 -0.00194 -0.00119
Hf17 -0.00534 0.00050 0.00482
Hf18 -0.00662 0.00187 -0.00336
Hf19 0.00005 -0.00018 0.00027
Hf20 -0.00063 0.00022 -0.00158
Hf21 -0.00328 -0.00227 0.00217
Hf22 -0.01258 0.01712 0.00046
Hf23 0.00176 -0.00091 -0.00067
Hf24 -0.00053 0.00213 0.00087

Mo10 moved by 0.00743 0.01303 0.00000
Ga1 0.00021 0.00001 0.00013
Ga2 -0.00065 -0.00009 -0.00079
Ga3 -0.00041 0.00175 0.00037
Mo1 0.00024 0.00003 -0.00055
Mo2 0.00019 0.00023 0.00131
Mo3 -0.00036 -0.00021 0.00033
Mo4 0.03962 0.10174 -0.00133
Mo5 0.00013 -0.00058 0.00013
Mo6 0.00051 0.00034 -0.00050
Mo7 -0.00321 -0.00271 0.00034
Mo8 0.00036 0.00008 0.00250
Mo9 0.06742 0.00856 0.00129
Mo10 -0.11309 -0.17810 0.00095
Mo11 -0.00001 0.00254 -0.00125
Mo12 -0.00137 0.00118 -0.00029
Hf1 0.00092 0.00072 0.00442
Hf2 0.00029 -0.00137 0.00569
Hf3 -0.00031 0.00169 -0.00384
Hf4 -0.00203 0.00062 0.00069
Hf5 -0.00087 0.00009 0.00305
Hf6 0.00021 0.00055 -0.00419
Hf7 -0.00043 -0.00133 -0.00213
Hf8 0.00061 -0.00001 -0.00202
Hf9 0.00014 -0.00091 -0.00147
Hf10 -0.00111 0.00112 0.00238
Hf11 0.00499 0.00847 0.00633
Hf12 -0.00510 0.02178 0.00417
Hf13 0.00111 -0.00206 -0.00057
Hf14 0.00106 -0.00034 -0.00342
Hf15 0.00691 0.00885 -0.01049
Hf16 0.00445 -0.00038 -0.00092
Hf17 0.00232 0.00548 -0.00707
Hf18 0.00176 0.00592 0.00703
Hf19 0.00019 -0.00031 -0.00035
Hf20 -0.00075 0.00002 -0.00089
Hf21 0.00200 0.00039 0.00160
Hf22 -0.00750 0.01851 0.00097
Hf23 0.00140 -0.00046 -0.00176
Hf24 0.00016 -0.00183 0.00016

Mo10 moved by -0.00743 -0.01303 0.00000
Ga1 0.00018 -0.00010 0.00015
Ga2 -0.00066 0.00002 -0.00080
Ga3 0.00131 0.00076 0.00051
Mo1 0.00016 0.00032 -0.00076
Mo2 0.00003 0.00011 0.00102
Mo3 -0.00017 -0.00002 0.00074
Mo4 -0.04105 -0.10462 -0.00056
Mo5 0.00032 -0.00067 0.00002
Mo6 0.00071 0.00010 0.00002
Mo7 0.00166 -0.00058 0.00189
Mo8 -0.00011 -0.00007 0.00252
Mo9 -0.06531 -0.00811 0.00022
Mo10 0.11329 0.17896 -0.00459
Mo11 0.00165 -0.00063 -0.00139
Mo12 0.00106 -0.00288 -0.00106
Hf1 0.00083 0.00065 0.00443
Hf2 0.00040 -0.00125 0.00568
Hf3 -0.00033 0.00189 -0.00367
Hf4 -0.00210 0.00036 0.00080
Hf5 -0.00094 0.00006 0.00285
Hf6 0.00040 0.00050 -0.00414
Hf7 -0.00040 -0.00111 -0.00247
Hf8 0.00055 0.00008 -0.00212
Hf9 -0.00093 -0.00164 -0.00133
Hf10 -0.00082 0.00062 0.00216
Hf11 -0.00527 -0.00689 -0.00471
Hf12 0.00494 -0.02137 -0.00044
Hf13 0.00102 -0.00002 -0.00107
Hf14 0.00038 -0.00016 -0.00350
Hf15 -0.00609 -0.00688 0.00807
Hf16 -0.00014 -0.00200 -0.00080
Hf17 -0.00289 -0.00601 0.00455
Hf18 -0.00341 -0.00439 -0.00338
Hf19 -0.00001 0.00007 0.00024
Hf20 -0.00070 0.00047 -0.00155
Hf21 -0.00406 0.00097 0.00111
Hf22 0.00678 -0.01789 0.00124
Hf23 0.00166 -0.00066 -0.00060
Hf24 -0.00194 0.00202 0.00074

Mo10 moved by 0.00070 0.00046 0.01498
Ga1 0.00024 -0.00001 0.00020
Ga2 -0.00066 -0.00012 -0.00090
Ga3 -0.00006 0.00137 0.00126
Mo1 0.00005 -0.00002 -0.00093
Mo2 0.00051 0.00039 0.00105
Mo3 -0.00061 -0.00032 0.00074
Mo4 0.00265 0.00345 0.02181
Mo5 0.00035 -0.00060 0.00002
Mo6 0.00053 0.00036 0.00020
Mo7 0.00056 -0.00073 0.00637
Mo8 0.00030 0.00006 0.00244
Mo9 0.00546 0.00007 0.02255
Mo10 -0.00622 -0.00515 -0.18303
Mo11 0.00114 0.00124 -0.00053
Mo12 -0.00083 -0.00055 -0.00340
Hf1 0.00083 0.00072 0.00453
Hf2 0.00041 -0.00139 0.00553
Hf3 -0.00025 0.00188 -0.00382
Hf4 -0.00211 0.00062 0.00090
Hf5 -0.00103 0.00004 0.00327
Hf6 0.00041 0.00058 -0.00436
Hf7 -0.00045 -0.00143 -0.00227
Hf8 0.00051 0.00007 -0.00207
Hf9 -0.00069 -0.00096 -0.00255
Hf10 -0.00035 0.00125 0.00278
Hf11 -0.00021 0.00124 0.01810
Hf12 -0.00086 -0.00078 0.02532
Hf13 -0.00035 -0.00118 -0.00086
Hf14 0.00091 -0.00015 -0.00338
Hf15 -0.00136 0.00229 0.01789
Hf16 0.00281 -0.00397 0.00371
Hf17 -0.00084 -0.00177 0.01531
Hf18 -0.00005 0.00272 0.01760
Hf19 -0.00005 0.00006 -0.00001
Hf20 -0.00100 0.00014 -0.00137
Hf21 -0.00082 0.00047 0.00644
Hf22 -0.00009 0.00075 0.03185
Hf23 0.00174 -0.00079 -0.00185
Hf24 -0.00051 0.00015 0.00146

Mo10 moved by -0.00070 -0.00046 -0.01498
Ga1 0.00016 -0.00007 0.00008
Ga2 -0.00065 0.00005 -0.00069
Ga3 0.00087 0.00113 -0.00039
Mo1 0.00035 0.00036 -0.00040
Mo2 -0.00028 -0.00004 0.00129
Mo3 0.00007 0.00010 0.00034
Mo4 -0.00379 -0.00625 -0.02386
Mo5 0.00011 -0.00066 0.00011
Mo6 0.00069 0.00010 -0.00067
Mo7 -0.00202 -0.00259 -0.00392
Mo8 -0.00007 -0.00006 0.00258
Mo9 -0.00345 0.00041 -0.02088
Mo10 0.00641 0.00582 0.17976
Mo11 0.00050 0.00064 -0.00207
Mo12 0.00055 -0.00118 0.00211
Hf1 0.00092 0.00065 0.00433
Hf2 0.00027 -0.00124 0.00584
Hf3 -0.00039 0.00170 -0.00370
Hf4 -0.00202 0.00037 0.00061
Hf5 -0.00078 0.00010 0.00264
Hf6 0.00020 0.00047 -0.00398
Hf7 -0.00038 -0.00100 -0.00233
Hf8 0.00065 0.00000 -0.00208
Hf9 -0.00014 -0.00161 -0.00021
Hf10 -0.00161 0.00050 0.00178
Hf11 0.00001 0.00069 -0.01625
Hf12 0.00069 0.00110 -0.02224
Hf13 0.00255 -0.00090 -0.00083
Hf14 0.00054 -0.00035 -0.00356
Hf15 0.00176 -0.00048 -0.02050
Hf16 0.00152 0.00158 -0.00523
Hf17 0.00065 0.00168 -0.01815
Hf18 -0.00196 -0.00159 -0.01421
Hf19 0.00025 -0.00032 -0.00008
Hf20 -0.00044 0.00037 -0.00109
Hf21 -0.00127 0.00094 -0.00412
Hf22 -0.00052 -0.00015 -0.02891
Hf23 0.00133 -0.00030 -0.00059
Hf24 -0.00130 0.00004 -0.00055

Mo11 moved by 0.01500 0.00000 0.00000
Ga1 0.00014 -0.00005 0.00007
Ga2 -0.00075 -0.00013 -0.00078
Ga3 0.00051 0.00116 0.00048
Mo1 0.00027 0.00025 -0.00070
Mo2 0.00067 0.00006 0.00016
Mo3 0.00043 -0.00036 0.00075
Mo4 0.00339 -0.00108 -0.00156
Mo5 0.00023 -0.00059 0.00016
Mo6 0.00060 0.00019 -0.00016
Mo7 -0.00085 -0.00111 0.00091
Mo8 -0.00012 0.00085 0.00146
Mo9 0.00025 0.00010 0.00074
Mo10 -0.00115 0.00004 -0.00124
Mo11 -0.13001 0.05170 0.00384
Mo12 0.03477 -0.00082 -0.00606
Hf1 0.00127 0.00085 0.00399
Hf2 0.00060 -0.00167 0.00576
Hf3 -0.00020 0.00174 -0.00387
Hf4 -0.00217 0.00055 0.00068
Hf5 -0.00130 0.00013 0.00330
Hf6 0.00011 0.00032 -0.00420
Hf7 -0.00043 -0.00121 -0.00230
Hf8 0.00037 0.00005 -0.00212
Hf9 -0.00047 -0.00125 -0.00142
Hf10 -0.00091 0.00077 0.00223
Hf11 -0.00007 0.00079 0.00088
Hf12 -0.00008 0.00052 0.00199
Hf13 0.00106 -0.00113 -0.00060
Hf14 0.00070 -0.00025 -0.00355
Hf15 0.00029 0.00064 -0.00183
Hf16 0.00238 -0.00127 -0.00077
Hf17 0.00448 0.00026 -0.00065
Hf18 0.00420 0.00430 0.00619
Hf19 0.01337 -0.00334 -0.00526
Hf20 0.00332 0.00150 -0.00349
Hf21 0.02510 -0.00520 0.00363
Hf22 -0.00167 -0.00026 -0.00043
Hf23 0.00389 0.00007 0.00009
Hf24 0.03776 -0.04712 0.00366

Mo11 moved by -0.01500 0.00000 0.00000
Ga1 0.00025 -0.00001 0.00020
Ga2 -0.00055 0.00007 -0.00080
Ga3 0.00037 0.00136 0.00040
Mo1 0.00013 0.00009 -0.00063
Mo2 -0.00034 0.00027 0.00229
Mo3 -0.00100 0.00006 0.00043
Mo4 -0.00457 -0.00162 -0.00041
Mo5 0.00022 -0.00066 -0.00003
Mo6 0.00063 0.00027 -0.00032
Mo7 -0.00064 -0.00217 0.00142
Mo8 0.00041 -0.00073 0.00356
Mo9 0.00177 0.00036 0.00084
Mo10 0.00119 0.00061 -0.00201
Mo11 0.13225 -0.05014 -0.00714
Mo12 -0.03578 -0.00117 0.00455
Hf1 0.00040 0.00052 0.00488
Hf2 0.00007 -0.00092 0.00558
Hf3 -0.00045 0.00184 -0.00363
Hf4 -0.00196 0.00044 0.00079
Hf5 -0.00050 0.00001 0.00252
Hf6 0.00047 0.00068 -0.00412
Hf7 -0.00041 -0.00125 -0.00230
Hf8 0.00077 0.00001 -0.00199
Hf9 -0.00037 -0.00132 -0.00138
Hf10 -0.00106 0.00095 0.00230
Hf11 -0.00038 0.00088 0.00005
Hf12 -0.00004 -0.00013 0.00120
Hf13 0.00114 -0.00094 -0.00109
Hf14 0.00074 -0.00023 -0.00336
Hf15 0.00072 0.00119 -0.00153
Hf16 0.00184 -0.00108 -0.00078
Hf17 -0.00532 -0.00061 -0.00119
Hf18 -0.00571 -0.00286 -0.00131
Hf19 -0.01313 0.00318 0.00388
Hf20 -0.00476 -0.00071 0.00063
Hf21 -0.02738 0.00663 0.00068
Hf22 0.00100 0.00088 0.00302
Hf23 -0.00080 -0.00120 -0.00250
Hf24 -0.03925 0.04744 -0.00274

Mo11 moved by 0.00743 0.01303 0.00000
Ga1 0.00017 -0.00004 -0.00009
Ga2 -0.00084 -0.00018 -0.00088
Ga3 0.00047 0.00116 0.00025
Mo1 0.00021 0.00029 -0.00083
Mo2 0.00103 -0.00044 0.00054
Mo3 -0.00105 -0.00040 0.00036
Mo4 0.00076 -0.00072 -0.00094
Mo5 0.00027 -0.00056 0.00020
Mo6 0.00066 0.00018 0.00004
Mo7 -0.00085 -0.00134 0.00095
Mo8 0.00052 -0.00030 0.00301
Mo9 -0.00120 -0.00027 0.00085
Mo10 0.00135 0.00072 -0.00131
Mo11 -0.02040 -0.15027 -0.02621
Mo12 0.05405 0.05065 0.00151
Hf1 0.00109 0.00085 0.00344
Hf2 0.00082 -0.00105 0.00511
Hf3 -0.00035 0.00193 -0.00384
Hf4 -0.00216 0.00038 0.00071
Hf5 -0.00104 0.00008 0.00281
Hf6 0.00014 0.00042 -0.00315
Hf7 -0.00044 -0.00133 -0.00235
Hf8 0.00045 -0.00008 -0.00203
Hf9 -0.00039 -0.00135 -0.00141
Hf10 -0.00098 0.00079 0.00249
Hf11 -0.00032 0.00051 -0.00057
Hf12 -0.00027 0.00043 0.00174
Hf13 0.00111 -0.00124 -0.00074
Hf14 0.00073 -0.00014 -0.00358
Hf15 0.00068 0.00092 -0.00043
Hf16 0.00225 -0.00128 -0.00070
Hf17 -0.00095 0.00317 -0.00087
Hf18 -0.00135 0.00446 0.00750
Hf19 0.00664 0.00906 -0.00568
Hf20 0.00059 0.00365 -0.00072
Hf21 0.01363 0.00046 0.00349
Hf22 -0.00048 0.00116 -0.00126
Hf23 0.00606 0.01448 0.02320
Hf24 -0.06059 0.06524 -0.00059

Mo11 moved by -0.00743 -0.01303 0.00000
Ga1 0.00024 -0.00001 0.00040
Ga2 -0.00048 0.00011 -0.00067
Ga3 0.00040 0.00136 0.00063
Mo1 0.00018 0.00005 -0.00050
Mo2 -0.00079 0.00071 0.00171
Mo3 0.00050 0.00008 0.00073
Mo4 -0.00201 -0.00193 -0.00107
Mo5 0.00019 -0.00069 -0.00006
Mo6 0.00058 0.00029 -0.00051
Mo7 -0.00067 -0.00196 0.00139
Mo8 -0.00027 0.00051 0.00224
Mo9 0.00317 0.00070 0.00072
Mo10 -0.00127 -0.00001 -0.00201
Mo11 0.02128 0.15113 0.02415
Mo12 -0.05345 -0.05160 -0.00252
Hf1 0.00061 0.00054 0.00538
Hf2 -0.00014 -0.00158 0.00627
Hf3 -0.00029 0.00164 -0.00368
Hf4 -0.00197 0.00060 0.00081
Hf5 -0.00079 0.00007 0.00301
Hf6 0.00044 0.00061 -0.00520
Hf7 -0.00039 -0.00110 -0.00221
Hf8 0.00069 0.00012 -0.00214
Hf9 -0.00046 -0.00124 -0.00140
Hf10 -0.00099 0.00093 0.00203
Hf11 -0.00014 0.00114 0.00144
Hf12 0.00018 -0.00004 0.00150
Hf13 0.00110 -0.00083 -0.00093
Hf14 0.00072 -0.00033 -0.00333
Hf15 0.00036 0.00093 -0.00295
Hf16 0.00198 -0.00105 -0.00083
Hf17 0.00035 -0.00345 -0.00060
Hf18 -0.00053 -0.00313 -0.00244
Hf19 -0.00653 -0.00918 0.00495
Hf20 -0.00225 -0.00305 -0.00212
Hf21 -0.01563 0.00122 -0.00039
Hf22 -0.00019 -0.00063 0.00389
Hf23 -0.00234 -0.01552 -0.02673
Hf24 0.05861 -0.06540 0.00101

Mo11 moved by 0.00070 0.00046 0.01498
Ga1 0.00014 -0.00004 0.00015
Ga2 -0.00066 -0.00004 -0.00072
Ga3 0.00038 0.00116 0.00086
Mo1 0.00020 0.00023 -0.00032
Mo2 -0.00079 -0.00034 0.00259
Mo3 0.00025 0.00062 0.00418
Mo4 -0.00036 -0.00177 -0.00389
Mo5 0.00029 -0.00072 -0.00001
Mo6 0.00058 0.00029 -0.00033
Mo7 -0.00004 -0.00158 0.00205
Mo8 0.00042 -0.00008 -0.00024
Mo9 0.00058 0.00050 0.00303
Mo10 0.00037 0.00026 -0.00089
Mo11 0.00165 -0.03385 -0.11479
Mo12 -0.00409 0.00369 0.02279
Hf1 0.00053 0.00209 0.00506
Hf2 0.00015 -0.00065 0.00550
Hf3 -0.00024 0.00171 -0.00383
Hf4 -0.00209 0.00042 0.00094
Hf5 -0.00094 -0.00046 0.00232
Hf6 0.00017 0.00120 -0.00358
Hf7 -0.00030 -0.00106 -0.00247
Hf8 0.00059 -0.00025 -0.00251
Hf9 -0.00038 -0.00161 -0.00155
Hf10 -0.00131 0.00095 0.00171
Hf11 -0.00046 0.00022 -0.00093
Hf12 0.00002 -0.00053 0.00151
Hf13 0.00075 -0.00064 -0.00091
Hf14 0.00080 -0.00036 -0.00348
Hf15 0.00000 0.00187 -0.00222
Hf16 0.00218 -0.00106 -0.00081
Hf17 0.00172 0.00214 0.00697
Hf18 0.00139 0.00050 0.01394
Hf19 -0.00226 0.00403 0.00668
Hf20 0.00083 0.00453 0.00200
Hf21 -0.00155 -0.00117 0.02608
Hf22 -0.00066 0.00030 0.00925
Hf23 0.00349 0.01242 0.03831
Hf24 -0.00136 0.00707 -0.01244

Mo11 moved by -0.00070 -0.00046 -0.01498
Ga1 0.00026 -0.00003 0.00015
Ga2 -0.00065 -0.00002 -0.00086
Ga3 0.00049 0.00135 0.00002
Mo1 0.00020 0.00011 -0.00100
Mo2 0.00105 0.00049 -0.00030
Mo3 -0.00084 -0.00097 -0.00308
Mo4 -0.00080 -0.00094 0.00193
Mo5 0.00017 -0.00052 0.00013
Mo6 0.00064 0.00017 -0.00016
Mo7 -0.00147 -0.00172 0.00029
Mo8 -0.00016 0.00028 0.00552
Mo9 0.00135 -0.00006 -0.00157
Mo10 -0.00032 0.00046 -0.00245
Mo11 -0.00017 0.03779 0.11229
Mo12 0.00351 -0.00603 -0.02412
Hf1 0.00120 -0.00076 0.00385
Hf2 0.00056 -0.00196 0.00584
Hf3 -0.00040 0.00188 -0.00368
Hf4 -0.00205 0.00057 0.00057
Hf5 -0.00084 0.00057 0.00345
Hf6 0.00041 -0.00015 -0.00469
Hf7 -0.00054 -0.00138 -0.00211
Hf8 0.00057 0.00031 -0.00164
Hf9 -0.00047 -0.00096 -0.00126
Hf10 -0.00065 0.00077 0.00281
Hf11 0.00003 0.00139 0.00184
Hf12 -0.00012 0.00092 0.00169
Hf13 0.00145 -0.00144 -0.00078
Hf14 0.00065 -0.00012 -0.00343
Hf15 0.00100 0.00005 -0.00115
Hf16 0.00206 -0.00126 -0.00073
Hf17 -0.00238 -0.00283 -0.00816
Hf18 -0.00292 0.00118 -0.00862
Hf19 0.00258 -0.00423 -0.00720
Hf20 -0.00235 -0.00377 -0.00502
Hf21 -0.00047 0.00226 -0.02430
Hf22 0.00012 0.00032 -0.00618
Hf23 -0.00070 -0.01404 -0.04125
Hf24 -0.00001 -0.00763 0.01337

Mo12 moved by 0.01500 0.00000 0.00000
Ga1 0.00023 0.00014 0.00031
Ga2 -0.00060 -0.00007 -0.00086
Ga3 0.00032 0.00128 0.00046
Mo1 0.00018 0.00015 -0.00064
Mo2 -0.00080 0.00058 0.00042
Mo3 -0.00117 -0.00032 -0.00077
Mo4 -0.00123 0.00059 -0.00083
Mo5 0.00022 -0.00068 -0.00001
Mo6 0.00063 0.00024 -0.00036
Mo7 -0.00058 -0.00159 0.00152
Mo8 0.00059 -0.00156 0.00310
Mo9 0.00154 -0.00105 0.00054
Mo10 0.00197 -0.00218 -0.00236
Mo11 0.03644 0.04252 -0.00798
Mo12 -0.23442 -0.00757 0.02914
Hf1 0.00087 0.00023 0.00473
Hf2 0.00123 -0.00081 0.00610
Hf3 -0.00032 0.00160 -0.00368
Hf4 -0.00200 0.00052 0.00083
Hf5 -0.00093 0.00041 0.00349
Hf6 -0.00013 0.00074 -0.00497
Hf7 -0.00052 -0.00115 -0.00214
Hf8 0.00047 -0.00007 -0.00211
Hf9 -0.00055 -0.00136 -0.00138
Hf10 -0.00104 0.00095 0.00240
Hf11 -0.00110 0.00069 0.00197
Hf12 0.00006 -0.00012 0.00207
Hf13 0.00145 -0.00110 -0.00102
Hf14 0.00073 -0.00022 -0.00332
Hf15 0.00071 0.00103 -0.00342
Hf16 0.00196 -0.00094 -0.00107
Hf17 0.00439 -0.00263 0.00118
Hf18 0.00146 -0.00461 0.00082
Hf19 0.01413 0.00073 0.00000
Hf20 0.00243 -0.00092 -0.00457
Hf21 0.00911 -0.00659 0.00179
Hf22 0.00032 0.00262 0.00197
Hf23 0.01286 0.00819 -0.02540
Hf24 0.15110 -0.02766 0.00408

Mo12 moved by -0.01500 0.00000 0.00000
Ga1 0.00017 -0.00022 -0.00002
Ga2 -0.00072 0.00001 -0.00069
Ga3 0.00055 0.00124 0.00042
Mo1 0.00022 0.00020 -0.00068
Mo2 0.00113 -0.00017 0.00201
Mo3 0.00053 0.00003 0.00190
Mo4 0.00001 -0.00327 -0.00115
Mo5 0.00024 -0.00057 0.00015
Mo6 0.00059 0.00022 -0.00012
Mo7 -0.00093 -0.00173 0.00080
Mo8 -0.00029 0.00159 0.00193
Mo9 0.00043 0.00149 0.00100
Mo10 -0.00190 0.00282 -0.00097
Mo11 -0.03415 -0.04086 0.00545
Mo12 0.23403 0.00587 -0.03023
Hf1 0.00085 0.00113 0.00410
Hf2 -0.00055 -0.00181 0.00524
Hf3 -0.00033 0.00199 -0.00384
Hf4 -0.00213 0.00046 0.00066
Hf5 -0.00088 -0.00027 0.00234
Hf6 0.00073 0.00029 -0.00341
Hf7 -0.00032 -0.00130 -0.00246
Hf8 0.00068 0.00014 -0.00198
Hf9 -0.00030 -0.00122 -0.00142
Hf10 -0.00093 0.00079 0.00213
Hf11 0.00067 0.00095 -0.00106
Hf12 -0.00016 0.00052 0.00113
Hf13 0.00076 -0.00096 -0.00067
Hf14 0.00071 -0.00026 -0.00359
Hf15 0.00029 0.00086 0.00007
Hf16 0.00227 -0.00140 -0.00046
Hf17 -0.00522 0.00226 -0.00258
Hf18 -0.00296 0.00603 0.00396
Hf19 -0.01404 -0.00107 -0.00048
Hf20 -0.00390 0.00146 0.00175
Hf21 -0.01134 0.00798 0.00100
Hf22 -0.00095 -0.00205 0.00078
Hf23 -0.00990 -0.00940 0.02234
Hf24 -0.15298 0.02823 -0.00333

Mo12 moved by 0.00743 0.01303 0.00000
Ga1 0.00011 0.00013 0.00049
Ga2 -0.00034 0.00003 -0.00107
Ga3 0.00044 0.00133 0.00075
Mo1 0.00017 0.00009 -0.00062
Mo2 -0.00114 0.00081 0.00164
Mo3 -0.00071 -0.00004 0.00057
Mo4 -0.00116 -0.00029 -0.00075
Mo5 0.00022 -0.00069 0.00002
Mo6 0.00059 0.00026 -0.00045
Mo7 -0.00093 -0.00183 0.00149
Mo8 -0.00002 -0.00095 0.00264
Mo9 0.00180 -0.00181 0.00048
Mo10 -0.00005 0.00173 -0.00175
Mo11 0.01841 0.07208 -0.00189
Mo12 -0.12175 -0.09271 0.02276
Hf1 0.00072 0.00028 0.00526
Hf2 0.00113 -0.00091 0.00594
Hf3 -0.00029 0.00176 -0.00359
Hf4 -0.00209 0.00056 0.00084
Hf5 -0.00104 0.00030 0.00291
Hf6 0.00004 0.00017 -0.00509
Hf7 -0.00047 -0.00116 -0.00201
Hf8 0.00071 -0.00011 -0.00197
Hf9 -0.00043 -0.00125 -0.00139
Hf10 -0.00096 0.00093 0.00217
Hf11 0.00000 0.00052 0.00164
Hf12 0.00014 -0.00028 0.00175
Hf13 0.00138 -0.00091 -0.00085
Hf14 0.00065 -0.00023 -0.00333
Hf15 -0.00001 0.00110 -0.00332
Hf16 0.00197 -0.00095 -0.00129
Hf17 0.00316 0.00175 -0.00004
Hf18 0.00076 0.00135 -0.00277
Hf19 0.00485 0.00988 0.00460
Hf20 0.00156 0.00360 -0.00231
Hf21 -0.00824 0.01356 0.00008
Hf22 0.00056 0.00078 0.00372
Hf23 0.01262 0.01074 -0.02667
Hf24 0.08761 -0.01962 0.00142

Mo12 moved by -0.00743 -0.01303 0.00000
Ga1 0.00028 -0.00021 -0.00019
Ga2 -0.00098 -0.00009 -0.00049
Ga3 0.00043 0.00120 0.00012
Mo1 0.00022 0.00026 -0.00071
Mo2 0.00146 -0.00042 0.00064
Mo3 0.00004 -0.00024 0.00066
Mo4 -0.00005 -0.00241 -0.00127
Mo5 0.00024 -0.00056 0.00011
Mo6 0.00063 0.00019 -0.00003
Mo7 -0.00059 -0.00149 0.00088
Mo8 0.00032 0.00099 0.00248
Mo9 0.00017 0.00228 0.00108
Mo10 0.00008 -0.00102 -0.00154
Mo11 -0.01698 -0.07130 -0.00058
Mo12 0.12210 0.09219 -0.02352
Hf1 0.00096 0.00106 0.00360
Hf2 -0.00044 -0.00167 0.00541
Hf3 -0.00035 0.00183 -0.00392
Hf4 -0.00205 0.00042 0.00066
Hf5 -0.00076 -0.00012 0.00292
Hf6 0.00061 0.00089 -0.00327
Hf7 -0.00038 -0.00130 -0.00260
Hf8 0.00044 0.00018 -0.00210
Hf9 -0.00042 -0.00133 -0.00142
Hf10 -0.00101 0.00081 0.00236
Hf11 -0.00047 0.00112 -0.00079
Hf12 -0.00022 0.00063 0.00149
Hf13 0.00083 -0.00116 -0.00085
Hf14 0.00080 -0.00025 -0.00358
Hf15 0.00105 0.00077 -0.00007
Hf16 0.00227 -0.00137 -0.00026
Hf17 -0.00392 -0.00225 -0.00138
Hf18 -0.00248 0.00029 0.00779
Hf19 -0.00480 -0.01007 -0.00526
Hf20 -0.00318 -0.00295 -0.00052
Hf21 0.00595 -0.01227 0.00300
Hf22 -0.00119 -0.00016 -0.00105
Hf23 -0.00937 -0.01244 0.02313
Hf24 -0.08921 0.01999 -0.00091

Mo12 moved by 0.00070 0.00046 0.01498
Ga1 0.00016 -0.00035 0.00017
Ga2 -0.00062 0.00029 -0.00079
Ga3 0.00065 0.00133 0.00058
Mo1 0.00028 0.00023 -0.00053
Mo2 0.00026 0.00110 0.00273
Mo3 -0.00044 -0.00014 -0.00208
Mo4 -0.00040 -0.00151 -0.00009
Mo5 0.00018 -0.00057 0.00012
Mo6 0.00056 0.00021 -0.00012
Mo7 -0.00118 -0.00179 0.00153
Mo8 -0.00032 -0.00093 0.00655
Mo9 0.00087 0.00029 0.00281
Mo10 0.00032 0.00063 -0.00441
Mo11 -0.00259 0.01019 0.02205
Mo12 0.01751 0.00505 -0.11062
Hf1 -0.00062 0.00087 0.00471
Hf2 -0.00034 -0.00183 0.00556
Hf3 -0.00034 0.00185 -0.00371
Hf4 -0.00203 0.00034 0.00077
Hf5 -0.00024 0.00011 0.00234
Hf6 0.00012 0.00039 -0.00353
Hf7 -0.00030 -0.00123 -0.00196
Hf8 0.00072 -0.00015 -0.00262
Hf9 -0.00043 -0.00158 -0.00121
Hf10 -0.00102 0.00081 0.00197
Hf11 0.00002 0.00096 -0.00006
Hf12 0.00033 0.00006 0.00099
Hf13 0.00118 -0.00084 -0.00092
Hf14 0.00075 -0.00017 -0.00349
Hf15 -0.00047 0.00122 -0.00217
Hf16 0.00240 -0.00076 -0.00130
Hf17 -0.00003 -0.00307 0.00729
Hf18 0.00078 -0.00064 0.01398
Hf19 -0.00407 0.00058 0.00649
Hf20 -0.00384 -0.00273 0.00165
Hf21 -0.00172 0.00282 0.02538
Hf22 -0.00018 0.00059 0.01014
Hf23 -0.00756 -0.00765 0.03689
Hf24 0.00167 -0.00397 -0.01508

Mo12 moved by -0.00070 -0.00046 -0.01498
Ga1 0.00023 0.00027 0.00013
Ga2 -0.00067 -0.00034 -0.00080
Ga3 0.00022 0.00118 0.00032
Mo1 0.00012 0.00012 -0.00079
Mo2 0.00019 -0.00071 -0.00041
Mo3 -0.00026 -0.00018 0.00335
Mo4 -0.00078 -0.00116 -0.00200
Mo5 0.00028 -0.00069 0.00002
Mo6 0.00066 0.00024 -0.00037
Mo7 -0.00033 -0.00152 0.00087
Mo8 0.00066 0.00111 -0.00149
Mo9 0.00108 0.00022 -0.00136
Mo10 -0.00023 0.00005 0.00118
Mo11 0.00469 -0.00792 -0.02460
Mo12 -0.01955 -0.00751 0.10913
Hf1 0.00237 0.00050 0.00416
Hf2 0.00105 -0.00084 0.00578
Hf3 -0.00029 0.00173 -0.00378
Hf4 -0.00211 0.00066 0.00073
Hf5 -0.00155 0.00003 0.00344
Hf6 0.00047 0.00067 -0.00477
Hf7 -0.00055 -0.00122 -0.00264
Hf8 0.00042 0.00020 -0.00150
Hf9 -0.00041 -0.00099 -0.00159
Hf10 -0.00094 0.00093 0.00254
Hf11 -0.00041 0.00069 0.00098
Hf12 -0.00043 0.00034 0.00223
Hf13 0.00102 -0.00122 -0.00078
Hf14 0.00069 -0.00032 -0.00342
Hf15 0.00142 0.00064 -0.00121
Hf16 0.00184 -0.00158 -0.00030
Hf17 -0.00030 0.00284 -0.00838
Hf18 -0.00258 0.00181 -0.00870
Hf19 0.00436 -0.00090 -0.00694
Hf20 0.00210 0.00318 -0.00471
Hf21 -0.00026 -0.00133 -0.02371
Hf22 -0.00046 -0.00015 -0.00708
Hf23 0.01089 0.00700 -0.03960
Hf24 -0.00265 0.00418 0.01606

Hf1 moved by 0.01500 0.00000 0.00000
Ga1 0.01053 -0.00156 -0.01145
Ga2 0.00946 0.00149 0.01077
Ga3 0.00049 0.00125 0.00043
Mo1 0.00022 0.00014 -0.00078
Mo2 0.00548 -0.00125 0.00266
Mo3 0.00475 0.00054 -0.00060
Mo4 -0.00062 -0.00132 -0.00104
Mo5 0.00042 -0.00064 -0.00011
Mo6 0.00093 0.00001 -0.00016
Mo7 -0.00065 -0.00170 0.00126
Mo8 0.00568 0.00012 0.00233
Mo9 0.00098 0.00023 0.00074
Mo10 0.00011 0.00035 -0.00168
Mo11 0.00126 0.00101 -0.00167
Mo12 -0.00016 -0.00100 -0.00216
Hf1 -0.11127 0.00039 0.00429
Hf2 0.04291 -0.00205 0.00574
Hf3 -0.00090 0.00144 -0.00375
Hf4 -0.00272 0.00057 0.00077
Hf5 0.00095 0.00095 0.00180
Hf6 0.03704 0.00135 -0.00340
Hf7 0.00093 -0.00125 -0.00228
Hf8 0.00345 0.00022 -0.00176
Hf9 -0.00048 -0.00145 -0.00153
Hf10 -0.00085 0.00095 0.00225
Hf11 -0.00022 0.00084 0.00039
Hf12 -0.00003 0.00016 0.00168
Hf13 0.00104 -0.00095 -0.00080
Hf14 0.00043 -0.00008 -0.00335
Hf15 0.00055 0.00091 -0.00177
Hf16 0.00199 -0.00117 -0.00079
Hf17 -0.00060 -0.00030 -0.00085
Hf18 -0.00075 0.00069 0.00245
Hf19 -0.00205 -0.00053 0.00010
Hf20 -0.00775 0.00056 -0.00121
Hf21 -0.00069 0.00069 0.00160
Hf22 -0.00045 0.00034 0.00107
Hf23 0.00138 -0.00015 -0.00072
Hf24 -0.00080 0.00023 0.00155

Hf1 moved by -0.01500 0.00000 0.00000
Ga1 -0.01010 0.00132 0.01138
Ga2 -0.01078 -0.00172 -0.01269
Ga3 0.00037 0.00126 0.00045
Mo1 0.00018 0.00022 -0.00054
Mo2 -0.00532 0.00155 0.00005
Mo3 -0.00520 -0.00083 0.00204
Mo4 -0.00057 -0.00136 -0.00096
Mo5 0.00004 -0.00061 0.00026
Mo6 0.00028 0.00044 -0.00030
Mo7 -0.00084 -0.00161 0.00109
Mo8 -0.00545 -0.00032 0.00263
Mo9 0.00098 0.00023 0.00087
Mo10 -0.00004 0.00034 -0.00158
Mo11 0.00039 0.00095 -0.00095
Mo12 -0.00018 -0.00072 0.00083
Hf1 0.11275 0.00236 0.00450
Hf2 -0.04206 -0.00271 0.00514
Hf3 0.00027 0.00208 -0.00377
Hf4 -0.00140 0.00040 0.00077
Hf5 -0.00270 -0.00022 0.00329
Hf6 -0.03642 0.00070 -0.00386
Hf7 -0.00177 -0.00110 -0.00227
Hf8 -0.00232 -0.00033 -0.00228
Hf9 -0.00036 -0.00114 -0.00130
Hf10 -0.00113 0.00079 0.00227
Hf11 -0.00022 0.00081 0.00047
Hf12 -0.00008 0.00025 0.00156
Hf13 0.00117 -0.00112 -0.00089
Hf14 0.00102 -0.00038 -0.00358
Hf15 0.00043 0.00095 -0.00164
Hf16 0.00225 -0.00117 -0.00074
Hf17 -0.00004 -0.00011 -0.00109
Hf18 -0.00081 0.00069 0.00194
Hf19 0.00222 0.00032 -0.00024
Hf20 0.00632 -0.00007 -0.00113
Hf21 -0.00137 0.00071 0.00100
Hf22 -0.00021 0.00023 0.00154
Hf23 0.00171 -0.00101 -0.00159
Hf24 -0.00104 -0.00006 -0.00066

Hf1 moved by 0.00743 0.01303 0.00000
Ga1 -0.00013 0.00250 0.00257
Ga2 0.00959 0.00404 0.01252
Ga3 0.00046 0.00132 0.00033
Mo1 0.00022 0.00047 -0.00095
Mo2 0.00181 0.00546 0.00046
Mo3 0.00264 0.00703 -0.00116
Mo4 -0.00064 -0.00129 -0.00099
Mo5 0.00018 -0.00062 0.00000
Mo6 0.00087 0.00008 -0.00029
Mo7 -0.00053 -0.00170 0.00152
Mo8 0.00285 0.00573 0.00779
Mo9 0.00095 0.00019 0.00078
Mo10 0.00010 0.00037 -0.00163
Mo11 0.00118 0.00106 -0.00023
Mo12 -0.00056 -0.00111 -0.00123
Hf1 -0.05497 -0.11540 -0.01440
Hf2 0.02050 0.05666 0.00323
Hf3 -0.00039 0.00168 -0.00758
Hf4 -0.00234 0.00031 0.00066
Hf5 0.00105 0.00832 -0.00460
Hf6 0.01938 0.02975 0.00150
Hf7 -0.00004 -0.00059 -0.00049
Hf8 0.00197 0.00373 0.00430
Hf9 -0.00048 -0.00111 -0.00108
Hf10 -0.00104 0.00067 0.00231
Hf11 -0.00019 0.00087 0.00037
Hf12 -0.00007 0.00022 0.00174
Hf13 0.00100 -0.00112 -0.00091
Hf14 0.00055 -0.00025 -0.00321
Hf15 0.00048 0.00094 -0.00166
Hf16 0.00209 -0.00116 -0.00097
Hf17 -0.00050 -0.00050 -0.00085
Hf18 -0.00072 0.00084 0.00211
Hf19 -0.00162 -0.00307 -0.00005
Hf20 -0.00373 -0.00563 -0.00117
Hf21 -0.00083 0.00104 0.00129
Hf22 -0.00039 0.00031 0.00123
Hf23 0.00187 -0.00067 -0.00174
Hf24 -0.00055 0.00060 0.00051

Hf1 moved by -0.00743 -0.01303 0.00000
Ga1 0.00032 -0.00250 -0.00208
Ga2 -0.01102 -0.00407 -0.01468
Ga3 0.00040 0.00119 0.00055
Mo1 0.00018 -0.00011 -0.00035
Mo2 -0.00177 -0.00506 0.00183
Mo3 -0.00318 -0.00716 0.00263
Mo4 -0.00055 -0.00139 -0.00101
Mo5 0.00029 -0.00064 0.00012
Mo6 0.00035 0.00036 -0.00018
Mo7 -0.00097 -0.00162 0.00086
Mo8 -0.00278 -0.00572 -0.00250
Mo9 0.00100 0.00027 0.00083
Mo10 -0.00003 0.00032 -0.00164
Mo11 0.00046 0.00090 -0.00235
Mo12 0.00021 -0.00064 -0.00012
Hf1 0.05781 0.11515 0.02293
Hf2 -0.02164 -0.05754 0.00784
Hf3 -0.00026 0.00189 0.00012
Hf4 -0.00183 0.00070 0.00082
Hf5 -0.00235 -0.00822 0.00992
Hf6 -0.01785 -0.02917 -0.00884
Hf7 -0.00079 -0.00183 -0.00412
Hf8 -0.00081 -0.00356 -0.00857
Hf9 -0.00038 -0.00148 -0.00175
Hf10 -0.00094 0.00107 0.00222
Hf11 -0.00025 0.00078 0.00048
Hf12 -0.00004 0.00019 0.00151
Hf13 0.00121 -0.00096 -0.00080
Hf14 0.00090 -0.00023 -0.00372
Hf15 0.00051 0.00091 -0.00175
Hf16 0.00216 -0.00117 -0.00057
Hf17 -0.00012 0.00008 -0.00107
Hf18 -0.00083 0.00054 0.00226
Hf19 0.00184 0.00281 -0.00013
Hf20 0.00230 0.00615 -0.00120
Hf21 -0.00125 0.00036 0.00131
Hf22 -0.00027 0.00026 0.00138
Hf23 0.00121 -0.00046 -0.00059
Hf24 -0.00124 -0.00041 0.00040

Hf1 moved by 0.00070 0.00046 0.01498
Ga1 -0.01671 0.00542 0.02658
Ga2 0.01740 0.00629 0.02671
Ga3 0.00038 0.00127 0.00043
Mo1 0.00012 0.00049 -0.00007
Mo2 0.01007 -0.00472 0.02125
Mo3 -0.00991 -0.00482 0.02233
Mo4 -0.00062 -0.00132 -0.00078
Mo5 0.00161 0.00014 -0.00017
Mo6 -0.00076 0.00103 -0.00068
Mo7 -0.00056 -0.00175 0.00152
Mo8 -0.00015 0.01082 0.02876
Mo9 0.00110 0.00016 0.00095
Mo10 0.00002 0.00036 -0.00153
Mo11 0.00039 0.00009 -0.00060
Mo12 0.00015 -0.00007 -0.00048
Hf1 -0.00449 -0.02437 -0.13784
Hf2 0.00211 0.00381 0.00267
Hf3 -0.00057 0.00582 -0.00193
Hf4 -0.00195 0.00053 0.00038
Hf5 -0.00103 -0.00140 0.00903
Hf6 0.00251 0.00665 0.01017
Hf7 -0.00021 0.00132 -0.00021
Hf8 0.00065 -0.00602 0.00383
Hf9 -0.00036 -0.00144 -0.00213
Hf10 -0.00101 0.00109 0.00264
Hf11 -0.00022 0.00086 0.00047
Hf12 -0.00003 0.00028 0.00153
Hf13 0.00092 -0.00106 -0.00072
Hf14 0.00073 0.00007 -0.00338
Hf15 0.00040 0.00090 -0.00169
Hf16 0.00232 -0.00125 -0.00080
Hf17 -0.00038 -0.00027 -0.00168
Hf18 -0.00100 0.00094 0.00371
Hf19 0.00047 -0.00021 0.00001
Hf20 -0.00070 -0.00031 -0.00009
Hf21 -0.00089 0.00051 -0.00043
Hf22 -0.00039 0.00023 0.00176
Hf23 0.00176 -0.00042 -0.01013
Hf24 -0.00116 0.00038 0.00062

Hf1 moved by -0.00070 -0.00046 -0.01498
Ga1 0.01782 -0.00603 -0.02745
Ga2 -0.01950 -0.00693 -0.02962
Ga3 0.00048 0.00124 0.00045
Mo1 0.00029 -0.00017 -0.00124
Mo2 -0.00928 0.00472 -0.01797
Mo3 0.00882 0.00423 -0.02035
Mo4 -0.00057 -0.00136 -0.00122
Mo5 -0.00116 -0.00141 0.00030
Mo6 0.00197 -0.00058 0.00020
Mo7 -0.00092 -0.00155 0.00084
Mo8 0.00041 -0.01000 -0.02267
Mo9 0.00085 0.00031 0.00067
Mo10 0.00006 0.00033 -0.00173
Mo11 0.00122 0.00181 -0.00197
Mo12 -0.00044 -0.00159 -0.00083
Hf1 0.00623 0.02651 0.14660
Hf2 -0.00141 -0.00648 0.00876
Hf3 -0.00006 -0.00220 -0.00582
Hf4 -0.00218 0.00043 0.00109
Hf5 -0.00079 0.00180 -0.00327
Hf6 -0.00179 -0.00563 -0.01840
Hf7 -0.00063 -0.00373 -0.00430
Hf8 0.00049 0.00619 -0.00786
Hf9 -0.00049 -0.00115 -0.00068
Hf10 -0.00096 0.00064 0.00186
Hf11 -0.00021 0.00078 0.00038
Hf12 -0.00007 0.00012 0.00172
Hf13 0.00128 -0.00102 -0.00096
Hf14 0.00072 -0.00055 -0.00352
Hf15 0.00057 0.00096 -0.00172
Hf16 0.00193 -0.00108 -0.00074
Hf17 -0.00025 -0.00015 -0.00026
Hf18 -0.00055 0.00043 0.00074
Hf19 -0.00028 -0.00002 -0.00011
Hf20 -0.00076 0.00082 -0.00243
Hf21 -0.00118 0.00089 0.00297
Hf22 -0.00029 0.00034 0.00088
Hf23 0.00127 -0.00073 0.00737
Hf24 -0.00063 -0.00019 0.00031

Hf2 moved by 0.01500 0.00000 0.00000
Ga1 0.01096 -0.00190 0.01207
Ga2 0.01002 0.00238 -0.01349
Ga3 0.00040 0.00122 0.00041
Mo1 0.00043 0.00014 -0.00057
Mo2 0.00763 -0.00345 -0.00292
Mo3 0.00676 0.00310 0.00505
Mo4 -0.00054 -0.00131 -0.00089
Mo5 0.00043 -0.00045 0.00007
Mo6 0.00059 0.00020 -0.00039
Mo7 -0.00079 -0.00162 0.00071
Mo8 0.00342 0.00019 0.00289
Mo9 0.00096 0.00025 0.00062
Mo10 0.00004 0.00028 -0.00156
Mo11 0.00109 0.00138 -0.00156
Mo12 0.00070 -0.00048 -0.00145
Hf1 0.04327 0.00176 0.00401
Hf2 -0.11280 -0.00257 0.00654
Hf3 0.00082 0.00170 -0.00384
Hf4 -0.00248 0.00036 0.00065
Hf5 0.00277 -0.00042 0.00306
Hf6 0.03609 0.00099 -0.00462
Hf7 -0.00052 -0.00129 -0.00226
Hf8 0.00227 0.00032 -0.00196
Hf9 -0.00029 -0.00138 -0.00115
Hf10 -0.00107 0.00088 0.00244
Hf11 -0.00023 0.00079 0.00042
Hf12 -0.00007 0.00024 0.00158
Hf13 0.00110 -0.00110 -0.00083
Hf14 0.00059 -0.00013 -0.00350
Hf15 0.00047 0.00097 -0.00155
Hf16 0.00226 -0.00123 -0.00062
Hf17 -0.00047 -0.00011 -0.00093
Hf18 -0.00083 0.00057 0.00225
Hf19 0.00095 -0.00011 0.00043
Hf20 -0.00779 0.00015 -0.00127
Hf21 -0.00135 0.00076 0.00152
Hf22 -0.00015 0.00019 0.00136
Hf23 -0.00392 -0.00085 -0.00115
Hf24 -0.00072 -0.00042 0.00045

Hf2 moved by -0.01500 0.00000 0.00000
Ga1 -0.01063 0.00194 -0.01216
Ga2 -0.01126 -0.00232 0.01157
Ga3 0.00047 0.00129 0.00047
Mo1 -0.00002 0.00020 -0.00075
Mo2 -0.00727 0.00395 0.00565
Mo3 -0.00741 -0.00317 -0.00357
Mo4 -0.00065 -0.00137 -0.00111
Mo5 0.00004 -0.00080 0.00006
Mo6 0.00062 0.00026 -0.00008
Mo7 -0.00070 -0.00167 0.00164
Mo8 -0.00319 -0.00010 0.00205
Mo9 0.00100 0.00021 0.00099
Mo10 0.00002 0.00042 -0.00170
Mo11 0.00056 0.00059 -0.00110
Mo12 -0.00108 -0.00127 0.00006
Hf1 -0.04170 0.00175 0.00444
Hf2 0.11365 -0.00154 0.00474
Hf3 -0.00145 0.00180 -0.00368
Hf4 -0.00165 0.00062 0.00094
Hf5 -0.00457 0.00002 0.00203
Hf6 -0.03550 -0.00089 -0.00254
Hf7 -0.00033 -0.00108 -0.00235
Hf8 -0.00113 -0.00001 -0.00221
Hf9 -0.00056 -0.00120 -0.00166
Hf10 -0.00090 0.00086 0.00206
Hf11 -0.00021 0.00085 0.00044
Hf12 -0.00004 0.00016 0.00167
Hf13 0.00110 -0.00098 -0.00087
Hf14 0.00085 -0.00035 -0.00343
Hf15 0.00051 0.00090 -0.00186
Hf16 0.00199 -0.00110 -0.00091
Hf17 -0.00016 -0.00031 -0.00100
Hf18 -0.00073 0.00080 0.00214
Hf19 -0.00076 -0.00014 -0.00056
Hf20 0.00636 0.00039 -0.00108
Hf21 -0.00072 0.00065 0.00109
Hf22 -0.00052 0.00038 0.00124
Hf23 0.00701 -0.00036 -0.00114
Hf24 -0.00108 0.00064 0.00046

Hf2 moved by 0.00743 0.01303 0.00000
Ga1 -0.00015 0.00198 -0.00201
Ga2 0.01070 0.00434 -0.01580
Ga3 0.00042 0.00118 0.00036
Mo1 0.00027 0.00036 -0.00012
Mo2 0.00318 0.00349 0.00220
Mo3 0.00381 0.00633 0.00598
Mo4 -0.00058 -0.00128 -0.00093
Mo5 0.00025 -0.00063 -0.00002
Mo6 0.00077 0.00023 -0.00046
Mo7 -0.00072 -0.00154 0.00089
Mo8 0.00143 0.00931 -0.00569
Mo9 0.00105 0.00027 0.00083
Mo10 0.00003 0.00025 -0.00166
Mo11 0.00062 0.00163 -0.00085
Mo12 0.00070 -0.00054 -0.00150
Hf1 0.02310 0.05673 0.00692
Hf2 -0.05684 -0.11354 0.02531
Hf3 0.00012 0.00213 -0.00514
Hf4 -0.00228 0.00020 0.00110
Hf5 0.00040 0.00854 0.00975
Hf6 0.01832 0.02903 -0.00877
Hf7 -0.00036 -0.00124 0.00095
Hf8 0.00146 0.00429 -0.00924
Hf9 -0.00045 -0.00170 -0.00163
Hf10 -0.00094 0.00103 0.00211
Hf11 -0.00019 0.00080 0.00045
Hf12 -0.00005 0.00024 0.00158
Hf13 0.00100 -0.00125 -0.00075
Hf14 0.00069 -0.00013 -0.00362
Hf15 0.00037 0.00095 -0.00166
Hf16 0.00217 -0.00116 -0.00055
Hf17 -0.00040 -0.00017 -0.00112
Hf18 -0.00088 0.00048 0.00239
Hf19 0.00086 0.00028 0.00023
Hf20 -0.00438 -0.00567 -0.00146
Hf21 -0.00124 0.00035 0.00112
Hf22 -0.00024 0.00026 0.00135
Hf23 -0.00117 -0.00550 -0.00087
Hf24 -0.00086 -0.00033 0.00034

Hf2 moved by -0.00743 -0.01303 0.00000
Ga1 0.00075 -0.00218 0.00250
Ga2 -0.01186 -0.00446 0.01359
Ga3 0.00045 0.00133 0.00052
Mo1 0.00013 -0.00003 -0.00118
Mo2 -0.00290 -0.00312 0.00009
Mo3 -0.00424 -0.00670 -0.00452
Mo4 -0.00061 -0.00140 -0.00107
Mo5 0.00020 -0.00064 0.00014
Mo6 0.00046 0.00023 -0.00002
Mo7 -0.00077 -0.00176 0.00149
Mo8 -0.00094 -0.00928 0.01091
Mo9 0.00091 0.00019 0.00079
Mo10 0.00003 0.00044 -0.00160
Mo11 0.00101 0.00033 -0.00177
Mo12 -0.00104 -0.00121 0.00015
Hf1 -0.01961 -0.05715 0.00168
Hf2 0.05632 0.11269 -0.01423
Hf3 -0.00074 0.00142 -0.00239
Hf4 -0.00182 0.00073 0.00037
Hf5 -0.00274 -0.00825 -0.00446
Hf6 -0.01853 -0.02762 0.00155
Hf7 -0.00048 -0.00119 -0.00546
Hf8 -0.00032 -0.00428 0.00492
Hf9 -0.00040 -0.00089 -0.00118
Hf10 -0.00102 0.00070 0.00240
Hf11 -0.00025 0.00084 0.00041
Hf12 -0.00005 0.00016 0.00166
Hf13 0.00121 -0.00082 -0.00097
Hf14 0.00076 -0.00033 -0.00331
Hf15 0.00062 0.00092 -0.00174
Hf16 0.00208 -0.00118 -0.00098
Hf17 -0.00023 -0.00025 -0.00080
Hf18 -0.00068 0.00089 0.00199
Hf19 -0.00067 -0.00051 -0.00034
Hf20 0.00300 0.00607 -0.00092
Hf21 -0.00084 0.00104 0.00146
Hf22 -0.00042 0.00031 0.00126
Hf23 0.00417 0.00447 -0.00148
Hf24 -0.00094 0.00051 0.00055

Hf2 moved by 0.00070 0.00046 0.01498
Ga1 0.01794 -0.00622 0.02749
Ga2 -0.01782 -0.00692 0.02632
Ga3 0.00049 0.00125 0.00057
Mo1 0.00019 -0.00030 0.00003
Mo2 -0.00971 0.00581 0.01972
Mo3 0.00990 0.00568 0.01984
Mo4 -0.00058 -0.00139 -0.00111
Mo5 -0.00106 -0.00113 -0.00057
Mo6 0.00188 -0.00035 -0.00044
Mo7 -0.00073 -0.00174 0.00133
Mo8 0.00044 -0.01095 0.02409
Mo9 0.00086 0.00018 0.00063
Mo10 0.00010 0.00031 -0.00179
Mo11 0.00090 0.00025 -0.00146
Mo12 0.00035 -0.00075 -0.00087
Hf1 0.00316 -0.00011 0.00160
Hf2 -0.00406 0.01648 -0.13541
Hf3 -0.00042 -0.00076 -0.00148
Hf4 -0.00196 -0.00005 0.00001
Hf5 -0.00044 0.00280 0.01024
Hf6 0.00145 -0.00348 0.01220
Hf7 -0.00079 -0.00543 -0.00002
Hf8 0.00071 0.00630 0.00233
Hf9 -0.00025 -0.00153 -0.00100
Hf10 -0.00090 0.00104 0.00171
Hf11 -0.00023 0.00086 0.00032
Hf12 -0.00005 0.00016 0.00172
Hf13 0.00105 -0.00087 -0.00105
Hf14 0.00062 -0.00058 -0.00316
Hf15 0.00057 0.00094 -0.00144
Hf16 0.00208 -0.00117 -0.00074
Hf17 -0.00043 -0.00015 -0.00117
Hf18 -0.00048 0.00050 0.00171
Hf19 0.00055 -0.00049 -0.00215
Hf20 -0.00135 0.00051 -0.00059
Hf21 -0.00129 0.00098 0.00197
Hf22 -0.00040 0.00029 0.00136
Hf23 0.00061 -0.00027 -0.00127
Hf24 -0.00090 0.00025 0.00051

Hf2 moved by -0.00070 -0.00046 -0.01498
Ga1 -0.01830 0.00670 -0.02846
Ga2 0.01721 0.00740 -0.02905
Ga3 0.00038 0.00127 0.00031
Mo1 0.00021 0.00065 -0.00134
Mo2 0.00927 -0.00504 -0.01656
Mo3 -0.00976 -0.00549 -0.01789
Mo4 -0.00061 -0.00130 -0.00089
Mo5 0.00151 -0.00013 0.00070
Mo6 -0.00065 0.00081 -0.00003
Mo7 -0.00077 -0.00158 0.00103
Mo8 -0.00019 0.01016 -0.01815
Mo9 0.00110 0.00028 0.00100
Mo10 -0.00004 0.00038 -0.00147
Mo11 0.00073 0.00162 -0.00118
Mo12 -0.00062 -0.00091 -0.00050
Hf1 -0.00140 0.00153 0.00737
Hf2 0.00472 -0.02007 0.14694
Hf3 -0.00020 0.00432 -0.00600
Hf4 -0.00218 0.00107 0.00148
Hf5 -0.00138 -0.00284 -0.00464
Hf6 -0.00075 0.00455 -0.02032
Hf7 -0.00005 0.00298 -0.00475
Hf8 0.00045 -0.00635 -0.00644
Hf9 -0.00060 -0.00105 -0.00183
Hf10 -0.00107 0.00069 0.00280
Hf11 -0.00021 0.00078 0.00053
Hf12 -0.00006 0.00024 0.00153
Hf13 0.00116 -0.00120 -0.00063
Hf14 0.00084 0.00011 -0.00374
Hf15 0.00040 0.00093 -0.00198
Hf16 0.00218 -0.00117 -0.00081
Hf17 -0.00020 -0.00027 -0.00079
Hf18 -0.00108 0.00087 0.00273
Hf19 -0.00037 0.00026 0.00199
Hf20 -0.00010 -0.00003 -0.00197
Hf21 -0.00078 0.00042 0.00056
Hf22 -0.00027 0.00027 0.00128
Hf23 0.00246 -0.00087 -0.00118
Hf24 -0.00093 -0.00003 0.00036

Hf3 moved by 0.01500 0.00000 0.00000
Ga1 0.01019 0.00126 -0.01152
Ga2 0.00957 -0.00171 0.01116
Ga3 0.00040 0.00132 0.00030
Mo1 0.00577 0.00068 -0.00109
Mo2 0.00049 0.00027 0.00149
Mo3 0.00007 -0.00001 0.00010
Mo4 -0.00056 -0.00139 -0.00106
Mo5 0.00634 -0.00222 -0.00216
Mo6 0.00759 0.00196 0.00170
Mo7 -0.00059 -0.00223 0.00113
Mo8 -0.00017 -0.00007 0.00249
Mo9 0.00088 0.00023 0.00087
Mo10 0.00016 0.00028 -0.00157
Mo11 0.00094 0.00086 -0.00124
Mo12 -0.00016 -0.00082 -0.00070
Hf1 0.00029 0.00092 0.00422
Hf2 0.00147 -0.00141 0.00551
Hf3 -0.11113 0.00112 -0.00268
Hf4 0.03469 0.00161 0.00035
Hf5 0.00261 0.00011 0.00255
Hf6 -0.00032 0.00055 -0.00408
Hf7 0.04081 -0.00282 -0.00316
Hf8 0.00111 0.00113 -0.00063
Hf9 -0.00509 -0.00090 -0.00085
Hf10 0.00014 0.00035 0.00186
Hf11 -0.00033 0.00093 0.00030
Hf12 0.00010 0.00018 0.00161
Hf13 0.00133 -0.00221 -0.00139
Hf14 -0.00625 -0.00017 -0.00365
Hf15 0.00045 0.00102 -0.00142
Hf16 0.00179 0.00011 -0.00037
Hf17 -0.00032 -0.00019 -0.00097
Hf18 -0.00073 0.00071 0.00221
Hf19 0.00005 -0.00009 -0.00003
Hf20 -0.00069 0.00014 -0.00108
Hf21 -0.00108 0.00067 0.00121
Hf22 -0.00026 0.00021 0.00137
Hf23 0.00149 -0.00056 -0.00114
Hf24 -0.00104 0.00016 0.00036

Hf3 moved by -0.01500 0.00000 0.00000
Ga1 -0.00986 -0.00149 0.01214
Ga2 -0.01080 0.00148 -0.01244
Ga3 0.00047 0.00119 0.00057
Mo1 -0.00539 -0.00047 -0.00020
Mo2 -0.00027 0.00007 0.00085
Mo3 -0.00060 -0.00022 0.00097
Mo4 -0.00063 -0.00130 -0.00094
Mo5 -0.00596 0.00087 0.00198
Mo6 -0.00627 -0.00158 -0.00248
Mo7 -0.00088 -0.00108 0.00129
Mo8 0.00041 0.00008 0.00251
Mo9 0.00107 0.00023 0.00075
Mo10 -0.00010 0.00041 -0.00170
Mo11 0.00069 0.00106 -0.00139
Mo12 -0.00017 -0.00088 -0.00064
Hf1 0.00146 0.00039 0.00469
Hf2 -0.00080 -0.00111 0.00583
Hf3 0.11038 0.00374 -0.00479
Hf4 -0.03880 0.00038 0.00023
Hf5 -0.00443 -0.00015 0.00323
Hf6 0.00093 0.00050 -0.00427
Hf7 -0.04158 -0.00173 -0.00099
Hf8 0.00008 -0.00056 -0.00281
Hf9 0.00424 -0.00164 -0.00204
Hf10 -0.00210 0.00137 0.00257
Hf11 -0.00009 0.00071 0.00055
Hf12 -0.00019 0.00023 0.00163
Hf13 0.00087 0.00016 -0.00029
Hf14 0.00769 -0.00032 -0.00333
Hf15 0.00052 0.00085 -0.00199
Hf16 0.00244 -0.00245 -0.00120
Hf17 -0.00030 -0.00023 -0.00097
Hf18 -0.00083 0.00067 0.00219
Hf19 0.00016 -0.00016 -0.00010
Hf20 -0.00075 0.00038 -0.00134
Hf21 -0.00099 0.00074 0.00137
Hf22 -0.00041 0.00036 0.00125
Hf23 0.00157 -0.00056 -0.00122
Hf24 -0.00078 0.00003 0.00052

Hf3 moved by 0.00743 0.01303 0.00000
Ga1 0.01068 0.00377 -0.01310
Ga2 -0.00143 0.00228 -0.00278
Ga3 0.00034 0.00133 0.00041
Mo1 0.00284 0.00757 -0.00639
Mo2 0.00020 0.00015 0.00120
Mo3 0.00011 -0.00009 0.00026
Mo4 -0.00059 -0.00134 -0.00100
Mo5 0.00314 0.00552 0.00009
Mo6 0.00416 0.00817 0.00216
Mo7 -0.00040 -0.00263 0.00001
Mo8 -0.00005 0.00054 0.00287
Mo9 0.00090 0.00020 0.00085
Mo10 0.00020 0.00016 -0.00152
Mo11 0.00083 0.00108 -0.00135
Mo12 -0.00032 -0.00077 -0.00063
Hf1 0.00031 0.00086 0.00778
Hf2 0.00084 -0.00100 0.00341
Hf3 -0.05584 -0.11105 0.01559
Hf4 0.01746 0.02922 -0.00435
Hf5 0.00119 0.00329 -0.00301
Hf6 -0.00009 0.00013 -0.00387
Hf7 0.01860 0.05437 0.00045
Hf8 0.00168 0.00731 0.00505
Hf9 -0.00230 -0.00594 -0.00068
Hf10 -0.00002 0.00115 0.00190
Hf11 -0.00024 0.00100 0.00030
Hf12 0.00011 0.00022 0.00161
Hf13 0.00109 -0.00119 -0.00102
Hf14 -0.00295 -0.00628 -0.00374
Hf15 0.00039 0.00112 -0.00129
Hf16 0.00148 -0.00019 -0.00054
Hf17 -0.00025 -0.00025 -0.00094
Hf18 -0.00079 0.00079 0.00224
Hf19 0.00015 -0.00002 -0.00034
Hf20 -0.00073 0.00033 -0.00145
Hf21 -0.00096 0.00068 0.00135
Hf22 -0.00030 0.00032 0.00135
Hf23 0.00150 -0.00076 -0.00145
Hf24 -0.00092 -0.00002 0.00057

Hf3 moved by -0.00743 -0.01303 0.00000
Ga1 -0.01041 -0.00384 0.01389
Ga2 -0.00006 -0.00229 0.00097
Ga3 0.00053 0.00118 0.00048
Mo1 -0.00265 -0.00721 0.00479
Mo2 0.00002 0.00019 0.00116
Mo3 -0.00066 -0.00014 0.00080
Mo4 -0.00059 -0.00135 -0.00101
Mo5 -0.00277 -0.00682 0.00010
Mo6 -0.00294 -0.00758 -0.00299
Mo7 -0.00104 -0.00067 0.00245
Mo8 0.00030 -0.00051 0.00212
Mo9 0.00105 0.00026 0.00078
Mo10 -0.00013 0.00053 -0.00174
Mo11 0.00080 0.00083 -0.00127
Mo12 0.00001 -0.00092 -0.00072
Hf1 0.00145 0.00049 0.00101
Hf2 -0.00020 -0.00161 0.00800
Hf3 0.05625 0.11320 -0.02270
Hf4 -0.02069 -0.02870 0.00487
Hf5 -0.00299 -0.00303 0.00897
Hf6 0.00068 0.00095 -0.00440
Hf7 -0.02130 -0.05518 -0.00477
Hf8 0.00000 -0.00728 -0.00864
Hf9 0.00142 0.00331 -0.00219
Hf10 -0.00199 0.00057 0.00254
Hf11 -0.00021 0.00064 0.00054
Hf12 -0.00021 0.00019 0.00163
Hf13 0.00116 -0.00090 -0.00070
Hf14 0.00440 0.00589 -0.00315
Hf15 0.00059 0.00075 -0.00213
Hf16 0.00276 -0.00216 -0.00100
Hf17 -0.00038 -0.00017 -0.00099
Hf18 -0.00077 0.00059 0.00217
Hf19 0.00006 -0.00022 0.00023
Hf20 -0.00071 0.00017 -0.00098
Hf21 -0.00111 0.00073 0.00123
Hf22 -0.00036 0.00025 0.00126
Hf23 0.00156 -0.00037 -0.00092
Hf24 -0.00089 0.00021 0.00031

Hf3 moved by 0.00070 0.00046 0.01498
Ga1 -0.01642 -0.00657 0.02755
Ga2 0.01695 -0.00629 0.02726
Ga3 -0.00006 0.00098 0.00033
Mo1 0.00084 -0.00531 0.02062
Mo2 -0.00109 -0.00046 0.00109
Mo3 0.00109 -0.00090 0.00048
Mo4 -0.00066 -0.00121 -0.00096
Mo5 -0.00611 0.00264 0.01661
Mo6 0.00690 0.00280 0.01684
Mo7 -0.00032 -0.00255 0.00125
Mo8 0.00002 -0.00056 0.00295
Mo9 0.00104 0.00003 0.00077
Mo10 0.00001 0.00026 -0.00169
Mo11 0.00070 0.00094 -0.00139
Mo12 -0.00009 -0.00070 -0.00065
Hf1 0.00085 -0.00373 0.00675
Hf2 0.00029 -0.00282 0.00787
Hf3 -0.00446 0.01970 -0.13860
Hf4 -0.00156 -0.00254 0.01755
Hf5 -0.00105 0.00583 0.00758
Hf6 0.00018 -0.00012 -0.00534
Hf7 0.00186 -0.00302 -0.00495
Hf8 0.00054 0.00227 0.00302
Hf9 0.00000 0.00014 -0.00387
Hf10 -0.00077 0.00126 0.00151
Hf11 -0.00086 0.00122 0.00017
Hf12 -0.00002 0.00031 0.00165
Hf13 0.00048 -0.00155 -0.00083
Hf14 0.00087 -0.00134 -0.00289
Hf15 0.00063 0.00104 -0.00187
Hf16 0.00262 -0.00113 -0.00108
Hf17 -0.00036 -0.00017 -0.00113
Hf18 -0.00081 0.00078 0.00227
Hf19 0.00004 -0.00033 -0.00016
Hf20 -0.00076 0.00042 -0.00076
Hf21 -0.00092 0.00069 0.00118
Hf22 -0.00036 0.00027 0.00147
Hf23 0.00171 -0.00048 -0.00099
Hf24 -0.00094 0.00020 0.00038

Hf3 moved by -0.00070 -0.00046 -0.01498
Ga1 0.01615 0.00594 -0.02620
Ga2 -0.01749 0.00564 -0.02767
Ga3 0.00093 0.00151 0.00055
Mo1 -0.00047 0.00634 -0.02275
Mo2 0.00130 0.00080 0.00127
Mo3 -0.00161 0.00066 0.00059
Mo4 -0.00053 -0.00148 -0.00106
Mo5 0.00713 -0.00423 -0.01714
Mo6 -0.00619 -0.00267 -0.01817
Mo7 -0.00113 -0.00072 0.00119
Mo8 0.00023 0.00055 0.00204
Mo9 0.00092 0.00044 0.00085
Mo10 0.00006 0.00043 -0.00158
Mo11 0.00093 0.00099 -0.00125
Mo12 -0.00023 -0.00100 -0.00070
Hf1 0.00091 0.00510 0.00237
Hf2 0.00036 0.00024 0.00342
Hf3 0.00383 -0.01526 0.13092
Hf4 -0.00265 0.00344 -0.01613
Hf5 -0.00077 -0.00557 -0.00188
Hf6 0.00043 0.00113 -0.00290
Hf7 -0.00270 0.00053 0.00022
Hf8 0.00065 -0.00191 -0.00699
Hf9 -0.00085 -0.00272 0.00101
Hf10 -0.00122 0.00049 0.00301
Hf11 0.00043 0.00045 0.00070
Hf12 -0.00008 0.00009 0.00159
Hf13 0.00170 -0.00057 -0.00089
Hf14 0.00055 0.00088 -0.00376
Hf15 0.00032 0.00080 -0.00154
Hf16 0.00161 -0.00121 -0.00048
Hf17 -0.00027 -0.00026 -0.00080
Hf18 -0.00074 0.00060 0.00215
Hf19 0.00017 0.00007 0.00001
Hf20 -0.00068 0.00009 -0.00168
Hf21 -0.00114 0.00072 0.00140
Hf22 -0.00031 0.00031 0.00114
Hf23 0.00134 -0.00062 -0.00137
Hf24 -0.00089 -0.00003 0.00051

Hf4 moved by 0.01500 0.00000 0.00000
Ga1 0.00041 -0.00039 0.00007
Ga2 -0.00043 0.00010 -0.00087
Ga3 0.00030 0.00121 0.00015
Mo1 0.03973 -0.00073 -0.00067
Mo2 0.00017 0.00045 0.00115
Mo3 -0.00028 -0.00026 0.00051
Mo4 -0.00058 -0.00133 -0.00094
Mo5 0.01405 0.01536 -0.00007
Mo6 0.01312 -0.01515 0.00072
Mo7 0.00012 -0.00074 0.00100
Mo8 -0.00021 0.00002 0.00252
Mo9 0.00100 0.00028 0.00087
Mo10 0.00000 0.00041 -0.00168
Mo11 0.00072 0.00091 -0.00134
Mo12 -0.00009 -0.00091 -0.00064
Hf1 0.00021 0.00074 0.00457
Hf2 -0.00008 -0.00131 0.00583
Hf3 0.03640 0.00227 -0.00446
Hf4 -0.11473 -0.00058 0.00158
Hf5 0.00208 -0.00005 0.00265
Hf6 0.00097 0.00042 -0.00398
Hf7 0.03586 -0.00010 -0.00086
Hf8 -0.00525 -0.00027 -0.00174
Hf9 -0.00662 -0.00139 -0.00104
Hf10 -0.00792 0.00032 0.00168
Hf11 -0.00025 0.00067 0.00022
Hf12 -0.00012 0.00030 0.00155
Hf13 0.00058 -0.00023 -0.00143
Hf14 -0.00974 -0.00017 -0.00456
Hf15 0.00044 0.00095 -0.00156
Hf16 0.00237 -0.00197 -0.00107
Hf17 -0.00037 -0.00021 -0.00094
Hf18 -0.00076 0.00066 0.00229
Hf19 0.00008 -0.00012 -0.00007
Hf20 -0.00051 0.00022 -0.00121
Hf21 -0.00105 0.00072 0.00134
Hf22 -0.00034 0.00029 0.00125
Hf23 0.00153 -0.00051 -0.00122
Hf24 -0.00081 0.00010 0.00042

Hf4 moved by -0.01500 0.00000 0.00000
Ga1 -0.00002 0.00031 0.00017
Ga2 -0.00088 -0.00019 -0.00076
Ga3 0.00057 0.00131 0.00072
Mo1 -0.03940 0.00107 -0.00117
Mo2 0.00005 -0.00011 0.00121
Mo3 -0.00026 0.00003 0.00058
Mo4 -0.00061 -0.00135 -0.00106
Mo5 -0.01359 -0.01666 -0.00002
Mo6 -0.01192 0.01566 -0.00142
Mo7 -0.00158 -0.00262 0.00130
Mo8 0.00045 -0.00001 0.00251
Mo9 0.00095 0.00018 0.00074
Mo10 0.00007 0.00029 -0.00159
Mo11 0.00092 0.00101 -0.00131
Mo12 -0.00023 -0.00079 -0.00071
Hf1 0.00154 0.00057 0.00429
Hf2 0.00076 -0.00126 0.00556
Hf3 -0.03709 0.00029 -0.00207
Hf4 0.11098 0.00156 -0.00066
Hf5 -0.00387 0.00019 0.00331
Hf6 -0.00035 0.00064 -0.00433
Hf7 -0.03671 -0.00132 -0.00271
Hf8 0.00639 0.00033 -0.00334
Hf9 0.00575 -0.00117 -0.00193
Hf10 0.00593 0.00141 0.00270
Hf11 -0.00021 0.00098 0.00065
Hf12 0.00000 0.00009 0.00170
Hf13 0.00163 -0.00184 -0.00030
Hf14 0.01100 -0.00031 -0.00156
Hf15 0.00053 0.00094 -0.00184
Hf16 0.00187 -0.00036 -0.00046
Hf17 -0.00025 -0.00020 -0.00099
Hf18 -0.00080 0.00072 0.00212
Hf19 0.00012 -0.00012 -0.00005
Hf20 -0.00094 0.00028 -0.00121
Hf21 -0.00102 0.00069 0.00125
Hf22 -0.00033 0.00029 0.00136
Hf23 0.00153 -0.00060 -0.00114
Hf24 -0.00101 0.00009 0.00046

Hf4 moved by 0.00743 0.01303 0.00000
Ga1 -0.00078 -0.00065 0.00037
Ga2 0.00063 -0.00079 -0.00088
Ga3 0.00028 0.00136 0.00041
Mo1 0.02077 0.00153 -0.00074
Mo2 0.00001 0.00025 0.00115
Mo3 -0.00012 -0.00033 0.00059
Mo4 -0.00070 -0.00136 -0.00105
Mo5 0.02138 0.03391 -0.00035
Mo6 -0.00831 0.01947 0.00022
Mo7 -0.00079 0.00021 0.00146
Mo8 0.00001 0.00051 0.00250
Mo9 0.00098 0.00027 0.00081
Mo10 -0.00003 0.00053 -0.00155
Mo11 0.00082 0.00079 -0.00139
Mo12 -0.00010 -0.00082 -0.00080
Hf1 0.00062 0.00047 0.00453
Hf2 0.00002 -0.00150 0.00528
Hf3 0.01799 0.03116 -0.00745
Hf4 -0.05885 -0.08763 0.00150
Hf5 0.00065 0.00180 0.00301
Hf6 0.00058 -0.00041 -0.00397
Hf7 0.01850 0.02733 0.00192
Hf8 -0.00231 -0.00534 -0.00213
Hf9 -0.00372 -0.00708 -0.00105
Hf10 -0.00472 -0.00526 0.00113
Hf11 -0.00026 0.00063 0.00037
Hf12 0.00004 0.00025 0.00173
Hf13 0.00136 -0.00139 -0.00096
Hf14 -0.00475 -0.00811 -0.00349
Hf15 0.00048 0.00095 -0.00158
Hf16 0.00263 -0.00185 -0.00155
Hf17 -0.00033 -0.00022 -0.00097
Hf18 -0.00073 0.00062 0.00225
Hf19 0.00014 -0.00012 0.00016
Hf20 -0.00066 0.00018 -0.00129
Hf21 -0.00106 0.00074 0.00140
Hf22 -0.00032 0.00031 0.00121
Hf23 0.00152 -0.00053 -0.00119
Hf24 -0.00089 0.00016 0.00040

Hf4 moved by -0.00743 -0.01303 0.00000
Ga1 0.00116 0.00056 -0.00007
Ga2 -0.00195 0.00071 -0.00068
Ga3 0.00059 0.00116 0.00046
Mo1 -0.02040 -0.00117 -0.00087
Mo2 0.00023 0.00008 0.00122
Mo3 -0.00041 0.00011 0.00050
Mo4 -0.00049 -0.00132 -0.00095
Mo5 -0.02096 -0.03524 0.00007
Mo6 0.00954 -0.01899 -0.00092
Mo7 -0.00070 -0.00359 0.00087
Mo8 0.00022 -0.00050 0.00252
Mo9 0.00098 0.00019 0.00080
Mo10 0.00008 0.00017 -0.00172
Mo11 0.00082 0.00112 -0.00125
Mo12 -0.00022 -0.00088 -0.00055
Hf1 0.00113 0.00086 0.00430
Hf2 0.00066 -0.00108 0.00609
Hf3 -0.01950 -0.02714 0.00073
Hf4 0.05490 0.08872 -0.00036
Hf5 -0.00244 -0.00165 0.00288
Hf6 0.00003 0.00146 -0.00431
Hf7 -0.01846 -0.03021 -0.00567
Hf8 0.00341 0.00539 -0.00287
Hf9 0.00281 0.00457 -0.00189
Hf10 0.00281 0.00691 0.00327
Hf11 -0.00019 0.00100 0.00048
Hf12 -0.00015 0.00015 0.00152
Hf13 0.00086 -0.00067 -0.00084
Hf14 0.00611 0.00763 -0.00263
Hf15 0.00049 0.00094 -0.00181
Hf16 0.00161 -0.00046 0.00001
Hf17 -0.00030 -0.00020 -0.00096
Hf18 -0.00083 0.00075 0.00216
Hf19 0.00007 -0.00013 -0.00027
Hf20 -0.00079 0.00032 -0.00115
Hf21 -0.00100 0.00067 0.00118
Hf22 -0.00034 0.00026 0.00140
Hf23 0.00154 -0.00057 -0.00117
Hf24 -0.00093 0.00004 0.00048

Hf4 moved by 0.00070 0.00046 0.01498
Ga1 -0.00002 0.00012 0.00256
Ga2 -0.00046 0.00024 0.00189
Ga3 0.00045 0.00120 -0.00043
Mo1 0.00277 0.00020 0.02752
Mo2 0.00006 0.00014 0.00148
Mo3 -0.00018 -0.00003 0.00067
Mo4 -0.00057 -0.00125 -0.00082
Mo5 0.00087 0.00160 0.02846
Mo6 0.00115 -0.00044 0.02835
Mo7 -0.00173 -0.00253 -0.00083
Mo8 0.00012 -0.00021 0.00378
Mo9 0.00100 0.00019 0.00068
Mo10 0.00001 0.00031 -0.00149
Mo11 0.00076 0.00093 -0.00113
Mo12 -0.00007 -0.00079 -0.00066
Hf1 0.00085 0.00059 0.00403
Hf2 0.00017 -0.00082 0.00489
Hf3 0.00150 -0.00250 0.01320
Hf4 -0.00632 -0.00214 -0.24137
Hf5 -0.00080 -0.00039 0.00263
Hf6 0.00030 0.00056 -0.00213
Hf7 0.00123 0.00454 0.01559
Hf8 0.00101 -0.00073 0.05498
Hf9 -0.00001 -0.00049 0.00051
Hf10 -0.00049 0.00038 0.00349
Hf11 -0.00032 0.00077 0.00079
Hf12 -0.00027 0.00022 0.00153
Hf13 0.00138 -0.00079 -0.00094
Hf14 -0.00236 0.00004 0.05551
Hf15 0.00079 0.00141 -0.00157
Hf16 0.00165 -0.00138 -0.00170
Hf17 -0.00037 -0.00034 -0.00113
Hf18 -0.00070 0.00078 0.00227
Hf19 0.00017 -0.00019 -0.00026
Hf20 -0.00075 0.00032 -0.00164
Hf21 -0.00105 0.00064 0.00120
Hf22 -0.00029 0.00027 0.00121
Hf23 0.00157 -0.00066 -0.00142
Hf24 -0.00105 0.00023 0.00029

Hf4 moved by -0.00070 -0.00046 -0.01498
Ga1 0.00042 -0.00019 -0.00241
Ga2 -0.00084 -0.00031 -0.00360
Ga3 0.00043 0.00131 0.00135
Mo1 -0.00248 0.00018 -0.02911
Mo2 0.00015 0.00020 0.00087
Mo3 -0.00034 -0.00019 0.00041
Mo4 -0.00062 -0.00143 -0.00119
Mo5 -0.00044 -0.00300 -0.02862
Mo6 0.00010 0.00092 -0.02916
Mo7 0.00028 -0.00074 0.00334
Mo8 0.00012 0.00021 0.00128
Mo9 0.00096 0.00028 0.00092
Mo10 0.00005 0.00039 -0.00178
Mo11 0.00088 0.00100 -0.00151
Mo12 -0.00024 -0.00090 -0.00068
Hf1 0.00090 0.00079 0.00472
Hf2 0.00051 -0.00181 0.00639
Hf3 -0.00207 0.00608 -0.02044
Hf4 0.00206 0.00312 0.24314
Hf5 -0.00101 0.00052 0.00314
Hf6 0.00031 0.00048 -0.00614
Hf7 -0.00196 -0.00690 -0.01995
Hf8 0.00008 0.00079 -0.05690
Hf9 -0.00088 -0.00211 -0.00330
Hf10 -0.00161 0.00136 0.00107
Hf11 -0.00010 0.00087 0.00010
Hf12 0.00016 0.00018 0.00170
Hf13 0.00083 -0.00132 -0.00090
Hf14 0.00403 -0.00048 -0.06421
Hf15 0.00016 0.00043 -0.00187
Hf16 0.00262 -0.00094 0.00021
Hf17 -0.00025 -0.00008 -0.00080
Hf18 -0.00087 0.00060 0.00213
Hf19 0.00003 -0.00006 0.00014
Hf20 -0.00069 0.00018 -0.00079
Hf21 -0.00101 0.00076 0.00138
Hf22 -0.00037 0.00030 0.00140
Hf23 0.00149 -0.00046 -0.00092
Hf24 -0.00077 -0.00005 0.00059

Hf5 moved by 0.01500 0.00000 0.00000
Ga1 0.02618 0.03688 0.00016
Ga2 0.02556 -0.03540 -0.00112
Ga3 0.00036 0.00124 0.00044
Mo1 0.00255 0.00014 -0.00047
Mo2 0.00246 0.00005 0.00151
Mo3 0.00217 0.00014 0.00027
Mo4 -0.00066 -0.00134 -0.00101
Mo5 -0.00011 -0.00109 -0.00002
Mo6 0.00023 0.00062 -0.00029
Mo7 -0.00064 -0.00153 0.00126
Mo8 -0.00109 -0.00021 0.00232
Mo9 0.00096 0.00016 0.00089
Mo10 0.00004 0.00038 -0.00176
Mo11 0.00042 0.00106 -0.00134
Mo12 -0.00018 -0.00100 -0.00002
Hf1 0.00267 0.00126 0.00413
Hf2 0.00401 -0.00126 0.00594
Hf3 0.00320 0.00212 -0.00401
Hf4 0.00092 0.00059 0.00087
Hf5 -0.09060 -0.00178 0.00347
Hf6 -0.00687 0.00019 -0.00442
Hf7 0.00252 -0.00127 -0.00192
Hf8 0.02543 -0.00027 -0.00237
Hf9 -0.00053 -0.00095 -0.00158
Hf10 -0.00083 0.00051 0.00229
Hf11 -0.00032 0.00073 0.00054
Hf12 -0.00007 0.00027 0.00154
Hf13 0.00092 -0.00101 -0.00111
Hf14 0.00069 -0.00027 -0.00332
Hf15 0.00042 0.00101 -0.00173
Hf16 0.00231 -0.00126 -0.00075
Hf17 -0.00024 -0.00026 -0.00098
Hf18 -0.00078 0.00076 0.00206
Hf19 -0.00029 0.00011 -0.00017
Hf20 -0.00039 0.00023 -0.00110
Hf21 -0.00091 0.00064 0.00116
Hf22 -0.00038 0.00029 0.00140
Hf23 0.00166 -0.00069 -0.00090
Hf24 -0.00082 0.00023 0.00016

Hf5 moved by -0.01500 0.00000 0.00000
Ga1 -0.02580 -0.03700 -0.00019
Ga2 -0.02684 0.03530 -0.00077
Ga3 0.00051 0.00127 0.00043
Mo1 -0.00215 0.00020 -0.00082
Mo2 -0.00225 0.00030 0.00096
Mo3 -0.00267 -0.00035 0.00095
Mo4 -0.00053 -0.00135 -0.00099
Mo5 0.00056 -0.00018 0.00023
Mo6 0.00101 -0.00017 -0.00010
Mo7 -0.00085 -0.00178 0.00114
Mo8 0.00132 0.00021 0.00271
Mo9 0.00099 0.00031 0.00073
Mo10 0.00002 0.00031 -0.00151
Mo11 0.00122 0.00089 -0.00127
Mo12 -0.00014 -0.00071 -0.00135
Hf1 -0.00096 -0.00058 0.00459
Hf2 -0.00332 -0.00068 0.00533
Hf3 -0.00384 0.00133 -0.00338
Hf4 -0.00503 0.00042 0.00094
Hf5 0.08879 0.00199 0.00313
Hf6 0.00749 0.00082 -0.00448
Hf7 -0.00337 -0.00104 -0.00252
Hf8 -0.02426 0.00039 -0.00212
Hf9 -0.00032 -0.00163 -0.00123
Hf10 -0.00114 0.00123 0.00222
Hf11 -0.00012 0.00091 0.00033
Hf12 -0.00004 0.00013 0.00170
Hf13 0.00130 -0.00105 -0.00062
Hf14 0.00074 -0.00019 -0.00354
Hf15 0.00056 0.00085 -0.00169
Hf16 0.00192 -0.00107 -0.00079
Hf17 -0.00039 -0.00016 -0.00096
Hf18 -0.00079 0.00062 0.00237
Hf19 0.00049 -0.00032 -0.00002
Hf20 -0.00108 0.00027 -0.00129
Hf21 -0.00114 0.00074 0.00145
Hf22 -0.00028 0.00029 0.00120
Hf23 0.00140 -0.00046 -0.00150
Hf24 -0.00100 -0.00005 0.00073

Hf5 moved by 0.00743 0.01303 0.00000
Ga1 0.05229 0.08065 -0.00086
Ga2 -0.02564 0.04131 -0.00146
Ga3 0.00035 0.00130 0.00053
Mo1 0.00127 -0.00048 -0.00059
Mo2 0.00000 0.00029 0.00101
Mo3 0.00242 -0.00024 0.00022
Mo4 -0.00066 -0.00136 -0.00102
Mo5 0.00088 -0.00118 0.00019
Mo6 -0.00051 0.00028 -0.00036
Mo7 -0.00058 -0.00157 0.00113
Mo8 -0.00035 0.00268 0.00265
Mo9 0.00087 0.00021 0.00076
Mo10 0.00013 0.00033 -0.00172
Mo11 0.00066 0.00098 -0.00175
Mo12 0.00014 -0.00086 -0.00032
Hf1 0.00204 0.00902 0.00273
Hf2 0.00222 0.00708 0.00815
Hf3 0.00163 0.00494 0.00092
Hf4 -0.00069 0.00234 0.00050
Hf5 -0.04702 -0.13809 0.00369
Hf6 -0.00352 -0.00700 -0.00416
Hf7 0.00120 0.00219 -0.00676
Hf8 0.01316 -0.00269 -0.00153
Hf9 -0.00061 -0.00134 -0.00184
Hf10 -0.00111 0.00094 0.00277
Hf11 -0.00038 0.00074 0.00041
Hf12 -0.00004 0.00024 0.00150
Hf13 0.00109 -0.00108 -0.00100
Hf14 0.00071 -0.00045 -0.00333
Hf15 0.00051 0.00091 -0.00173
Hf16 0.00232 -0.00124 -0.00070
Hf17 -0.00029 -0.00020 -0.00092
Hf18 -0.00065 0.00057 0.00220
Hf19 -0.00001 -0.00022 -0.00028
Hf20 -0.00063 0.00014 -0.00111
Hf21 -0.00105 0.00099 0.00144
Hf22 -0.00035 0.00026 0.00137
Hf23 0.00121 -0.00050 -0.00132
Hf24 -0.00104 0.00012 0.00054

Hf5 moved by -0.00743 -0.01303 0.00000
Ga1 -0.05192 -0.08078 -0.00069
Ga2 0.02433 -0.04138 -0.00078
Ga3 0.00052 0.00121 0.00037
Mo1 -0.00087 0.00082 -0.00075
Mo2 0.00020 0.00006 0.00139
Mo3 -0.00292 0.00006 0.00101
Mo4 -0.00052 -0.00132 -0.00098
Mo5 -0.00041 -0.00008 -0.00001
Mo6 0.00172 0.00016 -0.00011
Mo7 -0.00089 -0.00171 0.00127
Mo8 0.00061 -0.00268 0.00227
Mo9 0.00108 0.00026 0.00086
Mo10 -0.00007 0.00037 -0.00154
Mo11 0.00096 0.00094 -0.00082
Mo12 -0.00043 -0.00080 -0.00101
Hf1 -0.00079 -0.00784 0.00627
Hf2 -0.00103 -0.00965 0.00344
Hf3 -0.00208 -0.00163 -0.00848
Hf4 -0.00343 -0.00131 0.00143
Hf5 0.04525 0.13844 0.00460
Hf6 0.00413 0.00799 -0.00446
Hf7 -0.00223 -0.00436 0.00199
Hf8 -0.01201 0.00275 -0.00303
Hf9 -0.00025 -0.00128 -0.00098
Hf10 -0.00088 0.00083 0.00174
Hf11 -0.00006 0.00090 0.00043
Hf12 -0.00007 0.00016 0.00174
Hf13 0.00113 -0.00097 -0.00070
Hf14 0.00073 -0.00005 -0.00355
Hf15 0.00047 0.00095 -0.00169
Hf16 0.00192 -0.00112 -0.00083
Hf17 -0.00035 -0.00022 -0.00103
Hf18 -0.00091 0.00081 0.00222
Hf19 0.00021 0.00002 0.00013
Hf20 -0.00082 0.00035 -0.00131
Hf21 -0.00102 0.00042 0.00115
Hf22 -0.00031 0.00031 0.00123
Hf23 0.00184 -0.00067 -0.00109
Hf24 -0.00080 0.00004 0.00031

Hf5 moved by 0.00070 0.00046 0.01498
Ga1 0.00280 0.00444 0.00663
Ga2 -0.00068 0.00094 0.00575
Ga3 0.00051 0.00119 0.00061
Mo1 0.00037 0.00044 -0.00553
Mo2 0.00043 -0.00032 0.00653
Mo3 -0.00022 -0.00018 0.00537
Mo4 -0.00061 -0.00141 -0.00086
Mo5 0.00039 -0.00080 -0.00003
Mo6 0.00034 -0.00003 -0.00069
Mo7 -0.00030 -0.00095 0.00162
Mo8 -0.00053 0.00011 0.00551
Mo9 0.00087 0.00025 0.00088
Mo10 0.00008 0.00044 -0.00133
Mo11 0.00119 0.00064 -0.00191
Mo12 0.00042 -0.00120 -0.00122
Hf1 0.00024 -0.00699 0.01099
Hf2 0.00107 0.00692 0.01314
Hf3 -0.00049 -0.00482 0.00128
Hf4 -0.00226 0.00083 0.00037
Hf5 -0.00495 -0.00529 -0.12436
Hf6 0.00060 0.00015 0.04955
Hf7 -0.00017 0.00574 0.00142
Hf8 0.00218 -0.00050 0.02901
Hf9 -0.00090 -0.00180 -0.00167
Hf10 -0.00110 0.00119 0.00234
Hf11 -0.00019 0.00050 0.00021
Hf12 -0.00008 0.00031 0.00154
Hf13 0.00110 -0.00106 -0.00107
Hf14 0.00079 -0.00030 -0.00346
Hf15 0.00065 0.00086 -0.00209
Hf16 0.00215 -0.00133 -0.00037
Hf17 -0.00022 -0.00023 -0.00074
Hf18 -0.00080 0.00056 0.00222
Hf19 -0.00019 -0.00008 0.00059
Hf20 -0.00109 0.00034 -0.00223
Hf21 -0.00119 0.00069 0.00176
Hf22 -0.00027 0.00021 0.00114
Hf23 0.00179 0.00008 -0.00092
Hf24 -0.00172 0.00047 0.00002

Hf5 moved by -0.00070 -0.00046 -0.01498
Ga1 -0.00252 -0.00473 -0.00599
Ga2 -0.00059 -0.00102 -0.00698
Ga3 0.00036 0.00132 0.00027
Mo1 0.00003 -0.00008 0.00419
Mo2 -0.00024 0.00069 -0.00407
Mo3 -0.00027 -0.00002 -0.00420
Mo4 -0.00057 -0.00128 -0.00113
Mo5 0.00009 -0.00046 0.00022
Mo6 0.00085 0.00049 0.00021
Mo7 -0.00118 -0.00233 0.00080
Mo8 0.00077 -0.00009 -0.00050
Mo9 0.00109 0.00021 0.00073
Mo10 -0.00001 0.00026 -0.00193
Mo11 0.00045 0.00130 -0.00072
Mo12 -0.00075 -0.00052 -0.00015
Hf1 0.00153 0.00822 -0.00171
Hf2 -0.00029 -0.00941 -0.00139
Hf3 -0.00015 0.00830 -0.00893
Hf4 -0.00187 0.00017 0.00090
Hf5 0.00319 0.00569 0.12692
Hf6 -0.00001 0.00084 -0.05586
Hf7 -0.00062 -0.00809 -0.00620
Hf8 -0.00112 0.00055 -0.03282
Hf9 0.00004 -0.00079 -0.00116
Hf10 -0.00086 0.00053 0.00215
Hf11 -0.00025 0.00114 0.00065
Hf12 -0.00003 0.00010 0.00169
Hf13 0.00110 -0.00101 -0.00065
Hf14 0.00065 -0.00019 -0.00344
Hf15 0.00034 0.00101 -0.00132
Hf16 0.00210 -0.00102 -0.00119
Hf17 -0.00043 -0.00019 -0.00120
Hf18 -0.00075 0.00082 0.00221
Hf19 0.00038 -0.00013 -0.00072
Hf20 -0.00036 0.00015 -0.00032
Hf21 -0.00087 0.00070 0.00084
Hf22 -0.00039 0.00035 0.00147
Hf23 0.00128 -0.00125 -0.00151
Hf24 -0.00009 -0.00026 0.00085

Hf6 moved by 0.01500 0.00000 0.00000
Ga1 -0.00004 0.00055 -0.00034
Ga2 -0.00061 -0.00067 -0.00035
Ga3 0.00042 0.00125 0.00037
Mo1 -0.00024 0.00022 -0.00066
Mo2 0.01218 0.01775 0.00089
Mo3 0.01203 -0.01732 0.00089
Mo4 -0.00047 -0.00134 -0.00092
Mo5 0.00035 -0.00045 -0.00006
Mo6 0.00066 0.00009 -0.00008
Mo7 -0.00088 -0.00156 0.00112
Mo8 0.04015 -0.00001 0.00275
Mo9 0.00101 0.00034 0.00066
Mo10 -0.00004 0.00028 -0.00152
Mo11 0.00064 0.00089 -0.00146
Mo12 -0.00060 -0.00094 -0.00086
Hf1 0.03760 0.00063 0.00437
Hf2 0.03614 -0.00004 0.00459
Hf3 -0.00094 0.00169 -0.00385
Hf4 -0.00141 0.00043 0.00070
Hf5 -0.00807 -0.00021 0.00402
Hf6 -0.11988 -0.00076 -0.00431
Hf7 -0.00118 -0.00109 -0.00227
Hf8 0.00397 -0.00010 -0.00201
Hf9 -0.00031 -0.00139 -0.00140
Hf10 -0.00105 0.00084 0.00222
Hf11 -0.00020 0.00081 0.00042
Hf12 -0.00003 0.00014 0.00161
Hf13 0.00111 -0.00107 -0.00076
Hf14 0.00099 -0.00016 -0.00342
Hf15 0.00040 0.00095 -0.00175
Hf16 0.00216 -0.00120 -0.00070
Hf17 -0.00049 -0.00017 -0.00118
Hf18 -0.00044 0.00062 0.00227
Hf19 -0.00364 0.00002 -0.00026
Hf20 -0.00118 0.00019 -0.00035
Hf21 -0.00081 0.00068 0.00136
Hf22 -0.00027 0.00033 0.00125
Hf23 -0.00626 -0.00051 -0.00178
Hf24 -0.00076 0.00031 0.00081

Hf6 moved by -0.01500 0.00000 0.00000
Ga1 0.00044 -0.00064 0.00068
Ga2 -0.00071 0.00061 -0.00119
Ga3 0.00045 0.00126 0.00050
Mo1 0.00064 0.00013 -0.00068
Mo2 -0.01195 -0.01741 0.00167
Mo3 -0.01260 0.01714 0.00037
Mo4 -0.00072 -0.00134 -0.00107
Mo5 0.00012 -0.00080 0.00017
Mo6 0.00055 0.00036 -0.00042
Mo7 -0.00061 -0.00175 0.00125
Mo8 -0.03990 0.00001 0.00291
Mo9 0.00095 0.00012 0.00096
Mo10 0.00010 0.00041 -0.00174
Mo11 0.00100 0.00103 -0.00125
Mo12 0.00025 -0.00078 -0.00055
Hf1 -0.03586 -0.00032 0.00353
Hf2 -0.03545 -0.00162 0.00576
Hf3 0.00031 0.00186 -0.00368
Hf4 -0.00273 0.00055 0.00077
Hf5 0.00628 0.00039 0.00274
Hf6 0.12049 0.00179 -0.00377
Hf7 0.00034 -0.00130 -0.00233
Hf8 -0.00282 0.00017 -0.00216
Hf9 -0.00054 -0.00118 -0.00143
Hf10 -0.00092 0.00088 0.00230
Hf11 -0.00024 0.00084 0.00043
Hf12 -0.00008 0.00027 0.00163
Hf13 0.00110 -0.00100 -0.00093
Hf14 0.00046 -0.00031 -0.00351
Hf15 0.00058 0.00092 -0.00167
Hf16 0.00209 -0.00113 -0.00083
Hf17 -0.00014 -0.00023 -0.00076
Hf18 -0.00111 0.00075 0.00213
Hf19 0.00384 -0.00031 0.00029
Hf20 -0.00027 0.00030 -0.00238
Hf21 -0.00127 0.00072 0.00123
Hf22 -0.00039 0.00023 0.00137
Hf23 0.00933 -0.00049 -0.00042
Hf24 -0.00105 -0.00013 0.00007

Hf6 moved by 0.00743 0.01303 0.00000
Ga1 0.00099 -0.00048 0.00001
Ga2 -0.00157 -0.00111 -0.00033
Ga3 0.00042 0.00127 0.00049
Mo1 0.00004 0.00066 -0.00061
Mo2 0.02312 0.03739 0.00137
Mo3 -0.01052 0.01881 0.00084
Mo4 -0.00056 -0.00139 -0.00115
Mo5 0.00012 -0.00055 -0.00020
Mo6 0.00086 0.00004 -0.00022
Mo7 -0.00098 -0.00168 0.00113
Mo8 0.01950 -0.00072 0.00239
Mo9 0.00106 0.00033 0.00081
Mo10 -0.00009 0.00039 -0.00153
Mo11 0.00058 0.00093 -0.00079
Mo12 -0.00018 -0.00138 -0.00089
Hf1 0.01894 0.03041 0.00868
Hf2 0.01930 0.02675 0.00058
Hf3 -0.00062 0.00131 -0.00433
Hf4 -0.00183 -0.00042 0.00079
Hf5 -0.00472 -0.00741 0.00362
Hf6 -0.06039 -0.09524 -0.00443
Hf7 -0.00095 -0.00130 -0.00206
Hf8 0.00228 0.00176 -0.00193
Hf9 -0.00031 -0.00132 -0.00163
Hf10 -0.00106 0.00091 0.00248
Hf11 -0.00027 0.00087 0.00038
Hf12 -0.00009 0.00008 0.00166
Hf13 0.00116 -0.00086 -0.00082
Hf14 0.00089 -0.00020 -0.00344
Hf15 0.00055 0.00087 -0.00173
Hf16 0.00220 -0.00126 -0.00074
Hf17 -0.00048 -0.00036 -0.00086
Hf18 -0.00065 0.00093 0.00226
Hf19 -0.00188 -0.00297 -0.00021
Hf20 -0.00093 0.00081 -0.00082
Hf21 -0.00079 0.00108 0.00115
Hf22 -0.00030 0.00041 0.00125
Hf23 -0.00214 -0.00764 -0.00154
Hf24 -0.00074 0.00029 0.00034

Hf6 moved by -0.00743 -0.01303 0.00000
Ga1 -0.00060 0.00039 0.00022
Ga2 0.00027 0.00104 -0.00128
Ga3 0.00045 0.00124 0.00038
Mo1 0.00035 -0.00032 -0.00072
Mo2 -0.02289 -0.03700 0.00157
Mo3 0.00998 -0.01901 0.00043
Mo4 -0.00063 -0.00129 -0.00085
Mo5 0.00034 -0.00070 0.00032
Mo6 0.00036 0.00041 -0.00027
Mo7 -0.00051 -0.00163 0.00124
Mo8 -0.01927 0.00068 0.00286
Mo9 0.00090 0.00013 0.00082
Mo10 0.00016 0.00030 -0.00173
Mo11 0.00108 0.00101 -0.00188
Mo12 -0.00016 -0.00036 -0.00051
Hf1 -0.01804 -0.02865 -0.00062
Hf2 -0.01782 -0.02975 0.00992
Hf3 -0.00004 0.00224 -0.00317
Hf4 -0.00230 0.00140 0.00069
Hf5 0.00293 0.00757 0.00309
Hf6 0.06098 0.09625 -0.00394
Hf7 0.00013 -0.00108 -0.00253
Hf8 -0.00115 -0.00170 -0.00218
Hf9 -0.00054 -0.00126 -0.00119
Hf10 -0.00091 0.00083 0.00203
Hf11 -0.00017 0.00078 0.00048
Hf12 -0.00002 0.00032 0.00158
Hf13 0.00105 -0.00121 -0.00088
Hf14 0.00054 -0.00028 -0.00347
Hf15 0.00043 0.00100 -0.00169
Hf16 0.00204 -0.00107 -0.00080
Hf17 -0.00014 -0.00007 -0.00108
Hf18 -0.00090 0.00045 0.00216
Hf19 0.00200 0.00279 0.00024
Hf20 -0.00053 -0.00030 -0.00190
Hf21 -0.00130 0.00035 0.00143
Hf22 -0.00036 0.00016 0.00138
Hf23 0.00534 0.00644 -0.00068
Hf24 -0.00110 -0.00009 0.00054

Hf6 moved by 0.00070 0.00046 0.01498
Ga1 0.00060 -0.00018 0.00263
Ga2 -0.00105 -0.00046 0.00136
Ga3 0.00042 0.00126 0.00038
Mo1 0.00018 0.00001 0.00098
Mo2 0.00326 0.00103 0.03100
Mo3 -0.00152 -0.00020 0.03023
Mo4 -0.00061 -0.00135 -0.00110
Mo5 0.00005 -0.00072 0.00030
Mo6 0.00080 0.00034 -0.00007
Mo7 -0.00100 -0.00184 0.00106
Mo8 0.00174 0.00156 0.03440
Mo9 0.00099 0.00021 0.00057
Mo10 -0.00001 0.00033 -0.00182
Mo11 0.00076 0.00216 -0.00079
Mo12 -0.00096 -0.00147 -0.00001
Hf1 0.00277 0.00754 0.01858
Hf2 0.00096 -0.00570 0.02182
Hf3 -0.00025 0.00204 -0.00497
Hf4 -0.00187 0.00055 0.00275
Hf5 -0.00119 0.00001 0.05445
Hf6 -0.00563 -0.00297 -0.22483
Hf7 -0.00055 -0.00122 -0.00259
Hf8 0.00060 0.00011 -0.00279
Hf9 -0.00045 -0.00113 -0.00146
Hf10 -0.00089 0.00064 0.00187
Hf11 -0.00019 0.00091 0.00037
Hf12 -0.00002 0.00016 0.00175
Hf13 0.00113 -0.00102 -0.00080
Hf14 0.00080 -0.00006 -0.00378
Hf15 0.00042 0.00100 -0.00163
Hf16 0.00211 -0.00113 -0.00091
Hf17 -0.00045 -0.00024 -0.00056
Hf18 -0.00084 0.00072 0.00087
Hf19 -0.00036 -0.00026 -0.00127
Hf20 0.00061 -0.00041 0.03999
Hf21 -0.00094 0.00083 0.00090
Hf22 -0.00036 0.00037 0.00126
Hf23 0.00079 -0.00087 0.00031
Hf24 0.00014 -0.00055 0.00156

Hf6 moved by -0.00070 -0.00046 -0.01498
Ga1 -0.00022 0.00007 -0.00226
Ga2 -0.00023 0.00037 -0.00288
Ga3 0.00044 0.00125 0.00050
Mo1 0.00022 0.00034 -0.00235
Mo2 -0.00305 -0.00051 -0.02849
Mo3 0.00102 -0.00001 -0.02900
Mo4 -0.00058 -0.00133 -0.00089
Mo5 0.00041 -0.00054 -0.00016
Mo6 0.00041 0.00012 -0.00041
Mo7 -0.00048 -0.00146 0.00130
Mo8 -0.00135 -0.00161 -0.02922
Mo9 0.00097 0.00025 0.00104
Mo10 0.00008 0.00036 -0.00145
Mo11 0.00086 -0.00023 -0.00186
Mo12 0.00063 -0.00022 -0.00133
Hf1 -0.00113 -0.00618 -0.00995
Hf2 -0.00034 0.00297 -0.01076
Hf3 -0.00038 0.00157 -0.00247
Hf4 -0.00227 0.00044 -0.00124
Hf5 -0.00058 0.00026 -0.05100
Hf6 0.00621 0.00396 0.21745
Hf7 -0.00028 -0.00123 -0.00190
Hf8 0.00053 -0.00005 -0.00129
Hf9 -0.00041 -0.00146 -0.00137
Hf10 -0.00107 0.00109 0.00263
Hf11 -0.00026 0.00073 0.00049
Hf12 -0.00009 0.00024 0.00149
Hf13 0.00108 -0.00105 -0.00091
Hf14 0.00065 -0.00041 -0.00316
Hf15 0.00057 0.00086 -0.00177
Hf16 0.00214 -0.00121 -0.00062
Hf17 -0.00019 -0.00018 -0.00141
Hf18 -0.00071 0.00066 0.00354
Hf19 0.00057 0.00001 0.00108
Hf20 -0.00204 0.00087 -0.04092
Hf21 -0.00113 0.00059 0.00168
Hf22 -0.00031 0.00020 0.00136
Hf23 0.00225 -0.00025 -0.00280
Hf24 -0.00194 0.00074 -0.00067

Hf7 moved by 0.01500 0.00000 0.00000
Ga1 0.01045 0.00161 0.01304
Ga2 0.00957 -0.00189 -0.01264
Ga3 0.00057 0.00133 0.00067
Mo1 0.00660 0.00004 -0.00048
Mo2 0.00017 0.00053 0.00085
Mo3 -0.00008 -0.00059 0.00090
Mo4 -0.00065 -0.00131 -0.00119
Mo5 0.00650 -0.00171 0.00182
Mo6 0.00733 0.00156 -0.00224
Mo7 -0.00064 -0.00205 0.00218
Mo8 0.00033 0.00012 0.00267
Mo9 0.00096 0.00017 0.00063
Mo10 0.00002 0.00034 -0.00166
Mo11 0.00081 0.00094 -0.00120
Mo12 -0.00027 -0.00084 -0.00054
Hf1 0.00222 0.00030 0.00459
Hf2 0.00024 -0.00116 0.00532
Hf3 0.04084 0.00232 -0.00315
Hf4 0.03422 0.00055 0.00016
Hf5 0.00205 0.00046 0.00296
Hf6 -0.00046 0.00034 -0.00427
Hf7 -0.11225 -0.00228 -0.00274
Hf8 0.00161 0.00033 -0.00209
Hf9 0.00092 -0.00081 -0.00222
Hf10 -0.00515 0.00131 0.00182
Hf11 -0.00002 0.00073 0.00043
Hf12 -0.00018 0.00020 0.00185
Hf13 0.00101 -0.00073 -0.00040
Hf14 -0.00666 -0.00089 -0.00321
Hf15 0.00070 0.00064 -0.00186
Hf16 0.00171 -0.00088 -0.00141
Hf17 -0.00027 -0.00026 -0.00092
Hf18 -0.00082 0.00079 0.00207
Hf19 0.00009 -0.00015 -0.00019
Hf20 -0.00092 0.00035 -0.00127
Hf21 -0.00098 0.00083 0.00122
Hf22 -0.00035 0.00026 0.00132
Hf23 0.00167 -0.00054 -0.00129
Hf24 -0.00092 0.00004 0.00049

Hf7 moved by -0.01500 0.00000 0.00000
Ga1 -0.00997 -0.00157 -0.01245
Ga2 -0.01097 0.00193 0.01138
Ga3 0.00030 0.00119 0.00021
Mo1 -0.00621 0.00049 -0.00081
Mo2 0.00007 -0.00017 0.00150
Mo3 -0.00046 0.00037 0.00016
Mo4 -0.00054 -0.00137 -0.00082
Mo5 -0.00593 0.00050 -0.00198
Mo6 -0.00621 -0.00106 0.00145
Mo7 -0.00084 -0.00126 0.00022
Mo8 -0.00009 -0.00012 0.00235
Mo9 0.00100 0.00029 0.00099
Mo10 0.00004 0.00036 -0.00159
Mo11 0.00083 0.00098 -0.00144
Mo12 -0.00006 -0.00086 -0.00080
Hf1 -0.00048 0.00098 0.00427
Hf2 0.00043 -0.00141 0.00606
Hf3 -0.04155 0.00342 -0.00393
Hf4 -0.03836 -0.00059 0.00038
Hf5 -0.00384 -0.00013 0.00281
Hf6 0.00106 0.00072 -0.00408
Hf7 0.11156 -0.00145 -0.00180
Hf8 -0.00052 -0.00075 -0.00129
Hf9 -0.00177 -0.00174 -0.00071
Hf10 0.00318 0.00035 0.00262
Hf11 -0.00043 0.00092 0.00042
Hf12 0.00007 0.00021 0.00139
Hf13 0.00118 -0.00139 -0.00123
Hf14 0.00809 0.00047 -0.00377
Hf15 0.00027 0.00123 -0.00156
Hf16 0.00256 -0.00146 -0.00013
Hf17 -0.00035 -0.00016 -0.00102
Hf18 -0.00074 0.00059 0.00234
Hf19 0.00011 -0.00009 0.00006
Hf20 -0.00052 0.00014 -0.00114
Hf21 -0.00109 0.00058 0.00136
Hf22 -0.00032 0.00031 0.00130
Hf23 0.00139 -0.00057 -0.00108
Hf24 -0.00089 0.00015 0.00039

Hf7 moved by 0.00743 0.01303 0.00000
Ga1 0.01087 0.00378 0.01484
Ga2 -0.00098 0.00185 0.00104
Ga3 0.00058 0.00134 0.00057
Mo1 0.00393 0.00688 0.00450
Mo2 -0.00012 0.00029 0.00111
Mo3 0.00020 -0.00037 0.00070
Mo4 -0.00060 -0.00130 -0.00115
Mo5 0.00317 0.00564 -0.00117
Mo6 0.00443 0.00774 -0.00244
Mo7 -0.00116 -0.00217 0.00220
Mo8 0.00020 0.00025 0.00228
Mo9 0.00109 0.00029 0.00065
Mo10 -0.00012 0.00032 -0.00183
Mo11 0.00083 0.00082 -0.00111
Mo12 -0.00014 -0.00081 -0.00062
Hf1 0.00150 0.00115 0.00670
Hf2 0.00019 -0.00121 0.00181
Hf3 0.02056 0.05576 -0.00663
Hf4 0.01602 0.02946 0.00428
Hf5 0.00046 0.00350 0.00896
Hf6 0.00002 0.00026 -0.00419
Hf7 -0.05676 -0.11168 -0.02043
Hf8 0.00117 0.00703 -0.00800
Hf9 -0.00014 -0.00018 -0.00195
Hf10 -0.00311 -0.00341 0.00246
Hf11 0.00005 0.00087 0.00070
Hf12 -0.00017 0.00026 0.00164
Hf13 0.00160 -0.00022 -0.00078
Hf14 -0.00346 -0.00689 -0.00299
Hf15 0.00084 0.00059 -0.00173
Hf16 0.00169 -0.00114 -0.00097
Hf17 -0.00038 -0.00018 -0.00099
Hf18 -0.00067 0.00078 0.00212
Hf19 0.00011 -0.00027 -0.00008
Hf20 -0.00077 0.00028 -0.00103
Hf21 -0.00105 0.00070 0.00112
Hf22 -0.00034 0.00022 0.00132
Hf23 0.00147 -0.00029 -0.00131
Hf24 -0.00096 0.00010 0.00042

Hf7 moved by -0.00743 -0.01303 0.00000
Ga1 -0.01032 -0.00389 -0.01403
Ga2 -0.00015 -0.00201 -0.00287
Ga3 0.00028 0.00116 0.00033
Mo1 -0.00334 -0.00644 -0.00609
Mo2 0.00032 0.00007 0.00126
Mo3 -0.00071 0.00015 0.00036
Mo4 -0.00058 -0.00138 -0.00084
Mo5 -0.00263 -0.00694 0.00135
Mo6 -0.00321 -0.00745 0.00166
Mo7 -0.00031 -0.00108 0.00022
Mo8 0.00005 -0.00025 0.00273
Mo9 0.00087 0.00017 0.00097
Mo10 0.00018 0.00038 -0.00143
Mo11 0.00080 0.00109 -0.00152
Mo12 -0.00018 -0.00088 -0.00072
Hf1 0.00029 0.00018 0.00219
Hf2 0.00046 -0.00139 0.00948
Hf3 -0.01935 -0.05379 -0.00060
Hf4 -0.02102 -0.02804 -0.00378
Hf5 -0.00227 -0.00345 -0.00296
Hf6 0.00060 0.00077 -0.00411
Hf7 0.05491 0.11075 0.01621
Hf8 -0.00058 -0.00692 0.00439
Hf9 -0.00070 -0.00240 -0.00099
Hf10 0.00111 0.00516 0.00200
Hf11 -0.00050 0.00078 0.00014
Hf12 0.00006 0.00013 0.00159
Hf13 0.00054 -0.00187 -0.00088
Hf14 0.00494 0.00637 -0.00389
Hf15 0.00014 0.00129 -0.00169
Hf16 0.00258 -0.00123 -0.00056
Hf17 -0.00024 -0.00024 -0.00095
Hf18 -0.00089 0.00060 0.00229
Hf19 0.00009 0.00003 -0.00004
Hf20 -0.00067 0.00023 -0.00140
Hf21 -0.00102 0.00071 0.00146
Hf22 -0.00032 0.00036 0.00130
Hf23 0.00161 -0.00084 -0.00105
Hf24 -0.00086 0.00009 0.00047

Hf7 moved by 0.00070 0.00046 0.01498
Ga1 0.01846 0.00719 0.03032
Ga2 -0.01764 0.00615 0.02705
Ga3 0.00090 0.00143 0.00039
Mo1 0.00065 0.00579 0.01930
Mo2 0.00166 0.00114 0.00063
Mo3 -0.00172 0.00073 -0.00006
Mo4 -0.00055 -0.00147 -0.00102
Mo5 0.00665 -0.00361 0.01723
Mo6 -0.00557 -0.00192 0.01690
Mo7 -0.00154 -0.00125 0.00077
Mo8 0.00015 0.00038 0.00367
Mo9 0.00090 0.00023 0.00096
Mo10 0.00016 0.00047 -0.00162
Mo11 0.00082 0.00089 -0.00149
Mo12 -0.00001 -0.00060 -0.00034
Hf1 0.00093 0.00277 0.00648
Hf2 0.00038 0.00233 0.00787
Hf3 0.00047 0.00732 -0.00652
Hf4 0.00052 0.00532 0.01848
Hf5 -0.00048 -0.00506 0.00702
Hf6 0.00030 0.00078 -0.00448
Hf7 -0.00609 -0.02631 -0.13945
Hf8 0.00095 -0.00202 0.00360
Hf9 -0.00104 -0.00139 -0.00306
Hf10 0.00115 -0.00040 -0.00048
Hf11 -0.00018 0.00054 -0.00005
Hf12 -0.00008 -0.00001 0.00185
Hf13 0.00080 -0.00104 -0.00071
Hf14 -0.00062 0.00051 -0.00262
Hf15 0.00040 0.00108 -0.00118
Hf16 0.00188 -0.00106 -0.00094
Hf17 -0.00020 -0.00016 -0.00104
Hf18 -0.00071 0.00070 0.00224
Hf19 0.00017 -0.00002 0.00016
Hf20 -0.00078 -0.00011 -0.00094
Hf21 -0.00109 0.00071 0.00129
Hf22 -0.00043 0.00031 0.00131
Hf23 0.00138 -0.00018 -0.00183
Hf24 -0.00100 -0.00011 0.00031

Hf7 moved by -0.00070 -0.00046 -0.01498
Ga1 -0.01725 -0.00667 -0.02874
Ga2 0.01562 -0.00569 -0.02754
Ga3 -0.00002 0.00107 0.00051
Mo1 -0.00027 -0.00609 -0.02143
Mo2 -0.00146 -0.00077 0.00172
Mo3 0.00120 -0.00094 0.00113
Mo4 -0.00064 -0.00122 -0.00099
Mo5 -0.00670 0.00264 -0.01789
Mo6 0.00728 0.00271 -0.01808
Mo7 0.00003 -0.00198 0.00165
Mo8 0.00010 -0.00035 0.00134
Mo9 0.00105 0.00024 0.00066
Mo10 -0.00009 0.00023 -0.00164
Mo11 0.00083 0.00106 -0.00116
Mo12 -0.00031 -0.00110 -0.00100
Hf1 0.00082 -0.00142 0.00235
Hf2 0.00030 -0.00500 0.00366
Hf3 -0.00115 -0.00372 -0.00104
Hf4 -0.00474 -0.00439 -0.01703
Hf5 -0.00134 0.00509 -0.00132
Hf6 0.00031 0.00030 -0.00376
Hf7 0.00532 0.02304 0.13434
Hf8 0.00024 0.00192 -0.00753
Hf9 0.00016 -0.00122 0.00029
Hf10 -0.00312 0.00216 0.00495
Hf11 -0.00025 0.00113 0.00091
Hf12 -0.00001 0.00040 0.00139
Hf13 0.00137 -0.00104 -0.00101
Hf14 0.00208 -0.00095 -0.00406
Hf15 0.00055 0.00077 -0.00224
Hf16 0.00239 -0.00133 -0.00060
Hf17 -0.00042 -0.00027 -0.00089
Hf18 -0.00085 0.00069 0.00217
Hf19 0.00004 -0.00023 -0.00029
Hf20 -0.00067 0.00064 -0.00151
Hf21 -0.00098 0.00069 0.00130
Hf22 -0.00024 0.00026 0.00130
Hf23 0.00167 -0.00094 -0.00052
Hf24 -0.00083 0.00028 0.00058

Hf8 moved by 0.01500 0.00000 0.00000
Ga1 0.02749 -0.03761 0.00022
Ga2 0.02676 0.03889 -0.00090
Ga3 0.00057 0.00131 0.00044
Mo1 -0.00119 -0.00086 -0.00108
Mo2 0.00007 -0.00023 0.00152
Mo3 -0.00014 0.00036 0.00023
Mo4 -0.00053 -0.00136 -0.00100
Mo5 0.00246 -0.00143 0.00058
Mo6 0.00332 0.00130 -0.00039
Mo7 -0.00115 -0.00187 0.00139
Mo8 0.00225 -0.00008 0.00238
Mo9 0.00100 0.00030 0.00100
Mo10 0.00002 0.00038 -0.00170
Mo11 0.00062 0.00093 -0.00131
Mo12 -0.00027 -0.00064 -0.00053
Hf1 0.00376 0.00057 0.00429
Hf2 0.00205 -0.00121 0.00564
Hf3 0.00016 0.00210 -0.00378
Hf4 -0.00789 0.00052 0.00180
Hf5 0.02393 0.00041 0.00358
Hf6 0.00371 0.00057 -0.00443
Hf7 0.00068 -0.00044 -0.00191
Hf8 -0.08751 -0.00229 -0.00357
Hf9 -0.00019 -0.00127 -0.00121
Hf10 -0.00118 0.00116 0.00248
Hf11 -0.00020 0.00101 0.00059
Hf12 0.00003 0.00016 0.00155
Hf13 0.00154 -0.00091 -0.00096
Hf14 0.00014 0.00002 -0.00363
Hf15 0.00029 0.00097 -0.00196
Hf16 0.00215 -0.00161 -0.00092
Hf17 -0.00029 -0.00024 -0.00095
Hf18 -0.00073 0.00070 0.00221
Hf19 0.00025 -0.00014 0.00000
Hf20 -0.00099 0.00022 -0.00128
Hf21 -0.00098 0.00058 0.00126
Hf22 -0.00040 0.00031 0.00129
Hf23 0.00127 -0.00067 -0.00129
Hf24 -0.00087 0.00009 0.00033

Hf8 moved by -0.01500 0.00000 0.00000
Ga1 -0.02708 0.03749 0.00037
Ga2 -0.02808 -0.03899 -0.00039
Ga3 0.00029 0.00120 0.00045
Mo1 0.00160 0.00123 -0.00026
Mo2 0.00017 0.00060 0.00076
Mo3 -0.00042 -0.00057 0.00077
Mo4 -0.00066 -0.00132 -0.00101
Mo5 -0.00201 0.00015 -0.00057
Mo6 -0.00209 -0.00087 -0.00020
Mo7 -0.00032 -0.00141 0.00101
Mo8 -0.00201 0.00009 0.00261
Mo9 0.00097 0.00016 0.00061
Mo10 0.00003 0.00031 -0.00156
Mo11 0.00102 0.00099 -0.00136
Mo12 -0.00005 -0.00107 -0.00082
Hf1 -0.00201 0.00067 0.00440
Hf2 -0.00135 -0.00132 0.00554
Hf3 -0.00086 0.00075 -0.00358
Hf4 0.00377 0.00047 0.00034
Hf5 -0.02577 -0.00025 0.00262
Hf6 -0.00309 0.00049 -0.00418
Hf7 -0.00143 -0.00125 -0.00251
Hf8 0.08867 0.00245 -0.00140
Hf9 -0.00070 -0.00129 -0.00162
Hf10 -0.00076 0.00053 0.00203
Hf11 -0.00025 0.00064 0.00028
Hf12 -0.00014 0.00024 0.00170
Hf13 0.00069 -0.00116 -0.00075
Hf14 0.00129 -0.00051 -0.00322
Hf15 0.00069 0.00090 -0.00146
Hf16 0.00210 -0.00077 -0.00063
Hf17 -0.00034 -0.00018 -0.00098
Hf18 -0.00084 0.00069 0.00221
Hf19 -0.00005 -0.00010 -0.00013
Hf20 -0.00046 0.00028 -0.00117
Hf21 -0.00109 0.00081 0.00133
Hf22 -0.00026 0.00027 0.00132
Hf23 0.00179 -0.00045 -0.00107
Hf24 -0.00094 0.00011 0.00057

Hf8 moved by 0.00743 0.01303 0.00000
Ga1 -0.02616 0.04277 0.00049
Ga2 0.05418 0.08392 -0.00011
Ga3 0.00035 0.00137 0.00037
Mo1 -0.00087 0.00277 -0.00059
Mo2 0.00069 -0.00064 0.00161
Mo3 -0.00074 -0.00026 0.00052
Mo4 -0.00056 -0.00132 -0.00110
Mo5 -0.00002 -0.00160 0.00069
Mo6 0.00338 0.00024 -0.00079
Mo7 -0.00062 -0.00146 0.00171
Mo8 0.00105 -0.00084 0.00220
Mo9 0.00100 0.00026 0.00091
Mo10 0.00005 0.00031 -0.00164
Mo11 0.00074 0.00084 -0.00155
Mo12 -0.00032 -0.00084 -0.00075
Hf1 0.00264 0.00403 -0.00097
Hf2 0.00122 0.00304 0.01114
Hf3 0.00046 0.00892 -0.00234
Hf4 -0.00522 -0.00472 0.00081
Hf5 0.01110 -0.00233 0.00300
Hf6 0.00187 0.00236 -0.00438
Hf7 0.00080 0.00576 -0.00421
Hf8 -0.04515 -0.14362 -0.00323
Hf9 -0.00001 -0.00052 -0.00152
Hf10 -0.00166 0.00195 0.00276
Hf11 -0.00023 0.00093 0.00049
Hf12 -0.00007 0.00018 0.00160
Hf13 0.00132 -0.00135 -0.00134
Hf14 0.00075 -0.00095 -0.00313
Hf15 0.00029 0.00083 -0.00192
Hf16 0.00231 -0.00148 -0.00084
Hf17 -0.00024 -0.00027 -0.00091
Hf18 -0.00086 0.00062 0.00207
Hf19 0.00003 -0.00010 0.00012
Hf20 -0.00086 0.00036 -0.00118
Hf21 -0.00093 0.00072 0.00144
Hf22 -0.00037 0.00034 0.00127
Hf23 0.00147 -0.00048 -0.00119
Hf24 -0.00083 0.00028 0.00049

Hf8 moved by -0.00743 -0.01303 0.00000
Ga1 0.02657 -0.04287 0.00041
Ga2 -0.05552 -0.08405 0.00037
Ga3 0.00051 0.00114 0.00052
Mo1 0.00128 -0.00242 -0.00055
Mo2 -0.00047 0.00100 0.00073
Mo3 0.00020 0.00005 0.00050
Mo4 -0.00063 -0.00136 -0.00089
Mo5 0.00047 0.00031 -0.00060
Mo6 -0.00218 0.00023 0.00022
Mo7 -0.00091 -0.00182 0.00067
Mo8 -0.00082 0.00080 0.00282
Mo9 0.00096 0.00019 0.00072
Mo10 0.00001 0.00039 -0.00163
Mo11 0.00091 0.00108 -0.00109
Mo12 -0.00003 -0.00087 -0.00060
Hf1 -0.00069 -0.00295 0.00993
Hf2 -0.00074 -0.00542 0.00037
Hf3 -0.00152 -0.00550 -0.00538
Hf4 0.00108 0.00570 0.00105
Hf5 -0.01294 0.00246 0.00325
Hf6 -0.00126 -0.00127 -0.00430
Hf7 -0.00119 -0.00805 -0.00063
Hf8 0.04637 0.14386 -0.00353
Hf9 -0.00084 -0.00203 -0.00130
Hf10 -0.00031 -0.00024 0.00174
Hf11 -0.00019 0.00072 0.00038
Hf12 -0.00004 0.00023 0.00165
Hf13 0.00092 -0.00073 -0.00038
Hf14 0.00070 0.00047 -0.00376
Hf15 0.00069 0.00103 -0.00150
Hf16 0.00194 -0.00090 -0.00070
Hf17 -0.00039 -0.00016 -0.00101
Hf18 -0.00070 0.00077 0.00232
Hf19 0.00017 -0.00015 -0.00024
Hf20 -0.00059 0.00014 -0.00129
Hf21 -0.00113 0.00067 0.00116
Hf22 -0.00029 0.00023 0.00134
Hf23 0.00159 -0.00062 -0.00116
Hf24 -0.00098 -0.00006 0.00040

Hf8 moved by 0.00070 0.00046 0.01498
Ga1 0.00048 0.00014 0.00502
Ga2 0.00141 0.00316 0.00385
Ga3 0.00058 0.00142 0.00044
Mo1 0.00023 0.00003 0.00151
Mo2 -0.00048 -0.00014 0.00052
Mo3 0.00016 -0.00079 0.00039
Mo4 -0.00065 -0.00146 -0.00134
Mo5 -0.00014 -0.00059 0.00372
Mo6 0.00089 0.00031 0.00409
Mo7 -0.00054 -0.00107 0.00185
Mo8 0.00053 0.00112 -0.00054
Mo9 0.00097 0.00042 0.00093
Mo10 0.00007 0.00038 -0.00163
Mo11 0.00074 0.00106 -0.00175
Mo12 -0.00023 -0.00073 -0.00123
Hf1 0.00127 0.00799 0.00994
Hf2 0.00055 -0.00932 0.01063
Hf3 0.00078 0.00916 0.00082
Hf4 -0.00153 0.00028 0.05588
Hf5 0.00015 0.00094 0.03370
Hf6 0.00054 0.00069 -0.00480
Hf7 -0.00076 -0.00773 0.00322
Hf8 -0.00471 -0.00433 -0.12649
Hf9 -0.00049 -0.00151 -0.00070
Hf10 -0.00220 0.00041 0.00293
Hf11 0.00020 0.00068 0.00040
Hf12 0.00003 0.00016 0.00175
Hf13 0.00100 -0.00101 0.00048
Hf14 0.00085 -0.00021 -0.00379
Hf15 0.00051 0.00031 -0.00167
Hf16 0.00225 -0.00061 -0.00107
Hf17 -0.00031 -0.00018 -0.00084
Hf18 -0.00075 0.00049 0.00230
Hf19 0.00031 -0.00008 -0.00011
Hf20 -0.00086 0.00053 -0.00110
Hf21 -0.00094 0.00092 0.00124
Hf22 -0.00035 0.00043 0.00131
Hf23 0.00127 -0.00096 -0.00095
Hf24 -0.00082 -0.00033 0.00107

Hf8 moved by -0.00070 -0.00046 -0.01498
Ga1 -0.00009 -0.00023 -0.00510
Ga2 -0.00261 -0.00308 -0.00577
Ga3 0.00029 0.00108 0.00044
Mo1 0.00017 0.00032 -0.00270
Mo2 0.00070 0.00049 0.00181
Mo3 -0.00069 0.00057 0.00068
Mo4 -0.00054 -0.00123 -0.00066
Mo5 0.00060 -0.00070 -0.00356
Mo6 0.00033 0.00016 -0.00457
Mo7 -0.00097 -0.00223 0.00061
Mo8 -0.00027 -0.00112 0.00559
Mo9 0.00099 0.00005 0.00067
Mo10 -0.00001 0.00031 -0.00163
Mo11 0.00089 0.00087 -0.00086
Mo12 -0.00009 -0.00096 -0.00011
Hf1 0.00047 -0.00673 -0.00090
Hf2 0.00013 0.00679 0.00099
Hf3 -0.00150 -0.00588 -0.00874
Hf4 -0.00257 0.00073 -0.05597
Hf5 -0.00190 -0.00077 -0.02811
Hf6 0.00009 0.00035 -0.00328
Hf7 -0.00009 0.00557 -0.00826
Hf8 0.00582 0.00424 0.12493
Hf9 -0.00041 -0.00106 -0.00217
Hf10 0.00023 0.00132 0.00150
Hf11 -0.00063 0.00097 0.00048
Hf12 -0.00013 0.00024 0.00147
Hf13 0.00122 -0.00106 -0.00218
Hf14 0.00059 -0.00026 -0.00304
Hf15 0.00046 0.00154 -0.00177
Hf16 0.00199 -0.00173 -0.00047
Hf17 -0.00032 -0.00024 -0.00109
Hf18 -0.00081 0.00089 0.00211
Hf19 -0.00011 -0.00014 -0.00002
Hf20 -0.00058 -0.00003 -0.00133
Hf21 -0.00112 0.00047 0.00135
Hf22 -0.00032 0.00014 0.00130
Hf23 0.00180 -0.00019 -0.00142
Hf24 -0.00098 0.00052 -0.00019

Hf9 moved by 0.01500 0.00000 0.00000
Ga1 0.00021 0.00019 -0.00008
Ga2 -0.00069 -0.00001 -0.00070
Ga3 0.00972 0.00460 0.00832
Mo1 0.00674 0.00042 0.00053
Mo2 0.00002 0.00013 0.00097
Mo3 -0.00017 -0.00010 0.00071
Mo4 -0.00060 -0.00159 -0.00175
Mo5 0.00761 -0.00165 0.00087
Mo6 0.00789 0.00026 -0.00126
Mo7 -0.00706 -0.00153 0.00353
Mo8 0.00014 -0.00012 0.00249
Mo9 0.00072 0.00026 0.00014
Mo10 0.00069 0.00057 -0.00194
Mo11 0.00077 0.00102 -0.00129
Mo12 -0.00028 -0.00078 -0.00069
Hf1 0.00081 0.00065 0.00449
Hf2 0.00048 -0.00142 0.00586
Hf3 -0.00499 0.00232 -0.00311
Hf4 -0.00822 0.00027 0.00148
Hf5 -0.00101 -0.00008 0.00249
Hf6 0.00042 0.00059 -0.00419
Hf7 0.00091 -0.00165 -0.00293
Hf8 0.00082 0.00037 -0.00215
Hf9 -0.11784 -0.00393 -0.00931
Hf10 0.05869 -0.00445 0.00589
Hf11 -0.00024 -0.00154 -0.00003
Hf12 0.00018 -0.00065 0.00252
Hf13 0.00700 0.00334 -0.00436
Hf14 0.03299 0.00114 -0.00599
Hf15 0.00108 0.00066 -0.00104
Hf16 0.00574 0.00154 -0.00122
Hf17 -0.00026 -0.00020 -0.00098
Hf18 -0.00073 0.00059 0.00191
Hf19 0.00010 -0.00013 -0.00011
Hf20 -0.00076 0.00026 -0.00116
Hf21 -0.00120 0.00066 0.00154
Hf22 -0.00044 0.00044 0.00119
Hf23 0.00149 -0.00054 -0.00103
Hf24 -0.00074 0.00007 0.00038

Hf9 moved by -0.01500 0.00000 0.00000
Ga1 0.00018 -0.00028 0.00037
Ga2 -0.00061 -0.00004 -0.00089
Ga3 -0.00902 -0.00207 -0.00788
Mo1 -0.00641 -0.00015 -0.00184
Mo2 0.00019 0.00022 0.00137
Mo3 -0.00036 -0.00012 0.00036
Mo4 -0.00057 -0.00108 -0.00025
Mo5 -0.00721 0.00023 -0.00055
Mo6 -0.00639 0.00017 0.00091
Mo7 0.00601 -0.00188 -0.00131
Mo8 0.00010 0.00014 0.00254
Mo9 0.00127 0.00020 0.00145
Mo10 -0.00065 0.00011 -0.00131
Mo11 0.00087 0.00089 -0.00138
Mo12 -0.00003 -0.00091 -0.00068
Hf1 0.00093 0.00070 0.00436
Hf2 0.00020 -0.00121 0.00552
Hf3 0.00434 0.00128 -0.00436
Hf4 0.00414 0.00072 0.00002
Hf5 -0.00080 0.00022 0.00342
Hf6 0.00019 0.00045 -0.00413
Hf7 -0.00178 -0.00076 -0.00163
Hf8 0.00031 -0.00030 -0.00202
Hf9 0.11635 0.00283 0.00630
Hf10 -0.06062 0.00368 -0.00144
Hf11 -0.00031 0.00319 0.00086
Hf12 -0.00033 0.00102 0.00077
Hf13 -0.00453 -0.00504 0.00200
Hf14 -0.03155 -0.00063 0.00015
Hf15 -0.00001 0.00125 -0.00229
Hf16 -0.00152 -0.00391 -0.00038
Hf17 -0.00039 -0.00022 -0.00097
Hf18 -0.00084 0.00078 0.00254
Hf19 0.00011 -0.00011 -0.00001
Hf20 -0.00068 0.00024 -0.00127
Hf21 -0.00086 0.00073 0.00105
Hf22 -0.00022 0.00013 0.00141
Hf23 0.00158 -0.00059 -0.00133
Hf24 -0.00109 0.00012 0.00052

Hf9 moved by 0.00743 0.01303 0.00000
Ga1 0.00012 0.00010 0.00001
Ga2 -0.00083 0.00007 -0.00067
Ga3 0.00703 0.00733 0.00896
Mo1 0.00404 0.00927 0.00191
Mo2 0.00006 0.00010 0.00127
Mo3 -0.00015 -0.00013 0.00078
Mo4 -0.00056 -0.00144 -0.00158
Mo5 0.00217 0.00566 -0.00038
Mo6 0.00296 0.00602 -0.00043
Mo7 -0.00681 -0.00211 -0.00578
Mo8 0.00008 -0.00004 0.00248
Mo9 0.00069 0.00003 0.00032
Mo10 0.00073 0.00061 -0.00153
Mo11 0.00083 0.00092 -0.00159
Mo12 -0.00029 -0.00074 -0.00094
Hf1 0.00071 0.00093 0.00433
Hf2 0.00032 -0.00172 0.00556
Hf3 -0.00233 -0.00277 -0.00207
Hf4 -0.00520 -0.00537 0.00203
Hf5 -0.00065 -0.00020 0.00229
Hf6 0.00027 0.00058 -0.00403
Hf7 0.00063 -0.00058 -0.00273
Hf8 0.00073 0.00095 -0.00235
Hf9 -0.06092 -0.10252 -0.00411
Hf10 0.02964 0.04127 0.00539
Hf11 0.00151 0.00040 -0.00004
Hf12 0.00024 -0.00043 0.00258
Hf13 0.00908 0.01001 0.00085
Hf14 0.01705 0.02760 -0.00531
Hf15 -0.00081 -0.00150 -0.00359
Hf16 0.00209 0.00629 -0.00341
Hf17 -0.00028 -0.00010 -0.00098
Hf18 -0.00061 0.00041 0.00190
Hf19 0.00005 -0.00008 -0.00005
Hf20 -0.00072 0.00031 -0.00115
Hf21 -0.00115 0.00090 0.00145
Hf22 -0.00051 0.00042 0.00118
Hf23 0.00152 -0.00062 -0.00111
Hf24 -0.00074 0.00015 0.00053

Hf9 moved by -0.00743 -0.01303 0.00000
Ga1 0.00027 -0.00017 0.00027
Ga2 -0.00048 -0.00017 -0.00095
Ga3 -0.00621 -0.00471 -0.00851
Mo1 -0.00386 -0.00895 -0.00303
Mo2 0.00016 0.00025 0.00108
Mo3 -0.00038 -0.00009 0.00029
Mo4 -0.00061 -0.00127 -0.00050
Mo5 -0.00184 -0.00696 0.00056
Mo6 -0.00163 -0.00537 0.00015
Mo7 0.00559 -0.00107 0.00812
Mo8 0.00016 0.00005 0.00257
Mo9 0.00129 0.00048 0.00128
Mo10 -0.00068 0.00007 -0.00174
Mo11 0.00081 0.00100 -0.00107
Mo12 -0.00004 -0.00096 -0.00042
Hf1 0.00104 0.00043 0.00452
Hf2 0.00035 -0.00090 0.00578
Hf3 0.00167 0.00633 -0.00545
Hf4 0.00112 0.00640 -0.00046
Hf5 -0.00114 0.00034 0.00364
Hf6 0.00034 0.00047 -0.00429
Hf7 -0.00151 -0.00189 -0.00185
Hf8 0.00046 -0.00088 -0.00185
Hf9 0.06107 0.09852 0.00128
Hf10 -0.03363 -0.03805 -0.00092
Hf11 -0.00199 0.00126 0.00085
Hf12 -0.00037 0.00079 0.00066
Hf13 -0.00661 -0.01216 -0.00376
Hf14 -0.01475 -0.02831 -0.00059
Hf15 0.00185 0.00334 0.00030
Hf16 0.00204 -0.00868 0.00212
Hf17 -0.00036 -0.00032 -0.00094
Hf18 -0.00095 0.00096 0.00252
Hf19 0.00016 -0.00016 -0.00008
Hf20 -0.00072 0.00019 -0.00127
Hf21 -0.00092 0.00049 0.00114
Hf22 -0.00015 0.00016 0.00143
Hf23 0.00155 -0.00050 -0.00124
Hf24 -0.00108 0.00003 0.00037

Hf9 moved by 0.00070 0.00046 0.01498
Ga1 0.00016 -0.00026 -0.00029
Ga2 -0.00079 -0.00013 -0.00098
Ga3 0.01032 0.00953 0.01696
Mo1 0.00002 0.00830 0.01779
Mo2 0.00025 0.00031 0.00127
Mo3 -0.00042 -0.00002 0.00062
Mo4 -0.00044 -0.00142 -0.00127
Mo5 0.00661 -0.00538 0.02160
Mo6 -0.00412 -0.00261 0.01738
Mo7 -0.00226 -0.01206 0.02024
Mo8 0.00017 0.00038 0.00246
Mo9 0.00151 0.00102 0.00092
Mo10 0.00004 0.00029 -0.00278
Mo11 0.00079 0.00096 -0.00147
Mo12 -0.00015 -0.00083 -0.00050
Hf1 0.00076 0.00113 0.00369
Hf2 0.00060 -0.00174 0.00610
Hf3 0.00003 0.00216 -0.00614
Hf4 -0.00192 0.00048 0.00259
Hf5 -0.00107 -0.00033 0.00269
Hf6 0.00032 0.00028 -0.00420
Hf7 -0.00109 -0.00134 -0.00404
Hf8 0.00079 -0.00016 -0.00134
Hf9 -0.01362 -0.00364 -0.12124
Hf10 0.00259 0.00181 0.00176
Hf11 -0.00033 -0.00245 0.00203
Hf12 0.00059 -0.00112 0.00302
Hf13 0.00287 0.00239 0.00697
Hf14 0.00147 -0.00015 0.01146
Hf15 0.00370 0.00287 0.00215
Hf16 -0.00515 0.00066 0.00150
Hf17 -0.00043 -0.00034 -0.00115
Hf18 -0.00054 0.00059 0.00216
Hf19 0.00004 -0.00007 0.00013
Hf20 -0.00074 0.00029 -0.00136
Hf21 -0.00117 0.00089 0.00107
Hf22 -0.00009 0.00034 0.00104
Hf23 0.00157 -0.00064 -0.00138
Hf24 -0.00088 0.00002 0.00053

Hf9 moved by -0.00070 -0.00046 -0.01498
Ga1 0.00024 0.00017 0.00054
Ga2 -0.00051 0.00006 -0.00064
Ga3 -0.01005 -0.00740 -0.01692
Mo1 0.00034 -0.00719 -0.01817
Mo2 -0.00004 0.00004 0.00108
Mo3 -0.00011 -0.00020 0.00046
Mo4 -0.00075 -0.00125 -0.00073
Mo5 -0.00550 0.00374 -0.02054
Mo6 0.00489 0.00276 -0.01715
Mo7 0.00059 0.00954 -0.01843
Mo8 0.00007 -0.00038 0.00256
Mo9 0.00046 -0.00055 0.00070
Mo10 -0.00001 0.00040 -0.00042
Mo11 0.00084 0.00095 -0.00117
Mo12 -0.00017 -0.00086 -0.00086
Hf1 0.00100 0.00022 0.00516
Hf2 0.00007 -0.00088 0.00526
Hf3 -0.00074 0.00139 -0.00133
Hf4 -0.00222 0.00045 -0.00130
Hf5 -0.00073 0.00049 0.00323
Hf6 0.00029 0.00078 -0.00413
Hf7 0.00026 -0.00112 -0.00070
Hf8 0.00036 0.00024 -0.00279
Hf9 0.01310 0.00086 0.11810
Hf10 -0.00468 -0.00003 0.00267
Hf11 -0.00014 0.00411 -0.00128
Hf12 -0.00074 0.00153 0.00014
Hf13 -0.00060 -0.00446 -0.00888
Hf14 0.00011 -0.00022 -0.01803
Hf15 -0.00269 -0.00101 -0.00569
Hf16 0.00974 -0.00335 -0.00335
Hf17 -0.00020 -0.00008 -0.00080
Hf18 -0.00102 0.00079 0.00226
Hf19 0.00016 -0.00017 -0.00025
Hf20 -0.00070 0.00022 -0.00107
Hf21 -0.00090 0.00050 0.00151
Hf22 -0.00058 0.00023 0.00158
Hf23 0.00150 -0.00049 -0.00098
Hf24 -0.00094 0.00018 0.00036

Hf10 moved by 0.01500 0.00000 0.00000
Ga1 0.00054 0.00023 0.00067
Ga2 -0.00096 0.00011 -0.00100
Ga3 0.00830 0.00594 -0.01969
Mo1 0.00643 0.00014 0.00014
Mo2 0.00019 0.00016 0.00141
Mo3 -0.00040 -0.00010 0.00037
Mo4 -0.00102 -0.00162 -0.00101
Mo5 0.00838 -0.00018 -0.00048
Mo6 0.00823 0.00128 0.00123
Mo7 0.00232 0.00246 0.00503
Mo8 0.00019 0.00011 0.00266
Mo9 0.00057 0.00023 -0.00013
Mo10 0.00028 0.00003 -0.00099
Mo11 0.00090 0.00092 -0.00166
Mo12 -0.00021 -0.00079 -0.00073
Hf1 0.00101 0.00055 0.00441
Hf2 0.00025 -0.00121 0.00577
Hf3 0.00079 0.00226 -0.00358
Hf4 -0.00898 0.00014 0.00167
Hf5 -0.00074 -0.00015 0.00282
Hf6 0.00024 0.00047 -0.00406
Hf7 -0.00458 -0.00129 0.00006
Hf8 0.00036 -0.00063 -0.00328
Hf9 0.05913 0.00228 -0.00068
Hf10 -0.12478 -0.00820 0.01767
Hf11 0.00025 -0.00117 0.00057
Hf12 0.00097 0.00023 0.00071
Hf13 0.00805 -0.00275 -0.00013
Hf14 0.03478 -0.00101 -0.00356
Hf15 -0.00092 -0.00021 -0.00005
Hf16 0.00284 0.00052 -0.00587
Hf17 -0.00033 -0.00024 -0.00105
Hf18 -0.00076 0.00095 0.00202
Hf19 0.00006 -0.00015 -0.00009
Hf20 -0.00070 0.00031 -0.00127
Hf21 -0.00097 0.00076 0.00108
Hf22 -0.00033 0.00013 0.00159
Hf23 0.00152 -0.00050 -0.00128
Hf24 -0.00087 0.00002 0.00073

Hf10 moved by -0.01500 0.00000 0.00000
Ga1 -0.00014 -0.00033 -0.00039
Ga2 -0.00035 -0.00020 -0.00058
Ga3 -0.00756 -0.00327 0.02015
Mo1 -0.00606 0.00039 -0.00136
Mo2 0.00003 0.00019 0.00093
Mo3 -0.00014 -0.00013 0.00070
Mo4 -0.00015 -0.00106 -0.00102
Mo5 -0.00768 -0.00115 0.00073
Mo6 -0.00713 -0.00066 -0.00150
Mo7 -0.00339 -0.00556 -0.00276
Mo8 0.00005 -0.00010 0.00237
Mo9 0.00142 0.00026 0.00171
Mo10 -0.00025 0.00066 -0.00225
Mo11 0.00074 0.00099 -0.00100
Mo12 -0.00010 -0.00091 -0.00064
Hf1 0.00073 0.00082 0.00446
Hf2 0.00042 -0.00140 0.00559
Hf3 -0.00146 0.00128 -0.00389
Hf4 0.00487 0.00090 -0.00012
Hf5 -0.00106 0.00030 0.00307
Hf6 0.00037 0.00058 -0.00425
Hf7 0.00375 -0.00118 -0.00461
Hf8 0.00078 0.00068 -0.00091
Hf9 -0.06019 -0.00247 -0.00226
Hf10 0.12263 0.00839 -0.01330
Hf11 -0.00075 0.00285 0.00033
Hf12 -0.00108 0.00018 0.00256
Hf13 -0.00563 0.00036 -0.00211
Hf14 -0.03337 -0.00040 -0.00248
Hf15 0.00190 0.00205 -0.00343
Hf16 0.00134 -0.00304 0.00426
Hf17 -0.00030 -0.00017 -0.00090
Hf18 -0.00080 0.00043 0.00243
Hf19 0.00015 -0.00010 -0.00003
Hf20 -0.00075 0.00019 -0.00115
Hf21 -0.00109 0.00064 0.00150
Hf22 -0.00034 0.00044 0.00102
Hf23 0.00155 -0.00063 -0.00108
Hf24 -0.00095 0.00018 0.00018

Hf10 moved by 0.00743 0.01303 0.00000
Ga1 0.00022 0.00004 0.00037
Ga2 -0.00048 -0.00008 -0.00105
Ga3 0.00956 0.00631 -0.01997
Mo1 0.00365 0.00777 -0.00206
Mo2 0.00016 0.00017 0.00121
Mo3 -0.00029 -0.00012 0.00039
Mo4 -0.00102 -0.00176 -0.00132
Mo5 0.00513 0.00573 -0.00100
Mo6 0.00582 0.00723 0.00383
Mo7 0.00324 0.00715 0.01058
Mo8 0.00026 -0.00001 0.00259
Mo9 0.00067 0.00060 -0.00022
Mo10 0.00016 0.00042 -0.00101
Mo11 0.00078 0.00092 -0.00140
Mo12 -0.00012 -0.00080 -0.00075
Hf1 0.00102 0.00037 0.00462
Hf2 0.00031 -0.00110 0.00587
Hf3 -0.00024 0.00258 -0.00333
Hf4 -0.00597 -0.00552 0.00097
Hf5 -0.00114 0.00020 0.00318
Hf6 0.00026 0.00055 -0.00431
Hf7 -0.00210 -0.00578 -0.00214
Hf8 0.00074 0.00066 -0.00310
Hf9 0.02662 0.04084 -0.00135
Hf10 -0.07030 -0.10342 0.01184
Hf11 -0.00177 -0.00184 0.00305
Hf12 0.00065 0.00028 -0.00006
Hf13 0.00500 0.00738 -0.00703
Hf14 0.01845 0.02717 -0.00288
Hf15 -0.00023 0.00094 -0.00074
Hf16 0.00341 0.00201 0.00269
Hf17 -0.00016 -0.00033 -0.00064
Hf18 -0.00083 0.00100 0.00224
Hf19 0.00009 -0.00020 0.00001
Hf20 -0.00073 0.00033 -0.00122
Hf21 -0.00103 0.00059 0.00109
Hf22 -0.00032 0.00010 0.00154
Hf23 0.00145 -0.00049 -0.00119
Hf24 -0.00090 0.00012 0.00070

Hf10 moved by -0.00743 -0.01303 0.00000
Ga1 0.00018 -0.00013 -0.00011
Ga2 -0.00083 0.00000 -0.00055
Ga3 -0.00866 -0.00393 0.02040
Mo1 -0.00313 -0.00734 0.00102
Mo2 0.00006 0.00018 0.00112
Mo3 -0.00025 -0.00010 0.00069
Mo4 -0.00014 -0.00092 -0.00070
Mo5 -0.00448 -0.00709 0.00117
Mo6 -0.00451 -0.00686 -0.00412
Mo7 -0.00443 -0.01052 -0.00852
Mo8 -0.00002 0.00002 0.00244
Mo9 0.00133 -0.00010 0.00183
Mo10 -0.00014 0.00026 -0.00226
Mo11 0.00086 0.00101 -0.00124
Mo12 -0.00020 -0.00091 -0.00060
Hf1 0.00074 0.00099 0.00424
Hf2 0.00038 -0.00151 0.00549
Hf3 -0.00046 0.00101 -0.00415
Hf4 0.00184 0.00650 0.00054
Hf5 -0.00067 -0.00005 0.00272
Hf6 0.00036 0.00050 -0.00401
Hf7 0.00120 0.00333 -0.00246
Hf8 0.00040 -0.00057 -0.00104
Hf9 -0.02546 -0.04486 -0.00153
Hf10 0.06675 0.10618 -0.00727
Hf11 0.00124 0.00341 -0.00216
Hf12 -0.00081 0.00009 0.00330
Hf13 -0.00299 -0.00910 0.00454
Hf14 -0.01780 -0.02719 -0.00303
Hf15 0.00131 0.00096 -0.00273
Hf16 0.00084 -0.00438 -0.00414
Hf17 -0.00048 -0.00009 -0.00130
Hf18 -0.00074 0.00038 0.00219
Hf19 0.00012 -0.00005 -0.00013
Hf20 -0.00072 0.00017 -0.00120
Hf21 -0.00104 0.00080 0.00149
Hf22 -0.00034 0.00048 0.00106
Hf23 0.00162 -0.00063 -0.00117
Hf24 -0.00092 0.00007 0.00018

Hf10 moved by 0.00070 0.00046 0.01498
Ga1 0.00005 0.00019 -0.00004
Ga2 -0.00035 0.00002 -0.00115
Ga3 -0.01645 -0.00558 0.03129
Mo1 0.00000 -0.00669 0.01691
Mo2 -0.00025 -0.00007 0.00134
Mo3 0.00007 -0.00022 0.00085
Mo4 -0.00053 -0.00138 -0.00051
Mo5 -0.00510 0.00277 0.01993
Mo6 0.00759 0.00461 0.01987
Mo7 0.00537 -0.00017 0.02233
Mo8 0.00009 -0.00030 0.00241
Mo9 0.00110 0.00012 0.00022
Mo10 0.00010 0.00043 -0.00109
Mo11 0.00078 0.00123 -0.00189
Mo12 -0.00003 -0.00102 -0.00097
Hf1 0.00088 0.00072 0.00483
Hf2 0.00052 -0.00156 0.00514
Hf3 -0.00064 0.00165 -0.00452
Hf4 -0.00290 -0.00067 0.00197
Hf5 -0.00087 0.00064 0.00303
Hf6 0.00026 0.00080 -0.00455
Hf7 -0.00100 -0.00088 -0.00494
Hf8 0.00081 0.00049 -0.00146
Hf9 0.00582 0.00174 -0.00217
Hf10 0.00794 -0.00094 -0.13001
Hf11 -0.00429 -0.00105 0.00545
Hf12 -0.00064 0.00044 0.00063
Hf13 -0.00098 -0.00302 0.00442
Hf14 0.00312 0.00252 0.01294
Hf15 0.00134 0.00176 -0.00322
Hf16 0.00095 0.00238 0.00060
Hf17 -0.00068 -0.00030 -0.00147
Hf18 -0.00059 0.00057 0.00283
Hf19 0.00012 -0.00011 -0.00024
Hf20 -0.00070 0.00044 -0.00115
Hf21 -0.00092 0.00065 0.00153
Hf22 -0.00047 0.00031 0.00114
Hf23 0.00148 -0.00075 -0.00103
Hf24 -0.00100 0.00021 0.00078

Hf10 moved by -0.00070 -0.00046 -0.01498
Ga1 0.00035 -0.00027 0.00030
Ga2 -0.00096 -0.00010 -0.00047
Ga3 0.01814 0.00855 -0.03191
Mo1 0.00039 0.00637 -0.01725
Mo2 0.00046 0.00041 0.00100
Mo3 -0.00060 0.00000 0.00024
Mo4 -0.00067 -0.00133 -0.00150
Mo5 0.00499 -0.00370 -0.01896
Mo6 -0.00582 -0.00383 -0.01948
Mo7 -0.00652 -0.00364 -0.02058
Mo8 0.00016 0.00031 0.00261
Mo9 0.00088 0.00036 0.00142
Mo10 -0.00003 0.00025 -0.00216
Mo11 0.00085 0.00068 -0.00075
Mo12 -0.00029 -0.00067 -0.00038
Hf1 0.00088 0.00064 0.00403
Hf2 0.00016 -0.00104 0.00621
Hf3 -0.00001 0.00191 -0.00310
Hf4 -0.00120 0.00165 -0.00063
Hf5 -0.00094 -0.00050 0.00287
Hf6 0.00035 0.00024 -0.00378
Hf7 0.00016 -0.00154 0.00034
Hf8 0.00035 -0.00042 -0.00270
Hf9 -0.00680 -0.00447 -0.00089
Hf10 -0.01096 0.00248 0.13493
Hf11 0.00398 0.00275 -0.00474
Hf12 0.00049 -0.00001 0.00260
Hf13 0.00317 0.00094 -0.00648
Hf14 -0.00161 -0.00287 -0.01948
Hf15 -0.00040 0.00010 -0.00020
Hf16 0.00323 -0.00450 -0.00238
Hf17 0.00004 -0.00012 -0.00046
Hf18 -0.00096 0.00081 0.00158
Hf19 0.00008 -0.00014 0.00013
Hf20 -0.00074 0.00006 -0.00128
Hf21 -0.00114 0.00076 0.00106
Hf22 -0.00019 0.00026 0.00147
Hf23 0.00158 -0.00038 -0.00133
Hf24 -0.00082 -0.00002 0.00011

Hf11 moved by 0.01500 0.00000 0.00000
Ga1 0.00013 -0.00011 0.00004
Ga2 -0.00062 0.00004 -0.00093
Ga3 0.00467 0.00146 0.00076
Mo1 0.00031 -0.00032 -0.00123
Mo2 0.00009 0.00024 0.00121
Mo3 -0.00022 -0.00017 0.00050
Mo4 0.00678 -0.00401 0.00084
Mo5 0.00026 -0.00036 0.00026
Mo6 0.00074 0.00002 0.00035
Mo7 0.00618 -0.00295 -0.00827
Mo8 0.00017 0.00002 0.00254
Mo9 0.00972 -0.00037 -0.00066
Mo10 0.00831 0.00151 -0.00235
Mo11 0.00097 0.00078 -0.00158
Mo12 -0.00105 -0.00009 -0.00048
Hf1 0.00088 0.00071 0.00442
Hf2 0.00032 -0.00127 0.00567
Hf3 -0.00045 0.00184 -0.00440
Hf4 -0.00209 0.00047 0.00065
Hf5 -0.00100 -0.00005 0.00301
Hf6 0.00033 0.00045 -0.00413
Hf7 -0.00021 -0.00102 -0.00228
Hf8 0.00060 -0.00001 -0.00166
Hf9 -0.00040 0.00069 -0.00156
Hf10 -0.00051 -0.00117 -0.00185
Hf11 -0.11906 0.00615 0.01612
Hf12 0.03272 0.00233 0.00036
Hf13 0.00385 -0.00235 -0.00262
Hf14 0.00030 -0.00016 -0.00277
Hf15 0.05516 -0.00997 -0.00273
Hf16 0.00434 0.00663 0.00268
Hf17 -0.00491 -0.00014 -0.00067
Hf18 0.00038 0.00145 0.00050
Hf19 -0.00022 -0.00004 0.00018
Hf20 -0.00072 0.00021 -0.00134
Hf21 -0.00035 0.00074 0.00124
Hf22 -0.00653 -0.00040 0.00079
Hf23 0.00175 -0.00056 -0.00106
Hf24 -0.00063 -0.00021 0.00047

Hf11 moved by -0.01500 0.00000 0.00000
Ga1 0.00027 0.00003 0.00025
Ga2 -0.00069 -0.00012 -0.00067
Ga3 -0.00386 0.00090 0.00005
Mo1 0.00008 0.00068 -0.00010
Mo2 0.00013 0.00011 0.00113
Mo3 -0.00031 -0.00006 0.00058
Mo4 -0.00794 0.00121 -0.00282
Mo5 0.00020 -0.00091 -0.00011
Mo6 0.00046 0.00046 -0.00085
Mo7 -0.00784 -0.00027 0.01147
Mo8 0.00008 0.00000 0.00249
Mo9 -0.00776 0.00074 0.00210
Mo10 -0.00827 -0.00084 -0.00127
Mo11 0.00066 0.00116 -0.00108
Mo12 0.00072 -0.00165 -0.00095
Hf1 0.00088 0.00065 0.00443
Hf2 0.00035 -0.00136 0.00569
Hf3 -0.00020 0.00174 -0.00312
Hf4 -0.00204 0.00052 0.00086
Hf5 -0.00081 0.00021 0.00292
Hf6 0.00029 0.00060 -0.00421
Hf7 -0.00062 -0.00142 -0.00232
Hf8 0.00056 0.00006 -0.00249
Hf9 -0.00047 -0.00329 -0.00125
Hf10 -0.00150 0.00286 0.00635
Hf11 0.11832 -0.00306 -0.01483
Hf12 -0.03278 -0.00100 0.00215
Hf13 -0.00164 0.00034 0.00082
Hf14 0.00116 -0.00037 -0.00413
Hf15 -0.05391 0.00960 -0.00065
Hf16 0.00017 -0.00880 -0.00405
Hf17 0.00425 -0.00028 -0.00126
Hf18 -0.00195 0.00000 0.00398
Hf19 0.00041 -0.00017 -0.00031
Hf20 -0.00073 0.00030 -0.00108
Hf21 -0.00169 0.00066 0.00139
Hf22 0.00589 0.00093 0.00172
Hf23 0.00133 -0.00057 -0.00130
Hf24 -0.00119 0.00041 0.00045

Hf11 moved by 0.00743 0.01303 0.00000
Ga1 0.00019 -0.00004 0.00029
Ga2 -0.00059 -0.00011 -0.00091
Ga3 0.00236 0.00826 0.00711
Mo1 -0.00013 0.00030 -0.00032
Mo2 0.00022 0.00021 0.00114
Mo3 -0.00029 -0.00015 0.00050
Mo4 0.00281 0.00337 -0.00095
Mo5 0.00039 -0.00073 0.00028
Mo6 0.00062 0.00011 0.00031
Mo7 0.01043 0.00246 -0.00520
Mo8 0.00017 0.00002 0.00255
Mo9 0.00525 0.00642 -0.00231
Mo10 0.00544 0.00793 -0.00212
Mo11 0.00086 0.00058 -0.00196
Mo12 -0.00073 -0.00072 -0.00047
Hf1 0.00089 0.00073 0.00446
Hf2 0.00031 -0.00130 0.00571
Hf3 -0.00029 0.00194 -0.00377
Hf4 -0.00221 0.00038 0.00066
Hf5 -0.00104 -0.00003 0.00271
Hf6 0.00031 0.00054 -0.00407
Hf7 -0.00039 -0.00103 -0.00254
Hf8 0.00075 0.00002 -0.00200
Hf9 -0.00245 0.00041 -0.00419
Hf10 -0.00246 -0.00181 -0.00129
Hf11 -0.05453 -0.11456 0.01490
Hf12 0.01737 0.02585 -0.00270
Hf13 0.00216 0.00016 -0.00239
Hf14 0.00004 -0.00046 -0.00279
Hf15 0.01232 0.05076 0.00095
Hf16 0.00911 0.01559 -0.00510
Hf17 -0.00191 -0.00355 0.00022
Hf18 -0.00089 0.00235 0.00201
Hf19 -0.00004 0.00002 -0.00005
Hf20 -0.00082 0.00024 -0.00119
Hf21 -0.00060 0.00160 0.00125
Hf22 -0.00369 -0.00524 0.00138
Hf23 0.00161 -0.00048 -0.00108
Hf24 -0.00055 -0.00005 0.00098

Hf11 moved by -0.00743 -0.01303 0.00000
Ga1 0.00021 -0.00004 -0.00001
Ga2 -0.00073 0.00004 -0.00070
Ga3 -0.00164 -0.00573 -0.00593
Mo1 0.00052 0.00003 -0.00101
Mo2 0.00000 0.00014 0.00121
Mo3 -0.00025 -0.00008 0.00058
Mo4 -0.00413 -0.00620 -0.00127
Mo5 0.00006 -0.00053 -0.00012
Mo6 0.00060 0.00034 -0.00079
Mo7 -0.01202 -0.00562 0.00817
Mo8 0.00008 -0.00001 0.00248
Mo9 -0.00334 -0.00582 0.00388
Mo10 -0.00544 -0.00708 -0.00152
Mo11 0.00078 0.00135 -0.00072
Mo12 0.00038 -0.00103 -0.00096
Hf1 0.00086 0.00063 0.00440
Hf2 0.00037 -0.00133 0.00565
Hf3 -0.00036 0.00165 -0.00378
Hf4 -0.00192 0.00062 0.00083
Hf5 -0.00078 0.00017 0.00322
Hf6 0.00031 0.00051 -0.00426
Hf7 -0.00043 -0.00141 -0.00204
Hf8 0.00040 0.00002 -0.00214
Hf9 0.00162 -0.00304 0.00153
Hf10 0.00055 0.00345 0.00581
Hf11 0.05515 0.11555 -0.01437
Hf12 -0.01667 -0.02593 0.00538
Hf13 -0.00008 -0.00200 0.00040
Hf14 0.00144 -0.00006 -0.00406
Hf15 -0.01315 -0.04739 -0.00425
Hf16 -0.00441 -0.01864 0.00426
Hf17 0.00127 0.00308 -0.00213
Hf18 -0.00064 -0.00090 0.00245
Hf19 0.00024 -0.00026 -0.00007
Hf20 -0.00063 0.00027 -0.00123
Hf21 -0.00143 -0.00024 0.00140
Hf22 0.00300 0.00584 0.00107
Hf23 0.00146 -0.00065 -0.00127
Hf24 -0.00125 0.00028 -0.00006

Hf11 moved by 0.00070 0.00046 0.01498
Ga1 0.00017 0.00004 0.00001
Ga2 -0.00069 -0.00005 -0.00083
Ga3 0.00037 0.00755 0.01374
Mo1 -0.00001 0.00057 -0.00111
Mo2 -0.00010 0.00027 0.00128
Mo3 -0.00015 -0.00021 0.00060
Mo4 -0.00036 -0.00696 0.01813
Mo5 0.00026 -0.00049 -0.00011
Mo6 0.00057 0.00009 0.00056
Mo7 -0.02288 -0.00458 0.01484
Mo8 0.00030 0.00003 0.00251
Mo9 -0.00510 0.00153 0.02042
Mo10 0.00544 0.00379 0.01472
Mo11 0.00124 -0.00045 -0.00270
Mo12 0.00131 -0.00030 -0.00125
Hf1 0.00084 0.00064 0.00448
Hf2 0.00033 -0.00128 0.00558
Hf3 -0.00045 0.00173 -0.00403
Hf4 -0.00228 0.00054 0.00111
Hf5 -0.00081 0.00000 0.00273
Hf6 0.00031 0.00047 -0.00422
Hf7 -0.00041 -0.00089 -0.00280
Hf8 0.00074 0.00000 -0.00211
Hf9 -0.00095 -0.00139 0.00021
Hf10 -0.00093 0.00362 0.00710
Hf11 0.01023 0.00493 -0.11678
Hf12 0.00031 -0.00126 0.01578
Hf13 0.01008 -0.00621 0.00853
Hf14 -0.00034 -0.00007 -0.00428
Hf15 0.00084 -0.00046 -0.00401
Hf16 0.00617 -0.00365 0.00980
Hf17 -0.00077 0.00047 -0.00115
Hf18 -0.00029 0.00020 0.00165
Hf19 -0.00019 0.00007 -0.00012
Hf20 -0.00078 0.00024 -0.00138
Hf21 -0.00127 0.00090 0.00039
Hf22 -0.00001 0.00035 0.00230
Hf23 0.00170 -0.00074 -0.00090
Hf24 -0.00243 0.00094 0.00133

Hf11 moved by -0.00070 -0.00046 -0.01498
Ga1 0.00023 -0.00012 0.00027
Ga2 -0.00062 -0.00002 -0.00077
Ga3 0.00044 -0.00455 -0.01220
Mo1 0.00038 -0.00020 -0.00024
Mo2 0.00031 0.00007 0.00106
Mo3 -0.00039 -0.00001 0.00048
Mo4 -0.00086 0.00487 -0.02090
Mo5 0.00021 -0.00079 0.00024
Mo6 0.00065 0.00037 -0.00104
Mo7 0.02068 0.00112 -0.01176
Mo8 -0.00006 -0.00001 0.00253
Mo9 0.00767 -0.00137 -0.01970
Mo10 -0.00595 -0.00348 -0.01888
Mo11 0.00040 0.00237 0.00009
Mo12 -0.00164 -0.00141 -0.00006
Hf1 0.00091 0.00072 0.00438
Hf2 0.00035 -0.00134 0.00578
Hf3 -0.00019 0.00186 -0.00349
Hf4 -0.00184 0.00044 0.00041
Hf5 -0.00100 0.00015 0.00319
Hf6 0.00032 0.00058 -0.00412
Hf7 -0.00043 -0.00156 -0.00181
Hf8 0.00042 0.00005 -0.00205
Hf9 0.00007 -0.00111 -0.00294
Hf10 -0.00109 -0.00193 -0.00242
Hf11 -0.00991 -0.00334 0.11792
Hf12 -0.00050 0.00166 -0.01293
Hf13 -0.00765 0.00407 -0.00997
Hf14 0.00174 -0.00036 -0.00266
Hf15 -0.00004 0.00242 0.00081
Hf16 -0.00174 0.00097 -0.01095
Hf17 0.00014 -0.00086 -0.00076
Hf18 -0.00131 0.00121 0.00282
Hf19 0.00039 -0.00030 0.00000
Hf20 -0.00067 0.00027 -0.00105
Hf21 -0.00079 0.00048 0.00216
Hf22 -0.00061 0.00025 0.00051
Hf23 0.00137 -0.00040 -0.00149
Hf24 0.00062 -0.00074 -0.00046

Hf12 moved by 0.01500 0.00000 0.00000
Ga1 0.00023 -0.00005 0.00015
Ga2 -0.00063 -0.00008 -0.00080
Ga3 0.00047 0.00161 -0.00098
Mo1 0.00000 0.00023 -0.00062
Mo2 0.00012 0.00021 0.00125
Mo3 -0.00030 0.00002 0.00040
Mo4 0.03944 -0.00109 -0.00265
Mo5 0.00029 -0.00063 0.00002
Mo6 0.00054 0.00027 0.00023
Mo7 -0.00084 -0.00059 -0.00108
Mo8 0.00007 0.00000 0.00256
Mo9 0.01588 0.01568 0.00066
Mo10 0.01647 -0.01482 -0.00285
Mo11 0.00080 0.00071 -0.00127
Mo12 -0.00004 -0.00072 -0.00032
Hf1 0.00090 0.00065 0.00445
Hf2 0.00032 -0.00130 0.00569
Hf3 -0.00018 0.00189 -0.00372
Hf4 -0.00213 0.00063 0.00053
Hf5 -0.00092 0.00010 0.00293
Hf6 0.00033 0.00047 -0.00413
Hf7 -0.00054 -0.00128 -0.00233
Hf8 0.00066 -0.00003 -0.00200
Hf9 -0.00016 -0.00108 -0.00077
Hf10 0.00005 0.00111 0.00167
Hf11 0.03250 0.00120 -0.00026
Hf12 -0.11769 -0.00447 0.01041
Hf13 0.00034 -0.00099 -0.00007
Hf14 0.00130 -0.00047 -0.00387
Hf15 0.03688 0.00401 0.00203
Hf16 0.00029 -0.00228 -0.00750
Hf17 -0.00716 -0.00030 -0.00029
Hf18 -0.00705 0.00024 0.00267
Hf19 0.00042 -0.00017 -0.00016
Hf20 -0.00094 0.00036 -0.00115
Hf21 -0.00081 0.00040 0.00114
Hf22 -0.00943 0.00102 0.00134
Hf23 0.00116 -0.00051 -0.00126
Hf24 -0.00064 0.00006 -0.00005

Hf12 moved by -0.01500 0.00000 0.00000
Ga1 0.00017 -0.00004 0.00012
Ga2 -0.00068 0.00001 -0.00079
Ga3 0.00040 0.00090 0.00186
Mo1 0.00040 0.00013 -0.00071
Mo2 0.00010 0.00014 0.00109
Mo3 -0.00024 -0.00024 0.00068
Mo4 -0.04061 -0.00156 0.00005
Mo5 0.00018 -0.00064 0.00011
Mo6 0.00067 0.00017 -0.00070
Mo7 -0.00059 -0.00264 0.00346
Mo8 0.00017 0.00000 0.00247
Mo9 -0.01377 -0.01525 0.00069
Mo10 -0.01636 0.01549 -0.00068
Mo11 0.00084 0.00121 -0.00143
Mo12 -0.00027 -0.00101 -0.00105
Hf1 0.00085 0.00071 0.00441
Hf2 0.00036 -0.00132 0.00568
Hf3 -0.00047 0.00169 -0.00377
Hf4 -0.00201 0.00035 0.00096
Hf5 -0.00089 0.00005 0.00299
Hf6 0.00029 0.00058 -0.00421
Hf7 -0.00029 -0.00115 -0.00228
Hf8 0.00049 0.00011 -0.00215
Hf9 -0.00066 -0.00149 -0.00206
Hf10 -0.00200 0.00060 0.00291
Hf11 -0.03299 -0.00061 0.00203
Hf12 0.11713 0.00498 -0.00741
Hf13 0.00178 -0.00106 -0.00168
Hf14 0.00015 -0.00002 -0.00304
Hf15 -0.03586 -0.00101 -0.00463
Hf16 0.00414 -0.00027 0.00533
Hf17 0.00653 -0.00013 -0.00182
Hf18 0.00549 0.00118 0.00164
Hf19 -0.00023 -0.00006 0.00003
Hf20 -0.00050 0.00015 -0.00129
Hf21 -0.00124 0.00099 0.00146
Hf22 0.00882 -0.00048 0.00192
Hf23 0.00191 -0.00063 -0.00112
Hf24 -0.00119 0.00015 0.00094

Hf12 moved by 0.00743 0.01303 0.00000
Ga1 0.00021 -0.00006 0.00021
Ga2 -0.00064 -0.00003 -0.00078
Ga3 -0.00021 0.00120 -0.00079
Mo1 0.00013 0.00030 -0.00057
Mo2 0.00016 0.00035 0.00119
Mo3 -0.00031 -0.00004 0.00045
Mo4 0.01919 0.00219 -0.00004
Mo5 0.00023 -0.00088 -0.00021
Mo6 0.00058 0.00019 0.00002
Mo7 -0.00097 -0.00349 0.00444
Mo8 0.00005 -0.00009 0.00266
Mo9 0.02318 0.03629 0.00198
Mo10 -0.00614 0.02255 -0.00336
Mo11 0.00109 0.00091 -0.00193
Mo12 -0.00038 -0.00108 -0.00059
Hf1 0.00085 0.00071 0.00451
Hf2 0.00037 -0.00129 0.00565
Hf3 -0.00027 0.00186 -0.00364
Hf4 -0.00201 0.00056 0.00066
Hf5 -0.00085 0.00010 0.00304
Hf6 0.00026 0.00041 -0.00418
Hf7 -0.00047 -0.00119 -0.00249
Hf8 0.00058 0.00000 -0.00207
Hf9 -0.00100 -0.00137 -0.00219
Hf10 -0.00044 0.00106 0.00216
Hf11 0.01703 0.02658 -0.00185
Hf12 -0.06236 -0.10054 -0.00605
Hf13 0.00209 0.00035 -0.00005
Hf14 0.00080 -0.00008 -0.00416
Hf15 0.02154 0.03534 0.00157
Hf16 0.00143 -0.00323 0.00527
Hf17 -0.00454 -0.00562 -0.00105
Hf18 -0.00389 -0.00496 0.00133
Hf19 0.00026 0.00001 -0.00003
Hf20 -0.00085 0.00016 -0.00114
Hf21 -0.00091 0.00114 0.00179
Hf22 -0.00432 -0.00749 0.00102
Hf23 0.00152 -0.00060 -0.00111
Hf24 -0.00100 -0.00024 0.00036

Hf12 moved by -0.00743 -0.01303 0.00000
Ga1 0.00019 -0.00003 0.00007
Ga2 -0.00067 -0.00004 -0.00081
Ga3 0.00105 0.00130 0.00166
Mo1 0.00026 0.00006 -0.00077
Mo2 0.00006 -0.00001 0.00116
Mo3 -0.00023 -0.00018 0.00063
Mo4 -0.02038 -0.00500 -0.00222
Mo5 0.00024 -0.00038 0.00035
Mo6 0.00063 0.00024 -0.00051
Mo7 -0.00058 0.00016 -0.00212
Mo8 0.00019 0.00010 0.00237
Mo9 -0.02124 -0.03573 -0.00097
Mo10 0.00611 -0.02187 -0.00018
Mo11 0.00055 0.00101 -0.00072
Mo12 0.00007 -0.00064 -0.00076
Hf1 0.00090 0.00066 0.00435
Hf2 0.00031 -0.00134 0.00572
Hf3 -0.00038 0.00172 -0.00386
Hf4 -0.00213 0.00043 0.00084
Hf5 -0.00096 0.00005 0.00288
Hf6 0.00035 0.00064 -0.00416
Hf7 -0.00035 -0.00125 -0.00210
Hf8 0.00057 0.00007 -0.00208
Hf9 0.00021 -0.00118 -0.00060
Hf10 -0.00150 0.00065 0.00240
Hf11 -0.01832 -0.02444 0.00348
Hf12 0.06226 0.10149 0.00907
Hf13 0.00010 -0.00244 -0.00163
Hf14 0.00065 -0.00042 -0.00278
Hf15 -0.01957 -0.03404 -0.00400
Hf16 0.00284 0.00065 -0.00748
Hf17 0.00386 0.00525 -0.00094
Hf18 0.00237 0.00632 0.00290
Hf19 -0.00008 -0.00023 -0.00011
Hf20 -0.00059 0.00034 -0.00131
Hf21 -0.00115 0.00024 0.00078
Hf22 0.00366 0.00795 0.00220
Hf23 0.00155 -0.00053 -0.00127
Hf24 -0.00084 0.00043 0.00051

Hf12 moved by 0.00070 0.00046 0.01498
Ga1 0.00021 -0.00004 0.00027
Ga2 -0.00068 -0.00002 -0.00088
Ga3 -0.00003 0.00223 0.00242
Mo1 0.00048 0.00035 -0.00040
Mo2 -0.00001 0.00020 0.00120
Mo3 -0.00016 -0.00014 0.00049
Mo4 0.00072 -0.00131 0.02496
Mo5 0.00009 -0.00075 0.00058
Mo6 0.00062 0.00029 -0.00070
Mo7 0.00051 -0.00485 -0.00189
Mo8 0.00015 -0.00006 0.00249
Mo9 0.00189 0.00297 0.02629
Mo10 -0.00173 0.00445 0.02182
Mo11 0.00121 0.00086 -0.00142
Mo12 0.00030 -0.00097 -0.00128
Hf1 0.00093 0.00078 0.00433
Hf2 0.00030 -0.00133 0.00578
Hf3 -0.00033 0.00179 -0.00371
Hf4 -0.00213 0.00066 0.00065
Hf5 -0.00099 -0.00001 0.00288
Hf6 0.00030 0.00057 -0.00404
Hf7 -0.00020 -0.00133 -0.00209
Hf8 0.00051 0.00004 -0.00192
Hf9 0.00043 -0.00068 -0.00004
Hf10 -0.00186 -0.00053 0.00135
Hf11 0.00052 -0.00239 0.01503
Hf12 0.00328 -0.01728 -0.23059
Hf13 0.00233 -0.00212 0.00137
Hf14 0.00048 -0.00029 -0.00300
Hf15 0.00443 0.00144 0.01441
Hf16 -0.00735 0.01667 0.06267
Hf17 -0.00046 -0.00046 -0.00007
Hf18 -0.00059 0.00056 0.00390
Hf19 -0.00004 -0.00012 -0.00028
Hf20 -0.00077 0.00023 -0.00128
Hf21 -0.00124 0.00046 0.00197
Hf22 -0.00118 0.00052 0.05974
Hf23 0.00144 -0.00043 -0.00114
Hf24 -0.00140 0.00004 0.00014

Hf12 moved by -0.00070 -0.00046 -0.01498
Ga1 0.00019 -0.00005 0.00001
Ga2 -0.00064 -0.00005 -0.00071
Ga3 0.00089 0.00033 -0.00165
Mo1 -0.00009 0.00002 -0.00092
Mo2 0.00023 0.00014 0.00114
Mo3 -0.00037 -0.00008 0.00058
Mo4 -0.00199 -0.00133 -0.02747
Mo5 0.00038 -0.00052 -0.00043
Mo6 0.00059 0.00015 0.00023
Mo7 -0.00183 0.00124 0.00395
Mo8 0.00008 0.00007 0.00253
Mo9 -0.00001 -0.00261 -0.02511
Mo10 0.00183 -0.00385 -0.02552
Mo11 0.00040 0.00105 -0.00118
Mo12 -0.00063 -0.00072 -0.00003
Hf1 0.00082 0.00059 0.00453
Hf2 0.00038 -0.00129 0.00559
Hf3 -0.00032 0.00179 -0.00379
Hf4 -0.00199 0.00032 0.00085
Hf5 -0.00083 0.00016 0.00302
Hf6 0.00032 0.00048 -0.00429
Hf7 -0.00064 -0.00112 -0.00251
Hf8 0.00065 0.00002 -0.00221
Hf9 -0.00129 -0.00190 -0.00279
Hf10 -0.00011 0.00224 0.00319
Hf11 -0.00083 0.00404 -0.01376
Hf12 -0.00324 0.01750 0.23447
Hf13 -0.00013 0.00004 -0.00318
Hf14 0.00094 -0.00017 -0.00392
Hf15 -0.00346 0.00061 -0.01758
Hf16 0.01124 -0.01856 -0.06174
Hf17 -0.00017 0.00004 -0.00181
Hf18 -0.00098 0.00082 0.00053
Hf19 0.00025 -0.00012 0.00017
Hf20 -0.00068 0.00028 -0.00115
Hf21 -0.00083 0.00091 0.00050
Hf22 0.00063 0.00007 -0.05908
Hf23 0.00163 -0.00070 -0.00124
Hf24 -0.00041 0.00016 0.00078

Hf13 moved by 0.01500 0.00000 0.00000
Ga1 0.00006 0.00009 -0.00006
Ga2 -0.00032 -0.00026 -0.00054
Ga3 0.02480 -0.03376 0.00202
Mo1 -0.00195 -0.00040 -0.00186
Mo2 0.00005 0.00012 0.00118
Mo3 -0.00032 -0.00010 0.00050
Mo4 -0.00030 -0.00175 -0.00172
Mo5 0.00085 -0.00188 -0.00001
Mo6 0.00283 0.00115 0.00015
Mo7 0.04638 -0.01441 -0.02099
Mo8 0.00030 0.00008 0.00254
Mo9 0.00198 0.00029 0.00162
Mo10 -0.00035 0.00060 -0.00303
Mo11 0.00079 0.00099 -0.00167
Mo12 0.00018 -0.00073 -0.00062
Hf1 0.00081 0.00059 0.00425
Hf2 0.00033 -0.00143 0.00563
Hf3 -0.00008 0.00160 -0.00441
Hf4 -0.00253 0.00109 0.00106
Hf5 -0.00108 0.00015 0.00296
Hf6 0.00031 0.00058 -0.00414
Hf7 -0.00050 -0.00054 -0.00261
Hf8 0.00099 0.00000 -0.00219
Hf9 0.00522 0.00413 0.00023
Hf10 0.00576 0.00179 0.00007
Hf11 0.00255 0.00059 0.00903
Hf12 -0.00078 0.00180 0.00287
Hf13 -0.08824 0.02253 0.00955
Hf14 -0.00642 -0.00057 -0.00110
Hf15 0.00103 -0.00019 -0.00282
Hf16 0.01102 0.01604 0.00158
Hf17 -0.00085 0.00004 -0.00159
Hf18 -0.00101 0.00078 0.00281
Hf19 0.00007 -0.00012 0.00005
Hf20 -0.00073 0.00030 -0.00114
Hf21 -0.00107 0.00071 0.00136
Hf22 -0.00021 0.00060 0.00139
Hf23 0.00161 -0.00057 -0.00103
Hf24 -0.00116 0.00006 0.00069

Hf13 moved by -0.01500 0.00000 0.00000
Ga1 0.00033 -0.00018 0.00034
Ga2 -0.00100 0.00021 -0.00107
Ga3 -0.02381 0.03604 -0.00160
Mo1 0.00238 0.00075 0.00047
Mo2 0.00017 0.00024 0.00116
Mo3 -0.00021 -0.00012 0.00057
Mo4 -0.00086 -0.00100 -0.00037
Mo5 -0.00036 0.00055 0.00017
Mo6 -0.00150 -0.00065 -0.00066
Mo7 -0.04589 0.01147 0.02269
Mo8 -0.00006 -0.00006 0.00250
Mo9 -0.00002 0.00025 -0.00009
Mo10 0.00039 0.00008 -0.00014
Mo11 0.00086 0.00093 -0.00097
Mo12 -0.00052 -0.00097 -0.00074
Hf1 0.00094 0.00077 0.00460
Hf2 0.00034 -0.00120 0.00573
Hf3 -0.00054 0.00194 -0.00317
Hf4 -0.00148 -0.00008 0.00051
Hf5 -0.00071 -0.00002 0.00293
Hf6 0.00030 0.00047 -0.00419
Hf7 -0.00034 -0.00186 -0.00202
Hf8 0.00014 0.00003 -0.00194
Hf9 -0.00632 -0.00733 -0.00235
Hf10 -0.00793 0.00039 0.00491
Hf11 -0.00293 0.00115 -0.00849
Hf12 0.00066 -0.00130 0.00043
Hf13 0.08859 -0.02434 -0.00965
Hf14 0.00773 0.00010 -0.00680
Hf15 -0.00005 0.00201 -0.00058
Hf16 -0.00673 -0.01867 -0.00330
Hf17 0.00023 -0.00046 -0.00036
Hf18 -0.00055 0.00060 0.00159
Hf19 0.00014 -0.00012 -0.00017
Hf20 -0.00072 0.00021 -0.00129
Hf21 -0.00100 0.00068 0.00124
Hf22 -0.00044 -0.00003 0.00119
Hf23 0.00145 -0.00057 -0.00133
Hf24 -0.00065 0.00012 0.00023

Hf13 moved by 0.00743 0.01303 0.00000
Ga1 0.00012 0.00026 0.00006
Ga2 -0.00028 -0.00012 -0.00062
Ga3 -0.02139 0.04226 -0.00109
Mo1 -0.00085 0.00200 -0.00069
Mo2 -0.00001 0.00010 0.00116
Mo3 -0.00021 -0.00008 0.00059
Mo4 0.00019 -0.00170 -0.00178
Mo5 -0.00054 -0.00143 -0.00063
Mo6 0.00247 0.00256 -0.00125
Mo7 0.02402 0.00429 -0.00950
Mo8 0.00024 -0.00003 0.00255
Mo9 0.00193 0.00093 0.00206
Mo10 -0.00117 0.00003 -0.00236
Mo11 0.00072 0.00082 -0.00114
Mo12 -0.00005 -0.00064 -0.00047
Hf1 0.00092 0.00052 0.00432
Hf2 0.00029 -0.00156 0.00580
Hf3 -0.00124 0.00213 -0.00447
Hf4 -0.00159 0.00003 0.00113
Hf5 -0.00098 0.00005 0.00293
Hf6 0.00028 0.00075 -0.00414
Hf7 -0.00018 -0.00023 -0.00252
Hf8 0.00090 -0.00033 -0.00210
Hf9 0.00587 0.01056 0.00204
Hf10 0.00102 0.01002 -0.00071
Hf11 0.00003 0.00246 0.00038
Hf12 -0.00037 0.00235 0.00123
Hf13 -0.02228 -0.10770 0.00754
Hf14 -0.00318 -0.00466 0.00024
Hf15 0.00254 0.00012 -0.00560
Hf16 0.01547 0.03473 0.00500
Hf17 -0.00084 0.00003 -0.00140
Hf18 -0.00086 0.00086 0.00279
Hf19 0.00019 -0.00011 -0.00010
Hf20 -0.00073 0.00035 -0.00120
Hf21 -0.00090 0.00070 0.00118
Hf22 -0.00009 0.00031 0.00148
Hf23 0.00154 -0.00066 -0.00109
Hf24 -0.00100 0.00002 0.00037

Hf13 moved by -0.00743 -0.01303 0.00000
Ga1 0.00027 -0.00034 0.00021
Ga2 -0.00102 0.00005 -0.00100
Ga3 0.02214 -0.03988 0.00116
Mo1 0.00120 -0.00160 -0.00065
Mo2 0.00022 0.00025 0.00118
Mo3 -0.00032 -0.00014 0.00048
Mo4 -0.00133 -0.00101 -0.00026
Mo5 0.00097 0.00001 0.00079
Mo6 -0.00114 -0.00209 0.00075
Mo7 -0.02497 -0.00736 0.01193
Mo8 0.00000 0.00003 0.00248
Mo9 0.00006 -0.00042 -0.00047
Mo10 0.00117 0.00068 -0.00080
Mo11 0.00092 0.00110 -0.00151
Mo12 -0.00027 -0.00108 -0.00086
Hf1 0.00084 0.00086 0.00453
Hf2 0.00039 -0.00107 0.00555
Hf3 0.00059 0.00142 -0.00307
Hf4 -0.00247 0.00096 0.00042
Hf5 -0.00083 0.00009 0.00296
Hf6 0.00034 0.00030 -0.00418
Hf7 -0.00067 -0.00220 -0.00216
Hf8 0.00026 0.00043 -0.00203
Hf9 -0.00713 -0.01314 -0.00431
Hf10 -0.00307 -0.00869 0.00556
Hf11 -0.00035 -0.00076 0.00063
Hf12 0.00028 -0.00195 0.00198
Hf13 0.02463 0.10641 -0.00787
Hf14 0.00447 0.00415 -0.00787
Hf15 -0.00161 0.00187 0.00210
Hf16 -0.01133 -0.03765 -0.00732
Hf17 0.00022 -0.00044 -0.00053
Hf18 -0.00072 0.00052 0.00159
Hf19 0.00002 -0.00014 -0.00003
Hf20 -0.00072 0.00016 -0.00122
Hf21 -0.00116 0.00069 0.00142
Hf22 -0.00058 0.00025 0.00115
Hf23 0.00152 -0.00046 -0.00126
Hf24 -0.00082 0.00018 0.00052

Hf13 moved by 0.00070 0.00046 0.01498
Ga1 0.00036 0.00011 0.00025
Ga2 -0.00069 -0.00003 -0.00036
Ga3 -0.00256 -0.00117 0.01133
Mo1 -0.00142 0.00092 0.00459
Mo2 0.00020 0.00024 0.00096
Mo3 -0.00045 0.00004 0.00034
Mo4 -0.00040 -0.00266 -0.00139
Mo5 -0.00025 -0.00028 0.00382
Mo6 -0.00024 -0.00103 0.00254
Mo7 -0.00906 -0.00135 -0.01290
Mo8 0.00012 -0.00013 0.00277
Mo9 0.00086 0.00121 -0.00007
Mo10 -0.00040 0.00085 -0.00173
Mo11 0.00106 0.00093 -0.00141
Mo12 -0.00033 -0.00074 -0.00074
Hf1 0.00093 0.00058 0.00455
Hf2 0.00035 -0.00120 0.00547
Hf3 -0.00091 0.00188 -0.00378
Hf4 -0.00261 0.00078 0.00076
Hf5 -0.00116 0.00005 0.00275
Hf6 0.00039 0.00051 -0.00411
Hf7 0.00000 -0.00132 -0.00222
Hf8 0.00051 -0.00047 -0.00073
Hf9 -0.00328 0.00358 0.00673
Hf10 0.00009 -0.00586 0.00805
Hf11 -0.00189 0.00034 0.00976
Hf12 0.00070 0.00079 0.00375
Hf13 0.00720 -0.00086 -0.12142
Hf14 0.00276 0.00032 0.05507
Hf15 0.00656 -0.00136 0.00018
Hf16 0.00626 0.00436 0.02606
Hf17 -0.00029 -0.00020 -0.00140
Hf18 -0.00090 0.00077 0.00200
Hf19 0.00010 -0.00009 -0.00005
Hf20 -0.00072 0.00016 -0.00121
Hf21 -0.00105 0.00067 0.00112
Hf22 -0.00035 0.00026 0.00106
Hf23 0.00161 -0.00045 -0.00094
Hf24 -0.00112 -0.00016 0.00055

Hf13 moved by -0.00070 -0.00046 -0.01498
Ga1 0.00003 -0.00019 0.00004
Ga2 -0.00062 -0.00006 -0.00125
Ga3 0.00339 0.00364 -0.01021
Mo1 0.00173 -0.00049 -0.00617
Mo2 0.00002 0.00011 0.00137
Mo3 -0.00009 -0.00026 0.00072
Mo4 -0.00077 -0.00011 -0.00061
Mo5 0.00067 -0.00109 -0.00355
Mo6 0.00145 0.00146 -0.00315
Mo7 0.00814 -0.00152 0.01589
Mo8 0.00013 0.00013 0.00228
Mo9 0.00111 -0.00076 0.00163
Mo10 0.00045 -0.00013 -0.00157
Mo11 0.00058 0.00100 -0.00126
Mo12 0.00000 -0.00096 -0.00062
Hf1 0.00083 0.00077 0.00432
Hf2 0.00031 -0.00141 0.00588
Hf3 0.00024 0.00160 -0.00380
Hf4 -0.00149 0.00027 0.00073
Hf5 -0.00065 0.00011 0.00315
Hf6 0.00022 0.00053 -0.00422
Hf7 -0.00084 -0.00107 -0.00246
Hf8 0.00067 0.00055 -0.00343
Hf9 0.00228 -0.00648 -0.00943
Hf10 -0.00242 0.00785 -0.00284
Hf11 0.00136 0.00150 -0.00943
Hf12 -0.00084 -0.00035 -0.00074
Hf13 -0.00513 -0.00156 0.11755
Hf14 -0.00123 -0.00085 -0.06082
Hf15 -0.00560 0.00319 -0.00338
Hf16 -0.00173 -0.00671 -0.02716
Hf17 -0.00032 -0.00018 -0.00053
Hf18 -0.00066 0.00060 0.00239
Hf19 0.00009 -0.00015 -0.00008
Hf20 -0.00072 0.00034 -0.00122
Hf21 -0.00102 0.00073 0.00146
Hf22 -0.00033 0.00031 0.00157
Hf23 0.00145 -0.00067 -0.00140
Hf24 -0.00070 0.00033 0.00036

Hf14 moved by 0.01500 0.00000 0.00000
Ga1 0.00027 -0.00037 0.00020
Ga2 -0.00049 0.00043 -0.00060
Ga3 0.00014 0.00091 0.00050
Mo1 0.04542 0.00062 -0.00134
Mo2 0.00017 0.00028 0.00107
Mo3 -0.00022 -0.00026 0.00054
Mo4 -0.00056 -0.00170 -0.00099
Mo5 0.01480 0.01715 0.00094
Mo6 0.01262 -0.01631 -0.00033
Mo7 -0.00109 -0.00123 0.00558
Mo8 -0.00001 0.00006 0.00248
Mo9 0.00068 0.00015 0.00069
Mo10 0.00013 0.00067 -0.00145
Mo11 0.00080 0.00097 -0.00125
Mo12 -0.00016 -0.00094 -0.00064
Hf1 0.00058 0.00064 0.00445
Hf2 0.00021 -0.00127 0.00558
Hf3 -0.00730 0.00154 -0.00313
Hf4 -0.01234 0.00015 -0.00233
Hf5 -0.00093 0.00007 0.00306
Hf6 0.00057 0.00058 -0.00411
Hf7 -0.00777 -0.00185 -0.00319
Hf8 0.00000 0.00039 -0.00194
Hf9 0.03183 -0.00182 -0.00262
Hf10 0.03315 0.00272 0.00258
Hf11 -0.00066 0.00028 -0.00058
Hf12 0.00052 -0.00005 0.00137
Hf13 -0.00601 -0.00136 0.00192
Hf14 -0.10675 -0.00257 -0.00743
Hf15 0.00051 0.00131 -0.00121
Hf16 0.00416 -0.00036 0.00051
Hf17 -0.00023 -0.00039 -0.00056
Hf18 -0.00071 0.00075 0.00205
Hf19 0.00009 -0.00016 -0.00009
Hf20 -0.00069 0.00027 -0.00125
Hf21 -0.00109 0.00074 0.00111
Hf22 -0.00030 0.00047 0.00129
Hf23 0.00158 -0.00055 -0.00126
Hf24 -0.00092 0.00007 0.00038

Hf14 moved by -0.01500 0.00000 0.00000
Ga1 0.00013 0.00029 0.00011
Ga2 -0.00082 -0.00050 -0.00096
Ga3 0.00073 0.00158 0.00040
Mo1 -0.04494 -0.00025 0.00046
Mo2 0.00005 0.00007 0.00127
Mo3 -0.00032 0.00004 0.00053
Mo4 -0.00062 -0.00097 -0.00105
Mo5 -0.01429 -0.01847 -0.00059
Mo6 -0.01144 0.01675 0.00007
Mo7 -0.00034 -0.00204 -0.00325
Mo8 0.00024 -0.00005 0.00256
Mo9 0.00128 0.00030 0.00091
Mo10 -0.00008 0.00002 -0.00180
Mo11 0.00084 0.00094 -0.00140
Mo12 -0.00017 -0.00076 -0.00071
Hf1 0.00117 0.00072 0.00441
Hf2 0.00047 -0.00134 0.00579
Hf3 0.00664 0.00205 -0.00413
Hf4 0.00841 0.00081 0.00309
Hf5 -0.00088 0.00007 0.00292
Hf6 0.00004 0.00047 -0.00423
Hf7 0.00697 -0.00059 -0.00121
Hf8 0.00115 -0.00032 -0.00223
Hf9 -0.03272 -0.00159 -0.00097
Hf10 -0.03500 -0.00012 0.00111
Hf11 0.00020 0.00139 0.00143
Hf12 -0.00062 0.00044 0.00187
Hf13 0.00814 -0.00063 -0.00273
Hf14 0.10779 0.00213 0.00055
Hf15 0.00047 0.00057 -0.00214
Hf16 0.00013 -0.00209 -0.00204
Hf17 -0.00039 -0.00003 -0.00139
Hf18 -0.00085 0.00063 0.00237
Hf19 0.00011 -0.00008 -0.00004
Hf20 -0.00075 0.00023 -0.00117
Hf21 -0.00098 0.00067 0.00146
Hf22 -0.00037 0.00011 0.00133
Hf23 0.00149 -0.00057 -0.00110
Hf24 -0.00089 0.00012 0.00051

Hf14 moved by 0.00743 0.01303 0.00000
Ga1 0.00065 0.00042 0.00006
Ga2 -0.00105 0.00083 -0.00079
Ga3 0.00023 0.00059 -0.00060
Mo1 0.02222 0.00333 -0.00157
Mo2 -0.00003 0.00022 0.00119
Mo3 -0.00017 -0.00014 0.00043
Mo4 -0.00050 -0.00142 -0.00058
Mo5 0.02152 0.03781 0.00092
Mo6 -0.00566 0.01799 0.00020
Mo7 -0.00084 -0.00247 0.00306
Mo8 0.00002 0.00012 0.00250
Mo9 0.00097 0.00013 0.00077
Mo10 -0.00006 0.00050 -0.00144
Mo11 0.00079 0.00107 -0.00139
Mo12 -0.00014 -0.00090 -0.00059
Hf1 0.00086 0.00057 0.00471
Hf2 0.00037 -0.00124 0.00532
Hf3 -0.00373 -0.00446 -0.00422
Hf4 -0.00710 -0.00755 -0.00052
Hf5 -0.00095 -0.00011 0.00297
Hf6 0.00050 0.00055 -0.00397
Hf7 -0.00464 -0.00782 -0.00186
Hf8 0.00051 -0.00064 -0.00193
Hf9 0.01586 0.02638 -0.00305
Hf10 0.01607 0.02869 0.00374
Hf11 -0.00035 0.00029 0.00004
Hf12 0.00004 0.00036 0.00145
Hf13 -0.00267 -0.00542 0.00134
Hf14 -0.05460 -0.09093 -0.00665
Hf15 0.00029 0.00148 -0.00193
Hf16 0.00407 0.00064 0.00057
Hf17 -0.00031 -0.00026 -0.00092
Hf18 -0.00076 0.00066 0.00226
Hf19 0.00012 -0.00011 -0.00012
Hf20 -0.00072 0.00024 -0.00125
Hf21 -0.00109 0.00064 0.00135
Hf22 -0.00031 0.00049 0.00124
Hf23 0.00156 -0.00053 -0.00120
Hf24 -0.00100 0.00003 0.00046

Hf14 moved by -0.00743 -0.01303 0.00000
Ga1 -0.00025 -0.00050 0.00027
Ga2 -0.00026 -0.00089 -0.00079
Ga3 0.00065 0.00194 0.00151
Mo1 -0.02174 -0.00290 0.00052
Mo2 0.00024 0.00013 0.00117
Mo3 -0.00036 -0.00008 0.00065
Mo4 -0.00068 -0.00126 -0.00145
Mo5 -0.02113 -0.03916 -0.00039
Mo6 0.00692 -0.01749 -0.00053
Mo7 -0.00059 -0.00076 -0.00057
Mo8 0.00022 -0.00011 0.00252
Mo9 0.00099 0.00034 0.00084
Mo10 0.00011 0.00020 -0.00180
Mo11 0.00084 0.00084 -0.00125
Mo12 -0.00018 -0.00080 -0.00076
Hf1 0.00089 0.00077 0.00415
Hf2 0.00031 -0.00137 0.00604
Hf3 0.00305 0.00804 -0.00314
Hf4 0.00307 0.00859 0.00121
Hf5 -0.00085 0.00025 0.00298
Hf6 0.00011 0.00050 -0.00433
Hf7 0.00385 0.00539 -0.00258
Hf8 0.00063 0.00069 -0.00215
Hf9 -0.01768 -0.02854 -0.00056
Hf10 -0.01718 -0.02739 -0.00004
Hf11 -0.00010 0.00135 0.00077
Hf12 -0.00014 0.00004 0.00180
Hf13 0.00492 0.00341 -0.00229
Hf14 0.05585 0.09032 -0.00009
Hf15 0.00067 0.00037 -0.00146
Hf16 0.00024 -0.00304 -0.00207
Hf17 -0.00031 -0.00016 -0.00102
Hf18 -0.00080 0.00072 0.00215
Hf19 0.00008 -0.00012 -0.00001
Hf20 -0.00072 0.00026 -0.00118
Hf21 -0.00098 0.00076 0.00123
Hf22 -0.00036 0.00009 0.00137
Hf23 0.00151 -0.00059 -0.00116
Hf24 -0.00082 0.00017 0.00043

Hf14 moved by 0.00070 0.00046 0.01498
Ga1 0.00017 -0.00006 -0.00039
Ga2 -0.00061 -0.00002 -0.00145
Ga3 0.00124 0.00121 0.00352
Mo1 0.00518 -0.00017 0.02797
Mo2 0.00018 0.00018 0.00095
Mo3 -0.00029 -0.00021 0.00031
Mo4 -0.00093 -0.00129 -0.00080
Mo5 0.00196 0.00107 0.02810
Mo6 0.00086 0.00023 0.02862
Mo7 0.00237 0.00098 0.01183
Mo8 0.00013 0.00003 0.00226
Mo9 0.00114 0.00039 0.00098
Mo10 0.00004 0.00040 -0.00153
Mo11 0.00072 0.00087 -0.00133
Mo12 -0.00002 -0.00078 -0.00072
Hf1 0.00098 0.00090 0.00450
Hf2 0.00030 -0.00146 0.00596
Hf3 -0.00079 0.00131 -0.00334
Hf4 -0.00409 0.00053 0.06146
Hf5 -0.00080 0.00014 0.00293
Hf6 0.00036 0.00052 -0.00448
Hf7 -0.00049 -0.00110 -0.00166
Hf8 0.00035 0.00051 -0.00235
Hf9 -0.00196 -0.00144 0.01317
Hf10 -0.00004 0.00233 0.01837
Hf11 0.00045 0.00113 -0.00046
Hf12 -0.00045 -0.00036 0.00210
Hf13 0.00357 0.00187 0.05589
Hf14 -0.00840 -0.00494 -0.25101
Hf15 -0.00148 -0.00027 -0.00447
Hf16 0.00273 -0.00358 0.00261
Hf17 -0.00039 -0.00017 -0.00093
Hf18 -0.00079 0.00069 0.00223
Hf19 0.00012 -0.00017 -0.00005
Hf20 -0.00068 0.00026 -0.00091
Hf21 -0.00102 0.00065 0.00150
Hf22 -0.00017 0.00021 0.00111
Hf23 0.00144 -0.00048 -0.00105
Hf24 -0.00086 0.00012 0.00054

Hf14 moved by -0.00070 -0.00046 -0.01498
Ga1 0.00023 -0.00002 0.00063
Ga2 -0.00069 -0.00006 -0.00019
Ga3 -0.00037 0.00126 -0.00251
Mo1 -0.00461 0.00053 -0.02908
Mo2 0.00004 0.00017 0.00139
Mo3 -0.00024 -0.00002 0.00076
Mo4 -0.00025 -0.00140 -0.00121
Mo5 -0.00144 -0.00220 -0.02769
Mo6 0.00033 0.00018 -0.02873
Mo7 -0.00374 -0.00418 -0.00936
Mo8 0.00012 -0.00001 0.00277
Mo9 0.00081 0.00009 0.00061
Mo10 0.00001 0.00029 -0.00172
Mo11 0.00091 0.00104 -0.00130
Mo12 -0.00029 -0.00091 -0.00063
Hf1 0.00077 0.00046 0.00436
Hf2 0.00038 -0.00115 0.00540
Hf3 0.00018 0.00224 -0.00424
Hf4 -0.00015 0.00043 -0.05816
Hf5 -0.00101 0.00001 0.00297
Hf6 0.00025 0.00053 -0.00387
Hf7 -0.00033 -0.00132 -0.00302
Hf8 0.00080 -0.00042 -0.00160
Hf9 0.00112 -0.00144 -0.01653
Hf10 -0.00212 -0.00049 -0.01425
Hf11 -0.00087 0.00051 0.00133
Hf12 0.00034 0.00077 0.00113
Hf13 -0.00143 -0.00386 -0.05980
Hf14 0.00975 0.00442 0.24421
Hf15 0.00248 0.00213 0.00109
Hf16 0.00159 0.00128 -0.00395
Hf17 -0.00023 -0.00024 -0.00101
Hf18 -0.00077 0.00068 0.00220
Hf19 0.00008 -0.00007 -0.00008
Hf20 -0.00076 0.00025 -0.00152
Hf21 -0.00105 0.00075 0.00108
Hf22 -0.00050 0.00037 0.00150
Hf23 0.00163 -0.00064 -0.00131
Hf24 -0.00096 0.00007 0.00034

Hf15 moved by 0.01500 0.00000 0.00000
Ga1 0.00026 -0.00005 0.00007
Ga2 -0.00069 0.00017 -0.00069
Ga3 0.00035 0.00384 -0.00491
Mo1 0.00031 0.00081 -0.00080
Mo2 0.00003 0.00025 0.00129
Mo3 -0.00028 -0.00029 0.00053
Mo4 0.00488 0.00031 0.00144
Mo5 0.00039 -0.00074 -0.00014
Mo6 0.00080 0.00003 -0.00163
Mo7 0.00971 0.00319 0.01760
Mo8 0.00019 0.00006 0.00255
Mo9 0.00744 0.00064 0.00123
Mo10 0.01009 0.00209 -0.00388
Mo11 0.00061 0.00127 -0.00182
Mo12 0.00004 -0.00159 -0.00164
Hf1 0.00094 0.00063 0.00435
Hf2 0.00032 -0.00144 0.00577
Hf3 -0.00036 0.00170 -0.00359
Hf4 -0.00211 0.00052 0.00107
Hf5 -0.00098 0.00014 0.00313
Hf6 0.00022 0.00064 -0.00425
Hf7 -0.00019 -0.00094 -0.00241
Hf8 0.00038 -0.00009 -0.00204
Hf9 0.00012 -0.00314 0.00181
Hf10 -0.00236 0.00077 0.00326
Hf11 0.05411 -0.01448 -0.00109
Hf12 0.03626 0.00254 0.00354
Hf13 0.00155 0.00111 0.00516
Hf14 0.00077 -0.00049 -0.00544
Hf15 -0.12334 0.00225 -0.02057
Hf16 0.01222 -0.00064 0.00085
Hf17 0.00052 -0.00121 -0.00023
Hf18 -0.00565 0.00100 0.00066
Hf19 0.00014 -0.00003 -0.00041
Hf20 -0.00068 0.00028 -0.00110
Hf21 0.00011 0.00077 0.00154
Hf22 -0.00659 0.00052 0.00097
Hf23 0.00179 -0.00078 -0.00116
Hf24 -0.00131 0.00040 0.00097

Hf15 moved by -0.01500 0.00000 0.00000
Ga1 0.00014 -0.00003 0.00021
Ga2 -0.00062 -0.00025 -0.00091
Ga3 0.00051 -0.00127 0.00560
Mo1 0.00007 -0.00043 -0.00055
Mo2 0.00019 0.00010 0.00105
Mo3 -0.00025 0.00007 0.00055
Mo4 -0.00610 -0.00302 -0.00343
Mo5 0.00009 -0.00054 0.00028
Mo6 0.00039 0.00042 0.00119
Mo7 -0.01098 -0.00616 -0.01485
Mo8 0.00005 -0.00005 0.00248
Mo9 -0.00522 -0.00005 0.00007
Mo10 -0.01024 -0.00128 0.00029
Mo11 0.00104 0.00066 -0.00082
Mo12 -0.00038 -0.00015 0.00023
Hf1 0.00082 0.00073 0.00451
Hf2 0.00035 -0.00118 0.00559
Hf3 -0.00029 0.00189 -0.00391
Hf4 -0.00202 0.00048 0.00043
Hf5 -0.00084 0.00002 0.00281
Hf6 0.00040 0.00041 -0.00409
Hf7 -0.00063 -0.00150 -0.00222
Hf8 0.00078 0.00015 -0.00212
Hf9 -0.00097 0.00054 -0.00465
Hf10 0.00045 0.00094 0.00137
Hf11 -0.05496 0.01844 0.00210
Hf12 -0.03648 -0.00329 -0.00079
Hf13 0.00046 -0.00305 -0.00685
Hf14 0.00074 -0.00003 -0.00148
Hf15 0.12449 -0.00166 0.01728
Hf16 -0.00770 -0.00225 -0.00183
Hf17 -0.00123 0.00079 -0.00166
Hf18 0.00415 0.00042 0.00381
Hf19 0.00006 -0.00020 0.00029
Hf20 -0.00076 0.00023 -0.00133
Hf21 -0.00216 0.00059 0.00107
Hf22 0.00587 0.00005 0.00155
Hf23 0.00127 -0.00035 -0.00120
Hf24 -0.00050 -0.00018 -0.00007

Hf15 moved by 0.00743 0.01303 0.00000
Ga1 0.00028 0.00005 0.00017
Ga2 -0.00070 0.00009 -0.00075
Ga3 -0.00034 0.00987 -0.01944
Mo1 0.00030 0.00046 -0.00005
Mo2 0.00007 0.00016 0.00127
Mo3 -0.00029 -0.00017 0.00059
Mo4 0.00194 0.00757 0.00440
Mo5 0.00030 -0.00072 -0.00057
Mo6 0.00070 0.00021 -0.00093
Mo7 0.01201 0.01028 0.01810
Mo8 0.00015 -0.00005 0.00244
Mo9 0.00314 0.00765 -0.00027
Mo10 0.00681 0.00795 -0.00191
Mo11 0.00047 0.00125 -0.00076
Mo12 0.00001 -0.00109 -0.00092
Hf1 0.00089 0.00068 0.00437
Hf2 0.00036 -0.00138 0.00573
Hf3 -0.00027 0.00189 -0.00358
Hf4 -0.00209 0.00050 0.00134
Hf5 -0.00088 0.00004 0.00297
Hf6 0.00028 0.00051 -0.00414
Hf7 -0.00056 -0.00129 -0.00220
Hf8 0.00051 -0.00014 -0.00258
Hf9 -0.00040 -0.00446 0.00197
Hf10 -0.00266 0.00135 0.00352
Hf11 0.01926 0.04585 -0.00281
Hf12 0.01962 0.03534 0.00155
Hf13 0.00036 -0.00029 0.00019
Hf14 0.00106 0.00000 -0.00551
Hf15 -0.05978 -0.11566 -0.00247
Hf16 0.00656 0.00147 -0.00279
Hf17 0.00049 -0.00002 0.00044
Hf18 -0.00376 -0.00319 0.00160
Hf19 0.00016 -0.00020 0.00006
Hf20 -0.00065 0.00045 -0.00127
Hf21 -0.00025 0.00085 0.00087
Hf22 -0.00363 -0.00502 0.00221
Hf23 0.00162 -0.00044 -0.00137
Hf24 -0.00110 -0.00033 0.00054

Hf15 moved by -0.00743 -0.01303 0.00000
Ga1 0.00012 -0.00013 0.00010
Ga2 -0.00060 -0.00015 -0.00085
Ga3 0.00132 -0.00730 0.02071
Mo1 0.00009 -0.00011 -0.00130
Mo2 0.00015 0.00019 0.00108
Mo3 -0.00024 -0.00005 0.00049
Mo4 -0.00294 -0.01028 -0.00666
Mo5 0.00014 -0.00056 0.00073
Mo6 0.00052 0.00022 0.00045
Mo7 -0.01329 -0.01338 -0.01526
Mo8 0.00010 0.00006 0.00259
Mo9 -0.00097 -0.00724 0.00186
Mo10 -0.00686 -0.00738 -0.00168
Mo11 0.00116 0.00068 -0.00187
Mo12 -0.00035 -0.00062 -0.00049
Hf1 0.00087 0.00068 0.00449
Hf2 0.00032 -0.00125 0.00563
Hf3 -0.00038 0.00170 -0.00393
Hf4 -0.00205 0.00048 0.00018
Hf5 -0.00094 0.00010 0.00295
Hf6 0.00034 0.00054 -0.00419
Hf7 -0.00027 -0.00116 -0.00241
Hf8 0.00065 0.00021 -0.00156
Hf9 -0.00042 0.00191 -0.00477
Hf10 0.00070 0.00033 0.00108
Hf11 -0.01781 -0.04568 0.00376
Hf12 -0.02080 -0.03445 0.00092
Hf13 0.00173 -0.00170 -0.00192
Hf14 0.00040 -0.00051 -0.00140
Hf15 0.05968 0.11848 -0.00082
Hf16 -0.00250 -0.00389 0.00150
Hf17 -0.00118 -0.00037 -0.00236
Hf18 0.00224 0.00466 0.00283
Hf19 0.00004 -0.00003 -0.00017
Hf20 -0.00079 0.00006 -0.00118
Hf21 -0.00183 0.00052 0.00173
Hf22 0.00292 0.00558 0.00034
Hf23 0.00144 -0.00068 -0.00098
Hf24 -0.00072 0.00053 0.00038

Hf15 moved by 0.00070 0.00046 0.01498
Ga1 0.00020 -0.00021 0.00003
Ga2 -0.00074 0.00009 -0.00058
Ga3 0.00376 -0.01266 0.03380
Mo1 -0.00002 -0.00019 0.00016
Mo2 0.00026 0.00013 0.00122
Mo3 -0.00031 -0.00011 0.00059
Mo4 0.00077 0.01017 0.02417
Mo5 0.00004 -0.00042 -0.00024
Mo6 0.00119 0.00020 -0.00094
Mo7 0.00944 0.01439 0.03941
Mo8 0.00004 0.00004 0.00266
Mo9 0.00953 -0.00485 0.02664
Mo10 -0.00780 -0.00488 0.01758
Mo11 0.00064 0.00250 -0.00187
Mo12 -0.00189 -0.00175 -0.00105
Hf1 0.00081 0.00076 0.00444
Hf2 0.00049 -0.00136 0.00595
Hf3 -0.00004 0.00212 -0.00395
Hf4 -0.00192 0.00055 0.00093
Hf5 -0.00093 0.00006 0.00258
Hf6 0.00027 0.00053 -0.00409
Hf7 -0.00057 -0.00115 -0.00175
Hf8 0.00032 -0.00009 -0.00202
Hf9 0.00019 -0.00409 0.00282
Hf10 0.00060 0.00107 0.00078
Hf11 0.00094 0.00564 -0.00208
Hf12 0.00498 0.00279 0.01734
Hf13 -0.00014 -0.00479 0.00136
Hf14 0.00121 -0.00077 -0.00636
Hf15 -0.02451 0.00709 -0.16159
Hf16 0.00519 -0.01067 0.00483
Hf17 -0.00050 -0.00056 -0.00190
Hf18 -0.00023 0.00046 0.00187
Hf19 -0.00023 -0.00004 -0.00066
Hf20 -0.00071 0.00034 -0.00134
Hf21 -0.00019 0.00070 0.00094
Hf22 -0.00212 0.00020 0.00156
Hf23 0.00148 -0.00060 -0.00132
Hf24 0.00048 -0.00060 0.00006

Hf15 moved by -0.00070 -0.00046 -0.01498
Ga1 0.00020 0.00013 0.00024
Ga2 -0.00057 -0.00016 -0.00101
Ga3 -0.00303 0.01429 -0.03140
Mo1 0.00040 0.00052 -0.00150
Mo2 -0.00005 0.00022 0.00111
Mo3 -0.00023 -0.00010 0.00048
Mo4 -0.00196 -0.01363 -0.02713
Mo5 0.00042 -0.00083 0.00037
Mo6 0.00005 0.00027 0.00045
Mo7 -0.00995 -0.01716 -0.03570
Mo8 0.00020 -0.00003 0.00236
Mo9 -0.00821 0.00576 -0.02602
Mo10 0.00850 0.00592 -0.02184
Mo11 0.00098 -0.00062 -0.00073
Mo12 0.00158 0.00006 -0.00024
Hf1 0.00094 0.00060 0.00442
Hf2 0.00019 -0.00127 0.00541
Hf3 -0.00061 0.00148 -0.00359
Hf4 -0.00220 0.00044 0.00058
Hf5 -0.00088 0.00008 0.00333
Hf6 0.00035 0.00052 -0.00424
Hf7 -0.00027 -0.00129 -0.00283
Hf8 0.00083 0.00014 -0.00212
Hf9 -0.00109 0.00142 -0.00555
Hf10 -0.00257 0.00068 0.00382
Hf11 -0.00145 -0.00378 0.00318
Hf12 -0.00521 -0.00243 -0.01442
Hf13 0.00211 0.00262 -0.00298
Hf14 0.00026 0.00030 -0.00053
Hf15 0.02471 -0.00456 0.15749
Hf16 -0.00054 0.00803 -0.00603
Hf17 -0.00014 0.00013 0.00009
Hf18 -0.00132 0.00095 0.00250
Hf19 0.00044 -0.00020 0.00053
Hf20 -0.00074 0.00017 -0.00111
Hf21 -0.00185 0.00070 0.00170
Hf22 0.00146 0.00035 0.00116
Hf23 0.00157 -0.00052 -0.00106
Hf24 -0.00230 0.00079 0.00079

Hf16 moved by 0.01500 0.00000 0.00000
Ga1 0.00028 0.00001 0.00029
Ga2 -0.00070 -0.00005 -0.00069
Ga3 0.10247 -0.00742 0.00368
Mo1 0.00017 -0.00061 -0.00053
Mo2 0.00016 0.00006 0.00094
Mo3 -0.00034 -0.00023 0.00051
Mo4 -0.00032 -0.00183 -0.00074
Mo5 -0.00026 -0.00017 -0.00031
Mo6 0.00072 0.00026 -0.00052
Mo7 0.04434 -0.02304 0.00322
Mo8 0.00008 -0.00002 0.00255
Mo9 0.00172 0.00022 0.00115
Mo10 0.00195 0.00187 -0.00115
Mo11 0.00109 0.00096 -0.00127
Mo12 -0.00032 -0.00093 -0.00039
Hf1 0.00074 0.00071 0.00464
Hf2 0.00047 -0.00133 0.00563
Hf3 -0.00065 0.00124 -0.00319
Hf4 -0.00181 0.00095 0.00023
Hf5 -0.00071 0.00019 0.00296
Hf6 0.00034 0.00060 -0.00418
Hf7 -0.00084 -0.00151 -0.00257
Hf8 0.00060 0.00023 -0.00195
Hf9 0.00321 -0.00332 -0.00912
Hf10 -0.00030 0.00183 0.00105
Hf11 0.00176 0.00742 0.00402
Hf12 -0.00206 0.00057 -0.00747
Hf13 0.00989 0.00933 0.00247
Hf14 0.00281 0.00078 -0.00306
Hf15 0.01044 0.00064 0.00052
Hf16 -0.17230 0.01161 0.00073
Hf17 0.00037 -0.00041 -0.00101
Hf18 -0.00066 0.00049 0.00254
Hf19 0.00000 -0.00023 -0.00015
Hf20 -0.00063 0.00021 -0.00125
Hf21 -0.00115 0.00090 0.00104
Hf22 -0.00136 0.00029 0.00229
Hf23 0.00152 -0.00034 -0.00124
Hf24 -0.00071 0.00006 0.00035

Hf16 moved by -0.01500 0.00000 0.00000
Ga1 0.00011 -0.00011 -0.00002
Ga2 -0.00061 -0.00002 -0.00092
Ga3 -0.10209 0.00965 -0.00062
Mo1 0.00020 0.00102 -0.00081
Mo2 0.00005 0.00028 0.00140
Mo3 -0.00019 0.00000 0.00058
Mo4 -0.00090 -0.00082 -0.00136
Mo5 0.00069 -0.00114 0.00057
Mo6 0.00049 0.00020 0.00008
Mo7 -0.04613 0.02031 0.00005
Mo8 0.00016 0.00003 0.00248
Mo9 0.00030 0.00032 0.00043
Mo10 -0.00191 -0.00121 -0.00216
Mo11 0.00055 0.00096 -0.00137
Mo12 -0.00001 -0.00076 -0.00098
Hf1 0.00100 0.00064 0.00424
Hf2 0.00020 -0.00128 0.00573
Hf3 0.00000 0.00234 -0.00426
Hf4 -0.00232 0.00005 0.00125
Hf5 -0.00109 -0.00004 0.00294
Hf6 0.00028 0.00045 -0.00415
Hf7 0.00000 -0.00097 -0.00211
Hf8 0.00055 -0.00016 -0.00220
Hf9 -0.00404 0.00075 0.00600
Hf10 -0.00181 -0.00026 0.00347
Hf11 -0.00240 -0.00576 -0.00331
Hf12 0.00180 -0.00001 0.01100
Hf13 -0.00786 -0.01137 -0.00406
Hf14 -0.00122 -0.00132 -0.00394
Hf15 -0.00948 0.00157 -0.00433
Hf16 0.17798 -0.01464 -0.00478
Hf17 -0.00101 -0.00001 -0.00087
Hf18 -0.00092 0.00091 0.00186
Hf19 0.00019 0.00000 0.00003
Hf20 -0.00081 0.00029 -0.00118
Hf21 -0.00090 0.00050 0.00153
Hf22 0.00069 0.00028 0.00034
Hf23 0.00154 -0.00080 -0.00112
Hf24 -0.00110 0.00012 0.00058

Hf16 moved by 0.00743 0.01303 0.00000
Ga1 0.00019 -0.00026 0.00001
Ga2 -0.00085 0.00010 -0.00082
Ga3 0.05393 0.00137 0.00202
Mo1 0.00049 -0.00031 -0.00158
Mo2 0.00011 0.00016 0.00109
Mo3 -0.00030 -0.00016 0.00045
Mo4 -0.00007 0.00001 -0.00080
Mo5 0.00005 0.00056 0.00097
Mo6 0.00051 -0.00029 0.00058
Mo7 -0.01964 0.03330 -0.00308
Mo8 0.00011 0.00005 0.00254
Mo9 0.00073 -0.00043 0.00063
Mo10 0.00161 0.00153 -0.00388
Mo11 0.00086 0.00090 -0.00120
Mo12 -0.00004 -0.00079 -0.00019
Hf1 0.00081 0.00071 0.00446
Hf2 0.00035 -0.00128 0.00566
Hf3 0.00062 0.00187 -0.00351
Hf4 -0.00263 0.00044 0.00034
Hf5 -0.00089 0.00012 0.00283
Hf6 0.00029 0.00049 -0.00413
Hf7 -0.00038 -0.00148 -0.00232
Hf8 0.00023 0.00004 -0.00151
Hf9 0.00376 0.00383 -0.00378
Hf10 0.00085 0.00361 0.00458
Hf11 0.00743 0.01771 -0.00085
Hf12 -0.00192 -0.00097 0.01273
Hf13 0.02069 0.03186 0.00466
Hf14 0.00250 0.00167 -0.00547
Hf15 0.00626 0.00307 -0.00878
Hf16 -0.07298 -0.09877 -0.00262
Hf17 0.00001 -0.00021 -0.00182
Hf18 -0.00044 0.00070 0.00282
Hf19 0.00006 -0.00023 -0.00006
Hf20 -0.00062 0.00014 -0.00125
Hf21 -0.00134 0.00114 0.00132
Hf22 -0.00108 0.00002 0.00080
Hf23 0.00152 -0.00050 -0.00115
Hf24 -0.00079 0.00029 0.00031

Hf16 moved by -0.00743 -0.01303 0.00000
Ga1 0.00020 0.00019 0.00028
Ga2 -0.00045 -0.00018 -0.00078
Ga3 -0.05342 0.00124 -0.00047
Mo1 -0.00011 0.00071 0.00022
Mo2 0.00011 0.00019 0.00125
Mo3 -0.00024 -0.00006 0.00062
Mo4 -0.00116 -0.00272 -0.00124
Mo5 0.00037 -0.00188 -0.00074
Mo6 0.00073 0.00071 -0.00102
Mo7 0.01789 -0.03658 0.00573
Mo8 0.00013 -0.00005 0.00250
Mo9 0.00139 0.00097 0.00101
Mo10 -0.00164 -0.00086 0.00052
Mo11 0.00076 0.00104 -0.00143
Mo12 -0.00029 -0.00090 -0.00116
Hf1 0.00094 0.00066 0.00441
Hf2 0.00033 -0.00134 0.00571
Hf3 -0.00129 0.00172 -0.00399
Hf4 -0.00148 0.00059 0.00114
Hf5 -0.00092 0.00004 0.00307
Hf6 0.00033 0.00056 -0.00419
Hf7 -0.00047 -0.00101 -0.00231
Hf8 0.00094 0.00001 -0.00264
Hf9 -0.00456 -0.00642 0.00082
Hf10 -0.00299 -0.00205 0.00008
Hf11 -0.00806 -0.01540 0.00097
Hf12 0.00173 0.00163 -0.00895
Hf13 -0.01829 -0.03358 -0.00513
Hf14 -0.00100 -0.00221 -0.00152
Hf15 -0.00501 -0.00103 0.00529
Hf16 0.07779 0.09517 -0.00075
Hf17 -0.00068 -0.00018 -0.00012
Hf18 -0.00113 0.00069 0.00163
Hf19 0.00014 -0.00001 -0.00006
Hf20 -0.00082 0.00036 -0.00118
Hf21 -0.00072 0.00024 0.00126
Hf22 0.00042 0.00051 0.00182
Hf23 0.00154 -0.00063 -0.00121
Hf24 -0.00103 -0.00011 0.00058

Hf16 moved by 0.00070 0.00046 0.01498
Ga1 0.00022 0.00000 0.00015
Ga2 -0.00060 0.00011 -0.00047
Ga3 0.00320 -0.00185 0.01026
Mo1 -0.00048 -0.00016 0.00027
Mo2 0.00012 0.00014 0.00117
Mo3 -0.00035 -0.00011 0.00054
Mo4 -0.00100 -0.00240 0.00278
Mo5 0.00154 -0.00008 -0.00198
Mo6 0.00033 0.00013 0.00223
Mo7 0.00208 -0.00348 0.00533
Mo8 0.00005 0.00007 0.00249
Mo9 0.00157 0.00015 0.00394
Mo10 0.00045 0.00021 0.00277
Mo11 0.00083 0.00102 -0.00135
Mo12 -0.00046 -0.00126 -0.00113
Hf1 0.00084 0.00047 0.00443
Hf2 0.00049 -0.00115 0.00570
Hf3 0.00011 0.00181 -0.00404
Hf4 -0.00238 -0.00023 -0.00023
Hf5 -0.00087 0.00015 0.00335
Hf6 0.00037 0.00052 -0.00432
Hf7 -0.00107 -0.00111 -0.00248
Hf8 0.00043 0.00005 -0.00232
Hf9 -0.00067 -0.00406 0.00097
Hf10 -0.00594 0.00772 0.00396
Hf11 0.00337 -0.00565 0.01087
Hf12 -0.00643 0.01094 0.06291
Hf13 0.00451 0.00617 0.02570
Hf14 0.00217 0.00066 -0.00028
Hf15 0.00230 -0.00217 0.00351
Hf16 -0.00293 -0.00697 -0.13836
Hf17 -0.00045 -0.00026 -0.00047
Hf18 -0.00102 0.00129 0.00269
Hf19 0.00023 -0.00008 -0.00007
Hf20 -0.00066 0.00024 -0.00101
Hf21 -0.00077 -0.00006 0.00251
Hf22 0.00006 -0.00049 0.00065
Hf23 0.00149 -0.00046 -0.00097
Hf24 -0.00064 0.00018 0.00028

Hf16 moved by -0.00070 -0.00046 -0.01498
Ga1 0.00019 -0.00009 0.00011
Ga2 -0.00072 -0.00020 -0.00112
Ga3 -0.00210 0.00442 -0.00979
Mo1 0.00088 0.00059 -0.00163
Mo2 0.00010 0.00020 0.00117
Mo3 -0.00018 -0.00012 0.00053
Mo4 -0.00024 -0.00032 -0.00481
Mo5 -0.00106 -0.00122 0.00213
Mo6 0.00083 0.00029 -0.00271
Mo7 -0.00356 0.00033 -0.00259
Mo8 0.00020 -0.00006 0.00253
Mo9 0.00039 0.00038 -0.00233
Mo10 -0.00044 0.00056 -0.00603
Mo11 0.00080 0.00088 -0.00128
Mo12 0.00015 -0.00043 -0.00023
Hf1 0.00091 0.00090 0.00446
Hf2 0.00019 -0.00148 0.00566
Hf3 -0.00077 0.00177 -0.00344
Hf4 -0.00176 0.00120 0.00167
Hf5 -0.00093 0.00000 0.00255
Hf6 0.00024 0.00052 -0.00402
Hf7 0.00023 -0.00134 -0.00218
Hf8 0.00074 0.00003 -0.00179
Hf9 -0.00033 0.00158 -0.00351
Hf10 0.00399 -0.00616 0.00083
Hf11 -0.00403 0.00739 -0.01016
Hf12 0.00660 -0.01092 -0.06162
Hf13 -0.00225 -0.00809 -0.02747
Hf14 -0.00061 -0.00112 -0.00656
Hf15 -0.00133 0.00419 -0.00707
Hf16 0.00707 0.00430 0.13851
Hf17 -0.00019 -0.00015 -0.00141
Hf18 -0.00050 0.00008 0.00174
Hf19 -0.00003 -0.00016 -0.00005
Hf20 -0.00078 0.00027 -0.00142
Hf21 -0.00130 0.00149 0.00005
Hf22 -0.00079 0.00112 0.00203
Hf23 0.00157 -0.00067 -0.00139
Hf24 -0.00117 0.00001 0.00064

Hf17 moved by 0.01500 0.00000 0.00000
Ga1 0.00025 -0.00004 0.00019
Ga2 -0.00066 -0.00009 -0.00082
Ga3 0.00041 0.00131 0.00086
Mo1 0.00019 0.00011 -0.00067
Mo2 0.00013 0.00009 0.00163
Mo3 0.00049 0.00027 0.00038
Mo4 0.00654 -0.00152 -0.00010
Mo5 0.00024 -0.00058 0.00026
Mo6 0.00065 0.00022 -0.00009
Mo7 -0.00044 -0.00146 0.00066
Mo8 -0.00006 -0.00042 0.00260
Mo9 0.00698 0.00092 -0.00125
Mo10 0.00507 0.00047 -0.00253
Mo11 0.00570 -0.00261 0.00059
Mo12 0.00468 0.00041 -0.00086
Hf1 0.00059 0.00062 0.00439
Hf2 0.00018 -0.00132 0.00558
Hf3 -0.00033 0.00188 -0.00380
Hf4 -0.00213 0.00051 0.00068
Hf5 -0.00083 0.00006 0.00306
Hf6 0.00013 0.00043 -0.00429
Hf7 -0.00038 -0.00133 -0.00218
Hf8 0.00060 0.00011 -0.00206
Hf9 -0.00035 -0.00128 -0.00151
Hf10 -0.00099 0.00106 0.00189
Hf11 -0.00480 0.00162 0.00022
Hf12 -0.00690 -0.00075 0.00184
Hf13 0.00056 -0.00135 -0.00080
Hf14 0.00080 -0.00028 -0.00354
Hf15 0.00139 0.00139 -0.00191
Hf16 0.00280 -0.00114 -0.00096
Hf17 -0.11623 -0.00298 0.00595
Hf18 0.05165 0.00159 0.00221
Hf19 -0.00391 -0.00014 0.00024
Hf20 -0.00016 0.00034 -0.00154
Hf21 0.01690 0.00335 0.00116
Hf22 0.03038 0.00083 0.00323
Hf23 -0.00116 -0.00008 0.00007
Hf24 0.00204 -0.00024 -0.00878

Hf17 moved by -0.01500 0.00000 0.00000
Ga1 0.00015 -0.00005 0.00008
Ga2 -0.00065 0.00002 -0.00077
Ga3 0.00047 0.00122 0.00002
Mo1 0.00022 0.00022 -0.00065
Mo2 0.00010 0.00025 0.00071
Mo3 -0.00104 -0.00048 0.00073
Mo4 -0.00778 -0.00133 -0.00194
Mo5 0.00023 -0.00067 -0.00012
Mo6 0.00057 0.00024 -0.00039
Mo7 -0.00111 -0.00181 0.00169
Mo8 0.00028 0.00043 0.00241
Mo9 -0.00516 -0.00052 0.00299
Mo10 -0.00484 0.00012 -0.00057
Mo11 -0.00409 0.00448 -0.00327
Mo12 -0.00494 -0.00227 -0.00059
Hf1 0.00115 0.00073 0.00448
Hf2 0.00050 -0.00130 0.00579
Hf3 -0.00032 0.00172 -0.00371
Hf4 -0.00201 0.00047 0.00080
Hf5 -0.00098 0.00008 0.00285
Hf6 0.00049 0.00062 -0.00405
Hf7 -0.00045 -0.00112 -0.00240
Hf8 0.00055 -0.00004 -0.00207
Hf9 -0.00049 -0.00129 -0.00127
Hf10 -0.00096 0.00067 0.00262
Hf11 0.00436 0.00006 0.00075
Hf12 0.00678 0.00111 0.00143
Hf13 0.00165 -0.00074 -0.00090
Hf14 0.00063 -0.00020 -0.00337
Hf15 -0.00035 0.00047 -0.00144
Hf16 0.00142 -0.00115 -0.00064
Hf17 0.11593 0.00396 -0.00801
Hf18 -0.05353 -0.00275 0.00216
Hf19 0.00415 -0.00015 -0.00039
Hf20 -0.00129 0.00018 -0.00085
Hf21 -0.01882 -0.00128 0.00050
Hf22 -0.03111 0.00071 0.00055
Hf23 0.00427 -0.00096 -0.00251
Hf24 -0.00398 0.00033 0.00937

Hf17 moved by 0.00743 0.01303 0.00000
Ga1 0.00021 -0.00002 0.00014
Ga2 -0.00065 -0.00001 -0.00081
Ga3 0.00058 0.00121 0.00068
Mo1 0.00025 0.00013 -0.00061
Mo2 0.00010 0.00016 0.00119
Mo3 -0.00016 -0.00008 0.00050
Mo4 0.00352 0.00367 0.00035
Mo5 0.00033 -0.00054 0.00015
Mo6 0.00060 0.00017 -0.00007
Mo7 -0.00006 -0.00175 0.00091
Mo8 0.00006 0.00023 0.00270
Mo9 0.00479 0.00714 0.00060
Mo10 0.00193 0.00654 -0.00368
Mo11 0.00362 0.00232 0.00169
Mo12 0.00004 0.00304 -0.00334
Hf1 0.00065 0.00041 0.00439
Hf2 0.00035 -0.00132 0.00567
Hf3 -0.00031 0.00179 -0.00374
Hf4 -0.00210 0.00049 0.00060
Hf5 -0.00091 0.00010 0.00297
Hf6 0.00025 0.00032 -0.00424
Hf7 -0.00044 -0.00122 -0.00220
Hf8 0.00056 0.00003 -0.00204
Hf9 -0.00038 -0.00117 -0.00157
Hf10 -0.00103 0.00085 0.00200
Hf11 -0.00239 -0.00220 0.00104
Hf12 -0.00354 -0.00564 0.00167
Hf13 0.00105 -0.00107 -0.00084
Hf14 0.00060 -0.00022 -0.00347
Hf15 0.00010 0.00183 -0.00206
Hf16 0.00228 -0.00105 -0.00090
Hf17 -0.06019 -0.10745 -0.00110
Hf18 0.02621 0.05078 0.00214
Hf19 -0.00217 -0.00364 -0.00020
Hf20 -0.00043 0.00069 -0.00120
Hf21 0.01005 0.02012 0.00037
Hf22 0.01534 0.02504 0.00327
Hf23 0.00070 -0.00259 -0.00111
Hf24 0.00059 0.00292 0.00016

Hf17 moved by -0.00743 -0.01303 0.00000
Ga1 0.00018 -0.00007 0.00014
Ga2 -0.00066 -0.00006 -0.00078
Ga3 0.00030 0.00131 0.00020
Mo1 0.00015 0.00022 -0.00072
Mo2 0.00011 0.00019 0.00113
Mo3 -0.00038 -0.00011 0.00057
Mo4 -0.00487 -0.00638 -0.00223
Mo5 0.00015 -0.00071 -0.00002
Mo6 0.00062 0.00028 -0.00040
Mo7 -0.00149 -0.00154 0.00143
Mo8 0.00015 -0.00023 0.00233
Mo9 -0.00297 -0.00656 0.00099
Mo10 -0.00190 -0.00573 0.00060
Mo11 -0.00199 -0.00036 -0.00434
Mo12 -0.00048 -0.00470 0.00194
Hf1 0.00109 0.00096 0.00451
Hf2 0.00034 -0.00130 0.00568
Hf3 -0.00034 0.00181 -0.00377
Hf4 -0.00204 0.00049 0.00088
Hf5 -0.00090 0.00003 0.00290
Hf6 0.00037 0.00074 -0.00409
Hf7 -0.00039 -0.00122 -0.00240
Hf8 0.00059 0.00004 -0.00210
Hf9 -0.00045 -0.00139 -0.00122
Hf10 -0.00094 0.00086 0.00251
Hf11 0.00203 0.00373 -0.00006
Hf12 0.00339 0.00607 0.00156
Hf13 0.00116 -0.00100 -0.00084
Hf14 0.00084 -0.00026 -0.00346
Hf15 0.00097 0.00003 -0.00127
Hf16 0.00196 -0.00123 -0.00066
Hf17 0.06093 0.10605 -0.00120
Hf18 -0.03009 -0.04796 0.00210
Hf19 0.00230 0.00344 0.00012
Hf20 -0.00098 -0.00022 -0.00127
Hf21 -0.01151 -0.01907 0.00113
Hf22 -0.01522 -0.02487 0.00052
Hf23 0.00248 0.00143 -0.00136
Hf24 -0.00251 -0.00269 0.00091

Hf17 moved by 0.00070 0.00046 0.01498
Ga1 0.00024 -0.00011 0.00012
Ga2 -0.00070 -0.00014 -0.00095
Ga3 0.00004 0.00091 0.00050
Mo1 0.00018 0.00003 -0.00064
Mo2 0.00039 0.00008 0.00092
Mo3 -0.00039 0.00034 0.00073
Mo4 -0.00018 0.00527 0.01542
Mo5 0.00018 -0.00059 0.00026
Mo6 0.00062 0.00041 -0.00026
Mo7 -0.00133 -0.00211 0.00106
Mo8 -0.00032 -0.00005 0.00256
Mo9 0.00750 -0.00364 0.01640
Mo10 -0.00606 -0.00276 0.01575
Mo11 0.00130 0.00077 0.00618
Mo12 0.00168 -0.00106 0.00673
Hf1 0.00098 0.00073 0.00370
Hf2 0.00037 -0.00151 0.00550
Hf3 -0.00032 0.00182 -0.00392
Hf4 -0.00204 0.00047 0.00058
Hf5 -0.00091 0.00015 0.00317
Hf6 0.00009 0.00076 -0.00372
Hf7 -0.00036 -0.00128 -0.00236
Hf8 0.00059 0.00009 -0.00195
Hf9 -0.00043 -0.00131 -0.00159
Hf10 -0.00106 0.00129 0.00173
Hf11 -0.00014 0.00193 0.00020
Hf12 0.00038 -0.00055 0.00240
Hf13 0.00046 -0.00119 -0.00126
Hf14 0.00114 -0.00042 -0.00343
Hf15 0.00121 0.00220 -0.00286
Hf16 0.00208 -0.00209 -0.00029
Hf17 0.00102 -0.00790 -0.12264
Hf18 0.00169 0.00247 0.00615
Hf19 -0.00108 0.00030 0.00195
Hf20 -0.00058 0.00002 -0.00073
Hf21 0.00150 0.00049 0.01272
Hf22 0.00042 0.00204 0.01796
Hf23 0.00102 -0.00058 0.00209
Hf24 -0.00918 0.00475 0.02181

Hf17 moved by -0.00070 -0.00046 -0.01498
Ga1 0.00016 0.00002 0.00016
Ga2 -0.00061 0.00008 -0.00064
Ga3 0.00084 0.00161 0.00039
Mo1 0.00022 0.00033 -0.00067
Mo2 -0.00017 0.00027 0.00141
Mo3 -0.00016 -0.00056 0.00036
Mo4 -0.00102 -0.00746 -0.01666
Mo5 0.00029 -0.00067 -0.00012
Mo6 0.00060 0.00005 -0.00022
Mo7 -0.00016 -0.00120 0.00132
Mo8 0.00056 0.00007 0.00247
Mo9 -0.00505 0.00384 -0.01396
Mo10 0.00569 0.00322 -0.01827
Mo11 0.00028 0.00151 -0.00926
Mo12 -0.00238 -0.00081 -0.00860
Hf1 0.00077 0.00063 0.00514
Hf2 0.00031 -0.00111 0.00588
Hf3 -0.00032 0.00176 -0.00359
Hf4 -0.00209 0.00051 0.00092
Hf5 -0.00090 0.00000 0.00271
Hf6 0.00053 0.00029 -0.00457
Hf7 -0.00047 -0.00116 -0.00223
Hf8 0.00056 -0.00002 -0.00221
Hf9 -0.00042 -0.00129 -0.00122
Hf10 -0.00090 0.00044 0.00279
Hf11 -0.00031 -0.00028 0.00067
Hf12 -0.00050 0.00091 0.00070
Hf13 0.00172 -0.00087 -0.00046
Hf14 0.00031 -0.00006 -0.00348
Hf15 -0.00024 -0.00030 -0.00070
Hf16 0.00216 -0.00022 -0.00127
Hf17 -0.00189 0.00756 0.12045
Hf18 -0.00333 -0.00105 -0.00186
Hf19 0.00131 -0.00056 -0.00207
Hf20 -0.00086 0.00047 -0.00168
Hf21 -0.00357 0.00088 -0.01048
Hf22 -0.00103 -0.00138 -0.01513
Hf23 0.00206 -0.00055 -0.00434
Hf24 0.00801 -0.00490 -0.02168

Hf18 moved by 0.01500 0.00000 0.00000
Ga1 0.00019 0.00000 -0.00001
Ga2 -0.00067 -0.00004 -0.00076
Ga3 0.00066 0.00115 0.00029
Mo1 0.00019 0.00007 -0.00079
Mo2 -0.00035 0.00041 0.00111
Mo3 -0.00016 -0.00030 -0.00015
Mo4 0.00646 -0.00127 -0.00191
Mo5 0.00015 -0.00057 -0.00009
Mo6 0.00058 0.00018 -0.00024
Mo7 -0.00054 -0.00157 0.00139
Mo8 0.00016 0.00009 0.00257
Mo9 0.00699 0.00203 0.00299
Mo10 0.00586 -0.00001 -0.00087
Mo11 0.00576 -0.00221 0.00072
Mo12 0.00205 -0.00020 0.00079
Hf1 0.00090 0.00072 0.00422
Hf2 0.00030 -0.00140 0.00598
Hf3 -0.00027 0.00175 -0.00379
Hf4 -0.00205 0.00054 0.00082
Hf5 -0.00090 0.00022 0.00291
Hf6 0.00064 0.00048 -0.00425
Hf7 -0.00045 -0.00108 -0.00223
Hf8 0.00063 -0.00008 -0.00203
Hf9 -0.00037 -0.00112 -0.00116
Hf10 -0.00096 0.00080 0.00245
Hf11 0.00094 0.00000 0.00095
Hf12 -0.00632 0.00018 0.00212
Hf13 0.00088 -0.00098 -0.00096
Hf14 0.00079 -0.00025 -0.00347
Hf15 -0.00437 0.00021 -0.00086
Hf16 0.00222 -0.00082 -0.00107
Hf17 0.05244 0.00346 -0.00094
Hf18 -0.12044 0.00164 -0.00440
Hf19 -0.00350 -0.00118 -0.00068
Hf20 -0.00228 0.00057 -0.00116
Hf21 0.02232 -0.00186 -0.00303
Hf22 0.02773 -0.00084 0.00031
Hf23 0.00264 -0.00092 -0.00029
Hf24 0.00216 0.00220 0.00552

Hf18 moved by -0.01500 0.00000 0.00000
Ga1 0.00020 -0.00009 0.00029
Ga2 -0.00064 -0.00003 -0.00082
Ga3 0.00023 0.00135 0.00058
Mo1 0.00021 0.00028 -0.00053
Mo2 0.00055 -0.00007 0.00121
Mo3 -0.00038 0.00011 0.00124
Mo4 -0.00769 -0.00124 -0.00013
Mo5 0.00033 -0.00068 0.00022
Mo6 0.00064 0.00027 -0.00023
Mo7 -0.00100 -0.00170 0.00094
Mo8 0.00006 -0.00008 0.00246
Mo9 -0.00486 -0.00148 -0.00124
Mo10 -0.00593 0.00076 -0.00225
Mo11 -0.00415 0.00439 -0.00332
Mo12 -0.00237 -0.00141 -0.00235
Hf1 0.00084 0.00063 0.00467
Hf2 0.00039 -0.00122 0.00537
Hf3 -0.00037 0.00184 -0.00372
Hf4 -0.00209 0.00044 0.00066
Hf5 -0.00091 -0.00008 0.00297
Hf6 -0.00003 0.00057 -0.00408
Hf7 -0.00038 -0.00137 -0.00237
Hf8 0.00052 0.00015 -0.00210
Hf9 -0.00048 -0.00145 -0.00163
Hf10 -0.00100 0.00092 0.00207
Hf11 -0.00139 0.00162 -0.00001
Hf12 0.00622 0.00023 0.00114
Hf13 0.00133 -0.00108 -0.00073
Hf14 0.00065 -0.00022 -0.00345
Hf15 0.00544 0.00153 -0.00245
Hf16 0.00197 -0.00148 -0.00051
Hf17 -0.05274 -0.00132 -0.00094
Hf18 0.11812 -0.00162 0.00871
Hf19 0.00371 0.00091 0.00055
Hf20 0.00085 -0.00010 -0.00124
Hf21 -0.02425 0.00250 0.00468
Hf22 -0.02824 0.00051 0.00344
Hf23 0.00050 -0.00026 -0.00210
Hf24 -0.00388 -0.00205 -0.00500

Hf18 moved by 0.00743 0.01303 0.00000
Ga1 0.00017 -0.00002 0.00014
Ga2 -0.00064 0.00000 -0.00070
Ga3 0.00054 0.00114 0.00027
Mo1 0.00014 0.00018 -0.00073
Mo2 0.00015 0.00036 0.00114
Mo3 -0.00011 -0.00017 -0.00022
Mo4 0.00321 0.00369 -0.00289
Mo5 0.00013 -0.00062 0.00001
Mo6 0.00062 0.00023 -0.00027
Mo7 -0.00123 -0.00181 0.00164
Mo8 -0.00013 0.00000 0.00325
Mo9 0.00513 0.00674 0.00044
Mo10 0.00192 0.00584 0.00053
Mo11 0.00641 0.00126 -0.00087
Mo12 -0.00365 0.00265 -0.00092
Hf1 0.00088 0.00085 0.00456
Hf2 0.00021 -0.00149 0.00568
Hf3 -0.00028 0.00187 -0.00369
Hf4 -0.00209 0.00047 0.00087
Hf5 -0.00084 -0.00001 0.00280
Hf6 0.00043 0.00077 -0.00419
Hf7 -0.00035 -0.00112 -0.00226
Hf8 0.00061 -0.00010 -0.00223
Hf9 -0.00047 -0.00143 -0.00135
Hf10 -0.00075 0.00100 0.00223
Hf11 0.00097 0.00165 0.00019
Hf12 -0.00353 -0.00525 0.00193
Hf13 0.00107 -0.00089 -0.00085
Hf14 0.00080 -0.00031 -0.00347
Hf15 -0.00167 -0.00343 -0.00134
Hf16 0.00198 -0.00087 -0.00041
Hf17 0.02885 0.04854 -0.00097
Hf18 -0.05928 -0.09934 0.00157
Hf19 -0.00252 -0.00503 -0.00007
Hf20 -0.00132 -0.00069 -0.00133
Hf21 0.00825 0.01650 0.00128
Hf22 0.01274 0.02406 0.00102
Hf23 0.00188 -0.00028 -0.00113
Hf24 0.00176 0.00507 0.00032

Hf18 moved by -0.00743 -0.01303 0.00000
Ga1 0.00022 -0.00007 0.00014
Ga2 -0.00067 -0.00006 -0.00089
Ga3 0.00035 0.00137 0.00061
Mo1 0.00026 0.00016 -0.00059
Mo2 0.00005 0.00001 0.00122
Mo3 -0.00040 -0.00002 0.00126
Mo4 -0.00435 -0.00636 0.00096
Mo5 0.00034 -0.00063 0.00013
Mo6 0.00060 0.00023 -0.00020
Mo7 -0.00034 -0.00146 0.00073
Mo8 0.00035 -0.00003 0.00175
Mo9 -0.00300 -0.00630 0.00115
Mo10 -0.00180 -0.00530 -0.00365
Mo11 -0.00472 0.00048 -0.00186
Mo12 0.00340 -0.00429 -0.00059
Hf1 0.00085 0.00051 0.00435
Hf2 0.00046 -0.00111 0.00568
Hf3 -0.00036 0.00173 -0.00381
Hf4 -0.00205 0.00051 0.00062
Hf5 -0.00097 0.00014 0.00306
Hf6 0.00020 0.00027 -0.00415
Hf7 -0.00048 -0.00134 -0.00233
Hf8 0.00055 0.00017 -0.00191
Hf9 -0.00036 -0.00114 -0.00143
Hf10 -0.00122 0.00071 0.00228
Hf11 -0.00144 -0.00009 0.00073
Hf12 0.00349 0.00559 0.00131
Hf13 0.00114 -0.00118 -0.00087
Hf14 0.00063 -0.00017 -0.00346
Hf15 0.00268 0.00537 -0.00192
Hf16 0.00222 -0.00141 -0.00120
Hf17 -0.02706 -0.05043 -0.00092
Hf18 0.05616 0.10179 0.00234
Hf19 0.00275 0.00477 0.00001
Hf20 -0.00013 0.00120 -0.00116
Hf21 -0.01102 -0.01473 0.00040
Hf22 -0.01408 -0.02311 0.00284
Hf23 0.00114 -0.00081 -0.00131
Hf24 -0.00338 -0.00498 0.00071

Hf18 moved by 0.00070 0.00046 0.01498
Ga1 0.00012 0.00005 0.00030
Ga2 -0.00055 -0.00007 -0.00057
Ga3 0.00045 0.00154 0.00015
Mo1 0.00006 0.00026 -0.00075
Mo2 -0.00113 0.00094 0.00053
Mo3 0.00030 -0.00002 0.00075
Mo4 0.00020 -0.00754 0.01468
Mo5 0.00023 -0.00072 0.00001
Mo6 0.00053 0.00021 -0.00005
Mo7 0.00096 -0.00271 0.00071
Mo8 0.00028 -0.00065 0.00303
Mo9 -0.00332 0.00314 0.01433
Mo10 0.00575 0.00367 0.01443
Mo11 0.00491 0.00427 0.00949
Mo12 -0.00162 -0.00581 0.01067
Hf1 0.00113 0.00045 0.00589
Hf2 0.00039 -0.00112 0.00518
Hf3 -0.00031 0.00182 -0.00370
Hf4 -0.00198 0.00049 0.00082
Hf5 -0.00106 0.00015 0.00294
Hf6 0.00039 0.00055 -0.00549
Hf7 -0.00054 -0.00124 -0.00225
Hf8 0.00058 -0.00012 -0.00198
Hf9 -0.00074 -0.00147 -0.00142
Hf10 -0.00118 0.00101 0.00290
Hf11 -0.00189 0.00156 -0.00012
Hf12 0.00014 -0.00121 0.00326
Hf13 0.00170 -0.00068 -0.00110
Hf14 0.00057 -0.00009 -0.00345
Hf15 -0.00131 0.00097 -0.00193
Hf16 0.00246 -0.00065 -0.00033
Hf17 0.00221 0.00161 0.00300
Hf18 -0.01275 0.00046 -0.11956
Hf19 -0.00021 0.00000 0.00308
Hf20 -0.00036 0.00018 -0.00038
Hf21 -0.00413 0.00419 0.01422
Hf22 0.00089 0.00170 0.01865
Hf23 0.00323 -0.00165 -0.00447
Hf24 0.00562 -0.00346 0.01852

Hf18 moved by -0.00070 -0.00046 -0.01498
Ga1 0.00028 -0.00013 -0.00002
Ga2 -0.00076 0.00001 -0.00101
Ga3 0.00042 0.00097 0.00074
Mo1 0.00034 0.00008 -0.00056
Mo2 0.00135 -0.00059 0.00178
Mo3 -0.00083 -0.00021 0.00028
Mo4 -0.00141 0.00430 -0.01600
Mo5 0.00024 -0.00053 0.00012
Mo6 0.00069 0.00024 -0.00043
Mo7 -0.00246 -0.00060 0.00165
Mo8 -0.00004 0.00067 0.00196
Mo9 0.00491 -0.00243 -0.01197
Mo10 -0.00520 -0.00269 -0.01690
Mo11 -0.00326 -0.00273 -0.01266
Mo12 0.00163 0.00427 -0.01255
Hf1 0.00062 0.00091 0.00294
Hf2 0.00029 -0.00150 0.00620
Hf3 -0.00033 0.00175 -0.00381
Hf4 -0.00215 0.00049 0.00068
Hf5 -0.00076 0.00000 0.00293
Hf6 0.00022 0.00050 -0.00280
Hf7 -0.00028 -0.00120 -0.00235
Hf8 0.00057 0.00019 -0.00218
Hf9 -0.00011 -0.00112 -0.00138
Hf10 -0.00078 0.00071 0.00162
Hf11 0.00144 0.00007 0.00092
Hf12 -0.00028 0.00156 -0.00018
Hf13 0.00050 -0.00137 -0.00063
Hf14 0.00087 -0.00039 -0.00348
Hf15 0.00228 0.00094 -0.00150
Hf16 0.00179 -0.00167 -0.00123
Hf17 -0.00286 -0.00201 -0.00500
Hf18 0.01136 0.00078 0.12390
Hf19 0.00041 -0.00024 -0.00317
Hf20 -0.00108 0.00033 -0.00206
Hf21 0.00201 -0.00280 -0.01204
Hf22 -0.00147 -0.00108 -0.01568
Hf23 -0.00021 0.00056 0.00223
Hf24 -0.00793 0.00395 -0.01836

Hf19 moved by 0.01500 0.00000 0.00000
Ga1 0.00027 -0.00004 0.00017
Ga2 -0.00057 0.00013 -0.00079
Ga3 0.00045 0.00127 0.00039
Mo1 0.00017 0.00014 -0.00077
Mo2 0.00470 0.00007 0.00241
Mo3 0.00478 -0.00044 -0.00197
Mo4 -0.00094 -0.00137 -0.00104
Mo5 0.00021 -0.00063 0.00014
Mo6 0.00067 0.00022 -0.00022
Mo7 -0.00054 -0.00181 0.00123
Mo8 0.00513 0.00120 0.00202
Mo9 0.00137 0.00001 0.00130
Mo10 0.00009 0.00043 -0.00178
Mo11 0.01404 0.00102 -0.00404
Mo12 0.01394 -0.00323 -0.00531
Hf1 -0.00126 -0.00008 0.00494
Hf2 0.00120 -0.00092 0.00609
Hf3 -0.00038 0.00187 -0.00382
Hf4 -0.00209 0.00055 0.00082
Hf5 -0.00129 0.00017 0.00268
Hf6 -0.00344 0.00039 -0.00447
Hf7 -0.00042 -0.00121 -0.00223
Hf8 0.00072 -0.00014 -0.00186
Hf9 -0.00043 -0.00135 -0.00146
Hf10 -0.00103 0.00087 0.00228
Hf11 -0.00053 0.00084 0.00015
Hf12 0.00027 0.00021 0.00146
Hf13 0.00107 -0.00092 -0.00085
Hf14 0.00071 -0.00021 -0.00344
Hf15 0.00053 0.00099 -0.00203
Hf16 0.00203 -0.00116 -0.00064
Hf17 -0.00435 -0.00051 -0.00192
Hf18 -0.00440 -0.00027 0.00214
Hf19 -0.13694 -0.00459 0.00278
Hf20 0.03393 0.00091 0.00145
Hf21 -0.00018 0.00390 0.00180
Hf22 0.00000 0.00050 0.00117
Hf23 0.06057 -0.00519 0.00013
Hf24 0.01192 0.00837 0.00308

Hf19 moved by -0.01500 0.00000 0.00000
Ga1 0.00013 -0.00004 0.00009
Ga2 -0.00075 -0.00018 -0.00079
Ga3 0.00042 0.00124 0.00048
Mo1 0.00024 0.00021 -0.00056
Mo2 -0.00463 0.00033 -0.00026
Mo3 -0.00521 0.00021 0.00293
Mo4 -0.00024 -0.00132 -0.00091
Mo5 0.00025 -0.00063 -0.00001
Mo6 0.00055 0.00024 -0.00025
Mo7 -0.00096 -0.00150 0.00113
Mo8 -0.00485 -0.00121 0.00289
Mo9 0.00057 0.00045 0.00032
Mo10 -0.00002 0.00026 -0.00148
Mo11 -0.01246 0.00096 0.00206
Mo12 -0.01424 0.00173 0.00430
Hf1 0.00301 0.00147 0.00394
Hf2 -0.00051 -0.00169 0.00527
Hf3 -0.00027 0.00171 -0.00368
Hf4 -0.00205 0.00044 0.00068
Hf5 -0.00052 -0.00002 0.00323
Hf6 0.00404 0.00059 -0.00388
Hf7 -0.00040 -0.00124 -0.00237
Hf8 0.00042 0.00020 -0.00228
Hf9 -0.00042 -0.00123 -0.00134
Hf10 -0.00094 0.00085 0.00225
Hf11 0.00009 0.00079 0.00071
Hf12 -0.00038 0.00018 0.00178
Hf13 0.00114 -0.00115 -0.00086
Hf14 0.00073 -0.00027 -0.00348
Hf15 0.00045 0.00089 -0.00135
Hf16 0.00222 -0.00117 -0.00091
Hf17 0.00371 0.00002 0.00008
Hf18 0.00281 0.00168 0.00236
Hf19 0.13714 0.00494 -0.00255
Hf20 -0.03526 0.00068 -0.00456
Hf21 -0.00192 -0.00256 0.00069
Hf22 -0.00065 0.00007 0.00150
Hf23 -0.05753 0.00200 -0.00314
Hf24 -0.01371 -0.00796 -0.00204

Hf19 moved by 0.00743 0.01303 0.00000
Ga1 0.00020 -0.00007 0.00026
Ga2 -0.00065 0.00003 -0.00065
Ga3 0.00042 0.00127 0.00048
Mo1 0.00021 0.00019 -0.00068
Mo2 0.00276 0.00480 0.00070
Mo3 0.00302 0.00456 -0.00217
Mo4 -0.00071 -0.00128 -0.00111
Mo5 0.00024 -0.00058 0.00008
Mo6 0.00062 0.00023 -0.00027
Mo7 -0.00061 -0.00179 0.00116
Mo8 0.00198 0.00532 0.00472
Mo9 0.00112 0.00048 0.00094
Mo10 0.00011 0.00017 -0.00154
Mo11 0.00463 0.01169 0.00067
Mo12 0.00766 0.00741 -0.00265
Hf1 -0.00054 -0.00244 0.00469
Hf2 0.00077 -0.00073 0.00555
Hf3 -0.00032 0.00191 -0.00396
Hf4 -0.00208 0.00052 0.00073
Hf5 -0.00091 -0.00010 0.00284
Hf6 -0.00143 -0.00247 -0.00436
Hf7 -0.00045 -0.00135 -0.00217
Hf8 0.00064 -0.00002 -0.00194
Hf9 -0.00043 -0.00127 -0.00139
Hf10 -0.00103 0.00080 0.00229
Hf11 -0.00032 0.00094 0.00044
Hf12 0.00006 0.00036 0.00154
Hf13 0.00109 -0.00096 -0.00083
Hf14 0.00068 -0.00020 -0.00349
Hf15 0.00059 0.00083 -0.00179
Hf16 0.00198 -0.00122 -0.00066
Hf17 -0.00234 -0.00387 -0.00096
Hf18 -0.00347 -0.00418 0.00245
Hf19 -0.07173 -0.12447 0.00050
Hf20 0.01690 0.02941 -0.00166
Hf21 0.00216 0.00630 0.00142
Hf22 -0.00007 0.00081 0.00121
Hf23 0.02667 0.04479 -0.00121
Hf24 0.01255 0.02419 0.00083

Hf19 moved by -0.00743 -0.01303 0.00000
Ga1 0.00020 -0.00001 0.00001
Ga2 -0.00066 -0.00010 -0.00094
Ga3 0.00044 0.00124 0.00039
Mo1 0.00019 0.00016 -0.00064
Mo2 -0.00263 -0.00440 0.00155
Mo3 -0.00348 -0.00474 0.00307
Mo4 -0.00048 -0.00141 -0.00089
Mo5 0.00023 -0.00067 0.00006
Mo6 0.00060 0.00023 -0.00020
Mo7 -0.00089 -0.00151 0.00121
Mo8 -0.00174 -0.00540 0.00010
Mo9 0.00082 -0.00002 0.00074
Mo10 -0.00004 0.00053 -0.00173
Mo11 -0.00283 -0.00982 -0.00310
Mo12 -0.00787 -0.00921 0.00147
Hf1 0.00232 0.00379 0.00417
Hf2 -0.00010 -0.00189 0.00582
Hf3 -0.00033 0.00167 -0.00355
Hf4 -0.00206 0.00046 0.00077
Hf5 -0.00090 0.00025 0.00307
Hf6 0.00199 0.00355 -0.00400
Hf7 -0.00039 -0.00110 -0.00242
Hf8 0.00052 0.00008 -0.00221
Hf9 -0.00041 -0.00131 -0.00141
Hf10 -0.00094 0.00092 0.00224
Hf11 -0.00012 0.00070 0.00041
Hf12 -0.00016 0.00004 0.00171
Hf13 0.00112 -0.00111 -0.00088
Hf14 0.00076 -0.00028 -0.00343
Hf15 0.00040 0.00104 -0.00160
Hf16 0.00227 -0.00112 -0.00088
Hf17 0.00165 0.00349 -0.00093
Hf18 0.00192 0.00555 0.00200
Hf19 0.07243 0.12398 -0.00060
Hf20 -0.01743 -0.02942 -0.00135
Hf21 -0.00427 -0.00487 0.00089
Hf22 -0.00058 -0.00025 0.00149
Hf23 -0.02529 -0.04497 -0.00162
Hf24 -0.01425 -0.02407 0.00121

Hf19 moved by 0.00070 0.00046 0.01498
Ga1 0.00040 0.00033 0.00006
Ga2 -0.00087 0.00022 -0.00097
Ga3 0.00037 0.00129 0.00041
Mo1 0.00021 0.00005 -0.00057
Mo2 -0.00348 0.00270 0.01468
Mo3 0.00366 0.00187 0.01432
Mo4 -0.00044 -0.00098 -0.00078
Mo5 0.00018 -0.00069 -0.00004
Mo6 0.00070 0.00015 -0.00031
Mo7 -0.00056 -0.00192 0.00132
Mo8 0.00051 -0.00449 0.01676
Mo9 0.00122 0.00006 -0.00006
Mo10 -0.00029 0.00019 -0.00158
Mo11 -0.00329 -0.00224 0.00609
Mo12 0.00077 0.00499 0.00584
Hf1 0.00091 0.00050 0.00453
Hf2 0.00088 -0.00123 0.00362
Hf3 -0.00029 0.00145 -0.00384
Hf4 -0.00208 0.00075 0.00055
Hf5 -0.00099 -0.00011 0.00358
Hf6 -0.00012 0.00030 -0.00528
Hf7 -0.00054 -0.00117 -0.00206
Hf8 0.00065 0.00020 -0.00213
Hf9 -0.00048 -0.00124 -0.00122
Hf10 -0.00102 0.00096 0.00208
Hf11 0.00002 0.00070 0.00034
Hf12 -0.00013 0.00030 0.00139
Hf13 0.00122 -0.00114 -0.00083
Hf14 0.00070 -0.00029 -0.00344
Hf15 0.00015 0.00127 -0.00231
Hf16 0.00202 -0.00112 -0.00077
Hf17 -0.00019 -0.00071 0.00102
Hf18 -0.00162 0.00081 0.00535
Hf19 -0.00370 -0.00551 -0.12571
Hf20 -0.00017 0.00185 0.02014
Hf21 0.00166 -0.00007 0.02800
Hf22 -0.00024 0.00029 -0.00052
Hf23 0.00400 0.00085 0.00143
Hf24 0.00029 0.00087 0.02092

Hf19 moved by -0.00070 -0.00046 -0.01498
Ga1 0.00000 -0.00042 0.00023
Ga2 -0.00044 -0.00028 -0.00062
Ga3 0.00050 0.00123 0.00046
Mo1 0.00019 0.00029 -0.00075
Mo2 0.00414 -0.00262 -0.01314
Mo3 -0.00464 -0.00229 -0.01398
Mo4 -0.00075 -0.00171 -0.00123
Mo5 0.00029 -0.00056 0.00018
Mo6 0.00052 0.00031 -0.00017
Mo7 -0.00093 -0.00141 0.00105
Mo8 -0.00033 0.00500 -0.01247
Mo9 0.00072 0.00041 0.00162
Mo10 0.00035 0.00051 -0.00169
Mo11 0.00480 0.00403 -0.00837
Mo12 -0.00109 -0.00650 -0.00680
Hf1 0.00080 0.00086 0.00437
Hf2 -0.00019 -0.00138 0.00779
Hf3 -0.00035 0.00213 -0.00366
Hf4 -0.00205 0.00023 0.00096
Hf5 -0.00082 0.00027 0.00228
Hf6 0.00077 0.00072 -0.00293
Hf7 -0.00029 -0.00126 -0.00253
Hf8 0.00051 -0.00014 -0.00204
Hf9 -0.00037 -0.00134 -0.00159
Hf10 -0.00095 0.00077 0.00245
Hf11 -0.00045 0.00095 0.00049
Hf12 0.00003 0.00009 0.00185
Hf13 0.00100 -0.00093 -0.00087
Hf14 0.00075 -0.00019 -0.00348
Hf15 0.00083 0.00061 -0.00110
Hf16 0.00222 -0.00121 -0.00076
Hf17 -0.00044 0.00029 -0.00294
Hf18 0.00000 0.00060 -0.00095
Hf19 0.00404 0.00518 0.12567
Hf20 -0.00128 -0.00139 -0.02283
Hf21 -0.00362 0.00141 -0.02432
Hf22 -0.00042 0.00028 0.00318
Hf23 -0.00106 -0.00195 -0.00342
Hf24 -0.00198 -0.00060 -0.01991

Hf20 moved by 0.01500 0.00000 0.00000
Ga1 0.00026 -0.00002 0.00019
Ga2 -0.00055 -0.00011 -0.00091
Ga3 0.00046 0.00124 0.00050
Mo1 0.00016 0.00018 -0.00063
Mo2 0.01451 0.00909 0.00391
Mo3 0.01444 -0.00936 -0.00270
Mo4 -0.00068 -0.00134 -0.00111
Mo5 0.00028 -0.00054 0.00000
Mo6 0.00056 0.00017 -0.00021
Mo7 -0.00078 -0.00163 0.00108
Mo8 0.03256 -0.00013 0.00217
Mo9 0.00087 0.00029 0.00075
Mo10 -0.00006 0.00037 -0.00190
Mo11 0.00488 0.00033 0.00014
Mo12 0.00301 0.00003 -0.00375
Hf1 -0.00616 0.00121 0.00469
Hf2 -0.00674 -0.00150 0.00529
Hf3 -0.00029 0.00176 -0.00379
Hf4 -0.00185 0.00044 0.00071
Hf5 -0.00056 -0.00002 0.00255
Hf6 -0.00015 0.00057 -0.00263
Hf7 -0.00061 -0.00116 -0.00234
Hf8 0.00031 0.00003 -0.00223
Hf9 -0.00046 -0.00127 -0.00142
Hf10 -0.00096 0.00085 0.00228
Hf11 -0.00021 0.00070 0.00038
Hf12 -0.00027 0.00018 0.00158
Hf13 0.00110 -0.00104 -0.00085
Hf14 0.00075 -0.00025 -0.00342
Hf15 0.00053 0.00099 -0.00169
Hf16 0.00221 -0.00110 -0.00072
Hf17 0.00024 -0.00021 -0.00086
Hf18 -0.00236 0.00091 0.00262
Hf19 0.03464 -0.00061 -0.00079
Hf20 -0.14639 -0.00181 0.00403
Hf21 -0.00259 0.00035 0.00094
Hf22 -0.00034 0.00045 0.00150
Hf23 0.05616 0.00345 -0.00059
Hf24 0.00408 -0.00150 -0.00275

Hf20 moved by -0.01500 0.00000 0.00000
Ga1 0.00014 -0.00006 0.00006
Ga2 -0.00076 0.00004 -0.00070
Ga3 0.00041 0.00127 0.00038
Mo1 0.00024 0.00016 -0.00069
Mo2 -0.01424 -0.00893 -0.00176
Mo3 -0.01500 0.00887 0.00359
Mo4 -0.00051 -0.00134 -0.00089
Mo5 0.00019 -0.00071 0.00014
Mo6 0.00065 0.00028 -0.00027
Mo7 -0.00072 -0.00168 0.00129
Mo8 -0.03223 0.00012 0.00200
Mo9 0.00109 0.00017 0.00087
Mo10 0.00012 0.00032 -0.00136
Mo11 -0.00320 0.00168 -0.00271
Mo12 -0.00332 -0.00182 0.00256
Hf1 0.00792 0.00013 0.00401
Hf2 0.00741 -0.00108 0.00587
Hf3 -0.00035 0.00182 -0.00371
Hf4 -0.00228 0.00054 0.00079
Hf5 -0.00125 0.00015 0.00331
Hf6 0.00076 0.00052 -0.00531
Hf7 -0.00021 -0.00128 -0.00225
Hf8 0.00084 0.00004 -0.00197
Hf9 -0.00038 -0.00131 -0.00138
Hf10 -0.00101 0.00088 0.00224
Hf11 -0.00023 0.00094 0.00048
Hf12 0.00016 0.00022 0.00165
Hf13 0.00111 -0.00103 -0.00086
Hf14 0.00069 -0.00023 -0.00350
Hf15 0.00045 0.00087 -0.00171
Hf16 0.00204 -0.00123 -0.00082
Hf17 -0.00089 -0.00020 -0.00109
Hf18 0.00077 0.00048 0.00177
Hf19 -0.03454 -0.00065 0.00132
Hf20 0.14484 0.00198 -0.00669
Hf21 0.00054 0.00104 0.00169
Hf22 -0.00032 0.00012 0.00113
Hf23 -0.05312 -0.00281 -0.00128
Hf24 -0.00580 0.00170 0.00381

Hf20 moved by 0.00743 0.01303 0.00000
Ga1 -0.00004 0.00034 0.00013
Ga2 -0.00032 0.00038 -0.00092
Ga3 0.00047 0.00125 0.00045
Mo1 0.00019 0.00029 -0.00072
Mo2 0.01454 0.02607 0.00078
Mo3 -0.00018 0.01639 -0.00271
Mo4 -0.00063 -0.00137 -0.00062
Mo5 0.00015 -0.00068 0.00016
Mo6 0.00066 0.00007 -0.00024
Mo7 -0.00080 -0.00166 0.00103
Mo8 0.01565 0.00836 0.00556
Mo9 0.00099 0.00019 0.00076
Mo10 0.00002 0.00011 -0.00186
Mo11 0.00380 0.00347 0.00297
Mo12 0.00034 0.00345 -0.00479
Hf1 -0.00235 -0.00508 0.00421
Hf2 -0.00325 -0.00725 0.00586
Hf3 -0.00041 0.00191 -0.00363
Hf4 -0.00199 0.00041 0.00079
Hf5 -0.00075 -0.00006 0.00281
Hf6 0.00004 0.00112 -0.00387
Hf7 -0.00042 -0.00122 -0.00264
Hf8 0.00042 0.00016 -0.00191
Hf9 -0.00043 -0.00123 -0.00138
Hf10 -0.00092 0.00090 0.00243
Hf11 -0.00025 0.00077 0.00039
Hf12 -0.00007 0.00005 0.00158
Hf13 0.00114 -0.00096 -0.00094
Hf14 0.00075 -0.00026 -0.00344
Hf15 0.00053 0.00115 -0.00163
Hf16 0.00213 -0.00122 -0.00075
Hf17 0.00002 0.00021 -0.00112
Hf18 -0.00128 -0.00030 0.00236
Hf19 0.01687 0.02953 0.00024
Hf20 -0.07472 -0.12666 -0.00127
Hf21 -0.00240 -0.00152 0.00118
Hf22 -0.00026 0.00061 0.00143
Hf23 0.03225 0.05018 -0.00107
Hf24 0.00050 0.00210 0.00036

Hf20 moved by -0.00743 -0.01303 0.00000
Ga1 0.00043 -0.00042 0.00013
Ga2 -0.00099 -0.00045 -0.00070
Ga3 0.00040 0.00126 0.00042
Mo1 0.00021 0.00006 -0.00060
Mo2 -0.01440 -0.02568 0.00074
Mo3 -0.00052 -0.01656 0.00362
Mo4 -0.00055 -0.00132 -0.00137
Mo5 0.00031 -0.00058 -0.00003
Mo6 0.00056 0.00038 -0.00024
Mo7 -0.00069 -0.00165 0.00133
Mo8 -0.01553 -0.00825 -0.00074
Mo9 0.00096 0.00028 0.00085
Mo10 0.00004 0.00058 -0.00140
Mo11 -0.00213 -0.00146 -0.00542
Mo12 -0.00073 -0.00521 0.00362
Hf1 0.00408 0.00647 0.00451
Hf2 0.00398 0.00458 0.00532
Hf3 -0.00023 0.00167 -0.00388
Hf4 -0.00215 0.00057 0.00070
Hf5 -0.00106 0.00021 0.00302
Hf6 0.00059 -0.00007 -0.00407
Hf7 -0.00041 -0.00122 -0.00194
Hf8 0.00073 -0.00009 -0.00227
Hf9 -0.00041 -0.00135 -0.00142
Hf10 -0.00105 0.00082 0.00209
Hf11 -0.00018 0.00087 0.00047
Hf12 -0.00004 0.00035 0.00165
Hf13 0.00107 -0.00110 -0.00077
Hf14 0.00069 -0.00021 -0.00348
Hf15 0.00045 0.00072 -0.00178
Hf16 0.00211 -0.00111 -0.00079
Hf17 -0.00068 -0.00061 -0.00081
Hf18 -0.00031 0.00171 0.00202
Hf19 -0.01763 -0.02921 0.00026
Hf20 0.07294 0.12735 -0.00132
Hf21 0.00039 0.00289 0.00143
Hf22 -0.00040 -0.00004 0.00120
Hf23 -0.02761 -0.05221 -0.00082
Hf24 -0.00222 -0.00197 0.00047

Hf20 moved by 0.00070 0.00046 0.01498
Ga1 0.00002 -0.00018 0.00003
Ga2 -0.00033 0.00010 -0.00098
Ga3 0.00045 0.00126 0.00043
Mo1 0.00023 0.00026 -0.00068
Mo2 -0.00292 0.00350 0.01569
Mo3 0.00259 0.00314 0.01497
Mo4 -0.00057 -0.00167 -0.00131
Mo5 0.00030 -0.00060 -0.00018
Mo6 0.00054 0.00019 -0.00045
Mo7 -0.00079 -0.00172 0.00115
Mo8 0.00036 -0.00381 0.01864
Mo9 0.00075 0.00035 0.00062
Mo10 0.00040 0.00051 -0.00181
Mo11 -0.00101 0.00287 0.00261
Mo12 -0.00309 0.00017 0.00258
Hf1 0.00052 0.00055 0.00562
Hf2 -0.00008 -0.00180 0.00636
Hf3 -0.00019 0.00145 -0.00329
Hf4 -0.00206 0.00041 0.00034
Hf5 -0.00080 0.00012 0.00194
Hf6 0.00132 0.00059 0.03565
Hf7 -0.00048 -0.00097 -0.00203
Hf8 0.00051 0.00013 -0.00196
Hf9 -0.00037 -0.00125 -0.00155
Hf10 -0.00104 0.00089 0.00233
Hf11 -0.00035 0.00091 0.00027
Hf12 0.00001 0.00025 0.00155
Hf13 0.00118 -0.00106 -0.00086
Hf14 0.00069 -0.00025 -0.00315
Hf15 0.00061 0.00083 -0.00181
Hf16 0.00209 -0.00119 -0.00056
Hf17 -0.00064 0.00005 -0.00050
Hf18 -0.00083 0.00056 0.00305
Hf19 0.00474 -0.00098 0.02141
Hf20 -0.00212 -0.00730 -0.14193
Hf21 -0.00073 0.00032 0.00218
Hf22 -0.00051 0.00031 0.00066
Hf23 0.00557 0.00073 0.00432
Hf24 -0.00397 0.00232 0.02065

Hf20 moved by -0.00070 -0.00046 -0.01498
Ga1 0.00038 0.00009 0.00026
Ga2 -0.00098 -0.00017 -0.00059
Ga3 0.00042 0.00125 0.00045
Mo1 0.00017 0.00009 -0.00064
Mo2 0.00313 -0.00325 -0.01384
Mo3 -0.00317 -0.00341 -0.01441
Mo4 -0.00061 -0.00103 -0.00071
Mo5 0.00016 -0.00066 0.00033
Mo6 0.00068 0.00026 -0.00002
Mo7 -0.00070 -0.00159 0.00121
Mo8 -0.00018 0.00387 -0.01417
Mo9 0.00119 0.00013 0.00098
Mo10 -0.00032 0.00019 -0.00146
Mo11 0.00266 -0.00121 -0.00486
Mo12 0.00300 -0.00173 -0.00354
Hf1 0.00124 0.00084 0.00328
Hf2 0.00078 -0.00086 0.00495
Hf3 -0.00045 0.00213 -0.00423
Hf4 -0.00208 0.00057 0.00118
Hf5 -0.00102 0.00002 0.00389
Hf6 -0.00068 0.00049 -0.04525
Hf7 -0.00034 -0.00147 -0.00256
Hf8 0.00064 -0.00006 -0.00220
Hf9 -0.00048 -0.00132 -0.00125
Hf10 -0.00093 0.00084 0.00219
Hf11 -0.00009 0.00073 0.00059
Hf12 -0.00012 0.00015 0.00170
Hf13 0.00103 -0.00101 -0.00085
Hf14 0.00076 -0.00022 -0.00378
Hf15 0.00038 0.00104 -0.00158
Hf16 0.00215 -0.00115 -0.00098
Hf17 0.00000 -0.00046 -0.00147
Hf18 -0.00078 0.00086 0.00132
Hf19 -0.00448 0.00076 -0.02133
Hf20 0.00085 0.00768 0.14108
Hf21 -0.00133 0.00105 0.00038
Hf22 -0.00015 0.00026 0.00193
Hf23 -0.00251 -0.00179 -0.00711
Hf24 0.00177 -0.00190 -0.01889

Hf21 moved by 0.01500 0.00000 0.00000
Ga1 0.00016 -0.00017 0.00014
Ga2 -0.00069 0.00002 -0.00075
Ga3 0.00041 0.00120 0.00021
Mo1 0.00017 0.00024 -0.00063
Mo2 -0.00027 0.00028 0.00226
Mo3 -0.00030 -0.00029 0.00038
Mo4 -0.00382 -0.00147 -0.00092
Mo5 0.00031 -0.00070 0.00012
Mo6 0.00061 0.00023 -0.00016
Mo7 -0.00061 -0.00165 0.00103
Mo8 0.00041 -0.00017 0.00228
Mo9 0.00171 -0.00144 0.00093
Mo10 0.00230 0.00253 -0.00159
Mo11 0.02712 0.00282 -0.00337
Mo12 0.01011 -0.01489 -0.00162
Hf1 0.00122 0.00073 0.00455
Hf2 0.00003 -0.00137 0.00543
Hf3 -0.00037 0.00190 -0.00365
Hf4 -0.00208 0.00047 0.00073
Hf5 -0.00079 -0.00001 0.00279
Hf6 0.00054 0.00069 -0.00409
Hf7 -0.00036 -0.00127 -0.00236
Hf8 0.00063 0.00012 -0.00199
Hf9 -0.00060 -0.00132 -0.00152
Hf10 -0.00092 0.00084 0.00237
Hf11 0.00045 0.00092 0.00020
Hf12 0.00017 0.00022 0.00141
Hf13 0.00107 -0.00086 -0.00087
Hf14 0.00066 -0.00027 -0.00344
Hf15 0.00163 0.00118 -0.00090
Hf16 0.00199 -0.00145 -0.00049
Hf17 0.01741 0.00169 0.00108
Hf18 0.02252 -0.00112 -0.00149
Hf19 0.00101 0.00310 0.00254
Hf20 -0.00228 -0.00041 -0.00085
Hf21 -0.07951 -0.01449 0.00254
Hf22 -0.01104 -0.00087 0.00109
Hf23 -0.00507 -0.00220 -0.00215
Hf24 0.01608 0.02726 0.00075

Hf21 moved by -0.01500 0.00000 0.00000
Ga1 0.00024 0.00009 0.00013
Ga2 -0.00062 -0.00009 -0.00084
Ga3 0.00046 0.00131 0.00066
Mo1 0.00023 0.00010 -0.00069
Mo2 0.00046 0.00008 0.00011
Mo3 -0.00021 0.00009 0.00075
Mo4 0.00265 -0.00121 -0.00112
Mo5 0.00016 -0.00056 0.00002
Mo6 0.00061 0.00023 -0.00031
Mo7 -0.00088 -0.00166 0.00132
Mo8 -0.00018 0.00016 0.00276
Mo9 0.00026 0.00190 0.00059
Mo10 -0.00222 -0.00187 -0.00169
Mo11 -0.02536 -0.00095 0.00027
Mo12 -0.01034 0.01314 -0.00005
Hf1 0.00053 0.00064 0.00429
Hf2 0.00065 -0.00127 0.00592
Hf3 -0.00028 0.00168 -0.00387
Hf4 -0.00205 0.00052 0.00077
Hf5 -0.00102 0.00016 0.00311
Hf6 0.00008 0.00036 -0.00425
Hf7 -0.00047 -0.00117 -0.00225
Hf8 0.00052 -0.00005 -0.00216
Hf9 -0.00026 -0.00125 -0.00127
Hf10 -0.00104 0.00089 0.00215
Hf11 -0.00089 0.00073 0.00074
Hf12 -0.00026 0.00019 0.00184
Hf13 0.00114 -0.00121 -0.00084
Hf14 0.00078 -0.00021 -0.00348
Hf15 -0.00063 0.00066 -0.00244
Hf16 0.00224 -0.00088 -0.00105
Hf17 -0.01830 -0.00274 -0.00220
Hf18 -0.02403 0.00326 0.00670
Hf19 -0.00074 -0.00331 -0.00246
Hf20 0.00084 0.00102 -0.00165
Hf21 0.07741 0.01588 0.00006
Hf22 0.01040 0.00147 0.00111
Hf23 0.00810 0.00092 -0.00036
Hf24 -0.01795 -0.02707 -0.00033

Hf21 moved by 0.00743 0.01303 0.00000
Ga1 0.00018 -0.00016 0.00013
Ga2 -0.00065 -0.00005 -0.00089
Ga3 0.00046 0.00136 0.00033
Mo1 0.00018 0.00022 -0.00070
Mo2 -0.00008 -0.00016 0.00124
Mo3 -0.00028 -0.00022 0.00017
Mo4 -0.00273 0.00110 -0.00120
Mo5 0.00027 -0.00065 0.00015
Mo6 0.00060 0.00018 -0.00024
Mo7 -0.00103 -0.00195 0.00139
Mo8 0.00015 -0.00017 0.00277
Mo9 0.00007 -0.00134 0.00104
Mo10 0.00370 -0.00030 -0.00189
Mo11 0.00869 0.00434 -0.00366
Mo12 -0.00136 0.00878 0.00044
Hf1 0.00103 0.00105 0.00432
Hf2 0.00023 -0.00171 0.00581
Hf3 -0.00037 0.00184 -0.00371
Hf4 -0.00206 0.00050 0.00069
Hf5 -0.00089 0.00034 0.00285
Hf6 0.00042 0.00098 -0.00402
Hf7 -0.00028 -0.00131 -0.00232
Hf8 0.00050 0.00016 -0.00183
Hf9 -0.00054 -0.00109 -0.00130
Hf10 -0.00090 0.00072 0.00227
Hf11 0.00015 0.00177 0.00047
Hf12 -0.00020 0.00079 0.00131
Hf13 0.00109 -0.00096 -0.00089
Hf14 0.00072 -0.00033 -0.00349
Hf15 0.00112 0.00119 -0.00131
Hf16 0.00224 -0.00095 -0.00133
Hf17 0.01030 0.01950 -0.00060
Hf18 0.00908 0.01616 0.00306
Hf19 0.00333 0.00547 0.00047
Hf20 -0.00180 -0.00214 -0.00125
Hf21 -0.05313 -0.09044 0.00087
Hf22 -0.00661 -0.01075 0.00143
Hf23 -0.00321 -0.00808 -0.00123
Hf24 0.03162 0.05629 0.00065

Hf21 moved by -0.00743 -0.01303 0.00000
Ga1 0.00022 0.00007 0.00015
Ga2 -0.00065 -0.00002 -0.00070
Ga3 0.00041 0.00114 0.00054
Mo1 0.00021 0.00012 -0.00062
Mo2 0.00028 0.00052 0.00104
Mo3 -0.00023 0.00003 0.00096
Mo4 0.00154 -0.00381 -0.00081
Mo5 0.00020 -0.00061 -0.00002
Mo6 0.00062 0.00027 -0.00024
Mo7 -0.00047 -0.00136 0.00095
Mo8 0.00007 0.00015 0.00232
Mo9 0.00193 0.00180 0.00049
Mo10 -0.00363 0.00100 -0.00141
Mo11 -0.00703 -0.00261 0.00078
Mo12 0.00117 -0.01038 -0.00198
Hf1 0.00071 0.00031 0.00454
Hf2 0.00045 -0.00091 0.00554
Hf3 -0.00027 0.00175 -0.00379
Hf4 -0.00207 0.00048 0.00081
Hf5 -0.00091 -0.00020 0.00303
Hf6 0.00022 0.00007 -0.00428
Hf7 -0.00055 -0.00113 -0.00227
Hf8 0.00064 -0.00009 -0.00231
Hf9 -0.00031 -0.00149 -0.00150
Hf10 -0.00106 0.00101 0.00225
Hf11 -0.00058 -0.00012 0.00043
Hf12 0.00011 -0.00042 0.00193
Hf13 0.00110 -0.00112 -0.00082
Hf14 0.00072 -0.00015 -0.00342
Hf15 -0.00016 0.00068 -0.00206
Hf16 0.00201 -0.00137 -0.00023
Hf17 -0.01143 -0.01959 -0.00058
Hf18 -0.01021 -0.01506 0.00187
Hf19 -0.00315 -0.00568 -0.00023
Hf20 0.00034 0.00264 -0.00116
Hf21 0.05106 0.09175 0.00204
Hf22 0.00590 0.01139 0.00081
Hf23 0.00621 0.00701 -0.00114
Hf24 -0.03341 -0.05607 -0.00092

Hf21 moved by 0.00070 0.00046 0.01498
Ga1 0.00027 -0.00001 -0.00007
Ga2 -0.00068 -0.00013 -0.00092
Ga3 0.00061 0.00118 0.00042
Mo1 0.00019 0.00020 -0.00082
Mo2 0.00071 -0.00025 0.00240
Mo3 -0.00093 -0.00090 0.00068
Mo4 -0.00132 -0.00137 0.00529
Mo5 0.00027 -0.00069 0.00021
Mo6 0.00064 0.00017 -0.00031
Mo7 -0.00038 -0.00127 0.00043
Mo8 0.00037 0.00109 0.00251
Mo9 0.00099 0.00008 0.00856
Mo10 -0.00055 0.00112 0.00371
Mo11 0.00328 0.00257 0.02361
Mo12 0.00047 -0.00281 0.02393
Hf1 0.00119 0.00050 0.00272
Hf2 0.00055 -0.00164 0.00640
Hf3 -0.00040 0.00191 -0.00386
Hf4 -0.00202 0.00059 0.00066
Hf5 -0.00105 0.00034 0.00339
Hf6 0.00038 0.00034 -0.00454
Hf7 -0.00047 -0.00138 -0.00230
Hf8 0.00054 0.00022 -0.00212
Hf9 -0.00019 -0.00124 -0.00163
Hf10 -0.00119 0.00075 0.00252
Hf11 -0.00029 0.00082 -0.00046
Hf12 -0.00021 0.00092 0.00228
Hf13 0.00116 -0.00120 -0.00102
Hf14 0.00055 -0.00008 -0.00325
Hf15 0.00080 0.00031 -0.00204
Hf16 0.00187 -0.00100 0.00043
Hf17 0.00096 -0.00007 0.01094
Hf18 -0.00360 0.00391 0.01548
Hf19 0.00081 0.00016 0.02554
Hf20 -0.00120 0.00023 -0.00026
Hf21 -0.00390 -0.00429 -0.20451
Hf22 -0.00022 -0.00051 0.06661
Hf23 0.00071 -0.00060 0.00022
Hf24 0.00130 0.00203 0.01920

Hf21 moved by -0.00070 -0.00046 -0.01498
Ga1 0.00013 -0.00008 0.00035
Ga2 -0.00064 0.00006 -0.00066
Ga3 0.00026 0.00133 0.00046
Mo1 0.00020 0.00015 -0.00050
Mo2 -0.00043 0.00057 -0.00007
Mo3 0.00036 0.00069 0.00040
Mo4 0.00014 -0.00132 -0.00720
Mo5 0.00020 -0.00057 -0.00007
Mo6 0.00057 0.00029 -0.00018
Mo7 -0.00110 -0.00203 0.00193
Mo8 -0.00015 -0.00105 0.00256
Mo9 0.00096 0.00042 -0.00680
Mo10 0.00065 -0.00044 -0.00686
Mo11 -0.00176 -0.00055 -0.02630
Mo12 -0.00082 0.00114 -0.02529
Hf1 0.00056 0.00084 0.00614
Hf2 0.00014 -0.00098 0.00499
Hf3 -0.00024 0.00168 -0.00364
Hf4 -0.00211 0.00039 0.00085
Hf5 -0.00076 -0.00019 0.00248
Hf6 0.00024 0.00070 -0.00378
Hf7 -0.00035 -0.00106 -0.00230
Hf8 0.00061 -0.00015 -0.00203
Hf9 -0.00066 -0.00133 -0.00117
Hf10 -0.00078 0.00098 0.00202
Hf11 -0.00021 0.00083 0.00132
Hf12 0.00011 -0.00047 0.00087
Hf13 0.00103 -0.00087 -0.00068
Hf14 0.00090 -0.00041 -0.00368
Hf15 0.00023 0.00153 -0.00138
Hf16 0.00237 -0.00135 -0.00202
Hf17 -0.00152 -0.00030 -0.01236
Hf18 0.00207 -0.00246 -0.01078
Hf19 -0.00058 -0.00038 -0.02691
Hf20 -0.00029 0.00029 -0.00211
Hf21 0.00192 0.00563 0.20461
Hf22 -0.00046 0.00101 -0.06145
Hf23 0.00233 -0.00050 -0.00251
Hf24 -0.00314 -0.00205 -0.01824

Hf22 moved by 0.01500 0.00000 0.00000
Ga1 0.00019 -0.00005 0.00016
Ga2 -0.00065 -0.00001 -0.00087
Ga3 0.00030 0.00116 0.00053
Mo1 0.00023 0.00019 -0.00065
Mo2 0.00029 0.00020 0.00103
Mo3 -0.00020 0.00012 0.00084
Mo4 0.04088 -0.00155 -0.00127
Mo5 0.00026 -0.00063 0.00000
Mo6 0.00069 0.00024 -0.00020
Mo7 0.00008 -0.00154 0.00091
Mo8 -0.00009 -0.00006 0.00263
Mo9 0.01387 0.01660 0.00140
Mo10 0.01232 -0.01488 -0.00140
Mo11 -0.00050 0.00155 -0.00163
Mo12 0.00049 -0.00020 -0.00055
Hf1 0.00075 0.00068 0.00438
Hf2 0.00052 -0.00132 0.00561
Hf3 -0.00024 0.00178 -0.00378
Hf4 -0.00207 0.00050 0.00079
Hf5 -0.00096 0.00008 0.00301
Hf6 0.00037 0.00053 -0.00419
Hf7 -0.00042 -0.00122 -0.00239
Hf8 0.00051 0.00003 -0.00208
Hf9 -0.00054 -0.00144 -0.00115
Hf10 -0.00098 0.00087 0.00212
Hf11 -0.00644 0.00049 0.00109
Hf12 -0.00918 0.00084 0.00069
Hf13 0.00123 -0.00082 -0.00086
Hf14 0.00076 -0.00023 -0.00330
Hf15 -0.00574 0.00074 -0.00313
Hf16 0.00108 -0.00144 -0.00030
Hf17 0.03044 -0.00064 -0.00208
Hf18 0.02718 0.00059 0.00167
Hf19 0.00043 -0.00001 -0.00002
Hf20 -0.00073 0.00033 -0.00142
Hf21 -0.01174 -0.00040 0.00230
Hf22 -0.09365 0.00075 0.00207
Hf23 0.00253 -0.00083 -0.00120
Hf24 -0.00123 -0.00099 0.00124

Hf22 moved by -0.01500 0.00000 0.00000
Ga1 0.00021 -0.00003 0.00011
Ga2 -0.00066 -0.00005 -0.00072
Ga3 0.00058 0.00133 0.00036
Mo1 0.00017 0.00016 -0.00067
Mo2 -0.00008 0.00015 0.00131
Mo3 -0.00033 -0.00034 0.00023
Mo4 -0.04197 -0.00117 -0.00040
Mo5 0.00021 -0.00063 0.00014
Mo6 0.00053 0.00021 -0.00027
Mo7 -0.00158 -0.00173 0.00146
Mo8 0.00033 0.00007 0.00239
Mo9 -0.01193 -0.01615 0.00046
Mo10 -0.01219 0.01555 -0.00161
Mo11 0.00216 0.00035 -0.00094
Mo12 -0.00078 -0.00149 -0.00074
Hf1 0.00100 0.00068 0.00447
Hf2 0.00015 -0.00131 0.00575
Hf3 -0.00040 0.00180 -0.00373
Hf4 -0.00207 0.00048 0.00071
Hf5 -0.00086 0.00007 0.00289
Hf6 0.00025 0.00053 -0.00414
Hf7 -0.00040 -0.00121 -0.00220
Hf8 0.00065 0.00004 -0.00206
Hf9 -0.00031 -0.00114 -0.00167
Hf10 -0.00099 0.00085 0.00240
Hf11 0.00598 0.00110 -0.00010
Hf12 0.00906 -0.00039 0.00172
Hf13 0.00100 -0.00125 -0.00082
Hf14 0.00069 -0.00025 -0.00362
Hf15 0.00673 0.00116 -0.00014
Hf16 0.00313 -0.00088 -0.00126
Hf17 -0.03105 -0.00074 -0.00066
Hf18 -0.02879 0.00166 0.00189
Hf19 -0.00022 -0.00023 -0.00016
Hf20 -0.00071 0.00016 -0.00104
Hf21 0.00969 0.00176 0.00102
Hf22 0.09285 -0.00006 0.00117
Hf23 0.00053 -0.00026 -0.00120
Hf24 -0.00058 0.00119 -0.00034

Hf22 moved by 0.00743 0.01303 0.00000
Ga1 0.00021 -0.00006 0.00014
Ga2 -0.00065 -0.00004 -0.00083
Ga3 0.00018 0.00122 -0.00006
Mo1 0.00018 0.00010 -0.00071
Mo2 0.00013 0.00018 0.00122
Mo3 -0.00010 -0.00011 0.00084
Mo4 0.02041 0.00021 -0.00091
Mo5 0.00028 -0.00062 0.00002
Mo6 0.00064 0.00027 -0.00022
Mo7 -0.00054 -0.00064 0.00143
Mo8 0.00013 0.00011 0.00229
Mo9 0.02194 0.03703 0.00089
Mo10 -0.00852 0.01933 -0.00119
Mo11 -0.00032 0.00242 -0.00150
Mo12 0.00219 -0.00121 -0.00038
Hf1 0.00086 0.00068 0.00436
Hf2 0.00035 -0.00129 0.00566
Hf3 -0.00034 0.00186 -0.00379
Hf4 -0.00207 0.00052 0.00076
Hf5 -0.00093 0.00004 0.00292
Hf6 0.00038 0.00063 -0.00411
Hf7 -0.00044 -0.00128 -0.00232
Hf8 0.00056 0.00008 -0.00196
Hf9 -0.00034 -0.00131 -0.00123
Hf10 -0.00111 0.00075 0.00222
Hf11 -0.00389 -0.00453 0.00104
Hf12 -0.00393 -0.00755 0.00138
Hf13 0.00144 -0.00106 -0.00087
Hf14 0.00089 -0.00012 -0.00346
Hf15 -0.00234 -0.00460 -0.00230
Hf16 0.00160 -0.00154 -0.00123
Hf17 0.01460 0.02496 -0.00094
Hf18 0.01284 0.02416 0.00227
Hf19 0.00044 0.00036 -0.00007
Hf20 -0.00059 0.00053 -0.00131
Hf21 -0.00737 -0.01034 0.00173
Hf22 -0.04618 -0.07744 0.00116
Hf23 0.00167 -0.00026 -0.00135
Hf24 -0.00226 -0.00144 0.00040

Hf22 moved by -0.00743 -0.01303 0.00000
Ga1 0.00019 -0.00003 0.00014
Ga2 -0.00066 -0.00002 -0.00076
Ga3 0.00069 0.00129 0.00094
Mo1 0.00021 0.00025 -0.00061
Mo2 0.00008 0.00017 0.00113
Mo3 -0.00042 -0.00011 0.00023
Mo4 -0.02158 -0.00288 -0.00084
Mo5 0.00019 -0.00063 0.00012
Mo6 0.00057 0.00018 -0.00026
Mo7 -0.00101 -0.00263 0.00087
Mo8 0.00012 -0.00011 0.00273
Mo9 -0.01998 -0.03655 0.00104
Mo10 0.00856 -0.01869 -0.00183
Mo11 0.00198 -0.00053 -0.00113
Mo12 -0.00250 -0.00047 -0.00097
Hf1 0.00089 0.00068 0.00450
Hf2 0.00033 -0.00133 0.00571
Hf3 -0.00030 0.00173 -0.00372
Hf4 -0.00207 0.00046 0.00074
Hf5 -0.00088 0.00009 0.00298
Hf6 0.00024 0.00042 -0.00422
Hf7 -0.00039 -0.00116 -0.00228
Hf8 0.00059 -0.00001 -0.00219
Hf9 -0.00050 -0.00126 -0.00156
Hf10 -0.00085 0.00097 0.00230
Hf11 0.00342 0.00620 -0.00001
Hf12 0.00382 0.00801 0.00104
Hf13 0.00078 -0.00102 -0.00079
Hf14 0.00055 -0.00036 -0.00346
Hf15 0.00343 0.00644 -0.00099
Hf16 0.00261 -0.00077 -0.00032
Hf17 -0.01598 -0.02495 -0.00169
Hf18 -0.01373 -0.02315 0.00136
Hf19 -0.00025 -0.00059 -0.00010
Hf20 -0.00086 -0.00003 -0.00114
Hf21 0.00529 0.01171 0.00165
Hf22 0.04557 0.07792 0.00193
Hf23 0.00137 -0.00085 -0.00106
Hf24 0.00048 0.00161 0.00052

Hf22 moved by 0.00070 0.00046 0.01498
Ga1 0.00015 -0.00008 0.00017
Ga2 -0.00066 0.00002 -0.00073
Ga3 0.00035 0.00150 -0.00006
Mo1 0.00027 0.00024 -0.00057
Mo2 -0.00029 0.00045 0.00055
Mo3 0.00021 0.00034 0.00048
Mo4 0.00127 -0.00144 0.03028
Mo5 0.00013 -0.00060 0.00003
Mo6 0.00064 0.00014 -0.00004
Mo7 -0.00131 -0.00221 0.00162
Mo8 -0.00006 -0.00069 0.00254
Mo9 0.00314 0.00206 0.02965
Mo10 0.00073 -0.00001 0.02892
Mo11 -0.00099 -0.00093 0.00649
Mo12 0.00053 0.00154 0.00783
Hf1 0.00063 0.00073 0.00487
Hf2 0.00040 -0.00130 0.00572
Hf3 -0.00026 0.00181 -0.00359
Hf4 -0.00212 0.00041 0.00066
Hf5 -0.00081 0.00010 0.00277
Hf6 0.00026 0.00049 -0.00420
Hf7 -0.00041 -0.00122 -0.00229
Hf8 0.00055 0.00001 -0.00206
Hf9 -0.00053 -0.00137 -0.00167
Hf10 -0.00070 0.00098 0.00208
Hf11 -0.00104 0.00108 0.00134
Hf12 -0.00078 -0.00062 0.06200
Hf13 0.00120 -0.00088 -0.00113
Hf14 0.00071 -0.00030 -0.00364
Hf15 -0.00007 0.00200 -0.00163
Hf16 0.00307 -0.00234 -0.00145
Hf17 0.00243 0.00145 0.01533
Hf18 -0.00111 0.00136 0.01923
Hf19 -0.00004 -0.00017 -0.00185
Hf20 -0.00054 0.00029 -0.00186
Hf21 -0.00158 0.00065 0.06401
Hf22 -0.00420 -0.00303 -0.25988
Hf23 0.00192 -0.00054 -0.00418
Hf24 -0.00109 0.00011 0.00425

Hf22 moved by -0.00070 -0.00046 -0.01498
Ga1 0.00025 0.00000 0.00010
Ga2 -0.00065 -0.00009 -0.00086
Ga3 0.00052 0.00100 0.00090
Mo1 0.00013 0.00011 -0.00075
Mo2 0.00054 -0.00011 0.00181
Mo3 -0.00076 -0.00056 0.00059
Mo4 -0.00232 -0.00125 -0.03196
Mo5 0.00033 -0.00066 0.00010
Mo6 0.00058 0.00031 -0.00042
Mo7 -0.00016 -0.00113 0.00072
Mo8 0.00030 0.00072 0.00249
Mo9 -0.00115 -0.00146 -0.02774
Mo10 -0.00066 0.00059 -0.03184
Mo11 0.00262 0.00289 -0.00918
Mo12 -0.00087 -0.00328 -0.00922
Hf1 0.00111 0.00063 0.00397
Hf2 0.00028 -0.00133 0.00565
Hf3 -0.00038 0.00177 -0.00391
Hf4 -0.00201 0.00057 0.00084
Hf5 -0.00100 0.00005 0.00312
Hf6 0.00036 0.00056 -0.00411
Hf7 -0.00043 -0.00122 -0.00230
Hf8 0.00060 0.00006 -0.00209
Hf9 -0.00030 -0.00120 -0.00116
Hf10 -0.00126 0.00076 0.00245
Hf11 0.00051 0.00058 -0.00054
Hf12 0.00059 0.00094 -0.05685
Hf13 0.00098 -0.00116 -0.00060
Hf14 0.00074 -0.00018 -0.00328
Hf15 0.00107 -0.00008 -0.00184
Hf16 0.00121 -0.00001 -0.00005
Hf17 -0.00311 -0.00193 -0.01756
Hf18 -0.00055 0.00006 -0.01528
Hf19 0.00025 -0.00008 0.00183
Hf20 -0.00091 0.00022 -0.00056
Hf21 -0.00052 0.00079 -0.06407
Hf22 0.00361 0.00365 0.26311
Hf23 0.00111 -0.00056 0.00182
Hf24 -0.00064 0.00004 -0.00330

Hf23 moved by 0.01500 0.00000 0.00000
Ga1 0.00012 -0.00006 0.00002
Ga2 -0.00064 0.00006 -0.00063
Ga3 0.00037 0.00123 0.00038
Mo1 0.00030 0.00025 -0.00057
Mo2 0.01516 -0.00581 0.01458
Mo3 0.01483 0.00499 -0.01177
Mo4 -0.00096 -0.00118 -0.00063
Mo5 0.00022 -0.00059 -0.00003
Mo6 0.00060 0.00019 -0.00023
Mo7 -0.00078 -0.00165 0.00127
Mo8 0.00595 0.00007 0.00369
Mo9 0.00084 0.00043 0.00076
Mo10 -0.00018 0.00033 -0.00141
Mo11 0.00313 0.00449 0.00056
Mo12 0.01140 0.00518 -0.01020
Hf1 0.00073 0.00111 0.00471
Hf2 -0.00514 -0.00125 0.00503
Hf3 -0.00036 0.00179 -0.00358
Hf4 -0.00206 0.00049 0.00079
Hf5 -0.00079 -0.00035 0.00321
Hf6 -0.00750 0.00064 -0.00454
Hf7 -0.00028 -0.00138 -0.00243
Hf8 0.00031 0.00012 -0.00231
Hf9 -0.00047 -0.00128 -0.00136
Hf10 -0.00100 0.00078 0.00221
Hf11 -0.00001 0.00078 0.00060
Hf12 -0.00043 0.00039 0.00153
Hf13 0.00119 -0.00107 -0.00078
Hf14 0.00076 -0.00023 -0.00355
Hf15 0.00075 0.00089 -0.00177
Hf16 0.00211 -0.00117 -0.00081
Hf17 -0.00304 0.00029 -0.00144
Hf18 0.00025 0.00052 0.00383
Hf19 0.05909 -0.00278 0.00010
Hf20 0.05391 0.00259 0.00000
Hf21 -0.00759 -0.00096 0.00090
Hf22 0.00067 -0.00009 0.00169
Hf23 -0.15603 0.00223 -0.01291
Hf24 0.01458 -0.01000 0.01510

Hf23 moved by -0.01500 0.00000 0.00000
Ga1 0.00028 -0.00003 0.00025
Ga2 -0.00066 -0.00015 -0.00095
Ga3 0.00049 0.00128 0.00050
Mo1 0.00010 0.00009 -0.00076
Mo2 -0.01429 0.00630 -0.01288
Mo3 -0.01577 -0.00504 0.01225
Mo4 -0.00024 -0.00153 -0.00138
Mo5 0.00024 -0.00067 0.00018
Mo6 0.00062 0.00026 -0.00023
Mo7 -0.00071 -0.00165 0.00109
Mo8 -0.00575 0.00008 0.00139
Mo9 0.00111 0.00003 0.00085
Mo10 0.00026 0.00037 -0.00184
Mo11 -0.00155 -0.00249 -0.00318
Mo12 -0.01136 -0.00715 0.00973
Hf1 0.00106 0.00017 0.00423
Hf2 0.00579 -0.00135 0.00637
Hf3 -0.00028 0.00182 -0.00396
Hf4 -0.00207 0.00050 0.00071
Hf5 -0.00104 0.00051 0.00268
Hf6 0.00808 0.00036 -0.00379
Hf7 -0.00056 -0.00105 -0.00213
Hf8 0.00084 -0.00004 -0.00180
Hf9 -0.00038 -0.00130 -0.00144
Hf10 -0.00098 0.00096 0.00231
Hf11 -0.00043 0.00085 0.00029
Hf12 0.00032 0.00000 0.00170
Hf13 0.00103 -0.00101 -0.00093
Hf14 0.00068 -0.00024 -0.00337
Hf15 0.00023 0.00098 -0.00166
Hf16 0.00213 -0.00115 -0.00073
Hf17 0.00239 -0.00075 -0.00061
Hf18 -0.00188 0.00088 0.00047
Hf19 -0.05902 0.00480 0.00030
Hf20 -0.05538 -0.00396 -0.00281
Hf21 0.00558 0.00237 0.00181
Hf22 -0.00133 0.00070 0.00094
Hf23 0.15902 -0.00373 0.01041
Hf24 -0.01659 0.00999 -0.01399

Hf23 moved by 0.00743 0.01303 0.00000
Ga1 0.00022 -0.00005 -0.00001
Ga2 -0.00064 -0.00016 -0.00077
Ga3 0.00036 0.00126 0.00036
Mo1 0.00017 0.00014 -0.00079
Mo2 0.00223 0.00454 0.00153
Mo3 0.01292 0.00987 -0.01247
Mo4 -0.00084 -0.00156 -0.00102
Mo5 0.00012 -0.00057 0.00003
Mo6 0.00076 0.00020 -0.00014
Mo7 -0.00082 -0.00154 0.00121
Mo8 0.00233 0.01638 0.01478
Mo9 0.00087 0.00040 0.00079
Mo10 0.00022 0.00028 -0.00175
Mo11 0.00237 0.01727 0.01103
Mo12 0.01313 0.00962 -0.01220
Hf1 0.00118 0.00056 0.00470
Hf2 -0.00259 -0.00613 0.00583
Hf3 -0.00034 0.00159 -0.00360
Hf4 -0.00203 0.00048 0.00068
Hf5 -0.00095 0.00001 0.00366
Hf6 -0.00359 -0.00644 -0.00442
Hf7 -0.00033 -0.00103 -0.00204
Hf8 0.00036 0.00020 -0.00252
Hf9 -0.00042 -0.00136 -0.00145
Hf10 -0.00094 0.00086 0.00207
Hf11 -0.00011 0.00088 0.00037
Hf12 -0.00018 0.00023 0.00170
Hf13 0.00115 -0.00116 -0.00072
Hf14 0.00075 -0.00021 -0.00344
Hf15 0.00043 0.00114 -0.00177
Hf16 0.00232 -0.00121 -0.00070
Hf17 -0.00131 -0.00216 -0.00120
Hf18 -0.00055 0.00104 0.00202
Hf19 0.02714 0.04418 0.00006
Hf20 0.02827 0.05197 -0.00128
Hf21 -0.00564 -0.00691 0.00132
Hf22 -0.00009 0.00053 0.00150
Hf23 -0.07415 -0.13159 -0.00156
Hf24 -0.00179 -0.00154 0.00021

Hf23 moved by -0.00743 -0.01303 0.00000
Ga1 0.00019 -0.00005 0.00029
Ga2 -0.00066 0.00009 -0.00080
Ga3 0.00050 0.00125 0.00052
Mo1 0.00023 0.00021 -0.00054
Mo2 -0.00175 -0.00430 0.00095
Mo3 -0.01348 -0.01054 0.01283
Mo4 -0.00035 -0.00115 -0.00096
Mo5 0.00033 -0.00069 0.00011
Mo6 0.00047 0.00025 -0.00033
Mo7 -0.00067 -0.00177 0.00114
Mo8 -0.00171 -0.01609 -0.01048
Mo9 0.00110 0.00006 0.00084
Mo10 -0.00015 0.00043 -0.00151
Mo11 -0.00105 -0.01556 -0.01291
Mo12 -0.01341 -0.01095 0.01156
Hf1 0.00059 0.00073 0.00421
Hf2 0.00325 0.00354 0.00565
Hf3 -0.00031 0.00200 -0.00392
Hf4 -0.00211 0.00050 0.00082
Hf5 -0.00088 0.00016 0.00223
Hf6 0.00415 0.00749 -0.00394
Hf7 -0.00049 -0.00140 -0.00254
Hf8 0.00080 -0.00013 -0.00159
Hf9 -0.00043 -0.00122 -0.00136
Hf10 -0.00104 0.00088 0.00245
Hf11 -0.00033 0.00075 0.00051
Hf12 0.00008 0.00017 0.00155
Hf13 0.00107 -0.00092 -0.00099
Hf14 0.00069 -0.00026 -0.00347
Hf15 0.00055 0.00073 -0.00165
Hf16 0.00193 -0.00111 -0.00083
Hf17 0.00062 0.00178 -0.00087
Hf18 -0.00104 0.00036 0.00229
Hf19 -0.02516 -0.04540 0.00028
Hf20 -0.03134 -0.05056 -0.00159
Hf21 0.00361 0.00828 0.00133
Hf22 -0.00059 0.00006 0.00111
Hf23 0.07686 0.13065 -0.00078
Hf24 -0.00007 0.00175 0.00042

Hf23 moved by 0.00070 0.00046 0.01498
Ga1 0.00015 0.00020 0.00006
Ga2 -0.00063 0.00033 -0.00089
Ga3 0.00042 0.00130 0.00041
Mo1 0.00025 0.00024 -0.00079
Mo2 0.02630 -0.01490 0.04619
Mo3 -0.02399 -0.01392 0.04354
Mo4 -0.00043 -0.00066 -0.00173
Mo5 0.00030 -0.00050 0.00007
Mo6 0.00059 0.00019 -0.00022
Mo7 -0.00090 -0.00187 0.00096
Mo8 0.00038 0.03024 0.04525
Mo9 0.00125 0.00009 0.00010
Mo10 -0.00048 -0.00003 -0.00223
Mo11 0.00225 0.03040 0.03867
Mo12 -0.02385 -0.01572 0.03901
Hf1 0.00132 -0.00022 -0.00425
Hf2 0.00008 -0.00114 0.00559
Hf3 -0.00029 0.00147 -0.00354
Hf4 -0.00211 0.00051 0.00049
Hf5 -0.00061 -0.00023 0.00329
Hf6 -0.00073 0.00018 -0.00266
Hf7 -0.00051 -0.00131 -0.00294
Hf8 0.00045 0.00008 -0.00185
Hf9 -0.00027 -0.00130 -0.00161
Hf10 -0.00109 0.00091 0.00241
Hf11 -0.00009 0.00086 0.00071
Hf12 -0.00014 0.00034 0.00167
Hf13 0.00126 -0.00102 -0.00063
Hf14 0.00064 -0.00021 -0.00333
Hf15 0.00052 0.00070 -0.00182
Hf16 0.00207 -0.00110 -0.00056
Hf17 0.00084 -0.00085 0.00221
Hf18 0.00014 0.00030 -0.00121
Hf19 0.00444 0.00062 0.00218
Hf20 0.00224 0.00178 0.00478
Hf21 -0.00226 0.00083 0.00276
Hf22 -0.00030 0.00011 -0.00169
Hf23 -0.01744 0.00123 -0.25017
Hf24 0.03022 -0.01793 0.04178

Hf23 moved by -0.00070 -0.00046 -0.01498
Ga1 0.00024 -0.00029 0.00022
Ga2 -0.00067 -0.00040 -0.00070
Ga3 0.00044 0.00121 0.00046
Mo1 0.00015 0.00010 -0.00053
Mo2 -0.02721 0.01594 -0.04513
Mo3 0.02449 0.01432 -0.04372
Mo4 -0.00075 -0.00202 -0.00027
Mo5 0.00017 -0.00076 0.00007
Mo6 0.00062 0.00026 -0.00025
Mo7 -0.00060 -0.00145 0.00140
Mo8 -0.00013 -0.03152 -0.04159
Mo9 0.00071 0.00037 0.00152
Mo10 0.00055 0.00072 -0.00104
Mo11 -0.00062 -0.02687 -0.04004
Mo12 0.02224 0.01327 -0.03923
Hf1 0.00045 0.00158 0.01320
Hf2 0.00062 -0.00152 0.00574
Hf3 -0.00036 0.00213 -0.00396
Hf4 -0.00202 0.00047 0.00100
Hf5 -0.00121 0.00040 0.00265
Hf6 0.00135 0.00087 -0.00580
Hf7 -0.00032 -0.00113 -0.00165
Hf8 0.00070 -0.00002 -0.00229
Hf9 -0.00057 -0.00127 -0.00120
Hf10 -0.00088 0.00082 0.00212
Hf11 -0.00035 0.00078 0.00014
Hf12 0.00003 0.00007 0.00157
Hf13 0.00095 -0.00105 -0.00108
Hf14 0.00080 -0.00026 -0.00359
Hf15 0.00047 0.00116 -0.00157
Hf16 0.00217 -0.00123 -0.00097
Hf17 -0.00152 0.00045 -0.00409
Hf18 -0.00174 0.00110 0.00546
Hf19 -0.00409 -0.00091 -0.00256
Hf20 -0.00371 -0.00133 -0.00672
Hf21 0.00022 0.00055 0.00000
Hf22 -0.00037 0.00045 0.00426
Hf23 0.02037 -0.00226 0.24795
Hf24 -0.03059 0.01727 -0.03974

Hf24 moved by 0.01500 0.00000 0.00000
Ga1 0.00027 -0.00012 0.00019
Ga2 -0.00063 0.00000 -0.00078
Ga3 0.00058 0.00134 0.00047
Mo1 0.00017 0.00014 -0.00062
Mo2 0.00038 0.00038 0.00291
Mo3 -0.00165 -0.00079 0.00063
Mo4 -0.00117 -0.00321 -0.00080
Mo5 0.00025 -0.00063 -0.00002
Mo6 0.00056 0.00029 -0.00026
Mo7 -0.00117 -0.00201 0.00105
Mo8 0.00033 0.00073 0.00213
Mo9 0.00214 0.00142 0.00094
Mo10 -0.00033 0.00176 -0.00126
Mo11 0.03914 -0.08976 -0.00101
Mo12 0.15187 0.01426 -0.00593
Hf1 0.00099 0.00102 0.00414
Hf2 0.00051 -0.00136 0.00569
Hf3 -0.00045 0.00185 -0.00378
Hf4 -0.00197 0.00046 0.00061
Hf5 -0.00082 -0.00011 0.00211
Hf6 0.00044 0.00063 -0.00315
Hf7 -0.00043 -0.00128 -0.00237
Hf8 0.00061 0.00010 -0.00200
Hf9 -0.00025 -0.00119 -0.00137
Hf10 -0.00094 0.00085 0.00216
Hf11 0.00007 0.00105 -0.00112
Hf12 0.00022 -0.00006 0.00114
Hf13 0.00084 -0.00099 -0.00105
Hf14 0.00070 -0.00033 -0.00341
Hf15 0.00007 0.00096 -0.00028
Hf16 0.00231 -0.00114 -0.00051
Hf17 0.00285 -0.00013 -0.00953
Hf18 0.00209 0.00194 0.00892
Hf19 0.01291 0.00797 0.00008
Hf20 0.00418 -0.00107 -0.00444
Hf21 0.01594 0.02849 0.00205
Hf22 -0.00067 -0.00112 0.00111
Hf23 0.01733 -0.01039 0.02852
Hf24 -0.24729 0.05007 -0.02117

Hf24 moved by -0.01500 0.00000 0.00000
Ga1 0.00014 0.00003 0.00010
Ga2 -0.00069 -0.00006 -0.00079
Ga3 0.00029 0.00118 0.00041
Mo1 0.00023 0.00020 -0.00071
Mo2 -0.00001 -0.00004 -0.00054
Mo3 0.00099 0.00054 0.00052
Mo4 -0.00002 0.00052 -0.00115
Mo5 0.00021 -0.00061 0.00015
Mo6 0.00066 0.00017 -0.00021
Mo7 -0.00034 -0.00129 0.00130
Mo8 -0.00010 -0.00067 0.00299
Mo9 -0.00015 -0.00096 0.00055
Mo10 0.00039 -0.00108 -0.00200
Mo11 -0.03790 0.09146 -0.00160
Mo12 -0.15225 -0.01592 0.00480
Hf1 0.00075 0.00035 0.00470
Hf2 0.00016 -0.00126 0.00567
Hf3 -0.00019 0.00173 -0.00374
Hf4 -0.00216 0.00052 0.00089
Hf5 -0.00099 0.00027 0.00374
Hf6 0.00016 0.00039 -0.00521
Hf7 -0.00040 -0.00117 -0.00221
Hf8 0.00054 -0.00003 -0.00215
Hf9 -0.00060 -0.00139 -0.00142
Hf10 -0.00102 0.00087 0.00235
Hf11 -0.00048 0.00057 0.00198
Hf12 -0.00032 0.00045 0.00214
Hf13 0.00136 -0.00108 -0.00064
Hf14 0.00073 -0.00015 -0.00351
Hf15 0.00089 0.00094 -0.00310
Hf16 0.00192 -0.00119 -0.00102
Hf17 -0.00317 -0.00026 0.00797
Hf18 -0.00395 -0.00051 -0.00428
Hf19 -0.01272 -0.00824 -0.00050
Hf20 -0.00571 0.00144 0.00170
Hf21 -0.01810 -0.02692 0.00089
Hf22 -0.00002 0.00166 0.00145
Hf23 -0.01386 0.00938 -0.03153
Hf24 0.24575 -0.04982 0.02201

Hf24 moved by 0.00743 0.01303 0.00000
Ga1 0.00012 -0.00020 0.00010
Ga2 -0.00064 0.00005 -0.00036
Ga3 0.00058 0.00125 0.00044
Mo1 0.00021 0.00019 -0.00057
Mo2 0.00063 0.00052 0.00113
Mo3 -0.00127 -0.00003 0.00052
Mo4 -0.00001 -0.00274 -0.00122
Mo5 0.00025 -0.00065 -0.00005
Mo6 0.00054 0.00027 -0.00035
Mo7 -0.00080 -0.00162 0.00124
Mo8 0.00065 -0.00039 0.00251
Mo9 0.00274 0.00322 0.00091
Mo10 -0.00192 0.00013 -0.00129
Mo11 -0.02118 0.04506 0.00447
Mo12 0.05074 0.00058 -0.00551
Hf1 0.00106 0.00127 0.00444
Hf2 -0.00002 -0.00150 0.00586
Hf3 -0.00033 0.00168 -0.00368
Hf4 -0.00202 0.00053 0.00080
Hf5 -0.00075 -0.00003 0.00284
Hf6 0.00058 0.00066 -0.00423
Hf7 -0.00047 -0.00122 -0.00249
Hf8 0.00058 0.00024 -0.00240
Hf9 -0.00036 -0.00117 -0.00146
Hf10 -0.00103 0.00092 0.00232
Hf11 -0.00035 0.00092 0.00040
Hf12 0.00004 -0.00024 0.00133
Hf13 0.00094 -0.00108 -0.00116
Hf14 0.00069 -0.00034 -0.00340
Hf15 0.00055 0.00037 -0.00159
Hf16 0.00220 -0.00093 -0.00058
Hf17 0.00104 0.00271 -0.00120
Hf18 0.00245 0.00532 0.00199
Hf19 0.01346 0.02405 -0.00083
Hf20 0.00029 0.00250 -0.00086
Hf21 0.03100 0.05717 0.00214
Hf22 -0.00145 -0.00139 0.00129
Hf23 0.00085 -0.00233 -0.00116
Hf24 -0.07961 -0.13375 -0.00035

Hf24 moved by -0.00743 -0.01303 0.00000
Ga1 0.00029 0.00011 0.00018
Ga2 -0.00069 -0.00012 -0.00121
Ga3 0.00030 0.00127 0.00044
Mo1 0.00019 0.00015 -0.00076
Mo2 -0.00032 -0.00023 0.00119
Mo3 0.00060 -0.00025 0.00059
Mo4 -0.00115 0.00008 -0.00075
Mo5 0.00021 -0.00060 0.00019
Mo6 0.00069 0.00019 -0.00012
Mo7 -0.00073 -0.00170 0.00111
Mo8 -0.00042 0.00055 0.00259
Mo9 -0.00080 -0.00276 0.00070
Mo10 0.00197 0.00056 -0.00196
Mo11 0.02277 -0.04264 -0.00703
Mo12 -0.05133 -0.00246 0.00430
Hf1 0.00069 0.00008 0.00427
Hf2 0.00072 -0.00114 0.00555
Hf3 -0.00031 0.00191 -0.00386
Hf4 -0.00212 0.00045 0.00070
Hf5 -0.00108 0.00022 0.00301
Hf6 0.00005 0.00037 -0.00411
Hf7 -0.00036 -0.00122 -0.00207
Hf8 0.00055 -0.00017 -0.00173
Hf9 -0.00049 -0.00141 -0.00134
Hf10 -0.00093 0.00080 0.00220
Hf11 -0.00009 0.00070 0.00044
Hf12 -0.00015 0.00063 0.00190
Hf13 0.00125 -0.00099 -0.00053
Hf14 0.00075 -0.00013 -0.00351
Hf15 0.00045 0.00151 -0.00179
Hf16 0.00205 -0.00138 -0.00097
Hf17 -0.00146 -0.00325 -0.00077
Hf18 -0.00423 -0.00384 0.00230
Hf19 -0.01345 -0.02417 -0.00051
Hf20 -0.00184 -0.00192 -0.00146
Hf21 -0.03310 -0.05575 0.00281
Hf22 0.00077 0.00196 0.00125
Hf23 0.00275 0.00085 -0.00091
Hf24 0.07796 0.13376 -0.00033

Hf24 moved by 0.00070 0.00046 0.01498
Ga1 0.00031 -0.00005 0.00014
Ga2 -0.00078 -0.00028 -0.00068
Ga3 0.00018 0.00126 0.00021
Mo1 0.00014 0.00010 -0.00084
Mo2 0.00118 -0.00040 0.00164
Mo3 0.00050 -0.00018 0.00174
Mo4 -0.00049 -0.00134 -0.00049
Mo5 0.00022 -0.00054 0.00016
Mo6 0.00066 0.00026 -0.00021
Mo7 -0.00080 -0.00197 0.00084
Mo8 0.00063 -0.00063 0.00339
Mo9 0.00136 0.00002 -0.00197
Mo10 -0.00047 0.00029 -0.00062
Mo11 0.00410 -0.00258 -0.01419
Mo12 0.00944 -0.00100 -0.01681
Hf1 0.00199 0.00015 0.00455
Hf2 0.00033 -0.00144 0.00576
Hf3 -0.00040 0.00198 -0.00382
Hf4 -0.00209 0.00046 0.00060
Hf5 -0.00119 0.00037 0.00246
Hf6 0.00068 0.00021 -0.00301
Hf7 -0.00037 -0.00128 -0.00244
Hf8 0.00046 0.00016 -0.00145
Hf9 -0.00049 -0.00115 -0.00132
Hf10 -0.00071 0.00101 0.00257
Hf11 -0.00020 0.00142 0.00127
Hf12 -0.00055 0.00038 0.00129
Hf13 0.00132 -0.00125 -0.00077
Hf14 0.00066 -0.00019 -0.00336
Hf15 0.00100 0.00071 -0.00201
Hf16 0.00202 -0.00124 -0.00093
Hf17 -0.00949 0.00475 0.02129
Hf18 0.00491 -0.00246 0.02124
Hf19 0.00353 -0.00082 0.02022
Hf20 -0.00362 0.00198 0.01804
Hf21 0.00110 0.00418 0.01945
Hf22 0.00042 -0.00034 0.00516
Hf23 0.01608 -0.00906 0.03982
Hf24 -0.03156 0.00857 -0.11693

Hf24 moved by -0.00070 -0.00046 -0.01498
Ga1 0.00008 -0.00002 0.00012
Ga2 -0.00052 0.00022 -0.00091
Ga3 0.00069 0.00125 0.00069
Mo1 0.00026 0.00025 -0.00048
Mo2 -0.00081 0.00068 0.00075
Mo3 -0.00119 -0.00004 -0.00060
Mo4 -0.00068 -0.00138 -0.00161
Mo5 0.00024 -0.00071 -0.00003
Mo6 0.00056 0.00020 -0.00027
Mo7 -0.00070 -0.00133 0.00152
Mo8 -0.00047 0.00078 0.00170
Mo9 0.00056 0.00048 0.00358
Mo10 0.00056 0.00040 -0.00271
Mo11 -0.00297 0.00512 0.01132
Mo12 -0.01039 -0.00047 0.01528
Hf1 -0.00024 0.00122 0.00432
Hf2 0.00036 -0.00120 0.00559
Hf3 -0.00024 0.00160 -0.00369
Hf4 -0.00205 0.00053 0.00090
Hf5 -0.00063 -0.00021 0.00333
Hf6 -0.00009 0.00085 -0.00528
Hf7 -0.00047 -0.00116 -0.00215
Hf8 0.00070 -0.00010 -0.00270
Hf9 -0.00036 -0.00143 -0.00149
Hf10 -0.00127 0.00072 0.00194
Hf11 -0.00022 0.00021 -0.00039
Hf12 0.00042 0.00002 0.00195
Hf13 0.00088 -0.00082 -0.00092
Hf14 0.00079 -0.00029 -0.00357
Hf15 -0.00001 0.00116 -0.00133
Hf16 0.00224 -0.00108 -0.00062
Hf17 0.00837 -0.00492 -0.02223
Hf18 -0.00601 0.00359 -0.01572
Hf19 -0.00328 0.00039 -0.02047
Hf20 0.00257 -0.00170 -0.02153
Hf21 -0.00323 -0.00256 -0.01792
Hf22 -0.00106 0.00089 -0.00234
Hf23 -0.01380 0.00845 -0.04259
Hf24 0.03143 -0.00957 0.11853
```

### The stretched cell

Its vectors, as rows in Å, are:

```
 5.3058  -0.0015   0.0038
 2.6326   4.6170   0.0022
 1.4575   0.9328  30.8740
```

It returned this stress in GPa, positive in tension:

```
 1.7343  -0.0003   0.0044
-0.0003   1.7492   0.0008
 0.0044   0.0008   1.7601
```

So its pressure is -1.7507 GPa from the relaxed cell's 0.0028, at a volume +1.20% from it. The largest force left on an atom is 3.9 meV/Å. Its displaced cells returned these forces in eV/Å, with the shifts in Å:

```
at rest
Ga1 -0.00031 0.00021 -0.00036
Ga2 0.00005 -0.00037 -0.00014
Ga3 0.00003 0.00124 0.00057
Mo1 -0.00058 0.00026 -0.00004
Mo2 -0.00003 0.00012 0.00174
Mo3 0.00010 -0.00006 0.00169
Mo4 -0.00003 -0.00002 0.00071
Mo5 0.00016 -0.00050 -0.00060
Mo6 0.00066 0.00014 -0.00085
Mo7 -0.00016 -0.00080 0.00019
Mo8 0.00026 -0.00031 0.00304
Mo9 0.00027 -0.00006 -0.00082
Mo10 -0.00039 -0.00005 0.00118
Mo11 -0.00011 0.00113 0.00009
Mo12 -0.00016 -0.00063 -0.00108
Hf1 -0.00018 -0.00168 -0.00035
Hf2 0.00020 0.00133 -0.00036
Hf3 0.00012 -0.00084 -0.00110
Hf4 -0.00090 0.00002 -0.00102
Hf5 0.00050 0.00064 -0.00293
Hf6 -0.00009 0.00021 -0.00293
Hf7 -0.00031 0.00212 0.00051
Hf8 -0.00047 -0.00049 0.00194
Hf9 -0.00114 -0.00198 -0.00127
Hf10 -0.00025 0.00009 0.00392
Hf11 0.00080 0.00040 0.00038
Hf12 -0.00044 -0.00005 -0.00044
Hf13 0.00060 -0.00040 0.00020
Hf14 0.00023 0.00014 -0.00043
Hf15 0.00088 0.00138 -0.00221
Hf16 0.00220 -0.00160 -0.00111
Hf17 -0.00104 0.00010 0.00010
Hf18 -0.00035 0.00019 0.00026
Hf19 0.00074 -0.00026 0.00120
Hf20 -0.00072 0.00011 -0.00154
Hf21 -0.00066 0.00053 -0.00039
Hf22 0.00003 0.00009 0.00347
Hf23 0.00054 0.00037 -0.00173
Hf24 -0.00008 -0.00075 0.00053

Ga1 moved by 0.01500 0.00000 0.00001
Ga1 -0.13952 0.00086 -0.00160
Ga2 0.05100 -0.00026 -0.00022
Ga3 0.00010 0.00118 0.00062
Mo1 -0.00084 0.00131 0.00007
Mo2 0.00019 0.00138 0.00184
Mo3 0.00003 0.00055 0.00163
Mo4 -0.00006 -0.00001 0.00073
Mo5 0.00030 -0.00103 -0.00057
Mo6 0.00084 -0.00113 -0.00085
Mo7 -0.00024 -0.00066 0.00009
Mo8 0.00026 -0.00113 0.00293
Mo9 0.00027 -0.00008 -0.00081
Mo10 -0.00040 -0.00002 0.00120
Mo11 -0.00017 0.00112 0.00005
Mo12 -0.00011 -0.00074 -0.00107
Hf1 0.00913 -0.00697 -0.01585
Hf2 0.01001 -0.00445 0.01571
Hf3 0.00918 0.00469 -0.01621
Hf4 -0.00068 -0.00118 -0.00117
Hf5 0.02503 0.04258 -0.00270
Hf6 -0.00032 0.00122 -0.00259
Hf7 0.00897 0.00762 0.01569
Hf8 0.02531 -0.04304 0.00219
Hf9 -0.00118 -0.00210 -0.00125
Hf10 0.00005 -0.00004 0.00371
Hf11 0.00074 0.00043 0.00038
Hf12 -0.00041 -0.00007 -0.00043
Hf13 0.00052 -0.00041 0.00037
Hf14 0.00027 0.00062 -0.00050
Hf15 0.00093 0.00145 -0.00221
Hf16 0.00227 -0.00166 -0.00108
Hf17 -0.00100 0.00008 0.00011
Hf18 -0.00035 0.00017 0.00018
Hf19 0.00079 -0.00032 0.00140
Hf20 -0.00068 -0.00018 -0.00172
Hf21 -0.00069 0.00053 -0.00033
Hf22 0.00002 0.00011 0.00343
Hf23 0.00046 0.00047 -0.00179
Hf24 -0.00002 -0.00088 0.00064

Ga1 moved by -0.01500 0.00000 -0.00001
Ga1 0.13896 -0.00044 0.00087
Ga2 -0.05096 -0.00048 -0.00007
Ga3 -0.00004 0.00130 0.00052
Mo1 -0.00031 -0.00079 -0.00012
Mo2 -0.00025 -0.00114 0.00163
Mo3 0.00017 -0.00066 0.00175
Mo4 0.00000 -0.00003 0.00069
Mo5 0.00003 0.00003 -0.00066
Mo6 0.00049 0.00142 -0.00085
Mo7 -0.00008 -0.00094 0.00029
Mo8 0.00026 0.00052 0.00313
Mo9 0.00028 -0.00005 -0.00083
Mo10 -0.00039 -0.00007 0.00115
Mo11 -0.00005 0.00113 0.00014
Mo12 -0.00020 -0.00050 -0.00108
Hf1 -0.00957 0.00367 0.01538
Hf2 -0.00951 0.00704 -0.01619
Hf3 -0.00885 -0.00634 0.01379
Hf4 -0.00113 0.00122 -0.00088
Hf5 -0.02404 -0.04128 -0.00291
Hf6 0.00014 -0.00080 -0.00326
Hf7 -0.00966 -0.00342 -0.01490
Hf8 -0.02626 0.04208 0.00148
Hf9 -0.00112 -0.00187 -0.00129
Hf10 -0.00054 0.00023 0.00413
Hf11 0.00086 0.00038 0.00039
Hf12 -0.00046 -0.00003 -0.00044
Hf13 0.00069 -0.00038 0.00002
Hf14 0.00019 -0.00033 -0.00037
Hf15 0.00083 0.00132 -0.00221
Hf16 0.00213 -0.00154 -0.00114
Hf17 -0.00108 0.00012 0.00008
Hf18 -0.00036 0.00021 0.00034
Hf19 0.00069 -0.00020 0.00100
Hf20 -0.00077 0.00039 -0.00137
Hf21 -0.00062 0.00053 -0.00045
Hf22 0.00004 0.00008 0.00350
Hf23 0.00062 0.00027 -0.00168
Hf24 -0.00013 -0.00062 0.00042

Ga1 moved by 0.00743 0.01303 0.00001
Ga1 -0.06874 -0.12240 -0.00155
Ga2 0.02518 -0.00388 -0.00036
Ga3 0.00012 0.00117 0.00065
Mo1 -0.00140 0.00022 -0.00005
Mo2 -0.00016 0.00178 0.00175
Mo3 -0.00062 0.00000 0.00170
Mo4 -0.00003 -0.00003 0.00080
Mo5 0.00064 -0.00089 -0.00069
Mo6 0.00108 0.00021 -0.00076
Mo7 -0.00033 -0.00069 0.00000
Mo8 0.00110 -0.00084 0.00304
Mo9 0.00028 -0.00008 -0.00077
Mo10 -0.00039 0.00002 0.00122
Mo11 -0.00014 0.00113 0.00008
Mo12 0.00001 -0.00060 -0.00139
Hf1 0.00370 -0.00131 -0.00404
Hf2 0.00383 0.00148 0.00280
Hf3 0.00545 0.00486 -0.01331
Hf4 -0.00121 -0.00103 -0.00093
Hf5 0.04157 0.07895 -0.00131
Hf6 0.00038 0.00001 -0.00290
Hf7 0.00516 0.00773 0.01288
Hf8 -0.01710 0.03517 0.00172
Hf9 -0.00101 -0.00203 -0.00141
Hf10 0.00008 -0.00007 0.00397
Hf11 0.00072 0.00045 0.00045
Hf12 -0.00042 -0.00007 -0.00044
Hf13 0.00070 -0.00020 0.00038
Hf14 -0.00003 0.00098 -0.00047
Hf15 0.00089 0.00152 -0.00235
Hf16 0.00230 -0.00188 -0.00104
Hf17 -0.00102 0.00012 0.00004
Hf18 -0.00031 0.00021 0.00031
Hf19 0.00077 -0.00035 0.00160
Hf20 -0.00068 0.00033 -0.00175
Hf21 -0.00076 0.00046 -0.00034
Hf22 0.00001 0.00009 0.00343
Hf23 0.00050 0.00040 -0.00152
Hf24 -0.00013 -0.00093 0.00056

Ga1 moved by -0.00743 -0.01303 -0.00001
Ga1 0.06813 0.12279 0.00021
Ga2 -0.02509 0.00313 0.00015
Ga3 -0.00005 0.00131 0.00050
Mo1 0.00024 0.00029 -0.00005
Mo2 0.00011 -0.00154 0.00168
Mo3 0.00081 -0.00013 0.00162
Mo4 -0.00003 0.00000 0.00062
Mo5 -0.00031 -0.00011 -0.00051
Mo6 0.00025 0.00008 -0.00095
Mo7 0.00001 -0.00090 0.00039
Mo8 -0.00056 0.00022 0.00303
Mo9 0.00027 -0.00005 -0.00086
Mo10 -0.00040 -0.00011 0.00113
Mo11 -0.00007 0.00113 0.00012
Mo12 -0.00033 -0.00065 -0.00077
Hf1 -0.00401 -0.00217 0.00321
Hf2 -0.00347 0.00129 -0.00365
Hf3 -0.00503 -0.00666 0.01078
Hf4 -0.00060 0.00107 -0.00106
Hf5 -0.04055 -0.07763 -0.00261
Hf6 -0.00056 0.00041 -0.00290
Hf7 -0.00595 -0.00337 -0.01222
Hf8 0.01615 -0.03612 0.00174
Hf9 -0.00129 -0.00194 -0.00114
Hf10 -0.00057 0.00026 0.00387
Hf11 0.00089 0.00036 0.00031
Hf12 -0.00045 -0.00002 -0.00044
Hf13 0.00051 -0.00060 0.00002
Hf14 0.00049 -0.00069 -0.00039
Hf15 0.00086 0.00125 -0.00207
Hf16 0.00210 -0.00133 -0.00118
Hf17 -0.00106 0.00009 0.00015
Hf18 -0.00040 0.00018 0.00022
Hf19 0.00071 -0.00018 0.00079
Hf20 -0.00076 -0.00011 -0.00134
Hf21 -0.00055 0.00059 -0.00044
Hf22 0.00004 0.00010 0.00350
Hf23 0.00057 0.00035 -0.00195
Hf24 -0.00003 -0.00056 0.00050

Ga1 moved by 0.00071 0.00045 0.01498
Ga1 -0.00804 -0.00435 -0.11135
Ga2 0.00250 -0.00047 -0.00055
Ga3 0.00005 0.00124 0.00081
Mo1 -0.00076 0.00025 0.00069
Mo2 0.00051 -0.00016 0.00068
Mo3 -0.00029 0.00025 0.00124
Mo4 -0.00006 -0.00004 0.00075
Mo5 -0.00018 -0.00071 -0.00068
Mo6 0.00080 0.00003 -0.00249
Mo7 -0.00014 -0.00074 0.00001
Mo8 0.00021 -0.00017 0.00346
Mo9 0.00025 -0.00011 -0.00089
Mo10 -0.00040 -0.00004 0.00124
Mo11 -0.00019 0.00089 0.00004
Mo12 0.00001 -0.00038 -0.00112
Hf1 -0.00958 0.00634 0.02366
Hf2 0.01123 -0.00731 0.02539
Hf3 -0.00897 -0.00772 0.02190
Hf4 -0.00093 0.00024 0.00165
Hf5 0.00287 0.00444 0.00298
Hf6 -0.00059 0.00039 -0.00026
Hf7 0.01051 0.01034 0.02625
Hf8 -0.00031 -0.00048 0.00701
Hf9 -0.00134 -0.00204 -0.00164
Hf10 0.00026 0.00004 0.00372
Hf11 0.00070 0.00065 0.00025
Hf12 -0.00042 0.00003 -0.00033
Hf13 0.00041 -0.00036 0.00032
Hf14 0.00025 0.00002 -0.00096
Hf15 0.00081 0.00147 -0.00230
Hf16 0.00239 -0.00185 -0.00105
Hf17 -0.00098 0.00006 0.00005
Hf18 -0.00049 0.00030 0.00044
Hf19 0.00082 -0.00017 0.00111
Hf20 -0.00068 0.00007 -0.00168
Hf21 -0.00063 0.00052 -0.00057
Hf22 0.00005 0.00007 0.00349
Hf23 0.00043 0.00026 -0.00179
Hf24 -0.00007 -0.00080 0.00054

Ga1 moved by -0.00071 -0.00045 -0.01498
Ga1 0.00736 0.00473 0.11066
Ga2 -0.00239 -0.00025 0.00027
Ga3 0.00001 0.00124 0.00033
Mo1 -0.00040 0.00027 -0.00077
Mo2 -0.00054 0.00039 0.00279
Mo3 0.00048 -0.00037 0.00210
Mo4 -0.00001 0.00001 0.00067
Mo5 0.00051 -0.00030 -0.00049
Mo6 0.00053 0.00026 0.00082
Mo7 -0.00018 -0.00086 0.00037
Mo8 0.00032 -0.00044 0.00262
Mo9 0.00030 -0.00001 -0.00075
Mo10 -0.00038 -0.00005 0.00111
Mo11 -0.00003 0.00138 0.00016
Mo12 -0.00032 -0.00089 -0.00104
Hf1 0.00845 -0.00922 -0.02329
Hf2 -0.01001 0.00940 -0.02495
Hf3 0.00995 0.00653 -0.02512
Hf4 -0.00086 -0.00020 -0.00376
Hf5 -0.00175 -0.00297 -0.00914
Hf6 0.00041 0.00003 -0.00551
Hf7 -0.01197 -0.00666 -0.02648
Hf8 -0.00064 -0.00050 -0.00285
Hf9 -0.00095 -0.00192 -0.00092
Hf10 -0.00077 0.00014 0.00411
Hf11 0.00091 0.00015 0.00052
Hf12 -0.00045 -0.00013 -0.00054
Hf13 0.00080 -0.00045 0.00008
Hf14 0.00020 0.00027 0.00010
Hf15 0.00094 0.00129 -0.00212
Hf16 0.00201 -0.00135 -0.00118
Hf17 -0.00109 0.00014 0.00013
Hf18 -0.00022 0.00009 0.00009
Hf19 0.00066 -0.00035 0.00129
Hf20 -0.00076 0.00015 -0.00141
Hf21 -0.00069 0.00054 -0.00020
Hf22 0.00000 0.00011 0.00345
Hf23 0.00064 0.00049 -0.00166
Hf24 -0.00009 -0.00070 0.00052

Ga2 moved by 0.01500 0.00000 0.00001
Ga1 0.05070 0.00009 -0.00031
Ga2 -0.13920 -0.00383 0.00102
Ga3 -0.00001 0.00133 0.00058
Mo1 -0.00082 -0.00060 -0.00014
Mo2 -0.00012 -0.00046 0.00184
Mo3 0.00025 -0.00149 0.00161
Mo4 -0.00004 -0.00003 0.00068
Mo5 0.00029 0.00058 -0.00065
Mo6 0.00058 0.00068 -0.00098
Mo7 -0.00004 -0.00087 0.00025
Mo8 0.00026 0.00063 0.00302
Mo9 0.00027 -0.00005 -0.00074
Mo10 -0.00039 -0.00005 0.00117
Mo11 -0.00022 0.00099 0.00009
Mo12 -0.00009 -0.00030 -0.00108
Hf1 0.00893 0.00359 0.01557
Hf2 0.00982 0.00728 -0.01652
Hf3 0.00930 -0.00654 0.01389
Hf4 -0.00069 0.00133 -0.00095
Hf5 0.02535 -0.03998 -0.00277
Hf6 -0.00006 -0.00083 -0.00324
Hf7 0.00898 -0.00338 -0.01460
Hf8 0.02536 0.04353 0.00120
Hf9 -0.00115 -0.00214 -0.00143
Hf10 -0.00054 0.00046 0.00428
Hf11 0.00083 0.00047 0.00034
Hf12 -0.00041 -0.00003 -0.00046
Hf13 0.00092 -0.00019 0.00013
Hf14 0.00033 -0.00041 -0.00036
Hf15 0.00085 0.00133 -0.00229
Hf16 0.00214 -0.00178 -0.00106
Hf17 -0.00104 0.00011 0.00006
Hf18 -0.00037 0.00021 0.00036
Hf19 0.00083 -0.00028 0.00099
Hf20 -0.00064 0.00042 -0.00125
Hf21 -0.00070 0.00055 -0.00040
Hf22 0.00003 0.00010 0.00346
Hf23 0.00053 0.00035 -0.00170
Hf24 -0.00005 -0.00076 0.00040

Ga2 moved by -0.01500 0.00000 -0.00001
Ga1 -0.05127 0.00032 -0.00040
Ga2 0.13927 0.00310 -0.00132
Ga3 0.00008 0.00116 0.00057
Mo1 -0.00034 0.00111 0.00009
Mo2 0.00006 0.00070 0.00163
Mo3 -0.00005 0.00137 0.00177
Mo4 -0.00002 0.00000 0.00074
Mo5 0.00005 -0.00158 -0.00057
Mo6 0.00074 -0.00039 -0.00073
Mo7 -0.00028 -0.00073 0.00014
Mo8 0.00027 -0.00125 0.00304
Mo9 0.00028 -0.00007 -0.00089
Mo10 -0.00039 -0.00005 0.00118
Mo11 -0.00002 0.00126 0.00010
Mo12 -0.00023 -0.00094 -0.00109
Hf1 -0.00921 -0.00689 -0.01604
Hf2 -0.00949 -0.00469 0.01604
Hf3 -0.00914 0.00489 -0.01630
Hf4 -0.00111 -0.00129 -0.00109
Hf5 -0.02436 0.04128 -0.00286
Hf6 -0.00013 0.00125 -0.00261
Hf7 -0.00951 0.00759 0.01539
Hf8 -0.02631 -0.04449 0.00243
Hf9 -0.00114 -0.00182 -0.00111
Hf10 0.00004 -0.00027 0.00355
Hf11 0.00078 0.00034 0.00042
Hf12 -0.00046 -0.00007 -0.00041
Hf13 0.00028 -0.00059 0.00027
Hf14 0.00013 0.00069 -0.00051
Hf15 0.00090 0.00143 -0.00214
Hf16 0.00225 -0.00143 -0.00117
Hf17 -0.00104 0.00009 0.00013
Hf18 -0.00033 0.00017 0.00017
Hf19 0.00065 -0.00024 0.00141
Hf20 -0.00081 -0.00020 -0.00184
Hf21 -0.00061 0.00050 -0.00038
Hf22 0.00002 0.00009 0.00348
Hf23 0.00055 0.00040 -0.00177
Hf24 -0.00010 -0.00074 0.00067

Ga2 moved by 0.00743 0.01303 0.00001
Ga1 0.02503 -0.00340 -0.00038
Ga2 -0.07196 -0.12488 0.00157
Ga3 -0.00002 0.00123 0.00063
Mo1 -0.00004 -0.00020 -0.00006
Mo2 0.00027 -0.00033 0.00176
Mo3 0.00032 0.00038 0.00161
Mo4 -0.00002 0.00004 0.00077
Mo5 -0.00007 0.00102 -0.00074
Mo6 0.00020 0.00019 -0.00071
Mo7 -0.00031 -0.00087 0.00009
Mo8 -0.00045 -0.00030 0.00298
Mo9 0.00028 -0.00014 -0.00082
Mo10 -0.00044 -0.00006 0.00112
Mo11 -0.00024 0.00100 0.00010
Mo12 -0.00016 -0.00040 -0.00082
Hf1 0.00533 0.00397 0.01227
Hf2 0.00642 0.00738 -0.01366
Hf3 0.00380 -0.00078 0.00209
Hf4 -0.00054 -0.00016 -0.00071
Hf5 -0.01478 0.03500 -0.00224
Hf6 -0.00071 -0.00109 -0.00343
Hf7 0.00302 0.00229 -0.00264
Hf8 0.04293 0.08087 -0.00014
Hf9 -0.00110 -0.00202 -0.00141
Hf10 -0.00030 0.00012 0.00410
Hf11 0.00088 0.00030 0.00035
Hf12 -0.00047 -0.00001 -0.00044
Hf13 0.00055 -0.00026 0.00020
Hf14 0.00066 0.00047 -0.00045
Hf15 0.00105 0.00137 -0.00215
Hf16 0.00216 -0.00155 -0.00095
Hf17 -0.00109 0.00016 -0.00002
Hf18 -0.00036 0.00025 0.00027
Hf19 0.00090 -0.00031 0.00127
Hf20 -0.00073 0.00071 -0.00128
Hf21 -0.00064 0.00049 -0.00047
Hf22 0.00004 0.00007 0.00350
Hf23 0.00063 0.00015 -0.00139
Hf24 -0.00003 -0.00070 0.00020

Ga2 moved by -0.00743 -0.01303 -0.00001
Ga1 -0.02562 0.00382 -0.00044
Ga2 0.07206 0.12414 -0.00126
Ga3 0.00008 0.00125 0.00052
Mo1 -0.00112 0.00072 -0.00001
Mo2 -0.00032 0.00057 0.00172
Mo3 -0.00014 -0.00049 0.00178
Mo4 -0.00004 -0.00007 0.00065
Mo5 0.00040 -0.00202 -0.00041
Mo6 0.00112 0.00010 -0.00094
Mo7 0.00000 -0.00072 0.00030
Mo8 0.00097 -0.00033 0.00312
Mo9 0.00027 0.00001 -0.00082
Mo10 -0.00034 -0.00003 0.00124
Mo11 0.00001 0.00127 0.00009
Mo12 -0.00015 -0.00085 -0.00135
Hf1 -0.00551 -0.00746 -0.01263
Hf2 -0.00621 -0.00461 0.01333
Hf3 -0.00352 -0.00100 -0.00419
Hf4 -0.00125 0.00022 -0.00136
Hf5 0.01578 -0.03372 -0.00320
Hf6 0.00053 0.00150 -0.00245
Hf7 -0.00369 0.00205 0.00376
Hf8 -0.04386 -0.08180 0.00207
Hf9 -0.00118 -0.00195 -0.00112
Hf10 -0.00022 0.00007 0.00375
Hf11 0.00072 0.00050 0.00042
Hf12 -0.00040 -0.00009 -0.00044
Hf13 0.00066 -0.00054 0.00018
Hf14 -0.00020 -0.00019 -0.00042
Hf15 0.00071 0.00139 -0.00227
Hf16 0.00224 -0.00165 -0.00128
Hf17 -0.00099 0.00005 0.00022
Hf18 -0.00034 0.00013 0.00025
Hf19 0.00059 -0.00021 0.00113
Hf20 -0.00071 -0.00049 -0.00182
Hf21 -0.00067 0.00057 -0.00031
Hf22 0.00001 0.00011 0.00343
Hf23 0.00045 0.00060 -0.00207
Hf24 -0.00012 -0.00082 0.00086

Ga2 moved by 0.00071 0.00045 0.01498
Ga1 0.00202 -0.00017 -0.00077
Ga2 -0.00534 -0.00379 -0.11061
Ga3 -0.00002 0.00124 0.00052
Mo1 -0.00060 0.00033 0.00071
Mo2 0.00024 0.00035 0.00121
Mo3 -0.00053 -0.00044 0.00077
Mo4 -0.00001 0.00000 0.00075
Mo5 0.00035 -0.00040 -0.00243
Mo6 0.00027 0.00024 -0.00102
Mo7 -0.00033 -0.00075 -0.00008
Mo8 0.00052 -0.00014 0.00368
Mo9 0.00027 -0.00008 -0.00071
Mo10 -0.00039 -0.00005 0.00106
Mo11 -0.00011 0.00104 0.00015
Mo12 -0.00024 -0.00088 -0.00106
Hf1 0.01043 0.00669 0.02523
Hf2 -0.01028 -0.00701 0.02456
Hf3 0.01003 -0.00844 0.02294
Hf4 -0.00090 -0.00001 0.00193
Hf5 0.00062 0.00029 0.00308
Hf6 0.00027 0.00043 -0.00068
Hf7 -0.00967 0.00954 0.02380
Hf8 0.00152 0.00348 0.00676
Hf9 -0.00107 -0.00190 -0.00145
Hf10 -0.00042 -0.00006 0.00360
Hf11 0.00068 0.00036 0.00038
Hf12 -0.00044 -0.00002 -0.00054
Hf13 0.00086 -0.00034 0.00058
Hf14 0.00044 0.00006 -0.00111
Hf15 0.00098 0.00137 -0.00200
Hf16 0.00233 -0.00172 -0.00076
Hf17 -0.00106 0.00008 -0.00006
Hf18 -0.00031 0.00028 0.00046
Hf19 0.00076 -0.00013 0.00097
Hf20 -0.00084 0.00007 -0.00170
Hf21 -0.00064 0.00041 -0.00051
Hf22 -0.00004 0.00010 0.00352
Hf23 0.00069 0.00027 -0.00177
Hf24 -0.00006 -0.00029 0.00059

Ga2 moved by -0.00071 -0.00045 -0.01498
Ga1 -0.00263 0.00059 0.00003
Ga2 0.00551 0.00314 0.11022
Ga3 0.00008 0.00124 0.00062
Mo1 -0.00056 0.00019 -0.00079
Mo2 -0.00028 -0.00012 0.00223
Mo3 0.00071 0.00032 0.00260
Mo4 -0.00005 -0.00003 0.00067
Mo5 -0.00003 -0.00061 0.00126
Mo6 0.00105 0.00004 -0.00066
Mo7 0.00001 -0.00083 0.00046
Mo8 0.00000 -0.00047 0.00241
Mo9 0.00028 -0.00005 -0.00093
Mo10 -0.00040 -0.00005 0.00130
Mo11 -0.00012 0.00123 0.00004
Mo12 -0.00007 -0.00037 -0.00111
Hf1 -0.00994 -0.00952 -0.02472
Hf2 0.00993 0.00915 -0.02421
Hf3 -0.01059 0.00731 -0.02628
Hf4 -0.00090 0.00006 -0.00403
Hf5 0.00038 0.00101 -0.00921
Hf6 -0.00047 -0.00003 -0.00510
Hf7 0.00985 -0.00580 -0.02387
Hf8 -0.00257 -0.00461 -0.00257
Hf9 -0.00122 -0.00206 -0.00111
Hf10 -0.00008 0.00025 0.00423
Hf11 0.00092 0.00044 0.00039
Hf12 -0.00044 -0.00008 -0.00034
Hf13 0.00035 -0.00046 -0.00017
Hf14 0.00002 0.00022 0.00024
Hf15 0.00078 0.00139 -0.00242
Hf16 0.00206 -0.00149 -0.00146
Hf17 -0.00102 0.00012 0.00025
Hf18 -0.00039 0.00011 0.00006
Hf19 0.00072 -0.00040 0.00142
Hf20 -0.00061 0.00015 -0.00139
Hf21 -0.00067 0.00065 -0.00027
Hf22 0.00009 0.00009 0.00342
Hf23 0.00039 0.00048 -0.00168
Hf24 -0.00009 -0.00122 0.00048

Ga3 moved by 0.01500 0.00000 0.00001
Ga1 -0.00024 0.00027 -0.00035
Ga2 0.00000 -0.00040 -0.00019
Ga3 -0.16816 -0.02137 0.01319
Mo1 -0.00077 0.00108 -0.00062
Mo2 -0.00004 0.00013 0.00176
Mo3 0.00011 -0.00002 0.00176
Mo4 0.00047 0.00002 0.00045
Mo5 0.00046 -0.00081 -0.00069
Mo6 0.00053 -0.00029 -0.00073
Mo7 0.03132 0.04833 -0.00060
Mo8 0.00029 -0.00028 0.00297
Mo9 0.00044 0.00015 -0.00107
Mo10 -0.00135 -0.00050 0.00077
Mo11 -0.00005 0.00113 0.00005
Mo12 -0.00026 -0.00057 -0.00087
Hf1 -0.00012 -0.00167 -0.00039
Hf2 0.00017 0.00134 -0.00032
Hf3 0.00008 -0.00095 -0.00152
Hf4 -0.00104 -0.00005 -0.00105
Hf5 0.00043 0.00059 -0.00287
Hf6 -0.00011 0.00020 -0.00294
Hf7 -0.00020 0.00218 0.00087
Hf8 -0.00035 -0.00064 0.00210
Hf9 0.00707 -0.00024 0.00659
Hf10 0.00662 0.00564 -0.01191
Hf11 0.00489 0.00058 0.00050
Hf12 -0.00025 -0.00073 -0.00087
Hf13 0.02383 -0.03597 -0.00246
Hf14 0.00010 0.00007 0.00039
Hf15 0.00096 0.00057 0.00107
Hf16 0.09658 0.00177 -0.00429
Hf17 -0.00106 0.00027 -0.00032
Hf18 -0.00016 0.00019 0.00029
Hf19 0.00074 -0.00028 0.00114
Hf20 -0.00070 0.00013 -0.00153
Hf21 -0.00067 0.00057 -0.00024
Hf22 -0.00010 -0.00006 0.00343
Hf23 0.00049 0.00031 -0.00175
Hf24 0.00006 -0.00067 0.00026

Ga3 moved by -0.01500 0.00000 -0.00001
Ga1 -0.00038 0.00015 -0.00037
Ga2 0.00009 -0.00034 -0.00009
Ga3 0.16787 0.02388 -0.01116
Mo1 -0.00038 -0.00055 0.00050
Mo2 -0.00001 0.00011 0.00172
Mo3 0.00008 -0.00009 0.00162
Mo4 -0.00053 -0.00006 0.00095
Mo5 -0.00014 -0.00021 -0.00052
Mo6 0.00079 0.00059 -0.00095
Mo7 -0.03183 -0.05026 0.00073
Mo8 0.00024 -0.00034 0.00312
Mo9 0.00012 -0.00026 -0.00054
Mo10 0.00057 0.00040 0.00162
Mo11 -0.00018 0.00114 0.00014
Mo12 -0.00005 -0.00069 -0.00131
Hf1 -0.00023 -0.00169 -0.00032
Hf2 0.00023 0.00132 -0.00041
Hf3 0.00016 -0.00074 -0.00067
Hf4 -0.00075 0.00009 -0.00098
Hf5 0.00058 0.00070 -0.00298
Hf6 -0.00007 0.00022 -0.00292
Hf7 -0.00042 0.00205 0.00015
Hf8 -0.00059 -0.00033 0.00178
Hf9 -0.00923 -0.00360 -0.00877
Hf10 -0.00710 -0.00561 0.02028
Hf11 -0.00338 0.00026 0.00032
Hf12 -0.00063 0.00064 -0.00004
Hf13 -0.02264 0.03524 0.00300
Hf14 0.00035 0.00025 -0.00125
Hf15 0.00077 0.00212 -0.00538
Hf16 -0.09165 -0.00469 0.00023
Hf17 -0.00103 -0.00007 0.00051
Hf18 -0.00055 0.00019 0.00026
Hf19 0.00074 -0.00025 0.00126
Hf20 -0.00074 0.00009 -0.00156
Hf21 -0.00063 0.00048 -0.00054
Hf22 0.00016 0.00025 0.00350
Hf23 0.00059 0.00043 -0.00171
Hf24 -0.00021 -0.00083 0.00082

Ga3 moved by 0.00743 0.01303 0.00001
Ga1 -0.00033 0.00020 -0.00035
Ga2 0.00010 -0.00043 -0.00017
Ga3 -0.10305 -0.16656 0.02361
Mo1 -0.00064 0.00016 -0.00002
Mo2 -0.00001 0.00009 0.00174
Mo3 0.00009 -0.00003 0.00169
Mo4 -0.00009 0.00000 0.00012
Mo5 0.00021 -0.00065 -0.00074
Mo6 0.00066 -0.00010 -0.00120
Mo7 0.06062 0.10239 -0.00631
Mo8 0.00028 -0.00033 0.00301
Mo9 0.00004 0.00005 -0.00070
Mo10 -0.00052 -0.00003 0.00107
Mo11 -0.00016 0.00107 0.00000
Mo12 -0.00019 -0.00054 -0.00093
Hf1 -0.00015 -0.00160 -0.00036
Hf2 0.00016 0.00128 -0.00036
Hf3 0.00014 -0.00083 -0.00155
Hf4 -0.00102 0.00010 -0.00107
Hf5 0.00045 0.00064 -0.00294
Hf6 -0.00010 0.00022 -0.00293
Hf7 -0.00023 0.00219 0.00086
Hf8 -0.00032 -0.00048 0.00214
Hf9 0.00546 0.00321 0.00877
Hf10 0.00668 0.00565 -0.00955
Hf11 0.00333 0.00634 0.00403
Hf12 -0.00008 -0.00056 0.00013
Hf13 -0.01478 0.03578 -0.00313
Hf14 -0.00013 -0.00029 -0.00016
Hf15 0.00321 0.00769 -0.01181
Hf16 0.04195 0.00498 -0.00473
Hf17 -0.00100 0.00012 -0.00038
Hf18 -0.00034 0.00013 0.00052
Hf19 0.00075 -0.00026 0.00120
Hf20 -0.00073 0.00013 -0.00153
Hf21 -0.00072 0.00070 -0.00040
Hf22 -0.00012 0.00001 0.00370
Hf23 0.00048 0.00035 -0.00170
Hf24 0.00005 -0.00076 0.00043

Ga3 moved by -0.00743 -0.01303 -0.00001
Ga1 -0.00029 0.00022 -0.00037
Ga2 0.00000 -0.00030 -0.00012
Ga3 0.10284 0.16868 -0.02219
Mo1 -0.00054 0.00036 -0.00008
Mo2 -0.00005 0.00014 0.00174
Mo3 0.00010 -0.00008 0.00168
Mo4 0.00005 -0.00002 0.00130
Mo5 0.00013 -0.00036 -0.00050
Mo6 0.00066 0.00038 -0.00050
Mo7 -0.06140 -0.10350 0.00606
Mo8 0.00024 -0.00029 0.00308
Mo9 0.00051 -0.00018 -0.00090
Mo10 -0.00026 -0.00007 0.00132
Mo11 -0.00007 0.00119 0.00018
Mo12 -0.00012 -0.00070 -0.00125
Hf1 -0.00021 -0.00175 -0.00034
Hf2 0.00025 0.00138 -0.00037
Hf3 0.00009 -0.00085 -0.00065
Hf4 -0.00078 -0.00006 -0.00097
Hf5 0.00056 0.00065 -0.00290
Hf6 -0.00008 0.00019 -0.00293
Hf7 -0.00039 0.00204 0.00015
Hf8 -0.00062 -0.00049 0.00175
Hf9 -0.00758 -0.00717 -0.01090
Hf10 -0.00725 -0.00537 0.01796
Hf11 -0.00163 -0.00568 -0.00360
Hf12 -0.00080 0.00047 -0.00097
Hf13 0.01619 -0.03662 0.00409
Hf14 0.00057 0.00059 -0.00078
Hf15 -0.00151 -0.00490 0.00693
Hf16 -0.03714 -0.00825 0.00210
Hf17 -0.00108 0.00009 0.00057
Hf18 -0.00037 0.00026 0.00001
Hf19 0.00073 -0.00027 0.00121
Hf20 -0.00072 0.00009 -0.00156
Hf21 -0.00059 0.00036 -0.00039
Hf22 0.00017 0.00017 0.00324
Hf23 0.00060 0.00039 -0.00175
Hf24 -0.00021 -0.00075 0.00065

Ga3 moved by 0.00071 0.00045 0.01498
Ga1 -0.00026 0.00027 -0.00012
Ga2 0.00006 -0.00031 -0.00020
Ga3 0.00373 0.01412 -0.10674
Mo1 -0.00035 0.00015 0.00128
Mo2 -0.00005 0.00012 0.00167
Mo3 0.00014 -0.00004 0.00171
Mo4 -0.00003 0.00017 -0.00030
Mo5 0.00038 0.00005 0.00108
Mo6 0.00070 -0.00009 -0.00227
Mo7 0.00413 0.00712 -0.00301
Mo8 0.00031 -0.00035 0.00299
Mo9 0.00053 0.00062 0.00020
Mo10 -0.00071 0.00005 0.00198
Mo11 -0.00005 0.00091 0.00053
Mo12 -0.00014 -0.00031 -0.00090
Hf1 -0.00019 -0.00178 -0.00036
Hf2 0.00017 0.00126 -0.00021
Hf3 -0.00003 -0.00087 -0.00119
Hf4 -0.00115 0.00016 -0.00188
Hf5 0.00051 0.00071 -0.00279
Hf6 -0.00016 0.00030 -0.00297
Hf7 -0.00010 0.00222 0.00050
Hf8 -0.00044 -0.00059 0.00194
Hf9 0.00564 0.00248 0.01314
Hf10 -0.01791 -0.01096 0.03376
Hf11 0.00157 0.00555 0.01065
Hf12 -0.00180 -0.00070 0.00177
Hf13 0.00224 -0.00220 0.00988
Hf14 0.00028 -0.00113 0.00289
Hf15 -0.00421 -0.01598 0.02751
Hf16 0.00863 -0.00071 0.00861
Hf17 -0.00064 0.00013 0.00019
Hf18 -0.00051 0.00014 0.00003
Hf19 0.00069 -0.00020 0.00117
Hf20 -0.00066 0.00010 -0.00156
Hf21 -0.00088 0.00055 -0.00045
Hf22 0.00008 -0.00050 0.00304
Hf23 0.00049 0.00033 -0.00178
Hf24 -0.00003 -0.00079 0.00023

Ga3 moved by -0.00071 -0.00045 -0.01498
Ga1 -0.00036 0.00015 -0.00060
Ga2 0.00004 -0.00042 -0.00009
Ga3 -0.00355 -0.01169 0.10759
Mo1 -0.00082 0.00036 -0.00136
Mo2 0.00000 0.00012 0.00180
Mo3 0.00005 -0.00007 0.00167
Mo4 -0.00004 -0.00020 0.00169
Mo5 -0.00004 -0.00105 -0.00229
Mo6 0.00062 0.00038 0.00057
Mo7 -0.00448 -0.00884 0.00344
Mo8 0.00022 -0.00027 0.00310
Mo9 0.00001 -0.00076 -0.00185
Mo10 -0.00008 -0.00014 0.00036
Mo11 -0.00018 0.00136 -0.00035
Mo12 -0.00017 -0.00094 -0.00127
Hf1 -0.00016 -0.00157 -0.00033
Hf2 0.00023 0.00140 -0.00051
Hf3 0.00027 -0.00082 -0.00101
Hf4 -0.00065 -0.00011 -0.00019
Hf5 0.00050 0.00058 -0.00306
Hf6 -0.00002 0.00012 -0.00289
Hf7 -0.00051 0.00202 0.00052
Hf8 -0.00050 -0.00038 0.00195
Hf9 -0.00730 -0.00608 -0.01493
Hf10 0.01649 0.01058 -0.02453
Hf11 0.00009 -0.00529 -0.01043
Hf12 0.00096 0.00062 -0.00265
Hf13 -0.00098 0.00129 -0.00971
Hf14 0.00019 0.00141 -0.00372
Hf15 0.00613 0.01970 -0.03329
Hf16 -0.00432 -0.00245 -0.01061
Hf17 -0.00145 0.00007 0.00000
Hf18 -0.00019 0.00024 0.00050
Hf19 0.00079 -0.00033 0.00123
Hf20 -0.00079 0.00012 -0.00152
Hf21 -0.00043 0.00052 -0.00032
Hf22 -0.00004 0.00069 0.00391
Hf23 0.00059 0.00041 -0.00168
Hf24 -0.00012 -0.00071 0.00084

Mo1 moved by 0.01500 0.00000 0.00001
Ga1 -0.00057 -0.00058 -0.00051
Ga2 -0.00019 0.00039 -0.00017
Ga3 -0.00017 0.00129 0.00082
Mo1 -0.17580 -0.00075 -0.00036
Mo2 0.00004 -0.00027 0.00179
Mo3 0.00014 0.00032 0.00168
Mo4 -0.00006 -0.00005 0.00080
Mo5 0.03678 -0.01683 -0.00169
Mo6 0.03796 0.01684 -0.00187
Mo7 0.00077 -0.00174 0.00161
Mo8 -0.00028 -0.00033 0.00301
Mo9 0.00024 -0.00021 -0.00096
Mo10 -0.00040 0.00001 0.00104
Mo11 -0.00003 0.00112 0.00010
Mo12 -0.00018 -0.00065 -0.00104
Hf1 -0.00014 -0.00169 -0.00045
Hf2 0.00042 0.00128 -0.00042
Hf3 0.00581 -0.00092 -0.00048
Hf4 0.03522 0.00107 0.00023
Hf5 0.00261 0.00060 -0.00284
Hf6 -0.00057 0.00027 -0.00292
Hf7 0.00623 0.00262 0.00074
Hf8 -0.00168 -0.00090 0.00204
Hf9 0.00547 -0.00142 -0.00207
Hf10 0.00607 0.00039 0.00336
Hf11 0.00086 0.00002 0.00019
Hf12 -0.00064 0.00001 -0.00012
Hf13 -0.00140 -0.00020 -0.00116
Hf14 0.04171 -0.00021 0.00173
Hf15 0.00102 0.00146 -0.00234
Hf16 0.00232 -0.00126 -0.00161
Hf17 -0.00106 0.00017 0.00009
Hf18 -0.00036 0.00013 0.00014
Hf19 0.00071 -0.00024 0.00123
Hf20 -0.00077 0.00011 -0.00151
Hf21 -0.00068 0.00052 -0.00040
Hf22 0.00005 0.00008 0.00350
Hf23 0.00061 0.00029 -0.00168
Hf24 -0.00011 -0.00073 0.00049

Mo1 moved by -0.01500 0.00000 -0.00001
Ga1 -0.00005 0.00100 -0.00022
Ga2 0.00029 -0.00113 -0.00011
Ga3 0.00023 0.00118 0.00034
Mo1 0.17481 0.00127 0.00024
Mo2 -0.00009 0.00050 0.00169
Mo3 0.00005 -0.00044 0.00171
Mo4 0.00000 0.00002 0.00060
Mo5 -0.03650 0.01590 0.00055
Mo6 -0.03676 -0.01664 0.00025
Mo7 -0.00105 0.00014 -0.00143
Mo8 0.00081 -0.00028 0.00308
Mo9 0.00029 0.00008 -0.00068
Mo10 -0.00038 -0.00010 0.00130
Mo11 -0.00019 0.00115 0.00008
Mo12 -0.00013 -0.00061 -0.00114
Hf1 -0.00022 -0.00168 -0.00031
Hf2 -0.00002 0.00140 -0.00034
Hf3 -0.00561 -0.00076 -0.00137
Hf4 -0.03693 -0.00102 -0.00113
Hf5 -0.00160 0.00069 -0.00303
Hf6 0.00037 0.00015 -0.00291
Hf7 -0.00686 0.00162 0.00067
Hf8 0.00077 -0.00008 0.00168
Hf9 -0.00776 -0.00256 -0.00078
Hf10 -0.00659 -0.00016 0.00409
Hf11 0.00072 0.00083 0.00058
Hf12 -0.00023 -0.00011 -0.00070
Hf13 0.00259 -0.00062 0.00181
Hf14 -0.04128 0.00050 -0.00382
Hf15 0.00072 0.00131 -0.00206
Hf16 0.00205 -0.00194 -0.00058
Hf17 -0.00101 0.00003 0.00011
Hf18 -0.00035 0.00026 0.00038
Hf19 0.00077 -0.00029 0.00118
Hf20 -0.00068 0.00009 -0.00157
Hf21 -0.00063 0.00053 -0.00039
Hf22 0.00000 0.00011 0.00342
Hf23 0.00047 0.00047 -0.00178
Hf24 -0.00005 -0.00078 0.00058

Mo1 moved by 0.00743 0.01303 0.00001
Ga1 0.00048 -0.00074 -0.00048
Ga2 -0.00081 -0.00004 -0.00008
Ga3 0.00064 0.00075 0.00061
Mo1 -0.08844 -0.17237 -0.00009
Mo2 -0.00035 -0.00002 0.00186
Mo3 0.00049 0.00015 0.00177
Mo4 -0.00002 0.00011 0.00076
Mo5 -0.02573 0.05726 0.00088
Mo6 0.06497 0.07738 -0.00329
Mo7 0.00066 -0.00230 0.00093
Mo8 -0.00008 -0.00080 0.00296
Mo9 0.00039 -0.00029 -0.00097
Mo10 -0.00055 -0.00006 0.00094
Mo11 0.00000 0.00116 0.00013
Mo12 -0.00020 -0.00069 -0.00102
Hf1 -0.00021 -0.00137 -0.00016
Hf2 0.00029 0.00155 -0.00078
Hf3 0.00374 0.00575 -0.00503
Hf4 0.01612 0.00264 -0.00055
Hf5 0.00155 0.00000 -0.00268
Hf6 -0.00029 0.00065 -0.00303
Hf7 0.00256 0.00867 0.00498
Hf8 -0.00192 0.00221 0.00183
Hf9 0.00254 0.00671 0.00366
Hf10 0.00281 0.00739 -0.00177
Hf11 0.00046 0.00055 0.00054
Hf12 -0.00050 0.00003 -0.00021
Hf13 -0.00103 0.00177 0.00007
Hf14 0.02108 0.00350 0.00049
Hf15 0.00144 0.00137 -0.00251
Hf16 0.00154 -0.00140 -0.00165
Hf17 -0.00110 0.00011 -0.00001
Hf18 -0.00045 0.00023 0.00028
Hf19 0.00071 -0.00022 0.00111
Hf20 -0.00074 0.00023 -0.00147
Hf21 -0.00059 0.00053 -0.00035
Hf22 0.00005 0.00003 0.00353
Hf23 0.00064 0.00025 -0.00167
Hf24 -0.00012 -0.00069 0.00046

Mo1 moved by -0.00743 -0.01303 -0.00001
Ga1 -0.00109 0.00115 -0.00026
Ga2 0.00091 -0.00071 -0.00024
Ga3 -0.00057 0.00171 0.00058
Mo1 0.08716 0.17261 0.00025
Mo2 0.00029 0.00026 0.00162
Mo3 -0.00029 -0.00026 0.00162
Mo4 -0.00004 -0.00016 0.00063
Mo5 0.02617 -0.05820 -0.00212
Mo6 -0.06368 -0.07690 0.00156
Mo7 -0.00092 0.00079 -0.00053
Mo8 0.00061 0.00017 0.00312
Mo9 0.00015 0.00017 -0.00067
Mo10 -0.00024 -0.00004 0.00142
Mo11 -0.00022 0.00110 0.00006
Mo12 -0.00012 -0.00057 -0.00115
Hf1 -0.00015 -0.00200 -0.00053
Hf2 0.00012 0.00112 0.00006
Hf3 -0.00322 -0.00740 0.00341
Hf4 -0.01791 -0.00259 -0.00101
Hf5 -0.00053 0.00127 -0.00327
Hf6 0.00011 -0.00024 -0.00278
Hf7 -0.00343 -0.00446 -0.00328
Hf8 0.00101 -0.00318 0.00186
Hf9 -0.00465 -0.01074 -0.00693
Hf10 -0.00351 -0.00714 0.00878
Hf11 0.00114 0.00028 0.00022
Hf12 -0.00036 -0.00012 -0.00067
Hf13 0.00219 -0.00259 0.00047
Hf14 -0.02064 -0.00319 -0.00171
Hf15 0.00029 0.00136 -0.00190
Hf16 0.00289 -0.00183 -0.00051
Hf17 -0.00097 0.00009 0.00021
Hf18 -0.00026 0.00016 0.00024
Hf19 0.00078 -0.00031 0.00129
Hf20 -0.00071 -0.00001 -0.00161
Hf21 -0.00072 0.00052 -0.00042
Hf22 0.00000 0.00016 0.00340
Hf23 0.00044 0.00049 -0.00179
Hf24 -0.00003 -0.00081 0.00060

Mo1 moved by 0.00071 0.00045 0.01498
Ga1 -0.00019 0.00011 0.00035
Ga2 -0.00010 -0.00030 0.00062
Ga3 -0.00051 0.00158 0.00193
Mo1 -0.00906 -0.00577 -0.17313
Mo2 -0.00021 0.00021 0.00183
Mo3 0.00024 0.00007 0.00165
Mo4 0.00005 0.00010 0.00068
Mo5 0.00123 0.00002 0.01998
Mo6 0.00427 0.00523 0.02052
Mo7 0.00032 -0.00265 -0.00112
Mo8 0.00026 -0.00049 0.00290
Mo9 0.00014 -0.00022 -0.00087
Mo10 -0.00040 0.00006 0.00095
Mo11 -0.00014 0.00095 0.00046
Mo12 -0.00012 -0.00059 -0.00098
Hf1 -0.00027 -0.00194 0.00027
Hf2 0.00026 0.00189 0.00029
Hf3 0.00004 -0.00547 0.01865
Hf4 0.00102 0.00011 0.02549
Hf5 0.00075 0.00057 -0.00762
Hf6 -0.00008 0.00024 -0.00142
Hf7 0.00014 0.00706 0.01881
Hf8 -0.00091 -0.00016 0.00448
Hf9 0.00016 -0.00097 0.01459
Hf10 0.00097 -0.00040 0.01857
Hf11 0.00040 0.00114 -0.00005
Hf12 -0.00035 0.00005 -0.00005
Hf13 -0.00058 0.00016 0.00584
Hf14 0.00137 -0.00052 0.02659
Hf15 0.00065 0.00216 -0.00151
Hf16 0.00223 -0.00243 -0.00026
Hf17 -0.00105 0.00019 0.00011
Hf18 -0.00050 0.00017 0.00021
Hf19 0.00064 -0.00025 0.00127
Hf20 -0.00069 0.00004 -0.00157
Hf21 -0.00064 0.00047 -0.00056
Hf22 0.00004 0.00004 0.00358
Hf23 0.00063 0.00021 -0.00183
Hf24 -0.00002 -0.00067 0.00036

Mo1 moved by -0.00071 -0.00045 -0.01498
Ga1 -0.00041 0.00033 -0.00108
Ga2 0.00021 -0.00045 -0.00090
Ga3 0.00057 0.00092 -0.00076
Mo1 0.00787 0.00629 0.17331
Mo2 0.00015 0.00002 0.00167
Mo3 -0.00004 -0.00018 0.00176
Mo4 -0.00010 -0.00013 0.00069
Mo5 -0.00095 -0.00108 -0.02132
Mo6 -0.00287 -0.00491 -0.02227
Mo7 -0.00063 0.00111 0.00163
Mo8 0.00027 -0.00013 0.00317
Mo9 0.00041 0.00011 -0.00075
Mo10 -0.00038 -0.00015 0.00142
Mo11 -0.00008 0.00131 -0.00027
Mo12 -0.00019 -0.00067 -0.00119
Hf1 -0.00008 -0.00143 -0.00098
Hf2 0.00014 0.00079 -0.00105
Hf3 0.00015 0.00318 -0.01995
Hf4 -0.00275 -0.00007 -0.02767
Hf5 0.00025 0.00071 0.00177
Hf6 -0.00009 0.00020 -0.00444
Hf7 -0.00072 -0.00224 -0.01694
Hf8 -0.00002 -0.00079 -0.00037
Hf9 -0.00252 -0.00347 -0.01817
Hf10 -0.00160 0.00106 -0.01172
Hf11 0.00124 -0.00031 0.00080
Hf12 -0.00052 -0.00015 -0.00082
Hf13 0.00184 -0.00104 -0.00572
Hf14 -0.00091 0.00086 -0.02720
Hf15 0.00107 0.00054 -0.00291
Hf16 0.00218 -0.00078 -0.00198
Hf17 -0.00103 0.00001 0.00010
Hf18 -0.00021 0.00020 0.00031
Hf19 0.00085 -0.00027 0.00114
Hf20 -0.00076 0.00018 -0.00152
Hf21 -0.00068 0.00058 -0.00021
Hf22 0.00001 0.00016 0.00335
Hf23 0.00044 0.00053 -0.00163
Hf24 -0.00013 -0.00084 0.00069

Mo2 moved by 0.01500 0.00000 0.00001
Ga1 -0.00008 -0.00007 0.00017
Ga2 -0.00004 0.00003 0.00014
Ga3 0.00002 0.00127 0.00055
Mo1 -0.00052 -0.00015 -0.00022
Mo2 -0.20001 0.02094 -0.01876
Mo3 0.10165 0.01847 0.00139
Mo4 -0.00002 -0.00014 0.00068
Mo5 0.00007 -0.00021 -0.00075
Mo6 0.00069 0.00027 -0.00096
Mo7 -0.00010 -0.00079 0.00018
Mo8 0.04068 -0.05744 0.00487
Mo9 0.00019 -0.00006 -0.00065
Mo10 -0.00005 -0.00015 0.00157
Mo11 0.00047 0.00196 -0.00089
Mo12 -0.00090 -0.00170 -0.00091
Hf1 0.00496 -0.00211 0.00733
Hf2 0.00724 0.00067 -0.00927
Hf3 0.00052 -0.00092 -0.00229
Hf4 -0.00083 -0.00014 -0.00104
Hf5 0.00277 -0.00068 -0.00257
Hf6 0.01146 0.01765 -0.00109
Hf7 -0.00029 0.00185 0.00211
Hf8 -0.00059 0.00017 0.00133
Hf9 -0.00122 -0.00199 -0.00114
Hf10 -0.00018 0.00008 0.00359
Hf11 0.00076 0.00051 0.00018
Hf12 -0.00042 0.00002 -0.00057
Hf13 0.00057 -0.00049 0.00031
Hf14 0.00031 0.00003 -0.00038
Hf15 0.00081 0.00139 -0.00204
Hf16 0.00227 -0.00163 -0.00109
Hf17 -0.00104 0.00008 0.00035
Hf18 -0.00080 0.00050 -0.00088
Hf19 0.00540 0.00029 -0.00191
Hf20 0.01279 0.00752 -0.00486
Hf21 -0.00093 0.00050 0.00020
Hf22 0.00022 -0.00001 0.00317
Hf23 0.01430 -0.00528 0.02257
Hf24 -0.00011 -0.00025 0.00159

Mo2 moved by -0.01500 0.00000 -0.00001
Ga1 -0.00052 0.00048 -0.00087
Ga2 0.00014 -0.00075 -0.00035
Ga3 0.00004 0.00121 0.00059
Mo1 -0.00065 0.00066 0.00012
Mo2 0.20015 -0.02068 0.02196
Mo3 -0.10175 -0.01867 0.00194
Mo4 -0.00005 0.00012 0.00073
Mo5 0.00026 -0.00079 -0.00046
Mo6 0.00064 0.00002 -0.00075
Mo7 -0.00023 -0.00081 0.00020
Mo8 -0.03976 0.05684 0.00122
Mo9 0.00034 -0.00007 -0.00099
Mo10 -0.00073 0.00006 0.00079
Mo11 -0.00063 0.00034 0.00104
Mo12 0.00067 0.00039 -0.00138
Hf1 -0.00519 -0.00091 -0.00874
Hf2 -0.00698 0.00177 0.00765
Hf3 -0.00025 -0.00079 0.00012
Hf4 -0.00098 0.00018 -0.00098
Hf5 -0.00176 0.00197 -0.00321
Hf6 -0.01162 -0.01733 -0.00517
Hf7 -0.00034 0.00243 -0.00107
Hf8 -0.00037 -0.00113 0.00256
Hf9 -0.00106 -0.00198 -0.00141
Hf10 -0.00033 0.00011 0.00425
Hf11 0.00085 0.00030 0.00058
Hf12 -0.00045 -0.00012 -0.00030
Hf13 0.00064 -0.00031 0.00010
Hf14 0.00016 0.00026 -0.00050
Hf15 0.00096 0.00136 -0.00238
Hf16 0.00212 -0.00157 -0.00113
Hf17 -0.00101 0.00013 -0.00014
Hf18 0.00007 -0.00012 0.00137
Hf19 -0.00383 -0.00068 0.00484
Hf20 -0.01428 -0.00712 0.00257
Hf21 -0.00035 0.00053 -0.00093
Hf22 -0.00017 0.00018 0.00376
Hf23 -0.01359 0.00571 -0.02509
Hf24 -0.00019 -0.00122 -0.00054

Mo2 moved by 0.00743 0.01303 0.00001
Ga1 0.00089 0.00111 -0.00045
Ga2 -0.00050 -0.00033 0.00022
Ga3 0.00003 0.00122 0.00056
Mo1 -0.00089 0.00011 -0.00002
Mo2 -0.08101 -0.14508 0.00154
Mo3 0.03434 0.02495 -0.00090
Mo4 -0.00025 0.00004 0.00054
Mo5 0.00040 -0.00022 -0.00080
Mo6 0.00065 0.00024 -0.00080
Mo7 -0.00008 -0.00073 0.00026
Mo8 0.00532 0.04177 0.00595
Mo9 0.00020 -0.00012 -0.00080
Mo10 -0.00014 -0.00010 0.00151
Mo11 -0.00005 0.00100 -0.00085
Mo12 -0.00011 -0.00069 -0.00029
Hf1 0.00135 0.00411 -0.00013
Hf2 0.00097 0.00608 -0.00066
Hf3 0.00042 -0.00097 -0.00220
Hf4 -0.00064 -0.00008 -0.00105
Hf5 0.00152 0.00018 -0.00319
Hf6 0.01912 0.03481 -0.00351
Hf7 -0.00001 0.00192 0.00205
Hf8 -0.00095 -0.00064 0.00140
Hf9 -0.00121 -0.00202 -0.00111
Hf10 -0.00022 0.00008 0.00358
Hf11 0.00082 0.00046 0.00038
Hf12 -0.00039 0.00013 -0.00048
Hf13 0.00054 -0.00047 0.00028
Hf14 0.00033 0.00010 -0.00040
Hf15 0.00091 0.00135 -0.00218
Hf16 0.00214 -0.00159 -0.00113
Hf17 -0.00112 0.00009 0.00016
Hf18 -0.00033 0.00038 0.00031
Hf19 0.00286 0.00472 0.00155
Hf20 0.01284 0.02325 -0.00086
Hf21 -0.00076 0.00018 -0.00041
Hf22 0.00012 0.00004 0.00351
Hf23 0.00273 0.00496 -0.00208
Hf24 0.00015 -0.00024 0.00048

Mo2 moved by -0.00743 -0.01303 -0.00001
Ga1 -0.00151 -0.00069 -0.00032
Ga2 0.00060 -0.00040 -0.00049
Ga3 0.00003 0.00126 0.00058
Mo1 -0.00027 0.00040 -0.00005
Mo2 0.08106 0.14529 0.00232
Mo3 -0.03394 -0.02477 0.00424
Mo4 0.00019 -0.00007 0.00088
Mo5 -0.00006 -0.00079 -0.00040
Mo6 0.00067 0.00004 -0.00092
Mo7 -0.00025 -0.00087 0.00011
Mo8 -0.00496 -0.04276 0.00014
Mo9 0.00035 -0.00001 -0.00084
Mo10 -0.00064 0.00000 0.00084
Mo11 -0.00011 0.00119 0.00089
Mo12 -0.00011 -0.00056 -0.00200
Hf1 -0.00196 -0.00728 -0.00101
Hf2 -0.00044 -0.00354 -0.00027
Hf3 -0.00017 -0.00076 0.00002
Hf4 -0.00116 0.00013 -0.00102
Hf5 -0.00050 0.00113 -0.00263
Hf6 -0.01924 -0.03442 -0.00360
Hf7 -0.00061 0.00235 -0.00101
Hf8 0.00001 -0.00031 0.00253
Hf9 -0.00108 -0.00194 -0.00142
Hf10 -0.00029 0.00010 0.00427
Hf11 0.00078 0.00035 0.00039
Hf12 -0.00048 -0.00023 -0.00038
Hf13 0.00067 -0.00032 0.00012
Hf14 0.00012 0.00018 -0.00048
Hf15 0.00085 0.00141 -0.00223
Hf16 0.00226 -0.00161 -0.00110
Hf17 -0.00093 0.00010 0.00005
Hf18 -0.00037 0.00000 0.00020
Hf19 -0.00163 -0.00510 0.00121
Hf20 -0.01426 -0.02305 -0.00085
Hf21 -0.00057 0.00089 -0.00028
Hf22 -0.00006 0.00015 0.00342
Hf23 -0.00160 -0.00426 -0.00144
Hf24 -0.00040 -0.00123 0.00052

Mo2 moved by 0.00071 0.00045 0.01498
Ga1 -0.00015 0.00021 -0.00139
Ga2 0.00013 -0.00040 -0.00060
Ga3 0.00005 0.00123 0.00050
Mo1 -0.00054 0.00036 0.00002
Mo2 -0.02959 0.00722 -0.17802
Mo3 0.00594 -0.00199 0.02325
Mo4 -0.00017 -0.00007 0.00079
Mo5 0.00022 -0.00073 -0.00057
Mo6 0.00062 0.00012 -0.00065
Mo7 -0.00021 -0.00094 -0.00002
Mo8 0.00498 0.00008 0.02422
Mo9 0.00045 -0.00011 -0.00029
Mo10 -0.00034 0.00006 0.00113
Mo11 -0.00101 0.00113 0.00147
Mo12 -0.00092 0.00024 0.00053
Hf1 -0.00009 -0.00189 0.01667
Hf2 -0.00244 0.00403 0.01483
Hf3 0.00045 -0.00099 -0.00116
Hf4 -0.00094 0.00003 -0.00087
Hf5 0.00085 0.00016 0.00202
Hf6 0.00061 0.00199 0.02577
Hf7 -0.00058 0.00219 0.00019
Hf8 -0.00018 -0.00022 0.00147
Hf9 -0.00135 -0.00180 -0.00118
Hf10 -0.00002 0.00006 0.00411
Hf11 0.00085 0.00033 0.00050
Hf12 -0.00036 -0.00006 -0.00040
Hf13 0.00064 -0.00041 0.00001
Hf14 0.00012 0.00019 -0.00067
Hf15 0.00099 0.00144 -0.00218
Hf16 0.00197 -0.00157 -0.00112
Hf17 -0.00065 -0.00011 -0.00008
Hf18 -0.00051 0.00023 -0.00038
Hf19 0.00288 -0.00157 0.01385
Hf20 0.00295 -0.00045 0.01192
Hf21 0.00032 0.00005 0.00079
Hf22 -0.00008 0.00020 0.00290
Hf23 0.01337 -0.00641 0.04115
Hf24 0.00174 -0.00181 0.00147

Mo2 moved by -0.00071 -0.00045 -0.01498
Ga1 -0.00046 0.00019 0.00070
Ga2 -0.00003 -0.00036 0.00039
Ga3 0.00001 0.00125 0.00064
Mo1 -0.00062 0.00017 -0.00012
Mo2 0.02842 -0.00625 0.18106
Mo3 -0.00545 0.00192 -0.01986
Mo4 0.00012 0.00005 0.00063
Mo5 0.00012 -0.00026 -0.00064
Mo6 0.00069 0.00017 -0.00108
Mo7 -0.00012 -0.00065 0.00039
Mo8 -0.00430 -0.00098 -0.01810
Mo9 0.00010 -0.00001 -0.00134
Mo10 -0.00045 -0.00016 0.00123
Mo11 0.00083 0.00108 -0.00133
Mo12 0.00070 -0.00148 -0.00273
Hf1 -0.00079 -0.00110 -0.01832
Hf2 0.00328 -0.00166 -0.01651
Hf3 -0.00023 -0.00067 -0.00100
Hf4 -0.00086 0.00000 -0.00121
Hf5 0.00014 0.00112 -0.00824
Hf6 -0.00076 -0.00170 -0.03108
Hf7 -0.00001 0.00206 0.00084
Hf8 -0.00076 -0.00076 0.00244
Hf9 -0.00094 -0.00216 -0.00138
Hf10 -0.00046 0.00012 0.00374
Hf11 0.00076 0.00048 0.00026
Hf12 -0.00052 -0.00004 -0.00047
Hf13 0.00056 -0.00038 0.00038
Hf14 0.00035 0.00010 -0.00021
Hf15 0.00077 0.00132 -0.00223
Hf16 0.00243 -0.00163 -0.00110
Hf17 -0.00143 0.00032 0.00026
Hf18 -0.00021 0.00015 0.00086
Hf19 -0.00174 0.00129 -0.01068
Hf20 -0.00430 0.00066 -0.01459
Hf21 -0.00163 0.00100 -0.00158
Hf22 0.00013 -0.00002 0.00405
Hf23 -0.01137 0.00653 -0.04369
Hf24 -0.00197 0.00032 -0.00040

Mo3 moved by 0.01500 0.00000 0.00001
Ga1 -0.00037 -0.00058 -0.00069
Ga2 0.00019 -0.00018 -0.00077
Ga3 0.00005 0.00122 0.00062
Mo1 -0.00053 0.00068 0.00008
Mo2 0.10184 -0.01855 0.00327
Mo3 -0.19975 -0.02059 0.01997
Mo4 -0.00007 -0.00005 0.00070
Mo5 0.00026 -0.00053 -0.00034
Mo6 0.00058 -0.00020 -0.00088
Mo7 -0.00008 -0.00085 0.00029
Mo8 0.03896 0.05566 0.00130
Mo9 0.00043 0.00008 -0.00092
Mo10 -0.00059 0.00000 0.00088
Mo11 0.00062 -0.00012 0.00054
Mo12 -0.00106 -0.00042 -0.00160
Hf1 0.00446 -0.00132 -0.00891
Hf2 0.00703 0.00162 0.00741
Hf3 0.00040 -0.00062 0.00025
Hf4 -0.00091 0.00020 -0.00095
Hf5 0.00287 0.00223 -0.00311
Hf6 0.01173 -0.01676 -0.00447
Hf7 -0.00008 0.00248 -0.00096
Hf8 -0.00040 -0.00106 0.00235
Hf9 -0.00104 -0.00189 -0.00144
Hf10 -0.00036 0.00014 0.00424
Hf11 0.00086 0.00037 0.00050
Hf12 -0.00048 -0.00008 -0.00034
Hf13 0.00053 -0.00029 0.00001
Hf14 0.00029 0.00016 -0.00045
Hf15 0.00088 0.00135 -0.00225
Hf16 0.00211 -0.00160 -0.00119
Hf17 -0.00032 -0.00019 0.00003
Hf18 -0.00024 0.00029 0.00071
Hf19 0.00553 0.00053 0.00467
Hf20 0.01316 -0.00693 0.00117
Hf21 -0.00069 0.00051 -0.00095
Hf22 0.00009 0.00023 0.00384
Hf23 0.01541 0.00614 -0.02406
Hf24 -0.00129 -0.00109 0.00143

Mo3 moved by -0.01500 0.00000 -0.00001
Ga1 -0.00024 0.00099 0.00004
Ga2 -0.00010 -0.00055 0.00050
Ga3 0.00002 0.00126 0.00052
Mo1 -0.00062 -0.00018 -0.00017
Mo2 -0.10154 0.01874 0.00030
Mo3 0.19973 0.02047 -0.01696
Mo4 0.00001 0.00002 0.00069
Mo5 0.00006 -0.00047 -0.00087
Mo6 0.00075 0.00049 -0.00083
Mo7 -0.00025 -0.00074 0.00008
Mo8 -0.03887 -0.05625 0.00486
Mo9 0.00012 -0.00020 -0.00073
Mo10 -0.00019 -0.00009 0.00147
Mo11 -0.00087 0.00243 -0.00046
Mo12 0.00090 -0.00080 -0.00061
Hf1 -0.00494 -0.00167 0.00747
Hf2 -0.00648 0.00081 -0.00904
Hf3 -0.00016 -0.00109 -0.00243
Hf4 -0.00089 -0.00016 -0.00107
Hf5 -0.00185 -0.00097 -0.00263
Hf6 -0.01190 0.01708 -0.00179
Hf7 -0.00053 0.00180 0.00200
Hf8 -0.00054 0.00010 0.00154
Hf9 -0.00125 -0.00207 -0.00110
Hf10 -0.00013 0.00005 0.00361
Hf11 0.00075 0.00044 0.00027
Hf12 -0.00040 -0.00002 -0.00053
Hf13 0.00068 -0.00051 0.00039
Hf14 0.00016 0.00012 -0.00043
Hf15 0.00088 0.00141 -0.00218
Hf16 0.00228 -0.00160 -0.00103
Hf17 -0.00179 0.00040 0.00019
Hf18 -0.00045 0.00008 -0.00019
Hf19 -0.00412 -0.00091 -0.00172
Hf20 -0.01453 0.00726 -0.00348
Hf21 -0.00062 0.00056 0.00021
Hf22 -0.00004 -0.00006 0.00309
Hf23 -0.01413 -0.00572 0.02147
Hf24 0.00108 -0.00046 -0.00047

Mo3 moved by 0.00743 0.01303 0.00001
Ga1 0.00018 -0.00041 -0.00027
Ga2 -0.00111 0.00088 -0.00077
Ga3 0.00007 0.00124 0.00060
Mo1 -0.00023 0.00049 0.00011
Mo2 0.06636 0.00634 -0.00044
Mo3 -0.11673 -0.16598 0.01965
Mo4 0.00019 0.00008 0.00047
Mo5 0.00021 -0.00046 -0.00046
Mo6 0.00041 0.00010 -0.00090
Mo7 0.00001 -0.00093 0.00021
Mo8 0.03627 0.09863 0.00389
Mo9 0.00026 -0.00006 -0.00074
Mo10 -0.00042 -0.00014 0.00086
Mo11 -0.00004 0.00030 0.00098
Mo12 -0.00072 -0.00024 -0.00158
Hf1 0.00251 0.00502 -0.00816
Hf2 0.00577 0.00657 0.00714
Hf3 0.00033 -0.00080 -0.00102
Hf4 -0.00100 -0.00001 -0.00092
Hf5 0.00192 0.00123 -0.00313
Hf6 -0.00751 0.01701 -0.00405
Hf7 -0.00060 0.00228 0.00042
Hf8 0.00006 -0.00107 0.00160
Hf9 -0.00109 -0.00196 -0.00128
Hf10 -0.00031 0.00012 0.00400
Hf11 0.00079 0.00037 0.00037
Hf12 -0.00034 -0.00005 -0.00044
Hf13 0.00058 -0.00032 0.00024
Hf14 0.00013 0.00018 -0.00052
Hf15 0.00073 0.00141 -0.00222
Hf16 0.00207 -0.00159 -0.00114
Hf17 -0.00037 -0.00024 0.00045
Hf18 -0.00046 0.00028 0.00057
Hf19 0.00277 0.00473 0.00441
Hf20 -0.00074 0.01566 0.00255
Hf21 -0.00078 0.00050 -0.00131
Hf22 0.00025 0.00005 0.00403
Hf23 0.01180 0.01128 -0.02412
Hf24 -0.00121 -0.00049 0.00093

Mo3 moved by -0.00743 -0.01303 -0.00001
Ga1 -0.00080 0.00083 -0.00041
Ga2 0.00124 -0.00160 0.00047
Ga3 0.00000 0.00124 0.00054
Mo1 -0.00093 0.00002 -0.00020
Mo2 -0.06657 -0.00653 0.00396
Mo3 0.11691 0.16594 -0.01658
Mo4 -0.00025 -0.00013 0.00095
Mo5 0.00013 -0.00053 -0.00076
Mo6 0.00092 0.00019 -0.00079
Mo7 -0.00033 -0.00067 0.00017
Mo8 -0.03570 -0.09904 0.00230
Mo9 0.00029 -0.00006 -0.00092
Mo10 -0.00036 0.00004 0.00149
Mo11 -0.00019 0.00200 -0.00101
Mo12 0.00052 -0.00098 -0.00066
Hf1 -0.00268 -0.00857 0.00678
Hf2 -0.00549 -0.00374 -0.00880
Hf3 -0.00009 -0.00093 -0.00116
Hf4 -0.00081 0.00006 -0.00111
Hf5 -0.00089 0.00006 -0.00267
Hf6 0.00727 -0.01664 -0.00218
Hf7 0.00000 0.00200 0.00062
Hf8 -0.00100 0.00009 0.00233
Hf9 -0.00119 -0.00201 -0.00126
Hf10 -0.00019 0.00007 0.00384
Hf11 0.00081 0.00044 0.00040
Hf12 -0.00053 -0.00006 -0.00044
Hf13 0.00064 -0.00048 0.00016
Hf14 0.00032 0.00009 -0.00036
Hf15 0.00104 0.00136 -0.00220
Hf16 0.00233 -0.00161 -0.00108
Hf17 -0.00172 0.00042 -0.00023
Hf18 -0.00024 0.00010 -0.00006
Hf19 -0.00122 -0.00534 -0.00144
Hf20 -0.00059 -0.01550 -0.00487
Hf21 -0.00052 0.00054 0.00056
Hf22 -0.00021 0.00014 0.00293
Hf23 -0.01095 -0.01020 0.02156
Hf24 0.00104 -0.00104 0.00015

Mo3 moved by 0.00071 0.00045 0.01498
Ga1 -0.00036 0.00024 -0.00077
Ga2 -0.00006 -0.00038 -0.00107
Ga3 0.00010 0.00121 0.00060
Mo1 -0.00058 0.00038 -0.00009
Mo2 0.00490 -0.00301 0.02334
Mo3 0.00917 0.00424 -0.17656
Mo4 0.00005 -0.00011 0.00061
Mo5 0.00024 -0.00059 -0.00034
Mo6 0.00067 0.00004 -0.00088
Mo7 0.00001 -0.00074 0.00000
Mo8 0.00069 0.00600 0.02283
Mo9 0.00032 0.00007 -0.00116
Mo10 -0.00066 -0.00011 0.00138
Mo11 -0.00002 0.00064 0.00407
Mo12 -0.00172 -0.00009 -0.00311
Hf1 0.00013 -0.00180 0.01792
Hf2 0.00341 0.00401 0.01600
Hf3 -0.00029 -0.00090 -0.00103
Hf4 -0.00096 0.00007 -0.00101
Hf5 0.00029 0.00047 0.00160
Hf6 0.00023 0.00038 0.02543
Hf7 0.00007 0.00216 -0.00004
Hf8 -0.00065 -0.00042 0.00204
Hf9 -0.00096 -0.00186 -0.00122
Hf10 -0.00042 0.00005 0.00423
Hf11 0.00078 0.00036 0.00044
Hf12 -0.00058 -0.00007 -0.00047
Hf13 0.00055 -0.00030 0.00003
Hf14 0.00022 0.00003 -0.00068
Hf15 0.00087 0.00146 -0.00215
Hf16 0.00217 -0.00166 -0.00108
Hf17 -0.00112 0.00014 0.00032
Hf18 -0.00100 -0.00021 0.00050
Hf19 -0.00229 -0.00204 0.01448
Hf20 -0.00337 -0.00143 0.01255
Hf21 -0.00072 0.00032 -0.00035
Hf22 0.00032 0.00024 0.00349
Hf23 -0.00936 -0.00582 0.03820
Hf24 -0.00011 -0.00096 0.00195

Mo3 moved by -0.00071 -0.00045 -0.01498
Ga1 -0.00026 0.00016 0.00011
Ga2 0.00016 -0.00037 0.00083
Ga3 -0.00004 0.00128 0.00055
Mo1 -0.00058 0.00015 0.00000
Mo2 -0.00522 0.00326 -0.01990
Mo3 -0.00791 -0.00365 0.17984
Mo4 -0.00013 0.00009 0.00081
Mo5 0.00010 -0.00040 -0.00089
Mo6 0.00065 0.00025 -0.00083
Mo7 -0.00034 -0.00086 0.00037
Mo8 -0.00039 -0.00701 -0.01676
Mo9 0.00024 -0.00020 -0.00048
Mo10 -0.00013 0.00000 0.00099
Mo11 -0.00033 0.00155 -0.00386
Mo12 0.00155 -0.00106 0.00081
Hf1 0.00008 -0.00119 -0.01956
Hf2 -0.00347 -0.00166 -0.01770
Hf3 0.00055 -0.00077 -0.00113
Hf4 -0.00085 -0.00005 -0.00106
Hf5 0.00071 0.00081 -0.00787
Hf6 -0.00036 0.00003 -0.03074
Hf7 -0.00071 0.00208 0.00108
Hf8 -0.00030 -0.00055 0.00189
Hf9 -0.00132 -0.00210 -0.00134
Hf10 -0.00007 0.00014 0.00361
Hf11 0.00082 0.00045 0.00032
Hf12 -0.00030 -0.00003 -0.00042
Hf13 0.00065 -0.00049 0.00037
Hf14 0.00025 0.00025 -0.00020
Hf15 0.00089 0.00130 -0.00227
Hf16 0.00222 -0.00154 -0.00114
Hf17 -0.00097 0.00007 -0.00015
Hf18 0.00029 0.00058 0.00001
Hf19 0.00409 0.00173 -0.01134
Hf20 0.00190 0.00154 -0.01518
Hf21 -0.00063 0.00073 -0.00045
Hf22 -0.00027 -0.00006 0.00348
Hf23 0.00957 0.00611 -0.04096
Hf24 -0.00016 -0.00058 -0.00085

Mo4 moved by 0.01500 0.00000 0.00001
Ga1 -0.00034 0.00022 -0.00038
Ga2 0.00004 -0.00035 -0.00012
Ga3 0.00053 0.00087 0.00055
Mo1 -0.00061 0.00028 0.00002
Mo2 -0.00001 -0.00015 0.00160
Mo3 0.00006 0.00022 0.00177
Mo4 -0.17771 0.00048 -0.00139
Mo5 0.00003 -0.00053 -0.00029
Mo6 0.00072 0.00009 -0.00084
Mo7 -0.00041 -0.00108 0.00036
Mo8 0.00023 -0.00021 0.00298
Mo9 0.03778 -0.01733 -0.00061
Mo10 0.03894 0.01621 0.00182
Mo11 0.00379 0.00045 0.00027
Mo12 -0.00078 -0.00102 -0.00074
Hf1 -0.00021 -0.00172 -0.00037
Hf2 0.00027 0.00132 -0.00033
Hf3 0.00017 -0.00084 -0.00118
Hf4 -0.00090 -0.00009 -0.00099
Hf5 0.00044 0.00060 -0.00295
Hf6 0.00002 0.00019 -0.00293
Hf7 -0.00035 0.00214 0.00057
Hf8 -0.00041 -0.00049 0.00188
Hf9 -0.00108 -0.00190 -0.00105
Hf10 -0.00056 -0.00016 0.00396
Hf11 0.00834 0.00012 0.00049
Hf12 0.03605 -0.00013 -0.00039
Hf13 0.00085 0.00020 0.00040
Hf14 0.00024 0.00019 -0.00076
Hf15 0.00661 0.00110 -0.00099
Hf16 0.00249 -0.00106 -0.00155
Hf17 0.00625 0.00081 -0.00005
Hf18 0.00674 0.00048 0.00067
Hf19 0.00045 -0.00020 0.00134
Hf20 -0.00082 0.00012 -0.00154
Hf21 -0.00376 -0.00005 -0.00103
Hf22 0.03743 0.00063 0.00290
Hf23 0.00024 0.00030 -0.00161
Hf24 -0.00073 0.00027 0.00053

Mo4 moved by -0.01500 0.00000 -0.00001
Ga1 -0.00028 0.00019 -0.00034
Ga2 0.00006 -0.00038 -0.00016
Ga3 -0.00047 0.00160 0.00057
Mo1 -0.00055 0.00023 -0.00012
Mo2 -0.00004 0.00038 0.00188
Mo3 0.00014 -0.00033 0.00161
Mo4 0.17761 -0.00066 0.00282
Mo5 0.00030 -0.00048 -0.00091
Mo6 0.00062 0.00020 -0.00085
Mo7 0.00000 -0.00044 -0.00005
Mo8 0.00029 -0.00041 0.00311
Mo9 -0.03726 0.01732 -0.00104
Mo10 -0.03963 -0.01623 0.00048
Mo11 -0.00400 0.00179 -0.00004
Mo12 0.00047 -0.00022 -0.00144
Hf1 -0.00015 -0.00163 -0.00034
Hf2 0.00013 0.00134 -0.00039
Hf3 0.00007 -0.00085 -0.00103
Hf4 -0.00090 0.00014 -0.00104
Hf5 0.00057 0.00069 -0.00290
Hf6 -0.00020 0.00023 -0.00293
Hf7 -0.00025 0.00211 0.00045
Hf8 -0.00054 -0.00048 0.00201
Hf9 -0.00119 -0.00208 -0.00148
Hf10 0.00009 0.00035 0.00388
Hf11 -0.00677 0.00057 0.00064
Hf12 -0.03693 0.00008 0.00071
Hf13 0.00032 -0.00101 0.00002
Hf14 0.00024 0.00007 -0.00015
Hf15 -0.00486 0.00170 -0.00292
Hf16 0.00199 -0.00217 -0.00083
Hf17 -0.00831 -0.00071 -0.00003
Hf18 -0.00740 -0.00003 -0.00046
Hf19 0.00104 -0.00032 0.00107
Hf20 -0.00063 0.00010 -0.00157
Hf21 0.00245 0.00104 0.00035
Hf22 -0.03744 -0.00039 0.00284
Hf23 0.00084 0.00041 -0.00191
Hf24 0.00057 -0.00175 0.00050

Mo4 moved by 0.00743 0.01303 0.00001
Ga1 -0.00031 0.00020 -0.00039
Ga2 0.00003 -0.00030 -0.00012
Ga3 0.00032 0.00105 0.00071
Mo1 -0.00063 0.00042 0.00009
Mo2 -0.00013 0.00011 0.00161
Mo3 0.00004 0.00019 0.00164
Mo4 -0.08777 -0.16793 -0.00277
Mo5 0.00011 -0.00061 -0.00045
Mo6 0.00080 0.00006 -0.00096
Mo7 0.00189 0.00014 0.00102
Mo8 0.00032 -0.00036 0.00317
Mo9 -0.02364 0.05725 -0.00166
Mo10 0.06119 0.07634 0.00129
Mo11 0.00208 0.00122 -0.00017
Mo12 0.00115 -0.00067 -0.00108
Hf1 -0.00019 -0.00168 -0.00033
Hf2 0.00026 0.00138 -0.00037
Hf3 0.00012 -0.00084 -0.00102
Hf4 -0.00090 -0.00006 -0.00093
Hf5 0.00047 0.00060 -0.00302
Hf6 -0.00004 0.00015 -0.00291
Hf7 -0.00028 0.00216 0.00044
Hf8 -0.00048 -0.00045 0.00182
Hf9 -0.00127 -0.00187 -0.00117
Hf10 -0.00067 -0.00033 0.00396
Hf11 0.00255 0.00616 -0.00353
Hf12 0.01784 0.00350 -0.00050
Hf13 0.00048 -0.00021 -0.00078
Hf14 -0.00007 0.00027 -0.00053
Hf15 0.00486 0.00901 0.00743
Hf16 0.00177 0.00029 -0.00227
Hf17 0.00260 0.00529 0.00409
Hf18 0.00313 0.00515 -0.00397
Hf19 0.00056 -0.00020 0.00156
Hf20 -0.00077 0.00010 -0.00178
Hf21 -0.00231 0.00267 -0.00075
Hf22 0.01833 0.00247 0.00312
Hf23 0.00052 0.00006 -0.00116
Hf24 -0.00197 -0.00073 0.00068

Mo4 moved by -0.00743 -0.01303 -0.00001
Ga1 -0.00030 0.00022 -0.00033
Ga2 0.00006 -0.00043 -0.00016
Ga3 -0.00024 0.00143 0.00041
Mo1 -0.00054 0.00009 -0.00018
Mo2 0.00008 0.00013 0.00185
Mo3 0.00014 -0.00032 0.00174
Mo4 0.08742 0.16789 0.00406
Mo5 0.00021 -0.00039 -0.00075
Mo6 0.00054 0.00022 -0.00075
Mo7 -0.00223 -0.00171 -0.00075
Mo8 0.00022 -0.00025 0.00291
Mo9 0.02429 -0.05751 -0.00002
Mo10 -0.06175 -0.07631 0.00105
Mo11 -0.00228 0.00104 0.00038
Mo12 -0.00145 -0.00060 -0.00109
Hf1 -0.00017 -0.00167 -0.00039
Hf2 0.00015 0.00128 -0.00034
Hf3 0.00012 -0.00084 -0.00117
Hf4 -0.00090 0.00011 -0.00111
Hf5 0.00054 0.00069 -0.00284
Hf6 -0.00015 0.00027 -0.00294
Hf7 -0.00033 0.00208 0.00059
Hf8 -0.00047 -0.00052 0.00207
Hf9 -0.00100 -0.00205 -0.00136
Hf10 0.00020 0.00051 0.00388
Hf11 -0.00071 -0.00528 0.00501
Hf12 -0.01867 -0.00362 0.00003
Hf13 0.00070 -0.00061 0.00120
Hf14 0.00053 0.00000 -0.00035
Hf15 -0.00339 -0.00626 -0.01098
Hf16 0.00261 -0.00356 -0.00011
Hf17 -0.00450 -0.00506 -0.00448
Hf18 -0.00398 -0.00475 0.00377
Hf19 0.00091 -0.00032 0.00084
Hf20 -0.00067 0.00012 -0.00131
Hf21 0.00102 -0.00166 0.00006
Hf22 -0.01839 -0.00224 0.00347
Hf23 0.00055 0.00068 -0.00230
Hf24 0.00183 -0.00079 0.00040

Mo4 moved by 0.00071 0.00045 0.01498
Ga1 -0.00029 0.00030 -0.00033
Ga2 0.00002 -0.00028 -0.00010
Ga3 -0.00019 0.00067 -0.00040
Mo1 -0.00048 0.00028 -0.00005
Mo2 -0.00005 -0.00007 0.00182
Mo3 0.00010 -0.00031 0.00160
Mo4 -0.01043 -0.00866 -0.17246
Mo5 0.00019 -0.00055 -0.00112
Mo6 0.00066 0.00017 -0.00090
Mo7 0.00058 -0.00087 -0.00062
Mo8 0.00032 0.00009 0.00327
Mo9 -0.00025 0.00080 0.02134
Mo10 0.00393 0.00216 0.02404
Mo11 -0.00040 0.00165 -0.00291
Mo12 0.00009 -0.00062 -0.00024
Hf1 -0.00021 -0.00165 -0.00018
Hf2 0.00030 0.00134 -0.00050
Hf3 0.00007 -0.00078 -0.00105
Hf4 -0.00084 -0.00008 -0.00082
Hf5 0.00050 0.00061 -0.00279
Hf6 -0.00002 0.00001 -0.00302
Hf7 -0.00047 0.00204 0.00053
Hf8 -0.00047 -0.00061 0.00160
Hf9 -0.00188 -0.00226 -0.00148
Hf10 -0.00022 -0.00021 0.00436
Hf11 0.00291 0.00060 0.01809
Hf12 0.00008 0.00202 0.02432
Hf13 0.00008 -0.00077 -0.00001
Hf14 0.00021 0.00065 -0.00028
Hf15 0.00320 0.00569 0.02150
Hf16 0.00246 -0.00142 0.00285
Hf17 0.00016 0.00003 0.01372
Hf18 -0.00077 0.00000 0.01302
Hf19 0.00064 -0.00033 0.00150
Hf20 -0.00085 0.00063 -0.00183
Hf21 -0.00082 0.00022 0.00566
Hf22 0.00136 0.00047 0.03310
Hf23 0.00083 0.00009 -0.00240
Hf24 -0.00004 -0.00107 0.00120

Mo4 moved by -0.00071 -0.00045 -0.01498
Ga1 -0.00032 0.00011 -0.00040
Ga2 0.00008 -0.00045 -0.00018
Ga3 0.00026 0.00178 0.00152
Mo1 -0.00068 0.00023 -0.00004
Mo2 0.00001 0.00031 0.00166
Mo3 0.00009 0.00021 0.00178
Mo4 0.01025 0.00839 0.17353
Mo5 0.00013 -0.00046 -0.00009
Mo6 0.00067 0.00013 -0.00080
Mo7 -0.00090 -0.00066 0.00100
Mo8 0.00020 -0.00072 0.00282
Mo9 0.00088 -0.00087 -0.02292
Mo10 -0.00455 -0.00220 -0.02158
Mo11 0.00019 0.00060 0.00318
Mo12 -0.00038 -0.00063 -0.00190
Hf1 -0.00015 -0.00170 -0.00052
Hf2 0.00011 0.00132 -0.00022
Hf3 0.00017 -0.00089 -0.00114
Hf4 -0.00096 0.00012 -0.00120
Hf5 0.00051 0.00067 -0.00307
Hf6 -0.00016 0.00042 -0.00284
Hf7 -0.00015 0.00220 0.00050
Hf8 -0.00047 -0.00038 0.00228
Hf9 -0.00041 -0.00173 -0.00109
Hf10 -0.00025 0.00039 0.00350
Hf11 -0.00132 -0.00023 -0.01651
Hf12 -0.00087 -0.00218 -0.02519
Hf13 0.00112 -0.00005 0.00037
Hf14 0.00025 -0.00038 -0.00059
Hf15 -0.00155 -0.00223 -0.02493
Hf16 0.00192 -0.00180 -0.00491
Hf17 -0.00226 -0.00023 -0.01442
Hf18 0.00004 0.00081 -0.01338
Hf19 0.00086 -0.00018 0.00091
Hf20 -0.00059 -0.00042 -0.00129
Hf21 -0.00051 0.00075 -0.00672
Hf22 -0.00138 -0.00028 -0.02588
Hf23 0.00021 0.00064 -0.00112
Hf24 -0.00011 -0.00042 -0.00013

Mo5 moved by 0.01500 0.00000 0.00001
Ga1 -0.00017 0.00067 -0.00076
Ga2 0.00018 -0.00072 0.00003
Ga3 0.00032 0.00111 0.00080
Mo1 0.03609 -0.05052 0.00080
Mo2 -0.00012 0.00044 0.00179
Mo3 0.00020 -0.00007 0.00175
Mo4 -0.00016 0.00001 0.00074
Mo5 -0.18870 0.00926 0.00070
Mo6 0.09507 0.01592 -0.00178
Mo7 0.00033 -0.00200 -0.00123
Mo8 0.00036 -0.00075 0.00304
Mo9 0.00041 -0.00003 -0.00080
Mo10 -0.00037 -0.00017 0.00124
Mo11 -0.00013 0.00116 0.00013
Mo12 -0.00016 -0.00061 -0.00114
Hf1 0.00001 -0.00181 0.00099
Hf2 0.00038 0.00126 -0.00163
Hf3 0.00617 -0.00066 -0.00673
Hf4 0.01207 0.01461 -0.00126
Hf5 0.00018 0.00146 -0.00282
Hf6 0.00003 0.00003 -0.00309
Hf7 0.00561 0.00186 0.00635
Hf8 0.00169 -0.00187 0.00138
Hf9 0.00613 -0.00352 0.00325
Hf10 0.00754 0.00119 -0.00132
Hf11 0.00087 0.00061 0.00041
Hf12 -0.00039 -0.00012 -0.00057
Hf13 0.00112 -0.00147 -0.00004
Hf14 0.01412 0.01460 -0.00007
Hf15 0.00103 0.00140 -0.00237
Hf16 0.00174 -0.00152 0.00030
Hf17 -0.00102 0.00019 0.00007
Hf18 -0.00045 0.00012 0.00029
Hf19 0.00073 -0.00026 0.00115
Hf20 -0.00069 0.00004 -0.00147
Hf21 -0.00058 0.00052 -0.00037
Hf22 0.00005 0.00013 0.00337
Hf23 0.00054 0.00026 -0.00168
Hf24 -0.00005 -0.00073 0.00053

Mo5 moved by -0.01500 0.00000 -0.00001
Ga1 -0.00045 -0.00026 -0.00003
Ga2 -0.00007 -0.00002 -0.00035
Ga3 -0.00027 0.00135 0.00040
Mo1 -0.03717 0.05103 -0.00102
Mo2 0.00007 -0.00020 0.00169
Mo3 0.00000 -0.00005 0.00162
Mo4 0.00011 -0.00003 0.00067
Mo5 0.18883 -0.01015 -0.00175
Mo6 -0.09367 -0.01575 0.00020
Mo7 -0.00065 0.00046 0.00161
Mo8 0.00016 0.00013 0.00305
Mo9 0.00013 -0.00010 -0.00083
Mo10 -0.00042 0.00007 0.00113
Mo11 -0.00010 0.00110 0.00005
Mo12 -0.00016 -0.00064 -0.00103
Hf1 -0.00035 -0.00157 -0.00169
Hf2 0.00000 0.00143 0.00091
Hf3 -0.00582 -0.00069 0.00527
Hf4 -0.01388 -0.01459 -0.00029
Hf5 0.00084 -0.00016 -0.00310
Hf6 -0.00022 0.00039 -0.00277
Hf7 -0.00640 0.00206 -0.00464
Hf8 -0.00261 0.00090 0.00228
Hf9 -0.00835 -0.00021 -0.00658
Hf10 -0.00810 -0.00122 0.00838
Hf11 0.00074 0.00022 0.00032
Hf12 -0.00048 0.00001 -0.00030
Hf13 0.00005 0.00064 0.00062
Hf14 -0.01357 -0.01430 -0.00118
Hf15 0.00068 0.00135 -0.00207
Hf16 0.00269 -0.00169 -0.00249
Hf17 -0.00105 0.00001 0.00012
Hf18 -0.00027 0.00027 0.00024
Hf19 0.00075 -0.00027 0.00125
Hf20 -0.00076 0.00018 -0.00160
Hf21 -0.00073 0.00053 -0.00041
Hf22 0.00000 0.00006 0.00356
Hf23 0.00054 0.00049 -0.00177
Hf24 -0.00010 -0.00077 0.00053

Mo5 moved by 0.00743 0.01303 0.00001
Ga1 -0.00070 0.00031 -0.00069
Ga2 0.00105 0.00044 -0.00001
Ga3 -0.00008 0.00117 0.00118
Mo1 0.00333 0.04091 -0.00041
Mo2 0.00017 0.00042 0.00154
Mo3 0.00013 -0.00001 0.00165
Mo4 -0.00012 -0.00010 0.00068
Mo5 -0.08484 -0.15524 0.00022
Mo6 0.03121 0.02387 -0.00104
Mo7 -0.00096 -0.00220 -0.00028
Mo8 0.00014 -0.00056 0.00322
Mo9 0.00020 0.00003 -0.00093
Mo10 -0.00028 -0.00014 0.00124
Mo11 -0.00009 0.00121 0.00003
Mo12 -0.00021 -0.00066 -0.00107
Hf1 -0.00006 -0.00173 0.00092
Hf2 0.00047 0.00116 -0.00140
Hf3 0.00187 0.00607 -0.00142
Hf4 0.01774 0.03150 -0.00012
Hf5 -0.00019 0.00082 -0.00304
Hf6 0.00009 0.00016 -0.00308
Hf7 0.00200 0.00877 0.00091
Hf8 0.00007 -0.00160 0.00171
Hf9 0.00142 0.00393 -0.00268
Hf10 0.00414 0.00702 0.00351
Hf11 0.00108 0.00034 0.00059
Hf12 -0.00039 -0.00029 -0.00056
Hf13 0.00018 -0.00090 0.00042
Hf14 0.02088 0.03428 -0.00104
Hf15 0.00086 0.00138 -0.00212
Hf16 0.00227 -0.00071 0.00004
Hf17 -0.00099 0.00021 0.00011
Hf18 -0.00035 0.00011 0.00020
Hf19 0.00074 -0.00022 0.00112
Hf20 -0.00064 0.00000 -0.00147
Hf21 -0.00068 0.00054 -0.00043
Hf22 0.00004 0.00012 0.00345
Hf23 0.00056 0.00035 -0.00159
Hf24 -0.00007 -0.00076 0.00062

Mo5 moved by -0.00743 -0.01303 -0.00001
Ga1 0.00008 0.00010 -0.00002
Ga2 -0.00095 -0.00119 -0.00024
Ga3 0.00016 0.00128 0.00000
Mo1 -0.00456 -0.04044 0.00037
Mo2 -0.00023 -0.00018 0.00194
Mo3 0.00008 -0.00010 0.00175
Mo4 0.00006 0.00008 0.00071
Mo5 0.08530 0.15433 -0.00152
Mo6 -0.03000 -0.02364 -0.00056
Mo7 0.00064 0.00061 0.00062
Mo8 0.00039 -0.00006 0.00286
Mo9 0.00034 -0.00016 -0.00072
Mo10 -0.00051 0.00004 0.00112
Mo11 -0.00014 0.00104 0.00016
Mo12 -0.00011 -0.00060 -0.00110
Hf1 -0.00029 -0.00167 -0.00164
Hf2 -0.00007 0.00153 0.00066
Hf3 -0.00179 -0.00755 -0.00046
Hf4 -0.01947 -0.03143 -0.00079
Hf5 0.00120 0.00046 -0.00288
Hf6 -0.00028 0.00025 -0.00272
Hf7 -0.00243 -0.00472 0.00041
Hf8 -0.00100 0.00062 0.00205
Hf9 -0.00390 -0.00779 -0.00022
Hf10 -0.00440 -0.00697 0.00395
Hf11 0.00054 0.00049 0.00016
Hf12 -0.00049 0.00019 -0.00030
Hf13 0.00097 0.00011 0.00013
Hf14 -0.02044 -0.03394 -0.00095
Hf15 0.00088 0.00139 -0.00231
Hf16 0.00212 -0.00252 -0.00224
Hf17 -0.00108 -0.00001 0.00008
Hf18 -0.00037 0.00028 0.00032
Hf19 0.00074 -0.00030 0.00129
Hf20 -0.00081 0.00022 -0.00162
Hf21 -0.00063 0.00052 -0.00035
Hf22 0.00001 0.00007 0.00348
Hf23 0.00053 0.00039 -0.00187
Hf24 -0.00008 -0.00074 0.00044

Mo5 moved by 0.00071 0.00045 0.01498
Ga1 -0.00026 0.00010 -0.00050
Ga2 0.00004 -0.00052 -0.00201
Ga3 -0.00005 0.00115 0.00230
Mo1 -0.00046 0.00252 0.02057
Mo2 -0.00017 -0.00001 0.00179
Mo3 0.00037 -0.00004 0.00197
Mo4 0.00027 -0.00002 0.00018
Mo5 -0.00710 -0.00532 -0.16821
Mo6 0.00433 0.00168 0.02120
Mo7 -0.00009 -0.00055 0.00040
Mo8 0.00018 -0.00028 0.00305
Mo9 0.00005 -0.00017 -0.00066
Mo10 -0.00039 0.00003 0.00117
Mo11 -0.00003 0.00124 0.00001
Mo12 -0.00024 -0.00063 -0.00101
Hf1 -0.00038 -0.00158 -0.00043
Hf2 0.00027 0.00113 -0.00102
Hf3 -0.00103 0.00003 0.01420
Hf4 0.00004 0.00135 0.02573
Hf5 0.00035 0.00090 -0.00280
Hf6 -0.00022 -0.00005 -0.00280
Hf7 0.00105 0.00045 0.01666
Hf8 0.00015 -0.00018 0.00589
Hf9 -0.00113 -0.00183 0.01703
Hf10 0.00046 -0.00154 0.02092
Hf11 0.00099 0.00044 0.00016
Hf12 -0.00045 -0.00035 0.00007
Hf13 0.00053 -0.00113 0.00411
Hf14 0.00221 0.00219 0.02584
Hf15 0.00077 0.00077 -0.00249
Hf16 0.00158 -0.00024 -0.00315
Hf17 -0.00085 0.00008 0.00029
Hf18 -0.00051 0.00024 0.00023
Hf19 0.00081 -0.00027 0.00112
Hf20 -0.00077 0.00024 -0.00179
Hf21 -0.00059 0.00059 -0.00029
Hf22 -0.00005 0.00007 0.00341
Hf23 0.00048 0.00034 -0.00176
Hf24 -0.00017 -0.00085 0.00063

Mo5 moved by -0.00071 -0.00045 -0.01498
Ga1 -0.00034 0.00033 -0.00027
Ga2 0.00004 -0.00023 0.00165
Ga3 0.00011 0.00134 -0.00113
Mo1 -0.00067 -0.00199 -0.02073
Mo2 0.00011 0.00024 0.00170
Mo3 -0.00017 -0.00007 0.00145
Mo4 -0.00033 -0.00002 0.00123
Mo5 0.00742 0.00423 0.16711
Mo6 -0.00302 -0.00138 -0.02288
Mo7 -0.00022 -0.00106 -0.00007
Mo8 0.00036 -0.00034 0.00305
Mo9 0.00050 0.00005 -0.00099
Mo10 -0.00041 -0.00012 0.00118
Mo11 -0.00020 0.00103 0.00015
Mo12 -0.00008 -0.00062 -0.00117
Hf1 0.00002 -0.00178 -0.00029
Hf2 0.00015 0.00151 0.00025
Hf3 0.00084 -0.00151 -0.01557
Hf4 -0.00179 -0.00123 -0.02792
Hf5 0.00067 0.00038 -0.00306
Hf6 0.00003 0.00047 -0.00303
Hf7 -0.00128 0.00359 -0.01476
Hf8 -0.00107 -0.00078 -0.00172
Hf9 -0.00157 -0.00186 -0.02057
Hf10 -0.00062 0.00147 -0.01390
Hf11 0.00062 0.00036 0.00063
Hf12 -0.00042 0.00025 -0.00091
Hf13 0.00069 0.00032 -0.00395
Hf14 -0.00178 -0.00195 -0.02649
Hf15 0.00098 0.00199 -0.00195
Hf16 0.00283 -0.00295 0.00100
Hf17 -0.00123 0.00013 -0.00011
Hf18 -0.00019 0.00014 0.00031
Hf19 0.00068 -0.00026 0.00128
Hf20 -0.00067 -0.00002 -0.00129
Hf21 -0.00072 0.00047 -0.00049
Hf22 0.00010 0.00012 0.00351
Hf23 0.00060 0.00040 -0.00169
Hf24 0.00002 -0.00067 0.00045

Mo6 moved by 0.01500 0.00000 0.00001
Ga1 -0.00014 0.00059 -0.00026
Ga2 -0.00003 -0.00085 -0.00055
Ga3 -0.00010 0.00131 0.00063
Mo1 0.03684 0.05296 0.00015
Mo2 0.00000 0.00009 0.00171
Mo3 0.00001 -0.00030 0.00171
Mo4 0.00002 0.00011 0.00070
Mo5 0.09451 -0.01898 -0.00075
Mo6 -0.18811 -0.00932 -0.00073
Mo7 0.00057 0.00067 -0.00047
Mo8 0.00046 0.00003 0.00304
Mo9 0.00022 -0.00003 -0.00082
Mo10 -0.00042 -0.00014 0.00117
Mo11 -0.00010 0.00119 0.00007
Mo12 -0.00014 -0.00066 -0.00115
Hf1 0.00017 -0.00163 -0.00170
Hf2 0.00021 0.00153 0.00088
Hf3 0.00670 -0.00071 0.00450
Hf4 0.01095 -0.01555 -0.00039
Hf5 0.00007 -0.00029 -0.00318
Hf6 -0.00004 0.00046 -0.00278
Hf7 0.00628 0.00241 -0.00497
Hf8 0.00220 0.00100 0.00195
Hf9 0.00600 -0.00350 -0.00559
Hf10 0.00741 0.00146 0.00906
Hf11 0.00093 0.00030 0.00035
Hf12 -0.00050 -0.00002 -0.00039
Hf13 0.00254 0.00034 -0.00074
Hf14 0.01163 -0.01248 -0.00025
Hf15 0.00097 0.00135 -0.00173
Hf16 0.00239 -0.00182 -0.00141
Hf17 -0.00100 0.00006 0.00010
Hf18 -0.00038 0.00024 0.00016
Hf19 0.00079 -0.00028 0.00129
Hf20 -0.00076 0.00015 -0.00160
Hf21 -0.00066 0.00051 -0.00035
Hf22 0.00009 0.00008 0.00349
Hf23 0.00053 0.00055 -0.00173
Hf24 -0.00012 -0.00083 0.00057

Mo6 moved by -0.01500 0.00000 -0.00001
Ga1 -0.00048 -0.00017 -0.00049
Ga2 0.00013 0.00011 0.00020
Ga3 0.00015 0.00116 0.00055
Mo1 -0.03790 -0.05236 -0.00032
Mo2 -0.00005 0.00014 0.00177
Mo3 0.00018 0.00019 0.00167
Mo4 -0.00008 -0.00014 0.00072
Mo5 -0.09420 0.01808 -0.00036
Mo6 0.18928 0.00943 -0.00080
Mo7 -0.00090 -0.00217 0.00082
Mo8 0.00007 -0.00065 0.00305
Mo9 0.00033 -0.00010 -0.00082
Mo10 -0.00037 0.00005 0.00119
Mo11 -0.00012 0.00107 0.00011
Mo12 -0.00017 -0.00059 -0.00102
Hf1 -0.00054 -0.00175 0.00101
Hf2 0.00021 0.00116 -0.00161
Hf3 -0.00661 -0.00065 -0.00599
Hf4 -0.01273 0.01560 -0.00114
Hf5 0.00095 0.00157 -0.00273
Hf6 -0.00015 -0.00004 -0.00307
Hf7 -0.00679 0.00151 0.00671
Hf8 -0.00312 -0.00199 0.00168
Hf9 -0.00844 -0.00033 0.00223
Hf10 -0.00774 -0.00145 -0.00202
Hf11 0.00068 0.00051 0.00041
Hf12 -0.00037 -0.00007 -0.00048
Hf13 -0.00133 -0.00116 0.00130
Hf14 -0.01110 0.01276 -0.00097
Hf15 0.00075 0.00139 -0.00269
Hf16 0.00204 -0.00141 -0.00079
Hf17 -0.00107 0.00014 0.00009
Hf18 -0.00033 0.00015 0.00037
Hf19 0.00069 -0.00025 0.00112
Hf20 -0.00069 0.00007 -0.00148
Hf21 -0.00065 0.00055 -0.00044
Hf22 -0.00004 0.00011 0.00344
Hf23 0.00056 0.00020 -0.00173
Hf24 -0.00003 -0.00067 0.00049

Mo6 moved by 0.00743 0.01303 0.00001
Ga1 -0.00133 0.00109 -0.00037
Ga2 0.00047 -0.00083 -0.00028
Ga3 -0.00040 0.00125 0.00043
Mo1 0.03258 0.09511 0.00174
Mo2 0.00009 0.00014 0.00170
Mo3 -0.00024 -0.00005 0.00161
Mo4 -0.00005 0.00000 0.00071
Mo5 0.06070 0.00625 -0.00048
Mo6 -0.10111 -0.16478 -0.00161
Mo7 0.00148 0.00030 0.00012
Mo8 0.00052 -0.00009 0.00310
Mo9 0.00009 -0.00005 -0.00060
Mo10 -0.00022 -0.00011 0.00127
Mo11 -0.00015 0.00113 0.00016
Mo12 -0.00013 -0.00061 -0.00113
Hf1 -0.00021 -0.00172 -0.00035
Hf2 0.00018 0.00143 -0.00020
Hf3 0.00467 0.00601 0.00349
Hf4 -0.00674 0.01688 -0.00132
Hf5 0.00075 0.00013 -0.00329
Hf6 -0.00016 0.00026 -0.00277
Hf7 0.00382 0.00918 -0.00388
Hf8 0.00169 -0.00012 0.00195
Hf9 0.00242 0.00285 -0.00565
Hf10 0.00422 0.00744 0.00920
Hf11 0.00068 0.00038 0.00029
Hf12 -0.00045 -0.00006 -0.00032
Hf13 0.00228 0.00178 -0.00128
Hf14 -0.00694 0.01734 -0.00065
Hf15 0.00081 0.00141 -0.00205
Hf16 0.00228 -0.00224 -0.00137
Hf17 -0.00102 0.00003 0.00024
Hf18 -0.00040 0.00025 0.00019
Hf19 0.00075 -0.00027 0.00117
Hf20 -0.00078 0.00001 -0.00160
Hf21 -0.00068 0.00049 -0.00043
Hf22 0.00008 0.00011 0.00340
Hf23 0.00052 0.00046 -0.00175
Hf24 -0.00006 -0.00078 0.00057

Mo6 moved by -0.00743 -0.01303 -0.00001
Ga1 0.00072 -0.00069 -0.00034
Ga2 -0.00038 0.00009 -0.00004
Ga3 0.00048 0.00122 0.00076
Mo1 -0.03365 -0.09474 -0.00178
Mo2 -0.00015 0.00010 0.00179
Mo3 0.00044 -0.00006 0.00175
Mo4 0.00000 -0.00003 0.00068
Mo5 -0.06021 -0.00722 -0.00070
Mo6 0.10219 0.16512 -0.00001
Mo7 -0.00176 -0.00183 0.00022
Mo8 -0.00001 -0.00053 0.00299
Mo9 0.00045 -0.00009 -0.00104
Mo10 -0.00057 0.00001 0.00108
Mo11 -0.00006 0.00113 0.00003
Mo12 -0.00019 -0.00064 -0.00104
Hf1 -0.00016 -0.00167 -0.00034
Hf2 0.00024 0.00128 -0.00054
Hf3 -0.00430 -0.00787 -0.00502
Hf4 0.00498 -0.01681 -0.00033
Hf5 0.00027 0.00112 -0.00265
Hf6 -0.00002 0.00016 -0.00306
Hf7 -0.00457 -0.00473 0.00561
Hf8 -0.00261 -0.00085 0.00177
Hf9 -0.00464 -0.00710 0.00230
Hf10 -0.00485 -0.00699 -0.00217
Hf11 0.00092 0.00043 0.00047
Hf12 -0.00042 -0.00003 -0.00056
Hf13 -0.00109 -0.00258 0.00187
Hf14 0.00737 -0.01701 -0.00054
Hf15 0.00092 0.00133 -0.00237
Hf16 0.00216 -0.00098 -0.00081
Hf17 -0.00105 0.00018 -0.00005
Hf18 -0.00031 0.00014 0.00033
Hf19 0.00074 -0.00026 0.00122
Hf20 -0.00066 0.00020 -0.00148
Hf21 -0.00063 0.00056 -0.00035
Hf22 -0.00003 0.00008 0.00354
Hf23 0.00057 0.00029 -0.00170
Hf24 -0.00010 -0.00072 0.00049

Mo6 moved by 0.00071 0.00045 0.01498
Ga1 -0.00034 0.00036 -0.00205
Ga2 -0.00006 -0.00020 -0.00035
Ga3 0.00013 0.00077 -0.00079
Mo1 0.00061 0.00293 0.02146
Mo2 -0.00013 0.00025 0.00196
Mo3 0.00007 -0.00011 0.00167
Mo4 -0.00003 -0.00013 0.00065
Mo5 0.00408 -0.00057 0.02149
Mo6 -0.00834 -0.00672 -0.16612
Mo7 0.00061 -0.00184 -0.00254
Mo8 0.00037 -0.00023 0.00299
Mo9 0.00041 0.00005 -0.00099
Mo10 -0.00057 -0.00023 0.00160
Mo11 -0.00001 0.00143 -0.00002
Mo12 -0.00029 -0.00081 -0.00094
Hf1 -0.00007 -0.00169 -0.00083
Hf2 0.00005 0.00107 -0.00048
Hf3 0.00183 0.00043 0.01499
Hf4 0.00021 0.00019 0.02597
Hf5 0.00043 0.00051 -0.00306
Hf6 0.00007 0.00016 -0.00285
Hf7 -0.00108 0.00171 0.01627
Hf8 -0.00040 -0.00095 0.00653
Hf9 -0.00114 -0.00058 0.01360
Hf10 0.00062 0.00317 0.02150
Hf11 0.00129 0.00068 0.00119
Hf12 0.00009 0.00000 -0.00089
Hf13 0.00115 -0.00169 0.00314
Hf14 0.00023 0.00078 0.02651
Hf15 -0.00045 0.00138 -0.00275
Hf16 0.00196 -0.00048 0.00124
Hf17 -0.00089 0.00021 0.00008
Hf18 -0.00037 0.00015 0.00041
Hf19 0.00075 -0.00029 0.00114
Hf20 -0.00070 0.00009 -0.00175
Hf21 -0.00059 0.00050 -0.00041
Hf22 0.00005 0.00009 0.00364
Hf23 0.00053 0.00044 -0.00173
Hf24 -0.00008 -0.00086 0.00055

Mo6 moved by -0.00071 -0.00045 -0.01498
Ga1 -0.00028 0.00006 0.00126
Ga2 0.00016 -0.00054 0.00003
Ga3 -0.00005 0.00170 0.00204
Mo1 -0.00178 -0.00244 -0.02171
Mo2 0.00007 -0.00001 0.00154
Mo3 0.00015 0.00000 0.00172
Mo4 -0.00004 0.00010 0.00074
Mo5 -0.00375 -0.00049 -0.02267
Mo6 0.00972 0.00714 0.16454
Mo7 -0.00095 0.00037 0.00292
Mo8 0.00015 -0.00039 0.00310
Mo9 0.00015 -0.00016 -0.00064
Mo10 -0.00022 0.00014 0.00076
Mo11 -0.00020 0.00084 0.00022
Mo12 -0.00003 -0.00045 -0.00123
Hf1 -0.00027 -0.00166 0.00009
Hf2 0.00034 0.00157 -0.00028
Hf3 -0.00121 -0.00189 -0.01625
Hf4 -0.00201 -0.00019 -0.02820
Hf5 0.00057 0.00077 -0.00278
Hf6 -0.00026 0.00026 -0.00299
Hf7 0.00013 0.00235 -0.01448
Hf8 -0.00053 -0.00002 -0.00233
Hf9 -0.00083 -0.00322 -0.01697
Hf10 -0.00161 -0.00329 -0.01469
Hf11 0.00029 0.00014 -0.00041
Hf12 -0.00099 -0.00010 0.00002
Hf13 0.00005 0.00090 -0.00294
Hf14 0.00025 -0.00047 -0.02715
Hf15 0.00221 0.00135 -0.00164
Hf16 0.00254 -0.00278 -0.00348
Hf17 -0.00120 0.00000 0.00011
Hf18 -0.00034 0.00023 0.00010
Hf19 0.00073 -0.00024 0.00126
Hf20 -0.00074 0.00012 -0.00134
Hf21 -0.00073 0.00055 -0.00038
Hf22 0.00000 0.00010 0.00329
Hf23 0.00054 0.00030 -0.00173
Hf24 -0.00006 -0.00064 0.00052

Mo7 moved by 0.01500 0.00000 0.00001
Ga1 -0.00039 0.00006 -0.00033
Ga2 0.00017 -0.00061 -0.00031
Ga3 0.03183 0.05364 0.00181
Mo1 0.00031 0.00069 0.00033
Mo2 0.00004 0.00018 0.00168
Mo3 0.00018 0.00009 0.00186
Mo4 -0.00023 0.00243 0.00133
Mo5 0.00069 -0.00175 -0.00053
Mo6 0.00143 0.00160 -0.00018
Mo7 -0.13051 -0.02482 0.00730
Mo8 0.00014 -0.00039 0.00300
Mo9 0.00089 -0.00187 0.00071
Mo10 -0.00212 -0.00169 0.00260
Mo11 -0.00019 0.00109 0.00080
Mo12 -0.00003 -0.00092 -0.00150
Hf1 -0.00007 -0.00147 -0.00020
Hf2 0.00016 0.00138 -0.00036
Hf3 0.00023 -0.00066 -0.00090
Hf4 0.00001 -0.00042 -0.00218
Hf5 0.00058 0.00074 -0.00249
Hf6 -0.00022 0.00002 -0.00318
Hf7 -0.00020 0.00169 -0.00024
Hf8 -0.00084 -0.00020 0.00224
Hf9 -0.00645 -0.00554 -0.00230
Hf10 0.00334 0.00297 0.00958
Hf11 0.00685 0.00843 -0.01975
Hf12 -0.00040 -0.00011 0.00055
Hf13 0.03920 0.00087 -0.00921
Hf14 -0.00028 0.00002 0.00243
Hf15 0.01064 0.00882 0.00489
Hf16 0.04555 -0.04416 0.00005
Hf17 -0.00076 0.00060 -0.00055
Hf18 -0.00010 -0.00035 0.00175
Hf19 0.00095 -0.00017 0.00131
Hf20 -0.00076 0.00006 -0.00159
Hf21 -0.00053 0.00012 0.00002
Hf22 0.00084 -0.00001 0.00288
Hf23 0.00048 0.00027 -0.00183
Hf24 -0.00042 -0.00063 0.00051

Mo7 moved by -0.01500 0.00000 -0.00001
Ga1 -0.00022 0.00036 -0.00039
Ga2 -0.00007 -0.00012 0.00002
Ga3 -0.03131 -0.05068 -0.00066
Mo1 -0.00152 -0.00009 -0.00050
Mo2 -0.00009 0.00006 0.00178
Mo3 0.00001 -0.00020 0.00152
Mo4 0.00017 -0.00256 -0.00001
Mo5 -0.00029 0.00065 -0.00068
Mo6 -0.00003 -0.00129 -0.00158
Mo7 0.13270 0.02252 -0.00661
Mo8 0.00038 -0.00023 0.00309
Mo9 -0.00032 0.00177 -0.00239
Mo10 0.00132 0.00154 -0.00036
Mo11 -0.00003 0.00116 -0.00064
Mo12 -0.00027 -0.00035 -0.00064
Hf1 -0.00029 -0.00189 -0.00050
Hf2 0.00025 0.00128 -0.00037
Hf3 0.00003 -0.00103 -0.00132
Hf4 -0.00176 0.00049 0.00014
Hf5 0.00043 0.00054 -0.00337
Hf6 0.00002 0.00039 -0.00268
Hf7 -0.00042 0.00255 0.00126
Hf8 -0.00011 -0.00082 0.00163
Hf9 0.00395 0.00143 -0.00014
Hf10 -0.00443 -0.00266 -0.00173
Hf11 -0.00538 -0.00729 0.02000
Hf12 -0.00055 0.00010 -0.00123
Hf13 -0.03963 -0.00151 0.01108
Hf14 0.00062 0.00024 -0.00340
Hf15 -0.00919 -0.00604 -0.00941
Hf16 -0.04118 0.04074 -0.00332
Hf17 -0.00133 -0.00040 0.00077
Hf18 -0.00058 0.00071 -0.00120
Hf19 0.00053 -0.00035 0.00109
Hf20 -0.00068 0.00016 -0.00150
Hf21 -0.00078 0.00094 -0.00078
Hf22 -0.00083 0.00026 0.00406
Hf23 0.00060 0.00047 -0.00162
Hf24 0.00026 -0.00088 0.00057

Mo7 moved by 0.00743 0.01303 0.00001
Ga1 -0.00023 0.00017 -0.00031
Ga2 0.00005 -0.00054 -0.00020
Ga3 0.05869 0.10534 0.00395
Mo1 -0.00100 -0.00059 -0.00138
Mo2 0.00001 0.00021 0.00158
Mo3 0.00009 -0.00009 0.00183
Mo4 -0.00039 0.00230 0.00089
Mo5 -0.00068 -0.00192 -0.00027
Mo6 0.00229 0.00121 -0.00151
Mo7 -0.08584 -0.16059 0.00539
Mo8 0.00015 -0.00032 0.00299
Mo9 0.00069 -0.00169 0.00032
Mo10 -0.00165 -0.00172 0.00271
Mo11 0.00030 0.00116 0.00039
Mo12 -0.00007 -0.00096 -0.00140
Hf1 -0.00015 -0.00156 -0.00033
Hf2 0.00022 0.00143 -0.00043
Hf3 -0.00031 -0.00137 -0.00166
Hf4 0.00040 0.00107 -0.00251
Hf5 0.00067 0.00072 -0.00212
Hf6 -0.00007 0.00006 -0.00323
Hf7 -0.00065 0.00163 0.00047
Hf8 -0.00088 -0.00014 0.00267
Hf9 -0.00281 -0.00443 -0.00968
Hf10 0.00510 0.00817 0.00710
Hf11 0.00237 0.00879 -0.01178
Hf12 0.00026 -0.00230 -0.00238
Hf13 0.00784 0.01355 -0.00498
Hf14 0.00017 -0.00084 0.00341
Hf15 0.00906 0.01468 0.01311
Hf16 0.00745 0.01794 -0.00258
Hf17 -0.00085 0.00015 -0.00067
Hf18 -0.00013 -0.00032 0.00026
Hf19 0.00071 -0.00025 0.00106
Hf20 -0.00069 0.00006 -0.00164
Hf21 -0.00060 0.00006 0.00012
Hf22 0.00052 0.00099 0.00252
Hf23 0.00052 0.00042 -0.00195
Hf24 -0.00056 -0.00050 0.00022

Mo7 moved by -0.00743 -0.01303 -0.00001
Ga1 -0.00039 0.00024 -0.00042
Ga2 0.00006 -0.00022 -0.00012
Ga3 -0.05835 -0.10336 -0.00238
Mo1 -0.00028 0.00118 0.00133
Mo2 -0.00007 0.00002 0.00189
Mo3 0.00011 -0.00002 0.00154
Mo4 0.00036 -0.00233 0.00045
Mo5 0.00099 0.00085 -0.00093
Mo6 -0.00091 -0.00093 -0.00015
Mo7 0.08576 0.15983 -0.00485
Mo8 0.00037 -0.00030 0.00311
Mo9 -0.00010 0.00167 -0.00173
Mo10 0.00080 0.00153 -0.00033
Mo11 -0.00051 0.00110 -0.00023
Mo12 -0.00022 -0.00031 -0.00080
Hf1 -0.00020 -0.00179 -0.00034
Hf2 0.00019 0.00123 -0.00032
Hf3 0.00054 -0.00032 -0.00054
Hf4 -0.00217 -0.00100 0.00041
Hf5 0.00035 0.00059 -0.00375
Hf6 -0.00011 0.00035 -0.00265
Hf7 -0.00004 0.00255 0.00045
Hf8 -0.00005 -0.00083 0.00124
Hf9 0.00109 0.00053 0.00734
Hf10 -0.00604 -0.00776 0.00154
Hf11 -0.00090 -0.00840 0.01181
Hf12 -0.00137 0.00239 0.00141
Hf13 -0.00739 -0.01460 0.00549
Hf14 0.00022 0.00115 -0.00427
Hf15 -0.00748 -0.01176 -0.01831
Hf16 -0.00222 -0.02142 0.00011
Hf17 -0.00124 0.00004 0.00089
Hf18 -0.00056 0.00069 0.00034
Hf19 0.00077 -0.00028 0.00136
Hf20 -0.00075 0.00017 -0.00145
Hf21 -0.00074 0.00099 -0.00090
Hf22 -0.00047 -0.00078 0.00445
Hf23 0.00056 0.00031 -0.00149
Hf24 0.00038 -0.00101 0.00082

Mo7 moved by 0.00071 0.00045 0.01498
Ga1 -0.00041 0.00004 -0.00054
Ga2 0.00010 -0.00055 -0.00043
Ga3 0.00233 -0.00024 -0.00222
Mo1 0.00094 0.00027 -0.00144
Mo2 -0.00003 0.00022 0.00152
Mo3 0.00020 -0.00009 0.00150
Mo4 0.00015 0.00099 -0.00015
Mo5 -0.00127 -0.00034 -0.00022
Mo6 0.00001 0.00051 -0.00361
Mo7 0.00029 -0.00460 -0.07352
Mo8 0.00031 -0.00043 0.00318
Mo9 0.00045 -0.00161 0.00140
Mo10 -0.00026 -0.00116 0.00626
Mo11 -0.00030 0.00103 0.00105
Mo12 0.00017 -0.00046 -0.00078
Hf1 -0.00013 -0.00138 0.00005
Hf2 -0.00019 0.00133 -0.00012
Hf3 0.00011 -0.00220 -0.00093
Hf4 -0.00077 0.00041 -0.00311
Hf5 0.00058 0.00055 -0.00259
Hf6 -0.00018 0.00017 -0.00309
Hf7 0.00069 0.00265 -0.00023
Hf8 -0.00033 0.00000 0.00261
Hf9 0.00117 -0.01096 0.01527
Hf10 0.00328 0.00841 0.02350
Hf11 -0.00670 -0.00019 0.00986
Hf12 -0.00299 0.00531 -0.00320
Hf13 -0.02079 0.00041 -0.01236
Hf14 0.00501 -0.00014 0.00919
Hf15 0.01549 0.00975 0.03059
Hf16 0.00536 -0.00903 0.00229
Hf17 -0.00159 0.00012 -0.00009
Hf18 -0.00012 0.00059 -0.00025
Hf19 0.00080 -0.00037 0.00130
Hf20 -0.00082 -0.00003 -0.00156
Hf21 -0.00079 0.00084 -0.00118
Hf22 -0.00017 0.00043 0.00389
Hf23 0.00062 0.00042 -0.00194
Hf24 -0.00024 -0.00067 0.00011

Mo7 moved by -0.00071 -0.00045 -0.01498
Ga1 -0.00020 0.00038 -0.00021
Ga2 -0.00001 -0.00023 0.00012
Ga3 -0.00229 0.00284 0.00346
Mo1 -0.00212 0.00035 0.00151
Mo2 -0.00003 0.00003 0.00195
Mo3 -0.00001 -0.00002 0.00185
Mo4 -0.00023 -0.00111 0.00150
Mo5 0.00159 -0.00076 -0.00084
Mo6 0.00114 -0.00027 0.00182
Mo7 0.00014 0.00405 0.07666
Mo8 0.00022 -0.00020 0.00293
Mo9 0.00024 0.00155 -0.00300
Mo10 -0.00055 0.00110 -0.00411
Mo11 0.00007 0.00123 -0.00088
Mo12 -0.00047 -0.00079 -0.00140
Hf1 -0.00022 -0.00196 -0.00070
Hf2 0.00060 0.00133 -0.00058
Hf3 0.00013 0.00048 -0.00124
Hf4 -0.00095 -0.00033 0.00104
Hf5 0.00043 0.00075 -0.00339
Hf6 -0.00001 0.00023 -0.00276
Hf7 -0.00136 0.00161 0.00117
Hf8 -0.00057 -0.00097 0.00125
Hf9 -0.00337 0.00606 -0.01749
Hf10 -0.00435 -0.00730 -0.01490
Hf11 0.00886 0.00124 -0.00981
Hf12 0.00191 -0.00520 0.00204
Hf13 0.02108 -0.00145 0.01218
Hf14 -0.00421 0.00040 -0.01055
Hf15 -0.01442 -0.00761 -0.03604
Hf16 -0.00027 0.00516 -0.00514
Hf17 -0.00050 0.00009 0.00030
Hf18 -0.00056 -0.00024 0.00080
Hf19 0.00068 -0.00017 0.00110
Hf20 -0.00062 0.00025 -0.00152
Hf21 -0.00053 0.00023 0.00039
Hf22 0.00018 -0.00025 0.00308
Hf23 0.00046 0.00032 -0.00152
Hf24 0.00008 -0.00083 0.00092

Mo8 moved by 0.01500 0.00000 0.00001
Ga1 -0.00031 0.00116 -0.00044
Ga2 0.00006 -0.00117 0.00015
Ga3 0.00006 0.00125 0.00061
Mo1 -0.00112 0.00017 -0.00002
Mo2 0.04004 -0.01689 0.00503
Mo3 0.03917 0.01914 -0.00016
Mo4 -0.00006 0.00006 0.00076
Mo5 0.00026 -0.00070 -0.00070
Mo6 0.00086 0.00034 -0.00076
Mo7 -0.00028 -0.00086 0.00024
Mo8 -0.16576 0.00023 0.00307
Mo9 0.00025 -0.00031 -0.00087
Mo10 -0.00049 0.00025 0.00133
Mo11 -0.00043 0.00174 0.00034
Mo12 0.00030 -0.00115 -0.00167
Hf1 0.00573 -0.00164 -0.00116
Hf2 0.00380 0.00082 -0.00036
Hf3 -0.00014 -0.00093 -0.00117
Hf4 -0.00128 0.00009 -0.00102
Hf5 -0.00058 0.00066 -0.00347
Hf6 0.03632 -0.00023 -0.00370
Hf7 -0.00008 0.00212 0.00055
Hf8 0.00141 -0.00059 0.00224
Hf9 -0.00114 -0.00204 -0.00123
Hf10 -0.00021 0.00021 0.00389
Hf11 0.00082 0.00043 0.00057
Hf12 -0.00048 -0.00009 -0.00038
Hf13 0.00080 -0.00036 0.00019
Hf14 0.00009 0.00008 -0.00041
Hf15 0.00096 0.00135 -0.00231
Hf16 0.00215 -0.00160 -0.00118
Hf17 -0.00121 0.00016 -0.00028
Hf18 -0.00031 -0.00011 0.00036
Hf19 0.00579 -0.00100 0.00158
Hf20 0.02860 -0.00045 -0.00217
Hf21 -0.00036 0.00041 -0.00018
Hf22 -0.00018 0.00022 0.00329
Hf23 0.00684 -0.00045 -0.00158
Hf24 0.00013 -0.00036 0.00102

Mo8 moved by -0.01500 0.00000 -0.00001
Ga1 -0.00032 -0.00074 -0.00027
Ga2 0.00006 0.00046 -0.00042
Ga3 0.00001 0.00123 0.00053
Mo1 -0.00003 0.00034 -0.00006
Mo2 -0.04041 0.01716 -0.00152
Mo3 -0.03864 -0.01919 0.00356
Mo4 0.00000 -0.00009 0.00064
Mo5 0.00007 -0.00030 -0.00053
Mo6 0.00047 -0.00005 -0.00096
Mo7 -0.00004 -0.00074 0.00013
Mo8 0.16633 -0.00076 0.00316
Mo9 0.00030 0.00019 -0.00076
Mo10 -0.00029 -0.00035 0.00102
Mo11 0.00025 0.00044 -0.00027
Mo12 -0.00054 -0.00006 -0.00061
Hf1 -0.00609 -0.00181 -0.00004
Hf2 -0.00341 0.00181 -0.00063
Hf3 0.00039 -0.00078 -0.00099
Hf4 -0.00052 -0.00004 -0.00105
Hf5 0.00161 0.00057 -0.00231
Hf6 -0.03650 0.00068 -0.00326
Hf7 -0.00054 0.00215 0.00053
Hf8 -0.00235 -0.00039 0.00166
Hf9 -0.00115 -0.00193 -0.00131
Hf10 -0.00029 -0.00003 0.00395
Hf11 0.00078 0.00038 0.00020
Hf12 -0.00040 -0.00001 -0.00048
Hf13 0.00041 -0.00043 0.00022
Hf14 0.00037 0.00020 -0.00045
Hf15 0.00080 0.00140 -0.00212
Hf16 0.00225 -0.00160 -0.00104
Hf17 -0.00087 0.00006 0.00049
Hf18 -0.00039 0.00049 0.00014
Hf19 -0.00428 0.00031 0.00121
Hf20 -0.03011 0.00070 0.00043
Hf21 -0.00097 0.00062 -0.00058
Hf22 0.00024 -0.00004 0.00365
Hf23 -0.00580 0.00131 -0.00183
Hf24 -0.00037 -0.00116 -0.00004

Mo8 moved by 0.00743 0.01303 0.00001
Ga1 -0.00103 0.00055 -0.00023
Ga2 0.00088 -0.00122 0.00013
Ga3 0.00007 0.00121 0.00056
Mo1 -0.00088 -0.00026 -0.00016
Mo2 -0.02960 0.06246 0.00406
Mo3 0.06793 0.08048 0.00201
Mo4 0.00003 -0.00008 0.00109
Mo5 -0.00016 -0.00063 -0.00060
Mo6 0.00106 0.00030 -0.00075
Mo7 -0.00029 -0.00080 0.00011
Mo8 -0.08162 -0.18431 -0.01641
Mo9 0.00026 -0.00008 -0.00095
Mo10 -0.00047 0.00017 0.00131
Mo11 0.00058 0.00063 0.00049
Mo12 -0.00129 -0.00112 -0.00215
Hf1 0.00310 0.00344 0.00653
Hf2 0.00203 0.00969 -0.00883
Hf3 -0.00008 -0.00035 -0.00164
Hf4 -0.00107 0.00050 -0.00120
Hf5 -0.00020 0.00332 -0.00318
Hf6 0.01790 -0.00020 -0.00168
Hf7 -0.00009 0.00234 0.00079
Hf8 0.00038 -0.00128 0.00299
Hf9 -0.00124 -0.00199 -0.00094
Hf10 -0.00015 0.00008 0.00366
Hf11 0.00080 0.00042 0.00048
Hf12 -0.00046 -0.00016 -0.00043
Hf13 0.00077 -0.00044 0.00009
Hf14 0.00020 0.00021 -0.00041
Hf15 0.00097 0.00130 -0.00223
Hf16 0.00216 -0.00154 -0.00111
Hf17 -0.00147 0.00057 -0.00020
Hf18 -0.00029 0.00002 -0.00018
Hf19 0.00430 0.00388 -0.00198
Hf20 0.01375 0.00798 -0.00524
Hf21 -0.00062 0.00044 0.00060
Hf22 -0.00014 0.00030 0.00285
Hf23 0.00343 0.01551 0.02262
Hf24 0.00056 -0.00132 0.00015

Mo8 moved by -0.00743 -0.01303 -0.00001
Ga1 0.00041 -0.00015 -0.00046
Ga2 -0.00075 0.00049 -0.00039
Ga3 -0.00001 0.00128 0.00058
Mo1 -0.00029 0.00077 0.00010
Mo2 0.02981 -0.06181 -0.00054
Mo3 -0.06797 -0.08074 0.00142
Mo4 -0.00011 0.00005 0.00032
Mo5 0.00050 -0.00037 -0.00061
Mo6 0.00027 0.00000 -0.00096
Mo7 -0.00003 -0.00079 0.00026
Mo8 0.08216 0.18361 0.02217
Mo9 0.00029 -0.00005 -0.00071
Mo10 -0.00030 -0.00027 0.00105
Mo11 -0.00076 0.00152 -0.00035
Mo12 0.00095 -0.00014 -0.00023
Hf1 -0.00314 -0.00683 -0.00789
Hf2 -0.00190 -0.00712 0.00725
Hf3 0.00032 -0.00138 -0.00056
Hf4 -0.00073 -0.00047 -0.00086
Hf5 0.00124 -0.00201 -0.00259
Hf6 -0.01808 0.00069 -0.00452
Hf7 -0.00052 0.00191 0.00022
Hf8 -0.00132 0.00032 0.00093
Hf9 -0.00105 -0.00198 -0.00160
Hf10 -0.00035 0.00011 0.00419
Hf11 0.00080 0.00039 0.00028
Hf12 -0.00040 0.00006 -0.00045
Hf13 0.00045 -0.00035 0.00032
Hf14 0.00025 0.00007 -0.00046
Hf15 0.00080 0.00146 -0.00219
Hf16 0.00224 -0.00166 -0.00111
Hf17 -0.00060 -0.00036 0.00042
Hf18 -0.00041 0.00035 0.00069
Hf19 -0.00269 -0.00439 0.00492
Hf20 -0.01509 -0.00786 0.00292
Hf21 -0.00066 0.00064 -0.00134
Hf22 0.00018 -0.00011 0.00410
Hf23 -0.00278 -0.01475 -0.02521
Hf24 -0.00071 -0.00013 0.00090

Mo8 moved by 0.00071 0.00045 0.01498
Ga1 -0.00044 0.00031 0.00006
Ga2 0.00007 -0.00050 0.00052
Ga3 -0.00004 0.00125 0.00052
Mo1 -0.00064 0.00016 -0.00016
Mo2 0.00186 0.00421 0.02294
Mo3 0.00197 0.00544 0.02151
Mo4 -0.00010 0.00018 0.00095
Mo5 0.00015 -0.00030 -0.00062
Mo6 0.00068 0.00023 -0.00091
Mo7 -0.00022 -0.00085 0.00032
Mo8 -0.00749 -0.02947 -0.18503
Mo9 0.00018 -0.00010 -0.00116
Mo10 -0.00026 -0.00011 0.00112
Mo11 -0.00113 0.00246 -0.00198
Mo12 0.00045 -0.00083 0.00307
Hf1 0.00000 0.00264 0.02249
Hf2 0.00075 -0.00620 0.01782
Hf3 0.00012 -0.00040 -0.00064
Hf4 -0.00091 0.00003 0.00013
Hf5 0.00028 0.00098 0.00007
Hf6 0.00148 -0.00005 0.02716
Hf7 -0.00018 0.00181 0.00163
Hf8 -0.00050 -0.00080 -0.00116
Hf9 -0.00114 -0.00199 -0.00132
Hf10 -0.00010 0.00006 0.00382
Hf11 0.00080 0.00044 0.00033
Hf12 -0.00038 0.00006 -0.00046
Hf13 0.00062 -0.00034 0.00042
Hf14 0.00017 0.00014 -0.00063
Hf15 0.00091 0.00127 -0.00209
Hf16 0.00222 -0.00161 -0.00115
Hf17 -0.00096 0.00020 0.00010
Hf18 -0.00028 0.00094 0.00073
Hf19 0.00052 0.00369 0.01421
Hf20 0.00085 0.00389 0.01351
Hf21 -0.00090 0.00074 -0.00044
Hf22 0.00015 -0.00018 0.00352
Hf23 0.00180 0.01305 0.03920
Hf24 -0.00038 -0.00047 0.00159

Mo8 moved by -0.00071 -0.00045 -0.01498
Ga1 -0.00019 0.00010 -0.00079
Ga2 0.00004 -0.00024 -0.00080
Ga3 0.00010 0.00124 0.00062
Mo1 -0.00052 0.00035 0.00011
Mo2 -0.00210 -0.00367 -0.01943
Mo3 -0.00149 -0.00516 -0.01805
Mo4 0.00003 -0.00020 0.00048
Mo5 0.00018 -0.00070 -0.00060
Mo6 0.00065 0.00007 -0.00081
Mo7 -0.00011 -0.00075 0.00006
Mo8 0.00798 0.02753 0.19093
Mo9 0.00037 -0.00004 -0.00048
Mo10 -0.00053 0.00001 0.00124
Mo11 0.00088 -0.00032 0.00205
Mo12 -0.00073 -0.00030 -0.00521
Hf1 -0.00033 -0.00673 -0.02425
Hf2 -0.00036 0.00944 -0.01951
Hf3 0.00012 -0.00129 -0.00155
Hf4 -0.00089 0.00001 -0.00214
Hf5 0.00072 0.00029 -0.00636
Hf6 -0.00171 0.00048 -0.03244
Hf7 -0.00044 0.00246 -0.00057
Hf8 -0.00044 -0.00019 0.00497
Hf9 -0.00115 -0.00197 -0.00124
Hf10 -0.00039 0.00012 0.00401
Hf11 0.00080 0.00036 0.00043
Hf12 -0.00049 -0.00016 -0.00042
Hf13 0.00059 -0.00045 -0.00001
Hf14 0.00029 0.00015 -0.00023
Hf15 0.00085 0.00148 -0.00234
Hf16 0.00217 -0.00160 -0.00107
Hf17 -0.00113 0.00001 0.00007
Hf18 -0.00040 -0.00055 -0.00022
Hf19 0.00099 -0.00459 -0.01111
Hf20 -0.00217 -0.00363 -0.01610
Hf21 -0.00043 0.00037 -0.00036
Hf22 -0.00009 0.00037 0.00345
Hf23 -0.00088 -0.01134 -0.04182
Hf24 0.00019 -0.00095 -0.00052

Mo9 moved by 0.01500 0.00000 0.00001
Ga1 -0.00031 0.00021 -0.00038
Ga2 0.00004 -0.00035 -0.00015
Ga3 0.00020 0.00089 0.00082
Mo1 -0.00060 0.00041 -0.00019
Mo2 -0.00010 0.00007 0.00192
Mo3 0.00025 -0.00017 0.00173
Mo4 0.03748 -0.04905 -0.00019
Mo5 0.00031 -0.00066 -0.00083
Mo6 0.00061 -0.00003 -0.00072
Mo7 0.00044 -0.00069 0.00022
Mo8 0.00024 -0.00031 0.00294
Mo9 -0.18808 0.00393 -0.00425
Mo10 0.09467 0.01551 0.00022
Mo11 -0.00095 -0.00103 -0.00023
Mo12 0.00027 0.00007 -0.00122
Hf1 -0.00019 -0.00171 -0.00023
Hf2 0.00019 0.00142 -0.00047
Hf3 0.00004 -0.00089 -0.00105
Hf4 -0.00089 0.00000 -0.00099
Hf5 0.00049 0.00054 -0.00302
Hf6 -0.00005 0.00027 -0.00293
Hf7 -0.00031 0.00226 0.00045
Hf8 -0.00046 -0.00049 0.00193
Hf9 -0.00137 -0.00211 -0.00069
Hf10 -0.00063 -0.00009 0.00414
Hf11 0.00929 0.00046 -0.00517
Hf12 0.01353 0.01543 -0.00057
Hf13 0.00158 0.00015 -0.00002
Hf14 -0.00004 0.00029 -0.00033
Hf15 0.00710 0.00012 0.00555
Hf16 0.00279 -0.00222 -0.00071
Hf17 0.00482 0.00131 0.00465
Hf18 0.00533 0.00161 -0.00341
Hf19 0.00113 -0.00028 0.00146
Hf20 -0.00084 0.00020 -0.00173
Hf21 0.00011 -0.00090 -0.00012
Hf22 0.01245 0.01494 0.00421
Hf23 0.00041 0.00034 -0.00151
Hf24 0.00107 0.00056 0.00087

Mo9 moved by -0.01500 0.00000 -0.00001
Ga1 -0.00030 0.00020 -0.00034
Ga2 0.00005 -0.00038 -0.00014
Ga3 -0.00012 0.00161 0.00029
Mo1 -0.00055 0.00010 0.00009
Mo2 0.00006 0.00017 0.00156
Mo3 -0.00006 0.00005 0.00165
Mo4 -0.03754 0.04894 0.00150
Mo5 0.00002 -0.00034 -0.00038
Mo6 0.00072 0.00032 -0.00099
Mo7 -0.00077 -0.00092 0.00006
Mo8 0.00028 -0.00030 0.00313
Mo9 0.18878 -0.00393 0.00250
Mo10 -0.09557 -0.01572 0.00213
Mo11 0.00070 0.00329 0.00043
Mo12 -0.00061 -0.00134 -0.00096
Hf1 -0.00016 -0.00165 -0.00048
Hf2 0.00022 0.00124 -0.00025
Hf3 0.00020 -0.00079 -0.00115
Hf4 -0.00092 0.00004 -0.00105
Hf5 0.00052 0.00074 -0.00283
Hf6 -0.00013 0.00014 -0.00293
Hf7 -0.00030 0.00198 0.00058
Hf8 -0.00049 -0.00048 0.00195
Hf9 -0.00091 -0.00183 -0.00182
Hf10 0.00017 0.00025 0.00371
Hf11 -0.00758 0.00053 0.00671
Hf12 -0.01440 -0.01546 0.00012
Hf13 -0.00042 -0.00096 0.00042
Hf14 0.00049 -0.00001 -0.00055
Hf15 -0.00544 0.00239 -0.00919
Hf16 0.00157 -0.00093 -0.00164
Hf17 -0.00687 -0.00088 -0.00513
Hf18 -0.00611 -0.00134 0.00336
Hf19 0.00035 -0.00025 0.00096
Hf20 -0.00061 0.00003 -0.00136
Hf21 -0.00139 0.00187 -0.00053
Hf22 -0.01239 -0.01472 0.00230
Hf23 0.00069 0.00042 -0.00195
Hf24 -0.00119 -0.00206 0.00022

Mo9 moved by 0.00743 0.01303 0.00001
Ga1 -0.00032 0.00020 -0.00042
Ga2 0.00005 -0.00044 -0.00015
Ga3 0.00030 0.00106 0.00128
Mo1 -0.00072 0.00018 -0.00025
Mo2 -0.00007 0.00004 0.00178
Mo3 0.00030 -0.00018 0.00183
Mo4 0.00349 0.04174 -0.00029
Mo5 0.00027 -0.00051 -0.00082
Mo6 0.00067 0.00006 -0.00070
Mo7 -0.00146 -0.00144 -0.00113
Mo8 0.00004 -0.00021 0.00298
Mo9 -0.08962 -0.15720 0.00208
Mo10 0.03420 0.02363 0.00051
Mo11 -0.00057 -0.00043 0.00008
Mo12 -0.00106 -0.00173 -0.00092
Hf1 -0.00018 -0.00171 -0.00036
Hf2 0.00021 0.00139 -0.00046
Hf3 0.00011 -0.00086 -0.00122
Hf4 -0.00086 0.00004 -0.00105
Hf5 0.00043 0.00061 -0.00294
Hf6 0.00001 0.00029 -0.00295
Hf7 -0.00038 0.00224 0.00049
Hf8 -0.00040 -0.00049 0.00208
Hf9 -0.00120 -0.00224 -0.00029
Hf10 -0.00042 0.00030 0.00397
Hf11 0.00466 0.00673 -0.00160
Hf12 0.01839 0.03373 0.00090
Hf13 0.00099 0.00045 0.00086
Hf14 0.00003 0.00010 -0.00027
Hf15 0.00476 0.00797 -0.00257
Hf16 0.00247 -0.00252 -0.00118
Hf17 0.00248 0.00716 -0.00052
Hf18 0.00420 0.00650 0.00018
Hf19 0.00075 0.00012 0.00117
Hf20 -0.00073 0.00006 -0.00158
Hf21 -0.00165 -0.00075 -0.00031
Hf22 0.01877 0.03348 0.00322
Hf23 0.00067 0.00044 -0.00173
Hf24 0.00138 0.00221 0.00031

Mo9 moved by -0.00743 -0.01303 -0.00001
Ga1 -0.00029 0.00021 -0.00031
Ga2 0.00004 -0.00029 -0.00013
Ga3 -0.00021 0.00139 -0.00017
Mo1 -0.00043 0.00034 0.00015
Mo2 0.00000 0.00020 0.00169
Mo3 -0.00010 0.00006 0.00156
Mo4 -0.00360 -0.04164 0.00166
Mo5 0.00006 -0.00050 -0.00039
Mo6 0.00066 0.00023 -0.00102
Mo7 0.00109 0.00000 0.00135
Mo8 0.00050 -0.00041 0.00312
Mo9 0.09025 0.15708 -0.00363
Mo10 -0.03504 -0.02377 0.00182
Mo11 0.00032 0.00267 0.00012
Mo12 0.00076 0.00049 -0.00122
Hf1 -0.00018 -0.00163 -0.00035
Hf2 0.00020 0.00127 -0.00026
Hf3 0.00013 -0.00082 -0.00097
Hf4 -0.00095 0.00000 -0.00098
Hf5 0.00058 0.00068 -0.00292
Hf6 -0.00019 0.00013 -0.00291
Hf7 -0.00023 0.00201 0.00053
Hf8 -0.00054 -0.00049 0.00181
Hf9 -0.00107 -0.00172 -0.00221
Hf10 -0.00006 -0.00012 0.00394
Hf11 -0.00318 -0.00579 0.00287
Hf12 -0.01932 -0.03382 -0.00056
Hf13 0.00019 -0.00125 -0.00046
Hf14 0.00044 0.00016 -0.00062
Hf15 -0.00279 -0.00540 -0.00143
Hf16 0.00190 -0.00072 -0.00126
Hf17 -0.00477 -0.00685 0.00035
Hf18 -0.00469 -0.00620 0.00007
Hf19 0.00070 -0.00063 0.00122
Hf20 -0.00072 0.00017 -0.00153
Hf21 0.00034 0.00178 -0.00035
Hf22 -0.01865 -0.03337 0.00248
Hf23 0.00040 0.00030 -0.00177
Hf24 -0.00154 -0.00370 0.00074

Mo9 moved by 0.00071 0.00045 0.01498
Ga1 -0.00029 0.00025 -0.00043
Ga2 0.00012 -0.00041 -0.00003
Ga3 -0.00023 0.00148 0.00162
Mo1 -0.00073 0.00016 -0.00011
Mo2 0.00014 0.00003 0.00226
Mo3 0.00001 0.00010 0.00136
Mo4 0.00140 -0.00111 0.02285
Mo5 0.00019 -0.00063 -0.00044
Mo6 0.00067 0.00039 -0.00102
Mo7 0.00138 -0.00052 0.00228
Mo8 0.00019 -0.00041 0.00270
Mo9 -0.01174 -0.00012 -0.17482
Mo10 0.00607 0.00022 0.02292
Mo11 -0.00023 0.00114 0.00234
Mo12 -0.00035 -0.00091 0.00099
Hf1 -0.00026 -0.00167 -0.00025
Hf2 0.00005 0.00144 -0.00054
Hf3 0.00018 -0.00085 -0.00114
Hf4 -0.00085 0.00001 -0.00111
Hf5 0.00057 0.00056 -0.00285
Hf6 -0.00024 0.00029 -0.00314
Hf7 -0.00049 0.00206 0.00063
Hf8 -0.00030 -0.00049 0.00204
Hf9 -0.00173 -0.00222 -0.00115
Hf10 -0.00115 -0.00048 0.00350
Hf11 0.00077 -0.00239 0.01890
Hf12 0.00048 0.00338 0.02391
Hf13 0.00158 0.00047 -0.00086
Hf14 0.00013 0.00019 -0.00027
Hf15 0.00060 0.00046 0.02198
Hf16 0.00265 -0.00208 0.00239
Hf17 -0.00373 0.00200 0.01300
Hf18 0.00291 -0.00167 0.01072
Hf19 0.00123 -0.00041 0.00043
Hf20 -0.00071 0.00006 -0.00163
Hf21 -0.00057 0.00067 0.00685
Hf22 0.00156 0.00126 0.03102
Hf23 0.00050 0.00043 -0.00243
Hf24 0.00022 -0.00067 -0.00245

Mo9 moved by -0.00071 -0.00045 -0.01498
Ga1 -0.00032 0.00017 -0.00028
Ga2 -0.00003 -0.00032 -0.00025
Ga3 0.00028 0.00098 -0.00049
Mo1 -0.00044 0.00035 0.00001
Mo2 -0.00020 0.00020 0.00121
Mo3 0.00018 -0.00020 0.00202
Mo4 -0.00150 0.00106 -0.02134
Mo5 0.00014 -0.00037 -0.00076
Mo6 0.00066 -0.00010 -0.00067
Mo7 -0.00167 -0.00106 -0.00187
Mo8 0.00032 -0.00021 0.00338
Mo9 0.01228 0.00013 0.17267
Mo10 -0.00681 -0.00039 -0.02047
Mo11 -0.00003 0.00113 -0.00212
Mo12 0.00002 -0.00036 -0.00310
Hf1 -0.00009 -0.00168 -0.00045
Hf2 0.00036 0.00121 -0.00017
Hf3 0.00006 -0.00082 -0.00105
Hf4 -0.00095 0.00003 -0.00093
Hf5 0.00043 0.00073 -0.00300
Hf6 0.00006 0.00012 -0.00273
Hf7 -0.00013 0.00218 0.00039
Hf8 -0.00064 -0.00048 0.00184
Hf9 -0.00054 -0.00174 -0.00139
Hf10 0.00066 0.00065 0.00436
Hf11 0.00042 0.00336 -0.01723
Hf12 -0.00138 -0.00346 -0.02479
Hf13 -0.00040 -0.00128 0.00119
Hf14 0.00033 0.00008 -0.00061
Hf15 0.00163 0.00205 -0.02552
Hf16 0.00179 -0.00107 -0.00442
Hf17 0.00134 -0.00156 -0.01374
Hf18 -0.00343 0.00194 -0.01103
Hf19 0.00030 -0.00014 0.00201
Hf20 -0.00073 0.00017 -0.00147
Hf21 -0.00068 0.00035 -0.00786
Hf22 -0.00152 -0.00114 -0.02374
Hf23 0.00057 0.00033 -0.00107
Hf24 -0.00036 -0.00084 0.00345

Mo10 moved by 0.01500 0.00000 0.00001
Ga1 -0.00031 0.00021 -0.00037
Ga2 0.00005 -0.00042 -0.00014
Ga3 -0.00092 0.00164 0.00027
Mo1 -0.00059 0.00008 -0.00004
Mo2 0.00032 0.00021 0.00178
Mo3 -0.00010 0.00002 0.00143
Mo4 0.03920 0.04821 0.00159
Mo5 0.00019 -0.00038 -0.00059
Mo6 0.00064 0.00036 -0.00104
Mo7 -0.00189 -0.00125 0.00037
Mo8 0.00016 -0.00035 0.00318
Mo9 0.09546 -0.01432 0.00166
Mo10 -0.19220 -0.00741 0.00430
Mo11 -0.00117 0.00331 0.00044
Mo12 0.00172 -0.00172 -0.00086
Hf1 -0.00009 -0.00164 -0.00039
Hf2 0.00021 0.00130 -0.00031
Hf3 0.00023 -0.00072 -0.00113
Hf4 -0.00093 0.00000 -0.00104
Hf5 0.00052 0.00075 -0.00289
Hf6 -0.00018 0.00011 -0.00295
Hf7 -0.00033 0.00195 0.00062
Hf8 -0.00047 -0.00047 0.00198
Hf9 -0.00054 -0.00158 -0.00135
Hf10 0.00003 0.00014 0.00397
Hf11 0.00867 0.00184 0.00534
Hf12 0.01512 -0.01477 -0.00208
Hf13 0.00020 -0.00166 -0.00021
Hf14 0.00035 0.00000 -0.00044
Hf15 0.01041 0.00309 -0.00932
Hf16 0.00433 -0.00090 -0.00087
Hf17 0.00357 -0.00059 -0.00514
Hf18 0.00536 -0.00121 0.00399
Hf19 0.00078 -0.00027 0.00090
Hf20 -0.00080 0.00014 -0.00122
Hf21 0.00155 0.00327 -0.00128
Hf22 0.01158 -0.01492 0.00398
Hf23 0.00033 0.00068 -0.00217
Hf24 -0.00046 -0.00274 0.00003

Mo10 moved by -0.01500 0.00000 -0.00001
Ga1 -0.00030 0.00020 -0.00035
Ga2 0.00005 -0.00031 -0.00015
Ga3 0.00100 0.00085 0.00084
Mo1 -0.00057 0.00043 -0.00003
Mo2 -0.00036 0.00002 0.00171
Mo3 0.00030 -0.00013 0.00195
Mo4 -0.03939 -0.04835 -0.00031
Mo5 0.00014 -0.00062 -0.00061
Mo6 0.00069 -0.00007 -0.00068
Mo7 0.00154 -0.00039 -0.00011
Mo8 0.00036 -0.00027 0.00290
Mo9 -0.09476 0.01437 -0.00316
Mo10 0.19134 0.00726 -0.00233
Mo11 0.00096 -0.00105 -0.00028
Mo12 -0.00207 0.00046 -0.00131
Hf1 -0.00026 -0.00172 -0.00032
Hf2 0.00020 0.00136 -0.00041
Hf3 0.00001 -0.00096 -0.00106
Hf4 -0.00087 0.00004 -0.00100
Hf5 0.00049 0.00054 -0.00296
Hf6 -0.00001 0.00031 -0.00291
Hf7 -0.00028 0.00229 0.00040
Hf8 -0.00048 -0.00050 0.00189
Hf9 -0.00173 -0.00234 -0.00118
Hf10 -0.00048 0.00003 0.00390
Hf11 -0.00723 -0.00085 -0.00375
Hf12 -0.01590 0.01479 0.00165
Hf13 0.00099 0.00087 0.00063
Hf14 0.00011 0.00026 -0.00044
Hf15 -0.00861 -0.00063 0.00580
Hf16 0.00009 -0.00230 -0.00151
Hf17 -0.00580 0.00096 0.00474
Hf18 -0.00598 0.00152 -0.00407
Hf19 0.00071 -0.00027 0.00152
Hf20 -0.00064 0.00008 -0.00188
Hf21 -0.00283 -0.00229 0.00064
Hf22 -0.01151 0.01511 0.00253
Hf23 0.00075 0.00007 -0.00130
Hf24 0.00034 0.00124 0.00102

Mo10 moved by 0.00743 0.01303 0.00001
Ga1 -0.00029 0.00026 -0.00037
Ga2 0.00005 -0.00041 -0.00014
Ga3 -0.00081 0.00168 0.00052
Mo1 -0.00053 0.00013 0.00005
Mo2 0.00005 0.00016 0.00185
Mo3 0.00004 -0.00013 0.00151
Mo4 0.03345 0.09210 0.00039
Mo5 0.00007 -0.00047 -0.00052
Mo6 0.00057 0.00023 -0.00110
Mo7 -0.00243 -0.00183 -0.00065
Mo8 0.00048 -0.00026 0.00305
Mo9 0.06100 0.00879 -0.00051
Mo10 -0.10173 -0.16435 0.00369
Mo11 -0.00092 0.00269 0.00016
Mo12 -0.00140 0.00132 -0.00082
Hf1 -0.00014 -0.00164 -0.00036
Hf2 0.00015 0.00127 -0.00037
Hf3 0.00011 -0.00090 -0.00117
Hf4 -0.00085 0.00015 -0.00108
Hf5 0.00055 0.00065 -0.00283
Hf6 -0.00019 0.00024 -0.00298
Hf7 -0.00034 0.00199 0.00066
Hf8 -0.00044 -0.00052 0.00201
Hf9 -0.00066 -0.00164 -0.00140
Hf10 -0.00031 0.00035 0.00399
Hf11 0.00555 0.00782 0.00546
Hf12 -0.00461 0.01991 0.00193
Hf13 0.00063 -0.00145 0.00047
Hf14 0.00054 0.00006 -0.00038
Hf15 0.00680 0.00925 -0.00980
Hf16 0.00450 -0.00068 -0.00114
Hf17 0.00124 0.00573 -0.00485
Hf18 0.00193 0.00531 0.00382
Hf19 0.00080 -0.00046 0.00094
Hf20 -0.00072 -0.00011 -0.00124
Hf21 0.00234 0.00019 -0.00007
Hf22 -0.00591 0.01674 0.00321
Hf23 0.00040 0.00046 -0.00224
Hf24 0.00105 -0.00263 0.00030

Mo10 moved by -0.00743 -0.01303 -0.00001
Ga1 -0.00032 0.00015 -0.00036
Ga2 0.00005 -0.00032 -0.00015
Ga3 0.00091 0.00080 0.00061
Mo1 -0.00062 0.00038 -0.00012
Mo2 -0.00011 0.00007 0.00161
Mo3 0.00016 0.00001 0.00186
Mo4 -0.03377 -0.09232 0.00111
Mo5 0.00025 -0.00052 -0.00067
Mo6 0.00076 0.00005 -0.00061
Mo7 0.00207 0.00025 0.00090
Mo8 0.00006 -0.00036 0.00304
Mo9 -0.06029 -0.00894 -0.00119
Mo10 0.10109 0.16444 -0.00173
Mo11 0.00071 -0.00043 0.00004
Mo12 0.00110 -0.00257 -0.00135
Hf1 -0.00022 -0.00171 -0.00035
Hf2 0.00026 0.00138 -0.00035
Hf3 0.00013 -0.00079 -0.00102
Hf4 -0.00095 -0.00010 -0.00097
Hf5 0.00046 0.00064 -0.00304
Hf6 0.00000 0.00018 -0.00288
Hf7 -0.00028 0.00226 0.00035
Hf8 -0.00050 -0.00045 0.00188
Hf9 -0.00158 -0.00230 -0.00113
Hf10 -0.00015 -0.00016 0.00386
Hf11 -0.00379 -0.00709 -0.00395
Hf12 0.00368 -0.02000 -0.00235
Hf13 0.00050 0.00064 -0.00002
Hf14 -0.00009 0.00020 -0.00050
Hf15 -0.00519 -0.00639 0.00633
Hf16 -0.00005 -0.00255 -0.00125
Hf17 -0.00327 -0.00563 0.00448
Hf18 -0.00273 -0.00478 -0.00402
Hf19 0.00066 -0.00006 0.00147
Hf20 -0.00072 0.00032 -0.00185
Hf21 -0.00363 0.00081 -0.00060
Hf22 0.00591 -0.01651 0.00333
Hf23 0.00067 0.00028 -0.00122
Hf24 -0.00117 0.00113 0.00078

Mo10 moved by 0.00071 0.00045 0.01498
Ga1 -0.00028 0.00024 -0.00030
Ga2 0.00004 -0.00044 -0.00026
Ga3 -0.00048 0.00136 0.00138
Mo1 -0.00071 0.00004 -0.00027
Mo2 0.00038 0.00029 0.00167
Mo3 -0.00021 -0.00025 0.00189
Mo4 0.00298 0.00433 0.02349
Mo5 0.00021 -0.00046 -0.00061
Mo6 0.00065 0.00027 -0.00045
Mo7 0.00121 0.00005 0.00530
Mo8 0.00042 -0.00025 0.00298
Mo9 0.00429 -0.00038 0.02106
Mo10 -0.00617 -0.00475 -0.16913
Mo11 0.00037 0.00148 0.00079
Mo12 -0.00085 -0.00045 -0.00403
Hf1 -0.00018 -0.00163 -0.00028
Hf2 0.00024 0.00126 -0.00052
Hf3 0.00017 -0.00076 -0.00120
Hf4 -0.00092 0.00015 -0.00086
Hf5 0.00039 0.00061 -0.00260
Hf6 -0.00001 0.00025 -0.00314
Hf7 -0.00033 0.00192 0.00057
Hf8 -0.00053 -0.00048 0.00194
Hf9 -0.00137 -0.00162 -0.00222
Hf10 0.00045 0.00042 0.00437
Hf11 -0.00001 0.00032 0.01619
Hf12 -0.00119 -0.00112 0.02199
Hf13 -0.00085 -0.00060 -0.00003
Hf14 0.00040 0.00022 -0.00025
Hf15 0.00004 0.00346 0.01524
Hf16 0.00290 -0.00446 0.00355
Hf17 -0.00083 -0.00085 0.01432
Hf18 -0.00045 0.00146 0.01341
Hf19 0.00057 -0.00005 0.00129
Hf20 -0.00104 0.00001 -0.00167
Hf21 -0.00047 0.00040 0.00476
Hf22 0.00020 0.00052 0.03248
Hf23 0.00070 0.00014 -0.00229
Hf24 0.00027 -0.00067 0.00148

Mo10 moved by -0.00071 -0.00045 -0.01498
Ga1 -0.00033 0.00017 -0.00042
Ga2 0.00005 -0.00030 -0.00002
Ga3 0.00049 0.00111 -0.00025
Mo1 -0.00045 0.00047 0.00018
Mo2 -0.00042 -0.00005 0.00181
Mo3 0.00040 0.00014 0.00149
Mo4 -0.00300 -0.00447 -0.02210
Mo5 0.00011 -0.00054 -0.00060
Mo6 0.00069 0.00002 -0.00125
Mo7 -0.00149 -0.00166 -0.00485
Mo8 0.00010 -0.00037 0.00311
Mo9 -0.00367 0.00027 -0.02260
Mo10 0.00549 0.00462 0.17134
Mo11 -0.00060 0.00074 -0.00056
Mo12 0.00056 -0.00082 0.00191
Hf1 -0.00018 -0.00172 -0.00042
Hf2 0.00017 0.00139 -0.00020
Hf3 0.00007 -0.00092 -0.00100
Hf4 -0.00088 -0.00010 -0.00117
Hf5 0.00062 0.00068 -0.00326
Hf6 -0.00018 0.00016 -0.00273
Hf7 -0.00029 0.00232 0.00046
Hf8 -0.00041 -0.00050 0.00195
Hf9 -0.00090 -0.00233 -0.00028
Hf10 -0.00093 -0.00021 0.00351
Hf11 0.00182 0.00077 -0.01444
Hf12 0.00026 0.00093 -0.02302
Hf13 0.00205 -0.00020 0.00045
Hf14 0.00007 0.00002 -0.00064
Hf15 0.00117 -0.00074 -0.01887
Hf16 0.00160 0.00119 -0.00575
Hf17 -0.00086 0.00137 -0.01498
Hf18 -0.00067 -0.00130 -0.01383
Hf19 0.00091 -0.00050 0.00114
Hf20 -0.00040 0.00022 -0.00144
Hf21 -0.00085 0.00065 -0.00580
Hf22 -0.00009 -0.00031 -0.02524
Hf23 0.00038 0.00063 -0.00123
Hf24 -0.00042 -0.00083 -0.00038

Mo11 moved by 0.01500 0.00000 0.00001
Ga1 -0.00037 0.00021 -0.00044
Ga2 -0.00004 -0.00046 -0.00012
Ga3 0.00010 0.00115 0.00064
Mo1 -0.00050 0.00033 -0.00008
Mo2 0.00057 -0.00016 0.00085
Mo3 0.00082 -0.00044 0.00188
Mo4 0.00386 0.00027 0.00024
Mo5 0.00014 -0.00046 -0.00052
Mo6 0.00068 0.00009 -0.00076
Mo7 -0.00024 -0.00027 -0.00002
Mo8 -0.00006 0.00071 0.00203
Mo9 -0.00052 -0.00010 -0.00090
Mo10 -0.00147 -0.00040 0.00173
Mo11 -0.11939 0.05199 0.00504
Mo12 0.03221 -0.00535 -0.00611
Hf1 0.00011 -0.00156 -0.00083
Hf2 0.00048 0.00104 -0.00024
Hf3 0.00027 -0.00091 -0.00121
Hf4 -0.00100 0.00009 -0.00109
Hf5 0.00014 0.00072 -0.00261
Hf6 -0.00028 0.00002 -0.00297
Hf7 -0.00033 0.00213 0.00046
Hf8 -0.00068 -0.00047 0.00193
Hf9 -0.00118 -0.00196 -0.00130
Hf10 -0.00018 0.00005 0.00389
Hf11 0.00103 0.00032 0.00081
Hf12 -0.00053 0.00030 -0.00005
Hf13 0.00054 -0.00052 0.00048
Hf14 0.00020 0.00012 -0.00053
Hf15 0.00059 0.00109 -0.00237
Hf16 0.00244 -0.00170 -0.00114
Hf17 0.00401 0.00053 0.00005
Hf18 0.00463 0.00388 0.00441
Hf19 0.01059 -0.00342 -0.00400
Hf20 0.00331 0.00148 -0.00412
Hf21 0.02054 -0.00567 0.00182
Hf22 -0.00112 -0.00056 0.00164
Hf23 0.00367 0.00131 -0.00020
Hf24 0.03694 -0.04342 0.00371

Mo11 moved by -0.01500 0.00000 -0.00001
Ga1 -0.00025 0.00023 -0.00029
Ga2 0.00015 -0.00027 -0.00015
Ga3 -0.00002 0.00133 0.00051
Mo1 -0.00066 0.00018 -0.00001
Mo2 -0.00052 0.00040 0.00272
Mo3 -0.00067 0.00024 0.00160
Mo4 -0.00392 -0.00030 0.00122
Mo5 0.00018 -0.00054 -0.00069
Mo6 0.00066 0.00020 -0.00095
Mo7 -0.00007 -0.00130 0.00037
Mo8 0.00063 -0.00123 0.00408
Mo9 0.00113 -0.00002 -0.00078
Mo10 0.00066 0.00027 0.00064
Mo11 0.11985 -0.05009 -0.00551
Mo12 -0.03326 0.00377 0.00375
Hf1 -0.00054 -0.00179 0.00014
Hf2 -0.00008 0.00165 -0.00050
Hf3 -0.00003 -0.00077 -0.00099
Hf4 -0.00080 -0.00003 -0.00097
Hf5 0.00088 0.00056 -0.00332
Hf6 0.00007 0.00035 -0.00288
Hf7 -0.00029 0.00210 0.00055
Hf8 -0.00027 -0.00051 0.00199
Hf9 -0.00110 -0.00200 -0.00124
Hf10 -0.00032 0.00014 0.00397
Hf11 0.00056 0.00050 0.00003
Hf12 -0.00035 -0.00041 -0.00087
Hf13 0.00065 -0.00028 -0.00008
Hf14 0.00026 0.00015 -0.00033
Hf15 0.00119 0.00163 -0.00201
Hf16 0.00193 -0.00151 -0.00110
Hf17 -0.00632 -0.00023 0.00022
Hf18 -0.00530 -0.00346 -0.00343
Hf19 -0.00906 0.00299 0.00526
Hf20 -0.00474 -0.00100 0.00064
Hf21 -0.02205 0.00675 -0.00095
Hf22 0.00119 0.00079 0.00529
Hf23 -0.00258 -0.00057 -0.00332
Hf24 -0.03677 0.04207 -0.00261

Mo11 moved by 0.00743 0.01303 0.00001
Ga1 -0.00033 0.00022 -0.00059
Ga2 -0.00012 -0.00048 -0.00019
Ga3 0.00006 0.00115 0.00041
Mo1 -0.00056 0.00033 -0.00022
Mo2 0.00096 -0.00055 0.00123
Mo3 -0.00066 -0.00049 0.00142
Mo4 0.00129 0.00057 0.00093
Mo5 0.00018 -0.00041 -0.00048
Mo6 0.00073 0.00009 -0.00054
Mo7 -0.00024 -0.00049 -0.00001
Mo8 0.00066 -0.00050 0.00385
Mo9 -0.00201 -0.00057 -0.00077
Mo10 0.00098 0.00028 0.00164
Mo11 -0.01546 -0.13412 -0.02322
Mo12 0.04651 0.04040 0.00129
Hf1 -0.00006 -0.00146 -0.00140
Hf2 0.00067 0.00164 -0.00083
Hf3 0.00013 -0.00074 -0.00121
Hf4 -0.00099 -0.00009 -0.00105
Hf5 0.00037 0.00064 -0.00302
Hf6 -0.00030 0.00010 -0.00197
Hf7 -0.00032 0.00203 0.00044
Hf8 -0.00061 -0.00059 0.00200
Hf9 -0.00112 -0.00204 -0.00126
Hf10 -0.00024 0.00004 0.00407
Hf11 0.00077 0.00004 -0.00066
Hf12 -0.00072 0.00022 -0.00028
Hf13 0.00058 -0.00064 0.00036
Hf14 0.00022 0.00025 -0.00059
Hf15 0.00104 0.00140 -0.00100
Hf16 0.00230 -0.00169 -0.00107
Hf17 -0.00185 0.00312 0.00089
Hf18 -0.00096 0.00350 0.00446
Hf19 0.00577 0.00899 -0.00410
Hf20 0.00067 0.00324 -0.00040
Hf21 0.01217 0.00123 0.00163
Hf22 0.00001 0.00088 0.00087
Hf23 0.00521 0.01455 0.01994
Hf24 -0.05475 0.05997 -0.00057

Mo11 moved by -0.00743 -0.01303 -0.00001
Ga1 -0.00027 0.00023 -0.00010
Ga2 0.00021 -0.00025 -0.00006
Ga3 0.00001 0.00135 0.00073
Mo1 -0.00061 0.00018 0.00013
Mo2 -0.00098 0.00071 0.00215
Mo3 0.00082 0.00029 0.00197
Mo4 -0.00141 -0.00057 0.00048
Mo5 0.00015 -0.00059 -0.00073
Mo6 0.00061 0.00021 -0.00115
Mo7 -0.00010 -0.00109 0.00036
Mo8 -0.00013 0.00007 0.00246
Mo9 0.00256 0.00042 -0.00092
Mo10 -0.00176 -0.00035 0.00066
Mo11 0.01449 0.13534 0.02393
Mo12 -0.04590 -0.04095 -0.00313
Hf1 -0.00035 -0.00187 0.00067
Hf2 -0.00025 0.00101 0.00012
Hf3 0.00011 -0.00096 -0.00099
Hf4 -0.00081 0.00013 -0.00097
Hf5 0.00062 0.00065 -0.00291
Hf6 0.00008 0.00030 -0.00391
Hf7 -0.00030 0.00222 0.00061
Hf8 -0.00035 -0.00040 0.00187
Hf9 -0.00117 -0.00193 -0.00129
Hf10 -0.00025 0.00014 0.00376
Hf11 0.00082 0.00076 0.00144
Hf12 -0.00014 -0.00033 -0.00060
Hf13 0.00062 -0.00017 0.00007
Hf14 0.00023 0.00004 -0.00028
Hf15 0.00078 0.00135 -0.00340
Hf16 0.00208 -0.00150 -0.00114
Hf17 -0.00022 -0.00276 -0.00027
Hf18 -0.00006 -0.00316 -0.00331
Hf19 -0.00437 -0.00942 0.00593
Hf20 -0.00230 -0.00293 -0.00305
Hf21 -0.01344 0.00011 -0.00193
Hf22 0.00003 -0.00074 0.00611
Hf23 -0.00354 -0.01373 -0.02449
Hf24 0.05448 -0.06180 0.00118

Mo11 moved by 0.00071 0.00045 0.01498
Ga1 -0.00035 0.00022 -0.00041
Ga2 0.00003 -0.00036 -0.00008
Ga3 0.00000 0.00116 0.00101
Mo1 -0.00057 0.00029 0.00032
Mo2 -0.00092 -0.00045 0.00312
Mo3 0.00056 0.00071 0.00560
Mo4 0.00030 -0.00040 -0.00232
Mo5 0.00020 -0.00059 -0.00068
Mo6 0.00065 0.00023 -0.00097
Mo7 0.00055 -0.00082 0.00109
Mo8 0.00058 0.00011 0.00113
Mo9 -0.00017 0.00007 0.00135
Mo10 -0.00003 -0.00017 0.00184
Mo11 0.00105 -0.03109 -0.10365
Mo12 -0.00428 0.00314 0.02247
Hf1 -0.00048 -0.00052 0.00010
Hf2 0.00001 0.00207 -0.00050
Hf3 0.00019 -0.00099 -0.00115
Hf4 -0.00090 -0.00006 -0.00085
Hf5 0.00045 0.00018 -0.00365
Hf6 -0.00018 0.00076 -0.00228
Hf7 -0.00021 0.00232 0.00043
Hf8 -0.00043 -0.00079 0.00147
Hf9 -0.00106 -0.00229 -0.00145
Hf10 -0.00060 0.00022 0.00337
Hf11 0.00061 -0.00009 -0.00093
Hf12 -0.00041 -0.00081 -0.00051
Hf13 0.00020 -0.00002 0.00014
Hf14 0.00029 0.00002 -0.00041
Hf15 0.00040 0.00235 -0.00278
Hf16 0.00226 -0.00149 -0.00113
Hf17 0.00103 0.00363 0.00621
Hf18 0.00208 -0.00119 0.01041
Hf19 -0.00178 0.00398 0.00633
Hf20 0.00078 0.00525 0.00001
Hf21 -0.00170 -0.00144 0.02213
Hf22 -0.00028 0.00015 0.01137
Hf23 0.00243 0.01161 0.03466
Hf24 -0.00029 0.00512 -0.01082

Mo11 moved by -0.00071 -0.00045 -0.01498
Ga1 -0.00026 0.00021 -0.00029
Ga2 0.00007 -0.00036 -0.00018
Ga3 0.00007 0.00133 0.00013
Mo1 -0.00059 0.00022 -0.00039
Mo2 0.00091 0.00051 0.00030
Mo3 -0.00043 -0.00096 -0.00221
Mo4 -0.00034 0.00035 0.00377
Mo5 0.00012 -0.00040 -0.00055
Mo6 0.00068 0.00007 -0.00075
Mo7 -0.00088 -0.00077 -0.00074
Mo8 -0.00004 -0.00054 0.00520
Mo9 0.00070 -0.00022 -0.00313
Mo10 -0.00078 0.00010 0.00044
Mo11 -0.00141 0.03536 0.10394
Mo12 0.00372 -0.00507 -0.02466
Hf1 0.00011 -0.00286 -0.00075
Hf2 0.00042 0.00060 -0.00025
Hf3 0.00005 -0.00069 -0.00104
Hf4 -0.00090 0.00011 -0.00118
Hf5 0.00060 0.00108 -0.00235
Hf6 -0.00003 -0.00035 -0.00351
Hf7 -0.00042 0.00191 0.00061
Hf8 -0.00051 -0.00019 0.00241
Hf9 -0.00123 -0.00166 -0.00110
Hf10 0.00012 -0.00004 0.00447
Hf11 0.00100 0.00085 0.00174
Hf12 -0.00046 0.00070 -0.00040
Hf13 0.00099 -0.00078 0.00028
Hf14 0.00017 0.00025 -0.00045
Hf15 0.00138 0.00046 -0.00162
Hf16 0.00213 -0.00170 -0.00109
Hf17 -0.00314 -0.00364 -0.00532
Hf18 -0.00277 0.00181 -0.00905
Hf19 0.00339 -0.00446 -0.00428
Hf20 -0.00229 -0.00485 -0.00363
Hf21 0.00043 0.00218 -0.02370
Hf22 0.00046 0.00007 -0.00399
Hf23 -0.00163 -0.01130 -0.03865
Hf24 0.00058 -0.00732 0.01196

Mo12 moved by 0.01500 0.00000 0.00001
Ga1 -0.00026 0.00039 -0.00020
Ga2 0.00012 -0.00041 -0.00021
Ga3 -0.00007 0.00126 0.00059
Mo1 -0.00061 0.00022 0.00000
Mo2 -0.00075 0.00059 0.00099
Mo3 -0.00094 -0.00025 0.00013
Mo4 -0.00067 0.00184 0.00093
Mo5 0.00016 -0.00056 -0.00068
Mo6 0.00068 0.00017 -0.00098
Mo7 -0.00005 -0.00078 0.00049
Mo8 0.00071 -0.00182 0.00367
Mo9 0.00072 -0.00137 -0.00102
Mo10 0.00151 -0.00259 0.00043
Mo11 0.03299 0.03547 -0.00643
Mo12 -0.21811 -0.00412 0.02674
Hf1 -0.00009 -0.00206 -0.00008
Hf2 0.00105 0.00182 0.00006
Hf3 0.00009 -0.00102 -0.00106
Hf4 -0.00083 0.00006 -0.00097
Hf5 0.00045 0.00093 -0.00247
Hf6 -0.00052 0.00037 -0.00366
Hf7 -0.00038 0.00218 0.00065
Hf8 -0.00057 -0.00057 0.00189
Hf9 -0.00126 -0.00205 -0.00121
Hf10 -0.00033 0.00018 0.00405
Hf11 -0.00010 0.00029 0.00197
Hf12 -0.00036 -0.00035 -0.00002
Hf13 0.00102 -0.00048 -0.00002
Hf14 0.00022 0.00018 -0.00031
Hf15 0.00119 0.00145 -0.00379
Hf16 0.00200 -0.00129 -0.00142
Hf17 0.00367 -0.00275 0.00113
Hf18 0.00149 -0.00549 0.00010
Hf19 0.01386 0.00219 0.00092
Hf20 0.00209 -0.00118 -0.00573
Hf21 0.00896 -0.00348 0.00021
Hf22 0.00069 0.00238 0.00407
Hf23 0.01099 0.00811 -0.02286
Hf24 0.14127 -0.02744 0.00412

Mo12 moved by -0.01500 0.00000 -0.00001
Ga1 -0.00035 0.00004 -0.00051
Ga2 -0.00002 -0.00032 -0.00004
Ga3 0.00014 0.00122 0.00055
Mo1 -0.00055 0.00029 -0.00008
Mo2 0.00081 -0.00031 0.00256
Mo3 0.00102 0.00006 0.00331
Mo4 0.00058 -0.00186 0.00051
Mo5 0.00016 -0.00044 -0.00053
Mo6 0.00065 0.00012 -0.00072
Mo7 -0.00029 -0.00082 -0.00015
Mo8 -0.00013 0.00125 0.00242
Mo9 -0.00015 0.00122 -0.00069
Mo10 -0.00229 0.00245 0.00187
Mo11 -0.03252 -0.03346 0.00672
Mo12 0.21764 0.00280 -0.02865
Hf1 -0.00030 -0.00130 -0.00066
Hf2 -0.00064 0.00084 -0.00081
Hf3 0.00014 -0.00066 -0.00115
Hf4 -0.00096 -0.00001 -0.00108
Hf5 0.00057 0.00035 -0.00346
Hf6 0.00033 0.00003 -0.00223
Hf7 -0.00024 0.00205 0.00036
Hf8 -0.00037 -0.00040 0.00204
Hf9 -0.00103 -0.00191 -0.00132
Hf10 -0.00016 0.00002 0.00380
Hf11 0.00172 0.00051 -0.00116
Hf12 -0.00052 0.00024 -0.00089
Hf13 0.00019 -0.00030 0.00042
Hf14 0.00023 0.00010 -0.00056
Hf15 0.00059 0.00134 -0.00058
Hf16 0.00237 -0.00192 -0.00080
Hf17 -0.00594 0.00301 -0.00044
Hf18 -0.00217 0.00590 0.00077
Hf19 -0.01247 -0.00281 0.00114
Hf20 -0.00355 0.00142 0.00230
Hf21 -0.01044 0.00452 -0.00079
Hf22 -0.00061 -0.00220 0.00299
Hf23 -0.01001 -0.00742 0.01876
Hf24 -0.14145 0.02634 -0.00323

Mo12 moved by 0.00743 0.01303 0.00001
Ga1 -0.00039 0.00038 -0.00005
Ga2 0.00036 -0.00032 -0.00041
Ga3 0.00003 0.00131 0.00085
Mo1 -0.00062 0.00019 0.00001
Mo2 -0.00127 0.00081 0.00209
Mo3 -0.00029 0.00011 0.00138
Mo4 -0.00070 0.00106 0.00082
Mo5 0.00018 -0.00057 -0.00065
Mo6 0.00064 0.00019 -0.00108
Mo7 -0.00036 -0.00097 0.00051
Mo8 0.00002 -0.00127 0.00319
Mo9 0.00111 -0.00216 -0.00115
Mo10 -0.00042 0.00120 0.00094
Mo11 0.01212 0.06057 -0.00061
Mo12 -0.11081 -0.07945 0.02073
Hf1 -0.00025 -0.00203 0.00052
Hf2 0.00098 0.00166 -0.00012
Hf3 0.00012 -0.00084 -0.00093
Hf4 -0.00093 0.00008 -0.00096
Hf5 0.00038 0.00081 -0.00298
Hf6 -0.00030 -0.00017 -0.00383
Hf7 -0.00034 0.00215 0.00082
Hf8 -0.00034 -0.00062 0.00199
Hf9 -0.00113 -0.00192 -0.00125
Hf10 -0.00023 0.00011 0.00386
Hf11 0.00089 0.00012 0.00162
Hf12 -0.00018 -0.00056 -0.00030
Hf13 0.00091 -0.00028 0.00014
Hf14 0.00015 0.00016 -0.00029
Hf15 0.00048 0.00153 -0.00375
Hf16 0.00206 -0.00133 -0.00162
Hf17 0.00224 0.00178 0.00023
Hf18 0.00084 0.00063 -0.00362
Hf19 0.00632 0.00853 0.00564
Hf20 0.00127 0.00338 -0.00314
Hf21 -0.00616 0.01228 -0.00160
Hf22 0.00074 0.00066 0.00592
Hf23 0.01069 0.01139 -0.02437
Hf24 0.08221 -0.01861 0.00146

Mo12 moved by -0.00743 -0.01303 -0.00001
Ga1 -0.00023 0.00005 -0.00065
Ga2 -0.00027 -0.00041 0.00016
Ga3 0.00003 0.00119 0.00029
Mo1 -0.00055 0.00032 -0.00010
Mo2 0.00132 -0.00054 0.00131
Mo3 0.00035 -0.00029 0.00215
Mo4 0.00061 -0.00110 0.00057
Mo5 0.00015 -0.00043 -0.00057
Mo6 0.00069 0.00010 -0.00063
Mo7 0.00002 -0.00063 -0.00012
Mo8 0.00055 0.00070 0.00297
Mo9 -0.00055 0.00204 -0.00054
Mo10 -0.00040 -0.00127 0.00139
Mo11 -0.01250 -0.05943 0.00097
Mo12 0.11111 0.07934 -0.02236
Hf1 -0.00017 -0.00136 -0.00122
Hf2 -0.00057 0.00104 -0.00062
Hf3 0.00012 -0.00084 -0.00128
Hf4 -0.00087 -0.00004 -0.00109
Hf5 0.00064 0.00052 -0.00294
Hf6 0.00016 0.00059 -0.00206
Hf7 -0.00028 0.00207 0.00019
Hf8 -0.00060 -0.00036 0.00197
Hf9 -0.00116 -0.00205 -0.00129
Hf10 -0.00026 0.00008 0.00399
Hf11 0.00068 0.00067 -0.00087
Hf12 -0.00067 0.00041 -0.00058
Hf13 0.00029 -0.00051 0.00026
Hf14 0.00031 0.00012 -0.00057
Hf15 0.00134 0.00125 -0.00065
Hf16 0.00233 -0.00186 -0.00061
Hf17 -0.00449 -0.00164 0.00044
Hf18 -0.00170 -0.00002 0.00473
Hf19 -0.00496 -0.00900 -0.00375
Hf20 -0.00287 -0.00303 -0.00029
Hf21 0.00460 -0.01133 0.00129
Hf22 -0.00065 -0.00043 0.00108
Hf23 -0.00945 -0.01117 0.01983
Hf24 -0.08211 0.01727 -0.00079

Mo12 moved by 0.00071 0.00045 0.01498
Ga1 -0.00030 -0.00014 -0.00036
Ga2 0.00007 -0.00006 -0.00014
Ga3 0.00025 0.00130 0.00076
Mo1 -0.00053 0.00030 0.00006
Mo2 0.00024 0.00103 0.00331
Mo3 -0.00052 -0.00036 -0.00021
Mo4 0.00028 -0.00010 0.00149
Mo5 0.00011 -0.00046 -0.00053
Mo6 0.00061 0.00013 -0.00072
Mo7 -0.00061 -0.00090 0.00056
Mo8 -0.00022 -0.00110 0.00726
Mo9 0.00019 0.00010 0.00114
Mo10 -0.00010 0.00008 -0.00182
Mo11 -0.00339 0.00977 0.02354
Mo12 0.01634 0.00513 -0.10159
Hf1 -0.00159 -0.00154 -0.00028
Hf2 -0.00044 0.00086 -0.00039
Hf3 0.00013 -0.00080 -0.00104
Hf4 -0.00083 -0.00014 -0.00098
Hf5 0.00116 0.00075 -0.00356
Hf6 -0.00019 0.00013 -0.00230
Hf7 -0.00024 0.00212 0.00084
Hf8 -0.00031 -0.00063 0.00135
Hf9 -0.00113 -0.00231 -0.00109
Hf10 -0.00032 0.00008 0.00357
Hf11 0.00097 0.00051 -0.00003
Hf12 -0.00005 -0.00023 -0.00099
Hf13 0.00070 -0.00017 0.00014
Hf14 0.00027 0.00020 -0.00045
Hf15 -0.00001 0.00159 -0.00263
Hf16 0.00244 -0.00116 -0.00162
Hf17 -0.00187 -0.00338 0.00648
Hf18 0.00233 -0.00085 0.01062
Hf19 -0.00350 0.00036 0.00626
Hf20 -0.00467 -0.00325 -0.00035
Hf21 -0.00130 0.00298 0.02144
Hf22 0.00012 0.00039 0.01225
Hf23 -0.00718 -0.00585 0.03351
Hf24 0.00310 -0.00438 -0.01348

Mo12 moved by -0.00071 -0.00045 -0.01498
Ga1 -0.00031 0.00056 -0.00034
Ga2 0.00004 -0.00066 -0.00015
Ga3 -0.00019 0.00118 0.00040
Mo1 -0.00063 0.00022 -0.00015
Mo2 -0.00008 -0.00076 0.00014
Mo3 0.00054 0.00014 0.00377
Mo4 -0.00034 0.00009 -0.00016
Mo5 0.00022 -0.00055 -0.00068
Mo6 0.00073 0.00016 -0.00099
Mo7 0.00026 -0.00069 -0.00015
Mo8 0.00084 0.00066 -0.00116
Mo9 0.00036 -0.00017 -0.00293
Mo10 -0.00067 -0.00020 0.00420
Mo11 0.00366 -0.00715 -0.02328
Mo12 -0.01835 -0.00714 0.09924
Hf1 0.00123 -0.00183 -0.00041
Hf2 0.00088 0.00176 -0.00036
Hf3 0.00013 -0.00089 -0.00114
Hf4 -0.00097 0.00020 -0.00106
Hf5 -0.00013 0.00053 -0.00241
Hf6 -0.00002 0.00030 -0.00353
Hf7 -0.00039 0.00211 0.00019
Hf8 -0.00066 -0.00036 0.00257
Hf9 -0.00116 -0.00165 -0.00144
Hf10 -0.00016 0.00012 0.00426
Hf11 0.00067 0.00029 0.00086
Hf12 -0.00082 0.00012 0.00010
Hf13 0.00050 -0.00062 0.00027
Hf14 0.00018 0.00006 -0.00041
Hf15 0.00175 0.00117 -0.00176
Hf16 0.00194 -0.00204 -0.00066
Hf17 0.00005 0.00375 -0.00551
Hf18 -0.00323 0.00106 -0.00929
Hf19 0.00506 -0.00098 -0.00414
Hf20 0.00300 0.00344 -0.00330
Hf21 0.00009 -0.00184 -0.02311
Hf22 -0.00005 -0.00034 -0.00486
Hf23 0.00847 0.00704 -0.03728
Hf24 -0.00246 0.00288 0.01468

Hf1 moved by 0.01500 0.00000 0.00001
Ga1 0.00906 -0.00075 -0.00995
Ga2 0.00911 0.00063 0.00946
Ga3 0.00008 0.00124 0.00056
Mo1 -0.00054 0.00021 -0.00014
Mo2 0.00502 -0.00089 0.00206
Mo3 0.00483 0.00022 0.00167
Mo4 -0.00006 -0.00001 0.00068
Mo5 0.00034 -0.00047 -0.00081
Mo6 0.00102 -0.00009 -0.00075
Mo7 -0.00005 -0.00083 0.00022
Mo8 0.00617 -0.00017 0.00292
Mo9 0.00026 -0.00006 -0.00090
Mo10 -0.00031 -0.00005 0.00117
Mo11 0.00022 0.00114 -0.00021
Mo12 -0.00006 -0.00074 -0.00249
Hf1 -0.10337 -0.00196 -0.00062
Hf2 0.04025 0.00059 -0.00025
Hf3 -0.00023 -0.00119 -0.00111
Hf4 -0.00150 0.00014 -0.00097
Hf5 0.00145 0.00152 -0.00396
Hf6 0.03326 0.00092 -0.00221
Hf7 0.00111 0.00212 0.00046
Hf8 0.00199 -0.00035 0.00218
Hf9 -0.00117 -0.00210 -0.00138
Hf10 -0.00019 0.00018 0.00392
Hf11 0.00080 0.00043 0.00032
Hf12 -0.00040 -0.00008 -0.00038
Hf13 0.00057 -0.00033 0.00029
Hf14 -0.00007 0.00023 -0.00032
Hf15 0.00092 0.00137 -0.00227
Hf16 0.00209 -0.00163 -0.00112
Hf17 -0.00136 0.00005 0.00022
Hf18 -0.00031 0.00020 0.00053
Hf19 -0.00149 -0.00072 0.00136
Hf20 -0.00756 0.00044 -0.00155
Hf21 -0.00030 0.00055 -0.00013
Hf22 -0.00009 0.00013 0.00323
Hf23 0.00045 0.00077 -0.00126
Hf24 0.00007 -0.00065 0.00152

Hf1 moved by -0.01500 0.00000 -0.00001
Ga1 -0.00963 0.00104 0.00891
Ga2 -0.00904 -0.00151 -0.01004
Ga3 -0.00002 0.00124 0.00059
Mo1 -0.00062 0.00032 0.00005
Mo2 -0.00514 0.00108 0.00176
Mo3 -0.00457 -0.00039 0.00206
Mo4 -0.00001 -0.00002 0.00073
Mo5 -0.00002 -0.00053 -0.00039
Mo6 0.00031 0.00037 -0.00094
Mo7 -0.00027 -0.00076 0.00014
Mo8 -0.00566 -0.00062 0.00313
Mo9 0.00029 -0.00007 -0.00074
Mo10 -0.00048 -0.00004 0.00118
Mo11 -0.00043 0.00118 0.00041
Mo12 -0.00027 -0.00053 0.00034
Hf1 0.10277 -0.00003 -0.00017
Hf2 -0.03967 0.00001 -0.00094
Hf3 0.00048 -0.00055 -0.00111
Hf4 -0.00029 -0.00011 -0.00102
Hf5 -0.00040 0.00028 -0.00266
Hf6 -0.03343 0.00042 -0.00262
Hf7 -0.00174 0.00220 0.00060
Hf8 -0.00294 -0.00080 0.00177
Hf9 -0.00112 -0.00187 -0.00118
Hf10 -0.00030 0.00001 0.00392
Hf11 0.00080 0.00038 0.00044
Hf12 -0.00047 -0.00002 -0.00050
Hf13 0.00064 -0.00046 0.00012
Hf14 0.00053 0.00006 -0.00055
Hf15 0.00084 0.00139 -0.00216
Hf16 0.00231 -0.00157 -0.00110
Hf17 -0.00072 0.00016 -0.00003
Hf18 -0.00039 0.00018 -0.00004
Hf19 0.00295 0.00021 0.00102
Hf20 0.00612 -0.00024 -0.00146
Hf21 -0.00100 0.00050 -0.00063
Hf22 0.00015 0.00005 0.00370
Hf23 0.00067 -0.00006 -0.00216
Hf24 -0.00024 -0.00087 -0.00046

Hf1 moved by 0.00743 0.01303 0.00001
Ga1 -0.00040 0.00288 0.00195
Ga2 0.00904 0.00330 0.01118
Ga3 0.00007 0.00131 0.00047
Mo1 -0.00056 0.00055 -0.00031
Mo2 0.00189 0.00565 0.00129
Mo3 0.00257 0.00684 0.00131
Mo4 -0.00009 0.00001 0.00072
Mo5 0.00015 -0.00047 -0.00063
Mo6 0.00089 -0.00003 -0.00081
Mo7 0.00007 -0.00081 0.00046
Mo8 0.00318 0.00490 0.00703
Mo9 0.00024 -0.00009 -0.00085
Mo10 -0.00031 -0.00003 0.00121
Mo11 0.00015 0.00129 0.00097
Mo12 -0.00045 -0.00086 -0.00164
Hf1 -0.05155 -0.10922 -0.01727
Hf2 0.01911 0.05513 -0.00306
Hf3 0.00023 -0.00085 -0.00495
Hf4 -0.00115 -0.00015 -0.00104
Hf5 0.00193 0.00760 -0.01022
Hf6 0.01724 0.02711 0.00224
Hf7 0.00011 0.00264 0.00235
Hf8 0.00070 0.00300 0.00872
Hf9 -0.00118 -0.00177 -0.00093
Hf10 -0.00035 -0.00007 0.00397
Hf11 0.00083 0.00044 0.00033
Hf12 -0.00045 -0.00003 -0.00033
Hf13 0.00052 -0.00051 0.00018
Hf14 0.00006 0.00011 -0.00020
Hf15 0.00087 0.00138 -0.00215
Hf16 0.00214 -0.00159 -0.00132
Hf17 -0.00124 -0.00016 0.00019
Hf18 -0.00030 0.00035 0.00021
Hf19 -0.00103 -0.00322 0.00111
Hf20 -0.00364 -0.00563 -0.00145
Hf21 -0.00045 0.00087 -0.00040
Hf22 -0.00003 0.00012 0.00339
Hf23 0.00093 0.00036 -0.00233
Hf24 0.00023 -0.00035 0.00064

Hf1 moved by -0.00743 -0.01303 -0.00001
Ga1 -0.00040 -0.00237 -0.00250
Ga2 -0.00904 -0.00401 -0.01197
Ga3 0.00000 0.00117 0.00067
Mo1 -0.00060 -0.00003 0.00025
Mo2 -0.00210 -0.00536 0.00213
Mo3 -0.00240 -0.00687 0.00244
Mo4 0.00002 -0.00004 0.00070
Mo5 0.00018 -0.00055 -0.00059
Mo6 0.00043 0.00031 -0.00088
Mo7 -0.00040 -0.00080 -0.00007
Mo8 -0.00282 -0.00551 -0.00070
Mo9 0.00031 -0.00004 -0.00078
Mo10 -0.00047 -0.00006 0.00115
Mo11 -0.00037 0.00102 -0.00074
Mo12 0.00011 -0.00045 -0.00054
Hf1 0.05226 0.10423 0.01626
Hf2 -0.02045 -0.05074 0.00208
Hf3 0.00000 -0.00084 0.00279
Hf4 -0.00068 0.00022 -0.00101
Hf5 -0.00048 -0.00632 0.00377
Hf6 -0.01656 -0.02713 -0.00712
Hf7 -0.00073 0.00163 -0.00136
Hf8 -0.00162 -0.00388 -0.00497
Hf9 -0.00111 -0.00220 -0.00162
Hf10 -0.00016 0.00027 0.00389
Hf11 0.00077 0.00037 0.00044
Hf12 -0.00043 -0.00007 -0.00055
Hf13 0.00069 -0.00029 0.00021
Hf14 0.00041 0.00017 -0.00069
Hf15 0.00089 0.00137 -0.00227
Hf16 0.00225 -0.00161 -0.00090
Hf17 -0.00084 0.00036 0.00002
Hf18 -0.00041 0.00003 0.00028
Hf19 0.00252 0.00268 0.00124
Hf20 0.00221 0.00586 -0.00158
Hf21 -0.00087 0.00018 -0.00036
Hf22 0.00008 0.00006 0.00354
Hf23 0.00017 0.00038 -0.00111
Hf24 -0.00036 -0.00115 0.00044

Hf1 moved by 0.00071 0.00045 0.01498
Ga1 -0.01532 0.00476 0.02298
Ga2 0.01605 0.00484 0.02402
Ga3 0.00000 0.00125 0.00055
Mo1 -0.00065 0.00051 0.00057
Mo2 0.00847 -0.00395 0.01939
Mo3 -0.00813 -0.00391 0.02133
Mo4 -0.00005 0.00003 0.00088
Mo5 0.00150 0.00021 -0.00077
Mo6 -0.00066 0.00089 -0.00127
Mo7 0.00000 -0.00088 0.00056
Mo8 -0.00002 0.00887 0.02681
Mo9 0.00040 -0.00014 -0.00072
Mo10 -0.00042 -0.00004 0.00125
Mo11 -0.00059 0.00021 0.00062
Mo12 0.00014 0.00021 -0.00110
Hf1 -0.00521 -0.02422 -0.12791
Hf2 0.00196 0.00633 -0.00257
Hf3 -0.00013 0.00312 -0.00004
Hf4 -0.00077 0.00017 -0.00117
Hf5 0.00035 -0.00102 0.00213
Hf6 0.00203 0.00594 0.01110
Hf7 -0.00016 0.00474 0.00259
Hf8 -0.00039 -0.00639 0.00705
Hf9 -0.00106 -0.00212 -0.00196
Hf10 -0.00024 0.00034 0.00427
Hf11 0.00083 0.00046 0.00042
Hf12 -0.00041 0.00000 -0.00055
Hf13 0.00041 -0.00045 0.00031
Hf14 0.00023 0.00047 -0.00024
Hf15 0.00076 0.00135 -0.00220
Hf16 0.00235 -0.00166 -0.00119
Hf17 -0.00103 0.00000 -0.00052
Hf18 -0.00053 0.00041 0.00160
Hf19 0.00109 -0.00042 0.00123
Hf20 -0.00077 -0.00044 -0.00031
Hf21 -0.00060 0.00040 -0.00200
Hf22 -0.00001 0.00004 0.00387
Hf23 0.00085 0.00054 -0.00967
Hf24 -0.00028 -0.00045 0.00065

Hf1 moved by -0.00071 -0.00045 -0.01498
Ga1 0.01534 -0.00482 -0.02474
Ga2 -0.01666 -0.00610 -0.02550
Ga3 0.00006 0.00123 0.00059
Mo1 -0.00050 -0.00002 -0.00065
Mo2 -0.00799 0.00386 -0.01507
Mo3 0.00780 0.00344 -0.01711
Mo4 -0.00001 -0.00006 0.00054
Mo5 -0.00118 -0.00121 -0.00045
Mo6 0.00199 -0.00061 -0.00043
Mo7 -0.00032 -0.00071 -0.00020
Mo8 0.00056 -0.00871 -0.01973
Mo9 0.00014 0.00002 -0.00091
Mo10 -0.00036 -0.00006 0.00111
Mo11 0.00035 0.00203 -0.00037
Mo12 -0.00042 -0.00144 -0.00103
Hf1 0.00485 0.02153 0.12709
Hf2 -0.00153 -0.00371 0.00192
Hf3 0.00039 -0.00477 -0.00240
Hf4 -0.00103 -0.00016 -0.00091
Hf5 0.00065 0.00258 -0.00815
Hf6 -0.00212 -0.00555 -0.01682
Hf7 -0.00047 -0.00048 -0.00152
Hf8 -0.00056 0.00550 -0.00303
Hf9 -0.00124 -0.00185 -0.00058
Hf10 -0.00025 -0.00014 0.00355
Hf11 0.00078 0.00034 0.00034
Hf12 -0.00046 -0.00011 -0.00033
Hf13 0.00080 -0.00036 0.00012
Hf14 0.00023 -0.00020 -0.00061
Hf15 0.00099 0.00141 -0.00222
Hf16 0.00205 -0.00153 -0.00104
Hf17 -0.00106 0.00021 0.00070
Hf18 -0.00017 -0.00003 -0.00105
Hf19 0.00038 -0.00010 0.00118
Hf20 -0.00070 0.00066 -0.00286
Hf21 -0.00072 0.00066 0.00118
Hf22 0.00005 0.00015 0.00309
Hf23 0.00020 0.00019 0.00583
Hf24 0.00015 -0.00105 0.00045

Hf2 moved by 0.01500 0.00000 0.00001
Ga1 0.00942 -0.00111 0.00971
Ga2 0.00974 0.00144 -0.01090
Ga3 0.00000 0.00120 0.00054
Mo1 -0.00036 0.00023 0.00001
Mo2 0.00714 -0.00305 -0.00116
Mo3 0.00680 0.00265 0.00494
Mo4 0.00003 0.00001 0.00080
Mo5 0.00036 -0.00030 -0.00056
Mo6 0.00066 0.00011 -0.00099
Mo7 -0.00021 -0.00075 -0.00021
Mo8 0.00386 -0.00009 0.00341
Mo9 0.00026 -0.00004 -0.00098
Mo10 -0.00039 -0.00011 0.00121
Mo11 0.00018 0.00153 -0.00015
Mo12 0.00067 -0.00024 -0.00182
Hf1 0.03969 -0.00068 -0.00069
Hf2 -0.10378 0.00012 0.00034
Hf3 0.00138 -0.00093 -0.00117
Hf4 -0.00126 -0.00014 -0.00114
Hf5 0.00287 0.00020 -0.00293
Hf6 0.03236 0.00068 -0.00333
Hf7 -0.00021 0.00203 0.00055
Hf8 0.00098 -0.00017 0.00215
Hf9 -0.00109 -0.00209 -0.00099
Hf10 -0.00026 0.00012 0.00408
Hf11 0.00080 0.00036 0.00039
Hf12 -0.00046 -0.00003 -0.00047
Hf13 0.00061 -0.00047 0.00019
Hf14 0.00011 0.00026 -0.00049
Hf15 0.00085 0.00139 -0.00209
Hf16 0.00231 -0.00162 -0.00101
Hf17 -0.00115 0.00019 0.00008
Hf18 -0.00041 0.00006 0.00034
Hf19 0.00162 -0.00023 0.00174
Hf20 -0.00754 0.00000 -0.00163
Hf21 -0.00100 0.00058 -0.00015
Hf22 0.00021 0.00000 0.00353
Hf23 -0.00489 0.00013 -0.00168
Hf24 0.00008 -0.00127 0.00055

Hf2 moved by -0.01500 0.00000 -0.00001
Ga1 -0.01010 0.00163 -0.01076
Ga2 -0.00957 -0.00207 0.01031
Ga3 0.00006 0.00128 0.00060
Mo1 -0.00080 0.00028 -0.00009
Mo2 -0.00707 0.00343 0.00501
Mo3 -0.00671 -0.00262 -0.00118
Mo4 -0.00010 -0.00004 0.00062
Mo5 -0.00002 -0.00069 -0.00065
Mo6 0.00066 0.00018 -0.00070
Mo7 -0.00011 -0.00083 0.00058
Mo8 -0.00335 -0.00047 0.00262
Mo9 0.00029 -0.00008 -0.00066
Mo10 -0.00040 0.00002 0.00115
Mo11 -0.00038 0.00079 0.00031
Mo12 -0.00102 -0.00106 -0.00039
Hf1 -0.04023 -0.00061 -0.00041
Hf2 0.10438 0.00106 -0.00119
Hf3 -0.00112 -0.00084 -0.00105
Hf4 -0.00054 0.00018 -0.00081
Hf5 -0.00186 0.00060 -0.00371
Hf6 -0.03257 -0.00113 -0.00138
Hf7 -0.00043 0.00228 0.00047
Hf8 -0.00194 -0.00058 0.00170
Hf9 -0.00120 -0.00187 -0.00155
Hf10 -0.00023 0.00008 0.00374
Hf11 0.00080 0.00044 0.00038
Hf12 -0.00042 -0.00007 -0.00040
Hf13 0.00059 -0.00033 0.00022
Hf14 0.00035 0.00002 -0.00039
Hf15 0.00091 0.00137 -0.00234
Hf16 0.00209 -0.00159 -0.00121
Hf17 -0.00093 0.00001 0.00012
Hf18 -0.00030 0.00031 0.00017
Hf19 -0.00016 -0.00030 0.00067
Hf20 0.00610 0.00024 -0.00138
Hf21 -0.00032 0.00048 -0.00060
Hf22 -0.00015 0.00019 0.00339
Hf23 0.00600 0.00054 -0.00173
Hf24 -0.00022 -0.00021 0.00052

Hf2 moved by 0.00743 0.01303 0.00001
Ga1 -0.00035 0.00241 -0.00231
Ga2 0.01010 0.00351 -0.01304
Ga3 0.00002 0.00117 0.00049
Mo1 -0.00052 0.00048 0.00047
Mo2 0.00303 0.00361 0.00252
Mo3 0.00385 0.00613 0.00568
Mo4 -0.00001 0.00005 0.00076
Mo5 0.00018 -0.00055 -0.00075
Mo6 0.00083 0.00011 -0.00115
Mo7 -0.00015 -0.00070 -0.00001
Mo8 0.00175 0.00844 -0.00371
Mo9 0.00034 -0.00004 -0.00080
Mo10 -0.00042 -0.00011 0.00114
Mo11 -0.00024 0.00181 0.00063
Mo12 0.00068 -0.00038 -0.00185
Hf1 0.02071 0.05021 0.00223
Hf2 -0.05239 -0.10216 0.01736
Hf3 0.00057 -0.00064 -0.00250
Hf4 -0.00108 -0.00024 -0.00080
Hf5 0.00117 0.00767 0.00345
Hf6 0.01630 0.02650 -0.00703
Hf7 -0.00016 0.00220 0.00375
Hf8 0.00033 0.00355 -0.00547
Hf9 -0.00117 -0.00242 -0.00147
Hf10 -0.00020 0.00029 0.00379
Hf11 0.00085 0.00040 0.00040
Hf12 -0.00043 -0.00001 -0.00047
Hf13 0.00054 -0.00057 0.00025
Hf14 0.00020 0.00023 -0.00059
Hf15 0.00074 0.00140 -0.00219
Hf16 0.00223 -0.00159 -0.00092
Hf17 -0.00108 0.00011 -0.00005
Hf18 -0.00046 0.00000 0.00042
Hf19 0.00152 0.00017 0.00164
Hf20 -0.00429 -0.00562 -0.00185
Hf21 -0.00086 0.00017 -0.00056
Hf22 0.00012 0.00007 0.00352
Hf23 -0.00217 -0.00449 -0.00139
Hf24 -0.00008 -0.00118 0.00042

Hf2 moved by -0.00743 -0.01303 -0.00001
Ga1 -0.00006 -0.00211 0.00178
Ga2 -0.00987 -0.00429 0.01219
Ga3 0.00004 0.00131 0.00065
Mo1 -0.00064 0.00002 -0.00053
Mo2 -0.00304 -0.00335 0.00089
Mo3 -0.00356 -0.00638 -0.00194
Mo4 -0.00006 -0.00009 0.00065
Mo5 0.00014 -0.00046 -0.00048
Mo6 0.00051 0.00018 -0.00055
Mo7 -0.00018 -0.00089 0.00040
Mo8 -0.00098 -0.00905 0.00997
Mo9 0.00021 -0.00009 -0.00084
Mo10 -0.00037 0.00002 0.00122
Mo11 0.00001 0.00051 -0.00042
Mo12 -0.00101 -0.00093 -0.00032
Hf1 -0.01940 -0.05533 -0.00315
Hf2 0.05162 0.10659 -0.01836
Hf3 -0.00032 -0.00107 0.00028
Hf4 -0.00069 0.00024 -0.00125
Hf5 -0.00060 -0.00627 -0.00994
Hf6 -0.01725 -0.02576 0.00227
Hf7 -0.00046 0.00204 -0.00266
Hf8 -0.00130 -0.00458 0.00919
Hf9 -0.00111 -0.00156 -0.00107
Hf10 -0.00029 -0.00009 0.00404
Hf11 0.00075 0.00040 0.00036
Hf12 -0.00044 -0.00008 -0.00040
Hf13 0.00067 -0.00023 0.00013
Hf14 0.00025 0.00006 -0.00028
Hf15 0.00102 0.00136 -0.00223
Hf16 0.00216 -0.00162 -0.00130
Hf17 -0.00101 0.00010 0.00026
Hf18 -0.00024 0.00038 0.00008
Hf19 -0.00005 -0.00068 0.00077
Hf20 0.00291 0.00573 -0.00118
Hf21 -0.00045 0.00087 -0.00022
Hf22 -0.00007 0.00012 0.00340
Hf23 0.00320 0.00532 -0.00207
Hf24 -0.00006 -0.00033 0.00065

Hf2 moved by 0.00071 0.00045 0.01498
Ga1 0.01554 -0.00488 0.02389
Ga2 -0.01528 -0.00617 0.02392
Ga3 0.00007 0.00122 0.00071
Mo1 -0.00061 -0.00019 0.00066
Mo2 -0.00847 0.00493 0.01798
Mo3 0.00894 0.00491 0.01864
Mo4 0.00000 -0.00004 0.00057
Mo5 -0.00110 -0.00096 -0.00117
Mo6 0.00192 -0.00037 -0.00101
Mo7 -0.00016 -0.00086 0.00040
Mo8 0.00053 -0.00969 0.02218
Mo9 0.00017 -0.00012 -0.00100
Mo10 -0.00034 -0.00009 0.00102
Mo11 0.00002 0.00053 -0.00001
Mo12 0.00035 -0.00055 -0.00118
Hf1 0.00206 -0.00296 -0.00237
Hf2 -0.00386 0.01737 -0.12707
Hf3 0.00002 -0.00348 0.00124
Hf4 -0.00077 -0.00061 -0.00155
Hf5 0.00085 0.00345 0.00349
Hf6 0.00095 -0.00358 0.01267
Hf7 -0.00066 -0.00201 0.00209
Hf8 -0.00033 0.00557 0.00545
Hf9 -0.00101 -0.00218 -0.00086
Hf10 -0.00014 0.00026 0.00337
Hf11 0.00080 0.00045 0.00028
Hf12 -0.00043 -0.00008 -0.00036
Hf13 0.00054 -0.00020 -0.00001
Hf14 0.00018 -0.00024 -0.00005
Hf15 0.00096 0.00137 -0.00198
Hf16 0.00214 -0.00163 -0.00112
Hf17 -0.00116 0.00019 -0.00010
Hf18 -0.00007 -0.00001 -0.00032
Hf19 0.00130 -0.00071 -0.00072
Hf20 -0.00135 0.00032 -0.00048
Hf21 -0.00092 0.00078 0.00030
Hf22 -0.00003 0.00011 0.00348
Hf23 -0.00059 0.00081 -0.00164
Hf24 -0.00006 -0.00066 0.00063

Hf2 moved by -0.00071 -0.00045 -0.01498
Ga1 -0.01685 0.00581 -0.02575
Ga2 0.01600 0.00594 -0.02525
Ga3 -0.00001 0.00127 0.00043
Mo1 -0.00055 0.00071 -0.00075
Mo2 0.00780 -0.00430 -0.01374
Mo3 -0.00812 -0.00464 -0.01446
Mo4 -0.00006 0.00001 0.00085
Mo5 0.00141 -0.00004 -0.00005
Mo6 -0.00058 0.00066 -0.00069
Mo7 -0.00016 -0.00074 -0.00003
Mo8 -0.00001 0.00832 -0.01525
Mo9 0.00038 -0.00001 -0.00063
Mo10 -0.00044 0.00000 0.00134
Mo11 -0.00025 0.00170 0.00019
Mo12 -0.00062 -0.00067 -0.00101
Hf1 -0.00241 -0.00033 0.00178
Hf2 0.00426 -0.01557 0.12647
Hf3 0.00024 0.00179 -0.00344
Hf4 -0.00104 0.00069 -0.00051
Hf5 0.00015 -0.00235 -0.00966
Hf6 -0.00106 0.00401 -0.01827
Hf7 0.00003 0.00624 -0.00125
Hf8 -0.00061 -0.00666 -0.00150
Hf9 -0.00128 -0.00179 -0.00170
Hf10 -0.00036 -0.00006 0.00447
Hf11 0.00080 0.00036 0.00048
Hf12 -0.00044 -0.00002 -0.00052
Hf13 0.00068 -0.00059 0.00043
Hf14 0.00029 0.00053 -0.00079
Hf15 0.00079 0.00139 -0.00245
Hf16 0.00227 -0.00157 -0.00111
Hf17 -0.00092 0.00001 0.00027
Hf18 -0.00064 0.00038 0.00087
Hf19 0.00016 0.00019 0.00308
Hf20 -0.00011 -0.00013 -0.00274
Hf21 -0.00039 0.00027 -0.00113
Hf22 0.00008 0.00007 0.00347
Hf23 0.00168 -0.00007 -0.00189
Hf24 -0.00011 -0.00082 0.00042

Hf3 moved by 0.01500 0.00000 0.00001
Ga1 0.00867 0.00103 -0.01011
Ga2 0.00931 -0.00149 0.00994
Ga3 0.00000 0.00129 0.00042
Mo1 0.00512 0.00095 -0.00037
Mo2 0.00036 0.00024 0.00206
Mo3 0.00038 0.00002 0.00125
Mo4 0.00002 -0.00005 0.00065
Mo5 0.00612 -0.00186 -0.00193
Mo6 0.00737 0.00148 0.00017
Mo7 -0.00006 -0.00135 0.00021
Mo8 0.00000 -0.00039 0.00305
Mo9 0.00019 -0.00004 -0.00075
Mo10 -0.00028 -0.00013 0.00122
Mo11 0.00004 0.00106 0.00016
Mo12 -0.00018 -0.00061 -0.00108
Hf1 -0.00053 -0.00137 -0.00057
Hf2 0.00145 0.00118 -0.00053
Hf3 -0.10200 -0.00140 -0.00022
Hf4 0.03260 0.00090 -0.00145
Hf5 0.00356 0.00058 -0.00335
Hf6 -0.00063 0.00027 -0.00285
Hf7 0.03832 0.00048 -0.00026
Hf8 -0.00081 0.00064 0.00329
Hf9 -0.00576 -0.00170 -0.00081
Hf10 0.00088 -0.00032 0.00364
Hf11 0.00071 0.00052 0.00026
Hf12 -0.00031 -0.00005 -0.00048
Hf13 0.00087 -0.00148 -0.00032
Hf14 -0.00650 0.00033 -0.00059
Hf15 0.00084 0.00143 -0.00193
Hf16 0.00190 -0.00045 -0.00072
Hf17 -0.00104 0.00013 0.00011
Hf18 -0.00032 0.00021 0.00025
Hf19 0.00072 -0.00021 0.00123
Hf20 -0.00071 -0.00002 -0.00142
Hf21 -0.00071 0.00049 -0.00047
Hf22 0.00009 0.00001 0.00355
Hf23 0.00050 0.00036 -0.00168
Hf24 -0.00020 -0.00069 0.00045

Hf3 moved by -0.01500 0.00000 -0.00001
Ga1 -0.00935 -0.00073 0.00969
Ga2 -0.00914 0.00062 -0.00994
Ga3 0.00007 0.00119 0.00072
Mo1 -0.00630 -0.00054 0.00029
Mo2 -0.00041 -0.00001 0.00142
Mo3 -0.00018 -0.00014 0.00212
Mo4 -0.00008 0.00001 0.00076
Mo5 -0.00587 0.00077 0.00040
Mo6 -0.00595 -0.00126 -0.00217
Mo7 -0.00025 -0.00025 0.00021
Mo8 0.00052 -0.00023 0.00303
Mo9 0.00036 -0.00010 -0.00088
Mo10 -0.00051 0.00003 0.00113
Mo11 -0.00027 0.00121 0.00003
Mo12 -0.00014 -0.00064 -0.00108
Hf1 0.00018 -0.00203 -0.00007
Hf2 -0.00105 0.00158 -0.00021
Hf3 0.10213 0.00097 -0.00191
Hf4 -0.03437 0.00008 -0.00148
Hf5 -0.00255 0.00053 -0.00260
Hf6 0.00044 0.00015 -0.00304
Hf7 -0.03888 0.00173 0.00171
Hf8 -0.00011 -0.00116 0.00125
Hf9 0.00346 -0.00223 -0.00179
Hf10 -0.00136 0.00052 0.00411
Hf11 0.00090 0.00028 0.00050
Hf12 -0.00056 -0.00004 -0.00039
Hf13 0.00034 0.00070 0.00074
Hf14 0.00694 -0.00006 -0.00033
Hf15 0.00090 0.00133 -0.00249
Hf16 0.00248 -0.00276 -0.00152
Hf17 -0.00103 0.00008 0.00008
Hf18 -0.00039 0.00017 0.00027
Hf19 0.00077 -0.00033 0.00117
Hf20 -0.00074 0.00025 -0.00166
Hf21 -0.00060 0.00056 -0.00032
Hf22 -0.00004 0.00017 0.00339
Hf23 0.00058 0.00039 -0.00178
Hf24 0.00005 -0.00081 0.00061

Hf3 moved by 0.00743 0.01303 0.00001
Ga1 0.00890 0.00368 -0.01155
Ga2 -0.00042 0.00208 -0.00201
Ga3 -0.00008 0.00133 0.00049
Mo1 0.00208 0.00725 -0.00430
Mo2 0.00011 0.00010 0.00177
Mo3 0.00043 -0.00006 0.00140
Mo4 0.00000 -0.00003 0.00072
Mo5 0.00310 0.00563 -0.00070
Mo6 0.00394 0.00785 0.00036
Mo7 0.00007 -0.00168 -0.00093
Mo8 0.00007 0.00021 0.00341
Mo9 0.00019 -0.00005 -0.00080
Mo10 -0.00023 -0.00020 0.00127
Mo11 -0.00010 0.00124 0.00000
Mo12 -0.00032 -0.00053 -0.00104
Hf1 -0.00062 -0.00137 0.00295
Hf2 0.00077 0.00148 -0.00272
Hf3 -0.05098 -0.10562 0.01611
Hf4 0.01699 0.02625 -0.00562
Hf5 0.00239 0.00367 -0.00924
Hf6 -0.00046 -0.00017 -0.00273
Hf7 0.01740 0.05391 0.00332
Hf8 0.00021 0.00562 0.00885
Hf9 -0.00299 -0.00649 -0.00053
Hf10 0.00062 0.00042 0.00376
Hf11 0.00082 0.00054 0.00022
Hf12 -0.00029 -0.00002 -0.00047
Hf13 0.00066 -0.00057 0.00013
Hf14 -0.00328 -0.00554 -0.00082
Hf15 0.00076 0.00150 -0.00186
Hf16 0.00166 -0.00069 -0.00086
Hf17 -0.00098 0.00005 0.00013
Hf18 -0.00035 0.00028 0.00028
Hf19 0.00080 -0.00016 0.00090
Hf20 -0.00074 0.00019 -0.00172
Hf21 -0.00060 0.00051 -0.00035
Hf22 0.00004 0.00010 0.00354
Hf23 0.00052 0.00018 -0.00200
Hf24 -0.00009 -0.00086 0.00067

Hf3 moved by -0.00743 -0.01303 -0.00001
Ga1 -0.00961 -0.00326 0.01129
Ga2 0.00035 -0.00276 0.00154
Ga3 0.00014 0.00116 0.00067
Mo1 -0.00344 -0.00672 0.00395
Mo2 -0.00016 0.00013 0.00172
Mo3 -0.00025 -0.00005 0.00196
Mo4 -0.00006 0.00000 0.00069
Mo5 -0.00286 -0.00668 -0.00047
Mo6 -0.00262 -0.00742 -0.00241
Mo7 -0.00036 0.00009 0.00138
Mo8 0.00046 -0.00081 0.00265
Mo9 0.00036 -0.00008 -0.00083
Mo10 -0.00055 0.00011 0.00109
Mo11 -0.00013 0.00102 0.00020
Mo12 0.00001 -0.00072 -0.00113
Hf1 0.00029 -0.00200 -0.00369
Hf2 -0.00039 0.00119 0.00204
Hf3 0.05226 0.10246 -0.01793
Hf4 -0.01794 -0.02663 0.00264
Hf5 -0.00135 -0.00229 0.00344
Hf6 0.00026 0.00062 -0.00308
Hf7 -0.01981 -0.04804 -0.00206
Hf8 -0.00071 -0.00661 -0.00441
Hf9 0.00068 0.00248 -0.00205
Hf10 -0.00115 -0.00023 0.00401
Hf11 0.00078 0.00026 0.00053
Hf12 -0.00058 -0.00007 -0.00040
Hf13 0.00059 -0.00025 0.00026
Hf14 0.00374 0.00589 -0.00002
Hf15 0.00099 0.00126 -0.00257
Hf16 0.00273 -0.00251 -0.00136
Hf17 -0.00110 0.00015 0.00006
Hf18 -0.00036 0.00011 0.00024
Hf19 0.00069 -0.00037 0.00151
Hf20 -0.00070 0.00003 -0.00137
Hf21 -0.00072 0.00054 -0.00044
Hf22 0.00001 0.00009 0.00340
Hf23 0.00055 0.00056 -0.00147
Hf24 -0.00006 -0.00064 0.00039

Hf3 moved by 0.00071 0.00045 0.01498
Ga1 -0.01502 -0.00519 0.02381
Ga2 0.01571 -0.00556 0.02468
Ga3 -0.00039 0.00096 0.00050
Mo1 0.00011 -0.00426 0.01886
Mo2 -0.00122 -0.00047 0.00175
Mo3 0.00146 -0.00075 0.00167
Mo4 -0.00011 0.00011 0.00075
Mo5 -0.00529 0.00237 0.01413
Mo6 0.00597 0.00222 0.01415
Mo7 0.00007 -0.00159 0.00036
Mo8 0.00016 -0.00087 0.00352
Mo9 0.00032 -0.00024 -0.00086
Mo10 -0.00042 -0.00011 0.00108
Mo11 -0.00021 0.00108 0.00004
Mo12 -0.00012 -0.00045 -0.00104
Hf1 -0.00020 -0.00610 0.00120
Hf2 0.00019 -0.00022 0.00193
Hf3 -0.00378 0.01498 -0.12235
Hf4 -0.00035 -0.00286 0.01529
Hf5 0.00036 0.00632 0.00086
Hf6 -0.00023 -0.00055 -0.00389
Hf7 0.00175 0.00020 -0.00148
Hf8 -0.00048 0.00174 0.00619
Hf9 -0.00060 -0.00058 -0.00325
Hf10 -0.00003 0.00037 0.00324
Hf11 0.00027 0.00077 0.00009
Hf12 -0.00042 0.00003 -0.00046
Hf13 0.00003 -0.00073 0.00035
Hf14 0.00028 -0.00096 0.00023
Hf15 0.00108 0.00140 -0.00234
Hf16 0.00258 -0.00156 -0.00139
Hf17 -0.00108 0.00012 -0.00003
Hf18 -0.00039 0.00028 0.00029
Hf19 0.00068 -0.00048 0.00114
Hf20 -0.00075 0.00020 -0.00114
Hf21 -0.00051 0.00051 -0.00049
Hf22 0.00002 0.00009 0.00363
Hf23 0.00070 0.00046 -0.00148
Hf24 -0.00013 -0.00065 0.00045

Hf3 moved by -0.00071 -0.00045 -0.01498
Ga1 0.01380 0.00512 -0.02356
Ga2 -0.01492 0.00430 -0.02388
Ga3 0.00046 0.00150 0.00065
Mo1 -0.00129 0.00542 -0.01969
Mo2 0.00116 0.00070 0.00174
Mo3 -0.00125 0.00062 0.00170
Mo4 0.00004 -0.00014 0.00066
Mo5 0.00614 -0.00369 -0.01596
Mo6 -0.00510 -0.00222 -0.01664
Mo7 -0.00036 0.00003 0.00010
Mo8 0.00037 0.00023 0.00253
Mo9 0.00023 0.00011 -0.00078
Mo10 -0.00036 0.00002 0.00127
Mo11 -0.00001 0.00121 0.00014
Mo12 -0.00020 -0.00080 -0.00113
Hf1 -0.00015 0.00276 -0.00164
Hf2 0.00020 0.00290 -0.00269
Hf3 0.00405 -0.01590 0.12006
Hf4 -0.00154 0.00283 -0.01748
Hf5 0.00065 -0.00494 -0.00692
Hf6 0.00004 0.00093 -0.00188
Hf7 -0.00238 0.00398 0.00238
Hf8 -0.00043 -0.00242 -0.00211
Hf9 -0.00168 -0.00338 0.00066
Hf10 -0.00049 -0.00016 0.00459
Hf11 0.00135 0.00006 0.00069
Hf12 -0.00045 -0.00013 -0.00041
Hf13 0.00114 -0.00013 0.00004
Hf14 0.00016 0.00126 -0.00086
Hf15 0.00065 0.00133 -0.00208
Hf16 0.00180 -0.00163 -0.00087
Hf17 -0.00100 0.00008 0.00022
Hf18 -0.00032 0.00011 0.00024
Hf19 0.00081 -0.00007 0.00124
Hf20 -0.00070 0.00002 -0.00196
Hf21 -0.00079 0.00055 -0.00028
Hf22 0.00003 0.00010 0.00330
Hf23 0.00037 0.00030 -0.00198
Hf24 -0.00003 -0.00087 0.00062

Hf4 moved by 0.01500 0.00000 0.00001
Ga1 -0.00008 -0.00026 -0.00041
Ga2 0.00026 -0.00009 -0.00018
Ga3 -0.00012 0.00119 0.00033
Mo1 0.03546 -0.00072 -0.00005
Mo2 0.00005 0.00037 0.00169
Mo3 0.00009 -0.00017 0.00164
Mo4 -0.00003 -0.00002 0.00077
Mo5 0.01314 0.01349 -0.00081
Mo6 0.01250 -0.01334 0.00002
Mo7 0.00074 0.00015 0.00017
Mo8 -0.00012 -0.00029 0.00306
Mo9 0.00029 -0.00002 -0.00077
Mo10 -0.00042 0.00002 0.00115
Mo11 -0.00021 0.00109 0.00010
Mo12 -0.00009 -0.00070 -0.00102
Hf1 -0.00078 -0.00162 -0.00020
Hf2 -0.00016 0.00133 -0.00020
Hf3 0.03358 -0.00031 -0.00164
Hf4 -0.10469 -0.00087 -0.00050
Hf5 0.00319 0.00050 -0.00310
Hf6 0.00055 0.00010 -0.00276
Hf7 0.03263 0.00307 0.00208
Hf8 -0.00499 -0.00077 0.00218
Hf9 -0.00704 -0.00195 -0.00098
Hf10 -0.00678 -0.00051 0.00328
Hf11 0.00080 0.00024 0.00013
Hf12 -0.00049 0.00003 -0.00051
Hf13 -0.00021 0.00031 -0.00052
Hf14 -0.00898 0.00028 -0.00133
Hf15 0.00084 0.00138 -0.00207
Hf16 0.00244 -0.00231 -0.00142
Hf17 -0.00111 0.00010 0.00011
Hf18 -0.00032 0.00016 0.00033
Hf19 0.00070 -0.00025 0.00119
Hf20 -0.00053 0.00007 -0.00153
Hf21 -0.00066 0.00054 -0.00036
Hf22 0.00003 0.00010 0.00341
Hf23 0.00054 0.00043 -0.00177
Hf24 0.00001 -0.00074 0.00048

Hf4 moved by -0.01500 0.00000 -0.00001
Ga1 -0.00053 0.00069 -0.00035
Ga2 -0.00016 -0.00067 -0.00014
Ga3 0.00018 0.00130 0.00081
Mo1 -0.03669 0.00123 -0.00052
Mo2 -0.00009 -0.00014 0.00180
Mo3 0.00010 0.00005 0.00175
Mo4 -0.00003 -0.00001 0.00065
Mo5 -0.01281 -0.01453 -0.00061
Mo6 -0.01119 0.01368 -0.00194
Mo7 -0.00104 -0.00180 0.00014
Mo8 0.00064 -0.00033 0.00304
Mo9 0.00026 -0.00010 -0.00087
Mo10 -0.00036 -0.00012 0.00120
Mo11 -0.00001 0.00118 0.00008
Mo12 -0.00022 -0.00056 -0.00116
Hf1 0.00042 -0.00177 -0.00051
Hf2 0.00056 0.00137 -0.00051
Hf3 -0.03339 -0.00231 0.00036
Hf4 0.10326 0.00092 -0.00207
Hf5 -0.00216 0.00079 -0.00269
Hf6 -0.00073 0.00032 -0.00308
Hf7 -0.03326 0.00211 -0.00010
Hf8 0.00405 -0.00021 0.00082
Hf9 0.00474 -0.00199 -0.00171
Hf10 0.00626 0.00070 0.00443
Hf11 0.00079 0.00057 0.00064
Hf12 -0.00038 -0.00013 -0.00036
Hf13 0.00143 -0.00110 0.00092
Hf14 0.00925 0.00000 0.00118
Hf15 0.00091 0.00141 -0.00234
Hf16 0.00195 -0.00088 -0.00080
Hf17 -0.00097 0.00010 0.00008
Hf18 -0.00039 0.00022 0.00020
Hf19 0.00078 -0.00028 0.00122
Hf20 -0.00091 0.00014 -0.00155
Hf21 -0.00064 0.00052 -0.00042
Hf22 0.00003 0.00008 0.00352
Hf23 0.00053 0.00032 -0.00168
Hf24 -0.00017 -0.00076 0.00058

Hf4 moved by 0.00743 0.01303 0.00001
Ga1 -0.00124 -0.00049 -0.00011
Ga2 0.00129 -0.00107 -0.00019
Ga3 -0.00010 0.00134 0.00056
Mo1 0.01819 0.00188 -0.00010
Mo2 -0.00012 0.00022 0.00174
Mo3 0.00025 -0.00023 0.00172
Mo4 -0.00013 -0.00005 0.00066
Mo5 0.01927 0.03063 -0.00105
Mo6 -0.00699 0.01803 -0.00041
Mo7 -0.00012 0.00092 0.00048
Mo8 0.00013 0.00015 0.00304
Mo9 0.00026 -0.00001 -0.00080
Mo10 -0.00043 0.00012 0.00127
Mo11 -0.00011 0.00097 0.00003
Mo12 -0.00010 -0.00062 -0.00120
Hf1 -0.00037 -0.00190 -0.00015
Hf2 -0.00011 0.00118 -0.00084
Hf3 0.01667 0.02609 -0.00451
Hf4 -0.05311 -0.08110 -0.00047
Hf5 0.00189 0.00232 -0.00282
Hf6 0.00015 -0.00074 -0.00273
Hf7 0.01691 0.02836 0.00456
Hf8 -0.00266 -0.00491 0.00177
Hf9 -0.00428 -0.00728 -0.00109
Hf10 -0.00363 -0.00572 0.00286
Hf11 0.00075 0.00021 0.00034
Hf12 -0.00034 -0.00004 -0.00035
Hf13 0.00061 -0.00087 0.00000
Hf14 -0.00457 -0.00701 -0.00026
Hf15 0.00085 0.00143 -0.00213
Hf16 0.00265 -0.00218 -0.00185
Hf17 -0.00104 0.00010 0.00009
Hf18 -0.00030 0.00012 0.00030
Hf19 0.00075 -0.00025 0.00142
Hf20 -0.00065 0.00004 -0.00161
Hf21 -0.00069 0.00056 -0.00030
Hf22 0.00002 0.00012 0.00337
Hf23 0.00053 0.00040 -0.00172
Hf24 -0.00006 -0.00070 0.00047

Hf4 moved by -0.00743 -0.01303 -0.00001
Ga1 0.00062 0.00090 -0.00059
Ga2 -0.00119 0.00033 -0.00005
Ga3 0.00017 0.00116 0.00057
Mo1 -0.01937 -0.00135 -0.00029
Mo2 0.00008 0.00001 0.00176
Mo3 -0.00005 0.00012 0.00167
Mo4 0.00007 0.00002 0.00076
Mo5 -0.01898 -0.03171 -0.00054
Mo6 0.00833 -0.01772 -0.00150
Mo7 -0.00020 -0.00258 -0.00015
Mo8 0.00039 -0.00077 0.00305
Mo9 0.00028 -0.00011 -0.00083
Mo10 -0.00037 -0.00022 0.00108
Mo11 -0.00011 0.00129 0.00016
Mo12 -0.00022 -0.00064 -0.00097
Hf1 0.00001 -0.00149 -0.00059
Hf2 0.00053 0.00152 0.00011
Hf3 -0.01723 -0.02739 0.00306
Hf4 0.05150 0.08125 -0.00188
Hf5 -0.00087 -0.00104 -0.00304
Hf6 -0.00034 0.00116 -0.00308
Hf7 -0.01672 -0.02451 -0.00274
Hf8 0.00168 0.00392 0.00130
Hf9 0.00193 0.00339 -0.00158
Hf10 0.00320 0.00583 0.00488
Hf11 0.00085 0.00059 0.00043
Hf12 -0.00053 -0.00006 -0.00052
Hf13 0.00061 0.00008 0.00033
Hf14 0.00493 0.00727 0.00011
Hf15 0.00091 0.00136 -0.00229
Hf16 0.00173 -0.00099 -0.00038
Hf17 -0.00104 0.00011 0.00010
Hf18 -0.00041 0.00026 0.00022
Hf19 0.00073 -0.00028 0.00099
Hf20 -0.00079 0.00018 -0.00148
Hf21 -0.00062 0.00050 -0.00048
Hf22 0.00003 0.00006 0.00356
Hf23 0.00054 0.00036 -0.00174
Hf24 -0.00009 -0.00080 0.00058

Hf4 moved by 0.00071 0.00045 0.01498
Ga1 -0.00048 0.00033 0.00230
Ga2 0.00017 -0.00005 0.00277
Ga3 0.00000 0.00120 -0.00026
Mo1 0.00176 0.00018 0.02639
Mo2 -0.00006 0.00013 0.00191
Mo3 0.00016 0.00001 0.00171
Mo4 -0.00001 0.00007 0.00089
Mo5 0.00070 0.00159 0.02606
Mo6 0.00112 -0.00041 0.02612
Mo7 -0.00127 -0.00171 -0.00173
Mo8 0.00026 -0.00050 0.00420
Mo9 0.00030 -0.00011 -0.00091
Mo10 -0.00041 -0.00009 0.00133
Mo11 -0.00017 0.00111 0.00027
Mo12 -0.00009 -0.00059 -0.00104
Hf1 -0.00018 -0.00171 -0.00052
Hf2 0.00002 0.00167 -0.00094
Hf3 0.00175 -0.00465 0.01542
Hf4 -0.00493 -0.00244 -0.23094
Hf5 0.00059 0.00018 -0.00319
Hf6 -0.00009 0.00026 -0.00084
Hf7 0.00125 0.00724 0.01785
Hf8 -0.00006 -0.00115 0.05540
Hf9 -0.00073 -0.00093 0.00070
Hf10 0.00072 -0.00061 0.00523
Hf11 0.00069 0.00036 0.00068
Hf12 -0.00062 -0.00007 -0.00052
Hf13 0.00073 -0.00020 0.00000
Hf14 -0.00257 0.00048 0.05496
Hf15 0.00115 0.00188 -0.00206
Hf16 0.00183 -0.00180 -0.00195
Hf17 -0.00110 -0.00001 -0.00005
Hf18 -0.00026 0.00027 0.00032
Hf19 0.00080 -0.00034 0.00109
Hf20 -0.00074 0.00017 -0.00200
Hf21 -0.00066 0.00050 -0.00049
Hf22 0.00003 0.00008 0.00337
Hf23 0.00057 0.00027 -0.00197
Hf24 -0.00018 -0.00062 0.00044

Hf4 moved by -0.00071 -0.00045 -0.01498
Ga1 -0.00014 0.00010 -0.00314
Ga2 -0.00006 -0.00068 -0.00316
Ga3 0.00008 0.00128 0.00144
Mo1 -0.00302 0.00037 -0.02674
Mo2 0.00001 0.00010 0.00157
Mo3 0.00004 -0.00012 0.00167
Mo4 -0.00006 -0.00010 0.00052
Mo5 -0.00040 -0.00273 -0.02757
Mo6 0.00024 0.00072 -0.02817
Mo7 0.00100 0.00014 0.00223
Mo8 0.00026 -0.00013 0.00192
Mo9 0.00025 -0.00001 -0.00073
Mo10 -0.00038 0.00000 0.00102
Mo11 -0.00005 0.00116 -0.00007
Mo12 -0.00021 -0.00067 -0.00111
Hf1 -0.00018 -0.00163 -0.00028
Hf2 0.00039 0.00098 0.00013
Hf3 -0.00143 0.00295 -0.01730
Hf4 0.00303 0.00249 0.22908
Hf5 0.00042 0.00109 -0.00279
Hf6 -0.00009 0.00015 -0.00495
Hf7 -0.00178 -0.00290 -0.01654
Hf8 -0.00095 0.00017 -0.04935
Hf9 -0.00159 -0.00304 -0.00323
Hf10 -0.00133 0.00080 0.00263
Hf11 0.00092 0.00044 0.00011
Hf12 -0.00026 -0.00003 -0.00036
Hf13 0.00047 -0.00064 0.00028
Hf14 0.00323 -0.00017 -0.05754
Hf15 0.00058 0.00086 -0.00239
Hf16 0.00258 -0.00138 -0.00023
Hf17 -0.00098 0.00022 0.00024
Hf18 -0.00045 0.00011 0.00020
Hf19 0.00068 -0.00020 0.00132
Hf20 -0.00071 0.00004 -0.00109
Hf21 -0.00065 0.00056 -0.00029
Hf22 0.00002 0.00010 0.00356
Hf23 0.00050 0.00048 -0.00147
Hf24 0.00003 -0.00089 0.00061

Hf5 moved by 0.01500 0.00000 0.00001
Ga1 0.02422 0.03343 -0.00036
Ga2 0.02492 -0.03216 -0.00037
Ga3 -0.00004 0.00122 0.00058
Mo1 0.00152 0.00025 0.00011
Mo2 0.00223 0.00000 0.00204
Mo3 0.00247 0.00022 0.00141
Mo4 -0.00010 -0.00002 0.00071
Mo5 -0.00018 -0.00111 -0.00069
Mo6 0.00023 0.00067 -0.00087
Mo7 -0.00009 -0.00066 0.00027
Mo8 -0.00084 -0.00052 0.00290
Mo9 0.00025 -0.00014 -0.00075
Mo10 -0.00038 0.00000 0.00106
Mo11 -0.00048 0.00121 0.00005
Mo12 -0.00022 -0.00075 -0.00044
Hf1 0.00072 -0.00108 -0.00059
Hf2 0.00257 0.00125 -0.00012
Hf3 0.00318 -0.00047 -0.00137
Hf4 0.00179 0.00009 -0.00092
Hf5 -0.08412 -0.00098 -0.00239
Hf6 -0.00589 -0.00003 -0.00324
Hf7 0.00217 0.00198 0.00090
Hf8 0.02447 -0.00083 0.00160
Hf9 -0.00122 -0.00163 -0.00146
Hf10 -0.00008 -0.00030 0.00395
Hf11 0.00073 0.00031 0.00047
Hf12 -0.00046 0.00000 -0.00051
Hf13 0.00039 -0.00036 -0.00004
Hf14 0.00030 0.00011 -0.00030
Hf15 0.00082 0.00145 -0.00224
Hf16 0.00238 -0.00169 -0.00108
Hf17 -0.00098 0.00003 0.00010
Hf18 -0.00034 0.00028 0.00012
Hf19 0.00034 -0.00003 0.00108
Hf20 -0.00041 0.00008 -0.00139
Hf21 -0.00055 0.00046 -0.00049
Hf22 -0.00001 0.00010 0.00353
Hf23 0.00066 0.00022 -0.00150
Hf24 0.00000 -0.00062 0.00026

Hf5 moved by -0.01500 0.00000 -0.00001
Ga1 -0.02484 -0.03304 -0.00066
Ga2 -0.02480 0.03139 -0.00020
Ga3 0.00011 0.00126 0.00056
Mo1 -0.00268 0.00026 -0.00019
Mo2 -0.00230 0.00026 0.00153
Mo3 -0.00225 -0.00032 0.00207
Mo4 0.00004 -0.00002 0.00071
Mo5 0.00049 0.00010 -0.00044
Mo6 0.00111 -0.00039 -0.00074
Mo7 -0.00024 -0.00094 0.00013
Mo8 0.00135 -0.00011 0.00322
Mo9 0.00029 0.00002 -0.00089
Mo10 -0.00040 -0.00009 0.00130
Mo11 0.00026 0.00107 0.00017
Mo12 -0.00010 -0.00052 -0.00174
Hf1 -0.00111 -0.00279 -0.00016
Hf2 -0.00216 0.00191 -0.00062
Hf3 -0.00294 -0.00127 -0.00077
Hf4 -0.00357 -0.00003 -0.00083
Hf5 0.08514 0.00232 -0.00264
Hf6 0.00571 0.00043 -0.00315
Hf7 -0.00280 0.00230 0.00019
Hf8 -0.02540 -0.00010 0.00186
Hf9 -0.00107 -0.00232 -0.00108
Hf10 -0.00041 0.00048 0.00388
Hf11 0.00088 0.00049 0.00030
Hf12 -0.00042 -0.00011 -0.00036
Hf13 0.00082 -0.00043 0.00043
Hf14 0.00014 0.00017 -0.00052
Hf15 0.00094 0.00131 -0.00219
Hf16 0.00200 -0.00150 -0.00115
Hf17 -0.00110 0.00017 0.00007
Hf18 -0.00037 0.00011 0.00042
Hf19 0.00114 -0.00047 0.00127
Hf20 -0.00105 0.00013 -0.00167
Hf21 -0.00074 0.00058 -0.00026
Hf22 0.00007 0.00008 0.00339
Hf23 0.00043 0.00050 -0.00202
Hf24 -0.00016 -0.00089 0.00080

Hf5 moved by 0.00743 0.01303 0.00001
Ga1 0.04830 0.07417 -0.00136
Ga2 -0.02293 0.03838 -0.00078
Ga3 -0.00005 0.00125 0.00064
Mo1 0.00042 -0.00036 -0.00002
Mo2 -0.00007 0.00024 0.00152
Mo3 0.00267 -0.00011 0.00139
Mo4 -0.00010 -0.00004 0.00068
Mo5 0.00071 -0.00102 -0.00044
Mo6 -0.00037 0.00037 -0.00095
Mo7 -0.00003 -0.00070 0.00014
Mo8 -0.00023 0.00223 0.00313
Mo9 0.00018 -0.00008 -0.00085
Mo10 -0.00030 -0.00007 0.00108
Mo11 -0.00023 0.00112 -0.00030
Mo12 0.00008 -0.00066 -0.00067
Hf1 0.00060 0.00531 -0.00219
Hf2 0.00142 0.00826 0.00218
Hf3 0.00174 0.00222 0.00354
Hf4 0.00030 0.00182 -0.00129
Hf5 -0.04289 -0.12681 -0.00222
Hf6 -0.00325 -0.00630 -0.00287
Hf7 0.00112 0.00532 -0.00385
Hf8 0.01208 -0.00264 0.00246
Hf9 -0.00133 -0.00195 -0.00172
Hf10 -0.00028 0.00015 0.00443
Hf11 0.00064 0.00036 0.00035
Hf12 -0.00041 -0.00001 -0.00055
Hf13 0.00054 -0.00046 0.00007
Hf14 0.00027 -0.00012 -0.00028
Hf15 0.00090 0.00134 -0.00223
Hf16 0.00238 -0.00168 -0.00104
Hf17 -0.00103 0.00010 0.00016
Hf18 -0.00023 0.00009 0.00024
Hf19 0.00065 -0.00036 0.00097
Hf20 -0.00061 0.00008 -0.00140
Hf21 -0.00066 0.00081 -0.00024
Hf22 0.00001 0.00007 0.00352
Hf23 0.00015 0.00041 -0.00190
Hf24 -0.00018 -0.00072 0.00065

Hf5 moved by -0.00743 -0.01303 -0.00001
Ga1 -0.04893 -0.07378 -0.00105
Ga2 0.02302 -0.03913 -0.00011
Ga3 0.00012 0.00123 0.00052
Mo1 -0.00158 0.00087 -0.00009
Mo2 -0.00001 0.00001 0.00200
Mo3 -0.00244 0.00002 0.00213
Mo4 0.00004 0.00001 0.00073
Mo5 -0.00037 0.00002 -0.00072
Mo6 0.00169 -0.00009 -0.00074
Mo7 -0.00028 -0.00087 0.00026
Mo8 0.00078 -0.00285 0.00285
Mo9 0.00037 -0.00004 -0.00078
Mo10 -0.00049 -0.00002 0.00127
Mo11 -0.00001 0.00114 0.00055
Mo12 -0.00037 -0.00055 -0.00148
Hf1 -0.00140 -0.00883 0.00160
Hf2 -0.00057 -0.00556 -0.00270
Hf3 -0.00133 -0.00410 -0.00577
Hf4 -0.00210 -0.00174 -0.00036
Hf5 0.04392 0.12830 -0.00140
Hf6 0.00306 0.00666 -0.00326
Hf7 -0.00191 -0.00088 0.00473
Hf8 -0.01301 0.00165 0.00108
Hf9 -0.00097 -0.00205 -0.00083
Hf10 -0.00023 0.00007 0.00340
Hf11 0.00096 0.00045 0.00040
Hf12 -0.00047 -0.00009 -0.00033
Hf13 0.00067 -0.00032 0.00033
Hf14 0.00018 0.00038 -0.00055
Hf15 0.00087 0.00142 -0.00221
Hf16 0.00202 -0.00155 -0.00117
Hf17 -0.00105 0.00010 0.00001
Hf18 -0.00048 0.00029 0.00030
Hf19 0.00084 -0.00013 0.00140
Hf20 -0.00083 0.00012 -0.00168
Hf21 -0.00066 0.00025 -0.00053
Hf22 0.00004 0.00011 0.00341
Hf23 0.00091 0.00030 -0.00160
Hf24 0.00000 -0.00082 0.00038

Hf5 moved by 0.00071 0.00045 0.01498
Ga1 0.00216 0.00437 0.00586
Ga2 0.00005 0.00055 0.00615
Ga3 0.00008 0.00118 0.00072
Mo1 -0.00039 0.00053 -0.00475
Mo2 0.00034 -0.00037 0.00691
Mo3 0.00004 -0.00017 0.00645
Mo4 -0.00006 -0.00010 0.00085
Mo5 0.00032 -0.00071 -0.00046
Mo6 0.00038 -0.00007 -0.00098
Mo7 0.00029 -0.00009 0.00057
Mo8 -0.00037 -0.00023 0.00627
Mo9 0.00017 -0.00002 -0.00074
Mo10 -0.00035 0.00005 0.00150
Mo11 0.00022 0.00088 -0.00057
Mo12 0.00034 -0.00094 -0.00164
Hf1 -0.00076 -0.00915 0.00518
Hf2 0.00075 0.00910 0.00626
Hf3 -0.00011 -0.00780 0.00312
Hf4 -0.00098 0.00034 -0.00134
Hf5 -0.00330 -0.00425 -0.12133
Hf6 0.00024 0.00004 0.04678
Hf7 -0.00021 0.00945 0.00333
Hf8 0.00124 -0.00095 0.03151
Hf9 -0.00154 -0.00265 -0.00152
Hf10 -0.00053 0.00054 0.00399
Hf11 0.00081 0.00015 0.00016
Hf12 -0.00048 0.00004 -0.00052
Hf13 0.00069 -0.00039 -0.00004
Hf14 0.00022 0.00006 -0.00041
Hf15 0.00103 0.00130 -0.00262
Hf16 0.00229 -0.00180 -0.00061
Hf17 -0.00101 0.00012 0.00030
Hf18 -0.00034 0.00008 0.00032
Hf19 0.00042 -0.00014 0.00179
Hf20 -0.00110 0.00021 -0.00239
Hf21 -0.00075 0.00047 0.00010
Hf22 0.00006 0.00003 0.00329
Hf23 0.00094 0.00082 -0.00158
Hf24 -0.00079 -0.00046 0.00011

Hf5 moved by -0.00071 -0.00045 -0.01498
Ga1 -0.00289 -0.00414 -0.00622
Ga2 0.00008 -0.00129 -0.00609
Ga3 -0.00002 0.00129 0.00044
Mo1 -0.00078 0.00000 0.00466
Mo2 -0.00043 0.00063 -0.00335
Mo3 0.00020 0.00008 -0.00301
Mo4 0.00000 0.00007 0.00057
Mo5 0.00002 -0.00029 -0.00071
Mo6 0.00093 0.00036 -0.00072
Mo7 -0.00060 -0.00148 -0.00015
Mo8 0.00089 -0.00037 -0.00021
Mo9 0.00037 -0.00011 -0.00090
Mo10 -0.00043 -0.00015 0.00086
Mo11 -0.00045 0.00140 0.00078
Mo12 -0.00066 -0.00032 -0.00054
Hf1 0.00042 0.00566 -0.00547
Hf2 -0.00024 -0.00632 -0.00658
Hf3 0.00036 0.00610 -0.00543
Hf4 -0.00082 -0.00028 -0.00092
Hf5 0.00437 0.00578 0.11234
Hf6 -0.00045 0.00031 -0.05076
Hf7 -0.00037 -0.00520 -0.00247
Hf8 -0.00229 -0.00003 -0.02737
Hf9 -0.00076 -0.00132 -0.00105
Hf10 0.00005 -0.00035 0.00382
Hf11 0.00079 0.00065 0.00060
Hf12 -0.00039 -0.00014 -0.00036
Hf13 0.00050 -0.00040 0.00043
Hf14 0.00023 0.00021 -0.00044
Hf15 0.00073 0.00146 -0.00181
Hf16 0.00211 -0.00141 -0.00162
Hf17 -0.00109 0.00008 -0.00011
Hf18 -0.00036 0.00030 0.00022
Hf19 0.00104 -0.00036 0.00060
Hf20 -0.00036 -0.00002 -0.00082
Hf21 -0.00055 0.00058 -0.00086
Hf22 -0.00001 0.00015 0.00364
Hf23 0.00016 -0.00011 -0.00194
Hf24 0.00064 -0.00103 0.00094

Hf6 moved by 0.01500 0.00000 0.00001
Ga1 -0.00054 0.00088 -0.00084
Ga2 0.00008 -0.00110 0.00028
Ga3 0.00001 0.00124 0.00050
Mo1 -0.00105 0.00029 -0.00003
Mo2 0.01153 0.01559 0.00153
Mo3 0.01190 -0.01529 0.00200
Mo4 0.00008 -0.00001 0.00077
Mo5 0.00029 -0.00035 -0.00075
Mo6 0.00072 0.00003 -0.00069
Mo7 -0.00028 -0.00071 0.00010
Mo8 0.03667 -0.00035 0.00324
Mo9 0.00032 0.00003 -0.00097
Mo10 -0.00048 -0.00011 0.00128
Mo11 -0.00028 0.00102 -0.00001
Mo12 -0.00060 -0.00065 -0.00118
Hf1 0.03316 -0.00172 -0.00030
Hf2 0.03268 0.00256 -0.00138
Hf3 -0.00041 -0.00097 -0.00122
Hf4 -0.00026 -0.00006 -0.00106
Hf5 -0.00528 0.00034 -0.00186
Hf6 -0.11069 -0.00091 -0.00328
Hf7 -0.00097 0.00229 0.00052
Hf8 0.00263 -0.00059 0.00199
Hf9 -0.00103 -0.00210 -0.00125
Hf10 -0.00032 0.00009 0.00388
Hf11 0.00082 0.00039 0.00039
Hf12 -0.00041 -0.00011 -0.00046
Hf13 0.00062 -0.00044 0.00029
Hf14 0.00042 0.00021 -0.00042
Hf15 0.00079 0.00141 -0.00224
Hf16 0.00223 -0.00165 -0.00105
Hf17 -0.00119 0.00016 -0.00012
Hf18 -0.00009 0.00012 0.00034
Hf19 -0.00279 -0.00010 0.00099
Hf20 -0.00106 0.00007 -0.00064
Hf21 -0.00046 0.00049 -0.00035
Hf22 0.00007 0.00014 0.00343
Hf23 -0.00696 0.00040 -0.00233
Hf24 0.00012 -0.00055 0.00086

Hf6 moved by -0.01500 0.00000 -0.00001
Ga1 -0.00007 -0.00047 0.00017
Ga2 0.00001 0.00037 -0.00051
Ga3 0.00005 0.00124 0.00064
Mo1 -0.00011 0.00022 -0.00008
Mo2 -0.01156 -0.01536 0.00215
Mo3 -0.01174 0.01521 0.00155
Mo4 -0.00014 -0.00002 0.00065
Mo5 0.00004 -0.00064 -0.00048
Mo6 0.00060 0.00025 -0.00102
Mo7 -0.00004 -0.00089 0.00028
Mo8 -0.03616 -0.00027 0.00344
Mo9 0.00023 -0.00016 -0.00066
Mo10 -0.00031 0.00001 0.00109
Mo11 0.00006 0.00125 0.00012
Mo12 0.00026 -0.00061 -0.00105
Hf1 -0.03353 -0.00260 -0.00130
Hf2 -0.03226 0.00098 -0.00030
Hf3 0.00066 -0.00074 -0.00100
Hf4 -0.00154 0.00010 -0.00100
Hf5 0.00631 0.00098 -0.00318
Hf6 0.11052 0.00130 -0.00236
Hf7 0.00035 0.00198 0.00049
Hf8 -0.00358 -0.00039 0.00185
Hf9 -0.00125 -0.00186 -0.00131
Hf10 -0.00018 0.00010 0.00395
Hf11 0.00079 0.00042 0.00038
Hf12 -0.00046 0.00001 -0.00043
Hf13 0.00058 -0.00037 0.00012
Hf14 0.00004 0.00007 -0.00046
Hf15 0.00096 0.00135 -0.00218
Hf16 0.00217 -0.00155 -0.00117
Hf17 -0.00089 0.00006 0.00031
Hf18 -0.00061 0.00026 0.00018
Hf19 0.00427 -0.00047 0.00156
Hf20 -0.00040 0.00013 -0.00273
Hf21 -0.00086 0.00055 -0.00042
Hf22 -0.00002 0.00003 0.00350
Hf23 0.00805 0.00047 -0.00096
Hf24 -0.00026 -0.00097 0.00019

Hf6 moved by 0.00743 0.01303 0.00001
Ga1 0.00045 -0.00016 -0.00051
Ga2 -0.00084 -0.00151 0.00031
Ga3 0.00002 0.00126 0.00062
Mo1 -0.00076 0.00069 -0.00003
Mo2 0.02091 0.03375 0.00196
Mo3 -0.00875 0.01761 0.00198
Mo4 0.00000 -0.00006 0.00056
Mo5 0.00007 -0.00038 -0.00090
Mo6 0.00091 0.00001 -0.00082
Mo7 -0.00038 -0.00080 0.00013
Mo8 0.01790 -0.00057 0.00291
Mo9 0.00036 0.00002 -0.00082
Mo10 -0.00052 0.00000 0.00127
Mo11 -0.00033 0.00107 0.00054
Mo12 -0.00023 -0.00112 -0.00121
Hf1 0.01617 0.02570 0.00370
Hf2 0.01745 0.02724 -0.00515
Hf3 -0.00010 -0.00134 -0.00178
Hf4 -0.00067 -0.00092 -0.00096
Hf5 -0.00255 -0.00587 -0.00213
Hf6 -0.05587 -0.08817 -0.00333
Hf7 -0.00080 0.00206 0.00090
Hf8 0.00105 0.00122 0.00208
Hf9 -0.00103 -0.00205 -0.00144
Hf10 -0.00034 0.00015 0.00409
Hf11 0.00074 0.00045 0.00033
Hf12 -0.00047 -0.00017 -0.00041
Hf13 0.00066 -0.00023 0.00023
Hf14 0.00036 0.00016 -0.00043
Hf15 0.00094 0.00131 -0.00222
Hf16 0.00229 -0.00169 -0.00107
Hf17 -0.00116 -0.00002 0.00020
Hf18 -0.00026 0.00035 0.00031
Hf19 -0.00111 -0.00288 0.00102
Hf20 -0.00087 0.00070 -0.00121
Hf21 -0.00045 0.00088 -0.00051
Hf22 0.00005 0.00023 0.00340
Hf23 -0.00298 -0.00640 -0.00210
Hf24 0.00011 -0.00053 0.00047

Hf6 moved by -0.00743 -0.01303 -0.00001
Ga1 -0.00107 0.00057 -0.00027
Ga2 0.00094 0.00078 -0.00061
Ga3 0.00005 0.00122 0.00052
Mo1 -0.00040 -0.00018 -0.00007
Mo2 -0.02094 -0.03348 0.00205
Mo3 0.00894 -0.01771 0.00158
Mo4 -0.00007 0.00003 0.00085
Mo5 0.00026 -0.00061 -0.00033
Mo6 0.00042 0.00027 -0.00088
Mo7 0.00006 -0.00080 0.00025
Mo8 -0.01738 -0.00009 0.00341
Mo9 0.00020 -0.00015 -0.00081
Mo10 -0.00027 -0.00009 0.00109
Mo11 0.00014 0.00122 -0.00038
Mo12 -0.00010 -0.00017 -0.00101
Hf1 -0.01730 -0.02872 -0.00514
Hf2 -0.01631 -0.02490 0.00362
Hf3 0.00032 -0.00037 -0.00040
Hf4 -0.00112 0.00096 -0.00110
Hf5 0.00359 0.00718 -0.00296
Hf6 0.05566 0.08855 -0.00258
Hf7 0.00020 0.00223 0.00013
Hf8 -0.00201 -0.00221 0.00183
Hf9 -0.00126 -0.00192 -0.00111
Hf10 -0.00016 0.00005 0.00375
Hf11 0.00086 0.00036 0.00043
Hf12 -0.00040 0.00007 -0.00047
Hf13 0.00056 -0.00057 0.00017
Hf14 0.00009 0.00012 -0.00044
Hf15 0.00082 0.00145 -0.00221
Hf16 0.00211 -0.00151 -0.00115
Hf17 -0.00090 0.00022 -0.00002
Hf18 -0.00044 0.00003 0.00021
Hf19 0.00251 0.00241 0.00152
Hf20 -0.00058 -0.00048 -0.00215
Hf21 -0.00088 0.00019 -0.00027
Hf22 0.00000 -0.00005 0.00355
Hf23 0.00419 0.00707 -0.00121
Hf24 -0.00029 -0.00096 0.00059

Hf6 moved by 0.00071 0.00045 0.01498
Ga1 0.00003 0.00001 0.00228
Ga2 -0.00028 -0.00082 0.00217
Ga3 0.00002 0.00124 0.00053
Mo1 -0.00061 0.00013 0.00144
Mo2 0.00306 0.00072 0.03018
Mo3 -0.00120 -0.00021 0.02994
Mo4 -0.00003 0.00000 0.00062
Mo5 0.00000 -0.00061 -0.00049
Mo6 0.00081 0.00022 -0.00079
Mo7 -0.00042 -0.00098 0.00004
Mo8 0.00179 0.00142 0.03285
Mo9 0.00028 -0.00008 -0.00102
Mo10 -0.00042 -0.00009 0.00098
Mo11 -0.00018 0.00228 0.00068
Mo12 -0.00089 -0.00125 -0.00042
Hf1 0.00154 0.00453 0.01348
Hf2 0.00075 -0.00258 0.01497
Hf3 0.00020 -0.00070 -0.00210
Hf4 -0.00072 0.00010 0.00102
Hf5 0.00016 0.00071 0.04470
Hf6 -0.00566 -0.00308 -0.21220
Hf7 -0.00037 0.00222 0.00050
Hf8 -0.00047 -0.00039 0.00124
Hf9 -0.00123 -0.00178 -0.00131
Hf10 -0.00002 -0.00017 0.00356
Hf11 0.00082 0.00048 0.00035
Hf12 -0.00039 -0.00007 -0.00031
Hf13 0.00061 -0.00038 0.00027
Hf14 0.00030 0.00031 -0.00085
Hf15 0.00081 0.00143 -0.00211
Hf16 0.00218 -0.00156 -0.00125
Hf17 -0.00119 0.00007 0.00051
Hf18 -0.00039 0.00023 -0.00094
Hf19 0.00035 -0.00050 0.00038
Hf20 0.00075 -0.00060 0.03725
Hf21 -0.00059 0.00068 -0.00096
Hf22 -0.00001 0.00016 0.00348
Hf23 -0.00029 0.00026 -0.00036
Hf24 0.00087 -0.00134 0.00172

Hf6 moved by -0.00071 -0.00045 -0.01498
Ga1 -0.00066 0.00038 -0.00290
Ga2 0.00041 0.00007 -0.00237
Ga3 0.00004 0.00124 0.00062
Mo1 -0.00055 0.00038 -0.00158
Mo2 -0.00312 -0.00033 -0.02652
Mo3 0.00143 0.00011 -0.02641
Mo4 -0.00003 -0.00003 0.00080
Mo5 0.00032 -0.00040 -0.00071
Mo6 0.00051 0.00006 -0.00092
Mo7 0.00010 -0.00061 0.00034
Mo8 -0.00113 -0.00209 -0.02664
Mo9 0.00027 -0.00005 -0.00061
Mo10 -0.00036 0.00000 0.00137
Mo11 -0.00006 0.00000 -0.00051
Mo12 0.00057 0.00001 -0.00175
Hf1 -0.00201 -0.00792 -0.01443
Hf2 -0.00039 0.00516 -0.01602
Hf3 0.00005 -0.00096 -0.00003
Hf4 -0.00109 -0.00005 -0.00307
Hf5 0.00088 0.00070 -0.05289
Hf6 0.00545 0.00344 0.20727
Hf7 -0.00024 0.00201 0.00062
Hf8 -0.00048 -0.00059 0.00272
Hf9 -0.00107 -0.00220 -0.00125
Hf10 -0.00047 0.00036 0.00427
Hf11 0.00079 0.00032 0.00041
Hf12 -0.00048 -0.00003 -0.00056
Hf13 0.00060 -0.00042 0.00013
Hf14 0.00016 -0.00003 -0.00004
Hf15 0.00095 0.00133 -0.00231
Hf16 0.00222 -0.00164 -0.00097
Hf17 -0.00090 0.00013 -0.00035
Hf18 -0.00031 0.00015 0.00145
Hf19 0.00114 -0.00004 0.00196
Hf20 -0.00219 0.00077 -0.03891
Hf21 -0.00073 0.00039 0.00018
Hf22 0.00006 0.00003 0.00345
Hf23 0.00135 0.00048 -0.00321
Hf24 -0.00102 -0.00016 -0.00065

Hf7 moved by 0.01500 0.00000 0.00001
Ga1 0.00905 0.00135 0.01058
Ga2 0.00925 -0.00173 -0.01014
Ga3 0.00014 0.00127 0.00077
Mo1 0.00597 0.00005 0.00010
Mo2 0.00000 0.00046 0.00144
Mo3 0.00032 -0.00053 0.00208
Mo4 -0.00008 0.00004 0.00055
Mo5 0.00622 -0.00136 0.00017
Mo6 0.00715 0.00127 -0.00194
Mo7 -0.00005 -0.00121 0.00123
Mo8 0.00049 -0.00020 0.00316
Mo9 0.00027 -0.00015 -0.00100
Mo10 -0.00042 -0.00006 0.00116
Mo11 -0.00013 0.00113 0.00020
Mo12 -0.00023 -0.00062 -0.00100
Hf1 0.00124 -0.00204 -0.00024
Hf2 0.00031 0.00146 -0.00070
Hf3 0.03869 -0.00041 -0.00063
Hf4 0.03204 0.00013 -0.00152
Hf5 0.00300 0.00105 -0.00302
Hf6 -0.00076 0.00002 -0.00297
Hf7 -0.10343 0.00141 0.00007
Hf8 -0.00025 -0.00031 0.00216
Hf9 0.00013 -0.00157 -0.00206
Hf10 -0.00437 0.00052 0.00346
Hf11 0.00094 0.00031 0.00039
Hf12 -0.00056 0.00000 -0.00023
Hf13 0.00049 -0.00009 0.00058
Hf14 -0.00682 -0.00047 -0.00015
Hf15 0.00112 0.00114 -0.00240
Hf16 0.00184 -0.00136 -0.00164
Hf17 -0.00100 0.00006 0.00013
Hf18 -0.00040 0.00027 0.00016
Hf19 0.00073 -0.00030 0.00110
Hf20 -0.00090 0.00021 -0.00161
Hf21 -0.00059 0.00066 -0.00044
Hf22 0.00002 0.00007 0.00345
Hf23 0.00066 0.00039 -0.00185
Hf24 -0.00010 -0.00082 0.00061

Hf7 moved by -0.01500 0.00000 -0.00001
Ga1 -0.00959 -0.00083 -0.01101
Ga2 -0.00924 0.00109 0.01016
Ga3 -0.00007 0.00121 0.00037
Mo1 -0.00713 0.00062 -0.00018
Mo2 -0.00004 -0.00021 0.00203
Mo3 -0.00012 0.00042 0.00128
Mo4 0.00002 -0.00008 0.00086
Mo5 -0.00579 0.00039 -0.00167
Mo6 -0.00592 -0.00093 -0.00007
Mo7 -0.00027 -0.00038 -0.00083
Mo8 0.00003 -0.00043 0.00292
Mo9 0.00028 0.00002 -0.00064
Mo10 -0.00036 -0.00003 0.00120
Mo11 -0.00009 0.00113 -0.00001
Mo12 -0.00009 -0.00063 -0.00116
Hf1 -0.00161 -0.00139 -0.00044
Hf2 0.00009 0.00124 0.00001
Hf3 -0.03852 0.00080 -0.00116
Hf4 -0.03385 -0.00101 -0.00144
Hf5 -0.00197 0.00041 -0.00293
Hf6 0.00056 0.00041 -0.00292
Hf7 0.10295 0.00156 0.00104
Hf8 -0.00075 -0.00109 0.00242
Hf9 -0.00242 -0.00238 -0.00058
Hf10 0.00388 -0.00037 0.00431
Hf11 0.00065 0.00050 0.00036
Hf12 -0.00031 -0.00009 -0.00065
Hf13 0.00069 -0.00075 -0.00012
Hf14 0.00727 0.00080 -0.00077
Hf15 0.00064 0.00162 -0.00204
Hf16 0.00258 -0.00184 -0.00059
Hf17 -0.00108 0.00014 0.00006
Hf18 -0.00031 0.00012 0.00036
Hf19 0.00076 -0.00024 0.00129
Hf20 -0.00054 0.00000 -0.00146
Hf21 -0.00072 0.00040 -0.00034
Hf22 0.00003 0.00012 0.00348
Hf23 0.00042 0.00037 -0.00161
Hf24 -0.00005 -0.00068 0.00045

Hf7 moved by 0.00743 0.01303 0.00001
Ga1 0.00917 0.00356 0.01231
Ga2 -0.00005 0.00173 0.00154
Ga3 0.00014 0.00130 0.00077
Mo1 0.00319 0.00647 0.00373
Mo2 -0.00027 0.00022 0.00168
Mo3 0.00051 -0.00032 0.00190
Mo4 -0.00004 0.00005 0.00056
Mo5 0.00309 0.00584 -0.00169
Mo6 0.00429 0.00735 -0.00196
Mo7 -0.00047 -0.00122 0.00120
Mo8 0.00037 -0.00003 0.00280
Mo9 0.00039 -0.00006 -0.00097
Mo10 -0.00055 -0.00011 0.00101
Mo11 -0.00011 0.00103 0.00033
Mo12 -0.00014 -0.00061 -0.00104
Hf1 0.00051 -0.00133 0.00198
Hf2 0.00014 0.00153 -0.00416
Hf3 0.01960 0.04934 -0.00402
Hf4 0.01544 0.02671 0.00208
Hf5 0.00158 0.00394 0.00339
Hf6 -0.00028 -0.00006 -0.00284
Hf7 -0.05200 -0.10011 -0.01571
Hf8 -0.00036 0.00518 -0.00373
Hf9 -0.00098 -0.00088 -0.00191
Hf10 -0.00217 -0.00407 0.00401
Hf11 0.00102 0.00046 0.00063
Hf12 -0.00058 0.00004 -0.00041
Hf13 0.00090 0.00032 0.00022
Hf14 -0.00376 -0.00628 0.00015
Hf15 0.00123 0.00112 -0.00222
Hf16 0.00185 -0.00166 -0.00126
Hf17 -0.00110 0.00015 0.00007
Hf18 -0.00029 0.00029 0.00020
Hf19 0.00074 -0.00041 0.00119
Hf20 -0.00076 0.00014 -0.00141
Hf21 -0.00066 0.00051 -0.00058
Hf22 0.00004 0.00004 0.00347
Hf23 0.00049 0.00062 -0.00184
Hf24 -0.00011 -0.00077 0.00052

Hf7 moved by -0.00743 -0.01303 -0.00001
Ga1 -0.00965 -0.00315 -0.01255
Ga2 0.00032 -0.00256 -0.00203
Ga3 -0.00008 0.00118 0.00040
Mo1 -0.00417 -0.00587 -0.00408
Mo2 0.00021 0.00004 0.00182
Mo3 -0.00030 0.00020 0.00146
Mo4 -0.00002 -0.00008 0.00086
Mo5 -0.00269 -0.00688 0.00053
Mo6 -0.00297 -0.00721 -0.00004
Mo7 0.00017 -0.00031 -0.00078
Mo8 0.00017 -0.00060 0.00326
Mo9 0.00016 -0.00007 -0.00067
Mo10 -0.00023 0.00002 0.00136
Mo11 -0.00012 0.00123 -0.00014
Mo12 -0.00018 -0.00063 -0.00112
Hf1 -0.00083 -0.00205 -0.00264
Hf2 0.00024 0.00114 0.00337
Hf3 -0.01759 -0.05263 0.00207
Hf4 -0.01804 -0.02626 -0.00509
Hf5 -0.00060 -0.00273 -0.00915
Hf6 0.00011 0.00045 -0.00299
Hf7 0.05038 0.10587 0.01710
Hf8 -0.00106 -0.00615 0.00814
Hf9 -0.00132 -0.00308 -0.00075
Hf10 0.00165 0.00429 0.00378
Hf11 0.00057 0.00035 0.00012
Hf12 -0.00030 -0.00015 -0.00047
Hf13 0.00024 -0.00114 0.00022
Hf14 0.00424 0.00651 -0.00099
Hf15 0.00053 0.00165 -0.00222
Hf16 0.00256 -0.00157 -0.00096
Hf17 -0.00097 0.00005 0.00012
Hf18 -0.00042 0.00009 0.00033
Hf19 0.00074 -0.00012 0.00121
Hf20 -0.00069 0.00008 -0.00168
Hf21 -0.00065 0.00055 -0.00020
Hf22 0.00001 0.00015 0.00347
Hf23 0.00060 0.00012 -0.00161
Hf24 -0.00005 -0.00074 0.00054

Hf7 moved by 0.00071 0.00045 0.01498
Ga1 0.01593 0.00635 0.02646
Ga2 -0.01499 0.00475 0.02451
Ga3 0.00040 0.00144 0.00056
Mo1 -0.00024 0.00489 0.01747
Mo2 0.00155 0.00099 0.00130
Mo3 -0.00135 0.00065 0.00119
Mo4 0.00002 -0.00013 0.00071
Mo5 0.00568 -0.00302 0.01455
Mo6 -0.00462 -0.00155 0.01448
Mo7 -0.00092 -0.00036 -0.00040
Mo8 0.00029 0.00003 0.00412
Mo9 0.00021 -0.00005 -0.00071
Mo10 -0.00029 0.00007 0.00122
Mo11 -0.00015 0.00107 0.00001
Mo12 -0.00001 -0.00034 -0.00076
Hf1 -0.00018 0.00049 0.00173
Hf2 0.00025 0.00497 0.00114
Hf3 0.00092 0.00458 -0.00321
Hf4 0.00169 0.00450 0.01608
Hf5 0.00096 -0.00442 0.00022
Hf6 -0.00010 0.00064 -0.00295
Hf7 -0.00555 -0.02040 -0.12277
Hf8 -0.00023 -0.00265 0.00669
Hf9 -0.00172 -0.00213 -0.00273
Hf10 0.00176 -0.00109 0.00171
Hf11 0.00079 0.00013 -0.00005
Hf12 -0.00046 -0.00021 -0.00018
Hf13 0.00041 -0.00043 0.00038
Hf14 -0.00125 0.00087 0.00048
Hf15 0.00078 0.00150 -0.00176
Hf16 0.00210 -0.00156 -0.00112
Hf17 -0.00092 0.00015 0.00002
Hf18 -0.00028 0.00020 0.00029
Hf19 0.00081 -0.00016 0.00145
Hf20 -0.00077 -0.00019 -0.00130
Hf21 -0.00074 0.00052 -0.00045
Hf22 -0.00006 0.00010 0.00351
Hf23 0.00041 0.00076 -0.00232
Hf24 -0.00012 -0.00098 0.00041

Hf7 moved by -0.00071 -0.00045 -0.01498
Ga1 -0.01580 -0.00538 -0.02599
Ga2 0.01445 -0.00502 -0.02379
Ga3 -0.00033 0.00103 0.00061
Mo1 -0.00094 -0.00497 -0.01829
Mo2 -0.00162 -0.00074 0.00218
Mo3 0.00156 -0.00076 0.00218
Mo4 -0.00009 0.00010 0.00070
Mo5 -0.00582 0.00227 -0.01650
Mo6 0.00642 0.00215 -0.01683
Mo7 0.00058 -0.00117 0.00083
Mo8 0.00025 -0.00063 0.00195
Mo9 0.00034 -0.00008 -0.00093
Mo10 -0.00050 -0.00015 0.00114
Mo11 -0.00006 0.00122 0.00016
Mo12 -0.00030 -0.00091 -0.00140
Hf1 -0.00017 -0.00385 -0.00242
Hf2 0.00017 -0.00237 -0.00169
Hf3 -0.00072 -0.00622 0.00097
Hf4 -0.00360 -0.00451 -0.01825
Hf5 0.00004 0.00560 -0.00628
Hf6 -0.00008 -0.00020 -0.00281
Hf7 0.00499 0.02390 0.12338
Hf8 -0.00067 0.00149 -0.00258
Hf9 -0.00058 -0.00186 0.00021
Hf10 -0.00226 0.00130 0.00608
Hf11 0.00082 0.00069 0.00082
Hf12 -0.00040 0.00009 -0.00070
Hf13 0.00075 -0.00037 0.00000
Hf14 0.00172 -0.00055 -0.00113
Hf15 0.00096 0.00126 -0.00268
Hf16 0.00230 -0.00168 -0.00111
Hf17 -0.00115 0.00005 0.00017
Hf18 -0.00043 0.00019 0.00024
Hf19 0.00068 -0.00037 0.00095
Hf20 -0.00067 0.00043 -0.00182
Hf21 -0.00057 0.00053 -0.00032
Hf22 0.00011 0.00009 0.00342
Hf23 0.00067 -0.00002 -0.00113
Hf24 -0.00004 -0.00054 0.00066

Hf8 moved by 0.01500 0.00000 0.00001
Ga1 0.02549 -0.03366 -0.00024
Ga2 0.02588 0.03479 -0.00022
Ga3 0.00014 0.00135 0.00060
Mo1 -0.00180 -0.00072 -0.00041
Mo2 -0.00014 -0.00035 0.00201
Mo3 0.00016 0.00052 0.00145
Mo4 0.00003 -0.00006 0.00070
Mo5 0.00231 -0.00112 -0.00012
Mo6 0.00333 0.00110 -0.00098
Mo7 -0.00052 -0.00106 0.00035
Mo8 0.00214 -0.00041 0.00292
Mo9 0.00029 0.00001 -0.00065
Mo10 -0.00039 -0.00002 0.00112
Mo11 -0.00031 0.00110 0.00013
Mo12 -0.00026 -0.00042 -0.00091
Hf1 0.00229 -0.00177 -0.00042
Hf2 0.00168 0.00144 -0.00034
Hf3 -0.00025 -0.00038 -0.00109
Hf4 -0.00542 0.00011 -0.00004
Hf5 0.02543 0.00087 -0.00213
Hf6 0.00301 0.00021 -0.00321
Hf7 -0.00003 0.00265 0.00076
Hf8 -0.08402 -0.00269 0.00033
Hf9 -0.00095 -0.00191 -0.00103
Hf10 -0.00050 0.00033 0.00414
Hf11 0.00082 0.00059 0.00053
Hf12 -0.00035 -0.00009 -0.00050
Hf13 0.00107 -0.00030 0.00007
Hf14 -0.00035 0.00034 -0.00066
Hf15 0.00071 0.00141 -0.00243
Hf16 0.00218 -0.00199 -0.00130
Hf17 -0.00102 0.00007 0.00011
Hf18 -0.00030 0.00021 0.00026
Hf19 0.00086 -0.00029 0.00122
Hf20 -0.00088 0.00007 -0.00160
Hf21 -0.00063 0.00042 -0.00043
Hf22 -0.00004 0.00011 0.00345
Hf23 0.00037 0.00029 -0.00184
Hf24 -0.00003 -0.00073 0.00040

Hf8 moved by -0.01500 0.00000 -0.00001
Ga1 -0.02609 0.03405 -0.00018
Ga2 -0.02579 -0.03556 0.00025
Ga3 -0.00009 0.00114 0.00056
Mo1 0.00064 0.00126 0.00030
Mo2 0.00009 0.00061 0.00139
Mo3 0.00001 -0.00062 0.00184
Mo4 -0.00010 0.00003 0.00071
Mo5 -0.00199 0.00010 -0.00119
Mo6 -0.00199 -0.00082 -0.00080
Mo7 0.00021 -0.00052 0.00005
Mo8 -0.00162 -0.00022 0.00315
Mo9 0.00027 -0.00014 -0.00098
Mo10 -0.00040 -0.00008 0.00124
Mo11 0.00009 0.00117 0.00004
Mo12 -0.00005 -0.00084 -0.00125
Hf1 -0.00265 -0.00163 -0.00037
Hf2 -0.00125 0.00124 -0.00048
Hf3 0.00045 -0.00185 -0.00104
Hf4 0.00363 -0.00005 -0.00142
Hf5 -0.02444 0.00042 -0.00333
Hf6 -0.00320 0.00022 -0.00292
Hf7 -0.00052 0.00215 0.00035
Hf8 0.08307 0.00179 0.00262
Hf9 -0.00137 -0.00202 -0.00154
Hf10 0.00004 -0.00018 0.00370
Hf11 0.00078 0.00023 0.00024
Hf12 -0.00053 -0.00001 -0.00037
Hf13 0.00015 -0.00049 0.00033
Hf14 0.00079 -0.00007 -0.00013
Hf15 0.00104 0.00136 -0.00200
Hf16 0.00222 -0.00125 -0.00093
Hf17 -0.00106 0.00013 0.00008
Hf18 -0.00042 0.00018 0.00027
Hf19 0.00062 -0.00023 0.00117
Hf20 -0.00057 0.00014 -0.00151
Hf21 -0.00068 0.00062 -0.00034
Hf22 0.00009 0.00007 0.00348
Hf23 0.00071 0.00046 -0.00162
Hf24 -0.00012 -0.00077 0.00067

Hf8 moved by 0.00743 0.01303 0.00001
Ga1 -0.02449 0.04017 -0.00004
Ga2 0.05111 0.07655 0.00052
Ga3 -0.00004 0.00138 0.00050
Mo1 -0.00154 0.00267 0.00007
Mo2 0.00048 -0.00060 0.00211
Mo3 -0.00036 -0.00006 0.00165
Mo4 0.00000 0.00000 0.00061
Mo5 0.00002 -0.00125 -0.00002
Mo6 0.00328 0.00025 -0.00139
Mo7 -0.00009 -0.00073 0.00066
Mo8 0.00111 -0.00114 0.00276
Mo9 0.00028 -0.00003 -0.00074
Mo10 -0.00037 -0.00007 0.00116
Mo11 -0.00019 0.00101 -0.00014
Mo12 -0.00029 -0.00062 -0.00111
Hf1 0.00133 0.00150 -0.00560
Hf2 0.00101 0.00543 0.00492
Hf3 0.00054 0.00512 0.00039
Hf4 -0.00339 -0.00422 -0.00093
Hf5 0.01253 -0.00122 -0.00279
Hf6 0.00135 0.00199 -0.00313
Hf7 0.00035 0.00778 -0.00148
Hf8 -0.04383 -0.13295 0.00087
Hf9 -0.00074 -0.00129 -0.00131
Hf10 -0.00102 0.00105 0.00436
Hf11 0.00080 0.00052 0.00046
Hf12 -0.00045 -0.00007 -0.00045
Hf13 0.00092 -0.00068 -0.00024
Hf14 0.00023 -0.00060 -0.00018
Hf15 0.00074 0.00126 -0.00241
Hf16 0.00233 -0.00184 -0.00123
Hf17 -0.00098 0.00004 0.00016
Hf18 -0.00041 0.00012 0.00010
Hf19 0.00067 -0.00026 0.00139
Hf20 -0.00083 0.00016 -0.00153
Hf21 -0.00056 0.00056 -0.00020
Hf22 -0.00001 0.00015 0.00341
Hf23 0.00051 0.00050 -0.00174
Hf24 -0.00001 -0.00058 0.00057

Hf8 moved by -0.00743 -0.01303 -0.00001
Ga1 0.02389 -0.03975 -0.00010
Ga2 -0.05104 -0.07735 0.00093
Ga3 0.00010 0.00111 0.00066
Mo1 0.00039 -0.00214 0.00002
Mo2 -0.00054 0.00085 0.00135
Mo3 0.00057 -0.00004 0.00167
Mo4 -0.00007 -0.00003 0.00081
Mo5 0.00030 0.00021 -0.00121
Mo6 -0.00196 0.00005 -0.00039
Mo7 -0.00027 -0.00085 -0.00028
Mo8 -0.00059 0.00047 0.00335
Mo9 0.00027 -0.00010 -0.00089
Mo10 -0.00041 -0.00001 0.00120
Mo11 -0.00002 0.00126 0.00033
Mo12 -0.00004 -0.00064 -0.00106
Hf1 -0.00151 -0.00508 0.00498
Hf2 -0.00078 -0.00259 -0.00553
Hf3 -0.00067 -0.00694 -0.00278
Hf4 0.00158 0.00426 -0.00076
Hf5 -0.01153 0.00249 -0.00274
Hf6 -0.00155 -0.00154 -0.00307
Hf7 -0.00057 -0.00341 0.00228
Hf8 0.04293 0.13212 0.00058
Hf9 -0.00155 -0.00265 -0.00124
Hf10 0.00051 -0.00088 0.00347
Hf11 0.00082 0.00029 0.00032
Hf12 -0.00042 -0.00002 -0.00042
Hf13 0.00031 -0.00014 0.00063
Hf14 0.00022 0.00087 -0.00065
Hf15 0.00102 0.00150 -0.00203
Hf16 0.00207 -0.00138 -0.00099
Hf17 -0.00110 0.00016 0.00005
Hf18 -0.00029 0.00027 0.00040
Hf19 0.00081 -0.00028 0.00101
Hf20 -0.00062 0.00006 -0.00160
Hf21 -0.00074 0.00049 -0.00056
Hf22 0.00006 0.00003 0.00352
Hf23 0.00057 0.00026 -0.00172
Hf24 -0.00014 -0.00091 0.00048

Hf8 moved by 0.00071 0.00045 0.01498
Ga1 -0.00003 0.00037 0.00439
Ga2 0.00203 0.00251 0.00440
Ga3 0.00020 0.00138 0.00055
Mo1 -0.00047 0.00019 0.00242
Mo2 -0.00063 -0.00022 0.00131
Mo3 0.00049 -0.00069 0.00175
Mo4 -0.00009 -0.00013 0.00037
Mo5 -0.00023 -0.00049 0.00328
Mo6 0.00097 0.00021 0.00356
Mo7 0.00013 -0.00015 0.00089
Mo8 0.00065 0.00068 -0.00007
Mo9 0.00026 0.00011 -0.00072
Mo10 -0.00035 0.00000 0.00117
Mo11 -0.00015 0.00122 -0.00037
Mo12 -0.00024 -0.00056 -0.00168
Hf1 0.00015 0.00617 0.00433
Hf2 0.00050 -0.00707 0.00365
Hf3 0.00111 0.00628 0.00264
Hf4 -0.00047 -0.00023 0.05058
Hf5 0.00155 0.00146 0.02639
Hf6 0.00012 0.00037 -0.00357
Hf7 -0.00043 -0.00429 0.00508
Hf8 -0.00556 -0.00441 -0.11434
Hf9 -0.00138 -0.00229 -0.00072
Hf10 -0.00155 -0.00021 0.00438
Hf11 0.00117 0.00023 0.00042
Hf12 -0.00038 -0.00007 -0.00032
Hf13 0.00054 -0.00039 0.00155
Hf14 0.00040 0.00021 -0.00058
Hf15 0.00091 0.00077 -0.00222
Hf16 0.00230 -0.00113 -0.00146
Hf17 -0.00103 0.00015 0.00021
Hf18 -0.00035 0.00000 0.00030
Hf19 0.00094 -0.00014 0.00103
Hf20 -0.00083 0.00036 -0.00133
Hf21 -0.00060 0.00074 -0.00036
Hf22 0.00003 0.00021 0.00342
Hf23 0.00033 -0.00002 -0.00141
Hf24 -0.00003 -0.00113 0.00108

Hf8 moved by -0.00071 -0.00045 -0.01498
Ga1 -0.00059 0.00005 -0.00545
Ga2 -0.00183 -0.00310 -0.00502
Ga3 -0.00013 0.00110 0.00059
Mo1 -0.00069 0.00032 -0.00239
Mo2 0.00057 0.00046 0.00215
Mo3 -0.00029 0.00058 0.00162
Mo4 0.00003 0.00009 0.00105
Mo5 0.00055 -0.00054 -0.00444
Mo6 0.00037 0.00009 -0.00524
Mo7 -0.00047 -0.00144 -0.00044
Mo8 -0.00011 -0.00130 0.00619
Mo9 0.00029 -0.00023 -0.00093
Mo10 -0.00044 -0.00009 0.00119
Mo11 -0.00008 0.00105 0.00059
Mo12 -0.00008 -0.00068 -0.00047
Hf1 -0.00051 -0.00954 -0.00490
Hf2 -0.00009 0.00975 -0.00417
Hf3 -0.00095 -0.00827 -0.00525
Hf4 -0.00131 0.00030 -0.05416
Hf5 -0.00048 -0.00015 -0.03248
Hf6 -0.00030 0.00004 -0.00206
Hf7 -0.00020 0.00880 -0.00450
Hf8 0.00457 0.00329 0.12072
Hf9 -0.00096 -0.00167 -0.00186
Hf10 0.00105 0.00041 0.00339
Hf11 0.00045 0.00058 0.00036
Hf12 -0.00050 -0.00003 -0.00057
Hf13 0.00067 -0.00041 -0.00117
Hf14 0.00006 0.00007 -0.00018
Hf15 0.00084 0.00198 -0.00223
Hf16 0.00208 -0.00208 -0.00076
Hf17 -0.00106 0.00006 -0.00002
Hf18 -0.00035 0.00039 0.00023
Hf19 0.00053 -0.00037 0.00137
Hf20 -0.00061 -0.00014 -0.00177
Hf21 -0.00071 0.00031 -0.00042
Hf22 0.00002 -0.00003 0.00351
Hf23 0.00076 0.00074 -0.00206
Hf24 -0.00011 -0.00038 -0.00002

Hf9 moved by 0.01500 0.00000 0.00001
Ga1 -0.00034 0.00039 -0.00056
Ga2 0.00005 -0.00031 -0.00007
Ga3 0.00809 0.00412 0.00640
Mo1 0.00600 0.00058 0.00100
Mo2 -0.00011 0.00009 0.00153
Mo3 0.00020 -0.00006 0.00186
Mo4 0.00004 -0.00019 -0.00002
Mo5 0.00739 -0.00165 -0.00059
Mo6 0.00803 0.00009 -0.00127
Mo7 -0.00516 -0.00013 0.00260
Mo8 0.00027 -0.00042 0.00306
Mo9 0.00006 -0.00001 -0.00142
Mo10 0.00019 0.00014 0.00091
Mo11 -0.00015 0.00118 0.00016
Mo12 -0.00027 -0.00054 -0.00108
Hf1 -0.00021 -0.00171 -0.00026
Hf2 0.00026 0.00126 -0.00022
Hf3 -0.00449 -0.00032 -0.00035
Hf4 -0.00677 -0.00019 -0.00031
Hf5 0.00043 0.00047 -0.00331
Hf6 0.00002 0.00028 -0.00301
Hf7 0.00094 0.00160 -0.00009
Hf8 -0.00027 -0.00014 0.00170
Hf9 -0.10962 -0.00507 -0.00693
Hf10 0.05448 -0.00464 0.00755
Hf11 0.00068 -0.00196 -0.00037
Hf12 -0.00040 -0.00082 0.00039
Hf13 0.00526 0.00415 -0.00392
Hf14 0.02985 0.00166 -0.00273
Hf15 0.00161 0.00105 -0.00152
Hf16 0.00561 0.00078 -0.00101
Hf17 -0.00101 0.00007 0.00010
Hf18 -0.00037 0.00009 0.00001
Hf19 0.00073 -0.00027 0.00115
Hf20 -0.00075 0.00012 -0.00147
Hf21 -0.00080 0.00047 -0.00016
Hf22 -0.00002 0.00024 0.00340
Hf23 0.00052 0.00039 -0.00161
Hf24 0.00005 -0.00079 0.00045

Hf9 moved by -0.01500 0.00000 -0.00001
Ga1 -0.00028 0.00002 -0.00016
Ga2 0.00006 -0.00041 -0.00022
Ga3 -0.00820 -0.00161 -0.00564
Mo1 -0.00723 -0.00014 -0.00106
Mo2 0.00005 0.00015 0.00193
Mo3 -0.00001 -0.00005 0.00151
Mo4 -0.00008 0.00018 0.00145
Mo5 -0.00710 0.00050 -0.00043
Mo6 -0.00641 0.00019 -0.00030
Mo7 0.00525 -0.00156 -0.00242
Mo8 0.00026 -0.00019 0.00304
Mo9 0.00052 -0.00012 -0.00024
Mo10 -0.00100 -0.00024 0.00146
Mo11 -0.00007 0.00107 -0.00001
Mo12 -0.00004 -0.00071 -0.00112
Hf1 -0.00016 -0.00165 -0.00045
Hf2 0.00015 0.00139 -0.00049
Hf3 0.00472 -0.00135 -0.00182
Hf4 0.00501 0.00024 -0.00174
Hf5 0.00058 0.00080 -0.00254
Hf6 -0.00020 0.00014 -0.00284
Hf7 -0.00161 0.00266 0.00114
Hf8 -0.00069 -0.00083 0.00217
Hf9 0.10674 0.00255 0.00419
Hf10 -0.05498 0.00238 0.00022
Hf11 0.00083 0.00278 0.00111
Hf12 -0.00051 0.00070 -0.00122
Hf13 -0.00373 -0.00460 0.00370
Hf14 -0.02944 -0.00046 0.00288
Hf15 0.00024 0.00176 -0.00283
Hf16 -0.00124 -0.00400 -0.00127
Hf17 -0.00109 0.00014 0.00007
Hf18 -0.00035 0.00028 0.00056
Hf19 0.00076 -0.00026 0.00126
Hf20 -0.00070 0.00010 -0.00161
Hf21 -0.00051 0.00058 -0.00062
Hf22 0.00008 -0.00005 0.00353
Hf23 0.00056 0.00035 -0.00183
Hf24 -0.00021 -0.00072 0.00064

Hf9 moved by 0.00743 0.01303 0.00001
Ga1 -0.00042 0.00032 -0.00051
Ga2 -0.00009 -0.00031 -0.00004
Ga3 0.00551 0.00706 0.00689
Mo1 0.00308 0.00887 0.00137
Mo2 -0.00007 0.00007 0.00179
Mo3 0.00023 -0.00008 0.00187
Mo4 0.00009 -0.00007 0.00008
Mo5 0.00226 0.00563 -0.00072
Mo6 0.00293 0.00597 0.00004
Mo7 -0.00562 -0.00114 -0.00584
Mo8 0.00022 -0.00035 0.00305
Mo9 0.00005 -0.00020 -0.00132
Mo10 0.00022 0.00018 0.00134
Mo11 -0.00011 0.00110 -0.00015
Mo12 -0.00028 -0.00049 -0.00137
Hf1 -0.00029 -0.00141 -0.00043
Hf2 0.00014 0.00092 -0.00046
Hf3 -0.00194 -0.00521 0.00060
Hf4 -0.00378 -0.00541 0.00044
Hf5 0.00077 0.00044 -0.00369
Hf6 -0.00014 0.00024 -0.00278
Hf7 0.00065 0.00273 0.00005
Hf8 -0.00030 0.00033 0.00152
Hf9 -0.05759 -0.09663 -0.00273
Hf10 0.02845 0.03817 0.00698
Hf11 0.00245 -0.00002 -0.00026
Hf12 -0.00022 -0.00068 0.00051
Hf13 0.00858 0.00955 0.00152
Hf14 0.01505 0.02559 -0.00241
Hf15 -0.00019 -0.00106 -0.00409
Hf16 0.00193 0.00538 -0.00322
Hf17 -0.00101 0.00019 0.00007
Hf18 -0.00021 -0.00010 0.00001
Hf19 0.00072 -0.00025 0.00121
Hf20 -0.00072 0.00016 -0.00148
Hf21 -0.00074 0.00069 -0.00020
Hf22 -0.00014 0.00021 0.00338
Hf23 0.00052 0.00033 -0.00166
Hf24 0.00004 -0.00071 0.00065

Hf9 moved by -0.00743 -0.01303 -0.00001
Ga1 -0.00020 0.00012 -0.00022
Ga2 0.00019 -0.00045 -0.00026
Ga3 -0.00549 -0.00448 -0.00612
Mo1 -0.00447 -0.00838 -0.00126
Mo2 0.00002 0.00017 0.00168
Mo3 -0.00003 -0.00003 0.00150
Mo4 -0.00012 0.00002 0.00128
Mo5 -0.00205 -0.00668 -0.00042
Mo6 -0.00148 -0.00549 -0.00156
Mo7 0.00559 -0.00035 0.00615
Mo8 0.00031 -0.00027 0.00306
Mo9 0.00052 0.00012 -0.00034
Mo10 -0.00103 -0.00029 0.00102
Mo11 -0.00011 0.00117 0.00032
Mo12 -0.00004 -0.00077 -0.00080
Hf1 -0.00007 -0.00193 -0.00028
Hf2 0.00027 0.00174 -0.00029
Hf3 0.00217 0.00351 -0.00282
Hf4 0.00203 0.00550 -0.00242
Hf5 0.00025 0.00084 -0.00214
Hf6 -0.00005 0.00018 -0.00307
Hf7 -0.00133 0.00147 0.00098
Hf8 -0.00060 -0.00131 0.00233
Hf9 0.05627 0.09119 0.00017
Hf10 -0.03094 -0.03648 0.00083
Hf11 -0.00089 0.00084 0.00098
Hf12 -0.00068 0.00054 -0.00139
Hf13 -0.00707 -0.01038 -0.00228
Hf14 -0.01380 -0.02551 0.00249
Hf15 0.00202 0.00381 -0.00023
Hf16 0.00234 -0.00864 0.00124
Hf17 -0.00107 0.00001 0.00015
Hf18 -0.00050 0.00048 0.00053
Hf19 0.00077 -0.00028 0.00119
Hf20 -0.00073 0.00006 -0.00161
Hf21 -0.00057 0.00035 -0.00057
Hf22 0.00020 -0.00002 0.00355
Hf23 0.00056 0.00041 -0.00179
Hf24 -0.00020 -0.00079 0.00043

Hf9 moved by 0.00071 0.00045 0.01498
Ga1 -0.00030 0.00005 -0.00074
Ga2 -0.00011 -0.00044 -0.00030
Ga3 0.00788 0.00829 0.01408
Mo1 -0.00093 0.00738 0.01669
Mo2 0.00010 0.00022 0.00183
Mo3 -0.00006 0.00002 0.00176
Mo4 0.00019 -0.00003 0.00046
Mo5 0.00565 -0.00471 0.01852
Mo6 -0.00316 -0.00214 0.01504
Mo7 -0.00168 -0.00961 0.01652
Mo8 0.00031 0.00004 0.00299
Mo9 0.00083 0.00072 -0.00078
Mo10 -0.00045 -0.00014 0.00024
Mo11 -0.00014 0.00116 -0.00009
Mo12 -0.00011 -0.00063 -0.00093
Hf1 -0.00028 -0.00122 -0.00105
Hf2 0.00048 0.00092 0.00006
Hf3 0.00037 -0.00040 -0.00300
Hf4 -0.00082 -0.00013 0.00090
Hf5 0.00033 0.00023 -0.00317
Hf6 -0.00006 0.00001 -0.00296
Hf7 -0.00098 0.00187 -0.00101
Hf8 -0.00021 -0.00063 0.00249
Hf9 -0.01171 -0.00398 -0.10828
Hf10 0.00296 0.00105 0.00372
Hf11 0.00055 -0.00286 0.00199
Hf12 0.00000 -0.00117 0.00093
Hf13 0.00177 0.00246 0.00738
Hf14 0.00107 0.00053 0.01356
Hf15 0.00406 0.00347 0.00147
Hf16 -0.00418 -0.00064 0.00050
Hf17 -0.00117 0.00000 -0.00010
Hf18 -0.00011 0.00004 0.00021
Hf19 0.00066 -0.00019 0.00137
Hf20 -0.00074 0.00013 -0.00166
Hf21 -0.00081 0.00069 -0.00058
Hf22 0.00025 0.00014 0.00327
Hf23 0.00058 0.00031 -0.00191
Hf24 -0.00006 -0.00082 0.00063

Hf9 moved by -0.00071 -0.00045 -0.01498
Ga1 -0.00032 0.00037 -0.00001
Ga2 0.00022 -0.00030 0.00000
Ga3 -0.00831 -0.00613 -0.01366
Mo1 -0.00027 -0.00616 -0.01590
Mo2 -0.00017 0.00002 0.00165
Mo3 0.00026 -0.00014 0.00162
Mo4 -0.00026 0.00001 0.00096
Mo5 -0.00472 0.00335 -0.01887
Mo6 0.00408 0.00215 -0.01608
Mo7 0.00121 0.00873 -0.01665
Mo8 0.00022 -0.00066 0.00310
Mo9 -0.00027 -0.00084 -0.00086
Mo10 -0.00037 0.00005 0.00218
Mo11 -0.00009 0.00110 0.00028
Mo12 -0.00020 -0.00062 -0.00125
Hf1 -0.00007 -0.00214 0.00035
Hf2 -0.00008 0.00174 -0.00079
Hf3 -0.00019 -0.00131 0.00084
Hf4 -0.00099 0.00012 -0.00314
Hf5 0.00069 0.00107 -0.00267
Hf6 -0.00013 0.00041 -0.00291
Hf7 0.00036 0.00235 0.00191
Hf8 -0.00074 -0.00033 0.00141
Hf9 0.00968 -0.00024 0.10534
Hf10 -0.00357 -0.00080 0.00404
Hf11 0.00102 0.00368 -0.00133
Hf12 -0.00091 0.00108 -0.00189
Hf13 -0.00050 -0.00326 -0.00721
Hf14 -0.00049 -0.00014 -0.01404
Hf15 -0.00228 -0.00071 -0.00602
Hf16 0.00887 -0.00287 -0.00300
Hf17 -0.00092 0.00020 0.00028
Hf18 -0.00059 0.00034 0.00033
Hf19 0.00082 -0.00034 0.00104
Hf20 -0.00070 0.00009 -0.00142
Hf21 -0.00051 0.00036 -0.00019
Hf22 -0.00021 0.00005 0.00367
Hf23 0.00050 0.00043 -0.00154
Hf24 -0.00010 -0.00069 0.00044

Hf10 moved by 0.01500 0.00000 0.00001
Ga1 -0.00001 0.00041 0.00013
Ga2 -0.00024 -0.00026 -0.00030
Ga3 0.00684 0.00541 -0.01724
Mo1 0.00572 0.00036 0.00101
Mo2 0.00005 0.00012 0.00195
Mo3 -0.00002 -0.00006 0.00152
Mo4 -0.00035 -0.00032 0.00073
Mo5 0.00810 -0.00009 -0.00036
Mo6 0.00819 0.00113 -0.00001
Mo7 0.00391 0.00347 0.00366
Mo8 0.00030 -0.00022 0.00319
Mo9 -0.00011 -0.00004 -0.00172
Mo10 -0.00016 -0.00029 0.00187
Mo11 -0.00004 0.00110 -0.00028
Mo12 -0.00024 -0.00056 -0.00118
Hf1 -0.00012 -0.00182 -0.00033
Hf2 0.00019 0.00139 -0.00025
Hf3 0.00122 -0.00048 -0.00092
Hf4 -0.00741 -0.00016 0.00034
Hf5 0.00067 0.00052 -0.00323
Hf6 -0.00016 0.00015 -0.00269
Hf7 -0.00443 0.00226 0.00272
Hf8 -0.00074 -0.00122 0.00067
Hf9 0.05351 0.00212 -0.00074
Hf10 -0.11558 -0.00857 0.01809
Hf11 0.00119 -0.00162 0.00075
Hf12 0.00050 -0.00002 -0.00114
Hf13 0.00682 -0.00233 0.00035
Hf14 0.03188 -0.00101 -0.00114
Hf15 -0.00046 0.00030 -0.00071
Hf16 0.00242 -0.00015 -0.00656
Hf17 -0.00104 0.00011 0.00000
Hf18 -0.00032 0.00037 0.00011
Hf19 0.00073 -0.00031 0.00118
Hf20 -0.00070 0.00016 -0.00161
Hf21 -0.00059 0.00059 -0.00059
Hf22 0.00001 -0.00007 0.00367
Hf23 0.00051 0.00045 -0.00179
Hf24 -0.00004 -0.00082 0.00085

Hf10 moved by -0.01500 0.00000 -0.00001
Ga1 -0.00060 0.00000 -0.00086
Ga2 0.00034 -0.00049 0.00003
Ga3 -0.00689 -0.00279 0.01804
Mo1 -0.00694 0.00033 -0.00099
Mo2 -0.00010 0.00013 0.00152
Mo3 0.00021 -0.00005 0.00186
Mo4 0.00030 0.00030 0.00066
Mo5 -0.00754 -0.00100 -0.00071
Mo6 -0.00696 -0.00068 -0.00148
Mo7 -0.00386 -0.00491 -0.00340
Mo8 0.00022 -0.00040 0.00290
Mo9 0.00069 -0.00007 0.00005
Mo10 -0.00067 0.00019 0.00050
Mo11 -0.00018 0.00116 0.00045
Mo12 -0.00007 -0.00069 -0.00102
Hf1 -0.00024 -0.00153 -0.00035
Hf2 0.00022 0.00127 -0.00048
Hf3 -0.00101 -0.00124 -0.00124
Hf4 0.00564 0.00027 -0.00234
Hf5 0.00034 0.00077 -0.00264
Hf6 -0.00003 0.00027 -0.00315
Hf7 0.00382 0.00195 -0.00168
Hf8 -0.00020 0.00023 0.00320
Hf9 -0.05596 -0.00381 -0.00194
Hf10 0.11478 0.00729 -0.01037
Hf11 0.00036 0.00246 0.00005
Hf12 -0.00138 -0.00008 0.00030
Hf13 -0.00532 0.00124 -0.00047
Hf14 -0.03146 0.00041 0.00106
Hf15 0.00222 0.00246 -0.00379
Hf16 0.00190 -0.00322 0.00428
Hf17 -0.00105 0.00010 0.00017
Hf18 -0.00039 0.00001 0.00045
Hf19 0.00076 -0.00022 0.00122
Hf20 -0.00075 0.00005 -0.00147
Hf21 -0.00072 0.00046 -0.00020
Hf22 0.00004 0.00026 0.00326
Hf23 0.00057 0.00029 -0.00165
Hf24 -0.00012 -0.00068 0.00024

Hf10 moved by 0.00743 0.01303 0.00001
Ga1 -0.00028 0.00021 -0.00016
Ga2 0.00022 -0.00047 -0.00037
Ga3 0.00833 0.00594 -0.01805
Mo1 0.00285 0.00744 -0.00026
Mo2 0.00000 0.00011 0.00181
Mo3 0.00008 -0.00006 0.00156
Mo4 -0.00040 -0.00046 0.00048
Mo5 0.00518 0.00607 -0.00205
Mo6 0.00572 0.00704 0.00217
Mo7 0.00436 0.00780 0.00830
Mo8 0.00039 -0.00034 0.00309
Mo9 -0.00005 0.00026 -0.00176
Mo10 -0.00024 0.00006 0.00178
Mo11 -0.00012 0.00109 0.00003
Mo12 -0.00013 -0.00062 -0.00115
Hf1 -0.00007 -0.00197 -0.00014
Hf2 0.00022 0.00154 -0.00018
Hf3 0.00028 -0.00012 -0.00078
Hf4 -0.00466 -0.00556 -0.00079
Hf5 0.00025 0.00081 -0.00268
Hf6 -0.00013 0.00023 -0.00305
Hf7 -0.00200 -0.00221 0.00067
Hf8 -0.00039 0.00000 0.00102
Hf9 0.02392 0.03782 -0.00124
Hf10 -0.06500 -0.09712 0.01274
Hf11 -0.00061 -0.00215 0.00302
Hf12 0.00019 0.00013 -0.00207
Hf13 0.00315 0.00643 -0.00563
Hf14 0.01688 0.02489 -0.00015
Hf15 0.00022 0.00148 -0.00111
Hf16 0.00336 0.00127 0.00246
Hf17 -0.00086 0.00004 0.00046
Hf18 -0.00042 0.00046 0.00028
Hf19 0.00072 -0.00032 0.00128
Hf20 -0.00072 0.00019 -0.00157
Hf21 -0.00067 0.00045 -0.00062
Hf22 0.00003 -0.00010 0.00365
Hf23 0.00046 0.00043 -0.00174
Hf24 -0.00005 -0.00069 0.00074

Hf10 moved by -0.00743 -0.01303 -0.00001
Ga1 -0.00033 0.00020 -0.00058
Ga2 -0.00012 -0.00028 0.00008
Ga3 -0.00825 -0.00357 0.01877
Mo1 -0.00390 -0.00684 0.00047
Mo2 -0.00005 0.00013 0.00165
Mo3 0.00012 -0.00005 0.00181
Mo4 0.00036 0.00043 0.00092
Mo5 -0.00466 -0.00718 0.00089
Mo6 -0.00431 -0.00683 -0.00367
Mo7 -0.00440 -0.00950 -0.00825
Mo8 0.00014 -0.00028 0.00300
Mo9 0.00064 -0.00035 0.00011
Mo10 -0.00059 -0.00016 0.00058
Mo11 -0.00010 0.00118 0.00016
Mo12 -0.00018 -0.00063 -0.00102
Hf1 -0.00028 -0.00139 -0.00056
Hf2 0.00020 0.00113 -0.00055
Hf3 -0.00009 -0.00156 -0.00139
Hf4 0.00286 0.00560 -0.00126
Hf5 0.00076 0.00047 -0.00318
Hf6 -0.00005 0.00019 -0.00281
Hf7 0.00131 0.00643 0.00033
Hf8 -0.00057 -0.00096 0.00288
Hf9 -0.02422 -0.04323 -0.00137
Hf10 0.06293 0.09837 -0.00487
Hf11 0.00213 0.00290 -0.00223
Hf12 -0.00112 -0.00025 0.00120
Hf13 -0.00211 -0.00689 0.00532
Hf14 -0.01718 -0.02417 0.00024
Hf15 0.00164 0.00133 -0.00338
Hf16 0.00103 -0.00450 -0.00460
Hf17 -0.00122 0.00017 -0.00028
Hf18 -0.00030 -0.00008 0.00027
Hf19 0.00077 -0.00021 0.00113
Hf20 -0.00073 0.00002 -0.00151
Hf21 -0.00065 0.00059 -0.00016
Hf22 0.00003 0.00030 0.00327
Hf23 0.00062 0.00032 -0.00172
Hf24 -0.00011 -0.00081 0.00033

Hf10 moved by 0.00071 0.00045 0.01498
Ga1 -0.00051 0.00040 -0.00054
Ga2 0.00042 -0.00038 -0.00050
Ga3 -0.01520 -0.00490 0.02881
Mo1 -0.00065 -0.00565 0.01578
Mo2 -0.00036 -0.00009 0.00195
Mo3 0.00041 -0.00014 0.00198
Mo4 -0.00002 -0.00003 0.00112
Mo5 -0.00455 0.00240 0.01729
Mo6 0.00684 0.00395 0.01742
Mo7 0.00590 -0.00061 0.01923
Mo8 0.00024 -0.00059 0.00296
Mo9 0.00047 -0.00014 -0.00131
Mo10 -0.00035 -0.00001 0.00165
Mo11 -0.00015 0.00132 -0.00048
Mo12 -0.00003 -0.00077 -0.00144
Hf1 -0.00017 -0.00164 0.00002
Hf2 0.00037 0.00110 -0.00091
Hf3 -0.00008 -0.00083 -0.00179
Hf4 -0.00179 -0.00102 0.00031
Hf5 0.00053 0.00122 -0.00286
Hf6 -0.00013 0.00042 -0.00328
Hf7 -0.00092 0.00236 -0.00160
Hf8 -0.00025 -0.00011 0.00234
Hf9 0.00491 0.00088 -0.00175
Hf10 0.00789 -0.00157 -0.11612
Hf11 -0.00300 -0.00131 0.00510
Hf12 -0.00112 0.00014 -0.00140
Hf13 -0.00211 -0.00187 0.00417
Hf14 0.00277 0.00268 0.01544
Hf15 0.00196 0.00236 -0.00343
Hf16 0.00052 0.00210 -0.00057
Hf17 -0.00139 0.00000 -0.00040
Hf18 -0.00015 0.00007 0.00085
Hf19 0.00074 -0.00022 0.00103
Hf20 -0.00071 0.00030 -0.00150
Hf21 -0.00055 0.00049 -0.00009
Hf22 -0.00012 0.00015 0.00325
Hf23 0.00049 0.00015 -0.00160
Hf24 -0.00016 -0.00060 0.00090

Hf10 moved by -0.00071 -0.00045 -0.01498
Ga1 -0.00011 0.00003 -0.00020
Ga2 -0.00031 -0.00037 0.00019
Ga3 0.01600 0.00781 -0.02907
Mo1 -0.00051 0.00556 -0.01493
Mo2 0.00030 0.00033 0.00152
Mo3 -0.00021 0.00003 0.00140
Mo4 -0.00006 -0.00002 0.00029
Mo5 0.00435 -0.00310 -0.01774
Mo6 -0.00500 -0.00335 -0.01830
Mo7 -0.00591 -0.00143 -0.01944
Mo8 0.00029 -0.00003 0.00312
Mo9 0.00009 0.00004 -0.00032
Mo10 -0.00045 -0.00011 0.00072
Mo11 -0.00008 0.00093 0.00066
Mo12 -0.00028 -0.00048 -0.00074
Hf1 -0.00018 -0.00171 -0.00072
Hf2 0.00004 0.00157 0.00018
Hf3 0.00031 -0.00088 -0.00050
Hf4 0.00001 0.00106 -0.00250
Hf5 0.00047 0.00007 -0.00299
Hf6 -0.00006 -0.00001 -0.00257
Hf7 0.00029 0.00190 0.00262
Hf8 -0.00068 -0.00087 0.00154
Hf9 -0.00736 -0.00499 -0.00104
Hf10 -0.00936 0.00162 0.12435
Hf11 0.00472 0.00217 -0.00447
Hf12 0.00021 -0.00021 0.00051
Hf13 0.00333 0.00105 -0.00416
Hf14 -0.00226 -0.00229 -0.01592
Hf15 -0.00023 0.00041 -0.00100
Hf16 0.00385 -0.00514 -0.00186
Hf17 -0.00070 0.00020 0.00059
Hf18 -0.00055 0.00032 -0.00033
Hf19 0.00075 -0.00031 0.00137
Hf20 -0.00074 -0.00009 -0.00158
Hf21 -0.00076 0.00057 -0.00069
Hf22 0.00018 0.00003 0.00369
Hf23 0.00059 0.00060 -0.00186
Hf24 0.00000 -0.00090 0.00018

Hf11 moved by 0.01500 0.00000 0.00001
Ga1 -0.00036 0.00015 -0.00046
Ga2 0.00008 -0.00030 -0.00027
Ga3 0.00414 0.00167 0.00108
Mo1 -0.00051 -0.00016 -0.00046
Mo2 -0.00007 0.00016 0.00179
Mo3 0.00015 -0.00010 0.00167
Mo4 0.00754 -0.00250 0.00255
Mo5 0.00023 -0.00023 -0.00042
Mo6 0.00078 -0.00006 -0.00036
Mo7 0.00585 -0.00236 -0.00744
Mo8 0.00029 -0.00032 0.00305
Mo9 0.00870 -0.00040 -0.00111
Mo10 0.00756 0.00079 -0.00031
Mo11 0.00012 0.00098 -0.00012
Mo12 -0.00107 0.00000 -0.00095
Hf1 -0.00018 -0.00164 -0.00033
Hf2 0.00020 0.00138 -0.00037
Hf3 0.00002 -0.00076 -0.00164
Hf4 -0.00090 -0.00003 -0.00113
Hf5 0.00043 0.00050 -0.00290
Hf6 -0.00008 0.00013 -0.00292
Hf7 -0.00015 0.00229 0.00048
Hf8 -0.00044 -0.00052 0.00230
Hf9 -0.00122 -0.00003 -0.00156
Hf10 0.00015 -0.00174 0.00009
Hf11 -0.11006 0.00522 0.01360
Hf12 0.02942 0.00157 -0.00172
Hf13 0.00331 -0.00160 -0.00157
Hf14 -0.00026 0.00020 0.00017
Hf15 0.05224 -0.00798 -0.00298
Hf16 0.00410 0.00528 0.00187
Hf17 -0.00543 0.00024 0.00037
Hf18 0.00085 0.00088 -0.00128
Hf19 0.00044 -0.00021 0.00143
Hf20 -0.00073 0.00008 -0.00168
Hf21 -0.00011 0.00059 -0.00036
Hf22 -0.00593 -0.00060 0.00305
Hf23 0.00075 0.00038 -0.00161
Hf24 0.00018 -0.00094 0.00046

Hf11 moved by -0.01500 0.00000 -0.00001
Ga1 -0.00025 0.00027 -0.00026
Ga2 0.00002 -0.00045 -0.00002
Ga3 -0.00412 0.00067 0.00000
Mo1 -0.00066 0.00070 0.00037
Mo2 0.00002 0.00007 0.00169
Mo3 0.00004 -0.00002 0.00171
Mo4 -0.00757 0.00236 -0.00114
Mo5 0.00010 -0.00079 -0.00076
Mo6 0.00053 0.00036 -0.00136
Mo7 -0.00635 0.00084 0.00860
Mo8 0.00024 -0.00030 0.00304
Mo9 -0.00815 0.00019 -0.00071
Mo10 -0.00835 -0.00090 0.00230
Mo11 -0.00035 0.00129 0.00029
Mo12 0.00075 -0.00129 -0.00130
Hf1 -0.00017 -0.00172 -0.00038
Hf2 0.00021 0.00127 -0.00036
Hf3 0.00021 -0.00093 -0.00056
Hf4 -0.00091 0.00009 -0.00091
Hf5 0.00058 0.00079 -0.00294
Hf6 -0.00011 0.00029 -0.00295
Hf7 -0.00045 0.00194 0.00054
Hf8 -0.00049 -0.00047 0.00158
Hf9 -0.00108 -0.00395 -0.00098
Hf10 -0.00069 0.00189 0.00774
Hf11 0.11137 -0.00296 -0.01242
Hf12 -0.03025 -0.00081 0.00015
Hf13 -0.00211 0.00088 0.00189
Hf14 0.00073 0.00003 -0.00102
Hf15 -0.05022 0.00857 -0.00139
Hf16 0.00056 -0.00835 -0.00390
Hf17 0.00332 -0.00003 -0.00016
Hf18 -0.00156 -0.00043 0.00187
Hf19 0.00103 -0.00030 0.00097
Hf20 -0.00072 0.00014 -0.00140
Hf21 -0.00117 0.00046 -0.00040
Hf22 0.00601 0.00075 0.00379
Hf23 0.00035 0.00036 -0.00184
Hf24 -0.00034 -0.00055 0.00063

Hf11 moved by 0.00743 0.01303 0.00001
Ga1 -0.00031 0.00021 -0.00020
Ga2 0.00012 -0.00046 -0.00024
Ga3 0.00215 0.00742 0.00550
Mo1 -0.00089 0.00038 0.00038
Mo2 0.00005 0.00014 0.00169
Mo3 0.00009 -0.00010 0.00164
Mo4 0.00345 0.00454 0.00172
Mo5 0.00036 -0.00054 -0.00048
Mo6 0.00064 0.00006 -0.00037
Mo7 0.00965 0.00317 -0.00460
Mo8 0.00030 -0.00031 0.00308
Mo9 0.00441 0.00614 -0.00364
Mo10 0.00469 0.00723 -0.00011
Mo11 -0.00008 0.00075 -0.00042
Mo12 -0.00072 -0.00055 -0.00094
Hf1 -0.00016 -0.00164 -0.00029
Hf2 0.00017 0.00137 -0.00033
Hf3 0.00017 -0.00072 -0.00108
Hf4 -0.00104 -0.00010 -0.00110
Hf5 0.00039 0.00057 -0.00312
Hf6 -0.00009 0.00022 -0.00286
Hf7 -0.00032 0.00231 0.00026
Hf8 -0.00030 -0.00049 0.00196
Hf9 -0.00322 -0.00028 -0.00412
Hf10 -0.00179 -0.00236 0.00064
Hf11 -0.04996 -0.10715 0.01404
Hf12 0.01542 0.02340 -0.00453
Hf13 0.00222 0.00070 -0.00103
Hf14 -0.00042 -0.00006 0.00013
Hf15 0.01247 0.04820 0.00043
Hf16 0.00824 0.01360 -0.00565
Hf17 -0.00253 -0.00306 0.00135
Hf18 -0.00044 0.00169 0.00009
Hf19 0.00064 -0.00014 0.00120
Hf20 -0.00082 0.00009 -0.00152
Hf21 -0.00023 0.00143 -0.00042
Hf22 -0.00315 -0.00526 0.00360
Hf23 0.00058 0.00047 -0.00164
Hf24 0.00028 -0.00086 0.00097

Hf11 moved by -0.00743 -0.01303 -0.00001
Ga1 -0.00030 0.00021 -0.00053
Ga2 -0.00002 -0.00028 -0.00006
Ga3 -0.00222 -0.00493 -0.00408
Mo1 -0.00027 0.00013 -0.00048
Mo2 -0.00010 0.00009 0.00178
Mo3 0.00010 -0.00002 0.00174
Mo4 -0.00364 -0.00471 -0.00051
Mo5 -0.00004 -0.00047 -0.00070
Mo6 0.00069 0.00022 -0.00134
Mo7 -0.01006 -0.00465 0.00551
Mo8 0.00023 -0.00030 0.00301
Mo9 -0.00389 -0.00613 0.00193
Mo10 -0.00553 -0.00718 0.00211
Mo11 -0.00015 0.00153 0.00057
Mo12 0.00037 -0.00075 -0.00132
Hf1 -0.00020 -0.00171 -0.00042
Hf2 0.00024 0.00128 -0.00040
Hf3 0.00006 -0.00096 -0.00115
Hf4 -0.00076 0.00017 -0.00094
Hf5 0.00061 0.00072 -0.00272
Hf6 -0.00009 0.00020 -0.00301
Hf7 -0.00029 0.00193 0.00078
Hf8 -0.00064 -0.00051 0.00193
Hf9 0.00096 -0.00371 0.00171
Hf10 0.00135 0.00246 0.00720
Hf11 0.05268 0.10738 -0.01357
Hf12 -0.01556 -0.02397 0.00310
Hf13 -0.00116 -0.00128 0.00116
Hf14 0.00091 0.00030 -0.00094
Hf15 -0.01250 -0.04398 -0.00472
Hf16 -0.00342 -0.01750 0.00416
Hf17 0.00043 0.00322 -0.00113
Hf18 -0.00024 -0.00124 0.00049
Hf19 0.00084 -0.00039 0.00121
Hf20 -0.00062 0.00014 -0.00157
Hf21 -0.00104 -0.00041 -0.00029
Hf22 0.00318 0.00546 0.00318
Hf23 0.00050 0.00026 -0.00181
Hf24 -0.00042 -0.00061 0.00013

Hf11 moved by 0.00071 0.00045 0.01498
Ga1 -0.00031 0.00029 -0.00049
Ga2 0.00001 -0.00039 -0.00015
Ga3 0.00030 0.00601 0.01144
Mo1 -0.00080 0.00055 -0.00048
Mo2 -0.00023 0.00023 0.00186
Mo3 0.00021 -0.00014 0.00174
Mo4 0.00021 -0.00452 0.01789
Mo5 0.00022 -0.00029 -0.00084
Mo6 0.00064 0.00005 -0.00002
Mo7 -0.01982 -0.00302 0.01093
Mo8 0.00045 -0.00030 0.00299
Mo9 -0.00498 0.00081 0.01699
Mo10 0.00428 0.00287 0.01568
Mo11 0.00028 -0.00031 -0.00123
Mo12 0.00136 -0.00007 -0.00159
Hf1 -0.00024 -0.00170 -0.00030
Hf2 0.00021 0.00135 -0.00046
Hf3 0.00000 -0.00094 -0.00140
Hf4 -0.00116 0.00011 -0.00072
Hf5 0.00058 0.00056 -0.00315
Hf6 -0.00008 0.00015 -0.00296
Hf7 -0.00029 0.00241 0.00005
Hf8 -0.00032 -0.00050 0.00198
Hf9 -0.00197 -0.00212 0.00036
Hf10 0.00003 0.00276 0.00846
Hf11 0.00913 0.00526 -0.10471
Hf12 0.00024 -0.00122 0.01299
Hf13 0.00888 -0.00554 0.00860
Hf14 -0.00065 0.00020 -0.00115
Hf15 0.00139 -0.00004 -0.00381
Hf16 0.00560 -0.00409 0.00894
Hf17 -0.00139 0.00066 -0.00004
Hf18 0.00012 -0.00028 0.00005
Hf19 0.00042 -0.00007 0.00121
Hf20 -0.00078 0.00010 -0.00175
Hf21 -0.00091 0.00073 -0.00122
Hf22 0.00026 0.00014 0.00447
Hf23 0.00069 0.00019 -0.00152
Hf24 -0.00159 0.00011 0.00138

Hf11 moved by -0.00071 -0.00045 -0.01498
Ga1 -0.00030 0.00013 -0.00023
Ga2 0.00009 -0.00035 -0.00014
Ga3 -0.00027 -0.00313 -0.00973
Mo1 -0.00039 -0.00002 0.00037
Mo2 0.00017 0.00001 0.00161
Mo3 -0.00002 0.00003 0.00164
Mo4 -0.00031 0.00503 -0.01719
Mo5 0.00011 -0.00073 -0.00038
Mo6 0.00069 0.00025 -0.00168
Mo7 0.01885 0.00129 -0.00990
Mo8 0.00007 -0.00032 0.00310
Mo9 0.00611 -0.00122 -0.01944
Mo10 -0.00561 -0.00331 -0.01419
Mo11 -0.00051 0.00258 0.00144
Mo12 -0.00168 -0.00119 -0.00055
Hf1 -0.00012 -0.00165 -0.00039
Hf2 0.00020 0.00131 -0.00026
Hf3 0.00024 -0.00073 -0.00080
Hf4 -0.00063 -0.00007 -0.00130
Hf5 0.00043 0.00073 -0.00270
Hf6 -0.00009 0.00027 -0.00291
Hf7 -0.00033 0.00182 0.00096
Hf8 -0.00062 -0.00049 0.00190
Hf9 -0.00033 -0.00177 -0.00282
Hf10 -0.00058 -0.00260 -0.00045
Hf11 -0.00683 -0.00445 0.10581
Hf12 -0.00121 0.00113 -0.01428
Hf13 -0.00746 0.00468 -0.00798
Hf14 0.00106 0.00013 0.00026
Hf15 0.00019 0.00287 -0.00042
Hf16 -0.00105 0.00056 -0.01076
Hf17 -0.00070 -0.00042 0.00025
Hf18 -0.00087 0.00069 0.00054
Hf19 0.00106 -0.00045 0.00120
Hf20 -0.00066 0.00012 -0.00134
Hf21 -0.00040 0.00029 0.00041
Hf22 -0.00016 0.00007 0.00265
Hf23 0.00040 0.00054 -0.00196
Hf24 0.00145 -0.00161 -0.00033

Hf12 moved by 0.01500 0.00000 0.00001
Ga1 -0.00028 0.00021 -0.00035
Ga2 0.00007 -0.00042 -0.00014
Ga3 0.00022 0.00155 -0.00082
Mo1 -0.00078 0.00030 0.00004
Mo2 -0.00001 0.00016 0.00181
Mo3 0.00005 0.00008 0.00155
Mo4 0.03647 0.00021 -0.00081
Mo5 0.00021 -0.00047 -0.00063
Mo6 0.00060 0.00016 -0.00031
Mo7 -0.00006 0.00015 -0.00229
Mo8 0.00022 -0.00032 0.00311
Mo9 0.01432 0.01365 -0.00108
Mo10 0.01514 -0.01368 0.00002
Mo11 -0.00020 0.00086 0.00010
Mo12 -0.00007 -0.00041 -0.00072
Hf1 -0.00014 -0.00171 -0.00032
Hf2 0.00019 0.00134 -0.00035
Hf3 0.00024 -0.00075 -0.00108
Hf4 -0.00096 0.00016 -0.00120
Hf5 0.00049 0.00069 -0.00297
Hf6 -0.00006 0.00015 -0.00289
Hf7 -0.00043 0.00203 0.00049
Hf8 -0.00039 -0.00055 0.00200
Hf9 -0.00108 -0.00174 -0.00083
Hf10 0.00070 0.00030 0.00323
Hf11 0.03061 0.00073 0.00011
Hf12 -0.10900 -0.00360 0.00798
Hf13 -0.00002 -0.00020 0.00101
Hf14 0.00080 -0.00013 -0.00084
Hf15 0.03431 0.00369 0.00112
Hf16 0.00111 -0.00282 -0.00736
Hf17 -0.00766 -0.00002 0.00069
Hf18 -0.00629 -0.00017 0.00075
Hf19 0.00103 -0.00034 0.00112
Hf20 -0.00094 0.00021 -0.00150
Hf21 -0.00045 0.00025 -0.00061
Hf22 -0.00835 0.00082 0.00358
Hf23 0.00020 0.00045 -0.00180
Hf24 0.00019 -0.00083 0.00019

Hf12 moved by -0.01500 0.00000 -0.00001
Ga1 -0.00033 0.00021 -0.00038
Ga2 0.00002 -0.00032 -0.00014
Ga3 -0.00016 0.00093 0.00197
Mo1 -0.00037 0.00023 -0.00014
Mo2 -0.00004 0.00007 0.00166
Mo3 0.00013 -0.00019 0.00183
Mo4 -0.03652 -0.00021 0.00167
Mo5 0.00012 -0.00053 -0.00059
Mo6 0.00073 0.00011 -0.00139
Mo7 -0.00020 -0.00165 0.00269
Mo8 0.00030 -0.00030 0.00299
Mo9 -0.01362 -0.01381 -0.00082
Mo10 -0.01589 0.01357 0.00207
Mo11 -0.00002 0.00142 0.00003
Mo12 -0.00023 -0.00088 -0.00147
Hf1 -0.00021 -0.00164 -0.00037
Hf2 0.00022 0.00131 -0.00037
Hf3 -0.00001 -0.00094 -0.00110
Hf4 -0.00084 -0.00012 -0.00084
Hf5 0.00052 0.00060 -0.00288
Hf6 -0.00012 0.00026 -0.00298
Hf7 -0.00018 0.00221 0.00052
Hf8 -0.00056 -0.00042 0.00189
Hf9 -0.00119 -0.00221 -0.00173
Hf10 -0.00118 -0.00014 0.00466
Hf11 -0.02905 -0.00089 0.00151
Hf12 0.10767 0.00362 -0.00910
Hf13 0.00115 -0.00058 -0.00066
Hf14 -0.00034 0.00039 -0.00002
Hf15 -0.03252 0.00012 -0.00478
Hf16 0.00346 -0.00061 0.00455
Hf17 0.00558 0.00021 -0.00066
Hf18 0.00558 0.00059 -0.00032
Hf19 0.00045 -0.00018 0.00127
Hf20 -0.00050 0.00002 -0.00160
Hf21 -0.00084 0.00079 -0.00014
Hf22 0.00845 -0.00067 0.00395
Hf23 0.00089 0.00028 -0.00167
Hf24 -0.00036 -0.00066 0.00088

Hf12 moved by 0.00743 0.01303 0.00001
Ga1 -0.00031 0.00019 -0.00028
Ga2 0.00008 -0.00036 -0.00012
Ga3 -0.00048 0.00121 -0.00066
Mo1 -0.00063 0.00032 0.00008
Mo2 0.00004 0.00029 0.00176
Mo3 0.00005 0.00003 0.00160
Mo4 0.01794 0.00363 0.00169
Mo5 0.00013 -0.00069 -0.00087
Mo6 0.00065 0.00012 -0.00054
Mo7 -0.00025 -0.00265 0.00359
Mo8 0.00021 -0.00041 0.00317
Mo9 0.02063 0.03292 0.00040
Mo10 -0.00559 0.02049 -0.00058
Mo11 0.00016 0.00109 -0.00057
Mo12 -0.00037 -0.00086 -0.00103
Hf1 -0.00019 -0.00166 -0.00029
Hf2 0.00022 0.00136 -0.00039
Hf3 0.00018 -0.00077 -0.00103
Hf4 -0.00086 0.00006 -0.00113
Hf5 0.00055 0.00068 -0.00287
Hf6 -0.00013 0.00009 -0.00293
Hf7 -0.00033 0.00215 0.00037
Hf8 -0.00047 -0.00052 0.00195
Hf9 -0.00176 -0.00208 -0.00198
Hf10 0.00026 0.00037 0.00372
Hf11 0.01623 0.02413 -0.00137
Hf12 -0.05724 -0.09284 -0.00809
Hf13 0.00158 0.00098 0.00098
Hf14 0.00028 0.00026 -0.00107
Hf15 0.01988 0.03251 0.00083
Hf16 0.00180 -0.00286 0.00447
Hf17 -0.00506 -0.00511 -0.00002
Hf18 -0.00334 -0.00514 -0.00057
Hf19 0.00089 -0.00015 0.00124
Hf20 -0.00086 0.00002 -0.00147
Hf21 -0.00060 0.00086 0.00003
Hf22 -0.00363 -0.00689 0.00309
Hf23 0.00051 0.00036 -0.00167
Hf24 -0.00016 -0.00113 0.00057

Hf12 moved by -0.00743 -0.01303 -0.00001
Ga1 -0.00030 0.00022 -0.00044
Ga2 0.00002 -0.00038 -0.00016
Ga3 0.00052 0.00126 0.00180
Mo1 -0.00054 0.00020 -0.00018
Mo2 -0.00010 -0.00005 0.00172
Mo3 0.00014 -0.00014 0.00178
Mo4 -0.01802 -0.00380 -0.00053
Mo5 0.00020 -0.00031 -0.00033
Mo6 0.00068 0.00015 -0.00117
Mo7 -0.00012 0.00105 -0.00324
Mo8 0.00032 -0.00021 0.00292
Mo9 -0.02008 -0.03294 -0.00258
Mo10 0.00471 -0.02058 0.00266
Mo11 -0.00037 0.00118 0.00075
Mo12 0.00007 -0.00042 -0.00114
Hf1 -0.00017 -0.00169 -0.00041
Hf2 0.00019 0.00130 -0.00034
Hf3 0.00006 -0.00091 -0.00116
Hf4 -0.00095 -0.00001 -0.00091
Hf5 0.00046 0.00061 -0.00298
Hf6 -0.00005 0.00033 -0.00294
Hf7 -0.00028 0.00209 0.00065
Hf8 -0.00048 -0.00045 0.00193
Hf9 -0.00049 -0.00184 -0.00054
Hf10 -0.00072 -0.00020 0.00415
Hf11 -0.01541 -0.02286 0.00286
Hf12 0.05638 0.09324 0.00699
Hf13 -0.00039 -0.00179 -0.00057
Hf14 0.00018 0.00000 0.00018
Hf15 -0.01722 -0.03026 -0.00434
Hf16 0.00263 -0.00059 -0.00731
Hf17 0.00292 0.00536 0.00017
Hf18 0.00267 0.00550 0.00092
Hf19 0.00057 -0.00037 0.00115
Hf20 -0.00058 0.00019 -0.00163
Hf21 -0.00070 0.00017 -0.00081
Hf22 0.00368 0.00697 0.00441
Hf23 0.00057 0.00038 -0.00180
Hf24 -0.00001 -0.00038 0.00049

Hf12 moved by 0.00071 0.00045 0.01498
Ga1 -0.00030 0.00020 -0.00026
Ga2 0.00003 -0.00035 -0.00024
Ga3 -0.00040 0.00215 0.00264
Mo1 -0.00031 0.00037 0.00033
Mo2 -0.00016 0.00015 0.00178
Mo3 0.00019 -0.00010 0.00165
Mo4 0.00108 0.00014 0.02524
Mo5 0.00003 -0.00059 -0.00011
Mo6 0.00071 0.00025 -0.00128
Mo7 0.00080 -0.00367 -0.00250
Mo8 0.00031 -0.00033 0.00303
Mo9 0.00100 0.00248 0.02335
Mo10 -0.00197 0.00373 0.02336
Mo11 0.00029 0.00107 0.00002
Mo12 0.00027 -0.00072 -0.00161
Hf1 -0.00012 -0.00158 -0.00046
Hf2 0.00017 0.00131 -0.00028
Hf3 0.00008 -0.00085 -0.00112
Hf4 -0.00097 0.00017 -0.00111
Hf5 0.00043 0.00056 -0.00300
Hf6 -0.00011 0.00025 -0.00281
Hf7 -0.00011 0.00203 0.00075
Hf8 -0.00054 -0.00047 0.00208
Hf9 -0.00036 -0.00134 0.00006
Hf10 -0.00092 -0.00138 0.00302
Hf11 0.00135 -0.00262 0.01429
Hf12 0.00310 -0.01700 -0.22054
Hf13 0.00182 -0.00147 0.00254
Hf14 0.00002 0.00007 0.00009
Hf15 0.00473 0.00158 0.01352
Hf16 -0.00693 0.01591 0.05777
Hf17 -0.00118 -0.00014 0.00102
Hf18 -0.00016 0.00004 0.00208
Hf19 0.00060 -0.00026 0.00106
Hf20 -0.00076 0.00006 -0.00164
Hf21 -0.00086 0.00034 0.00026
Hf22 -0.00076 0.00033 0.05859
Hf23 0.00045 0.00050 -0.00170
Hf24 -0.00055 -0.00082 0.00014

Hf12 moved by -0.00071 -0.00045 -0.01498
Ga1 -0.00031 0.00022 -0.00047
Ga2 0.00007 -0.00038 -0.00005
Ga3 0.00046 0.00039 -0.00160
Mo1 -0.00087 0.00017 -0.00042
Mo2 0.00011 0.00008 0.00169
Mo3 0.00000 -0.00001 0.00172
Mo4 -0.00122 -0.00014 -0.02432
Mo5 0.00030 -0.00043 -0.00108
Mo6 0.00062 0.00003 -0.00041
Mo7 -0.00098 0.00177 0.00259
Mo8 0.00021 -0.00028 0.00306
Mo9 -0.00052 -0.00271 -0.02542
Mo10 0.00122 -0.00391 -0.02144
Mo11 -0.00054 0.00118 0.00021
Mo12 -0.00059 -0.00054 -0.00051
Hf1 -0.00023 -0.00177 -0.00024
Hf2 0.00024 0.00135 -0.00044
Hf3 0.00016 -0.00083 -0.00107
Hf4 -0.00082 -0.00012 -0.00093
Hf5 0.00058 0.00073 -0.00286
Hf6 -0.00008 0.00017 -0.00306
Hf7 -0.00051 0.00220 0.00027
Hf8 -0.00041 -0.00051 0.00182
Hf9 -0.00193 -0.00261 -0.00261
Hf10 0.00042 0.00154 0.00483
Hf11 0.00037 0.00342 -0.01311
Hf12 -0.00383 0.01670 0.22025
Hf13 -0.00061 0.00066 -0.00224
Hf14 0.00042 0.00023 -0.00097
Hf15 -0.00297 0.00135 -0.01768
Hf16 0.01097 -0.01865 -0.05761
Hf17 -0.00090 0.00035 -0.00079
Hf18 -0.00056 0.00035 -0.00155
Hf19 0.00090 -0.00027 0.00136
Hf20 -0.00069 0.00016 -0.00145
Hf21 -0.00046 0.00068 -0.00113
Hf22 0.00092 -0.00011 -0.05354
Hf23 0.00063 0.00024 -0.00176
Hf24 0.00041 -0.00067 0.00096

Hf13 moved by 0.01500 0.00000 0.00001
Ga1 -0.00039 0.00036 -0.00056
Ga2 0.00036 -0.00061 0.00010
Ga3 0.02333 -0.02995 0.00181
Mo1 -0.00258 -0.00045 -0.00117
Mo2 -0.00007 0.00007 0.00178
Mo3 0.00002 -0.00005 0.00164
Mo4 0.00025 -0.00033 0.00013
Mo5 0.00071 -0.00129 -0.00067
Mo6 0.00264 0.00099 -0.00043
Mo7 0.03999 -0.01433 -0.02257
Mo8 0.00046 -0.00024 0.00305
Mo9 0.00127 -0.00014 0.00009
Mo10 -0.00081 0.00025 -0.00023
Mo11 -0.00016 0.00114 -0.00031
Mo12 0.00024 -0.00051 -0.00101
Hf1 -0.00021 -0.00176 -0.00055
Hf2 0.00022 0.00125 -0.00044
Hf3 0.00040 -0.00097 -0.00169
Hf4 -0.00167 0.00050 -0.00084
Hf5 0.00030 0.00069 -0.00283
Hf6 -0.00008 0.00026 -0.00293
Hf7 -0.00041 0.00257 0.00032
Hf8 -0.00002 -0.00042 0.00186
Hf9 0.00321 0.00417 -0.00021
Hf10 0.00571 -0.00012 0.00115
Hf11 0.00353 0.00086 0.00831
Hf12 -0.00103 0.00147 0.00080
Hf13 -0.07974 0.02061 0.01067
Hf14 -0.00553 -0.00015 0.00353
Hf15 0.00131 0.00050 -0.00285
Hf16 0.01121 0.01454 0.00141
Hf17 -0.00151 0.00036 -0.00051
Hf18 -0.00055 0.00034 0.00087
Hf19 0.00070 -0.00028 0.00134
Hf20 -0.00074 0.00016 -0.00148
Hf21 -0.00071 0.00054 -0.00028
Hf22 0.00009 0.00033 0.00353
Hf23 0.00062 0.00038 -0.00160
Hf24 -0.00035 -0.00074 0.00077

Hf13 moved by -0.01500 0.00000 -0.00001
Ga1 -0.00022 0.00004 -0.00016
Ga2 -0.00028 -0.00011 -0.00039
Ga3 -0.02315 0.03222 -0.00111
Mo1 0.00140 0.00098 0.00101
Mo2 0.00001 0.00017 0.00169
Mo3 0.00018 -0.00007 0.00173
Mo4 -0.00028 0.00023 0.00117
Mo5 -0.00036 0.00022 -0.00051
Mo6 -0.00122 -0.00068 -0.00130
Mo7 -0.03887 0.01304 0.02228
Mo8 0.00006 -0.00038 0.00305
Mo9 -0.00073 0.00008 -0.00181
Mo10 -0.00002 -0.00036 0.00265
Mo11 -0.00005 0.00112 0.00048
Mo12 -0.00058 -0.00075 -0.00116
Hf1 -0.00015 -0.00160 -0.00016
Hf2 0.00019 0.00141 -0.00030
Hf3 -0.00014 -0.00075 -0.00056
Hf4 -0.00004 -0.00043 -0.00114
Hf5 0.00073 0.00059 -0.00304
Hf6 -0.00011 0.00016 -0.00294
Hf7 -0.00022 0.00170 0.00067
Hf8 -0.00094 -0.00059 0.00203
Hf9 -0.00578 -0.00871 -0.00167
Hf10 -0.00643 0.00074 0.00714
Hf11 -0.00187 0.00006 -0.00777
Hf12 0.00014 -0.00147 -0.00160
Hf13 0.07979 -0.02116 -0.00871
Hf14 0.00584 0.00045 -0.00537
Hf15 0.00047 0.00221 -0.00154
Hf16 -0.00681 -0.01802 -0.00382
Hf17 -0.00056 -0.00016 0.00069
Hf18 -0.00015 0.00005 -0.00037
Hf19 0.00079 -0.00024 0.00107
Hf20 -0.00070 0.00006 -0.00161
Hf21 -0.00060 0.00051 -0.00048
Hf22 -0.00003 -0.00015 0.00338
Hf23 0.00046 0.00036 -0.00185
Hf24 0.00021 -0.00077 0.00032

Hf13 moved by 0.00743 0.01303 0.00001
Ga1 -0.00037 0.00050 -0.00043
Ga2 0.00039 -0.00045 0.00002
Ga3 -0.01943 0.03961 -0.00078
Mo1 -0.00142 0.00200 -0.00014
Mo2 -0.00013 0.00006 0.00175
Mo3 0.00015 -0.00003 0.00174
Mo4 0.00065 -0.00026 0.00009
Mo5 -0.00050 -0.00093 -0.00123
Mo6 0.00232 0.00238 -0.00186
Mo7 0.02060 0.00602 -0.01054
Mo8 0.00039 -0.00034 0.00310
Mo9 0.00127 0.00048 0.00036
Mo10 -0.00172 -0.00031 0.00041
Mo11 -0.00024 0.00096 0.00024
Mo12 -0.00004 -0.00041 -0.00084
Hf1 -0.00014 -0.00185 -0.00049
Hf2 0.00015 0.00115 -0.00022
Hf3 -0.00070 -0.00053 -0.00162
Hf4 -0.00067 -0.00058 -0.00074
Hf5 0.00043 0.00058 -0.00288
Hf6 -0.00011 0.00042 -0.00291
Hf7 -0.00008 0.00291 0.00032
Hf8 -0.00015 -0.00075 0.00192
Hf9 0.00469 0.00898 0.00143
Hf10 0.00114 0.00726 0.00117
Hf11 0.00113 0.00223 0.00000
Hf12 -0.00056 0.00197 -0.00082
Hf13 -0.02062 -0.10122 0.00814
Hf14 -0.00290 -0.00326 0.00394
Hf15 0.00283 0.00057 -0.00555
Hf16 0.01538 0.03207 0.00431
Hf17 -0.00144 0.00032 -0.00035
Hf18 -0.00049 0.00041 0.00080
Hf19 0.00082 -0.00026 0.00118
Hf20 -0.00075 0.00019 -0.00153
Hf21 -0.00053 0.00050 -0.00048
Hf22 0.00023 0.00011 0.00368
Hf23 0.00054 0.00029 -0.00168
Hf24 -0.00015 -0.00080 0.00049

Hf13 moved by -0.00743 -0.01303 -0.00001
Ga1 -0.00025 -0.00008 -0.00030
Ga2 -0.00028 -0.00029 -0.00032
Ga3 0.01939 -0.03726 0.00114
Mo1 0.00019 -0.00144 0.00004
Mo2 0.00007 0.00018 0.00172
Mo3 0.00005 -0.00009 0.00163
Mo4 -0.00066 0.00022 0.00128
Mo5 0.00081 -0.00022 0.00003
Mo6 -0.00090 -0.00206 0.00013
Mo7 -0.02048 -0.00741 0.01098
Mo8 0.00013 -0.00029 0.00300
Mo9 -0.00068 -0.00057 -0.00202
Mo10 0.00087 0.00023 0.00205
Mo11 0.00002 0.00131 -0.00005
Mo12 -0.00028 -0.00086 -0.00131
Hf1 -0.00021 -0.00149 -0.00022
Hf2 0.00026 0.00150 -0.00051
Hf3 0.00093 -0.00117 -0.00061
Hf4 -0.00108 0.00062 -0.00127
Hf5 0.00058 0.00070 -0.00299
Hf6 -0.00007 0.00000 -0.00294
Hf7 -0.00056 0.00134 0.00061
Hf8 -0.00077 -0.00020 0.00198
Hf9 -0.00736 -0.01299 -0.00344
Hf10 -0.00178 -0.00741 0.00699
Hf11 0.00059 -0.00138 0.00091
Hf12 -0.00031 -0.00207 -0.00007
Hf13 0.02212 0.10116 -0.00640
Hf14 0.00320 0.00352 -0.00549
Hf15 -0.00113 0.00232 0.00103
Hf16 -0.01110 -0.03580 -0.00730
Hf17 -0.00064 -0.00010 0.00054
Hf18 -0.00024 -0.00003 -0.00030
Hf19 0.00067 -0.00027 0.00122
Hf20 -0.00070 0.00002 -0.00155
Hf21 -0.00078 0.00054 -0.00029
Hf22 -0.00017 0.00006 0.00327
Hf23 0.00054 0.00045 -0.00177
Hf24 0.00000 -0.00070 0.00058

Hf13 moved by 0.00071 0.00045 0.01498
Ga1 -0.00013 0.00034 -0.00026
Ga2 0.00000 -0.00034 0.00024
Ga3 -0.00270 -0.00097 0.01068
Mo1 -0.00222 0.00096 0.00563
Mo2 0.00008 0.00015 0.00154
Mo3 -0.00009 0.00010 0.00151
Mo4 0.00020 -0.00131 0.00051
Mo5 -0.00020 -0.00023 0.00346
Mo6 -0.00025 -0.00100 0.00219
Mo7 -0.00815 -0.00103 -0.01248
Mo8 0.00026 -0.00044 0.00328
Mo9 0.00013 0.00082 -0.00182
Mo10 -0.00088 0.00049 0.00084
Mo11 0.00016 0.00114 -0.00001
Mo12 -0.00036 -0.00057 -0.00113
Hf1 -0.00009 -0.00175 -0.00027
Hf2 0.00018 0.00141 -0.00059
Hf3 -0.00044 -0.00064 -0.00099
Hf4 -0.00163 0.00026 -0.00114
Hf5 0.00026 0.00063 -0.00315
Hf6 -0.00001 0.00020 -0.00287
Hf7 0.00004 0.00197 0.00065
Hf8 -0.00056 -0.00092 0.00333
Hf9 -0.00469 0.00280 0.00626
Hf10 0.00020 -0.00607 0.00841
Hf11 -0.00087 0.00028 0.00877
Hf12 0.00035 0.00049 0.00182
Hf13 0.00725 -0.00060 -0.11431
Hf14 0.00310 0.00045 0.05498
Hf15 0.00678 -0.00091 -0.00077
Hf16 0.00603 0.00401 0.02425
Hf17 -0.00105 0.00009 -0.00024
Hf18 -0.00047 0.00036 0.00012
Hf19 0.00074 -0.00025 0.00122
Hf20 -0.00070 0.00002 -0.00152
Hf21 -0.00061 0.00047 -0.00053
Hf22 0.00001 0.00008 0.00321
Hf23 0.00059 0.00048 -0.00149
Hf24 -0.00026 -0.00098 0.00070

Hf13 moved by -0.00071 -0.00045 -0.01498
Ga1 -0.00048 0.00009 -0.00045
Ga2 0.00009 -0.00042 -0.00054
Ga3 0.00273 0.00341 -0.00935
Mo1 0.00093 -0.00036 -0.00595
Mo2 -0.00013 0.00009 0.00192
Mo3 0.00028 -0.00021 0.00185
Mo4 -0.00024 0.00122 0.00090
Mo5 0.00048 -0.00087 -0.00455
Mo6 0.00156 0.00125 -0.00400
Mo7 0.00829 -0.00020 0.01315
Mo8 0.00027 -0.00019 0.00283
Mo9 0.00044 -0.00098 0.00013
Mo10 0.00008 -0.00056 0.00146
Mo11 -0.00038 0.00113 0.00017
Mo12 0.00004 -0.00069 -0.00105
Hf1 -0.00026 -0.00160 -0.00043
Hf2 0.00022 0.00126 -0.00015
Hf3 0.00065 -0.00111 -0.00127
Hf4 -0.00016 -0.00016 -0.00093
Hf5 0.00075 0.00067 -0.00271
Hf6 -0.00018 0.00021 -0.00300
Hf7 -0.00067 0.00229 0.00031
Hf8 -0.00035 -0.00005 0.00057
Hf9 0.00224 -0.00703 -0.00863
Hf10 -0.00107 0.00648 0.00009
Hf11 0.00241 0.00069 -0.00844
Hf12 -0.00126 -0.00057 -0.00290
Hf13 -0.00598 -0.00051 0.11283
Hf14 -0.00250 -0.00022 -0.05466
Hf15 -0.00506 0.00366 -0.00341
Hf16 -0.00142 -0.00721 -0.02615
Hf17 -0.00102 0.00014 0.00044
Hf18 -0.00025 0.00002 0.00039
Hf19 0.00074 -0.00028 0.00118
Hf20 -0.00074 0.00019 -0.00157
Hf21 -0.00070 0.00058 -0.00025
Hf22 0.00003 0.00010 0.00375
Hf23 0.00049 0.00027 -0.00195
Hf24 0.00010 -0.00054 0.00038

Hf14 moved by 0.01500 0.00000 0.00001
Ga1 -0.00027 -0.00011 -0.00032
Ga2 0.00015 0.00007 0.00006
Ga3 -0.00009 0.00090 0.00065
Mo1 0.04095 0.00063 -0.00063
Mo2 0.00005 0.00020 0.00161
Mo3 0.00016 -0.00020 0.00167
Mo4 -0.00003 -0.00035 0.00068
Mo5 0.01403 0.01534 0.00038
Mo6 0.01202 -0.01459 -0.00082
Mo7 -0.00059 -0.00055 0.00481
Mo8 0.00012 -0.00026 0.00299
Mo9 0.00001 -0.00015 -0.00091
Mo10 -0.00028 0.00025 0.00133
Mo11 -0.00014 0.00114 0.00015
Mo12 -0.00017 -0.00072 -0.00104
Hf1 -0.00048 -0.00171 -0.00034
Hf2 0.00008 0.00137 -0.00041
Hf3 -0.00661 -0.00105 -0.00059
Hf4 -0.00992 -0.00026 -0.00377
Hf5 0.00058 0.00065 -0.00291
Hf6 0.00009 0.00026 -0.00287
Hf7 -0.00734 0.00153 -0.00054
Hf8 -0.00104 -0.00015 0.00212
Hf9 0.02849 -0.00267 -0.00223
Hf10 0.03148 0.00203 0.00452
Hf11 0.00029 -0.00006 -0.00045
Hf12 0.00013 -0.00032 -0.00066
Hf13 -0.00512 -0.00062 0.00372
Hf14 -0.09997 -0.00187 -0.00611
Hf15 0.00094 0.00171 -0.00184
Hf16 0.00379 -0.00088 -0.00001
Hf17 -0.00096 -0.00005 0.00046
Hf18 -0.00027 0.00024 0.00015
Hf19 0.00075 -0.00031 0.00118
Hf20 -0.00068 0.00014 -0.00159
Hf21 -0.00071 0.00058 -0.00057
Hf22 0.00005 0.00027 0.00345
Hf23 0.00056 0.00038 -0.00180
Hf24 -0.00008 -0.00077 0.00047

Hf14 moved by -0.01500 0.00000 -0.00001
Ga1 -0.00035 0.00053 -0.00038
Ga2 -0.00005 -0.00082 -0.00032
Ga3 0.00016 0.00156 0.00052
Mo1 -0.04205 -0.00009 0.00098
Mo2 -0.00010 0.00004 0.00186
Mo3 0.00003 0.00009 0.00170
Mo4 -0.00003 0.00033 0.00070
Mo5 -0.01366 -0.01642 -0.00139
Mo6 -0.01073 0.01486 -0.00065
Mo7 0.00031 -0.00101 -0.00446
Mo8 0.00040 -0.00036 0.00311
Mo9 0.00054 0.00002 -0.00074
Mo10 -0.00052 -0.00035 0.00103
Mo11 -0.00008 0.00112 0.00003
Mo12 -0.00015 -0.00054 -0.00113
Hf1 0.00012 -0.00165 -0.00037
Hf2 0.00033 0.00129 -0.00031
Hf3 0.00683 -0.00063 -0.00137
Hf4 0.00832 0.00028 0.00107
Hf5 0.00042 0.00063 -0.00288
Hf6 -0.00028 0.00016 -0.00300
Hf7 0.00675 0.00271 0.00174
Hf8 0.00011 -0.00082 0.00174
Hf9 -0.03080 -0.00205 -0.00104
Hf10 -0.03185 -0.00105 0.00255
Hf11 0.00129 0.00089 0.00119
Hf12 -0.00100 0.00022 -0.00022
Hf13 0.00625 -0.00009 -0.00251
Hf14 0.10006 0.00219 0.00527
Hf15 0.00083 0.00106 -0.00254
Hf16 0.00063 -0.00242 -0.00222
Hf17 -0.00111 0.00026 -0.00028
Hf18 -0.00044 0.00015 0.00039
Hf19 0.00073 -0.00022 0.00122
Hf20 -0.00076 0.00007 -0.00150
Hf21 -0.00060 0.00048 -0.00023
Hf22 0.00000 -0.00008 0.00349
Hf23 0.00052 0.00037 -0.00165
Hf24 -0.00008 -0.00073 0.00060

Hf14 moved by 0.00743 0.01303 0.00001
Ga1 0.00013 0.00065 -0.00047
Ga2 -0.00038 0.00045 -0.00011
Ga3 -0.00011 0.00069 -0.00047
Mo1 0.01969 0.00400 -0.00099
Mo2 -0.00009 0.00018 0.00172
Mo3 0.00015 -0.00009 0.00158
Mo4 0.00002 -0.00008 0.00113
Mo5 0.01955 0.03427 0.00041
Mo6 -0.00464 0.01631 -0.00046
Mo7 -0.00045 -0.00159 0.00235
Mo8 0.00014 -0.00018 0.00301
Mo9 0.00027 -0.00020 -0.00082
Mo10 -0.00045 0.00010 0.00135
Mo11 -0.00014 0.00125 0.00002
Mo12 -0.00013 -0.00067 -0.00100
Hf1 -0.00025 -0.00178 -0.00005
Hf2 0.00025 0.00138 -0.00073
Hf3 -0.00305 -0.00676 -0.00164
Hf4 -0.00524 -0.00729 -0.00209
Hf5 0.00052 0.00041 -0.00297
Hf6 0.00006 0.00022 -0.00274
Hf7 -0.00434 -0.00424 0.00085
Hf8 -0.00058 -0.00117 0.00214
Hf9 0.01403 0.02308 -0.00245
Hf10 0.01522 0.02554 0.00547
Hf11 0.00062 -0.00006 -0.00001
Hf12 -0.00038 0.00008 -0.00061
Hf13 -0.00244 -0.00374 0.00249
Hf14 -0.05119 -0.08300 -0.00434
Hf15 0.00072 0.00188 -0.00255
Hf16 0.00404 0.00001 0.00008
Hf17 -0.00106 0.00006 0.00011
Hf18 -0.00030 0.00017 0.00035
Hf19 0.00078 -0.00028 0.00115
Hf20 -0.00071 0.00010 -0.00158
Hf21 -0.00069 0.00047 -0.00031
Hf22 0.00005 0.00028 0.00340
Hf23 0.00056 0.00038 -0.00175
Hf24 -0.00016 -0.00082 0.00053

Hf14 moved by -0.00743 -0.01303 -0.00001
Ga1 -0.00074 -0.00023 -0.00021
Ga2 0.00048 -0.00118 -0.00016
Ga3 0.00018 0.00181 0.00164
Mo1 -0.02080 -0.00340 0.00118
Mo2 0.00003 0.00006 0.00176
Mo3 0.00005 -0.00002 0.00179
Mo4 -0.00008 0.00005 0.00026
Mo5 -0.01930 -0.03537 -0.00126
Mo6 0.00602 -0.01597 -0.00108
Mo7 0.00019 0.00007 -0.00184
Mo8 0.00038 -0.00043 0.00307
Mo9 0.00028 0.00008 -0.00082
Mo10 -0.00035 -0.00019 0.00102
Mo11 -0.00009 0.00101 0.00018
Mo12 -0.00019 -0.00058 -0.00117
Hf1 -0.00010 -0.00159 -0.00065
Hf2 0.00016 0.00129 0.00000
Hf3 0.00327 0.00507 -0.00043
Hf4 0.00355 0.00739 -0.00069
Hf5 0.00050 0.00088 -0.00285
Hf6 -0.00025 0.00020 -0.00309
Hf7 0.00376 0.00849 0.00032
Hf8 -0.00037 0.00017 0.00180
Hf9 -0.01720 -0.02667 -0.00084
Hf10 -0.01492 -0.02575 0.00161
Hf11 0.00097 0.00086 0.00074
Hf12 -0.00049 -0.00018 -0.00026
Hf13 0.00371 0.00300 -0.00141
Hf14 0.05146 0.08315 0.00364
Hf15 0.00103 0.00086 -0.00186
Hf16 0.00040 -0.00326 -0.00229
Hf17 -0.00101 0.00014 0.00008
Hf18 -0.00040 0.00021 0.00018
Hf19 0.00071 -0.00025 0.00125
Hf20 -0.00073 0.00012 -0.00151
Hf21 -0.00062 0.00058 -0.00048
Hf22 0.00000 -0.00009 0.00354
Hf23 0.00052 0.00036 -0.00171
Hf24 0.00001 -0.00068 0.00053

Hf14 moved by 0.00071 0.00045 0.01498
Ga1 -0.00035 0.00021 -0.00091
Ga2 0.00011 -0.00039 -0.00083
Ga3 0.00084 0.00108 0.00386
Mo1 0.00420 0.00009 0.02679
Mo2 0.00003 0.00013 0.00149
Mo3 0.00009 -0.00015 0.00145
Mo4 -0.00033 0.00004 0.00088
Mo5 0.00181 0.00088 0.02576
Mo6 0.00115 -0.00004 0.02617
Mo7 0.00281 0.00198 0.01012
Mo8 0.00028 -0.00028 0.00284
Mo9 0.00038 0.00007 -0.00067
Mo10 -0.00040 0.00004 0.00138
Mo11 -0.00022 0.00101 0.00012
Mo12 -0.00003 -0.00054 -0.00111
Hf1 -0.00008 -0.00146 -0.00016
Hf2 0.00016 0.00118 0.00000
Hf3 -0.00031 -0.00144 -0.00057
Hf4 -0.00267 0.00025 0.05604
Hf5 0.00062 0.00073 -0.00293
Hf6 -0.00007 0.00020 -0.00334
Hf7 -0.00035 0.00236 0.00123
Hf8 -0.00076 -0.00008 0.00185
Hf9 -0.00251 -0.00249 0.01239
Hf10 0.00001 0.00149 0.01954
Hf11 0.00138 0.00065 -0.00040
Hf12 -0.00083 -0.00054 0.00010
Hf13 0.00465 0.00240 0.05377
Hf14 -0.01009 -0.00416 -0.23497
Hf15 -0.00098 0.00028 -0.00484
Hf16 0.00287 -0.00383 0.00255
Hf17 -0.00107 0.00015 0.00011
Hf18 -0.00038 0.00017 0.00032
Hf19 0.00080 -0.00035 0.00119
Hf20 -0.00069 0.00012 -0.00127
Hf21 -0.00065 0.00047 -0.00019
Hf22 0.00017 0.00003 0.00328
Hf23 0.00045 0.00048 -0.00163
Hf24 -0.00005 -0.00073 0.00059

Hf14 moved by -0.00071 -0.00045 -0.01498
Ga1 -0.00026 0.00022 0.00015
Ga2 -0.00001 -0.00036 0.00050
Ga3 -0.00077 0.00136 -0.00261
Mo1 -0.00519 0.00044 -0.02664
Mo2 -0.00009 0.00010 0.00197
Mo3 0.00010 0.00004 0.00192
Mo4 0.00027 -0.00007 0.00052
Mo5 -0.00143 -0.00176 -0.02666
Mo6 0.00016 0.00027 -0.02749
Mo7 -0.00298 -0.00347 -0.00963
Mo8 0.00025 -0.00033 0.00325
Mo9 0.00017 -0.00018 -0.00099
Mo10 -0.00040 -0.00012 0.00098
Mo11 -0.00001 0.00124 0.00007
Mo12 -0.00029 -0.00071 -0.00106
Hf1 -0.00028 -0.00189 -0.00054
Hf2 0.00026 0.00148 -0.00072
Hf3 0.00058 -0.00026 -0.00168
Hf4 0.00077 -0.00022 -0.05636
Hf5 0.00039 0.00056 -0.00293
Hf6 -0.00013 0.00021 -0.00254
Hf7 -0.00026 0.00188 -0.00028
Hf8 -0.00019 -0.00088 0.00223
Hf9 0.00026 -0.00176 -0.01546
Hf10 -0.00072 -0.00119 -0.01209
Hf11 0.00024 0.00015 0.00117
Hf12 -0.00005 0.00045 -0.00099
Hf13 -0.00358 -0.00313 -0.05559
Hf14 0.01049 0.00440 0.23426
Hf15 0.00275 0.00248 0.00045
Hf16 0.00159 0.00065 -0.00461
Hf17 -0.00100 0.00006 0.00008
Hf18 -0.00033 0.00021 0.00022
Hf19 0.00069 -0.00019 0.00122
Hf20 -0.00076 0.00010 -0.00182
Hf21 -0.00067 0.00058 -0.00059
Hf22 -0.00012 0.00016 0.00365
Hf23 0.00063 0.00027 -0.00182
Hf24 -0.00011 -0.00078 0.00047

Hf15 moved by 0.01500 0.00000 0.00001
Ga1 -0.00025 0.00020 -0.00042
Ga2 0.00003 -0.00017 -0.00005
Ga3 0.00013 0.00392 -0.00475
Mo1 -0.00044 0.00085 -0.00029
Mo2 -0.00010 0.00019 0.00185
Mo3 0.00009 -0.00024 0.00168
Mo4 0.00569 0.00145 0.00279
Mo5 0.00035 -0.00062 -0.00071
Mo6 0.00076 0.00002 -0.00216
Mo7 0.00990 0.00322 0.01478
Mo8 0.00034 -0.00026 0.00307
Mo9 0.00668 0.00076 -0.00179
Mo10 0.00901 0.00148 -0.00003
Mo11 -0.00041 0.00145 -0.00039
Mo12 0.00012 -0.00131 -0.00199
Hf1 -0.00014 -0.00171 -0.00046
Hf2 0.00017 0.00119 -0.00027
Hf3 0.00008 -0.00095 -0.00088
Hf4 -0.00094 0.00001 -0.00073
Hf5 0.00044 0.00070 -0.00276
Hf6 -0.00018 0.00033 -0.00300
Hf7 -0.00006 0.00238 0.00039
Hf8 -0.00063 -0.00056 0.00198
Hf9 -0.00046 -0.00365 0.00190
Hf10 -0.00156 0.00004 0.00514
Hf11 0.05186 -0.01330 -0.00092
Hf12 0.03293 0.00170 0.00153
Hf13 0.00092 0.00170 0.00605
Hf14 0.00032 -0.00009 -0.00230
Hf15 -0.11518 0.00263 -0.01928
Hf16 0.01101 -0.00151 0.00077
Hf17 -0.00029 -0.00090 0.00084
Hf18 -0.00507 0.00055 -0.00118
Hf19 0.00075 -0.00017 0.00094
Hf20 -0.00065 0.00012 -0.00146
Hf21 0.00043 0.00052 -0.00030
Hf22 -0.00596 0.00031 0.00306
Hf23 0.00080 0.00018 -0.00173
Hf24 -0.00049 -0.00047 0.00108

Hf15 moved by -0.01500 0.00000 -0.00001
Ga1 -0.00036 0.00022 -0.00029
Ga2 0.00007 -0.00058 -0.00024
Ga3 -0.00007 -0.00139 0.00572
Mo1 -0.00074 -0.00030 0.00018
Mo2 0.00005 0.00005 0.00162
Mo3 0.00010 0.00012 0.00170
Mo4 -0.00578 -0.00151 -0.00137
Mo5 -0.00001 -0.00040 -0.00049
Mo6 0.00054 0.00026 0.00050
Mo7 -0.00994 -0.00452 -0.01405
Mo8 0.00019 -0.00036 0.00302
Mo9 -0.00588 -0.00077 -0.00015
Mo10 -0.01000 -0.00147 0.00205
Mo11 0.00019 0.00081 0.00058
Mo12 -0.00047 0.00002 -0.00023
Hf1 -0.00021 -0.00165 -0.00024
Hf2 0.00023 0.00147 -0.00046
Hf3 0.00015 -0.00072 -0.00131
Hf4 -0.00087 0.00004 -0.00131
Hf5 0.00056 0.00060 -0.00306
Hf6 0.00000 0.00009 -0.00287
Hf7 -0.00054 0.00185 0.00061
Hf8 -0.00030 -0.00042 0.00189
Hf9 -0.00182 -0.00032 -0.00449
Hf10 0.00112 0.00013 0.00282
Hf11 -0.05061 0.01641 0.00182
Hf12 -0.03390 -0.00288 -0.00290
Hf13 0.00008 -0.00237 -0.00564
Hf14 0.00020 0.00033 0.00143
Hf15 0.11699 -0.00114 0.01496
Hf16 -0.00632 -0.00225 -0.00239
Hf17 -0.00188 0.00111 -0.00060
Hf18 0.00443 -0.00013 0.00178
Hf19 0.00073 -0.00036 0.00147
Hf20 -0.00079 0.00011 -0.00163
Hf21 -0.00173 0.00048 -0.00046
Hf22 0.00597 -0.00013 0.00378
Hf23 0.00028 0.00056 -0.00173
Hf24 0.00035 -0.00100 -0.00001

Hf15 moved by 0.00743 0.01303 0.00001
Ga1 -0.00023 0.00031 -0.00032
Ga2 0.00000 -0.00025 -0.00010
Ga3 -0.00053 0.00926 -0.01751
Mo1 -0.00045 0.00051 0.00053
Mo2 -0.00005 0.00012 0.00185
Mo3 0.00007 -0.00011 0.00175
Mo4 0.00264 0.00849 0.00483
Mo5 0.00026 -0.00058 -0.00118
Mo6 0.00070 0.00012 -0.00150
Mo7 0.01131 0.01078 0.01451
Mo8 0.00028 -0.00035 0.00297
Mo9 0.00251 0.00753 -0.00211
Mo10 0.00587 0.00752 0.00204
Mo11 -0.00050 0.00145 0.00069
Mo12 0.00003 -0.00085 -0.00137
Hf1 -0.00017 -0.00168 -0.00043
Hf2 0.00020 0.00127 -0.00033
Hf3 0.00015 -0.00079 -0.00096
Hf4 -0.00093 0.00006 -0.00043
Hf5 0.00053 0.00059 -0.00292
Hf6 -0.00011 0.00019 -0.00292
Hf7 -0.00040 0.00210 0.00057
Hf8 -0.00053 -0.00066 0.00145
Hf9 -0.00110 -0.00506 0.00222
Hf10 -0.00184 0.00065 0.00541
Hf11 0.01993 0.04251 -0.00269
Hf12 0.01717 0.03180 -0.00061
Hf13 0.00001 0.00020 0.00115
Hf14 0.00055 0.00037 -0.00234
Hf15 -0.05556 -0.10775 -0.00262
Hf16 0.00612 0.00065 -0.00267
Hf17 -0.00031 0.00019 0.00142
Hf18 -0.00318 -0.00342 -0.00034
Hf19 0.00079 -0.00036 0.00133
Hf20 -0.00064 0.00031 -0.00161
Hf21 0.00005 0.00053 -0.00085
Hf22 -0.00306 -0.00499 0.00437
Hf23 0.00063 0.00044 -0.00189
Hf24 -0.00023 -0.00111 0.00062

Hf15 moved by -0.00743 -0.01303 -0.00001
Ga1 -0.00039 0.00011 -0.00040
Ga2 0.00011 -0.00048 -0.00019
Ga3 0.00069 -0.00673 0.01903
Mo1 -0.00072 0.00001 -0.00064
Mo2 0.00000 0.00012 0.00163
Mo3 0.00012 -0.00001 0.00163
Mo4 -0.00252 -0.00854 -0.00367
Mo5 0.00004 -0.00044 -0.00001
Mo6 0.00063 0.00014 -0.00021
Mo7 -0.01141 -0.01214 -0.01369
Mo8 0.00025 -0.00027 0.00312
Mo9 -0.00175 -0.00771 0.00043
Mo10 -0.00678 -0.00773 -0.00002
Mo11 0.00026 0.00082 -0.00049
Mo12 -0.00036 -0.00041 -0.00086
Hf1 -0.00019 -0.00167 -0.00027
Hf2 0.00021 0.00138 -0.00040
Hf3 0.00009 -0.00087 -0.00123
Hf4 -0.00087 -0.00001 -0.00160
Hf5 0.00047 0.00069 -0.00292
Hf6 -0.00007 0.00023 -0.00294
Hf7 -0.00021 0.00213 0.00044
Hf8 -0.00041 -0.00032 0.00245
Hf9 -0.00116 0.00111 -0.00475
Hf10 0.00136 -0.00051 0.00250
Hf11 -0.01648 -0.04314 0.00355
Hf12 -0.01905 -0.03147 -0.00101
Hf13 0.00108 -0.00091 -0.00076
Hf14 -0.00007 -0.00012 0.00147
Hf15 0.05622 0.11148 -0.00166
Hf16 -0.00189 -0.00396 0.00070
Hf17 -0.00182 0.00005 -0.00122
Hf18 0.00251 0.00389 0.00089
Hf19 0.00068 -0.00016 0.00108
Hf20 -0.00080 -0.00009 -0.00150
Hf21 -0.00138 0.00049 0.00009
Hf22 0.00308 0.00516 0.00251
Hf23 0.00045 0.00030 -0.00156
Hf24 0.00008 -0.00039 0.00048

Hf15 moved by 0.00071 0.00045 0.01498
Ga1 -0.00030 0.00005 -0.00045
Ga2 -0.00003 -0.00024 0.00007
Ga3 0.00314 -0.01141 0.03112
Mo1 -0.00072 0.00001 0.00068
Mo2 0.00014 0.00005 0.00176
Mo3 0.00006 -0.00005 0.00175
Mo4 0.00118 0.00999 0.02334
Mo5 0.00002 -0.00031 -0.00090
Mo6 0.00116 0.00006 -0.00150
Mo7 0.00810 0.01396 0.03430
Mo8 0.00017 -0.00028 0.00317
Mo9 0.00759 -0.00442 0.02220
Mo10 -0.00715 -0.00454 0.01827
Mo11 -0.00032 0.00262 -0.00050
Mo12 -0.00174 -0.00152 -0.00143
Hf1 -0.00023 -0.00158 -0.00035
Hf2 0.00033 0.00128 -0.00013
Hf3 0.00040 -0.00059 -0.00125
Hf4 -0.00077 0.00004 -0.00082
Hf5 0.00048 0.00064 -0.00332
Hf6 -0.00012 0.00022 -0.00284
Hf7 -0.00049 0.00223 0.00098
Hf8 -0.00069 -0.00060 0.00195
Hf9 -0.00050 -0.00478 0.00277
Hf10 0.00119 0.00055 0.00274
Hf11 0.00214 0.00497 -0.00140
Hf12 0.00407 0.00239 0.01489
Hf13 -0.00016 -0.00378 0.00190
Hf14 0.00060 -0.00045 -0.00319
Hf15 -0.02189 0.00715 -0.14767
Hf16 0.00538 -0.01081 0.00380
Hf17 -0.00110 -0.00023 -0.00041
Hf18 0.00013 -0.00010 0.00005
Hf19 0.00041 -0.00017 0.00065
Hf20 -0.00071 0.00020 -0.00165
Hf21 0.00015 0.00054 -0.00082
Hf22 -0.00166 0.00002 0.00379
Hf23 0.00051 0.00033 -0.00184
Hf24 0.00126 -0.00142 0.00029

Hf15 moved by -0.00071 -0.00045 -0.01498
Ga1 -0.00031 0.00037 -0.00028
Ga2 0.00013 -0.00049 -0.00035
Ga3 -0.00321 0.01310 -0.02856
Mo1 -0.00046 0.00049 -0.00078
Mo2 -0.00019 0.00018 0.00171
Mo3 0.00013 -0.00006 0.00162
Mo4 -0.00125 -0.01075 -0.02282
Mo5 0.00030 -0.00069 -0.00031
Mo6 0.00019 0.00025 -0.00022
Mo7 -0.00752 -0.01507 -0.03264
Mo8 0.00035 -0.00034 0.00292
Mo9 -0.00762 0.00471 -0.02476
Mo10 0.00696 0.00477 -0.01686
Mo11 0.00008 -0.00039 0.00072
Mo12 0.00143 0.00028 -0.00070
Hf1 -0.00012 -0.00177 -0.00035
Hf2 0.00008 0.00138 -0.00060
Hf3 -0.00016 -0.00108 -0.00097
Hf4 -0.00103 0.00001 -0.00121
Hf5 0.00053 0.00064 -0.00252
Hf6 -0.00006 0.00019 -0.00303
Hf7 -0.00014 0.00200 0.00006
Hf8 -0.00025 -0.00039 0.00194
Hf9 -0.00184 0.00072 -0.00525
Hf10 -0.00170 -0.00034 0.00518
Hf11 -0.00060 -0.00394 0.00242
Hf12 -0.00506 -0.00252 -0.01611
Hf13 0.00116 0.00288 -0.00143
Hf14 -0.00013 0.00074 0.00235
Hf15 0.02291 -0.00377 0.14261
Hf16 -0.00057 0.00730 -0.00566
Hf17 -0.00100 0.00043 0.00071
Hf18 -0.00082 0.00051 0.00043
Hf19 0.00108 -0.00035 0.00175
Hf20 -0.00073 0.00002 -0.00145
Hf21 -0.00144 0.00051 0.00010
Hf22 0.00172 0.00014 0.00324
Hf23 0.00056 0.00041 -0.00163
Hf24 -0.00142 -0.00008 0.00074

Hf16 moved by 0.01500 0.00000 0.00001
Ga1 -0.00024 0.00028 -0.00018
Ga2 0.00000 -0.00039 -0.00001
Ga3 0.09392 -0.00701 0.00390
Mo1 -0.00046 -0.00056 -0.00001
Mo2 0.00005 0.00000 0.00150
Mo3 0.00001 -0.00016 0.00167
Mo4 0.00020 -0.00063 0.00094
Mo5 -0.00032 -0.00017 -0.00117
Mo6 0.00084 0.00011 -0.00112
Mo7 0.04307 -0.01969 0.00197
Mo8 0.00021 -0.00033 0.00307
Mo9 0.00091 -0.00005 -0.00044
Mo10 0.00171 0.00135 0.00166
Mo11 0.00014 0.00112 0.00014
Mo12 -0.00035 -0.00068 -0.00083
Hf1 -0.00029 -0.00168 -0.00018
Hf2 0.00031 0.00131 -0.00043
Hf3 -0.00017 -0.00129 -0.00066
Hf4 -0.00065 0.00042 -0.00143
Hf5 0.00070 0.00075 -0.00285
Hf6 -0.00006 0.00030 -0.00295
Hf7 -0.00068 0.00190 0.00040
Hf8 -0.00049 -0.00033 0.00205
Hf9 0.00229 -0.00418 -0.00804
Hf10 -0.00006 0.00123 0.00221
Hf11 0.00247 0.00611 0.00339
Hf12 -0.00169 0.00023 -0.00920
Hf13 0.00953 0.00971 0.00325
Hf14 0.00188 0.00130 0.00006
Hf15 0.00952 0.00122 0.00018
Hf16 -0.16062 0.00960 0.00039
Hf17 -0.00041 -0.00004 0.00017
Hf18 -0.00026 -0.00011 0.00057
Hf19 0.00066 -0.00038 0.00109
Hf20 -0.00063 0.00008 -0.00155
Hf21 -0.00068 0.00075 -0.00060
Hf22 -0.00101 0.00011 0.00433
Hf23 0.00053 0.00057 -0.00176
Hf24 0.00012 -0.00080 0.00045

Hf16 moved by -0.01500 0.00000 -0.00001
Ga1 -0.00038 0.00013 -0.00055
Ga2 0.00010 -0.00035 -0.00029
Ga3 -0.09431 0.00923 -0.00069
Mo1 -0.00072 0.00114 -0.00010
Mo2 -0.00010 0.00023 0.00197
Mo3 0.00018 0.00004 0.00171
Mo4 -0.00030 0.00063 0.00039
Mo5 0.00062 -0.00088 0.00006
Mo6 0.00048 0.00017 -0.00053
Mo7 -0.04369 0.01867 -0.00074
Mo8 0.00031 -0.00029 0.00301
Mo9 -0.00030 -0.00002 -0.00124
Mo10 -0.00252 -0.00147 0.00064
Mo11 -0.00037 0.00114 0.00005
Mo12 0.00002 -0.00058 -0.00136
Hf1 -0.00007 -0.00168 -0.00050
Hf2 0.00010 0.00136 -0.00030
Hf3 0.00041 -0.00038 -0.00149
Hf4 -0.00114 -0.00036 -0.00063
Hf5 0.00032 0.00055 -0.00301
Hf6 -0.00012 0.00012 -0.00291
Hf7 0.00005 0.00230 0.00055
Hf8 -0.00045 -0.00065 0.00183
Hf9 -0.00458 0.00021 0.00520
Hf10 -0.00057 -0.00116 0.00564
Hf11 -0.00107 -0.00527 -0.00277
Hf12 0.00066 -0.00018 0.00855
Hf13 -0.00850 -0.01048 -0.00278
Hf14 -0.00129 -0.00108 -0.00100
Hf15 -0.00780 0.00187 -0.00499
Hf16 0.16642 -0.01352 -0.00495
Hf17 -0.00168 0.00025 0.00008
Hf18 -0.00047 0.00051 -0.00004
Hf19 0.00082 -0.00014 0.00131
Hf20 -0.00081 0.00014 -0.00154
Hf21 -0.00061 0.00030 -0.00019
Hf22 0.00106 0.00007 0.00263
Hf23 0.00055 0.00016 -0.00170
Hf24 -0.00026 -0.00071 0.00066

Hf16 moved by 0.00743 0.01303 0.00001
Ga1 -0.00032 0.00001 -0.00047
Ga2 -0.00013 -0.00025 -0.00018
Ga3 0.04928 0.00227 0.00251
Mo1 -0.00023 -0.00009 -0.00077
Mo2 -0.00001 0.00009 0.00164
Mo3 0.00006 -0.00009 0.00162
Mo4 0.00055 0.00131 0.00092
Mo5 -0.00002 0.00050 0.00028
Mo6 0.00058 -0.00042 0.00005
Mo7 -0.01569 0.03045 -0.00469
Mo8 0.00024 -0.00025 0.00306
Mo9 0.00009 -0.00062 -0.00101
Mo10 0.00122 0.00122 -0.00112
Mo11 -0.00007 0.00108 0.00023
Mo12 0.00001 -0.00054 -0.00059
Hf1 -0.00026 -0.00165 -0.00032
Hf2 0.00024 0.00134 -0.00042
Hf3 0.00097 -0.00073 -0.00091
Hf4 -0.00139 0.00000 -0.00137
Hf5 0.00052 0.00068 -0.00306
Hf6 -0.00012 0.00018 -0.00290
Hf7 -0.00029 0.00184 0.00051
Hf8 -0.00079 -0.00046 0.00243
Hf9 0.00266 0.00276 -0.00392
Hf10 0.00113 0.00275 0.00617
Hf11 0.00752 0.01572 -0.00110
Hf12 -0.00203 -0.00042 0.01050
Hf13 0.01931 0.03062 0.00571
Hf14 0.00171 0.00195 -0.00222
Hf15 0.00561 0.00344 -0.00893
Hf16 -0.06847 -0.09321 -0.00293
Hf17 -0.00076 0.00015 -0.00060
Hf18 -0.00008 0.00009 0.00080
Hf19 0.00067 -0.00039 0.00120
Hf20 -0.00062 0.00001 -0.00155
Hf21 -0.00090 0.00099 -0.00033
Hf22 -0.00076 -0.00016 0.00308
Hf23 0.00057 0.00043 -0.00169
Hf24 0.00000 -0.00060 0.00041

Hf16 moved by -0.00743 -0.01303 -0.00001
Ga1 -0.00029 0.00042 -0.00024
Ga2 0.00023 -0.00050 -0.00012
Ga3 -0.04953 0.00029 -0.00070
Mo1 -0.00095 0.00066 0.00065
Mo2 -0.00004 0.00015 0.00183
Mo3 0.00014 -0.00002 0.00175
Mo4 -0.00066 -0.00137 0.00046
Mo5 0.00031 -0.00157 -0.00141
Mo6 0.00076 0.00067 -0.00171
Mo7 0.01508 -0.03197 0.00528
Mo8 0.00029 -0.00037 0.00304
Mo9 0.00061 0.00056 -0.00061
Mo10 -0.00209 -0.00135 0.00338
Mo11 -0.00016 0.00119 -0.00002
Mo12 -0.00034 -0.00071 -0.00158
Hf1 -0.00009 -0.00170 -0.00037
Hf2 0.00016 0.00132 -0.00030
Hf3 -0.00075 -0.00095 -0.00127
Hf4 -0.00039 0.00009 -0.00068
Hf5 0.00050 0.00062 -0.00280
Hf6 -0.00007 0.00023 -0.00296
Hf7 -0.00034 0.00236 0.00049
Hf8 -0.00013 -0.00053 0.00146
Hf9 -0.00489 -0.00673 0.00125
Hf10 -0.00179 -0.00268 0.00182
Hf11 -0.00609 -0.01428 0.00118
Hf12 0.00107 0.00057 -0.01091
Hf13 -0.01793 -0.03112 -0.00415
Hf14 -0.00120 -0.00173 0.00129
Hf15 -0.00363 -0.00049 0.00443
Hf16 0.07344 0.08873 -0.00099
Hf17 -0.00136 0.00008 0.00079
Hf18 -0.00064 0.00030 -0.00024
Hf19 0.00082 -0.00014 0.00120
Hf20 -0.00082 0.00021 -0.00153
Hf21 -0.00040 0.00005 -0.00045
Hf22 0.00082 0.00031 0.00386
Hf23 0.00051 0.00030 -0.00177
Hf24 -0.00014 -0.00091 0.00066

Hf16 moved by 0.00071 0.00045 0.01498
Ga1 -0.00028 0.00027 -0.00030
Ga2 0.00009 -0.00021 0.00021
Ga3 0.00242 -0.00158 0.01031
Mo1 -0.00108 -0.00010 0.00082
Mo2 0.00000 0.00008 0.00172
Mo3 0.00001 -0.00005 0.00171
Mo4 -0.00039 -0.00104 0.00463
Mo5 0.00155 0.00005 -0.00275
Mo6 0.00033 -0.00004 0.00156
Mo7 0.00232 -0.00272 0.00397
Mo8 0.00019 -0.00026 0.00300
Mo9 0.00076 -0.00027 0.00256
Mo10 0.00002 -0.00005 0.00575
Mo11 -0.00012 0.00117 0.00008
Mo12 -0.00046 -0.00102 -0.00151
Hf1 -0.00019 -0.00191 -0.00041
Hf2 0.00031 0.00149 -0.00038
Hf3 0.00053 -0.00079 -0.00135
Hf4 -0.00122 -0.00064 -0.00190
Hf5 0.00055 0.00070 -0.00243
Hf6 -0.00003 0.00022 -0.00307
Hf7 -0.00085 0.00223 0.00050
Hf8 -0.00066 -0.00051 0.00164
Hf9 -0.00083 -0.00449 0.00038
Hf10 -0.00561 0.00732 0.00473
Hf11 0.00386 -0.00612 0.01028
Hf12 -0.00638 0.00991 0.05636
Hf13 0.00411 0.00622 0.02534
Hf14 0.00148 0.00097 0.00307
Hf15 0.00284 -0.00130 0.00229
Hf16 -0.00245 -0.00723 -0.13064
Hf17 -0.00117 0.00009 0.00059
Hf18 -0.00059 0.00074 0.00069
Hf19 0.00089 -0.00020 0.00119
Hf20 -0.00068 0.00014 -0.00136
Hf21 -0.00038 -0.00023 0.00086
Hf22 0.00045 -0.00061 0.00302
Hf23 0.00051 0.00042 -0.00154
Hf24 0.00017 -0.00063 0.00038

Hf16 moved by -0.00071 -0.00045 -0.01498
Ga1 -0.00033 0.00015 -0.00043
Ga2 0.00000 -0.00054 -0.00049
Ga3 -0.00212 0.00411 -0.00953
Mo1 -0.00008 0.00070 -0.00093
Mo2 -0.00005 0.00014 0.00175
Mo3 0.00018 -0.00006 0.00166
Mo4 0.00027 0.00098 -0.00325
Mo5 -0.00120 -0.00109 0.00154
Mo6 0.00094 0.00029 -0.00325
Mo7 -0.00257 0.00128 -0.00318
Mo8 0.00034 -0.00035 0.00308
Mo9 -0.00018 0.00021 -0.00422
Mo10 -0.00086 0.00002 -0.00340
Mo11 -0.00011 0.00108 0.00011
Mo12 0.00016 -0.00022 -0.00066
Hf1 -0.00016 -0.00144 -0.00028
Hf2 0.00010 0.00117 -0.00035
Hf3 -0.00031 -0.00089 -0.00082
Hf4 -0.00058 0.00068 -0.00019
Hf5 0.00047 0.00059 -0.00343
Hf6 -0.00016 0.00019 -0.00280
Hf7 0.00022 0.00201 0.00048
Hf8 -0.00027 -0.00046 0.00228
Hf9 -0.00156 0.00060 -0.00269
Hf10 0.00510 -0.00722 0.00332
Hf11 -0.00247 0.00704 -0.00969
Hf12 0.00577 -0.01039 -0.05916
Hf13 -0.00292 -0.00689 -0.02500
Hf14 -0.00092 -0.00068 -0.00385
Hf15 -0.00113 0.00425 -0.00688
Hf16 0.00674 0.00366 0.13011
Hf17 -0.00091 0.00013 -0.00035
Hf18 -0.00008 -0.00037 -0.00014
Hf19 0.00060 -0.00032 0.00122
Hf20 -0.00076 0.00008 -0.00173
Hf21 -0.00093 0.00130 -0.00165
Hf22 -0.00047 0.00084 0.00398
Hf23 0.00056 0.00033 -0.00191
Hf24 -0.00032 -0.00088 0.00070

Hf17 moved by 0.01500 0.00000 0.00001
Ga1 -0.00027 0.00021 -0.00031
Ga2 0.00005 -0.00042 -0.00016
Ga3 0.00002 0.00131 0.00098
Mo1 -0.00061 0.00019 -0.00005
Mo2 -0.00004 0.00002 0.00214
Mo3 0.00082 0.00031 0.00158
Mo4 0.00722 -0.00016 0.00157
Mo5 0.00018 -0.00045 -0.00041
Mo6 0.00070 0.00015 -0.00069
Mo7 0.00010 -0.00071 -0.00039
Mo8 0.00008 -0.00071 0.00314
Mo9 0.00606 0.00075 -0.00360
Mo10 0.00437 -0.00017 0.00107
Mo11 0.00503 -0.00278 0.00204
Mo12 0.00467 0.00043 -0.00235
Hf1 -0.00050 -0.00172 -0.00031
Hf2 0.00010 0.00135 -0.00048
Hf3 0.00012 -0.00076 -0.00114
Hf4 -0.00097 0.00006 -0.00108
Hf5 0.00057 0.00062 -0.00289
Hf6 -0.00024 0.00015 -0.00307
Hf7 -0.00027 0.00201 0.00063
Hf8 -0.00045 -0.00043 0.00196
Hf9 -0.00110 -0.00196 -0.00138
Hf10 -0.00023 0.00030 0.00356
Hf11 -0.00358 0.00121 0.00027
Hf12 -0.00706 -0.00089 -0.00022
Hf13 0.00012 -0.00059 0.00022
Hf14 0.00030 0.00007 -0.00047
Hf15 0.00171 0.00180 -0.00228
Hf16 0.00282 -0.00160 -0.00130
Hf17 -0.10679 -0.00263 0.00639
Hf18 0.04770 0.00080 0.00035
Hf19 -0.00291 -0.00023 0.00164
Hf20 -0.00023 0.00018 -0.00176
Hf21 0.01419 0.00349 -0.00077
Hf22 0.02796 0.00061 0.00537
Hf23 -0.00203 0.00098 -0.00056
Hf24 0.00240 -0.00075 -0.00720

Hf17 moved by -0.01500 0.00000 -0.00001
Ga1 -0.00034 0.00021 -0.00042
Ga2 0.00005 -0.00031 -0.00013
Ga3 0.00005 0.00119 0.00017
Mo1 -0.00055 0.00031 -0.00004
Mo2 0.00000 0.00021 0.00134
Mo3 -0.00065 -0.00041 0.00182
Mo4 -0.00734 -0.00002 -0.00019
Mo5 0.00015 -0.00054 -0.00079
Mo6 0.00063 0.00014 -0.00100
Mo7 -0.00047 -0.00084 0.00074
Mo8 0.00042 0.00010 0.00293
Mo9 -0.00564 -0.00093 0.00208
Mo10 -0.00500 -0.00001 0.00145
Mo11 -0.00529 0.00499 -0.00190
Mo12 -0.00494 -0.00183 0.00008
Hf1 0.00014 -0.00164 -0.00037
Hf2 0.00031 0.00131 -0.00025
Hf3 0.00012 -0.00091 -0.00106
Hf4 -0.00083 -0.00001 -0.00097
Hf5 0.00044 0.00066 -0.00297
Hf6 0.00006 0.00027 -0.00280
Hf7 -0.00035 0.00221 0.00040
Hf8 -0.00049 -0.00055 0.00194
Hf9 -0.00118 -0.00199 -0.00113
Hf10 -0.00024 -0.00011 0.00427
Hf11 0.00517 -0.00037 0.00060
Hf12 0.00618 0.00075 -0.00062
Hf13 0.00108 -0.00022 0.00019
Hf14 0.00015 0.00021 -0.00039
Hf15 0.00011 0.00096 -0.00208
Hf16 0.00155 -0.00156 -0.00098
Hf17 0.10505 0.00429 -0.00633
Hf18 -0.04876 -0.00292 0.00012
Hf19 0.00444 -0.00034 0.00075
Hf20 -0.00122 0.00006 -0.00128
Hf21 -0.01533 -0.00184 -0.00092
Hf22 -0.02798 0.00048 0.00272
Hf23 0.00315 -0.00016 -0.00298
Hf24 -0.00265 -0.00085 0.00798

Hf17 moved by 0.00743 0.01303 0.00001
Ga1 -0.00031 0.00023 -0.00037
Ga2 0.00006 -0.00035 -0.00017
Ga3 0.00018 0.00120 0.00079
Mo1 -0.00053 0.00020 0.00003
Mo2 -0.00006 0.00008 0.00174
Mo3 0.00020 -0.00005 0.00167
Mo4 0.00415 0.00473 0.00113
Mo5 0.00025 -0.00041 -0.00054
Mo6 0.00064 0.00009 -0.00068
Mo7 0.00039 -0.00094 -0.00011
Mo8 0.00021 -0.00008 0.00316
Mo9 0.00405 0.00687 -0.00092
Mo10 0.00124 0.00603 0.00006
Mo11 0.00277 0.00198 0.00414
Mo12 -0.00033 0.00309 -0.00479
Hf1 -0.00039 -0.00193 -0.00040
Hf2 0.00024 0.00130 -0.00035
Hf3 0.00014 -0.00086 -0.00110
Hf4 -0.00094 0.00004 -0.00115
Hf5 0.00048 0.00066 -0.00291
Hf6 -0.00012 0.00004 -0.00302
Hf7 -0.00032 0.00214 0.00061
Hf8 -0.00049 -0.00050 0.00199
Hf9 -0.00114 -0.00186 -0.00141
Hf10 -0.00024 0.00011 0.00366
Hf11 -0.00121 -0.00246 0.00092
Hf12 -0.00384 -0.00561 -0.00039
Hf13 0.00059 -0.00041 0.00018
Hf14 0.00012 0.00014 -0.00041
Hf15 0.00044 0.00215 -0.00249
Hf16 0.00238 -0.00148 -0.00121
Hf17 -0.05582 -0.09851 -0.00015
Hf18 0.02409 0.04611 0.00022
Hf19 -0.00127 -0.00336 0.00110
Hf20 -0.00048 0.00046 -0.00152
Hf21 0.00920 0.01785 -0.00129
Hf22 0.01438 0.02257 0.00543
Hf23 -0.00018 -0.00136 -0.00166
Hf24 0.00146 0.00210 0.00022

Hf17 moved by -0.00743 -0.01303 -0.00001
Ga1 -0.00031 0.00018 -0.00035
Ga2 0.00004 -0.00039 -0.00011
Ga3 -0.00010 0.00128 0.00035
Mo1 -0.00063 0.00031 -0.00011
Mo2 0.00000 0.00016 0.00172
Mo3 -0.00001 -0.00004 0.00170
Mo4 -0.00438 -0.00480 0.00040
Mo5 0.00009 -0.00058 -0.00067
Mo6 0.00068 0.00020 -0.00102
Mo7 -0.00076 -0.00063 0.00046
Mo8 0.00029 -0.00055 0.00293
Mo9 -0.00365 -0.00689 -0.00074
Mo10 -0.00206 -0.00601 0.00247
Mo11 -0.00300 0.00032 -0.00395
Mo12 -0.00010 -0.00429 0.00258
Hf1 0.00002 -0.00142 -0.00026
Hf2 0.00019 0.00136 -0.00039
Hf3 0.00010 -0.00081 -0.00109
Hf4 -0.00087 0.00001 -0.00090
Hf5 0.00054 0.00061 -0.00298
Hf6 -0.00006 0.00039 -0.00283
Hf7 -0.00030 0.00210 0.00041
Hf8 -0.00046 -0.00047 0.00190
Hf9 -0.00112 -0.00208 -0.00110
Hf10 -0.00026 0.00005 0.00418
Hf11 0.00289 0.00317 -0.00004
Hf12 0.00292 0.00554 -0.00049
Hf13 0.00062 -0.00039 0.00024
Hf14 0.00032 0.00014 -0.00046
Hf15 0.00140 0.00060 -0.00185
Hf16 0.00200 -0.00167 -0.00102
Hf17 0.05518 0.09770 0.00001
Hf18 -0.02712 -0.04429 0.00011
Hf19 0.00269 0.00286 0.00136
Hf20 -0.00093 -0.00027 -0.00160
Hf21 -0.00996 -0.01714 -0.00062
Hf22 -0.01359 -0.02276 0.00270
Hf23 0.00137 0.00207 -0.00192
Hf24 -0.00169 -0.00356 0.00103

Hf17 moved by 0.00071 0.00045 0.01498
Ga1 -0.00029 0.00014 -0.00040
Ga2 0.00001 -0.00048 -0.00029
Ga3 -0.00038 0.00093 0.00072
Mo1 -0.00059 0.00013 -0.00003
Mo2 0.00021 0.00004 0.00156
Mo3 0.00003 0.00039 0.00191
Mo4 0.00031 0.00531 0.01502
Mo5 0.00014 -0.00046 -0.00039
Mo6 0.00067 0.00031 -0.00086
Mo7 -0.00079 -0.00132 0.00002
Mo8 -0.00013 -0.00045 0.00309
Mo9 0.00569 -0.00321 0.01271
Mo10 -0.00534 -0.00250 0.01644
Mo11 0.00004 0.00191 0.00585
Mo12 0.00060 -0.00111 0.00450
Hf1 -0.00007 -0.00166 -0.00097
Hf2 0.00018 0.00116 -0.00053
Hf3 0.00014 -0.00081 -0.00122
Hf4 -0.00089 0.00001 -0.00117
Hf5 0.00052 0.00072 -0.00274
Hf6 -0.00031 0.00045 -0.00249
Hf7 -0.00027 0.00207 0.00044
Hf8 -0.00046 -0.00043 0.00206
Hf9 -0.00113 -0.00204 -0.00147
Hf10 -0.00033 0.00058 0.00339
Hf11 0.00086 0.00160 0.00020
Hf12 -0.00009 -0.00078 0.00039
Hf13 -0.00002 -0.00058 -0.00011
Hf14 0.00059 -0.00006 -0.00043
Hf15 0.00160 0.00254 -0.00292
Hf16 0.00226 -0.00241 -0.00064
Hf17 0.00017 -0.00707 -0.10944
Hf18 0.00208 0.00174 0.00479
Hf19 -0.00043 0.00017 0.00326
Hf20 -0.00058 -0.00015 -0.00099
Hf21 0.00161 0.00034 0.00980
Hf22 0.00088 0.00162 0.01963
Hf23 0.00018 0.00034 0.00147
Hf24 -0.00673 0.00301 0.01984

Hf17 moved by -0.00071 -0.00045 -0.01498
Ga1 -0.00033 0.00028 -0.00032
Ga2 0.00009 -0.00025 0.00001
Ga3 0.00045 0.00155 0.00043
Mo1 -0.00057 0.00038 -0.00005
Mo2 -0.00027 0.00020 0.00190
Mo3 0.00015 -0.00050 0.00147
Mo4 -0.00038 -0.00487 -0.01289
Mo5 0.00019 -0.00054 -0.00081
Mo6 0.00066 -0.00002 -0.00084
Mo7 0.00047 -0.00028 0.00037
Mo8 0.00065 -0.00017 0.00300
Mo9 -0.00468 0.00284 -0.01359
Mo10 0.00415 0.00219 -0.01339
Mo11 -0.00030 0.00066 -0.00604
Mo12 -0.00123 -0.00030 -0.00713
Hf1 -0.00029 -0.00170 0.00026
Hf2 0.00022 0.00150 -0.00017
Hf3 0.00010 -0.00088 -0.00097
Hf4 -0.00091 0.00003 -0.00087
Hf5 0.00049 0.00057 -0.00314
Hf6 0.00013 -0.00004 -0.00334
Hf7 -0.00034 0.00217 0.00058
Hf8 -0.00049 -0.00054 0.00182
Hf9 -0.00116 -0.00194 -0.00107
Hf10 -0.00016 -0.00038 0.00445
Hf11 0.00073 -0.00079 0.00058
Hf12 -0.00081 0.00065 -0.00140
Hf13 0.00120 -0.00021 0.00050
Hf14 -0.00014 0.00034 -0.00043
Hf15 0.00015 0.00025 -0.00164
Hf16 0.00213 -0.00077 -0.00160
Hf17 -0.00249 0.00736 0.10938
Hf18 -0.00288 -0.00131 -0.00438
Hf19 0.00194 -0.00072 -0.00088
Hf20 -0.00086 0.00035 -0.00209
Hf21 -0.00292 0.00067 -0.01097
Hf22 -0.00078 -0.00135 -0.01241
Hf23 0.00091 0.00040 -0.00483
Hf24 0.00717 -0.00482 -0.01951

Hf18 moved by 0.01500 0.00000 0.00001
Ga1 -0.00031 0.00026 -0.00050
Ga2 0.00003 -0.00037 -0.00010
Ga3 0.00024 0.00114 0.00040
Mo1 -0.00058 0.00015 -0.00018
Mo2 -0.00047 0.00038 0.00159
Mo3 0.00020 -0.00023 0.00105
Mo4 0.00702 0.00012 -0.00003
Mo5 0.00008 -0.00043 -0.00076
Mo6 0.00064 0.00010 -0.00086
Mo7 0.00006 -0.00067 0.00038
Mo8 0.00030 -0.00026 0.00310
Mo9 0.00607 0.00183 0.00211
Mo10 0.00522 -0.00056 0.00111
Mo11 0.00484 -0.00209 0.00241
Mo12 0.00167 -0.00016 0.00151
Hf1 -0.00014 -0.00164 -0.00052
Hf2 0.00016 0.00123 -0.00008
Hf3 0.00015 -0.00086 -0.00113
Hf4 -0.00087 0.00006 -0.00093
Hf5 0.00052 0.00078 -0.00294
Hf6 0.00017 0.00017 -0.00298
Hf7 -0.00036 0.00222 0.00058
Hf8 -0.00041 -0.00059 0.00196
Hf9 -0.00115 -0.00180 -0.00103
Hf10 -0.00021 0.00001 0.00412
Hf11 0.00200 -0.00041 0.00088
Hf12 -0.00637 -0.00012 0.00005
Hf13 0.00040 -0.00042 0.00010
Hf14 0.00031 0.00014 -0.00047
Hf15 -0.00383 0.00075 -0.00145
Hf16 0.00227 -0.00132 -0.00139
Hf17 0.04737 0.00333 0.00027
Hf18 -0.11019 0.00115 -0.00586
Hf19 -0.00259 -0.00137 0.00054
Hf20 -0.00216 0.00037 -0.00140
Hf21 0.02010 -0.00190 -0.00463
Hf22 0.02541 -0.00090 0.00233
Hf23 0.00164 0.00009 -0.00077
Hf24 0.00276 0.00183 0.00351

Hf18 moved by -0.01500 0.00000 -0.00001
Ga1 -0.00031 0.00016 -0.00022
Ga2 0.00007 -0.00036 -0.00018
Ga3 -0.00015 0.00134 0.00073
Mo1 -0.00058 0.00036 0.00010
Mo2 0.00040 -0.00015 0.00186
Mo3 -0.00001 0.00014 0.00233
Mo4 -0.00713 0.00001 0.00142
Mo5 0.00026 -0.00056 -0.00045
Mo6 0.00069 0.00019 -0.00083
Mo7 -0.00042 -0.00089 -0.00004
Mo8 0.00021 -0.00035 0.00299
Mo9 -0.00536 -0.00188 -0.00361
Mo10 -0.00612 0.00053 0.00139
Mo11 -0.00510 0.00461 -0.00220
Mo12 -0.00198 -0.00099 -0.00388
Hf1 -0.00022 -0.00172 -0.00016
Hf2 0.00026 0.00143 -0.00066
Hf3 0.00009 -0.00082 -0.00106
Hf4 -0.00094 -0.00002 -0.00112
Hf5 0.00049 0.00050 -0.00295
Hf6 -0.00035 0.00025 -0.00288
Hf7 -0.00026 0.00201 0.00044
Hf8 -0.00053 -0.00039 0.00195
Hf9 -0.00113 -0.00215 -0.00149
Hf10 -0.00028 0.00018 0.00372
Hf11 -0.00041 0.00120 -0.00004
Hf12 0.00549 0.00003 -0.00090
Hf13 0.00080 -0.00036 0.00030
Hf14 0.00014 0.00013 -0.00040
Hf15 0.00567 0.00188 -0.00288
Hf16 0.00206 -0.00185 -0.00086
Hf17 -0.04908 -0.00059 -0.00004
Hf18 0.10862 -0.00216 0.00628
Hf19 0.00410 0.00082 0.00185
Hf20 0.00073 -0.00019 -0.00166
Hf21 -0.02122 0.00223 0.00291
Hf22 -0.02520 0.00024 0.00571
Hf23 -0.00048 0.00060 -0.00271
Hf24 -0.00282 -0.00341 -0.00278

Hf18 moved by 0.00743 0.01303 0.00001
Ga1 -0.00032 0.00025 -0.00034
Ga2 0.00006 -0.00032 -0.00005
Ga3 0.00014 0.00113 0.00044
Mo1 -0.00064 0.00027 -0.00013
Mo2 0.00002 0.00029 0.00170
Mo3 0.00025 -0.00010 0.00101
Mo4 0.00370 0.00484 -0.00013
Mo5 0.00006 -0.00051 -0.00063
Mo6 0.00069 0.00016 -0.00089
Mo7 -0.00053 -0.00097 0.00069
Mo8 0.00002 -0.00032 0.00372
Mo9 0.00447 0.00647 -0.00122
Mo10 0.00126 0.00534 0.00226
Mo11 0.00556 0.00089 -0.00031
Mo12 -0.00416 0.00277 -0.00052
Hf1 -0.00016 -0.00150 -0.00023
Hf2 0.00007 0.00116 -0.00038
Hf3 0.00015 -0.00077 -0.00104
Hf4 -0.00091 -0.00001 -0.00090
Hf5 0.00059 0.00056 -0.00304
Hf6 -0.00002 0.00038 -0.00292
Hf7 -0.00027 0.00222 0.00055
Hf8 -0.00043 -0.00062 0.00178
Hf9 -0.00122 -0.00213 -0.00126
Hf10 -0.00007 0.00022 0.00390
Hf11 0.00194 0.00111 0.00015
Hf12 -0.00368 -0.00525 -0.00017
Hf13 0.00063 -0.00026 0.00028
Hf14 0.00031 0.00010 -0.00047
Hf15 -0.00116 -0.00269 -0.00195
Hf16 0.00196 -0.00140 -0.00078
Hf17 0.02567 0.04462 0.00010
Hf18 -0.05395 -0.09106 -0.00035
Hf19 -0.00182 -0.00500 0.00119
Hf20 -0.00130 -0.00078 -0.00166
Hf21 0.00741 0.01407 -0.00042
Hf22 0.01178 0.02144 0.00321
Hf23 0.00098 0.00067 -0.00167
Hf24 0.00292 0.00472 0.00047

Hf18 moved by -0.00743 -0.01303 -0.00001
Ga1 -0.00029 0.00017 -0.00038
Ga2 0.00004 -0.00041 -0.00023
Ga3 -0.00005 0.00135 0.00069
Mo1 -0.00052 0.00024 0.00004
Mo2 -0.00009 -0.00005 0.00179
Mo3 -0.00004 0.00001 0.00234
Mo4 -0.00375 -0.00487 0.00160
Mo5 0.00028 -0.00048 -0.00058
Mo6 0.00063 0.00013 -0.00080
Mo7 0.00015 -0.00059 -0.00031
Mo8 0.00049 -0.00033 0.00235
Mo9 -0.00375 -0.00662 -0.00044
Mo10 -0.00199 -0.00555 0.00023
Mo11 -0.00574 0.00118 0.00042
Mo12 0.00392 -0.00394 -0.00181
Hf1 -0.00022 -0.00185 -0.00042
Hf2 0.00034 0.00151 -0.00035
Hf3 0.00009 -0.00090 -0.00114
Hf4 -0.00089 0.00006 -0.00114
Hf5 0.00043 0.00070 -0.00286
Hf6 -0.00015 0.00003 -0.00294
Hf7 -0.00035 0.00200 0.00048
Hf8 -0.00052 -0.00035 0.00211
Hf9 -0.00105 -0.00181 -0.00125
Hf10 -0.00042 -0.00006 0.00394
Hf11 -0.00038 -0.00038 0.00066
Hf12 0.00286 0.00509 -0.00071
Hf13 0.00058 -0.00053 0.00010
Hf14 0.00014 0.00018 -0.00040
Hf15 0.00296 0.00552 -0.00233
Hf16 0.00239 -0.00176 -0.00150
Hf17 -0.02536 -0.04588 0.00013
Hf18 0.05162 0.09258 0.00036
Hf19 0.00333 0.00445 0.00129
Hf20 -0.00014 0.00100 -0.00148
Hf21 -0.00937 -0.01271 -0.00129
Hf22 -0.01234 -0.02093 0.00498
Hf23 0.00006 0.00011 -0.00187
Hf24 -0.00288 -0.00632 0.00073

Hf18 moved by 0.00071 0.00045 0.01498
Ga1 -0.00039 0.00031 -0.00019
Ga2 0.00014 -0.00040 0.00006
Ga3 0.00006 0.00152 0.00032
Mo1 -0.00070 0.00035 -0.00009
Mo2 -0.00116 0.00084 0.00113
Mo3 0.00056 0.00004 0.00185
Mo4 0.00085 -0.00487 0.01428
Mo5 0.00019 -0.00059 -0.00065
Mo6 0.00056 0.00012 -0.00070
Mo7 0.00130 -0.00169 -0.00036
Mo8 0.00036 -0.00087 0.00354
Mo9 -0.00297 0.00232 0.01056
Mo10 0.00406 0.00247 0.01494
Mo11 0.00415 0.00309 0.00940
Mo12 -0.00044 -0.00503 0.00889
Hf1 0.00011 -0.00188 0.00096
Hf2 0.00028 0.00147 -0.00095
Hf3 0.00011 -0.00081 -0.00107
Hf4 -0.00083 0.00003 -0.00096
Hf5 0.00036 0.00069 -0.00289
Hf6 0.00000 0.00023 -0.00411
Hf7 -0.00041 0.00212 0.00054
Hf8 -0.00047 -0.00067 0.00197
Hf9 -0.00142 -0.00212 -0.00130
Hf10 -0.00041 0.00020 0.00452
Hf11 -0.00070 0.00107 0.00017
Hf12 -0.00021 -0.00142 0.00133
Hf13 0.00121 -0.00010 0.00001
Hf14 0.00011 0.00030 -0.00039
Hf15 -0.00082 0.00138 -0.00231
Hf16 0.00249 -0.00115 -0.00073
Hf17 0.00139 0.00174 0.00464
Hf18 -0.01137 0.00005 -0.10797
Hf19 0.00024 0.00000 0.00417
Hf20 -0.00042 0.00005 -0.00074
Hf21 -0.00359 0.00375 0.01166
Hf22 0.00095 0.00140 0.01966
Hf23 0.00233 -0.00077 -0.00438
Hf24 0.00451 -0.00316 0.01517

Hf18 moved by -0.00071 -0.00045 -0.01498
Ga1 -0.00022 0.00011 -0.00053
Ga2 -0.00004 -0.00033 -0.00034
Ga3 0.00001 0.00097 0.00082
Mo1 -0.00046 0.00017 0.00002
Mo2 0.00111 -0.00060 0.00231
Mo3 -0.00036 -0.00016 0.00149
Mo4 -0.00094 0.00433 -0.01225
Mo5 0.00015 -0.00041 -0.00056
Mo6 0.00077 0.00016 -0.00101
Mo7 -0.00163 0.00009 0.00073
Mo8 0.00016 0.00026 0.00251
Mo9 0.00319 -0.00222 -0.01153
Mo10 -0.00442 -0.00230 -0.01185
Mo11 -0.00436 -0.00116 -0.00968
Mo12 0.00041 0.00393 -0.01154
Hf1 -0.00046 -0.00148 -0.00168
Hf2 0.00013 0.00119 0.00024
Hf3 0.00013 -0.00087 -0.00113
Hf4 -0.00097 0.00001 -0.00108
Hf5 0.00065 0.00059 -0.00300
Hf6 -0.00019 0.00019 -0.00172
Hf7 -0.00020 0.00213 0.00048
Hf8 -0.00048 -0.00031 0.00191
Hf9 -0.00086 -0.00185 -0.00123
Hf10 -0.00008 -0.00002 0.00332
Hf11 0.00229 -0.00027 0.00054
Hf12 -0.00070 0.00127 -0.00237
Hf13 -0.00002 -0.00067 0.00037
Hf14 0.00034 -0.00002 -0.00048
Hf15 0.00257 0.00142 -0.00212
Hf16 0.00190 -0.00203 -0.00151
Hf17 -0.00349 -0.00152 -0.00452
Hf18 0.01081 0.00021 0.10842
Hf19 0.00125 -0.00053 -0.00176
Hf20 -0.00102 0.00017 -0.00236
Hf21 0.00224 -0.00273 -0.01290
Hf22 -0.00082 -0.00116 -0.01231
Hf23 -0.00129 0.00155 0.00104
Hf24 -0.00508 0.00190 -0.01476

Hf19 moved by 0.01500 0.00000 0.00001
Ga1 -0.00025 0.00022 -0.00029
Ga2 0.00014 -0.00023 -0.00013
Ga3 0.00003 0.00125 0.00052
Mo1 -0.00061 0.00023 -0.00015
Mo2 0.00452 0.00009 0.00375
Mo3 0.00497 -0.00052 -0.00177
Mo4 -0.00033 -0.00006 0.00064
Mo5 0.00015 -0.00049 -0.00054
Mo6 0.00072 0.00012 -0.00084
Mo7 0.00004 -0.00094 0.00024
Mo8 0.00532 0.00084 0.00248
Mo9 0.00066 -0.00026 -0.00036
Mo10 -0.00036 0.00002 0.00101
Mo11 0.00968 0.00139 -0.00268
Mo12 0.01303 -0.00154 -0.00579
Hf1 -0.00240 -0.00244 0.00015
Hf2 0.00110 0.00174 0.00015
Hf3 0.00010 -0.00076 -0.00116
Hf4 -0.00095 0.00006 -0.00096
Hf5 0.00010 0.00077 -0.00323
Hf6 -0.00363 0.00011 -0.00317
Hf7 -0.00032 0.00212 0.00057
Hf8 -0.00035 -0.00064 0.00215
Hf9 -0.00116 -0.00200 -0.00134
Hf10 -0.00026 0.00007 0.00392
Hf11 0.00051 0.00045 0.00007
Hf12 -0.00015 -0.00003 -0.00060
Hf13 0.00056 -0.00028 0.00020
Hf14 0.00023 0.00018 -0.00038
Hf15 0.00089 0.00144 -0.00254
Hf16 0.00212 -0.00164 -0.00096
Hf17 -0.00472 -0.00012 -0.00087
Hf18 -0.00371 -0.00085 -0.00001
Hf19 -0.12541 -0.00485 0.00399
Hf20 0.03112 0.00052 0.00151
Hf21 0.00053 0.00361 0.00003
Hf22 0.00028 0.00029 0.00341
Hf23 0.05570 -0.00393 -0.00024
Hf24 0.01212 0.00609 0.00321

Hf19 moved by -0.01500 0.00000 -0.00001
Ga1 -0.00036 0.00021 -0.00044
Ga2 -0.00004 -0.00049 -0.00015
Ga3 0.00003 0.00123 0.00062
Mo1 -0.00055 0.00028 0.00006
Mo2 -0.00471 0.00019 -0.00046
Mo3 -0.00469 0.00038 0.00504
Mo4 0.00026 0.00002 0.00082
Mo5 0.00017 -0.00051 -0.00067
Mo6 0.00061 0.00017 -0.00085
Mo7 -0.00037 -0.00064 0.00013
Mo8 -0.00475 -0.00146 0.00348
Mo9 -0.00012 0.00014 -0.00127
Mo10 -0.00042 -0.00011 0.00135
Mo11 -0.00997 0.00093 0.00343
Mo12 -0.01332 0.00049 0.00395
Hf1 0.00204 -0.00089 -0.00083
Hf2 -0.00068 0.00094 -0.00088
Hf3 0.00014 -0.00092 -0.00103
Hf4 -0.00086 -0.00001 -0.00108
Hf5 0.00091 0.00053 -0.00263
Hf6 0.00343 0.00025 -0.00272
Hf7 -0.00029 0.00211 0.00044
Hf8 -0.00059 -0.00034 0.00174
Hf9 -0.00113 -0.00196 -0.00119
Hf10 -0.00024 0.00012 0.00393
Hf11 0.00110 0.00035 0.00069
Hf12 -0.00073 -0.00008 -0.00027
Hf13 0.00065 -0.00052 0.00020
Hf14 0.00022 0.00010 -0.00049
Hf15 0.00087 0.00133 -0.00186
Hf16 0.00228 -0.00156 -0.00126
Hf17 0.00262 0.00025 0.00114
Hf18 0.00298 0.00127 0.00062
Hf19 0.12689 0.00490 -0.00119
Hf20 -0.03246 0.00071 -0.00523
Hf21 -0.00187 -0.00262 -0.00088
Hf22 -0.00022 -0.00010 0.00359
Hf23 -0.05462 0.00269 -0.00385
Hf24 -0.01223 -0.00738 -0.00199

Hf19 moved by 0.00743 0.01303 0.00001
Ga1 -0.00033 0.00016 -0.00024
Ga2 0.00008 -0.00034 -0.00001
Ga3 0.00002 0.00126 0.00060
Mo1 -0.00057 0.00027 -0.00009
Mo2 0.00264 0.00478 0.00133
Mo3 0.00315 0.00441 -0.00189
Mo4 -0.00012 -0.00001 0.00060
Mo5 0.00016 -0.00046 -0.00058
Mo6 0.00068 0.00014 -0.00087
Mo7 0.00001 -0.00090 0.00013
Mo8 0.00219 0.00468 0.00620
Mo9 0.00045 0.00023 -0.00070
Mo10 -0.00037 -0.00021 0.00130
Mo11 0.00204 0.01203 0.00217
Mo12 0.00860 0.00635 -0.00317
Hf1 -0.00167 -0.00479 -0.00015
Hf2 0.00067 0.00193 -0.00051
Hf3 0.00016 -0.00073 -0.00131
Hf4 -0.00091 0.00005 -0.00105
Hf5 0.00050 0.00048 -0.00298
Hf6 -0.00170 -0.00255 -0.00318
Hf7 -0.00034 0.00199 0.00064
Hf8 -0.00044 -0.00054 0.00214
Hf9 -0.00115 -0.00197 -0.00124
Hf10 -0.00029 0.00005 0.00396
Hf11 0.00070 0.00052 0.00039
Hf12 -0.00036 0.00011 -0.00051
Hf13 0.00057 -0.00032 0.00021
Hf14 0.00019 0.00017 -0.00048
Hf15 0.00097 0.00126 -0.00229
Hf16 0.00206 -0.00169 -0.00098
Hf17 -0.00285 -0.00310 0.00010
Hf18 -0.00296 -0.00452 0.00053
Hf19 -0.06577 -0.11541 0.00171
Hf20 0.01529 0.02651 -0.00198
Hf21 0.00259 0.00608 -0.00023
Hf22 0.00024 0.00053 0.00336
Hf23 0.02407 0.04291 -0.00173
Hf24 0.01182 0.02064 0.00082

Hf19 moved by -0.00743 -0.01303 -0.00001
Ga1 -0.00028 0.00026 -0.00049
Ga2 0.00002 -0.00039 -0.00027
Ga3 0.00004 0.00122 0.00054
Mo1 -0.00059 0.00024 0.00000
Mo2 -0.00277 -0.00450 0.00205
Mo3 -0.00290 -0.00450 0.00511
Mo4 0.00006 -0.00003 0.00082
Mo5 0.00016 -0.00055 -0.00063
Mo6 0.00065 0.00015 -0.00083
Mo7 -0.00034 -0.00069 0.00025
Mo8 -0.00166 -0.00537 -0.00031
Mo9 0.00009 -0.00035 -0.00089
Mo10 -0.00040 0.00013 0.00106
Mo11 -0.00211 -0.00981 -0.00176
Mo12 -0.00880 -0.00770 0.00116
Hf1 0.00134 0.00142 -0.00055
Hf2 -0.00027 0.00073 -0.00021
Hf3 0.00008 -0.00095 -0.00089
Hf4 -0.00089 0.00000 -0.00099
Hf5 0.00052 0.00080 -0.00288
Hf6 0.00147 0.00299 -0.00270
Hf7 -0.00028 0.00225 0.00038
Hf8 -0.00051 -0.00044 0.00174
Hf9 -0.00113 -0.00199 -0.00129
Hf10 -0.00020 0.00014 0.00389
Hf11 0.00091 0.00027 0.00037
Hf12 -0.00051 -0.00021 -0.00036
Hf13 0.00064 -0.00048 0.00019
Hf14 0.00026 0.00011 -0.00040
Hf15 0.00079 0.00150 -0.00212
Hf16 0.00234 -0.00152 -0.00125
Hf17 0.00070 0.00335 0.00014
Hf18 0.00227 0.00489 0.00003
Hf19 0.06774 0.11464 0.00072
Hf20 -0.01588 -0.02677 -0.00164
Hf21 -0.00393 -0.00500 -0.00082
Hf22 -0.00018 -0.00035 0.00366
Hf23 -0.02460 -0.04127 -0.00217
Hf24 -0.01186 -0.02223 0.00130

Hf19 moved by 0.00071 0.00045 0.01498
Ga1 -0.00011 0.00056 -0.00046
Ga2 -0.00016 -0.00016 -0.00036
Ga3 -0.00003 0.00127 0.00054
Mo1 -0.00056 0.00014 0.00003
Mo2 -0.00297 0.00227 0.01378
Mo3 0.00333 0.00154 0.01383
Mo4 0.00009 0.00032 0.00097
Mo5 0.00012 -0.00057 -0.00068
Mo6 0.00075 0.00007 -0.00092
Mo7 -0.00004 -0.00105 0.00029
Mo8 0.00063 -0.00395 0.01557
Mo9 0.00054 -0.00023 -0.00163
Mo10 -0.00070 -0.00018 0.00127
Mo11 -0.00445 -0.00167 0.00586
Mo12 0.00043 0.00515 0.00391
Hf1 -0.00014 -0.00198 -0.00029
Hf2 0.00079 0.00156 -0.00226
Hf3 0.00015 -0.00121 -0.00115
Hf4 -0.00092 0.00028 -0.00114
Hf5 0.00040 0.00045 -0.00236
Hf6 -0.00052 -0.00002 -0.00366
Hf7 -0.00040 0.00216 0.00078
Hf8 -0.00044 -0.00029 0.00177
Hf9 -0.00120 -0.00194 -0.00111
Hf10 -0.00027 0.00019 0.00375
Hf11 0.00102 0.00027 0.00036
Hf12 -0.00049 0.00004 -0.00060
Hf13 0.00074 -0.00049 0.00022
Hf14 0.00021 0.00010 -0.00045
Hf15 0.00062 0.00168 -0.00277
Hf16 0.00208 -0.00154 -0.00111
Hf17 -0.00077 -0.00042 0.00214
Hf18 -0.00123 0.00032 0.00324
Hf19 -0.00262 -0.00534 -0.11283
Hf20 -0.00022 0.00158 0.01864
Hf21 0.00209 -0.00031 0.02368
Hf22 0.00011 0.00007 0.00160
Hf23 0.00299 0.00163 0.00165
Hf24 0.00119 -0.00031 0.01988

Hf19 moved by -0.00071 -0.00045 -0.01498
Ga1 -0.00051 -0.00014 -0.00025
Ga2 0.00026 -0.00057 0.00008
Ga3 0.00009 0.00121 0.00060
Mo1 -0.00060 0.00037 -0.00010
Mo2 0.00332 -0.00228 -0.01105
Mo3 -0.00354 -0.00183 -0.01114
Mo4 -0.00016 -0.00036 0.00044
Mo5 0.00022 -0.00043 -0.00053
Mo6 0.00058 0.00023 -0.00079
Mo7 -0.00028 -0.00056 0.00009
Mo8 -0.00016 0.00379 -0.01017
Mo9 0.00000 0.00011 -0.00007
Mo10 -0.00008 0.00009 0.00108
Mo11 0.00408 0.00381 -0.00533
Mo12 -0.00075 -0.00620 -0.00572
Hf1 -0.00024 -0.00138 -0.00037
Hf2 -0.00037 0.00111 0.00158
Hf3 0.00009 -0.00048 -0.00104
Hf4 -0.00088 -0.00024 -0.00089
Hf5 0.00062 0.00084 -0.00355
Hf6 0.00037 0.00041 -0.00209
Hf7 -0.00021 0.00209 0.00026
Hf8 -0.00050 -0.00069 0.00210
Hf9 -0.00109 -0.00202 -0.00144
Hf10 -0.00023 0.00000 0.00409
Hf11 0.00059 0.00053 0.00039
Hf12 -0.00037 -0.00016 -0.00028
Hf13 0.00047 -0.00030 0.00018
Hf14 0.00025 0.00018 -0.00043
Hf15 0.00114 0.00109 -0.00166
Hf16 0.00231 -0.00166 -0.00111
Hf17 -0.00131 0.00062 -0.00192
Hf18 0.00046 0.00009 -0.00273
Hf19 0.00424 0.00472 0.11534
Hf20 -0.00123 -0.00141 -0.02201
Hf21 -0.00328 0.00130 -0.02348
Hf22 -0.00006 0.00012 0.00536
Hf23 -0.00203 -0.00086 -0.00477
Hf24 -0.00121 -0.00112 -0.01867

Hf20 moved by 0.01500 0.00000 0.00001
Ga1 -0.00026 0.00023 -0.00034
Ga2 0.00014 -0.00043 -0.00027
Ga3 0.00005 0.00123 0.00064
Mo1 -0.00062 0.00026 0.00000
Mo2 0.01353 0.00790 0.00440
Mo3 0.01393 -0.00818 -0.00144
Mo4 -0.00013 -0.00002 0.00059
Mo5 0.00020 -0.00042 -0.00066
Mo6 0.00063 0.00009 -0.00083
Mo7 -0.00020 -0.00074 0.00009
Mo8 0.02967 -0.00045 0.00279
Mo9 0.00016 0.00000 -0.00081
Mo10 -0.00048 0.00000 0.00086
Mo11 0.00394 0.00059 0.00150
Mo12 0.00267 0.00011 -0.00501
Hf1 -0.00701 -0.00115 -0.00016
Hf2 -0.00662 0.00110 -0.00076
Hf3 0.00013 -0.00087 -0.00112
Hf4 -0.00071 -0.00001 -0.00104
Hf5 0.00083 0.00058 -0.00334
Hf6 -0.00043 0.00025 -0.00123
Hf7 -0.00049 0.00218 0.00047
Hf8 -0.00063 -0.00052 0.00182
Hf9 -0.00117 -0.00196 -0.00129
Hf10 -0.00022 0.00008 0.00394
Hf11 0.00079 0.00029 0.00033
Hf12 -0.00066 -0.00008 -0.00046
Hf13 0.00059 -0.00041 0.00022
Hf14 0.00026 0.00013 -0.00040
Hf15 0.00095 0.00144 -0.00221
Hf16 0.00229 -0.00154 -0.00107
Hf17 -0.00056 0.00008 0.00021
Hf18 -0.00181 0.00034 0.00062
Hf19 0.03248 -0.00093 0.00054
Hf20 -0.13545 -0.00182 0.00373
Hf21 -0.00199 0.00028 -0.00077
Hf22 0.00003 0.00025 0.00357
Hf23 0.05141 0.00434 -0.00121
Hf24 0.00475 -0.00219 -0.00187

Hf20 moved by -0.01500 0.00000 -0.00001
Ga1 -0.00035 0.00019 -0.00041
Ga2 -0.00003 -0.00030 -0.00004
Ga3 0.00002 0.00126 0.00050
Mo1 -0.00054 0.00025 -0.00008
Mo2 -0.01353 -0.00785 -0.00112
Mo3 -0.01377 0.00780 0.00464
Mo4 0.00006 -0.00001 0.00083
Mo5 0.00013 -0.00057 -0.00055
Mo6 0.00070 0.00020 -0.00087
Mo7 -0.00012 -0.00086 0.00029
Mo8 -0.02906 -0.00017 0.00252
Mo9 0.00040 -0.00012 -0.00083
Mo10 -0.00032 -0.00009 0.00150
Mo11 -0.00411 0.00176 -0.00123
Mo12 -0.00297 -0.00146 0.00299
Hf1 0.00667 -0.00222 -0.00070
Hf2 0.00703 0.00161 -0.00017
Hf3 0.00011 -0.00081 -0.00107
Hf4 -0.00109 0.00005 -0.00100
Hf5 0.00019 0.00069 -0.00256
Hf6 0.00023 0.00020 -0.00426
Hf7 -0.00013 0.00206 0.00056
Hf8 -0.00032 -0.00045 0.00202
Hf9 -0.00112 -0.00200 -0.00125
Hf10 -0.00028 0.00011 0.00391
Hf11 0.00081 0.00051 0.00044
Hf12 -0.00022 -0.00002 -0.00042
Hf13 0.00062 -0.00038 0.00018
Hf14 0.00019 0.00015 -0.00047
Hf15 0.00081 0.00133 -0.00221
Hf16 0.00210 -0.00166 -0.00115
Hf17 -0.00155 0.00013 -0.00003
Hf18 0.00107 0.00004 -0.00012
Hf19 -0.03111 -0.00054 0.00249
Hf20 0.13389 0.00173 -0.00707
Hf21 0.00070 0.00075 0.00003
Hf22 0.00003 -0.00006 0.00338
Hf23 -0.05035 -0.00193 -0.00178
Hf24 -0.00481 0.00069 0.00311

Hf20 moved by 0.00743 0.01303 0.00001
Ga1 -0.00054 0.00058 -0.00038
Ga2 0.00036 0.00005 -0.00028
Ga3 0.00006 0.00124 0.00059
Mo1 -0.00059 0.00037 -0.00009
Mo2 0.01302 0.02356 0.00136
Mo3 0.00071 0.01511 -0.00147
Mo4 -0.00007 -0.00003 0.00111
Mo5 0.00013 -0.00054 -0.00051
Mo6 0.00068 0.00000 -0.00085
Mo7 -0.00022 -0.00080 0.00002
Mo8 0.01424 0.00788 0.00606
Mo9 0.00029 -0.00013 -0.00087
Mo10 -0.00041 -0.00026 0.00094
Mo11 0.00297 0.00335 0.00514
Mo12 0.00008 0.00358 -0.00596
Hf1 -0.00328 -0.00731 -0.00059
Hf2 -0.00326 -0.00443 -0.00022
Hf3 0.00001 -0.00071 -0.00103
Hf4 -0.00084 -0.00005 -0.00098
Hf5 0.00064 0.00060 -0.00306
Hf6 -0.00028 0.00083 -0.00260
Hf7 -0.00030 0.00213 0.00022
Hf8 -0.00059 -0.00044 0.00209
Hf9 -0.00115 -0.00193 -0.00126
Hf10 -0.00019 0.00015 0.00410
Hf11 0.00077 0.00033 0.00035
Hf12 -0.00047 -0.00019 -0.00050
Hf13 0.00064 -0.00034 0.00013
Hf14 0.00027 0.00011 -0.00041
Hf15 0.00092 0.00160 -0.00214
Hf16 0.00221 -0.00165 -0.00107
Hf17 -0.00075 0.00043 -0.00007
Hf18 -0.00084 -0.00076 0.00040
Hf19 0.01595 0.02659 0.00152
Hf20 -0.06916 -0.11697 -0.00168
Hf21 -0.00180 -0.00138 -0.00050
Hf22 0.00012 0.00038 0.00360
Hf23 0.02929 0.04770 -0.00158
Hf24 0.00135 0.00134 0.00047

Hf20 moved by -0.00743 -0.01303 -0.00001
Ga1 -0.00009 -0.00016 -0.00035
Ga2 -0.00026 -0.00078 -0.00004
Ga3 0.00000 0.00124 0.00055
Mo1 -0.00057 0.00014 0.00001
Mo2 -0.01313 -0.02329 0.00137
Mo3 -0.00068 -0.01518 0.00470
Mo4 0.00001 0.00000 0.00032
Mo5 0.00021 -0.00046 -0.00070
Mo6 0.00065 0.00028 -0.00085
Mo7 -0.00010 -0.00080 0.00036
Mo8 -0.01384 -0.00839 -0.00017
Mo9 0.00025 0.00001 -0.00078
Mo10 -0.00038 0.00016 0.00143
Mo11 -0.00317 -0.00100 -0.00476
Mo12 -0.00046 -0.00489 0.00396
Hf1 0.00291 0.00398 -0.00024
Hf2 0.00371 0.00705 -0.00068
Hf3 0.00023 -0.00098 -0.00116
Hf4 -0.00097 0.00009 -0.00107
Hf5 0.00037 0.00068 -0.00287
Hf6 0.00010 -0.00041 -0.00289
Hf7 -0.00031 0.00211 0.00081
Hf8 -0.00036 -0.00054 0.00176
Hf9 -0.00114 -0.00204 -0.00128
Hf10 -0.00031 0.00004 0.00375
Hf11 0.00083 0.00047 0.00042
Hf12 -0.00041 0.00010 -0.00039
Hf13 0.00057 -0.00045 0.00027
Hf14 0.00018 0.00017 -0.00046
Hf15 0.00084 0.00115 -0.00228
Hf16 0.00218 -0.00155 -0.00116
Hf17 -0.00135 -0.00021 0.00027
Hf18 0.00010 0.00116 0.00010
Hf19 -0.01539 -0.02658 0.00148
Hf20 0.06740 0.11736 -0.00161
Hf21 0.00056 0.00240 -0.00026
Hf22 -0.00006 -0.00020 0.00335
Hf23 -0.02672 -0.04781 -0.00143
Hf24 -0.00141 -0.00290 0.00056

Hf20 moved by 0.00071 0.00045 0.01498
Ga1 -0.00049 0.00009 -0.00047
Ga2 0.00036 -0.00021 -0.00031
Ga3 0.00005 0.00125 0.00055
Mo1 -0.00055 0.00032 -0.00007
Mo2 -0.00289 0.00323 0.01494
Mo3 0.00282 0.00315 0.01491
Mo4 -0.00002 -0.00030 0.00045
Mo5 0.00023 -0.00045 -0.00085
Mo6 0.00060 0.00010 -0.00105
Mo7 -0.00021 -0.00088 0.00017
Mo8 0.00029 -0.00395 0.01787
Mo9 0.00008 0.00002 -0.00090
Mo10 -0.00006 0.00011 0.00102
Mo11 -0.00226 0.00396 0.00232
Mo12 -0.00399 0.00025 0.00043
Hf1 -0.00053 -0.00174 0.00094
Hf2 -0.00024 0.00079 0.00075
Hf3 0.00024 -0.00110 -0.00069
Hf4 -0.00088 -0.00006 -0.00147
Hf5 0.00066 0.00072 -0.00378
Hf6 0.00092 0.00019 0.03455
Hf7 -0.00039 0.00231 0.00076
Hf8 -0.00053 -0.00042 0.00216
Hf9 -0.00108 -0.00194 -0.00139
Hf10 -0.00031 0.00010 0.00397
Hf11 0.00066 0.00050 0.00018
Hf12 -0.00039 0.00000 -0.00053
Hf13 0.00067 -0.00042 0.00022
Hf14 0.00019 0.00013 -0.00016
Hf15 0.00098 0.00128 -0.00230
Hf16 0.00219 -0.00161 -0.00093
Hf17 -0.00126 0.00030 0.00064
Hf18 -0.00031 0.00000 0.00107
Hf19 0.00562 -0.00146 0.02151
Hf20 -0.00155 -0.00719 -0.13236
Hf21 -0.00044 0.00028 0.00098
Hf22 -0.00014 0.00011 0.00282
Hf23 0.00436 0.00151 0.00462
Hf24 -0.00243 0.00103 0.01943

Hf20 moved by -0.00071 -0.00045 -0.01498
Ga1 -0.00013 0.00033 -0.00023
Ga2 -0.00026 -0.00052 0.00005
Ga3 0.00002 0.00123 0.00059
Mo1 -0.00061 0.00019 -0.00002
Mo2 0.00284 -0.00309 -0.01195
Mo3 -0.00268 -0.00331 -0.01203
Mo4 -0.00004 0.00025 0.00095
Mo5 0.00010 -0.00055 -0.00035
Mo6 0.00073 0.00019 -0.00065
Mo7 -0.00011 -0.00072 0.00021
Mo8 0.00017 0.00340 -0.01233
Mo9 0.00045 -0.00013 -0.00075
Mo10 -0.00071 -0.00020 0.00133
Mo11 0.00204 -0.00190 -0.00180
Mo12 0.00385 -0.00140 -0.00227
Hf1 0.00019 -0.00159 -0.00161
Hf2 0.00066 0.00184 -0.00153
Hf3 0.00000 -0.00058 -0.00152
Hf4 -0.00092 0.00011 -0.00056
Hf5 0.00035 0.00056 -0.00216
Hf6 -0.00108 0.00026 -0.04160
Hf7 -0.00023 0.00192 0.00027
Hf8 -0.00042 -0.00056 0.00171
Hf9 -0.00122 -0.00202 -0.00115
Hf10 -0.00018 0.00008 0.00387
Hf11 0.00094 0.00030 0.00059
Hf12 -0.00048 -0.00010 -0.00034
Hf13 0.00054 -0.00037 0.00018
Hf14 0.00027 0.00015 -0.00072
Hf15 0.00079 0.00148 -0.00211
Hf16 0.00219 -0.00159 -0.00130
Hf17 -0.00083 -0.00009 -0.00046
Hf18 -0.00045 0.00041 -0.00059
Hf19 -0.00407 0.00094 -0.01889
Hf20 0.00029 0.00727 0.13081
Hf21 -0.00087 0.00075 -0.00178
Hf22 0.00020 0.00008 0.00409
Hf23 -0.00329 -0.00069 -0.00846
Hf24 0.00194 -0.00233 -0.01751

Hf21 moved by 0.01500 0.00000 0.00001
Ga1 -0.00034 0.00011 -0.00033
Ga2 0.00001 -0.00032 -0.00013
Ga3 0.00001 0.00118 0.00035
Mo1 -0.00060 0.00034 -0.00003
Mo2 -0.00032 0.00018 0.00274
Mo3 0.00007 -0.00018 0.00168
Mo4 -0.00313 -0.00016 0.00070
Mo5 0.00024 -0.00057 -0.00054
Mo6 0.00066 0.00012 -0.00078
Mo7 -0.00003 -0.00079 0.00004
Mo8 0.00056 -0.00046 0.00281
Mo9 0.00104 -0.00164 -0.00079
Mo10 0.00181 0.00212 0.00120
Mo11 0.02124 0.00371 -0.00226
Mo12 0.00960 -0.01239 -0.00202
Hf1 0.00017 -0.00163 -0.00032
Hf2 -0.00014 0.00128 -0.00061
Hf3 0.00006 -0.00074 -0.00096
Hf4 -0.00091 -0.00001 -0.00102
Hf5 0.00060 0.00059 -0.00304
Hf6 0.00011 0.00035 -0.00288
Hf7 -0.00024 0.00207 0.00043
Hf8 -0.00044 -0.00040 0.00200
Hf9 -0.00129 -0.00199 -0.00140
Hf10 -0.00018 0.00004 0.00402
Hf11 0.00133 0.00057 0.00013
Hf12 -0.00024 -0.00010 -0.00064
Hf13 0.00055 -0.00022 0.00023
Hf14 0.00017 0.00013 -0.00042
Hf15 0.00197 0.00157 -0.00145
Hf16 0.00215 -0.00186 -0.00082
Hf17 0.01358 0.00245 0.00197
Hf18 0.02031 -0.00159 -0.00319
Hf19 0.00198 0.00282 0.00385
Hf20 -0.00207 -0.00043 -0.00128
Hf21 -0.06962 -0.01509 0.00081
Hf22 -0.00970 -0.00097 0.00328
Hf23 -0.00569 -0.00153 -0.00261
Hf24 0.01673 0.02343 0.00128

Hf21 moved by -0.01500 0.00000 -0.00001
Ga1 -0.00027 0.00031 -0.00040
Ga2 0.00009 -0.00041 -0.00016
Ga3 0.00005 0.00130 0.00079
Mo1 -0.00056 0.00017 -0.00006
Mo2 0.00025 0.00006 0.00076
Mo3 0.00014 0.00009 0.00175
Mo4 0.00308 0.00013 0.00070
Mo5 0.00010 -0.00043 -0.00066
Mo6 0.00067 0.00017 -0.00092
Mo7 -0.00028 -0.00081 0.00032
Mo8 -0.00005 -0.00016 0.00330
Mo9 -0.00046 0.00151 -0.00094
Mo10 -0.00258 -0.00224 0.00115
Mo11 -0.02136 -0.00149 0.00200
Mo12 -0.00981 0.01108 -0.00045
Hf1 -0.00053 -0.00172 -0.00040
Hf2 0.00055 0.00137 -0.00012
Hf3 0.00017 -0.00094 -0.00124
Hf4 -0.00089 0.00006 -0.00102
Hf5 0.00041 0.00070 -0.00283
Hf6 -0.00029 0.00007 -0.00299
Hf7 -0.00038 0.00217 0.00059
Hf8 -0.00050 -0.00058 0.00189
Hf9 -0.00100 -0.00197 -0.00112
Hf10 -0.00031 0.00015 0.00382
Hf11 0.00027 0.00024 0.00070
Hf12 -0.00063 0.00001 -0.00023
Hf13 0.00066 -0.00057 0.00016
Hf14 0.00028 0.00015 -0.00045
Hf15 -0.00019 0.00116 -0.00292
Hf16 0.00222 -0.00133 -0.00140
Hf17 -0.01592 -0.00277 -0.00103
Hf18 -0.02100 0.00264 0.00445
Hf19 -0.00042 -0.00332 -0.00126
Hf20 0.00063 0.00075 -0.00186
Hf21 0.06830 0.01612 -0.00150
Hf22 0.00977 0.00118 0.00326
Hf23 0.00674 0.00213 -0.00098
Hf24 -0.01696 -0.02497 -0.00071

Hf21 moved by 0.00743 0.01303 0.00001
Ga1 -0.00032 0.00009 -0.00035
Ga2 0.00005 -0.00039 -0.00024
Ga3 0.00006 0.00136 0.00047
Mo1 -0.00060 0.00031 -0.00008
Mo2 -0.00018 -0.00020 0.00180
Mo3 0.00007 -0.00012 0.00151
Mo4 -0.00204 0.00233 0.00042
Mo5 0.00020 -0.00052 -0.00052
Mo6 0.00065 0.00011 -0.00084
Mo7 -0.00046 -0.00106 0.00040
Mo8 0.00031 -0.00044 0.00312
Mo9 -0.00054 -0.00142 -0.00060
Mo10 0.00311 -0.00066 0.00100
Mo11 0.00505 0.00595 -0.00251
Mo12 0.00123 0.00740 0.00027
Hf1 0.00002 -0.00132 -0.00045
Hf2 0.00008 0.00093 -0.00026
Hf3 0.00006 -0.00078 -0.00104
Hf4 -0.00090 0.00003 -0.00105
Hf5 0.00050 0.00092 -0.00305
Hf6 -0.00001 0.00063 -0.00278
Hf7 -0.00016 0.00201 0.00047
Hf8 -0.00055 -0.00035 0.00216
Hf9 -0.00127 -0.00179 -0.00120
Hf10 -0.00016 -0.00003 0.00394
Hf11 0.00112 0.00138 0.00043
Hf12 -0.00056 0.00039 -0.00069
Hf13 0.00058 -0.00034 0.00017
Hf14 0.00024 0.00005 -0.00048
Hf15 0.00142 0.00150 -0.00182
Hf16 0.00238 -0.00137 -0.00167
Hf17 0.00837 0.01771 0.00044
Hf18 0.00826 0.01345 0.00107
Hf19 0.00404 0.00527 0.00169
Hf20 -0.00160 -0.00196 -0.00153
Hf21 -0.04838 -0.08313 -0.00076
Hf22 -0.00567 -0.00982 0.00353
Hf23 -0.00421 -0.00702 -0.00178
Hf24 0.02979 0.05090 0.00079

Hf21 moved by -0.00743 -0.01303 -0.00001
Ga1 -0.00029 0.00032 -0.00037
Ga2 0.00005 -0.00034 -0.00004
Ga3 0.00001 0.00112 0.00067
Mo1 -0.00057 0.00021 0.00000
Mo2 0.00012 0.00045 0.00162
Mo3 0.00014 0.00003 0.00191
Mo4 0.00198 -0.00239 0.00098
Mo5 0.00013 -0.00048 -0.00069
Mo6 0.00068 0.00019 -0.00086
Mo7 0.00013 -0.00054 -0.00004
Mo8 0.00019 -0.00020 0.00303
Mo9 0.00112 0.00130 -0.00110
Mo10 -0.00389 0.00056 0.00131
Mo11 -0.00526 -0.00388 0.00245
Mo12 -0.00142 -0.00856 -0.00264
Hf1 -0.00037 -0.00203 -0.00025
Hf2 0.00033 0.00173 -0.00048
Hf3 0.00018 -0.00089 -0.00115
Hf4 -0.00090 0.00001 -0.00099
Hf5 0.00052 0.00036 -0.00283
Hf6 -0.00015 -0.00022 -0.00306
Hf7 -0.00045 0.00222 0.00056
Hf8 -0.00040 -0.00062 0.00173
Hf9 -0.00103 -0.00217 -0.00134
Hf10 -0.00033 0.00022 0.00390
Hf11 0.00048 -0.00056 0.00038
Hf12 -0.00030 -0.00051 -0.00019
Hf13 0.00061 -0.00046 0.00023
Hf14 0.00022 0.00022 -0.00039
Hf15 0.00032 0.00127 -0.00257
Hf16 0.00202 -0.00182 -0.00057
Hf17 -0.01089 -0.01722 0.00044
Hf18 -0.00861 -0.01328 -0.00008
Hf19 -0.00257 -0.00577 0.00105
Hf20 0.00015 0.00217 -0.00154
Hf21 0.04708 0.08407 0.00039
Hf22 0.00567 0.01006 0.00304
Hf23 0.00521 0.00783 -0.00168
Hf24 -0.02992 -0.05238 -0.00083

Hf21 moved by 0.00071 0.00045 0.01498
Ga1 -0.00025 0.00023 -0.00055
Ga2 0.00003 -0.00045 -0.00026
Ga3 0.00018 0.00115 0.00049
Mo1 -0.00058 0.00030 -0.00022
Mo2 0.00055 -0.00030 0.00293
Mo3 -0.00050 -0.00080 0.00178
Mo4 -0.00088 -0.00002 0.00696
Mo5 0.00019 -0.00056 -0.00050
Mo6 0.00071 0.00007 -0.00087
Mo7 0.00024 -0.00044 -0.00063
Mo8 0.00046 0.00069 0.00298
Mo9 0.00047 -0.00023 0.00661
Mo10 -0.00115 0.00085 0.00652
Mo11 0.00202 0.00269 0.02273
Mo12 0.00064 -0.00263 0.02125
Hf1 0.00009 -0.00183 -0.00194
Hf2 0.00041 0.00100 0.00036
Hf3 0.00004 -0.00074 -0.00119
Hf4 -0.00087 0.00011 -0.00112
Hf5 0.00039 0.00088 -0.00247
Hf6 -0.00004 0.00007 -0.00350
Hf7 -0.00035 0.00193 0.00045
Hf8 -0.00052 -0.00025 0.00197
Hf9 -0.00092 -0.00189 -0.00148
Hf10 -0.00044 -0.00006 0.00424
Hf11 0.00082 0.00036 -0.00044
Hf12 -0.00067 0.00060 0.00018
Hf13 0.00069 -0.00055 0.00006
Hf14 0.00006 0.00033 -0.00023
Hf15 0.00104 0.00079 -0.00262
Hf16 0.00200 -0.00142 0.00012
Hf17 -0.00014 0.00037 0.01078
Hf18 -0.00322 0.00328 0.01269
Hf19 0.00134 0.00011 0.02428
Hf20 -0.00121 0.00012 -0.00011
Hf21 -0.00303 -0.00419 -0.19134
Hf22 0.00014 -0.00063 0.06325
Hf23 0.00003 0.00011 -0.00040
Hf24 0.00223 0.00098 0.01923

Hf21 moved by -0.00071 -0.00045 -0.01498
Ga1 -0.00036 0.00019 -0.00017
Ga2 0.00006 -0.00029 -0.00002
Ga3 -0.00012 0.00133 0.00065
Mo1 -0.00058 0.00021 0.00013
Mo2 -0.00055 0.00051 0.00052
Mo3 0.00066 0.00070 0.00160
Mo4 0.00082 -0.00002 -0.00547
Mo5 0.00014 -0.00044 -0.00071
Mo6 0.00062 0.00022 -0.00085
Mo7 -0.00054 -0.00115 0.00101
Mo8 0.00004 -0.00129 0.00315
Mo9 0.00008 0.00014 -0.00810
Mo10 0.00039 -0.00095 -0.00407
Mo11 -0.00235 -0.00032 -0.02260
Mo12 -0.00099 0.00140 -0.02344
Hf1 -0.00044 -0.00154 0.00126
Hf2 0.00000 0.00167 -0.00106
Hf3 0.00020 -0.00094 -0.00100
Hf4 -0.00093 -0.00006 -0.00091
Hf5 0.00062 0.00041 -0.00342
Hf6 -0.00013 0.00035 -0.00237
Hf7 -0.00026 0.00231 0.00057
Hf8 -0.00043 -0.00073 0.00191
Hf9 -0.00137 -0.00206 -0.00105
Hf10 -0.00006 0.00025 0.00362
Hf11 0.00073 0.00046 0.00120
Hf12 -0.00019 -0.00067 -0.00116
Hf13 0.00050 -0.00023 0.00034
Hf14 0.00040 -0.00005 -0.00064
Hf15 0.00077 0.00195 -0.00180
Hf16 0.00239 -0.00179 -0.00238
Hf17 -0.00184 -0.00013 -0.01009
Hf18 0.00251 -0.00282 -0.01188
Hf19 0.00016 -0.00061 -0.02301
Hf20 -0.00027 0.00012 -0.00292
Hf21 0.00184 0.00516 0.18816
Hf22 -0.00012 0.00074 -0.05391
Hf23 0.00102 0.00066 -0.00297
Hf24 -0.00242 -0.00267 -0.01813

Hf22 moved by 0.01500 0.00000 0.00001
Ga1 -0.00031 0.00020 -0.00034
Ga2 0.00005 -0.00035 -0.00021
Ga3 -0.00009 0.00114 0.00065
Mo1 -0.00056 0.00027 -0.00003
Mo2 0.00017 0.00012 0.00162
Mo3 0.00016 0.00017 0.00197
Mo4 0.03745 -0.00023 0.00048
Mo5 0.00019 -0.00050 -0.00068
Mo6 0.00073 0.00017 -0.00082
Mo7 0.00067 -0.00069 -0.00003
Mo8 0.00006 -0.00037 0.00317
Mo9 0.01268 0.01437 -0.00016
Mo10 0.01119 -0.01345 0.00133
Mo11 -0.00125 0.00177 -0.00021
Mo12 0.00051 -0.00019 -0.00101
Hf1 -0.00030 -0.00167 -0.00038
Hf2 0.00038 0.00134 -0.00043
Hf3 0.00019 -0.00087 -0.00111
Hf4 -0.00090 0.00002 -0.00101
Hf5 0.00046 0.00065 -0.00289
Hf6 -0.00005 0.00021 -0.00297
Hf7 -0.00031 0.00214 0.00042
Hf8 -0.00054 -0.00049 0.00196
Hf9 -0.00120 -0.00215 -0.00104
Hf10 -0.00027 0.00010 0.00377
Hf11 -0.00518 0.00014 0.00095
Hf12 -0.00884 0.00056 -0.00124
Hf13 0.00067 -0.00020 0.00019
Hf14 0.00025 0.00015 -0.00029
Hf15 -0.00508 0.00127 -0.00355
Hf16 0.00115 -0.00191 -0.00061
Hf17 0.02694 -0.00019 -0.00077
Hf18 0.02491 0.00003 -0.00042
Hf19 0.00099 -0.00016 0.00125
Hf20 -0.00073 0.00021 -0.00173
Hf21 -0.01038 -0.00047 0.00062
Hf22 -0.08482 0.00052 0.00410
Hf23 0.00134 0.00011 -0.00177
Hf24 -0.00036 -0.00176 0.00122

Hf22 moved by -0.01500 0.00000 -0.00001
Ga1 -0.00030 0.00022 -0.00038
Ga2 0.00005 -0.00039 -0.00008
Ga3 0.00017 0.00133 0.00051
Mo1 -0.00061 0.00024 -0.00006
Mo2 -0.00022 0.00013 0.00185
Mo3 0.00004 -0.00029 0.00140
Mo4 -0.03743 0.00017 0.00122
Mo5 0.00014 -0.00050 -0.00053
Mo6 0.00060 0.00012 -0.00087
Mo7 -0.00100 -0.00087 0.00041
Mo8 0.00047 -0.00024 0.00291
Mo9 -0.01216 -0.01451 -0.00123
Mo10 -0.01192 0.01334 0.00128
Mo11 0.00106 0.00048 0.00045
Mo12 -0.00079 -0.00106 -0.00110
Hf1 -0.00006 -0.00168 -0.00033
Hf2 0.00002 0.00132 -0.00029
Hf3 0.00006 -0.00082 -0.00109
Hf4 -0.00090 0.00003 -0.00103
Hf5 0.00054 0.00064 -0.00297
Hf6 -0.00014 0.00021 -0.00289
Hf7 -0.00030 0.00211 0.00060
Hf8 -0.00040 -0.00048 0.00194
Hf9 -0.00109 -0.00182 -0.00151
Hf10 -0.00023 0.00008 0.00407
Hf11 0.00676 0.00061 -0.00005
Hf12 0.00795 -0.00061 -0.00041
Hf13 0.00055 -0.00059 0.00023
Hf14 0.00020 0.00012 -0.00058
Hf15 0.00685 0.00153 -0.00074
Hf16 0.00322 -0.00128 -0.00164
Hf17 -0.02900 -0.00047 0.00020
Hf18 -0.02569 0.00113 0.00013
Hf19 0.00049 -0.00036 0.00110
Hf20 -0.00072 0.00000 -0.00139
Hf21 0.00909 0.00147 -0.00069
Hf22 0.08475 -0.00022 0.00342
Hf23 -0.00027 0.00067 -0.00172
Hf24 0.00021 0.00027 -0.00015

Hf22 moved by 0.00743 0.01303 0.00001
Ga1 -0.00029 0.00019 -0.00037
Ga2 0.00005 -0.00038 -0.00017
Ga3 -0.00017 0.00119 0.00010
Mo1 -0.00058 0.00020 -0.00008
Mo2 -0.00001 0.00011 0.00179
Mo3 0.00026 -0.00006 0.00196
Mo4 0.01896 0.00200 0.00089
Mo5 0.00021 -0.00049 -0.00067
Mo6 0.00069 0.00017 -0.00084
Mo7 0.00011 0.00022 0.00032
Mo8 0.00028 -0.00021 0.00286
Mo9 0.01933 0.03318 -0.00077
Mo10 -0.00773 0.01737 0.00156
Mo11 -0.00127 0.00258 -0.00003
Mo12 0.00216 -0.00099 -0.00082
Hf1 -0.00020 -0.00166 -0.00041
Hf2 0.00021 0.00136 -0.00038
Hf3 0.00008 -0.00080 -0.00111
Hf4 -0.00089 0.00005 -0.00103
Hf5 0.00049 0.00062 -0.00296
Hf6 -0.00002 0.00032 -0.00290
Hf7 -0.00033 0.00208 0.00048
Hf8 -0.00049 -0.00044 0.00205
Hf9 -0.00104 -0.00202 -0.00111
Hf10 -0.00039 -0.00002 0.00391
Hf11 -0.00277 -0.00473 0.00092
Hf12 -0.00396 -0.00703 -0.00064
Hf13 0.00085 -0.00040 0.00019
Hf14 0.00039 0.00024 -0.00044
Hf15 -0.00183 -0.00387 -0.00275
Hf16 0.00169 -0.00200 -0.00148
Hf17 0.01254 0.02299 0.00014
Hf18 0.01198 0.02123 0.00025
Hf19 0.00103 0.00013 0.00118
Hf20 -0.00059 0.00037 -0.00164
Hf21 -0.00642 -0.00938 0.00005
Hf22 -0.04164 -0.07057 0.00338
Hf23 0.00062 0.00057 -0.00187
Hf24 -0.00130 -0.00212 0.00044

Hf22 moved by -0.00743 -0.01303 -0.00001
Ga1 -0.00032 0.00023 -0.00035
Ga2 0.00004 -0.00035 -0.00012
Ga3 0.00023 0.00129 0.00105
Mo1 -0.00058 0.00031 0.00000
Mo2 -0.00004 0.00013 0.00170
Mo3 -0.00006 -0.00005 0.00141
Mo4 -0.01901 -0.00201 0.00077
Mo5 0.00012 -0.00051 -0.00054
Mo6 0.00064 0.00011 -0.00086
Mo7 -0.00048 -0.00178 0.00000
Mo8 0.00025 -0.00042 0.00322
Mo9 -0.01877 -0.03329 -0.00060
Mo10 0.00691 -0.01751 0.00104
Mo11 0.00106 -0.00035 0.00023
Mo12 -0.00246 -0.00024 -0.00135
Hf1 -0.00016 -0.00169 -0.00028
Hf2 0.00020 0.00131 -0.00035
Hf3 0.00016 -0.00088 -0.00109
Hf4 -0.00091 0.00000 -0.00101
Hf5 0.00051 0.00066 -0.00289
Hf6 -0.00016 0.00010 -0.00296
Hf7 -0.00029 0.00216 0.00055
Hf8 -0.00046 -0.00054 0.00183
Hf9 -0.00124 -0.00194 -0.00141
Hf10 -0.00009 0.00021 0.00393
Hf11 0.00433 0.00556 0.00001
Hf12 0.00308 0.00699 -0.00100
Hf13 0.00037 -0.00040 0.00025
Hf14 0.00007 0.00003 -0.00044
Hf15 0.00371 0.00662 -0.00155
Hf16 0.00268 -0.00119 -0.00075
Hf17 -0.01529 -0.02241 -0.00060
Hf18 -0.01210 -0.02116 -0.00046
Hf19 0.00044 -0.00066 0.00119
Hf20 -0.00086 -0.00015 -0.00147
Hf21 0.00510 0.01039 -0.00008
Hf22 0.04174 0.07067 0.00398
Hf23 0.00043 0.00019 -0.00163
Hf24 0.00119 0.00059 0.00066

Hf22 moved by 0.00071 0.00045 0.01498
Ga1 -0.00034 0.00019 -0.00034
Ga2 0.00004 -0.00032 -0.00010
Ga3 -0.00001 0.00151 0.00010
Mo1 -0.00054 0.00031 0.00007
Mo2 -0.00030 0.00033 0.00118
Mo3 0.00047 0.00037 0.00168
Mo4 0.00182 -0.00017 0.03036
Mo5 0.00007 -0.00047 -0.00065
Mo6 0.00069 0.00005 -0.00066
Mo7 -0.00070 -0.00155 0.00064
Mo8 0.00007 -0.00092 0.00311
Mo9 0.00226 0.00147 0.02669
Mo10 0.00041 -0.00038 0.03020
Mo11 -0.00201 -0.00075 0.00787
Mo12 0.00046 0.00183 0.00736
Hf1 -0.00042 -0.00163 0.00004
Hf2 0.00028 0.00136 -0.00036
Hf3 0.00020 -0.00081 -0.00094
Hf4 -0.00095 -0.00006 -0.00111
Hf5 0.00058 0.00066 -0.00312
Hf6 -0.00012 0.00014 -0.00291
Hf7 -0.00033 0.00213 0.00055
Hf8 -0.00049 -0.00054 0.00190
Hf9 -0.00120 -0.00204 -0.00146
Hf10 -0.00004 0.00019 0.00369
Hf11 0.00008 0.00068 0.00131
Hf12 -0.00108 -0.00098 0.05657
Hf13 0.00067 -0.00019 -0.00009
Hf14 0.00021 0.00007 -0.00062
Hf15 0.00025 0.00250 -0.00203
Hf16 0.00302 -0.00256 -0.00159
Hf17 0.00158 0.00168 0.01586
Hf18 -0.00094 0.00087 0.01608
Hf19 0.00068 -0.00037 -0.00062
Hf20 -0.00063 0.00022 -0.00219
Hf21 -0.00119 0.00044 0.05695
Hf22 -0.00342 -0.00284 -0.24283
Hf23 0.00086 0.00044 -0.00470
Hf24 0.00000 -0.00086 0.00412

Hf22 moved by -0.00071 -0.00045 -0.01498
Ga1 -0.00027 0.00023 -0.00039
Ga2 0.00006 -0.00042 -0.00019
Ga3 0.00008 0.00096 0.00101
Mo1 -0.00062 0.00021 -0.00015
Mo2 0.00028 -0.00011 0.00231
Mo3 -0.00029 -0.00048 0.00169
Mo4 -0.00175 0.00014 -0.02863
Mo5 0.00026 -0.00054 -0.00056
Mo6 0.00064 0.00024 -0.00102
Mo7 0.00040 -0.00007 -0.00028
Mo8 0.00045 0.00031 0.00298
Mo9 -0.00167 -0.00147 -0.02802
Mo10 -0.00118 0.00018 -0.02751
Mo11 0.00179 0.00306 -0.00774
Mo12 -0.00081 -0.00313 -0.00957
Hf1 0.00006 -0.00172 -0.00075
Hf2 0.00014 0.00129 -0.00036
Hf3 0.00004 -0.00087 -0.00125
Hf4 -0.00085 0.00010 -0.00093
Hf5 0.00043 0.00062 -0.00275
Hf6 -0.00006 0.00027 -0.00294
Hf7 -0.00029 0.00211 0.00047
Hf8 -0.00046 -0.00043 0.00198
Hf9 -0.00107 -0.00191 -0.00110
Hf10 -0.00045 0.00000 0.00416
Hf11 0.00143 0.00014 -0.00058
Hf12 0.00012 0.00079 -0.05559
Hf13 0.00050 -0.00059 0.00047
Hf14 0.00024 0.00020 -0.00026
Hf15 0.00152 0.00032 -0.00242
Hf16 0.00141 -0.00065 -0.00060
Hf17 -0.00369 -0.00153 -0.01599
Hf18 0.00011 -0.00045 -0.01605
Hf19 0.00082 -0.00017 0.00312
Hf20 -0.00083 0.00001 -0.00088
Hf21 -0.00014 0.00064 -0.06023
Hf22 0.00352 0.00308 0.25029
Hf23 0.00018 0.00032 0.00123
Hf24 -0.00006 -0.00069 -0.00299

Hf23 moved by 0.01500 0.00000 0.00001
Ga1 -0.00039 0.00021 -0.00047
Ga2 0.00004 -0.00027 0.00001
Ga3 -0.00002 0.00120 0.00053
Mo1 -0.00051 0.00033 0.00004
Mo2 0.01424 -0.00529 0.01335
Mo3 0.01465 0.00469 -0.00889
Mo4 -0.00034 0.00013 0.00103
Mo5 0.00016 -0.00049 -0.00066
Mo6 0.00065 0.00013 -0.00085
Mo7 -0.00022 -0.00079 0.00027
Mo8 0.00656 -0.00025 0.00414
Mo9 0.00013 0.00017 -0.00085
Mo10 -0.00059 -0.00008 0.00135
Mo11 0.00299 0.00444 0.00192
Mo12 0.01050 0.00483 -0.00914
Hf1 -0.00027 -0.00122 0.00000
Hf2 -0.00524 0.00136 -0.00123
Hf3 0.00009 -0.00083 -0.00095
Hf4 -0.00090 0.00001 -0.00098
Hf5 0.00062 0.00014 -0.00255
Hf6 -0.00761 0.00034 -0.00339
Hf7 -0.00019 0.00198 0.00040
Hf8 -0.00065 -0.00042 0.00175
Hf9 -0.00117 -0.00200 -0.00123
Hf10 -0.00028 0.00003 0.00387
Hf11 0.00100 0.00033 0.00053
Hf12 -0.00078 0.00011 -0.00052
Hf13 0.00069 -0.00044 0.00025
Hf14 0.00025 0.00016 -0.00053
Hf15 0.00114 0.00134 -0.00226
Hf16 0.00219 -0.00155 -0.00114
Hf17 -0.00364 0.00067 -0.00022
Hf18 0.00067 0.00013 0.00197
Hf19 0.05583 -0.00263 0.00146
Hf20 0.05014 0.00242 -0.00039
Hf21 -0.00684 -0.00135 -0.00047
Hf22 0.00083 -0.00025 0.00379
Hf23 -0.14843 0.00263 -0.01404
Hf24 0.01469 -0.00995 0.01411

Hf23 moved by -0.01500 0.00000 -0.00001
Ga1 -0.00023 0.00020 -0.00026
Ga2 0.00006 -0.00049 -0.00028
Ga3 0.00008 0.00128 0.00061
Mo1 -0.00065 0.00018 -0.00013
Mo2 -0.01367 0.00565 -0.01051
Mo3 -0.01486 -0.00463 0.01169
Mo4 0.00027 -0.00018 0.00038
Mo5 0.00017 -0.00052 -0.00054
Mo6 0.00068 0.00016 -0.00084
Mo7 -0.00010 -0.00081 0.00010
Mo8 -0.00608 -0.00022 0.00200
Mo9 0.00041 -0.00030 -0.00078
Mo10 -0.00018 0.00000 0.00102
Mo11 -0.00327 -0.00211 -0.00169
Mo12 -0.01048 -0.00635 0.00781
Hf1 -0.00005 -0.00221 -0.00063
Hf2 0.00564 0.00133 0.00053
Hf3 0.00016 -0.00083 -0.00128
Hf4 -0.00091 0.00003 -0.00105
Hf5 0.00038 0.00115 -0.00334
Hf6 0.00740 0.00003 -0.00245
Hf7 -0.00044 0.00226 0.00066
Hf8 -0.00030 -0.00055 0.00216
Hf9 -0.00112 -0.00198 -0.00131
Hf10 -0.00022 0.00017 0.00396
Hf11 0.00060 0.00046 0.00026
Hf12 -0.00010 -0.00022 -0.00036
Hf13 0.00053 -0.00036 0.00016
Hf14 0.00020 0.00013 -0.00035
Hf15 0.00062 0.00143 -0.00218
Hf16 0.00221 -0.00164 -0.00109
Hf17 0.00154 -0.00050 0.00031
Hf18 -0.00145 0.00027 -0.00155
Hf19 -0.05450 0.00428 0.00143
Hf20 -0.05162 -0.00400 -0.00306
Hf21 0.00558 0.00241 -0.00019
Hf22 -0.00078 0.00046 0.00317
Hf23 0.14945 -0.00227 0.01044
Hf24 -0.01498 0.00826 -0.01281

Hf23 moved by 0.00743 0.01303 0.00001
Ga1 -0.00025 0.00018 -0.00052
Ga2 0.00003 -0.00054 -0.00014
Ga3 -0.00005 0.00123 0.00051
Mo1 -0.00062 0.00022 -0.00013
Mo2 0.00225 0.00469 0.00208
Mo3 0.01254 0.00984 -0.00943
Mo4 -0.00024 -0.00023 0.00065
Mo5 0.00006 -0.00046 -0.00066
Mo6 0.00081 0.00013 -0.00080
Mo7 -0.00028 -0.00069 0.00027
Mo8 0.00281 0.01538 0.01341
Mo9 0.00017 0.00015 -0.00079
Mo10 -0.00023 -0.00012 0.00104
Mo11 0.00210 0.01634 0.01088
Mo12 0.01181 0.00974 -0.01108
Hf1 0.00014 -0.00168 -0.00003
Hf2 -0.00268 -0.00345 -0.00020
Hf3 0.00008 -0.00102 -0.00095
Hf4 -0.00085 0.00001 -0.00109
Hf5 0.00044 0.00053 -0.00234
Hf6 -0.00386 -0.00643 -0.00306
Hf7 -0.00024 0.00231 0.00079
Hf8 -0.00063 -0.00029 0.00153
Hf9 -0.00114 -0.00204 -0.00130
Hf10 -0.00020 0.00008 0.00370
Hf11 0.00091 0.00047 0.00031
Hf12 -0.00053 -0.00002 -0.00036
Hf13 0.00066 -0.00050 0.00031
Hf14 0.00024 0.00016 -0.00039
Hf15 0.00084 0.00152 -0.00227
Hf16 0.00237 -0.00161 -0.00109
Hf17 -0.00186 -0.00159 -0.00009
Hf18 -0.00007 0.00057 0.00007
Hf19 0.02605 0.04129 0.00133
Hf20 0.02645 0.04833 -0.00165
Hf21 -0.00530 -0.00694 -0.00041
Hf22 0.00018 0.00025 0.00368
Hf23 -0.07132 -0.12410 -0.00213
Hf24 -0.00060 -0.00171 0.00037

Hf23 moved by -0.00743 -0.01303 -0.00001
Ga1 -0.00035 0.00022 -0.00021
Ga2 0.00007 -0.00021 -0.00012
Ga3 0.00011 0.00125 0.00063
Mo1 -0.00054 0.00030 0.00005
Mo2 -0.00204 -0.00456 0.00151
Mo3 -0.01239 -0.01038 0.01210
Mo4 0.00016 0.00018 0.00078
Mo5 0.00026 -0.00055 -0.00055
Mo6 0.00052 0.00015 -0.00090
Mo7 -0.00005 -0.00090 0.00010
Mo8 -0.00192 -0.01573 -0.00802
Mo9 0.00039 -0.00027 -0.00084
Mo10 -0.00055 0.00004 0.00132
Mo11 -0.00262 -0.01425 -0.00994
Mo12 -0.01209 -0.01067 0.00962
Hf1 -0.00047 -0.00175 -0.00062
Hf2 0.00307 0.00614 -0.00040
Hf3 0.00015 -0.00066 -0.00126
Hf4 -0.00095 0.00003 -0.00094
Hf5 0.00056 0.00079 -0.00355
Hf6 0.00363 0.00685 -0.00281
Hf7 -0.00037 0.00195 0.00025
Hf8 -0.00031 -0.00068 0.00239
Hf9 -0.00115 -0.00193 -0.00124
Hf10 -0.00030 0.00012 0.00414
Hf11 0.00069 0.00033 0.00048
Hf12 -0.00034 -0.00008 -0.00051
Hf13 0.00056 -0.00029 0.00008
Hf14 0.00022 0.00013 -0.00048
Hf15 0.00092 0.00124 -0.00217
Hf16 0.00203 -0.00158 -0.00113
Hf17 -0.00028 0.00183 0.00015
Hf18 -0.00068 -0.00017 0.00034
Hf19 -0.02287 -0.04276 0.00151
Hf20 -0.02943 -0.04726 -0.00184
Hf21 0.00403 0.00796 -0.00034
Hf22 -0.00014 -0.00006 0.00327
Hf23 0.07205 0.12504 -0.00130
Hf24 0.00041 0.00022 0.00045

Hf23 moved by 0.00071 0.00045 0.01498
Ga1 -0.00036 0.00048 -0.00044
Ga2 0.00009 0.00000 -0.00019
Ga3 0.00001 0.00128 0.00051
Mo1 -0.00053 0.00030 -0.00015
Mo2 0.02370 -0.01350 0.04322
Mo3 -0.02133 -0.01257 0.04146
Mo4 0.00010 0.00056 0.00006
Mo5 0.00021 -0.00037 -0.00065
Mo6 0.00067 0.00011 -0.00085
Mo7 -0.00027 -0.00100 -0.00001
Mo8 0.00064 0.02704 0.04247
Mo9 0.00049 -0.00015 -0.00150
Mo10 -0.00083 -0.00039 0.00068
Mo11 0.00161 0.02717 0.03696
Mo12 -0.02084 -0.01402 0.03564
Hf1 0.00029 -0.00262 -0.00802
Hf2 -0.00002 0.00152 -0.00029
Hf3 0.00016 -0.00117 -0.00082
Hf4 -0.00095 0.00006 -0.00127
Hf5 0.00076 0.00031 -0.00271
Hf6 -0.00113 -0.00014 -0.00155
Hf7 -0.00042 0.00206 -0.00006
Hf8 -0.00060 -0.00043 0.00225
Hf9 -0.00103 -0.00197 -0.00146
Hf10 -0.00031 0.00012 0.00405
Hf11 0.00093 0.00043 0.00059
Hf12 -0.00052 0.00007 -0.00042
Hf13 0.00073 -0.00042 0.00043
Hf14 0.00015 0.00016 -0.00033
Hf15 0.00089 0.00119 -0.00231
Hf16 0.00217 -0.00154 -0.00093
Hf17 0.00004 -0.00047 0.00321
Hf18 0.00063 -0.00022 -0.00251
Hf19 0.00510 0.00030 0.00423
Hf20 0.00204 0.00159 0.00526
Hf21 -0.00180 0.00060 0.00098
Hf22 0.00003 -0.00004 0.00050
Hf23 -0.01854 0.00267 -0.23429
Hf24 0.02801 -0.01700 0.03825

Hf23 moved by -0.00071 -0.00045 -0.01498
Ga1 -0.00025 -0.00007 -0.00028
Ga2 0.00002 -0.00074 -0.00009
Ga3 0.00005 0.00120 0.00062
Mo1 -0.00063 0.00021 0.00006
Mo2 -0.02480 0.01438 -0.04097
Mo3 0.02247 0.01304 -0.03930
Mo4 -0.00016 -0.00059 0.00136
Mo5 0.00012 -0.00064 -0.00056
Mo6 0.00066 0.00018 -0.00085
Mo7 -0.00005 -0.00060 0.00038
Mo8 -0.00011 -0.02887 -0.03770
Mo9 0.00006 0.00003 -0.00013
Mo10 0.00005 0.00029 0.00167
Mo11 -0.00181 -0.02339 -0.03557
Mo12 0.01934 0.01205 -0.03674
Hf1 -0.00063 -0.00074 0.00742
Hf2 0.00045 0.00110 -0.00047
Hf3 0.00007 -0.00049 -0.00137
Hf4 -0.00086 -0.00002 -0.00077
Hf5 0.00024 0.00099 -0.00312
Hf6 0.00095 0.00056 -0.00443
Hf7 -0.00020 0.00219 0.00109
Hf8 -0.00035 -0.00055 0.00163
Hf9 -0.00125 -0.00199 -0.00108
Hf10 -0.00018 0.00006 0.00380
Hf11 0.00068 0.00036 0.00017
Hf12 -0.00036 -0.00016 -0.00047
Hf13 0.00048 -0.00037 -0.00003
Hf14 0.00030 0.00012 -0.00053
Hf15 0.00088 0.00157 -0.00210
Hf16 0.00222 -0.00166 -0.00129
Hf17 -0.00217 0.00070 -0.00297
Hf18 -0.00139 0.00063 0.00288
Hf19 -0.00349 -0.00087 -0.00205
Hf20 -0.00351 -0.00142 -0.00790
Hf21 0.00052 0.00043 -0.00162
Hf22 0.00002 0.00022 0.00639
Hf23 0.01946 -0.00183 0.23100
Hf24 -0.02681 0.01470 -0.03606

Hf24 moved by 0.01500 0.00000 0.00001
Ga1 -0.00025 0.00012 -0.00034
Ga2 0.00007 -0.00033 -0.00012
Ga3 0.00017 0.00131 0.00061
Mo1 -0.00061 0.00022 0.00001
Mo2 0.00008 0.00041 0.00360
Mo3 -0.00115 -0.00069 0.00183
Mo4 -0.00068 -0.00184 0.00085
Mo5 0.00019 -0.00050 -0.00070
Mo6 0.00062 0.00020 -0.00086
Mo7 -0.00050 -0.00114 0.00005
Mo8 0.00051 0.00031 0.00277
Mo9 0.00142 0.00097 -0.00067
Mo10 -0.00080 0.00145 0.00150
Mo11 0.03657 -0.08289 0.00044
Mo12 0.14118 0.01340 -0.00529
Hf1 -0.00003 -0.00143 -0.00059
Hf2 0.00035 0.00124 -0.00034
Hf3 0.00000 -0.00078 -0.00115
Hf4 -0.00081 -0.00001 -0.00113
Hf5 0.00059 0.00050 -0.00367
Hf6 0.00009 0.00032 -0.00201
Hf7 -0.00034 0.00210 0.00048
Hf8 -0.00043 -0.00044 0.00198
Hf9 -0.00101 -0.00192 -0.00125
Hf10 -0.00020 0.00010 0.00383
Hf11 0.00108 0.00065 -0.00116
Hf12 -0.00017 -0.00030 -0.00090
Hf13 0.00033 -0.00033 0.00003
Hf14 0.00022 0.00004 -0.00040
Hf15 0.00045 0.00145 -0.00084
Hf16 0.00238 -0.00163 -0.00087
Hf17 0.00162 0.00050 -0.00681
Hf18 0.00230 0.00196 0.00499
Hf19 0.01290 0.00640 0.00151
Hf20 0.00402 -0.00109 -0.00405
Hf21 0.01615 0.02534 0.00060
Hf22 -0.00028 -0.00120 0.00352
Hf23 0.01555 -0.00862 0.02500
Hf24 -0.23158 0.04616 -0.02045

Hf24 moved by -0.01500 0.00000 -0.00001
Ga1 -0.00036 0.00029 -0.00036
Ga2 0.00002 -0.00040 -0.00015
Ga3 -0.00010 0.00117 0.00054
Mo1 -0.00055 0.00028 -0.00010
Mo2 0.00001 -0.00018 -0.00010
Mo3 0.00122 0.00054 0.00162
Mo4 0.00062 0.00180 0.00061
Mo5 0.00014 -0.00049 -0.00051
Mo6 0.00071 0.00010 -0.00084
Mo7 0.00017 -0.00045 0.00031
Mo8 0.00001 -0.00088 0.00341
Mo9 -0.00084 -0.00110 -0.00107
Mo10 0.00001 -0.00156 0.00087
Mo11 -0.03718 0.08495 -0.00027
Mo12 -0.14159 -0.01463 0.00335
Hf1 -0.00034 -0.00193 -0.00013
Hf2 0.00005 0.00143 -0.00038
Hf3 0.00024 -0.00089 -0.00106
Hf4 -0.00099 0.00005 -0.00091
Hf5 0.00043 0.00080 -0.00224
Hf6 -0.00029 0.00007 -0.00388
Hf7 -0.00028 0.00213 0.00056
Hf8 -0.00052 -0.00053 0.00191
Hf9 -0.00128 -0.00205 -0.00127
Hf10 -0.00029 0.00008 0.00400
Hf11 0.00056 0.00014 0.00192
Hf12 -0.00071 0.00019 0.00007
Hf13 0.00088 -0.00047 0.00037
Hf14 0.00022 0.00024 -0.00047
Hf15 0.00129 0.00134 -0.00356
Hf16 0.00200 -0.00157 -0.00134
Hf17 -0.00343 -0.00027 0.00734
Hf18 -0.00329 -0.00152 -0.00426
Hf19 -0.01145 -0.00695 0.00062
Hf20 -0.00554 0.00119 0.00068
Hf21 -0.01755 -0.02414 -0.00100
Hf22 0.00029 0.00134 0.00336
Hf23 -0.01411 0.00947 -0.02910
Hf24 0.23180 -0.04762 0.02147

Hf24 moved by 0.00743 0.01303 0.00001
Ga1 -0.00039 0.00004 -0.00039
Ga2 0.00005 -0.00029 0.00027
Ga3 0.00017 0.00123 0.00055
Mo1 -0.00057 0.00028 0.00005
Mo2 0.00045 0.00050 0.00169
Mo3 -0.00083 0.00004 0.00159
Mo4 0.00054 -0.00139 0.00047
Mo5 0.00019 -0.00052 -0.00073
Mo6 0.00058 0.00018 -0.00095
Mo7 -0.00024 -0.00078 0.00018
Mo8 0.00073 -0.00074 0.00314
Mo9 0.00196 0.00276 -0.00077
Mo10 -0.00233 -0.00020 0.00152
Mo11 -0.01901 0.04186 0.00499
Mo12 0.04634 0.00161 -0.00508
Hf1 -0.00001 -0.00121 -0.00029
Hf2 -0.00017 0.00111 -0.00023
Hf3 0.00011 -0.00095 -0.00104
Hf4 -0.00085 0.00006 -0.00096
Hf5 0.00066 0.00058 -0.00307
Hf6 0.00020 0.00037 -0.00299
Hf7 -0.00038 0.00212 0.00032
Hf8 -0.00044 -0.00030 0.00164
Hf9 -0.00111 -0.00189 -0.00132
Hf10 -0.00028 0.00019 0.00401
Hf11 0.00076 0.00049 0.00036
Hf12 -0.00037 -0.00051 -0.00073
Hf13 0.00047 -0.00042 -0.00006
Hf14 0.00021 0.00004 -0.00039
Hf15 0.00091 0.00092 -0.00210
Hf16 0.00225 -0.00143 -0.00090
Hf17 0.00035 0.00304 -0.00010
Hf18 0.00321 0.00531 0.00007
Hf19 0.01253 0.02122 0.00039
Hf20 0.00035 0.00241 -0.00122
Hf21 0.02872 0.05245 0.00054
Hf22 -0.00100 -0.00139 0.00347
Hf23 0.00025 -0.00073 -0.00173
Hf24 -0.07402 -0.12604 -0.00021

Hf24 moved by -0.00743 -0.01303 -0.00001
Ga1 -0.00021 0.00037 -0.00033
Ga2 0.00003 -0.00045 -0.00054
Ga3 -0.00010 0.00125 0.00059
Mo1 -0.00058 0.00022 -0.00014
Mo2 -0.00042 -0.00032 0.00177
Mo3 0.00090 -0.00021 0.00182
Mo4 -0.00058 0.00137 0.00098
Mo5 0.00013 -0.00047 -0.00048
Mo6 0.00076 0.00011 -0.00075
Mo7 -0.00011 -0.00082 0.00019
Mo8 -0.00022 0.00026 0.00302
Mo9 -0.00143 -0.00288 -0.00087
Mo10 0.00153 0.00010 0.00085
Mo11 0.01871 -0.03912 -0.00474
Mo12 -0.04694 -0.00303 0.00305
Hf1 -0.00035 -0.00215 -0.00056
Hf2 0.00060 0.00153 -0.00044
Hf3 0.00013 -0.00072 -0.00118
Hf4 -0.00095 -0.00001 -0.00108
Hf5 0.00034 0.00076 -0.00284
Hf6 -0.00036 0.00003 -0.00287
Hf7 -0.00023 0.00211 0.00073
Hf8 -0.00052 -0.00067 0.00226
Hf9 -0.00118 -0.00207 -0.00121
Hf10 -0.00020 0.00000 0.00383
Hf11 0.00084 0.00029 0.00038
Hf12 -0.00050 0.00040 -0.00015
Hf13 0.00072 -0.00037 0.00048
Hf14 0.00024 0.00025 -0.00047
Hf15 0.00086 0.00185 -0.00230
Hf16 0.00214 -0.00175 -0.00134
Hf17 -0.00224 -0.00295 0.00026
Hf18 -0.00411 -0.00485 0.00035
Hf19 -0.01125 -0.02161 0.00089
Hf20 -0.00189 -0.00212 -0.00175
Hf21 -0.03006 -0.05138 0.00094
Hf22 0.00104 0.00157 0.00340
Hf23 0.00135 0.00113 -0.00149
Hf24 0.07409 0.12436 -0.00027

Hf24 moved by 0.00071 0.00045 0.01498
Ga1 -0.00020 0.00018 -0.00037
Ga2 -0.00009 -0.00066 -0.00005
Ga3 -0.00024 0.00128 0.00029
Mo1 -0.00062 0.00020 -0.00019
Mo2 0.00113 -0.00052 0.00271
Mo3 0.00091 -0.00017 0.00307
Mo4 -0.00001 0.00002 0.00132
Mo5 0.00017 -0.00039 -0.00053
Mo6 0.00070 0.00017 -0.00084
Mo7 -0.00021 -0.00114 -0.00022
Mo8 0.00077 -0.00098 0.00411
Mo9 0.00067 -0.00035 -0.00377
Mo10 -0.00096 -0.00001 0.00212
Mo11 0.00326 -0.00250 -0.01132
Mo12 0.00909 -0.00080 -0.01570
Hf1 0.00082 -0.00211 -0.00027
Hf2 0.00021 0.00117 -0.00025
Hf3 0.00004 -0.00064 -0.00118
Hf4 -0.00094 -0.00001 -0.00110
Hf5 0.00024 0.00095 -0.00342
Hf6 0.00024 -0.00004 -0.00171
Hf7 -0.00023 0.00206 0.00038
Hf8 -0.00061 -0.00035 0.00249
Hf9 -0.00124 -0.00180 -0.00118
Hf10 0.00005 0.00016 0.00426
Hf11 0.00073 0.00094 0.00120
Hf12 -0.00078 0.00017 -0.00086
Hf13 0.00081 -0.00058 0.00034
Hf14 0.00017 0.00017 -0.00037
Hf15 0.00142 0.00114 -0.00238
Hf16 0.00210 -0.00168 -0.00125
Hf17 -0.00873 0.00419 0.02028
Hf18 0.00318 -0.00163 0.01578
Hf19 0.00412 -0.00117 0.02037
Hf20 -0.00287 0.00142 0.01644
Hf21 0.00182 0.00354 0.01774
Hf22 0.00068 -0.00053 0.00712
Hf23 0.01399 -0.00739 0.03561
Hf24 -0.02960 0.00769 -0.10867

Hf24 moved by -0.00071 -0.00045 -0.01498
Ga1 -0.00042 0.00025 -0.00037
Ga2 0.00019 -0.00007 -0.00023
Ga3 0.00031 0.00121 0.00087
Mo1 -0.00054 0.00031 0.00012
Mo2 -0.00103 0.00069 0.00079
Mo3 -0.00086 0.00005 0.00035
Mo4 -0.00004 -0.00008 0.00001
Mo5 0.00016 -0.00060 -0.00069
Mo6 0.00063 0.00012 -0.00086
Mo7 -0.00012 -0.00046 0.00059
Mo8 -0.00033 0.00049 0.00203
Mo9 -0.00016 0.00026 0.00212
Mo10 0.00019 -0.00010 0.00017
Mo11 -0.00395 0.00533 0.01122
Mo12 -0.00998 -0.00023 0.01330
Hf1 -0.00118 -0.00125 -0.00040
Hf2 0.00020 0.00147 -0.00049
Hf3 0.00020 -0.00104 -0.00101
Hf4 -0.00086 0.00006 -0.00093
Hf5 0.00076 0.00034 -0.00254
Hf6 -0.00046 0.00046 -0.00412
Hf7 -0.00039 0.00218 0.00065
Hf8 -0.00033 -0.00063 0.00140
Hf9 -0.00105 -0.00217 -0.00136
Hf10 -0.00056 0.00003 0.00357
Hf11 0.00089 -0.00014 -0.00040
Hf12 -0.00011 -0.00027 0.00000
Hf13 0.00039 -0.00022 0.00007
Hf14 0.00029 0.00011 -0.00051
Hf15 0.00035 0.00162 -0.00198
Hf16 0.00230 -0.00151 -0.00098
Hf17 0.00621 -0.00376 -0.01912
Hf18 -0.00350 0.00179 -0.01425
Hf19 -0.00261 0.00046 -0.01804
Hf20 0.00178 -0.00140 -0.02052
Hf21 -0.00320 -0.00226 -0.01954
Hf22 -0.00060 0.00068 0.00003
Hf23 -0.01368 0.00863 -0.03950
Hf24 0.03109 -0.01035 0.11056
```

### The modes' shifts

Each relaxed mode's eigenvector was applied to the two cells' dynamical matrices, which gives its frequency in each to first order and keeps the modes paired. The bulk modulus from the two cells is 3.5911/0.02400 = 149.6 GPa. For the highest mode the slope is (288.44 − 274.75)/3.5911 = 3.81 cm⁻¹ per GPa, and its Grüneisen parameter, the modulus times the slope over the frequency, is 149.6 × 3.81/281.6 = 2.03. An error bar is half the difference between the slopes from squeezing and from stretching, so it holds both the noise and the curvature.

| cm⁻¹ | Symmetry | Squeezed | Stretched | Slope (cm⁻¹ per GPa) | Grüneisen parameter | Kinetic energy and motion |
| --- | --- | --- | --- | --- | --- | --- |
| 15.64 | A | 16.15 | 15.18 | 0.27 ± 0.01 | 2.59 | Hf 79%, Mo 16% |
| 17.41 | A | 17.72 | 17.10 | 0.17 ± 0.01 | 1.47 | Hf 78%, Mo 18% |
| 17.86 | A | 18.10 | 17.62 | 0.13 ± 0.01 | 1.12 | Hf 79%, Mo 19% |
| 18.98 | A | 19.28 | 18.68 | 0.17 ± 0.01 | 1.32 | Hf 80%, Mo 17% |
| 29.54 | A | 30.36 | 28.79 | 0.44 ± 0.01 | 2.21 | Hf 88% |
| 31.54 | A | 32.14 | 30.95 | 0.33 ± 0.01 | 1.57 | Hf 85% |
| 33.42 | A | 34.04 | 32.81 | 0.34 ± 0.01 | 1.53 | Hf 87% |
| 34.74 | A | 35.31 | 34.21 | 0.31 ± 0.01 | 1.32 | Hf 83% |
| 41.45 | A | 41.98 | 40.94 | 0.29 ± 0.01 | 1.04 | Hf 86% |
| 43.28 | A | 44.15 | 42.41 | 0.49 ± 0.02 | 1.68 | Hf 83% |
| 43.40 | A | 44.25 | 42.57 | 0.47 ± 0.01 | 1.61 | Hf 79%, Mo 18% |
| 44.20 | A | 45.03 | 43.37 | 0.46 ± 0.02 | 1.57 | Hf 85% |
| 45.93 | A | 46.69 | 45.17 | 0.42 ± 0.02 | 1.38 | Hf 95% |
| 55.89 | A | 56.95 | 54.81 | 0.60 ± 0.02 | 1.60 | Hf 76% |
| 59.40 | A | 60.87 | 57.96 | 0.81 ± 0.02 | 2.04 | Hf 83% |
| 61.53 | A | 63.16 | 59.89 | 0.91 ± 0.03 | 2.21 | Hf 88% |
| 64.55 | A | 66.30 | 62.79 | 0.98 ± 0.03 | 2.26 | Hf 88% |
| 65.32 | A | 66.75 | 63.88 | 0.80 ± 0.03 | 1.83 | Hf 93% |
| 80.27 | A | 82.51 | 78.09 | 1.23 ± 0.02 | 2.29 | Hf 81%, Mo 16% |
| 81.25 | A | 83.69 | 78.88 | 1.34 ± 0.02 | 2.47 | Hf 65%, Mo 29% |
| 83.03 | A | 85.01 | 81.09 | 1.09 ± 0.02 | 1.97 | Hf 78%, Mo 20% |
| 83.78 | A | 83.85 | 83.56 | 0.08 ± 0.05 | 0.14 | Hf 87% |
| 86.59 | A | 88.32 | 84.86 | 0.97 ± 0.03 | 1.67 | Hf 86% |
| 92.71 | A | 94.23 | 91.25 | 0.83 ± 0.01 | 1.34 | Hf 90% |
| 97.68 | A | 99.13 | 96.27 | 0.80 ± 0.02 | 1.22 | Hf 89% |
| 98.17 | A | 99.88 | 96.49 | 0.94 ± 0.02 | 1.44 | Hf 90% |
| 99.50 | A | 101.29 | 97.73 | 0.99 ± 0.03 | 1.49 | Hf 75%, Mo 25% |
| 100.70 | A | 102.29 | 99.12 | 0.88 ± 0.02 | 1.31 | Hf 73%, Mo 25% |
| 101.52 | A | 103.14 | 99.91 | 0.90 ± 0.02 | 1.33 | Hf 82% |
| 103.52 | A | 105.47 | 101.57 | 1.09 ± 0.03 | 1.57 | Hf 90% |
| 103.86 | A | 105.82 | 101.90 | 1.09 ± 0.03 | 1.57 | Hf 84%, Mo 15% |
| 105.72 | A | 107.73 | 103.71 | 1.12 ± 0.03 | 1.58 | Hf 92% |
| 107.00 | A | 109.03 | 104.97 | 1.13 ± 0.03 | 1.58 | Hf 83% |
| 107.19 | A | 109.62 | 104.79 | 1.34 ± 0.03 | 1.88 | Hf 96% |
| 109.06 | A | 111.52 | 106.63 | 1.36 ± 0.03 | 1.87 | Hf 92% |
| 109.85 | A | 112.18 | 107.51 | 1.30 ± 0.04 | 1.77 | Hf 86% |
| 110.76 | A | 113.13 | 108.39 | 1.32 ± 0.03 | 1.78 | Hf 76%, Mo 23% |
| 111.46 | A | 113.62 | 109.31 | 1.20 ± 0.03 | 1.61 | Hf 86% |
| 112.84 | A | 115.35 | 110.35 | 1.39 ± 0.04 | 1.85 | Hf 94% |
| 113.13 | A | 115.68 | 110.57 | 1.42 ± 0.04 | 1.88 | Hf 96% |
| 114.60 | A | 116.77 | 112.44 | 1.20 ± 0.03 | 1.57 | Hf 82%, Mo 17% |
| 116.19 | A | 118.13 | 114.23 | 1.09 ± 0.04 | 1.40 | Hf 92% |
| 116.75 | A | 119.12 | 114.36 | 1.33 ± 0.04 | 1.70 | Hf 95% |
| 117.05 | A | 119.62 | 114.50 | 1.43 ± 0.04 | 1.82 | Hf 89% |
| 117.59 | A | 119.97 | 115.23 | 1.32 ± 0.03 | 1.68 | Hf 96% |
| 117.95 | A | 119.96 | 115.95 | 1.12 ± 0.03 | 1.42 | Hf 83% |
| 118.93 | A | 121.45 | 116.43 | 1.40 ± 0.03 | 1.76 | Hf 94% |
| 119.69 | A | 122.13 | 117.26 | 1.36 ± 0.04 | 1.70 | Hf 96% |
| 120.35 | A | 122.64 | 118.07 | 1.27 ± 0.03 | 1.58 | Hf 95% |
| 120.66 | A | 123.07 | 118.28 | 1.33 ± 0.03 | 1.65 | Hf 93% |
| 121.53 | A | 124.04 | 119.04 | 1.39 ± 0.04 | 1.71 | Hf 92% |
| 121.83 | A | 124.17 | 119.48 | 1.31 ± 0.04 | 1.60 | Hf 96% |
| 125.69 | A | 128.09 | 123.29 | 1.34 ± 0.04 | 1.59 | Hf 78%, Mo 22% |
| 126.43 | A | 128.77 | 124.11 | 1.30 ± 0.03 | 1.54 | Hf 79%, Mo 20% |
| 127.86 | A | 130.42 | 125.30 | 1.43 ± 0.04 | 1.67 | Hf 89% |
| 128.26 | A | 130.62 | 125.91 | 1.31 ± 0.04 | 1.53 | Hf 77%, Mo 22% |
| 128.98 | A | 131.35 | 126.62 | 1.32 ± 0.03 | 1.53 | Hf 63%, Mo 36% |
| 130.39 | A | 133.11 | 127.67 | 1.52 ± 0.04 | 1.74 | Hf 93% |
| 131.15 | A | 133.83 | 128.47 | 1.49 ± 0.04 | 1.71 | Hf 84% |
| 131.26 | A | 133.45 | 129.09 | 1.21 ± 0.03 | 1.38 | Mo 67%, Hf 33% |
| 132.01 | A | 134.33 | 129.68 | 1.29 ± 0.04 | 1.47 | Hf 86% |
| 132.52 | A | 134.85 | 130.18 | 1.30 ± 0.04 | 1.47 | Hf 82%, Mo 17% |
| 133.14 | A | 135.44 | 130.85 | 1.28 ± 0.04 | 1.44 | Hf 50%, Mo 50% |
| 133.62 | A | 135.78 | 131.44 | 1.21 ± 0.04 | 1.35 | Hf 58%, Mo 41% |
| 133.99 | A | 136.26 | 131.72 | 1.26 ± 0.04 | 1.41 | Hf 75%, Mo 24% |
| 135.69 | A | 137.93 | 133.45 | 1.25 ± 0.04 | 1.37 | Hf 80%, Mo 18% |
| 136.33 | A | 138.76 | 133.89 | 1.35 ± 0.04 | 1.49 | Hf 63%, Mo 35% |
| 138.16 | A | 140.64 | 135.67 | 1.38 ± 0.04 | 1.50 | Hf 84%, Mo 15% |
| 138.79 | A | 141.45 | 136.12 | 1.48 ± 0.04 | 1.60 | Hf 68%, Mo 31% |
| 141.20 | A | 143.82 | 138.60 | 1.45 ± 0.04 | 1.54 | Hf 61%, Mo 30% |
| 142.74 | A | 145.30 | 140.16 | 1.43 ± 0.04 | 1.50 | Hf 93% |
| 143.70 | A | 146.49 | 140.92 | 1.55 ± 0.05 | 1.62 | Hf 81%, Mo 19% |
| 144.16 | A | 146.26 | 142.05 | 1.17 ± 0.04 | 1.22 | Hf 90% |
| 148.04 | A | 150.65 | 145.45 | 1.45 ± 0.04 | 1.46 | Hf 74%, Mo 22% |
| 152.17 | A | 156.89 | 147.44 | 2.63 ± 0.07 | 2.59 | Hf 51%, Mo 49% |
| 153.93 | A | 157.25 | 150.64 | 1.84 ± 0.05 | 1.79 | Hf 57%, Mo 40% |
| 155.49 | A | 158.40 | 152.60 | 1.62 ± 0.04 | 1.55 | Mo 80%, Hf 20% |
| 157.49 | A | 160.70 | 154.30 | 1.78 ± 0.05 | 1.69 | Hf 73%, Mo 26% |
| 165.71 | A | 168.79 | 162.66 | 1.71 ± 0.04 | 1.54 | Hf 74%, Mo 26% |
| 167.21 | A | 170.29 | 164.17 | 1.70 ± 0.04 | 1.53 | Ga 83%, Hf 16% |
| 176.93 | A | 180.10 | 173.79 | 1.76 ± 0.04 | 1.49 | Mo 53%, Hf 43% |
| 178.25 | A | 182.95 | 173.61 | 2.60 ± 0.05 | 2.18 | Ga 89% |
| 178.69 | A | 181.80 | 175.59 | 1.73 ± 0.05 | 1.45 | Hf 56%, Mo 35% |
| 179.55 | A | 182.44 | 176.65 | 1.61 ± 0.05 | 1.34 | Hf 75%, Mo 22% |
| 180.79 | A | 184.06 | 177.52 | 1.82 ± 0.05 | 1.51 | Hf 47%, Mo 45% |
| 182.28 | A | 182.87 | 181.63 | 0.34 ± 0.03 | 0.28 | Mo 100% |
| 185.48 | A | 188.99 | 182.00 | 1.95 ± 0.04 | 1.57 | Hf 57%, Mo 23%, Ga 20% |
| 187.99 | A | 188.91 | 187.02 | 0.53 ± 0.03 | 0.42 | Mo 98% |
| 189.12 | A | 191.08 | 187.17 | 1.09 ± 0.03 | 0.86 | Mo 78% |
| 189.91 | A | 193.23 | 186.63 | 1.84 ± 0.04 | 1.45 | Mo 55%, Ga 25%, Hf 20% |
| 192.02 | A | 194.89 | 189.17 | 1.59 ± 0.04 | 1.24 | Mo 91% |
| 192.25 | A | 196.47 | 188.07 | 2.34 ± 0.05 | 1.82 | Mo 43%, Hf 30%, Ga 27% |
| 193.80 | A | 196.62 | 190.99 | 1.57 ± 0.04 | 1.21 | Mo 97% |
| 194.91 | A | 197.72 | 192.12 | 1.56 ± 0.04 | 1.20 | Mo 96% |
| 195.47 | A | 198.48 | 192.48 | 1.67 ± 0.04 | 1.28 | Mo 96% |
| 195.62 | A | 198.64 | 192.61 | 1.68 ± 0.04 | 1.28 | Mo 98% |
| 196.52 | A | 200.05 | 193.00 | 1.96 ± 0.05 | 1.50 | Mo 84% |
| 201.05 | A | 205.71 | 196.43 | 2.58 ± 0.06 | 1.92 | Mo 45%, Hf 30%, Ga 25% |
| 203.84 | A | 208.21 | 199.55 | 2.41 ± 0.04 | 1.77 | Ga 85% |
| 211.66 | A | 217.01 | 206.32 | 2.97 ± 0.08 | 2.10 | Mo 95% |
| 213.12 | A | 217.70 | 208.54 | 2.55 ± 0.07 | 1.79 | Mo 94% |
| 213.62 | A | 218.82 | 208.42 | 2.90 ± 0.08 | 2.03 | Mo 94% |
| 213.73 | A | 218.73 | 208.74 | 2.78 ± 0.07 | 1.95 | Mo 95% |
| 215.25 | A | 220.00 | 210.50 | 2.65 ± 0.07 | 1.84 | Mo 96% |
| 216.24 | A | 220.90 | 211.57 | 2.60 ± 0.07 | 1.80 | Mo 97% |
| 217.77 | A | 221.98 | 213.55 | 2.35 ± 0.07 | 1.61 | Mo 93% |
| 227.34 | A | 231.69 | 223.03 | 2.41 ± 0.05 | 1.59 | Ga 73%, Hf 24% |
| 229.98 | A | 234.58 | 225.40 | 2.56 ± 0.06 | 1.66 | Ga 73%, Hf 26% |
| 240.42 | A | 244.80 | 236.08 | 2.43 ± 0.06 | 1.51 | Ga 86% |
| 261.33 | A | 267.07 | 255.59 | 3.20 ± 0.08 | 1.83 | Mo 69%, Hf 31% |
| 266.28 | A | 273.12 | 259.44 | 3.81 ± 0.10 | 2.14 | Mo 98% |
| 268.41 | A | 274.94 | 261.87 | 3.64 ± 0.10 | 2.03 | Mo 100% |
| 274.29 | A | 279.70 | 268.92 | 3.00 ± 0.07 | 1.64 | Ga 66%, Mo 32% |
| 281.59 | A | 288.44 | 274.75 | 3.81 ± 0.10 | 2.03 | Mo 97% |

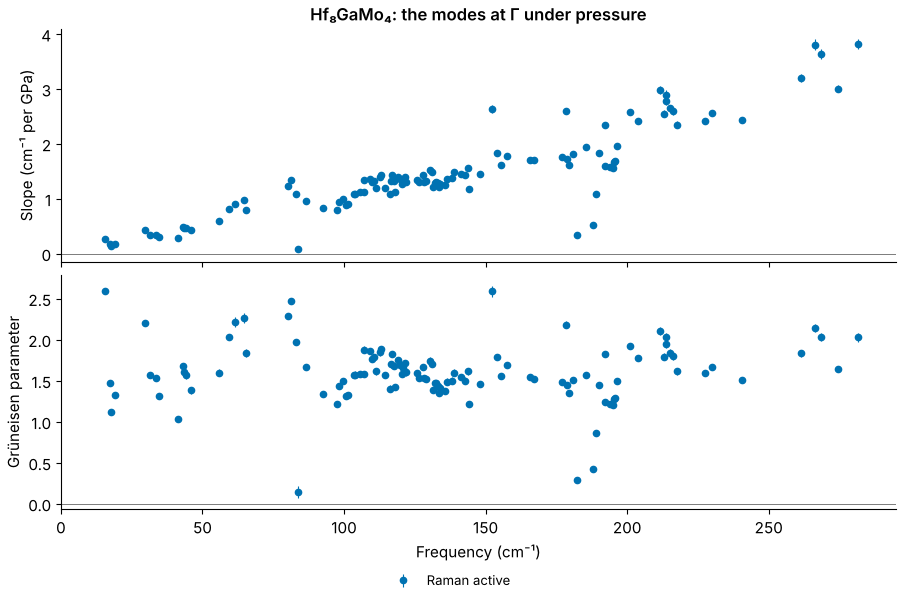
The slope with pressure (top) and the Grüneisen parameter (bottom) of each mode at Γ of polymorph S5 of Hf8GaMo4. An error bar is half the difference between the slopes from squeezing and from stretching.

The error bars are numerical, and rounded up. They leave out the functional's own error, which is usually the larger, and all effects of temperature.

```
Our DFT code, r²SCAN+rVV10, the stress and forces of a strained cell: 39 atoms (P1 at rest), 9×9×2 k-points, 500 eV, 28 s (median of 12 runs) on one NVIDIA GB200 GPU
Our DFT code, r²SCAN+rVV10, the forces in the squeezed cell: 39 atoms (P1 at rest), 8×8×2 k-points, 500 eV, 22 s (median of 235 runs) on one NVIDIA GB200 GPU
Our DFT code, r²SCAN+rVV10, the forces in the stretched cell: 39 atoms (P1 at rest), 8×8×2 k-points, 500 eV, 23 s (median of 235 runs) on one NVIDIA GB200 GPU
```

## Thermal expansion and heat capacity of polymorph S5

The phonons here are calculated in the learned interatomic potential that was used for the structure search.

A harmonic crystal doesn't expand. A real one does because its frequencies change with strain, so that straining it can lower the phonons' free energy at the cost of some elastic energy. Two routes are taken. The first expands to first order about the static structure, which gives every direction. The second finds the least of the free energy over several volumes, which also gives the bulk modulus against temperature, but it keeps the static shape of the cell at each volume. Neither includes the change of frequency that the phonons' own amplitudes bring.

### Polymorph S5

The structure (P1, 39 atoms) was taken from DFT and relaxed again in the learned potential, since phonons need a structure at rest in the forces that are used. Its volume went from 19.140 to 19.461 Å³ per atom, a change of 1.7%, and the furthest that an atom moved within the cell was 0.110 Å. The conventional cell is then a = 5.332, b = 5.333 and c = 30.771 Å, with α = 87.4°, β = 87.2° and γ = 60.3°.

The force constants come from moving each of the 39 atoms of the primitive cell by ±0.02 Å along three axes, in a supercell of 1911 atoms whose shortest repeat is 36.6 Å. On a mesh of 14×14×2 wave vectors, which avoids Γ, the frequencies reach 8.43 THz and average 3.89 THz. The lowest is 0.19 THz, so none is imaginary.

The mesh's modes are spread as follows, per atom of the crystal. Each mode is divided among the elements by their shares of its kinetic energy.

| Frequency (THz) | All | Ga | Mo | Hf |
| --- | --- | --- | --- | --- |
| 0.00 to 0.28 | 0.0005 | 0.0000 | 0.0001 | 0.0004 |
| 0.28 to 0.56 | 0.0043 | 0.0002 | 0.0009 | 0.0033 |
| 0.56 to 0.84 | 0.0150 | 0.0004 | 0.0033 | 0.0113 |
| 0.84 to 1.12 | 0.0313 | 0.0008 | 0.0066 | 0.0239 |
| 1.12 to 1.41 | 0.0438 | 0.0011 | 0.0079 | 0.0348 |
| 1.41 to 1.69 | 0.0746 | 0.0017 | 0.0115 | 0.0613 |
| 1.69 to 1.97 | 0.1085 | 0.0030 | 0.0125 | 0.0929 |
| 1.97 to 2.25 | 0.1328 | 0.0038 | 0.0116 | 0.1173 |
| 2.25 to 2.53 | 0.1583 | 0.0046 | 0.0152 | 0.1384 |
| 2.53 to 2.81 | 0.2109 | 0.0048 | 0.0150 | 0.1911 |
| 2.81 to 3.09 | 0.2497 | 0.0054 | 0.0195 | 0.2249 |
| 3.09 to 3.37 | 0.2475 | 0.0044 | 0.0252 | 0.2179 |
| 3.37 to 3.66 | 0.2544 | 0.0035 | 0.0518 | 0.1991 |
| 3.66 to 3.94 | 0.2219 | 0.0021 | 0.0365 | 0.1833 |
| 3.94 to 4.22 | 0.1355 | 0.0019 | 0.0393 | 0.0942 |
| 4.22 to 4.50 | 0.1134 | 0.0020 | 0.0451 | 0.0664 |
| 4.50 to 4.78 | 0.0668 | 0.0030 | 0.0328 | 0.0310 |
| 4.78 to 5.06 | 0.0973 | 0.0104 | 0.0642 | 0.0227 |
| 5.06 to 5.34 | 0.2484 | 0.0215 | 0.1805 | 0.0464 |
| 5.34 to 5.62 | 0.1707 | 0.0322 | 0.1115 | 0.0270 |
| 5.62 to 5.90 | 0.0780 | 0.0193 | 0.0454 | 0.0132 |
| 5.90 to 6.19 | 0.0798 | 0.0246 | 0.0419 | 0.0134 |
| 6.19 to 6.47 | 0.0806 | 0.0208 | 0.0479 | 0.0119 |
| 6.47 to 6.75 | 0.0458 | 0.0290 | 0.0091 | 0.0077 |
| 6.75 to 7.03 | 0.0314 | 0.0108 | 0.0159 | 0.0047 |
| 7.03 to 7.31 | 0.0335 | 0.0065 | 0.0237 | 0.0033 |
| 7.31 to 7.59 | 0.0238 | 0.0029 | 0.0186 | 0.0024 |
| 7.59 to 7.87 | 0.0204 | 0.0034 | 0.0157 | 0.0014 |
| 7.87 to 8.15 | 0.0162 | 0.0057 | 0.0102 | 0.0003 |
| 8.15 to 8.44 | 0.0047 | 0.0008 | 0.0037 | 0.0002 |

#### Heat capacity and entropy

With x = hν/kT, a mode adds k·x²eˣ/(eˣ − 1)² to the heat capacity, k[x/(eˣ − 1) − ln(1 − e⁻ˣ)] to the entropy, and hν/2 + kT ln(1 − e⁻ˣ) to the free energy. These are averaged over the mesh, and given per atom. The mean square frequency is 17.56 THz², which corresponds to a Debye temperature of (h/k)·√(5⟨ν²⟩/3) = 260 K.

| T (K) | Free energy (meV) | Energy (meV) | Entropy (k) | Cv (k) | Cv (J/(g K)) |
| --- | --- | --- | --- | --- | --- |
| 0 | 24.16 | 24.16 | 0.0000 | 0.0000 | 0.0000 |
| 30 | 24.02 | 24.53 | 0.1961 | 0.5018 | 0.0288 |
| 40 | 23.78 | 25.12 | 0.3901 | 0.8646 | 0.0497 |
| 50 | 23.34 | 26.02 | 0.6204 | 1.2058 | 0.0693 |
| 75 | 21.34 | 29.36 | 1.2410 | 1.8473 | 0.1061 |
| 100 | 18.02 | 33.79 | 1.8299 | 2.2315 | 0.1282 |
| 125 | 13.50 | 38.86 | 2.3547 | 2.4618 | 0.1414 |
| 150 | 7.92 | 44.34 | 2.8172 | 2.6061 | 0.1497 |
| 200 | −5.95 | 55.95 | 3.5917 | 2.7658 | 0.1589 |
| 250 | −22.82 | 68.06 | 4.2184 | 2.8460 | 0.1635 |
| 300 | −42.15 | 80.43 | 4.7416 | 2.8915 | 0.1661 |
| 350 | −63.57 | 92.95 | 5.1896 | 2.9195 | 0.1677 |
| 400 | −86.79 | 105.57 | 5.5808 | 2.9380 | 0.1688 |
| 450 | −111.60 | 118.26 | 5.9276 | 2.9508 | 0.1695 |
| 500 | −137.82 | 131.00 | 6.2390 | 2.9601 | 0.1701 |
| 600 | −193.99 | 156.56 | 6.7799 | 2.9722 | 0.1707 |
| 700 | −254.44 | 182.21 | 7.2386 | 2.9795 | 0.1712 |
| 800 | −318.57 | 207.90 | 7.6368 | 2.9843 | 0.1714 |
| 900 | −385.92 | 233.63 | 7.9885 | 2.9876 | 0.1716 |
| 1000 | −456.14 | 259.39 | 8.3034 | 2.9899 | 0.1718 |

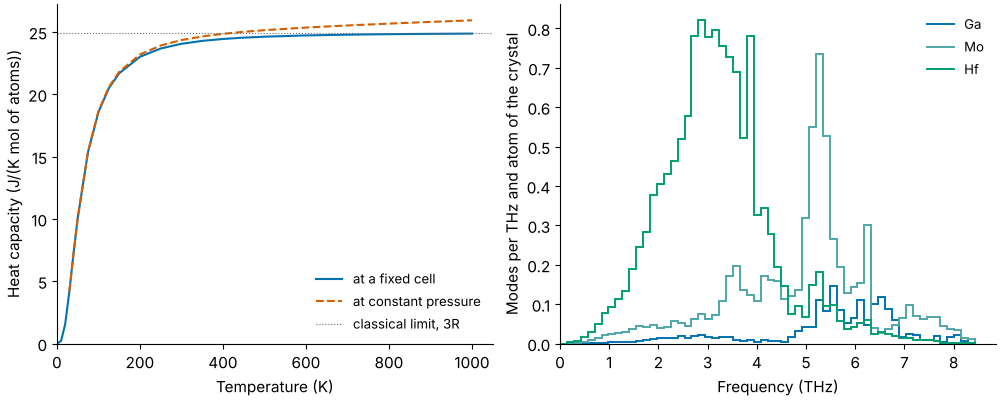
The lattice's heat capacity in S5 (left), and the density of the phonons from which it comes, divided among the elements by their shares of each mode's kinetic energy (right).

#### Stiffness

The cell was strained by ±0.6% in each of the six Voigt directions, with shears as engineering strains, and its atoms were relaxed each time. x, y and z are the Cartesian axes in which the conventional cell's unit vectors are a = (1.000, 0.000, 0.000), b = (0.495, 0.869, 0.000), c = (0.049, 0.025, 0.998). Stresses are in GPa, and positive in tension.

| Strain | xx | yy | zz | yz | xz | xy | Energy (meV/atom) | Largest shift (Å) |
| --- | --- | --- | --- | --- | --- | --- | --- | --- |
| +xx | 1.302 | 0.710 | 0.626 | 0.007 | −0.015 | −0.011 | 0.477 | 0.011 |
| −xx | −1.357 | −0.734 | −0.646 | −0.009 | 0.015 | 0.010 | 0.490 | 0.010 |
| +yy | 0.710 | 1.292 | 0.614 | −0.022 | −0.003 | 0.011 | 0.473 | 0.026 |
| −yy | −0.734 | −1.346 | −0.634 | 0.025 | 0.002 | −0.012 | 0.487 | 0.030 |
| +zz | 0.623 | 0.614 | 1.206 | −0.004 | −0.007 | −0.003 | 0.441 | 0.013 |
| −zz | −0.649 | −0.635 | −1.245 | 0.007 | 0.007 | 0.004 | 0.451 | 0.016 |
| +yz | 0.004 | −0.024 | −0.004 | 0.182 | 0.014 | 0.002 | 0.065 | 0.029 |
| −yz | −0.009 | 0.028 | 0.009 | −0.155 | −0.009 | 0.002 | 0.060 | 0.072 |
| +xz | −0.019 | −0.006 | −0.008 | 0.015 | 0.186 | −0.006 | 0.067 | 0.019 |
| −xz | 0.010 | −0.001 | 0.007 | −0.013 | −0.188 | 0.003 | 0.068 | 0.018 |
| +xy | −0.015 | 0.008 | −0.006 | 0.002 | −0.005 | 0.346 | 0.125 | 0.007 |
| −xy | 0.006 | −0.016 | 0.000 | −0.002 | 0.004 | −0.347 | 0.126 | 0.007 |

Each column of the stiffness is the difference between two such stresses over 0.012. So C₁₁ = (1.302 − (−1.357))/0.012 = 221.6 GPa. Making the matrix symmetric and giving it the relaxed structure's symmetry changes no entry by more than 0.2 GPa.

| C (GPa) | xx | yy | zz | yz | xz | xy |
| --- | --- | --- | --- | --- | --- | --- |
| xx | 221.6 | 120.3 | 106.0 | 1.2 | −2.5 | −1.8 |
| yy | 120.3 | 219.8 | 104.0 | −4.1 | −0.4 | 2.0 |
| zz | 106.0 | 104.0 | 204.3 | −1.0 | −1.2 | −0.5 |
| yz | 1.2 | −4.1 | −1.0 | 28.0 | 2.1 | 0.2 |
| xz | −2.5 | −0.4 | −1.2 | 2.1 | 31.2 | −0.8 |
| xy | −1.8 | 2.0 | −0.5 | 0.2 | −0.8 | 57.8 |

Its least eigenvalue is 26.7 GPa, so it resists every strain. Its inverse is the compliance S, and one over the sum of S's upper left nine entries is the static bulk modulus under even pressure, 144.4 GPa.

#### Grüneisen parameters

The force constants were calculated again in each of the twelve strained cells. A mode with eigenvector e and angular frequency ω then has γᵢ = −⟨e|∂D/∂εᵢ|e⟩/(2ω²) = −∂ln ω/∂εᵢ, where D is the dynamical matrix, and its volume parameter is the mean of γ along x, y and z. The optical modes at Γ are these. Modes within 0.005 THz share their mean.

| Mode | THz | Mostly | γ xx | γ yy | γ zz | γ volume |
| --- | --- | --- | --- | --- | --- | --- |
| 4 | 0.39 | Hf 72% | 0.25 | −13.78 | −9.30 | −7.61 |
| 5 | 0.45 | Hf 78% | 4.03 | 2.50 | −1.01 | 1.84 |
| 6 | 0.51 | Hf 77% | 4.03 | 2.94 | −1.37 | 1.87 |
| 7 | 0.58 | Hf 78% | 2.71 | 1.44 | 0.01 | 1.38 |
| 8 | 0.68 | Hf 78% | 2.95 | −2.76 | −2.37 | −0.73 |
| 9 | 0.93 | Hf 87% | 2.82 | 3.01 | −0.37 | 1.82 |
| 10 | 1.01 | Hf 88% | 4.18 | 1.74 | −0.83 | 1.69 |
| 11 | 1.03 | Hf 83% | 3.45 | 2.97 | −0.39 | 2.01 |
| 12 | 1.13 | Hf 89% | 2.86 | 2.07 | 0.28 | 1.74 |
| 13 | 1.28 | Hf 77% | 1.19 | 0.82 | 2.78 | 1.60 |
| 14 | 1.32 | Hf 78% | 1.28 | 1.06 | 2.54 | 1.63 |
| 15 | 1.36 | Hf 95% | 3.50 | 2.51 | −0.16 | 1.95 |
| 16 | 1.42 | Hf 94% | 4.25 | 2.49 | −0.20 | 2.18 |
| 17 | 1.49 | Hf 79% | 3.76 | 2.42 | −0.33 | 1.95 |
| 18 | 1.57 | Hf 90% | 6.98 | 3.90 | 0.76 | 3.88 |
| 19 | 1.67 | Hf 87% | 2.98 | 3.03 | 0.42 | 2.14 |
| 20 | 1.87 | Hf 87% | 3.46 | 3.28 | −0.28 | 2.15 |
| 21 | 1.91 | Hf 92% | 3.14 | 3.02 | −0.48 | 1.89 |
| 22 | 2.27 | Hf 75% | 1.32 | 3.51 | 2.76 | 2.53 |
| 23 | 2.29 | Hf 64% | 0.37 | −1.75 | 1.66 | 0.09 |
| 24 | 2.44 | Hf 84% | 2.06 | −0.43 | 1.95 | 1.19 |
| 25 | 2.45 | Hf 86% | 2.06 | −0.43 | 1.95 | 1.19 |
| 26 | 2.57 | Hf 89% | 1.33 | 1.19 | 2.21 | 1.58 |
| 27 | 2.74 | Hf 86% | 1.83 | 1.68 | 0.81 | 1.44 |
| 28 | 2.80 | Hf 82% | 1.24 | 2.20 | 1.32 | 1.59 |
| 29 | 2.81 | Hf 83% | 2.76 | 0.79 | 0.72 | 1.42 |
| 30 | 2.83 | Hf 82% | 2.41 | 1.24 | 1.38 | 1.68 |
| 31 | 2.85 | Hf 93% | 2.30 | 2.13 | 1.43 | 1.95 |
| 32 | 2.89 | Hf 83% | 2.62 | 1.48 | 0.74 | 1.62 |
| 33 | 2.91 | Hf 82% | 0.32 | 0.82 | 0.93 | 0.69 |
| 34 | 2.92 | Hf 85% | 1.55 | 1.93 | 0.97 | 1.48 |
| 35 | 2.99 | Hf 80% | 2.26 | 1.71 | 1.19 | 1.72 |
| 36 | 3.03 | Hf 93% | 1.72 | 1.79 | 2.49 | 2.00 |
| 37 | 3.10 | Hf 95% | 1.54 | 1.52 | 2.08 | 1.71 |
| 38 | 3.13 | Hf 69% | 1.84 | 1.07 | 1.78 | 1.56 |
| 39 | 3.14 | Hf 58% | 1.57 | 1.32 | 2.08 | 1.66 |
| 40 | 3.16 | Hf 98% | 1.96 | 1.78 | 1.92 | 1.89 |
| 41 | 3.19 | Hf 96% | 1.80 | 2.01 | 1.63 | 1.81 |
| 42 | 3.20 | Hf 94% | 1.67 | 2.67 | 1.42 | 1.92 |
| 43 | 3.25 | Hf 84% | 1.35 | 1.39 | 1.59 | 1.44 |
| 44 | 3.28 | Hf 96% | 2.49 | 1.20 | 1.42 | 1.70 |
| 45 | 3.29 | Hf 85% | 1.85 | 1.53 | 1.55 | 1.64 |
| 46 | 3.30 | Hf 93% | 2.38 | 1.69 | 1.25 | 1.77 |
| 47 | 3.32 | Hf 90% | 2.25 | 1.50 | 0.85 | 1.53 |
| 48 | 3.33 | Hf 96% | 2.29 | 1.58 | 1.12 | 1.66 |
| 49 | 3.37 | Hf 92% | 1.55 | 1.48 | 2.00 | 1.68 |
| 50 | 3.40 | Hf 92% | 1.88 | 1.49 | 2.27 | 1.88 |
| 51 | 3.42 | Hf 97% | 1.86 | 0.82 | 2.12 | 1.60 |
| 52 | 3.44 | Hf 97% | 1.79 | 1.23 | 2.74 | 1.92 |
| 53 | 3.51 | Hf 92% | 1.83 | 1.45 | 2.12 | 1.80 |
| 54 | 3.52 | Hf 99% | 2.38 | 1.66 | 1.45 | 1.83 |
| 55 | 3.53 | Hf 97% | 2.18 | 1.41 | 1.88 | 1.82 |
| 56 | 3.64 | Hf 66% | 1.42 | 1.97 | 1.30 | 1.56 |
| 57 | 3.68 | Hf 70% | 2.14 | 1.65 | 1.35 | 1.71 |
| 58 | 3.69 | Hf 55% | 1.91 | 1.88 | 1.21 | 1.67 |
| 59 | 3.72 | Hf 75% | 1.97 | 1.74 | 1.25 | 1.65 |
| 60 | 3.74 | Mo 59% | 2.03 | 1.81 | 1.14 | 1.66 |
| 61 | 3.75 | Hf 78% | 1.81 | 1.56 | 1.36 | 1.58 |
| 62 | 3.77 | Hf 52% | 1.79 | 1.76 | 1.16 | 1.57 |
| 63 | 3.79 | Mo 56% | 1.70 | 1.90 | 1.26 | 1.62 |
| 64 | 3.80 | Hf 92% | 1.60 | 1.58 | 1.45 | 1.54 |
| 65 | 3.81 | Hf 61% | 1.60 | 1.58 | 1.45 | 1.54 |
| 66 | 3.84 | Hf 94% | 1.69 | 1.30 | 1.64 | 1.55 |
| 67 | 3.86 | Hf 94% | 1.73 | 1.64 | 1.49 | 1.62 |
| 68 | 3.88 | Hf 96% | 1.83 | 1.82 | 1.37 | 1.67 |
| 69 | 3.91 | Hf 94% | 1.73 | 1.80 | 1.36 | 1.63 |
| 70 | 3.92 | Hf 75% | 1.88 | 1.64 | 1.35 | 1.62 |
| 71 | 3.99 | Hf 96% | 1.47 | 1.55 | 1.63 | 1.55 |
| 72 | 4.01 | Hf 88% | 1.23 | 1.93 | 1.17 | 1.45 |
| 73 | 4.07 | Hf 67% | 1.67 | 1.12 | 2.04 | 1.61 |
| 74 | 4.10 | Hf 74% | 1.25 | 1.74 | 1.01 | 1.34 |
| 75 | 4.18 | Hf 66% | 1.50 | 1.38 | 2.29 | 1.72 |
| 76 | 4.23 | Hf 87% | 1.88 | 1.63 | 0.96 | 1.49 |
| 77 | 4.36 | Hf 68% | 1.42 | 1.17 | 1.86 | 1.48 |
| 78 | 4.37 | Hf 56% | 1.53 | 1.16 | 1.83 | 1.51 |
| 79 | 4.43 | Hf 47% | 1.25 | −0.11 | 2.11 | 1.08 |
| 80 | 4.57 | Hf 81% | 1.49 | 1.30 | 1.72 | 1.50 |
| 81 | 4.75 | Hf 58% | 2.40 | 2.90 | 1.98 | 2.43 |
| 82 | 4.87 | Ga 81% | 0.58 | 2.19 | 1.75 | 1.51 |
| 83 | 4.88 | Mo 52% | 2.00 | 2.66 | 1.99 | 2.22 |
| 84 | 4.98 | Mo 68% | 1.55 | −0.93 | 1.21 | 0.61 |
| 85 | 5.14 | Mo 100% | 0.36 | 0.38 | 0.77 | 0.50 |
| 86 | 5.16 | Mo 47% | 1.36 | 1.47 | 2.31 | 1.71 |
| 87 | 5.23 | Ga 86% | 1.28 | 2.05 | 3.26 | 2.20 |
| 88 | 5.24 | Mo 46% | 1.43 | 1.31 | 2.06 | 1.60 |
| 89 | 5.27 | Hf 89% | 1.09 | 1.01 | 1.37 | 1.16 |
| 90 | 5.39 | Mo 96% | 0.72 | 1.14 | 2.01 | 1.29 |
| 91 | 5.39 | Mo 92% | 1.31 | 0.59 | 1.95 | 1.29 |
| 92 | 5.43 | Hf 69% | 1.12 | 1.13 | 1.87 | 1.37 |
| 93 | 5.44 | Mo 97% | 0.52 | 0.73 | 0.76 | 0.67 |
| 94 | 5.45 | Mo 99% | 0.48 | 1.38 | 1.97 | 1.27 |
| 95 | 5.46 | Mo 96% | 1.10 | 1.39 | 1.65 | 1.38 |
| 96 | 5.46 | Mo 99% | 0.65 | 0.73 | 0.82 | 0.73 |
| 97 | 5.50 | Mo 93% | 1.15 | 0.75 | 2.03 | 1.31 |
| 98 | 5.52 | Mo 88% | 1.29 | 1.14 | 1.80 | 1.41 |
| 99 | 5.53 | Ga 35% | 1.36 | 1.20 | 2.64 | 1.74 |
| 100 | 5.62 | Mo 37% | 1.54 | 1.35 | 2.71 | 1.87 |
| 101 | 5.86 | Mo 40% | 1.49 | 1.44 | 2.67 | 1.87 |
| 102 | 6.09 | Ga 84% | 0.91 | 2.58 | 1.71 | 1.73 |
| 103 | 6.13 | Mo 87% | 2.33 | 1.30 | 1.02 | 1.55 |
| 104 | 6.27 | Mo 94% | 2.26 | 2.56 | 1.27 | 2.03 |
| 105 | 6.27 | Mo 93% | 1.96 | 3.10 | 1.43 | 2.16 |
| 106 | 6.28 | Mo 94% | 1.96 | 3.10 | 1.43 | 2.16 |
| 107 | 6.33 | Mo 95% | 3.24 | 1.85 | 1.42 | 2.17 |
| 108 | 6.34 | Mo 95% | 2.75 | 2.28 | 1.26 | 2.09 |
| 109 | 6.34 | Mo 95% | 2.75 | 2.28 | 1.26 | 2.09 |
| 110 | 6.70 | Ga 75% | 2.15 | 1.25 | 1.33 | 1.57 |
| 111 | 6.86 | Ga 73% | 1.32 | 2.42 | 1.14 | 1.63 |
| 112 | 6.98 | Ga 84% | 3.07 | 1.10 | 0.87 | 1.68 |
| 113 | 7.78 | Mo 69% | 2.71 | 2.39 | 0.91 | 2.00 |
| 114 | 8.00 | Mo 98% | 2.61 | 2.59 | 1.25 | 2.15 |
| 115 | 8.08 | Ga 62% | 1.51 | 3.17 | 0.85 | 1.85 |
| 116 | 8.14 | Mo 98% | 2.43 | 2.56 | 1.24 | 2.08 |
| 117 | 8.45 | Mo 96% | 2.42 | 2.43 | 1.23 | 2.03 |

Over the whole mesh, with the branches numbered by frequency at each wave vector:

| Branch | Range (THz) | Mean γ | Its standard deviation | Heat capacity at 300 K (k) | Mostly |
| --- | --- | --- | --- | --- | --- |
| 1 | 0.19 to 1.57 | −1.78 | 3.48 | 0.998 | Hf 71% |
| 2 | 0.23 to 1.73 | 2.19 | 0.83 | 0.996 | Hf 78% |
| 3 | 0.37 to 1.88 | 1.69 | 0.61 | 0.996 | Hf 79% |
| 4 | 0.42 to 2.03 | 1.51 | 0.34 | 0.995 | Hf 82% |
| 5 | 0.46 to 2.11 | 1.47 | 0.42 | 0.995 | Hf 81% |
| 6 | 0.52 to 2.15 | 1.42 | 0.51 | 0.994 | Hf 81% |
| 7 | 0.67 to 2.17 | 1.54 | 0.23 | 0.994 | Hf 83% |
| 8 | 0.74 to 2.22 | 1.49 | 0.32 | 0.994 | Hf 84% |
| 9 | 0.91 to 2.23 | 1.60 | 0.21 | 0.993 | Hf 85% |
| 10 | 0.95 to 2.27 | 1.57 | 0.22 | 0.993 | Hf 88% |
| 11 | 1.00 to 2.29 | 1.55 | 0.21 | 0.992 | Hf 89% |
| 12 | 1.11 to 2.32 | 1.58 | 0.24 | 0.992 | Hf 90% |
| 13 | 1.18 to 2.34 | 1.62 | 0.23 | 0.991 | Hf 89% |
| 14 | 1.34 to 2.36 | 1.67 | 0.20 | 0.991 | Hf 88% |
| 15 | 1.41 to 2.38 | 1.66 | 0.26 | 0.990 | Hf 89% |
| 16 | 1.53 to 2.40 | 1.76 | 0.31 | 0.990 | Hf 88% |
| 17 | 1.59 to 2.43 | 1.69 | 0.33 | 0.990 | Hf 89% |
| 18 | 1.61 to 2.48 | 1.74 | 0.26 | 0.989 | Hf 89% |
| 19 | 1.68 to 2.51 | 1.66 | 0.20 | 0.989 | Hf 89% |
| 20 | 1.87 to 2.53 | 1.65 | 0.20 | 0.988 | Hf 89% |
| 21 | 1.92 to 2.56 | 1.66 | 0.20 | 0.988 | Hf 89% |
| 22 | 2.20 to 2.59 | 1.52 | 0.24 | 0.987 | Hf 88% |
| 23 | 2.28 to 2.63 | 1.59 | 0.26 | 0.987 | Hf 87% |
| 24 | 2.32 to 2.67 | 1.52 | 0.27 | 0.986 | Hf 88% |
| 25 | 2.45 to 2.70 | 1.53 | 0.20 | 0.986 | Hf 90% |
| 26 | 2.55 to 2.74 | 1.61 | 0.11 | 0.985 | Hf 91% |
| 27 | 2.59 to 2.77 | 1.58 | 0.13 | 0.985 | Hf 91% |
| 28 | 2.63 to 2.80 | 1.60 | 0.12 | 0.984 | Hf 91% |
| 29 | 2.67 to 2.83 | 1.59 | 0.11 | 0.984 | Hf 90% |
| 30 | 2.68 to 2.85 | 1.59 | 0.12 | 0.984 | Hf 90% |
| 31 | 2.71 to 2.87 | 1.55 | 0.12 | 0.983 | Hf 90% |
| 32 | 2.75 to 2.91 | 1.56 | 0.12 | 0.983 | Hf 90% |
| 33 | 2.78 to 2.95 | 1.55 | 0.15 | 0.983 | Hf 89% |
| 34 | 2.82 to 2.98 | 1.59 | 0.13 | 0.982 | Hf 89% |
| 35 | 2.84 to 3.01 | 1.59 | 0.14 | 0.982 | Hf 90% |
| 36 | 2.86 to 3.04 | 1.61 | 0.12 | 0.982 | Hf 90% |
| 37 | 2.90 to 3.09 | 1.62 | 0.09 | 0.981 | Hf 90% |
| 38 | 2.91 to 3.12 | 1.62 | 0.10 | 0.981 | Hf 90% |
| 39 | 2.95 to 3.14 | 1.63 | 0.10 | 0.980 | Hf 90% |
| 40 | 2.99 to 3.17 | 1.63 | 0.11 | 0.980 | Hf 91% |
| 41 | 3.02 to 3.19 | 1.62 | 0.11 | 0.980 | Hf 91% |
| 42 | 3.04 to 3.21 | 1.63 | 0.10 | 0.979 | Hf 90% |
| 43 | 3.08 to 3.26 | 1.61 | 0.10 | 0.979 | Hf 91% |
| 44 | 3.12 to 3.27 | 1.63 | 0.10 | 0.979 | Hf 90% |
| 45 | 3.16 to 3.29 | 1.64 | 0.09 | 0.978 | Hf 90% |
| 46 | 3.18 to 3.30 | 1.64 | 0.10 | 0.978 | Hf 90% |
| 47 | 3.22 to 3.33 | 1.62 | 0.09 | 0.977 | Hf 89% |
| 48 | 3.25 to 3.38 | 1.62 | 0.10 | 0.977 | Hf 87% |
| 49 | 3.26 to 3.40 | 1.62 | 0.10 | 0.977 | Hf 85% |
| 50 | 3.29 to 3.43 | 1.61 | 0.12 | 0.976 | Hf 83% |
| 51 | 3.31 to 3.45 | 1.62 | 0.12 | 0.976 | Hf 79% |
| 52 | 3.33 to 3.48 | 1.65 | 0.13 | 0.975 | Hf 78% |
| 53 | 3.35 to 3.51 | 1.62 | 0.12 | 0.975 | Hf 76% |
| 54 | 3.39 to 3.54 | 1.61 | 0.10 | 0.975 | Hf 80% |
| 55 | 3.40 to 3.57 | 1.61 | 0.10 | 0.974 | Hf 80% |
| 56 | 3.43 to 3.64 | 1.58 | 0.09 | 0.974 | Hf 79% |
| 57 | 3.44 to 3.68 | 1.61 | 0.08 | 0.973 | Hf 71% |
| 58 | 3.47 to 3.70 | 1.59 | 0.06 | 0.973 | Hf 69% |
| 59 | 3.51 to 3.73 | 1.59 | 0.08 | 0.973 | Hf 73% |
| 60 | 3.53 to 3.75 | 1.59 | 0.09 | 0.972 | Hf 75% |
| 61 | 3.58 to 3.76 | 1.62 | 0.11 | 0.972 | Hf 80% |
| 62 | 3.62 to 3.80 | 1.49 | 0.19 | 0.971 | Hf 84% |
| 63 | 3.65 to 3.81 | 1.46 | 0.17 | 0.970 | Hf 86% |
| 64 | 3.72 to 3.86 | 1.65 | 0.17 | 0.970 | Hf 84% |
| 65 | 3.75 to 3.90 | 1.58 | 0.16 | 0.969 | Hf 86% |
| 66 | 3.78 to 3.91 | 1.55 | 0.12 | 0.969 | Hf 85% |
| 67 | 3.81 to 3.96 | 1.54 | 0.14 | 0.968 | Hf 87% |
| 68 | 3.84 to 3.97 | 1.58 | 0.14 | 0.968 | Hf 84% |
| 69 | 3.87 to 4.02 | 1.62 | 0.13 | 0.967 | Hf 82% |
| 70 | 3.91 to 4.09 | 1.60 | 0.13 | 0.967 | Hf 73% |
| 71 | 3.95 to 4.12 | 1.55 | 0.16 | 0.966 | Hf 73% |
| 72 | 3.99 to 4.17 | 1.63 | 0.17 | 0.965 | Hf 67% |
| 73 | 4.05 to 4.23 | 1.60 | 0.14 | 0.964 | Hf 60% |
| 74 | 4.11 to 4.28 | 1.57 | 0.15 | 0.963 | Hf 65% |
| 75 | 4.18 to 4.37 | 1.63 | 0.14 | 0.962 | Hf 64% |
| 76 | 4.23 to 4.41 | 1.70 | 0.13 | 0.961 | Hf 63% |
| 77 | 4.30 to 4.52 | 1.57 | 0.13 | 0.960 | Hf 54% |
| 78 | 4.34 to 4.62 | 1.46 | 0.20 | 0.958 | Hf 53% |
| 79 | 4.38 to 4.65 | 1.33 | 0.29 | 0.957 | Hf 53% |
| 80 | 4.46 to 4.77 | 1.56 | 0.21 | 0.956 | Mo 47% |
| 81 | 4.60 to 4.89 | 1.71 | 0.31 | 0.953 | Mo 54% |
| 82 | 4.75 to 5.02 | 1.60 | 0.43 | 0.951 | Mo 58% |
| 83 | 4.80 to 5.06 | 1.28 | 0.42 | 0.949 | Mo 61% |
| 84 | 4.91 to 5.10 | 1.16 | 0.36 | 0.948 | Mo 76% |
| 85 | 4.95 to 5.14 | 1.17 | 0.36 | 0.947 | Mo 76% |
| 86 | 4.98 to 5.18 | 1.53 | 0.18 | 0.946 | Mo 67% |
| 87 | 5.05 to 5.24 | 1.50 | 0.21 | 0.945 | Mo 62% |
| 88 | 5.08 to 5.26 | 1.57 | 0.16 | 0.945 | Mo 70% |
| 89 | 5.12 to 5.30 | 1.58 | 0.27 | 0.944 | Mo 66% |
| 90 | 5.16 to 5.38 | 1.51 | 0.19 | 0.944 | Mo 79% |
| 91 | 5.18 to 5.39 | 1.48 | 0.23 | 0.943 | Mo 80% |
| 92 | 5.19 to 5.43 | 1.44 | 0.28 | 0.943 | Mo 76% |
| 93 | 5.20 to 5.43 | 1.46 | 0.32 | 0.942 | Mo 75% |
| 94 | 5.21 to 5.44 | 1.46 | 0.15 | 0.942 | Mo 83% |
| 95 | 5.26 to 5.46 | 1.51 | 0.21 | 0.941 | Mo 78% |
| 96 | 5.30 to 5.46 | 1.47 | 0.22 | 0.941 | Mo 81% |
| 97 | 5.31 to 5.50 | 1.64 | 0.25 | 0.940 | Mo 68% |
| 98 | 5.37 to 5.54 | 1.59 | 0.17 | 0.939 | Mo 67% |
| 99 | 5.40 to 5.57 | 1.75 | 0.14 | 0.938 | Mo 46% |
| 100 | 5.43 to 5.63 | 1.74 | 0.17 | 0.937 | Mo 57% |
| 101 | 5.48 to 5.85 | 1.84 | 0.18 | 0.935 | Mo 54% |
| 102 | 5.50 to 6.10 | 1.76 | 0.15 | 0.933 | Mo 63% |
| 103 | 5.59 to 6.13 | 1.72 | 0.19 | 0.932 | Mo 75% |
| 104 | 5.66 to 6.27 | 1.86 | 0.18 | 0.930 | Mo 56% |
| 105 | 5.70 to 6.27 | 1.74 | 0.15 | 0.928 | Mo 57% |
| 106 | 5.81 to 6.28 | 1.75 | 0.14 | 0.926 | Mo 44% |
| 107 | 5.87 to 6.33 | 1.82 | 0.13 | 0.923 | Mo 74% |
| 108 | 5.94 to 6.34 | 1.82 | 0.15 | 0.922 | Mo 61% |
| 109 | 6.07 to 6.34 | 1.75 | 0.14 | 0.921 | Mo 65% |
| 110 | 6.21 to 6.70 | 1.61 | 0.11 | 0.916 | Ga 62% |
| 111 | 6.26 to 6.86 | 1.60 | 0.08 | 0.913 | Ga 75% |
| 112 | 6.37 to 6.97 | 1.68 | 0.06 | 0.910 | Ga 82% |
| 113 | 6.37 to 7.77 | 2.01 | 0.14 | 0.900 | Mo 79% |
| 114 | 6.41 to 7.99 | 2.04 | 0.18 | 0.896 | Mo 89% |
| 115 | 6.55 to 8.07 | 2.02 | 0.14 | 0.894 | Mo 83% |
| 116 | 6.88 to 8.13 | 1.89 | 0.13 | 0.888 | Mo 61% |
| 117 | 7.16 to 8.43 | 1.90 | 0.10 | 0.879 | Mo 65% |

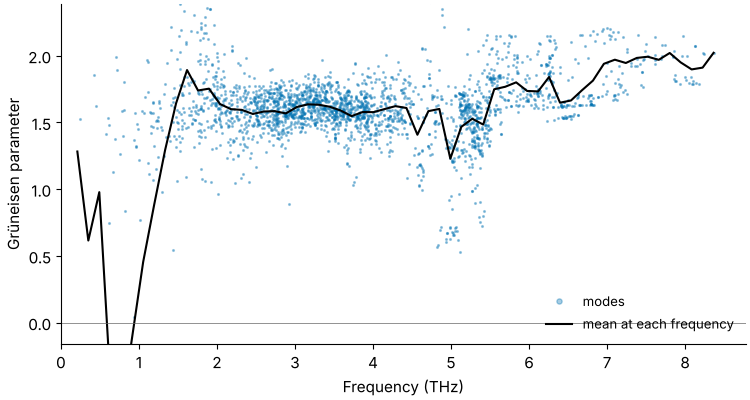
The volume Grüneisen parameters of 2,500 modes of S5 picked at random from the mesh, of which 31 lie outside the plot. A positive one softens as the crystal swells. Modes with a negative one hold 0.6% of the heat capacity at 300 K.

#### Expansion to first order

Warming at a fixed cell builds up a thermal pressure, positive in compression, whose slope with temperature is Σ c·γᵢ/V over the modes, where c is a mode's heat capacity. Letting the cell yield turns that into α = S·Σ c·γ/V. At 300 K, Cv = 2.8915 k per atom and V = 19.461 Å³ per atom, so Cv/V = 2.0514 MPa/K.

| Direction | γ, weighted by heat capacity | Thermal pressure's slope (MPa/K) | α (10⁻⁶/K) |
| --- | --- | --- | --- |
| xx | 1.801 | 3.694 | 11.24 |
| yy | 1.588 | 3.258 | 6.11 |
| zz | 1.362 | 2.794 | 4.64 |
| yz | −0.271 | −0.556 | −19.24 |
| xz | −0.046 | −0.095 | −0.57 |
| xy | 0.021 | 0.042 | 0.98 |

The first three add up to a volume coefficient of 22.0×10⁻⁶/K, and the shears are engineering strains. The tensor's principal values are −4.3, 11.2, 15.1×10⁻⁶/K. Zero-point motion alone swells the static cell by 0.22% in volume. The heat capacity at constant pressure adds T·V·α·C·α, which is 0.0360 k per atom at 300 K.

| T (K) | γ = αBV/Cv | α along a (10⁻⁶/K) | along b | along c | α volume | Volume over the static one (%) | Cp (J/(K mol of atoms)) |
| --- | --- | --- | --- | --- | --- | --- | --- |
| 30 | 1.381 | 2.90 | 1.32 | −0.26 | 3.41 | 0.223 | 4.173 |
| 40 | 1.450 | 4.42 | 2.37 | 0.11 | 6.16 | 0.227 | 7.193 |
| 50 | 1.481 | 5.71 | 3.30 | 0.64 | 8.77 | 0.235 | 10.036 |
| 75 | 1.514 | 7.91 | 4.97 | 1.90 | 13.74 | 0.264 | 15.392 |
| 100 | 1.528 | 9.16 | 5.98 | 2.73 | 16.75 | 0.302 | 18.615 |
| 125 | 1.535 | 9.89 | 6.59 | 3.23 | 18.57 | 0.346 | 20.561 |
| 150 | 1.539 | 10.34 | 6.99 | 3.54 | 19.71 | 0.394 | 21.791 |
| 200 | 1.544 | 10.85 | 7.43 | 3.89 | 20.98 | 0.496 | 23.179 |
| 250 | 1.546 | 11.10 | 7.66 | 4.06 | 21.62 | 0.603 | 23.905 |
| 300 | 1.547 | 11.24 | 7.79 | 4.15 | 21.98 | 0.712 | 24.340 |
| 350 | 1.548 | 11.33 | 7.87 | 4.21 | 22.21 | 0.823 | 24.630 |
| 400 | 1.548 | 11.39 | 7.92 | 4.25 | 22.36 | 0.934 | 24.840 |
| 450 | 1.549 | 11.43 | 7.96 | 4.28 | 22.46 | 1.046 | 25.001 |
| 500 | 1.549 | 11.45 | 7.98 | 4.30 | 22.53 | 1.159 | 25.133 |
| 600 | 1.549 | 11.49 | 8.02 | 4.33 | 22.63 | 1.385 | 25.343 |
| 700 | 1.550 | 11.52 | 8.04 | 4.34 | 22.69 | 1.611 | 25.513 |
| 800 | 1.550 | 11.53 | 8.05 | 4.35 | 22.73 | 1.838 | 25.661 |
| 900 | 1.550 | 11.54 | 8.06 | 4.36 | 22.75 | 2.066 | 25.796 |
| 1000 | 1.550 | 11.55 | 8.07 | 4.36 | 22.77 | 2.293 | 25.923 |

Under 30 K the mesh is too coarse for the few modes that count.

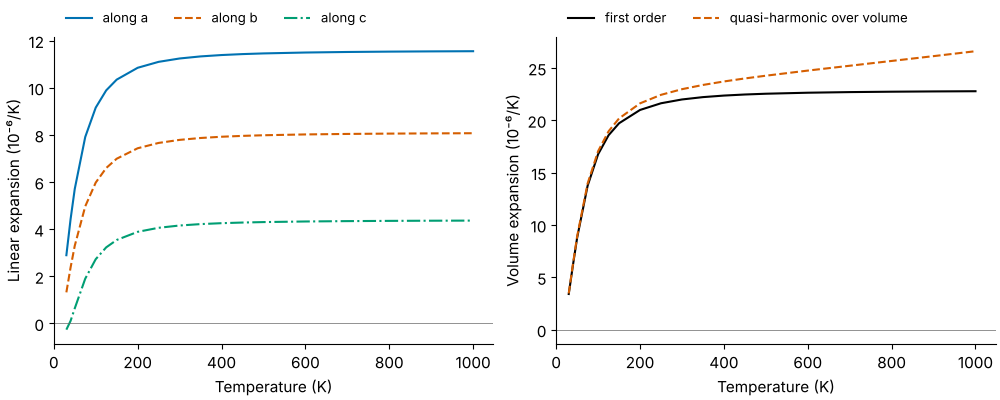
The coefficients of thermal expansion of S5, along the conventional cell's axes to first order (left) and of its volume (right). The quasi-harmonic curve ends where its least free energy leaves the volumes in the fit, or at 1,000 K.

#### The quasi-harmonic approximation over volume

At each of these volumes the cell's shape and the atoms were relaxed in the static potential, and the phonons were calculated again. Energies are in meV per atom, the static one being measured from the static minimum.

| Change (%) | Volume (Å³/atom) | Static energy | Static pressure (GPa) | Lowest mode (THz) | Mean (THz) | Phonons' free energy at 0 K | 300 K | 600 K | 900 K | In the fit |
| --- | --- | --- | --- | --- | --- | --- | --- | --- | --- | --- |
| −3.5 | 18.779 | 11.39 | 5.517 | 0.19 | 4.117 | 25.54 | −37.82 | −185.57 | −373.37 | yes |
| −2.0 | 19.071 | 3.63 | 3.035 | 0.19 | 4.020 | 24.94 | −39.67 | −189.17 | −378.74 | yes |
| −1.0 | 19.266 | 0.89 | 1.480 | 0.19 | 3.957 | 24.55 | −40.91 | −191.57 | −382.31 | yes |
| 0.0 | 19.461 | 0.00 | 0.000 | 0.19 | 3.894 | 24.16 | −42.15 | −193.99 | −385.92 | yes |
| 1.0 | 19.655 | 0.86 | −1.408 | 0.19 | 3.833 | 23.78 | −43.41 | −196.42 | −389.56 | yes |
| 2.0 | 19.850 | 3.39 | −2.749 | 0.19 | 3.772 | 23.40 | −44.66 | −198.87 | −393.20 | yes |
| 3.5 | 20.142 | 10.15 | −4.640 | 0.19 | 3.681 | 22.84 | −46.57 | −202.59 | −398.77 | yes |
| 5.0 | 20.434 | 20.22 | −6.396 | 0.18 | 3.593 | 22.29 | −48.50 | −206.36 | −404.39 | yes |
| 7.0 | 20.823 | 38.41 | −8.547 | 0.18 | 3.478 | 21.57 | −51.12 | −211.47 | −412.03 | yes |
| 9.5 | 21.309 | 68.09 | −10.947 | 0.17 | 3.334 | 20.68 | −54.57 | −218.25 | −422.15 | yes |

The static energy is fitted by a third-order Birch–Murnaghan curve, which gives the calculated pressures within 0.01 GPa, and the phonons' free energy by a parabola, which misses it at 300 K by at most 0.050 meV per atom. Their sum F is least at the equilibrium volume. There B = V·∂²F/∂V², α = (∂s/∂V)/B with s the entropy, and Cp = Cv + T·V·B·α².

| T (K) | Volume (Å³/atom) | B (GPa) | α volume (10⁻⁶/K) | The same to first order | Cp (J/(K mol of atoms)) |
| --- | --- | --- | --- | --- | --- |
| 0 | 19.5037 | 143.4 | 0.0 | 0.0 | 0.000 |
| 50 | 19.5062 | 143.2 | 8.9 | 8.8 | 10.080 |
| 75 | 19.5119 | 142.9 | 14.0 | 13.7 | 15.436 |
| 100 | 19.5195 | 142.5 | 17.0 | 16.8 | 18.649 |
| 125 | 19.5283 | 142.1 | 18.9 | 18.6 | 20.585 |
| 150 | 19.5385 | 141.7 | 20.2 | 19.7 | 21.806 |
| 200 | 19.5587 | 140.9 | 21.6 | 21.0 | 23.180 |
| 250 | 19.5802 | 140.1 | 22.4 | 21.6 | 23.895 |
| 300 | 19.6023 | 139.2 | 23.0 | 22.0 | 24.321 |
| 350 | 19.6251 | 138.4 | 23.4 | 22.2 | 24.605 |
| 400 | 19.6485 | 137.5 | 23.7 | 22.4 | 24.809 |
| 450 | 19.6719 | 136.7 | 24.0 | 22.5 | 24.968 |
| 500 | 19.6953 | 135.8 | 24.3 | 22.5 | 25.098 |
| 600 | 19.7440 | 134.1 | 24.7 | 22.6 | 25.308 |
| 700 | 19.7933 | 132.3 | 25.2 | 22.7 | 25.483 |
| 800 | 19.8439 | 130.5 | 25.7 | 22.7 | 25.643 |
| 900 | 19.8952 | 128.8 | 26.1 | 22.8 | 25.795 |
| 1000 | 19.9477 | 127.0 | 26.6 | 22.8 | 25.945 |

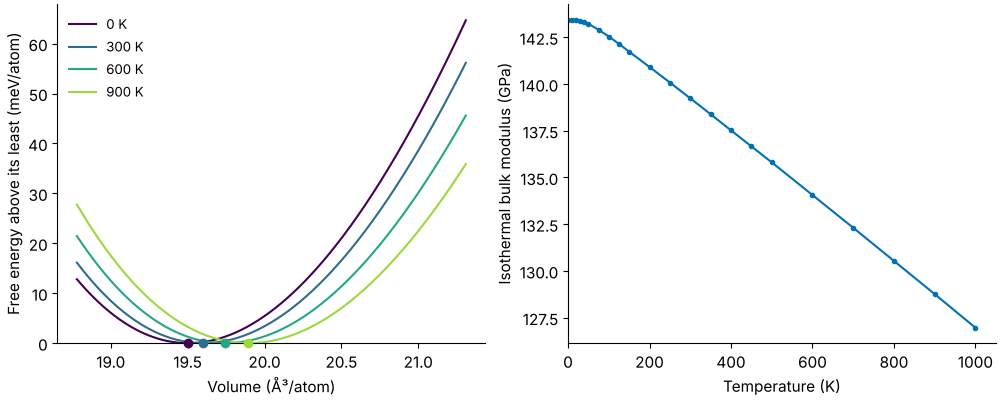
The fitted quasi-harmonic free energy of S5 against volume, each curve measured from its own lowest value, with a dot on each minimum that lies inside the range (left). The bulk modulus is the curvature at the minimum (right).

#### Error bars

A repeat of S5 in a supercell of 1092 atoms had atoms that moved by 0.40 Å under one sign of the yz strain and 0.04 Å under the other, and so fell into another minimum, so it gives no value, and the results are sensitive to those settings.

The fit over volume was repeated without an outer volume.

| Fit | B (GPa) | α volume (10⁻⁶/K) |
| --- | --- | --- |
| All volumes | 139.24 | 22.97 |
| Without the smallest | 139.12 | 22.86 |
| Without the largest | 139.55 | 22.93 |

The potential was tested against r²SCAN+rVV10 in a cell of 39 atoms of S5, at rest and with every atom moved at random by about 0.06 Å along each axis, one way and then the opposite way. The part of the forces that changes sign is harmonic, and the part that keeps its sign is anharmonic.

| Part | DFT's rms force (eV/Å) | The potential's over DFT's, by least squares | Rms miss |
| --- | --- | --- | --- |
| Harmonic | 0.6600 | 1.01 | 6% |
| Anharmonic | 0.0731 | 0.94 | 23% |

Scaling each set of constants to match DFT gives a further row. The expansion goes as the cubic constants over the square of the harmonic ones, γ as their plain ratio, B as the harmonic ones, and the entropy as −1.5R times their logarithm.

| Value | Source | Arithmetic | Change |
| --- | --- | --- | --- |
| Volume expansion, first order (10⁻⁶/K) | the two theories | 22.97 − 21.98 | 0.99 |
| Volume expansion, first order (10⁻⁶/K) | the overall force ratio to DFT | 21.98 × (1.01²/0.94 − 1) | 1.87 |
| Volume expansion, quasi-harmonic over volume (10⁻⁶/K) | the two theories | 21.98 − 22.97 | −0.99 |
| Volume expansion, quasi-harmonic over volume (10⁻⁶/K) | the fit's range | 22.86 − 22.97 | −0.11 |
| Volume expansion, quasi-harmonic over volume (10⁻⁶/K) | the overall force ratio to DFT | 22.97 × (1.01²/0.94 − 1) | 1.96 |
| Grüneisen parameter, αBV/Cv | the two theories | 0.99 × 0.0704, which is BV/Cv in 10⁶ K | 0.07 |
| Grüneisen parameter, αBV/Cv | the overall force ratio to DFT | 1.55 × (1.01/0.94 − 1) | 0.12 |
| Cp (J/(K mol of atoms)) | the expansion's bar | 2 × 2.12/30.54 × 0.30, which is Cp − Cv; 30.54 is the sum of the principal expansions without their signs | 0.04 |
| Vibrational entropy (J/(K mol of atoms)) | the overall force ratio to DFT | 1.5R × ln 1.01 | 0.12 |
| Static bulk modulus (GPa) | the overall force ratio to DFT | 144.37 × (1/1.01 − 1) | −1.43 |
| Bulk modulus, quasi-harmonic over volume (GPa) | the fit's range | 139.55 − 139.24 | 0.31 |
| Bulk modulus, quasi-harmonic over volume (GPa) | the overall force ratio to DFT | 139.24 × (1/1.01 − 1) | −1.38 |

A value's bar is the root of the sum of the squares of its changes, and at least one in the last place that is printed.

### The polymorph's values

| At 300 K | Value | Error bar | The bar covers |
| --- | --- | --- | --- |
| Volume expansion, first order (10⁻⁶/K) | 22.0 | ±2.1 | the two theories; the overall force ratio to DFT |
| Volume expansion, quasi-harmonic over volume (10⁻⁶/K) | 23.0 | ±2.2 | the two theories; the fit's range; the overall force ratio to DFT |
| Grüneisen parameter, αBV/Cv | 1.55 | ±0.14 | the two theories; the overall force ratio to DFT |
| Cp (J/(K mol of atoms)) | 24.34 | ±0.04 | the expansion's bar |
| Vibrational entropy (J/(K mol of atoms)) | 39.42 | ±0.12 | the overall force ratio to DFT |
| Static bulk modulus (GPa) | 144.4 | ±1.4 | the overall force ratio to DFT |
| Bulk modulus, quasi-harmonic over volume (GPa) | 139.2 | ±1.4 | the fit's range; the overall force ratio to DFT |
| Cp (J/(g K)) | 0.168 | ±0.001 | the expansion's bar |
| Debye temperature of the hot limit, from the mean square frequency (K) | 260 | not calculated | nothing |

The linear expansion of S5 at 300 K, to first order and in 10⁻⁶/K, is:

| Run | Along a | Along b | Along c | Least principal value | Middle | Greatest |
| --- | --- | --- | --- | --- | --- | --- |
| Main | 11.2 | 7.8 | 4.2 | −4.3 | 11.2 | 15.1 |

No bar covers anharmonicity beyond the quasi-harmonic level or the functional's error. The test against DFT enters only as overall ratios of the forces in a fixed cell, and strains nothing, so the potential's error can be far over these bars, most of all in the bulk modulus. A repeat of S5 in a supercell of 1092 atoms had atoms that moved by 0.40 Å under one sign of the yz strain and 0.04 Å under the other, and so fell into another minimum, so it gives no value, and the results are sensitive to those settings. Values above room temperature assume that the phase survives. The electrons' heat capacity is left out.

## Thermal conductivity of the lattice of polymorph S5

The phonons here are calculated in the learned interatomic potential that was used for the structure search.

Phonons carry heat in two ways. Each mode travels as a particle until it is scattered, which gives κ = Σ c·v·v·τ/V from its heat capacity c, group velocity v and lifetime τ. Where branches lie closer together than their widths, heat also passes between them like a wave. That second part, the coherence, comes from the terms of the Green–Kubo formula that join two different branches at one wave vector, each weighted by a Lorentzian of their difference in frequency with the sum of their widths. It is negligible in simple crystals, but its share grows with temperature, and it can dominate in large or soft cells. Both need the modes' widths, and so the cubic part of the energy.

### Polymorph S5

The structure (39 atoms in the primitive cell) is at rest in the potential, and its harmonic constants come from a supercell of 1911 atoms.

#### How anharmonic it is

Six supercells were drawn at each temperature from the harmonic phonons' own distribution of displacements, with zero-point motion and without modes under 0.3 THz. The measure is the rms of the force that the harmonic constants miss, over the rms of the whole force. The test's supercell is smaller than the phonons', and has harmonic constants of its own. Perturbation theory is taken here to be rough where that passes 0.4.

| T (K) | All atoms | Ga | Mo | Hf |
| --- | --- | --- | --- | --- |
| 100 | 0.094 | 0.101 | 0.082 | 0.101 |
| 300 | 0.156 | 0.167 | 0.148 | 0.159 |
| 600 | 0.223 | 0.236 | 0.203 | 0.233 |

#### Third-order force constants

Each atom of the primitive cell was moved by ±0.03 Å along each axis, together with each atom within 6.00 Å of it, in a supercell of 273 atoms. That took 62,676 supercells. From the force F on a third atom, Φ = −[F(+,+) − F(+,−) − F(−,+) + F(−,−)]/(4h²), where h is the step. The constants were kept for the 38,511 ordered sets of three atoms, the first in the primitive cell, that all lie within that range of one another. They should not depend on the order of the three, and averaging over the orders changed them by 1.88%. They should also sum to zero over any one atom, since moving the whole crystal costs nothing. The cut-off breaks that rule slightly, and restoring it changed them by 3.82%.

#### Widths

A mode decays into two others, or merges with one, at a rate given by the golden rule, and its width is that rate over 2π. The sum runs over a mesh of 192 wave vectors, of which 98 are distinct, with tetrahedra for the conservation of energy. Natural isotopes add a width that doesn't depend on temperature. Widths here are full widths in THz, and a lifetime is τ = 1/(2π × width). These are the optical modes at Γ. The rule fails for a mode that is wider than its frequency, and overstates the isotopes' width in a flat branch.

| Mode | THz | Width at 100 K | 300 K | 600 K | From isotopes | Lifetime at 300 K (ps) |
| --- | --- | --- | --- | --- | --- | --- |
| 4 | 0.39 | 0.0138 | 0.0435 | 0.0875 | 0.0000 | 3.66 |
| 5 | 0.45 | 0.0023 | 0.0075 | 0.0151 | 0.0000 | 21.3 |
| 6 | 0.51 | 0.0012 | 0.0039 | 0.0079 | 0.0000 | 40.8 |
| 7 | 0.58 | 0.0009 | 0.0032 | 0.0064 | 0.0000 | 50.5 |
| 8 | 0.68 | 0.0086 | 0.0281 | 0.0566 | 0.0000 | 5.67 |
| 9 | 0.93 | 0.0049 | 0.0167 | 0.0338 | 0.0000 | 9.53 |
| 10 | 1.01 | 0.0032 | 0.0111 | 0.0226 | 0.0000 | 14.3 |
| 11 | 1.03 | 0.0038 | 0.0131 | 0.0267 | 0.0000 | 12.1 |
| 12 | 1.13 | 0.0063 | 0.0215 | 0.0436 | 0.0000 | 7.39 |
| 13 | 1.28 | 0.0014 | 0.0049 | 0.0100 | 0.0000 | 32.1 |
| 14 | 1.32 | 0.0019 | 0.0067 | 0.0136 | 0.0000 | 23.7 |
| 15 | 1.36 | 0.0050 | 0.0175 | 0.0356 | 0.0000 | 9.09 |
| 16 | 1.42 | 0.0067 | 0.0235 | 0.0479 | 0.0000 | 6.76 |
| 17 | 1.49 | 0.0061 | 0.0209 | 0.0424 | 0.0000 | 7.60 |
| 18 | 1.57 | 0.0102 | 0.0360 | 0.0733 | 0.0000 | 4.41 |
| 19 | 1.67 | 0.0142 | 0.0484 | 0.0980 | 0.0001 | 3.29 |
| 20 | 1.87 | 0.0096 | 0.0327 | 0.0662 | 0.0001 | 4.85 |
| 21 | 1.91 | 0.0090 | 0.0308 | 0.0623 | 0.0001 | 5.16 |
| 22 | 2.27 | 0.0187 | 0.0632 | 0.1278 | 0.0004 | 2.51 |
| 23 | 2.29 | 0.0401 | 0.1309 | 0.2641 | 0.0005 | 1.21 |
| 24 | 2.44 | 0.0042 | 0.0145 | 0.0294 | 0.0004 | 10.7 |
| 25 | 2.45 | 0.0047 | 0.0163 | 0.0330 | 0.0003 | 9.59 |
| 26 | 2.57 | 0.0045 | 0.0152 | 0.0308 | 0.0002 | 10.3 |
| 27 | 2.74 | 0.0064 | 0.0233 | 0.0475 | 0.0004 | 6.71 |
| 28 | 2.80 | 0.0064 | 0.0212 | 0.0429 | 0.0004 | 7.34 |
| 29 | 2.81 | 0.0076 | 0.0277 | 0.0565 | 0.0004 | 5.67 |
| 30 | 2.83 | 0.0062 | 0.0208 | 0.0420 | 0.0005 | 7.49 |
| 31 | 2.85 | 0.0055 | 0.0189 | 0.0384 | 0.0005 | 8.21 |
| 32 | 2.89 | 0.0091 | 0.0335 | 0.0684 | 0.0006 | 4.67 |
| 33 | 2.91 | 0.0122 | 0.0386 | 0.0776 | 0.0011 | 4.02 |
| 34 | 2.92 | 0.0071 | 0.0232 | 0.0469 | 0.0004 | 6.72 |
| 35 | 2.99 | 0.0062 | 0.0217 | 0.0440 | 0.0004 | 7.19 |
| 36 | 3.03 | 0.0054 | 0.0178 | 0.0361 | 0.0008 | 8.53 |
| 37 | 3.10 | 0.0104 | 0.0329 | 0.0662 | 0.0006 | 4.75 |
| 38 | 3.13 | 0.0168 | 0.0545 | 0.1099 | 0.0014 | 2.85 |
| 39 | 3.14 | 0.0154 | 0.0504 | 0.1017 | 0.0017 | 3.05 |
| 40 | 3.16 | 0.0167 | 0.0530 | 0.1067 | 0.0007 | 2.96 |
| 41 | 3.19 | 0.0111 | 0.0350 | 0.0705 | 0.0005 | 4.47 |
| 42 | 3.20 | 0.0093 | 0.0296 | 0.0597 | 0.0005 | 5.28 |
| 43 | 3.25 | 0.0134 | 0.0425 | 0.0855 | 0.0006 | 3.70 |
| 44 | 3.28 | 0.0130 | 0.0420 | 0.0847 | 0.0004 | 3.75 |
| 45 | 3.29 | 0.0083 | 0.0272 | 0.0548 | 0.0007 | 5.72 |
| 46 | 3.30 | 0.0126 | 0.0406 | 0.0818 | 0.0003 | 3.89 |
| 47 | 3.32 | 0.0070 | 0.0219 | 0.0440 | 0.0005 | 7.10 |
| 48 | 3.33 | 0.0138 | 0.0446 | 0.0899 | 0.0005 | 3.53 |
| 49 | 3.37 | 0.0082 | 0.0262 | 0.0529 | 0.0005 | 5.95 |
| 50 | 3.40 | 0.0220 | 0.0708 | 0.1426 | 0.0006 | 2.23 |
| 51 | 3.42 | 0.0164 | 0.0529 | 0.1067 | 0.0006 | 2.97 |
| 52 | 3.44 | 0.0128 | 0.0430 | 0.0870 | 0.0005 | 3.66 |
| 53 | 3.51 | 0.0085 | 0.0274 | 0.0551 | 0.0009 | 5.63 |
| 54 | 3.52 | 0.0051 | 0.0172 | 0.0349 | 0.0014 | 8.54 |
| 55 | 3.53 | 0.0117 | 0.0427 | 0.0871 | 0.0006 | 3.68 |
| 56 | 3.64 | 0.0043 | 0.0140 | 0.0283 | 0.0025 | 9.67 |
| 57 | 3.68 | 0.0053 | 0.0168 | 0.0339 | 0.0030 | 8.03 |
| 58 | 3.69 | 0.0078 | 0.0250 | 0.0504 | 0.0008 | 6.16 |
| 59 | 3.72 | 0.0091 | 0.0277 | 0.0556 | 0.0014 | 5.46 |
| 60 | 3.74 | 0.0064 | 0.0210 | 0.0424 | 0.0010 | 7.24 |
| 61 | 3.75 | 0.0076 | 0.0233 | 0.0468 | 0.0019 | 6.31 |
| 62 | 3.77 | 0.0078 | 0.0254 | 0.0512 | 0.0043 | 5.37 |
| 63 | 3.79 | 0.0075 | 0.0251 | 0.0507 | 0.0013 | 6.04 |
| 64 | 3.80 | 0.0077 | 0.0231 | 0.0461 | 0.0015 | 6.47 |
| 65 | 3.81 | 0.0074 | 0.0228 | 0.0458 | 0.0009 | 6.71 |
| 66 | 3.84 | 0.0123 | 0.0363 | 0.0726 | 0.0011 | 4.25 |
| 67 | 3.86 | 0.0054 | 0.0165 | 0.0332 | 0.0020 | 8.58 |
| 68 | 3.88 | 0.0101 | 0.0293 | 0.0584 | 0.0027 | 4.98 |
| 69 | 3.91 | 0.0107 | 0.0311 | 0.0620 | 0.0014 | 4.90 |
| 70 | 3.92 | 0.0043 | 0.0132 | 0.0265 | 0.0021 | 10.4 |
| 71 | 3.99 | 0.0088 | 0.0258 | 0.0516 | 0.0010 | 5.94 |
| 72 | 4.01 | 0.0045 | 0.0137 | 0.0273 | 0.0010 | 10.9 |
| 73 | 4.07 | 0.0198 | 0.0592 | 0.1184 | 0.0015 | 2.62 |
| 74 | 4.10 | 0.0070 | 0.0205 | 0.0409 | 0.0040 | 6.51 |
| 75 | 4.18 | 0.0316 | 0.0927 | 0.1851 | 0.0028 | 1.67 |
| 76 | 4.23 | 0.0072 | 0.0214 | 0.0429 | 0.0013 | 7.01 |
| 77 | 4.36 | 0.0170 | 0.0499 | 0.0996 | 0.0017 | 3.08 |
| 78 | 4.37 | 0.0139 | 0.0407 | 0.0812 | 0.0054 | 3.46 |
| 79 | 4.43 | 0.0503 | 0.1499 | 0.2999 | 0.0053 | 1.02 |
| 80 | 4.57 | 0.0188 | 0.0533 | 0.1061 | 0.0012 | 2.92 |
| 81 | 4.75 | 0.0298 | 0.0844 | 0.1680 | 0.0015 | 1.85 |
| 82 | 4.87 | 0.0115 | 0.0351 | 0.0704 | 0.0068 | 3.80 |
| 83 | 4.88 | 0.0272 | 0.0765 | 0.1521 | 0.0076 | 1.89 |
| 84 | 4.98 | 0.0928 | 0.2581 | 0.5123 | 0.0274 | 0.557 |
| 85 | 5.14 | 0.0018 | 0.0049 | 0.0097 | 0.0076 | 12.7 |
| 86 | 5.16 | 0.0227 | 0.0643 | 0.1278 | 0.0396 | 1.53 |
| 87 | 5.23 | 0.0324 | 0.0918 | 0.1826 | 0.0558 | 1.08 |
| 88 | 5.24 | 0.0215 | 0.0598 | 0.1186 | 0.0310 | 1.75 |
| 89 | 5.27 | 0.0180 | 0.0492 | 0.0976 | 0.0097 | 2.70 |
| 90 | 5.39 | 0.0078 | 0.0213 | 0.0423 | 0.0108 | 4.95 |
| 91 | 5.39 | 0.0069 | 0.0188 | 0.0373 | 0.0069 | 6.19 |
| 92 | 5.43 | 0.0176 | 0.0480 | 0.0952 | 0.0029 | 3.12 |
| 93 | 5.44 | 0.0017 | 0.0047 | 0.0093 | 0.0111 | 10.1 |
| 94 | 5.45 | 0.0061 | 0.0165 | 0.0327 | 0.0196 | 4.41 |
| 95 | 5.46 | 0.0078 | 0.0213 | 0.0422 | 0.0206 | 3.80 |
| 96 | 5.46 | 0.0019 | 0.0052 | 0.0103 | 0.0126 | 8.93 |
| 97 | 5.50 | 0.0078 | 0.0213 | 0.0421 | 0.0093 | 5.21 |
| 98 | 5.52 | 0.0098 | 0.0268 | 0.0530 | 0.0258 | 3.03 |
| 99 | 5.53 | 0.0233 | 0.0640 | 0.1269 | 0.0160 | 1.99 |
| 100 | 5.62 | 0.0184 | 0.0500 | 0.0990 | 0.0158 | 2.42 |
| 101 | 5.86 | 0.0188 | 0.0506 | 0.1001 | 0.0027 | 2.99 |
| 102 | 6.09 | 0.0161 | 0.0428 | 0.0846 | 0.0151 | 2.75 |
| 103 | 6.13 | 0.0227 | 0.0609 | 0.1205 | 0.0049 | 2.42 |
| 104 | 6.27 | 0.0107 | 0.0283 | 0.0559 | 0.0356 | 2.49 |
| 105 | 6.27 | 0.0095 | 0.0251 | 0.0497 | 0.0260 | 3.11 |
| 106 | 6.28 | 0.0094 | 0.0250 | 0.0494 | 0.0264 | 3.09 |
| 107 | 6.33 | 0.0105 | 0.0280 | 0.0554 | 0.0142 | 3.77 |
| 108 | 6.34 | 0.0087 | 0.0232 | 0.0459 | 0.0029 | 6.10 |
| 109 | 6.34 | 0.0111 | 0.0293 | 0.0579 | 0.0055 | 4.57 |
| 110 | 6.70 | 0.0325 | 0.0861 | 0.1700 | 0.0006 | 1.84 |
| 111 | 6.86 | 0.0322 | 0.0839 | 0.1652 | 0.0003 | 1.89 |
| 112 | 6.98 | 0.0279 | 0.0718 | 0.1413 | 0.0000 | 2.22 |
| 113 | 7.78 | 0.0501 | 0.1234 | 0.2415 | 0.0004 | 1.29 |
| 114 | 8.00 | 0.0149 | 0.0366 | 0.0715 | 0.0005 | 4.29 |
| 115 | 8.08 | 0.0243 | 0.0597 | 0.1168 | 0.0218 | 1.95 |
| 116 | 8.14 | 0.0159 | 0.0388 | 0.0758 | 0.0004 | 4.05 |
| 117 | 8.45 | 0.0187 | 0.0452 | 0.0882 | 0.0000 | 3.52 |

Over the whole mesh at 300 K, with the branches numbered by frequency and the means weighted by heat capacity:

| Branch | Mean THz | Heat capacity (kJ/(m³ K)) | Mean speed (km/s) | Mean width (THz) | Particle conductivity (mW/(m K)) |
| --- | --- | --- | --- | --- | --- |
| 1 | 1.00 | 18.1 | 1.179 | 0.0612 | 100.9 |
| 2 | 1.31 | 18.0 | 1.143 | 0.0348 | 165.3 |
| 3 | 1.40 | 18.0 | 1.282 | 0.0253 | 116.1 |
| 4 | 1.49 | 18.1 | 1.343 | 0.0271 | 142.1 |
| 5 | 1.54 | 18.1 | 1.353 | 0.0263 | 208.9 |
| 6 | 1.59 | 18.1 | 1.264 | 0.0250 | 83.5 |
| 7 | 1.66 | 18.1 | 1.228 | 0.0278 | 71.7 |
| 8 | 1.72 | 18.1 | 1.132 | 0.0271 | 59.1 |
| 9 | 1.79 | 18.1 | 1.112 | 0.0283 | 80.6 |
| 10 | 1.84 | 18.1 | 1.107 | 0.0286 | 162.5 |
| 11 | 1.89 | 18.0 | 0.944 | 0.0344 | 35.5 |
| 12 | 1.94 | 18.0 | 0.926 | 0.0327 | 55.2 |
| 13 | 2.00 | 18.0 | 0.930 | 0.0303 | 51.0 |
| 14 | 2.06 | 18.0 | 0.785 | 0.0294 | 29.0 |
| 15 | 2.11 | 18.0 | 0.777 | 0.0297 | 33.1 |
| 16 | 2.15 | 18.0 | 0.732 | 0.0298 | 31.7 |
| 17 | 2.21 | 18.0 | 0.783 | 0.0312 | 34.1 |
| 18 | 2.26 | 18.0 | 0.697 | 0.0291 | 34.5 |
| 19 | 2.31 | 18.0 | 0.669 | 0.0272 | 37.5 |
| 20 | 2.36 | 18.0 | 0.633 | 0.0267 | 28.5 |
| 21 | 2.40 | 18.0 | 0.552 | 0.0284 | 17.4 |
| 22 | 2.47 | 18.0 | 0.577 | 0.0338 | 20.2 |
| 23 | 2.51 | 17.9 | 0.448 | 0.0342 | 11.1 |
| 24 | 2.56 | 17.9 | 0.476 | 0.0311 | 11.4 |
| 25 | 2.62 | 17.9 | 0.336 | 0.0242 | 6.5 |
| 26 | 2.67 | 17.9 | 0.342 | 0.0241 | 6.7 |
| 27 | 2.70 | 17.9 | 0.247 | 0.0257 | 3.2 |
| 28 | 2.73 | 17.9 | 0.261 | 0.0259 | 3.9 |
| 29 | 2.76 | 17.9 | 0.231 | 0.0280 | 2.6 |
| 30 | 2.79 | 17.9 | 0.234 | 0.0267 | 2.7 |
| 31 | 2.81 | 17.9 | 0.243 | 0.0264 | 2.9 |
| 32 | 2.84 | 17.9 | 0.195 | 0.0263 | 1.8 |
| 33 | 2.87 | 17.9 | 0.272 | 0.0272 | 3.2 |
| 34 | 2.90 | 17.9 | 0.240 | 0.0258 | 2.7 |
| 35 | 2.93 | 17.9 | 0.250 | 0.0273 | 2.5 |
| 36 | 2.96 | 17.9 | 0.219 | 0.0268 | 2.1 |
| 37 | 2.99 | 17.8 | 0.273 | 0.0291 | 3.1 |
| 38 | 3.01 | 17.8 | 0.254 | 0.0315 | 2.5 |
| 39 | 3.04 | 17.8 | 0.252 | 0.0295 | 2.8 |
| 40 | 3.07 | 17.8 | 0.269 | 0.0314 | 2.8 |
| 41 | 3.10 | 17.8 | 0.237 | 0.0344 | 2.0 |
| 42 | 3.13 | 17.8 | 0.242 | 0.0342 | 2.0 |
| 43 | 3.16 | 17.8 | 0.220 | 0.0338 | 1.7 |
| 44 | 3.19 | 17.8 | 0.221 | 0.0369 | 1.7 |
| 45 | 3.22 | 17.8 | 0.211 | 0.0387 | 1.5 |
| 46 | 3.25 | 17.8 | 0.202 | 0.0384 | 1.4 |
| 47 | 3.28 | 17.8 | 0.208 | 0.0368 | 1.7 |
| 48 | 3.31 | 17.8 | 0.209 | 0.0356 | 2.1 |
| 49 | 3.34 | 17.8 | 0.227 | 0.0338 | 2.1 |
| 50 | 3.37 | 17.8 | 0.217 | 0.0369 | 1.9 |
| 51 | 3.40 | 17.8 | 0.214 | 0.0372 | 1.9 |
| 52 | 3.42 | 17.7 | 0.209 | 0.0354 | 1.8 |
| 53 | 3.46 | 17.7 | 0.212 | 0.0347 | 2.6 |
| 54 | 3.48 | 17.7 | 0.173 | 0.0295 | 1.5 |
| 55 | 3.51 | 17.7 | 0.202 | 0.0276 | 2.5 |
| 56 | 3.54 | 17.7 | 0.188 | 0.0294 | 1.6 |
| 57 | 3.57 | 17.7 | 0.223 | 0.0285 | 2.3 |
| 58 | 3.59 | 17.7 | 0.220 | 0.0298 | 2.0 |
| 59 | 3.61 | 17.7 | 0.199 | 0.0322 | 1.8 |
| 60 | 3.64 | 17.7 | 0.218 | 0.0315 | 1.9 |
| 61 | 3.68 | 17.7 | 0.194 | 0.0309 | 1.5 |
| 62 | 3.72 | 17.7 | 0.248 | 0.0355 | 2.4 |
| 63 | 3.75 | 17.7 | 0.212 | 0.0374 | 1.8 |
| 64 | 3.80 | 17.6 | 0.166 | 0.0326 | 1.2 |
| 65 | 3.83 | 17.6 | 0.149 | 0.0365 | 0.8 |
| 66 | 3.86 | 17.6 | 0.178 | 0.0327 | 1.4 |
| 67 | 3.88 | 17.6 | 0.189 | 0.0340 | 1.8 |
| 68 | 3.91 | 17.6 | 0.169 | 0.0357 | 1.2 |
| 69 | 3.95 | 17.6 | 0.153 | 0.0366 | 0.8 |
| 70 | 3.99 | 17.6 | 0.250 | 0.0491 | 2.2 |
| 71 | 4.06 | 17.6 | 0.242 | 0.0503 | 2.5 |
| 72 | 4.10 | 17.6 | 0.287 | 0.0559 | 2.9 |
| 73 | 4.17 | 17.5 | 0.225 | 0.0475 | 1.8 |
| 74 | 4.21 | 17.5 | 0.268 | 0.0560 | 2.1 |
| 75 | 4.27 | 17.5 | 0.226 | 0.0597 | 1.1 |
| 76 | 4.32 | 17.5 | 0.260 | 0.0774 | 1.2 |
| 77 | 4.39 | 17.5 | 0.313 | 0.0528 | 3.2 |
| 78 | 4.48 | 17.4 | 0.411 | 0.0565 | 4.3 |
| 79 | 4.52 | 17.4 | 0.328 | 0.0591 | 3.3 |
| 80 | 4.62 | 17.4 | 0.472 | 0.0670 | 4.4 |
| 81 | 4.75 | 17.3 | 0.362 | 0.0577 | 3.9 |
| 82 | 4.86 | 17.3 | 0.380 | 0.0798 | 4.6 |
| 83 | 4.94 | 17.3 | 0.482 | 0.0920 | 5.4 |
| 84 | 5.01 | 17.2 | 0.343 | 0.1072 | 2.7 |
| 85 | 5.07 | 17.2 | 0.306 | 0.0851 | 2.7 |
| 86 | 5.11 | 17.2 | 0.271 | 0.0755 | 2.2 |
| 87 | 5.15 | 17.2 | 0.195 | 0.0774 | 0.7 |
| 88 | 5.18 | 17.2 | 0.221 | 0.0834 | 1.3 |
| 89 | 5.20 | 17.2 | 0.258 | 0.0870 | 1.2 |
| 90 | 5.24 | 17.2 | 0.217 | 0.0795 | 0.8 |
| 91 | 5.26 | 17.2 | 0.305 | 0.0726 | 2.1 |
| 92 | 5.28 | 17.1 | 0.280 | 0.0749 | 1.6 |
| 93 | 5.30 | 17.1 | 0.261 | 0.0745 | 1.3 |
| 94 | 5.32 | 17.1 | 0.225 | 0.0826 | 1.0 |
| 95 | 5.34 | 17.1 | 0.301 | 0.0752 | 2.0 |
| 96 | 5.36 | 17.1 | 0.291 | 0.0781 | 2.2 |
| 97 | 5.41 | 17.1 | 0.327 | 0.0792 | 2.2 |
| 98 | 5.45 | 17.1 | 0.217 | 0.0923 | 1.5 |
| 99 | 5.51 | 17.1 | 0.264 | 0.0861 | 2.2 |
| 100 | 5.57 | 17.0 | 0.366 | 0.0616 | 4.6 |
| 101 | 5.65 | 17.0 | 0.439 | 0.0607 | 7.2 |
| 102 | 5.72 | 17.0 | 0.657 | 0.0589 | 12.7 |
| 103 | 5.77 | 17.0 | 0.745 | 0.0532 | 17.4 |
| 104 | 5.83 | 16.9 | 0.645 | 0.0544 | 14.6 |
| 105 | 5.94 | 16.9 | 0.682 | 0.0645 | 8.2 |
| 106 | 6.04 | 16.8 | 0.523 | 0.0607 | 5.8 |
| 107 | 6.16 | 16.8 | 0.548 | 0.0549 | 7.2 |
| 108 | 6.19 | 16.8 | 0.423 | 0.0589 | 4.2 |
| 109 | 6.25 | 16.7 | 0.351 | 0.0638 | 2.9 |
| 110 | 6.43 | 16.7 | 0.498 | 0.0860 | 3.9 |
| 111 | 6.55 | 16.6 | 0.474 | 0.0925 | 3.2 |
| 112 | 6.68 | 16.6 | 0.587 | 0.0873 | 7.5 |
| 113 | 7.06 | 16.4 | 1.226 | 0.0824 | 24.9 |
| 114 | 7.18 | 16.3 | 1.320 | 0.0438 | 47.4 |
| 115 | 7.27 | 16.3 | 1.378 | 0.0487 | 48.6 |
| 116 | 7.49 | 16.2 | 1.202 | 0.0640 | 29.2 |
| 117 | 7.80 | 16.0 | 1.217 | 0.0665 | 23.8 |

The heat capacity comes to 2.05 MJ/(m³ K), and the last column to 2.07 W/(m K). The mean mode moves at 0.46 km/s and has a width of 0.047 THz, against a mean spacing between branches of 8.43/117 = 0.072 THz. Weighted by the particle conductivity, the median speed is 1.64 km/s, the median lifetime 7.9 ps and the median mean free path 12 nm.

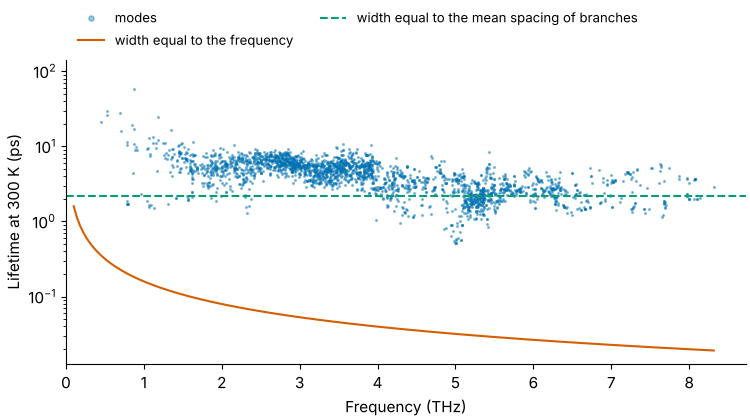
The lifetimes at 300 K of 2,500 modes of S5, picked at random from the mesh's distinct wave vectors. Modes below the dashed line overlap their neighbours, as do some above it where branches crowd. Below the solid line a mode would hardly oscillate, and none of those drawn lies there.

#### The conductivity

Conductivities are in W/(m K). x, y and z are the Cartesian axes in which the conventional cell's unit vectors are a = (1.000, 0.000, 0.000), b = (0.495, 0.869, 0.000), c = (0.049, 0.025, 0.998).

| T (K) | xx | yy | zz | yz | xz | xy | Mean as particles | Mean between branches | Mean in total | Width ÷ frequency, capped at 100%, mean by heat capacity |
| --- | --- | --- | --- | --- | --- | --- | --- | --- | --- | --- |
| 50 | 15.549 | 15.639 | 9.180 | −0.123 | −0.186 | −0.636 | 13.405 | 0.051 | 13.456 | 0.2% |
| 100 | 7.256 | 7.278 | 3.676 | −0.050 | −0.075 | −0.206 | 5.921 | 0.148 | 6.070 | 0.4% |
| 150 | 5.069 | 5.065 | 2.389 | −0.033 | −0.047 | −0.108 | 3.973 | 0.202 | 4.174 | 0.6% |
| 200 | 3.988 | 3.974 | 1.817 | −0.025 | −0.035 | −0.068 | 3.028 | 0.232 | 3.260 | 0.7% |
| 300 | 2.865 | 2.848 | 1.284 | −0.018 | −0.023 | −0.037 | 2.068 | 0.265 | 2.332 | 1.1% |
| 400 | 2.276 | 2.259 | 1.031 | −0.015 | −0.017 | −0.024 | 1.574 | 0.281 | 1.855 | 1.5% |
| 500 | 1.910 | 1.894 | 0.883 | −0.013 | −0.014 | −0.017 | 1.271 | 0.291 | 1.562 | 1.8% |
| 600 | 1.659 | 1.645 | 0.785 | −0.011 | −0.011 | −0.014 | 1.067 | 0.296 | 1.363 | 2.2% |
| 750 | 1.403 | 1.391 | 0.688 | −0.010 | −0.009 | −0.010 | 0.860 | 0.301 | 1.161 | 2.8% |
| 900 | 1.228 | 1.218 | 0.623 | −0.009 | −0.007 | −0.008 | 0.720 | 0.303 | 1.023 | 3.3% |

At 300 K the principal values are 1.28, 2.82 and 2.89, and the terms between branches give 11% of the mean. From 300 to 600 K the mean goes as T to the power −0.77, where particles with a classical heat capacity would give −1. The value at 50 K hangs on few modes, and is the least sure.

With the heat capacity C, the mean conductivity gives the diffusivity κ/C, which sets how fast a change of temperature spreads, and the effusivity √(κC), which sets how much heat a surface takes up.

| T (K) | κ (W/(m K)) | C (MJ/(m³ K)) | Diffusivity (mm²/s) | Effusivity (W √s/(m² K)) |
| --- | --- | --- | --- | --- |
| 100 | 6.07 | 1.58 | 3.83 | 3100 |
| 300 | 2.33 | 2.05 | 1.14 | 2190 |
| 600 | 1.36 | 2.11 | 0.647 | 1700 |

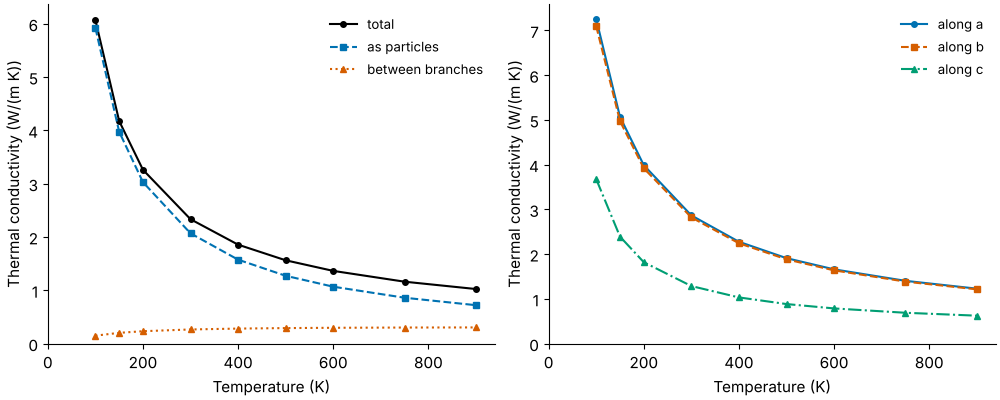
The lattice's thermal conductivity of S5, from the first run (on a mesh, with Lorentzian lines), as the mean over directions with its two parts (left), and in total along the conventional cell's axes (right).

#### Which phonons carry it

| Frequency (THz) | Particle conductivity at 300 K (mW/(m K)) |
| --- | --- |
| 0.00 to 0.42 | 29.9 |
| 0.42 to 0.84 | 351.8 |
| 0.84 to 1.27 | 432.0 |
| 1.27 to 1.69 | 355.5 |
| 1.69 to 2.11 | 276.1 |
| 2.11 to 2.53 | 162.2 |
| 2.53 to 2.96 | 54.3 |
| 2.96 to 3.38 | 29.8 |
| 3.38 to 3.80 | 25.9 |
| 3.80 to 4.22 | 17.3 |
| 4.22 to 4.65 | 16.1 |
| 4.65 to 5.07 | 20.8 |
| 5.07 to 5.49 | 24.4 |
| 5.49 to 5.91 | 42.6 |
| 5.91 to 6.33 | 41.1 |
| 6.33 to 6.76 | 41.7 |
| 6.76 to 7.18 | 38.6 |
| 7.18 to 7.60 | 54.4 |
| 7.60 to 8.02 | 46.1 |
| 8.02 to 8.45 | 6.9 |

| Mean free path up to (nm) | Share of the particle conductivity |
| --- | --- |
| 0.48 | 0.2% |
| 0.96 | 1.3% |
| 1.9 | 5.7% |
| 3.9 | 15.5% |
| 7.7 | 33.2% |
| 15 | 56.8% |
| 31 | 72.5% |
| 62 | 83.8% |
| 124 | 90.7% |
| 247 | 94.2% |

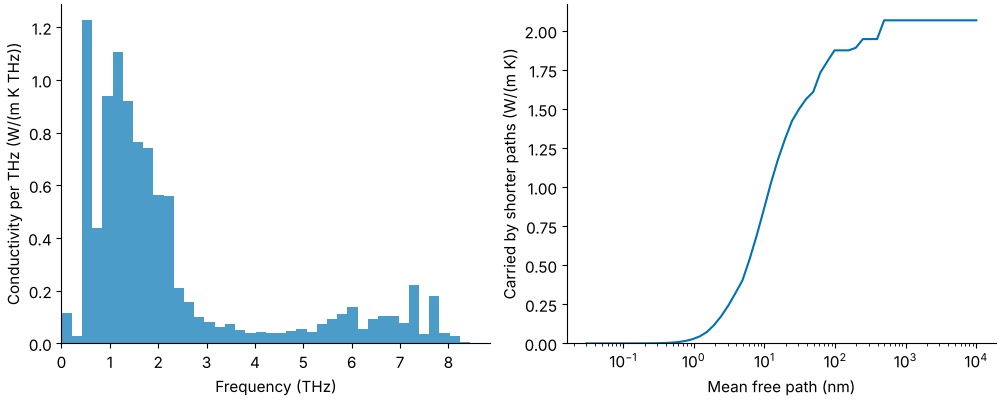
Which phonons of S5 carry the particle part of the conductivity at 300 K, by frequency (left) and accumulated over mean free path (right). Half of it comes from under 1.5 THz, and half from paths shorter than 12 nm.

Walls a distance L apart add a rate of about v/L to each mode. This is the mean conductivity with them, taking the terms between branches as unchanged, beside that of an isotopically pure crystal.

| T (K) | Large crystal | L = 10 nm | L = 30 nm | L = 100 nm | L = 1,000 nm | No isotopes |
| --- | --- | --- | --- | --- | --- | --- |
| 100 | 6.07 | 1.38 | 2.38 | 3.65 | 5.37 | 6.42 |
| 300 | 2.33 | 1.16 | 1.57 | 1.91 | 2.24 | 2.46 |
| 600 | 1.36 | 0.902 | 1.09 | 1.23 | 1.34 | 1.40 |

#### Convergence

At 300 K, as means over directions in W/(m K):

| Run | Wave vectors | Range of the constants (Å) | As particles | Between branches | Total |
| --- | --- | --- | --- | --- | --- |
| Main | 192 | 6.00 | 2.068 | 0.265 | 2.332 |
| Coarser mesh | 49 | 6.00 | 1.745 | 0.269 | 2.013 |
| Coarser mesh and shorter range | 49 | 4.92 | 1.839 | 0.265 | 2.105 |

The bar below also uses the test against r²SCAN+rVV10 that was made for the thermal expansion, in which the potential's harmonic forces were 1.01 times DFT's, and its anharmonic ones 0.94 times.

The runs' differences give an error bar on the mean at 300 K. Where the finer mesh gives more, what a mesh misses is taken to go as its spacing. The particle part goes as the harmonic constants to the power 3.5, over the square of the cubic ones, and the coherence roughly as the root of the harmonic ones. Scaling each set to match DFT's forces gives the last two rows.

| Source | Arithmetic | Change (W/(m K)) |
| --- | --- | --- |
| Mesh, carried on to an endless one | (2.332 − 2.013)/(∛(192/49) − 1) | 0.553 |
| Range of the constants | 2.105 − 2.013 | 0.092 |
| The potential against DFT, in the particle part | 2.068 × (0.94²/1.01^3.5 − 1) | −0.303 |
| The potential against DFT, in the coherence | 0.265 × (1/√1.01 − 1) | −0.001 |

The root of the sum of their squares is 0.637 W/(m K).

A finite mesh misses the longest sound waves, and relaxation times treat collisions that keep the crystal momentum as if they resisted the flow. Both tend to make the value too low, and leaving out four-phonon scattering and defects makes it too high.

### The polymorph's values

At 300 K the mean is 2.3 ± 0.6 W/(m K). That bar is the mean's alone, and covers the mesh and the range of the third-order constants, and the potential's difference from DFT. It doesn't cover the harmonic supercell's size, four-phonon scattering, the shift of frequencies with temperature or defects, which may matter more.

At 300 K S5 conducts 2.87, 2.82 and 1.29 W/(m K) along its conventional axes a, b and c. Half of its particle part comes from mean free paths under 12 nm, and grains of 30 nm would bring the mean down to 1.57 W/(m K).

Along the cell's longest repeat S5 conducts 1.28 W/(m K) at 300 K on the main mesh, and 0.448 on the coarser one. The main mesh is fine along that line and coarse across it, which can overstate the sound waves that run that way. So that value and the anisotropy aren't converged. In S5 a coarser mesh changes the value at 300 K by −14%, so it isn't converged to better than that. This is the lattice's part alone. If it is a metal, as in the DFT that relaxed it, the electrons carry heat too and scatter the phonons, and both are left out. The values are for a perfect crystal, and assume that the phase survives at each temperature.

## Inelastic neutron scattering of polymorph S5

The phonons here are calculated in the learned interatomic potential that was used for the structure search.

A neutron that creates a phonon loses that phonon's energy, so the scattering at each momentum transfer Q maps the spectrum. For one mode of angular frequency ω and eigenvector e, the strength is |Σ b·exp(−Q·U·Q/2)·(Q·e)/√m|²·(n + 1)·ħ/(2ω). Σ runs over the primitive cell's N atoms, b is the natural element's coherent scattering length in pymatgen's table, U the atom's mean square displacement, m its mass and n the mode's occupation. The dynamical matrix is taken at Q with the atoms' positions in its phases, so e already holds the phase factor through which the atoms interfere. S(Q, E) is the sum of the strengths in an energy bin, averaged over the directions of Q, and divided by N and by the bin's width. Modes under 0.1 THz are left out.

### Polymorph S5

The phonons are the learned potential's, from a supercell of 1911 atoms. In each of 40 shells of Q, 0.25 1/Å thick, 100 vectors were drawn at random. The table gives S(Q, E) in thousandths of fm² per meV and atom, averaged over ranges of Q in 1/Å. Empty rows are skipped. Below the optical modes the scattering comes from few of the vectors, and is the least sure. Warming fills the low modes, but its thermal factor also weakens every one-phonon line, so the warm spectrum can lie under the cold one at high energies.

| Energy (meV) | 20 K, Q 0 to 2 | 20 K, Q 2 to 4 | 20 K, Q 4 to 6 | 20 K, Q 6 to 8 | 20 K, Q 8 to 10 | 300 K, Q 2 to 10 |
| --- | --- | --- | --- | --- | --- | --- |
| 0.0 to 0.9 | 0.0 | 0.2 | 1.5 | 17.6 | 8.8 | 68.0 |
| 0.9 to 1.8 | 0.1 | 2.6 | 25.4 | 16.8 | 102.3 | 277.8 |
| 1.8 to 2.7 | 0.1 | 7.2 | 22.4 | 58.5 | 107.6 | 315.9 |
| 2.7 to 3.6 | 0.2 | 15.1 | 38.7 | 70.8 | 120.3 | 317.2 |
| 3.6 to 4.5 | 0.3 | 14.3 | 40.0 | 82.4 | 142.7 | 309.7 |
| 4.5 to 5.4 | 0.3 | 16.9 | 46.9 | 95.1 | 156.1 | 310.0 |
| 5.4 to 6.3 | 0.4 | 18.4 | 50.9 | 105.8 | 174.8 | 305.2 |
| 6.3 to 7.3 | 0.8 | 25.4 | 74.7 | 135.0 | 211.2 | 351.5 |
| 7.3 to 8.2 | 1.3 | 28.5 | 83.2 | 155.8 | 234.8 | 357.3 |
| 8.2 to 9.1 | 1.5 | 29.9 | 79.3 | 164.1 | 234.6 | 331.7 |
| 9.1 to 10.0 | 1.7 | 29.7 | 80.5 | 161.4 | 248.6 | 311.9 |
| 10.0 to 10.9 | 2.2 | 31.7 | 86.8 | 158.2 | 258.6 | 300.1 |
| 10.9 to 11.8 | 3.5 | 40.0 | 109.4 | 202.6 | 322.1 | 353.4 |
| 11.8 to 12.7 | 4.0 | 38.4 | 109.8 | 198.9 | 320.3 | 330.5 |
| 12.7 to 13.6 | 4.2 | 35.6 | 101.8 | 192.3 | 306.3 | 298.6 |
| 13.6 to 14.5 | 4.1 | 35.3 | 97.0 | 180.0 | 286.8 | 270.4 |
| 14.5 to 15.4 | 3.8 | 31.8 | 89.9 | 159.6 | 248.5 | 230.4 |
| 15.4 to 16.3 | 4.6 | 29.6 | 75.3 | 137.8 | 231.1 | 193.5 |
| 16.3 to 17.2 | 2.6 | 16.4 | 39.4 | 74.9 | 115.7 | 97.2 |
| 17.2 to 18.1 | 2.9 | 17.1 | 43.4 | 81.3 | 133.4 | 103.0 |
| 18.1 to 19.0 | 1.7 | 10.4 | 27.2 | 50.1 | 82.7 | 62.8 |
| 19.0 to 20.0 | 1.3 | 8.6 | 23.1 | 42.7 | 64.3 | 50.7 |
| 20.0 to 20.9 | 1.9 | 12.1 | 31.8 | 58.9 | 90.1 | 66.8 |
| 20.9 to 21.8 | 4.6 | 26.6 | 73.7 | 135.2 | 208.3 | 155.2 |
| 21.8 to 22.7 | 4.3 | 30.6 | 73.7 | 145.7 | 230.4 | 166.2 |
| 22.7 to 23.6 | 3.2 | 16.2 | 41.3 | 79.5 | 123.2 | 86.1 |
| 23.6 to 24.5 | 1.8 | 8.7 | 22.8 | 45.4 | 70.8 | 48.1 |
| 24.5 to 25.4 | 2.2 | 9.6 | 22.5 | 46.3 | 70.7 | 47.5 |
| 25.4 to 26.3 | 2.8 | 11.4 | 26.6 | 52.9 | 80.9 | 54.2 |
| 26.3 to 27.2 | 1.5 | 6.7 | 17.7 | 31.1 | 46.2 | 30.6 |
| 27.2 to 28.1 | 1.4 | 4.8 | 12.6 | 22.6 | 39.4 | 23.5 |
| 28.1 to 29.0 | 1.0 | 3.0 | 7.8 | 13.7 | 25.5 | 14.8 |
| 29.0 to 29.9 | 0.9 | 2.9 | 8.1 | 14.5 | 25.1 | 14.8 |
| 29.9 to 30.8 | 0.7 | 2.1 | 5.7 | 12.5 | 17.4 | 10.8 |
| 30.8 to 31.7 | 0.6 | 2.0 | 5.0 | 11.2 | 17.3 | 10.0 |
| 31.7 to 32.7 | 0.6 | 1.5 | 3.8 | 8.2 | 14.9 | 7.8 |
| 32.7 to 33.6 | 0.5 | 1.5 | 4.0 | 7.5 | 12.0 | 6.8 |
| 33.6 to 34.5 | 0.2 | 0.5 | 1.4 | 3.4 | 5.2 | 2.8 |
| 34.5 to 35.4 | 0.1 | 0.1 | 0.3 | 0.4 | 0.9 | 0.5 |

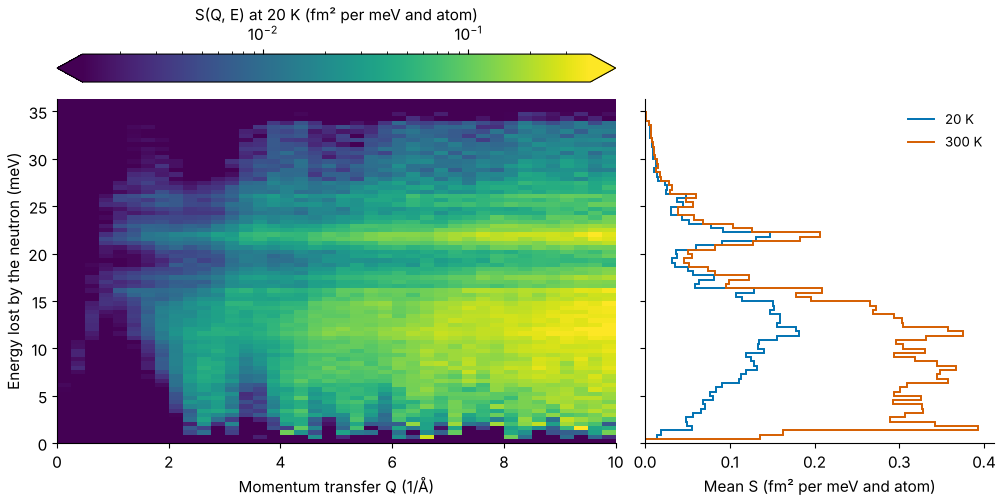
The coherent one-phonon scattering by a powder of S5 at 20 K (left, on a logarithmic scale), and its mean over Q from 2 to 10 1/Å at two temperatures (right). The speckle comes from sampling 100 vectors in each shell of Q.

These are the peaks of the mean spectrum at 20 K. A peak is a bin, 0.45 meV wide, that stands over three combined standard errors above the dip between it and any higher one. The search starts after the first bin that lies wholly above 0.1 THz, and at most the ten highest are listed.

| Energy (meV) | THz | S (fm² per meV and atom) | Standard error of S over ten batches of directions |
| --- | --- | --- | --- |
| 11.6 | 2.80 | 0.1814 | ±0.0022 |
| 16.1 | 3.89 | 0.1291 | ±0.0021 |
| 17.5 | 4.22 | 0.0808 | ±0.0019 |
| 22.0 | 5.32 | 0.1479 | ±0.0027 |
| 26.1 | 6.31 | 0.0477 | ±0.0016 |

### Limits

The bars cover the sampling alone. Incoherent scattering, absorption, scattering by several phonons and the modes' widths are left out, as is which Q and E an instrument can reach.

## Powder patterns and thermal motion of polymorph S5

DFT here is VASP in r²SCAN+rVV10.

The phonons here are calculated in the learned interatomic potential that was used for the structure search.

A powder pattern is how a laboratory would recognise the phase. The lines' places follow from the cell by Bragg's law, λ = 2d sin θ, and their strengths from the structure factor F = Σ f·exp(−2π² g·U·g)·exp(2πi g·r), summed over the atoms. Here g is the reciprocal vector of length 1/d, r an atom's place, U its tensor of mean square displacements, and f its scattering strength. For X-rays f starts at the atomic number and falls with sin θ/λ, and for neutrons it's a fixed length, which doesn't grow with the atomic number. Both come from standard tables for neutral, natural atoms. The wavelength is set to λ = 1.5406 Å (copper Kα₁) throughout.

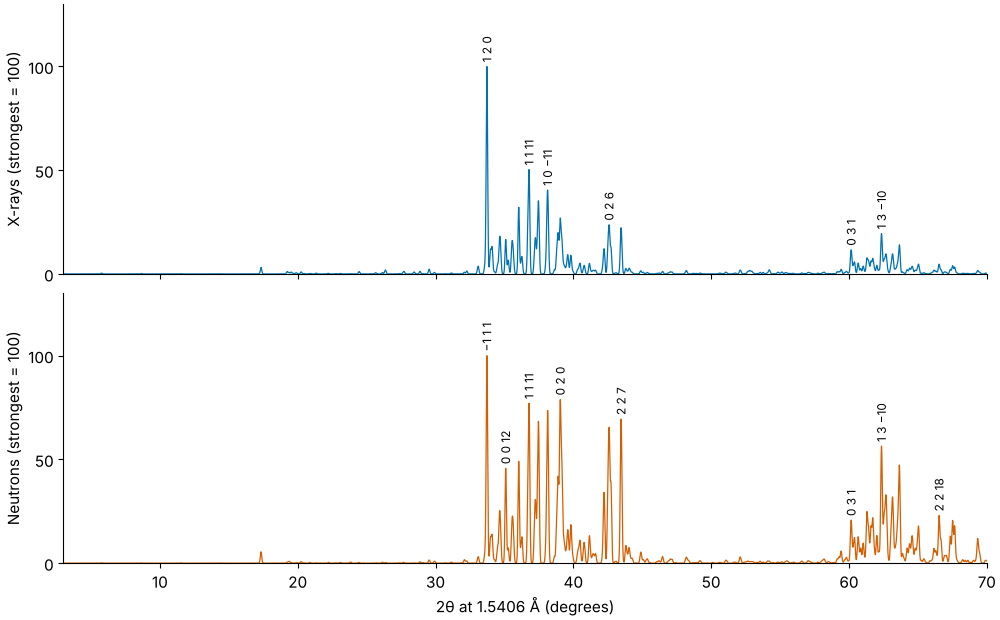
The calculated powder pattern of S5, for X-rays (top) and neutrons (bottom). Lines are given a full width of 0.12°, and some strong peaks are labelled, in the conventional cell of S5, by the reflection that adds the most at their top.

### Polymorph S5

DFT's static cell, in P1, has a = 5.299, b = 5.300 and c = 30.663 Å, with α = 87.2°, β = 87.3° and γ = 60.2°. The thermal strain comes from the learned potential's phonons in twelve strained cells. To first order it is the elastic compliance times Σ E·γ/V, where E is a mode's energy with its zero-point part, γ its Grüneisen tensor and V the volume. At 300 K that gives 0.36%, 0.25% and 0.14% along a, b and c. The cell then has a = 5.318, b = 5.314 and c = 30.705 Å, with α = 87.5°, β = 87.3° and γ = 60.2°, which is 0.7% larger in volume. The fractional coordinates are left as DFT's.

#### Thermal motion

An atom of mass m has U = Σ E·e·e*/(m·ω²), averaged over the mesh's wave vectors and summed over the branches, where E is a mode's energy with its zero-point part and e the atom's part of its eigenvector. These come from the learned potential's harmonic phonons, on a mesh of 14×14×2. A finite mesh misses a little of the longest waves' motion. At 300 K the distinct sites have the following, in Å², with B = 8π²U for the mean.

| Element and Wyckoff letter | x | y | z | Least U | Middle | Greatest | Mean U | B |
| --- | --- | --- | --- | --- | --- | --- | --- | --- |
| Ga a | 0.3114 | 0.4598 | 0.8342 | 0.0053 | 0.0057 | 0.0066 | 0.0059 | 0.46 |
| Ga a | 0.8122 | 0.4599 | 0.8343 | 0.0053 | 0.0057 | 0.0066 | 0.0059 | 0.46 |
| Ga a | 0.3511 | 0.5184 | 0.5005 | 0.0045 | 0.0067 | 0.0074 | 0.0062 | 0.49 |
| Mo a | 0.3497 | 0.9898 | 0.6680 | 0.0045 | 0.0046 | 0.0051 | 0.0048 | 0.38 |
| Mo a | 0.2797 | 0.4296 | 0.9988 | 0.0043 | 0.0047 | 0.0052 | 0.0048 | 0.38 |
| Mo a | 0.7864 | 0.4293 | 0.9988 | 0.0044 | 0.0048 | 0.0051 | 0.0048 | 0.38 |
| Mo a | 0.4364 | 0.5057 | 0.3328 | 0.0047 | 0.0048 | 0.0053 | 0.0050 | 0.39 |
| Mo a | 0.8473 | 0.4916 | 0.6680 | 0.0045 | 0.0046 | 0.0052 | 0.0048 | 0.38 |
| Mo a | 0.3481 | 0.4892 | 0.6681 | 0.0047 | 0.0047 | 0.0050 | 0.0048 | 0.38 |
| Mo a | 0.3225 | 0.0324 | 0.4976 | 0.0047 | 0.0094 | 0.0193 | 0.0111 | 0.88 |
| Mo a | 0.7864 | 0.9230 | 0.9989 | 0.0045 | 0.0046 | 0.0051 | 0.0048 | 0.38 |
| Mo a | 0.9349 | 0.0037 | 0.3328 | 0.0047 | 0.0047 | 0.0054 | 0.0049 | 0.39 |
| Mo a | 0.4381 | 0.0029 | 0.3327 | 0.0048 | 0.0050 | 0.0050 | 0.0049 | 0.39 |
| Mo a | 0.4463 | 0.5573 | 0.1516 | 0.0047 | 0.0072 | 0.0086 | 0.0068 | 0.54 |
| Mo a | 0.4464 | 0.0487 | 0.1518 | 0.0046 | 0.0073 | 0.0088 | 0.0069 | 0.54 |
| Hf a | 0.9605 | 0.6214 | 0.9132 | 0.0049 | 0.0057 | 0.0062 | 0.0056 | 0.44 |
| Hf a | 0.6364 | 0.2684 | 0.9126 | 0.0051 | 0.0057 | 0.0064 | 0.0057 | 0.45 |
| Hf a | 0.4893 | 0.6507 | 0.7553 | 0.0051 | 0.0058 | 0.0064 | 0.0058 | 0.46 |
| Hf a | 0.8338 | 0.9832 | 0.7171 | 0.0042 | 0.0065 | 0.0073 | 0.0060 | 0.47 |
| Hf a | 0.3068 | 0.9539 | 0.8611 | 0.0049 | 0.0060 | 0.0068 | 0.0059 | 0.46 |
| Hf a | 0.2920 | 0.9374 | 0.9519 | 0.0044 | 0.0060 | 0.0067 | 0.0057 | 0.45 |
| Hf a | 0.1642 | 0.2997 | 0.7554 | 0.0051 | 0.0058 | 0.0065 | 0.0058 | 0.46 |
| Hf a | 0.8155 | 0.9652 | 0.8080 | 0.0048 | 0.0059 | 0.0068 | 0.0059 | 0.46 |
| Hf a | 0.5381 | 0.6706 | 0.5803 | 0.0058 | 0.0061 | 0.0067 | 0.0062 | 0.49 |
| Hf a | 0.2013 | 0.3377 | 0.5810 | 0.0053 | 0.0063 | 0.0076 | 0.0064 | 0.51 |
| Hf a | 0.5920 | 0.1557 | 0.4206 | 0.0057 | 0.0061 | 0.0067 | 0.0062 | 0.49 |
| Hf a | 0.9351 | 0.4875 | 0.3822 | 0.0043 | 0.0066 | 0.0076 | 0.0062 | 0.49 |
| Hf a | 0.8381 | 0.0160 | 0.5274 | 0.0059 | 0.0065 | 0.0120 | 0.0081 | 0.64 |
| Hf a | 0.8654 | 0.9974 | 0.6196 | 0.0044 | 0.0068 | 0.0073 | 0.0062 | 0.49 |
| Hf a | 0.2521 | 0.8191 | 0.4180 | 0.0054 | 0.0061 | 0.0080 | 0.0065 | 0.51 |
| Hf a | 0.8368 | 0.5484 | 0.4751 | 0.0058 | 0.0063 | 0.0118 | 0.0080 | 0.63 |
| Hf a | 0.6147 | 0.1917 | 0.2443 | 0.0058 | 0.0060 | 0.0066 | 0.0061 | 0.48 |
| Hf a | 0.2875 | 0.8544 | 0.2431 | 0.0056 | 0.0060 | 0.0065 | 0.0060 | 0.48 |
| Hf a | 0.9387 | 0.5739 | 0.0914 | 0.0050 | 0.0055 | 0.0058 | 0.0054 | 0.43 |
| Hf a | 0.2774 | 0.9150 | 0.0547 | 0.0050 | 0.0052 | 0.0056 | 0.0053 | 0.42 |
| Hf a | 0.9485 | 0.5389 | 0.1978 | 0.0045 | 0.0070 | 0.0106 | 0.0074 | 0.58 |
| Hf a | 0.9450 | 0.5134 | 0.2852 | 0.0039 | 0.0080 | 0.0085 | 0.0068 | 0.54 |
| Hf a | 0.6021 | 0.2471 | 0.0747 | 0.0045 | 0.0053 | 0.0055 | 0.0051 | 0.40 |
| Hf a | 0.9504 | 0.0508 | 0.1520 | 0.0045 | 0.0053 | 0.0071 | 0.0056 | 0.45 |

| T (K) | Mean U of Ga | Mean U of Mo | Mean U of Hf |
| --- | --- | --- | --- |
| 0 | 0.0015 | 0.0013 | 0.0010 |
| 100 | 0.0025 | 0.0022 | 0.0022 |
| 200 | 0.0041 | 0.0039 | 0.0042 |
| 300 | 0.0060 | 0.0057 | 0.0062 |
| 400 | 0.0079 | 0.0075 | 0.0082 |
| 600 | 0.0117 | 0.0112 | 0.0122 |
| 900 | 0.0175 | 0.0167 | 0.0183 |

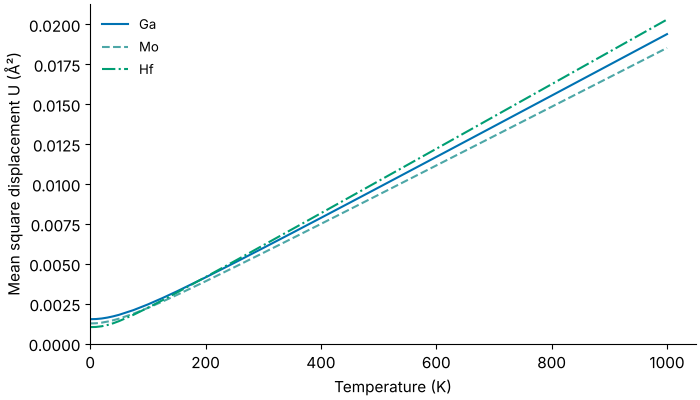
The harmonic mean square displacement along one direction in S5, averaged over directions and over each element's atoms. What remains at 0 K is zero-point motion.

#### The strongest X-ray line, worked through

For 1 1 11, d = 2.4405 Å, so 2θ = 36.80° and sin θ/λ = 0.2049 per Å. Each element's sum is over its atoms in the calculated cell of 39, and holds their phases and thermal factors.

| Element | f (electrons) | Sum, real part | Imaginary part |
| --- | --- | --- | --- |
| Ga | 24.74 | −0.694 | 0.681 |
| Mo | 32.91 | −1.035 | −3.283 |
| Hf | 60.51 | −8.747 | −14.600 |

Adding f times each sum gives |F| = 1134.3 electrons. The line's strength is |F|² times the number of equivalent reflections, 2, times the Lorentz and polarisation factor (1 + cos²2θ)/(sin²θ·cos θ) = 17.4. Neutrons have the same form without the factor 1 + cos²2θ.

#### Lines

From 2θ = 3.1° to 70°, 348 distinct reflections reach 1% of the strongest for X-rays or for neutrons. These are the 150 strongest. Reflections that overlap are listed apart.

| h k l | d (Å) | 2θ (°) | Equivalents | X-ray F (electrons) | X-ray strength (strongest = 100) | Neutron F (fm) | Neutron strength (strongest = 100) |
| --- | --- | --- | --- | --- | --- | --- | --- |
| 0 0 6 | 5.1104 | 17.34 | 2 | 145.9 | 8.1 | 22.5 | 9.2 |
| 1 1 8 | 3.0219 | 29.54 | 2 | 218.6 | 6.0 | 19.8 | 2.5 |
| 1 0 −9 | 2.7039 | 33.10 | 2 | 280.2 | 7.7 | 29.5 | 4.6 |
| 1 −1 0 | 2.6656 | 33.59 | 2 | 320.6 | 9.7 | 35.8 | 6.6 |
| 2 1 1 | 2.6568 | 33.71 | 2 | 648.2 | 39.6 | 69.3 | 24.4 |
| 1 −1 1 | 2.6561 | 33.72 | 2 | 502.7 | 23.8 | 60.0 | 18.3 |
| 2 1 0 | 2.6560 | 33.72 | 2 | 755.0 | 53.6 | 81.9 | 34.1 |
| −1 1 1 | 2.6550 | 33.73 | 2 | 695.5 | 45.5 | 81.9 | 34.2 |
| 1 2 1 | 2.6544 | 33.74 | 2 | 698.5 | 45.8 | 73.1 | 27.1 |
| 1 2 0 | 2.6542 | 33.74 | 2 | 786.7 | 58.1 | 83.2 | 35.2 |
| 2 1 2 | 2.6379 | 33.96 | 2 | 337.6 | 10.6 | 36.5 | 6.7 |
| 2 1 −1 | 2.6355 | 33.99 | 2 | 262.9 | 6.4 | 31.9 | 5.1 |
| 1 2 2 | 2.6350 | 34.00 | 2 | 291.0 | 7.8 | 33.5 | 5.6 |
| 1 2 −1 | 2.6342 | 34.01 | 2 | 247.5 | 5.7 | 27.6 | 3.8 |
| 1 −1 2 | 2.6272 | 34.10 | 2 | 510.9 | 24.0 | 57.7 | 16.6 |
| −1 1 2 | 2.6252 | 34.13 | 2 | 306.2 | 8.6 | 33.5 | 5.6 |
| 1 0 10 | 2.5877 | 34.64 | 2 | 626.7 | 34.9 | 82.5 | 33.0 |
| 0 1 10 | 2.5821 | 34.71 | 2 | 550.4 | 26.7 | 67.9 | 22.2 |
| 0 0 12 | 2.5552 | 35.09 | 2 | 704.7 | 42.8 | 127.5 | 76.9 |
| 1 2 −3 | 2.5416 | 35.28 | 2 | 296.4 | 7.5 | 33.4 | 5.2 |
| 0 1 −10 | 2.5247 | 35.53 | 2 | 559.9 | 26.3 | 67.9 | 21.3 |
| 1 0 −10 | 2.5206 | 35.59 | 2 | 402.3 | 13.5 | 51.5 | 12.2 |
| 1 −1 4 | 2.5196 | 35.60 | 2 | 323.0 | 8.7 | 45.8 | 9.7 |
| −1 1 4 | 2.5159 | 35.66 | 2 | 406.3 | 13.7 | 57.5 | 15.2 |
| 1 1 −10 | 2.4903 | 36.04 | 2 | 1009.4 | 82.9 | 135.4 | 82.6 |
| 2 1 5 | 2.4800 | 36.19 | 2 | 331.1 | 8.8 | 42.3 | 8.0 |
| 2 1 −4 | 2.4741 | 36.28 | 2 | 360.2 | 10.4 | 49.1 | 10.7 |
| 1 −1 5 | 2.4468 | 36.70 | 2 | 772.3 | 46.6 | 103.7 | 46.8 |
| −1 1 5 | 2.4425 | 36.77 | 2 | 536.6 | 22.4 | 71.5 | 22.2 |
| 1 1 11 | 2.4405 | 36.80 | 2 | 1134.3 | 100.0 | 151.9 | 100.0 |
| 1 0 11 | 2.4163 | 37.18 | 2 | 512.4 | 19.9 | 74.9 | 23.8 |
| 0 1 11 | 2.4114 | 37.26 | 2 | 701.8 | 37.2 | 99.7 | 42.1 |
| 2 1 6 | 2.4032 | 37.39 | 2 | 621.9 | 29.0 | 89.9 | 34.0 |
| 1 2 6 | 2.3994 | 37.45 | 2 | 665.3 | 33.1 | 101.2 | 43.0 |
| 1 2 −5 | 2.3973 | 37.49 | 2 | 660.3 | 32.5 | 100.0 | 41.9 |
| 2 1 −5 | 2.3967 | 37.50 | 2 | 557.2 | 23.1 | 81.9 | 28.1 |
| 1 −1 6 | 2.3657 | 38.01 | 2 | 365.9 | 9.7 | 51.1 | 10.7 |
| −1 1 6 | 2.3611 | 38.08 | 2 | 355.7 | 9.1 | 49.2 | 9.9 |
| 0 1 −11 | 2.3599 | 38.10 | 2 | 878.1 | 55.5 | 124.7 | 63.3 |
| 1 0 −11 | 2.3562 | 38.16 | 2 | 923.9 | 61.2 | 135.6 | 74.6 |
| 2 1 7 | 2.3198 | 38.79 | 2 | 569.9 | 22.5 | 86.1 | 29.2 |
| 1 2 7 | 2.3160 | 38.85 | 2 | 383.1 | 10.1 | 61.4 | 14.8 |
| 1 2 −6 | 2.3138 | 38.89 | 2 | 464.6 | 14.8 | 73.0 | 20.9 |
| 2 1 −6 | 2.3129 | 38.91 | 2 | 622.4 | 26.6 | 94.0 | 34.6 |
| 2 0 0 | 2.3063 | 39.02 | 2 | 584.0 | 23.3 | 106.7 | 44.3 |
| 2 0 1 | 2.3047 | 39.05 | 2 | 393.0 | 10.5 | 71.3 | 19.8 |
| 0 2 0 | 2.3046 | 39.05 | 2 | 674.4 | 31.0 | 123.9 | 59.8 |
| 0 2 1 | 2.3023 | 39.09 | 2 | 238.1 | 3.9 | 45.0 | 7.9 |
| 2 2 1 | 2.2990 | 39.15 | 2 | 679.4 | 31.3 | 122.6 | 58.2 |
| 2 2 0 | 2.2964 | 39.20 | 2 | 350.3 | 8.3 | 63.7 | 15.7 |
| 2 0 −1 | 2.2949 | 39.23 | 2 | 254.4 | 4.4 | 43.7 | 7.4 |
| 2 0 2 | 2.2902 | 39.31 | 2 | 246.9 | 4.1 | 42.2 | 6.8 |
| 2 2 2 | 2.2888 | 39.33 | 2 | 237.3 | 3.8 | 41.4 | 6.6 |
| 1 −1 7 | 2.2795 | 39.50 | 2 | 285.3 | 5.4 | 39.0 | 5.8 |
| −1 1 7 | 2.2747 | 39.59 | 2 | 549.2 | 19.9 | 75.3 | 21.5 |
| 2 0 −2 | 2.2711 | 39.65 | 2 | 286.8 | 5.4 | 45.9 | 8.0 |
| 1 0 12 | 2.2626 | 39.81 | 2 | 551.6 | 19.9 | 82.7 | 25.7 |
| 0 1 12 | 2.2582 | 39.89 | 2 | 206.5 | 2.8 | 38.4 | 5.5 |
| 0 2 −3 | 2.2365 | 40.29 | 2 | 244.6 | 3.8 | 40.9 | 6.2 |
| 2 0 4 | 2.2260 | 40.49 | 2 | 327.0 | 6.7 | 52.6 | 10.1 |
| 0 1 −12 | 2.2120 | 40.76 | 2 | 340.7 | 7.2 | 56.3 | 11.4 |
| 1 0 −12 | 2.2086 | 40.82 | 2 | 304.1 | 5.7 | 49.9 | 8.9 |
| 0 2 −4 | 2.1924 | 41.14 | 2 | 228.6 | 3.2 | 39.7 | 5.6 |
| 2 0 −4 | 2.1913 | 41.16 | 2 | 248.9 | 3.8 | 45.1 | 7.2 |
| 1 −1 8 | 2.1908 | 41.17 | 2 | 290.0 | 5.1 | 44.5 | 7.0 |
| 2 0 5 | 2.1792 | 41.40 | 2 | 233.9 | 3.3 | 40.9 | 5.9 |
| 2 2 −4 | 2.1687 | 41.61 | 2 | 276.7 | 4.5 | 46.8 | 7.6 |
| 0 2 −5 | 2.1402 | 42.19 | 2 | 315.0 | 5.7 | 58.8 | 11.7 |
| 2 0 −5 | 2.1387 | 42.22 | 2 | 497.5 | 14.2 | 89.7 | 27.3 |
| 2 2 6 | 2.1371 | 42.26 | 2 | 427.8 | 10.5 | 77.6 | 20.4 |
| 2 0 6 | 2.1249 | 42.51 | 2 | 675.3 | 25.7 | 122.6 | 50.3 |
| 1 0 13 | 2.1246 | 42.51 | 2 | 320.3 | 5.8 | 49.9 | 8.3 |
| 0 1 13 | 2.1207 | 42.60 | 2 | 455.6 | 11.7 | 74.0 | 18.3 |
| 0 2 6 | 2.1203 | 42.61 | 2 | 862.8 | 41.8 | 152.5 | 77.5 |
| 2 2 −5 | 2.1143 | 42.73 | 2 | 745.8 | 31.0 | 135.5 | 60.9 |
| 0 2 −6 | 2.0820 | 43.43 | 2 | 669.7 | 24.1 | 123.6 | 49.3 |
| 2 0 −6 | 2.0800 | 43.47 | 2 | 544.0 | 15.9 | 100.7 | 32.6 |
| 2 2 7 | 2.0793 | 43.49 | 2 | 631.2 | 21.4 | 116.0 | 43.3 |
| 0 1 −13 | 2.0793 | 43.49 | 2 | 248.5 | 3.3 | 44.9 | 6.5 |
| 2 0 7 | 2.0651 | 43.80 | 2 | 348.9 | 6.4 | 65.3 | 13.5 |
| 0 2 7 | 2.0603 | 43.91 | 2 | 230.4 | 2.8 | 44.1 | 6.1 |
| 2 2 −6 | 2.0546 | 44.04 | 2 | 240.9 | 3.0 | 48.7 | 7.5 |
| −1 1 16 | 1.5543 | 59.42 | 2 | 408.7 | 4.4 | 66.0 | 8.4 |
| 3 0 1 | 1.5378 | 60.12 | 2 | 557.2 | 8.0 | 67.1 | 8.5 |
| 3 0 0 | 1.5375 | 60.13 | 2 | 576.6 | 8.6 | 74.6 | 10.5 |
| 0 3 1 | 1.5364 | 60.18 | 2 | 735.6 | 13.9 | 93.5 | 16.5 |
| 3 3 2 | 1.5313 | 60.40 | 2 | 490.0 | 6.1 | 68.7 | 8.8 |
| 3 3 0 | 1.5309 | 60.42 | 2 | 496.3 | 6.3 | 68.0 | 8.7 |
| 2 1 −16 | 1.5207 | 60.87 | 2 | 359.3 | 3.2 | 58.3 | 6.3 |
| 3 2 −9 | 1.5170 | 61.03 | 2 | 473.4 | 5.6 | 73.9 | 10.1 |
| 1 −2 10 | 1.5113 | 61.29 | 2 | 522.8 | 6.7 | 83.6 | 12.8 |
| 0 2 −15 | 1.5111 | 61.30 | 2 | 506.1 | 6.3 | 88.3 | 14.3 |
| 2 2 16 | 1.5110 | 61.30 | 2 | 439.9 | 4.8 | 77.5 | 11.0 |
| 3 2 11 | 1.5090 | 61.39 | 2 | 422.4 | 4.4 | 67.2 | 8.3 |
| −2 1 10 | 1.5086 | 61.41 | 2 | 426.8 | 4.5 | 61.3 | 6.9 |
| 2 0 −15 | 1.5086 | 61.41 | 2 | 391.2 | 3.8 | 65.3 | 7.8 |
| 2 3 11 | 1.5073 | 61.47 | 2 | 489.8 | 5.9 | 70.4 | 9.0 |
| 3 1 11 | 1.5046 | 61.59 | 2 | 740.4 | 13.4 | 116.7 | 24.8 |
| 3 3 −3 | 1.5025 | 61.69 | 2 | 363.0 | 3.2 | 60.2 | 6.6 |
| 1 3 11 | 1.5015 | 61.73 | 2 | 785.8 | 15.0 | 123.8 | 27.8 |
| 1 −1 17 | 1.4955 | 62.01 | 2 | 501.4 | 6.0 | 80.5 | 11.7 |
| 2 0 16 | 1.4950 | 62.03 | 2 | 453.3 | 4.9 | 78.3 | 11.0 |
| −1 1 17 | 1.4922 | 62.16 | 2 | 363.0 | 3.1 | 58.2 | 6.1 |
| 2 2 −15 | 1.4885 | 62.33 | 2 | 375.5 | 3.3 | 60.3 | 6.5 |
| 1 3 −10 | 1.4885 | 62.33 | 2 | 912.9 | 19.8 | 143.8 | 37.0 |
| 3 3 6 | 1.4882 | 62.34 | 2 | 534.9 | 6.8 | 85.2 | 13.0 |
| 3 1 −10 | 1.4874 | 62.38 | 2 | 829.5 | 16.3 | 130.0 | 30.2 |
| 2 −1 11 | 1.4873 | 62.38 | 2 | 539.0 | 6.9 | 87.8 | 13.8 |
| 3 3 −4 | 1.4863 | 62.43 | 2 | 550.8 | 7.2 | 85.7 | 13.1 |
| 3 0 6 | 1.4840 | 62.54 | 2 | 562.8 | 7.5 | 95.5 | 16.2 |
| −1 2 11 | 1.4839 | 62.55 | 2 | 582.9 | 8.0 | 99.7 | 17.7 |
| 0 3 −5 | 1.4819 | 62.64 | 2 | 653.0 | 10.0 | 110.6 | 21.7 |
| 3 0 −5 | 1.4814 | 62.66 | 2 | 472.4 | 5.2 | 86.3 | 13.2 |
| 2 3 −10 | 1.4802 | 62.72 | 2 | 642.2 | 9.7 | 105.7 | 19.8 |
| 3 2 −10 | 1.4798 | 62.74 | 2 | 504.4 | 6.0 | 86.4 | 13.2 |
| 1 −2 11 | 1.4737 | 63.03 | 2 | 567.9 | 7.5 | 98.2 | 17.0 |
| 3 2 12 | 1.4717 | 63.12 | 2 | 710.0 | 11.6 | 121.0 | 25.7 |
| −2 1 11 | 1.4709 | 63.16 | 2 | 580.7 | 7.8 | 97.3 | 16.6 |
| 2 3 12 | 1.4700 | 63.20 | 2 | 646.6 | 9.6 | 107.3 | 20.2 |
| 3 3 7 | 1.4695 | 63.23 | 2 | 345.7 | 2.8 | 56.3 | 5.5 |
| 2 1 18 | 1.4654 | 63.43 | 2 | 373.4 | 3.2 | 66.5 | 7.7 |
| 3 0 7 | 1.4638 | 63.50 | 2 | 294.2 | 2.0 | 57.0 | 5.7 |
| 1 2 18 | 1.4634 | 63.52 | 2 | 561.3 | 7.2 | 99.0 | 17.0 |
| 1 2 −17 | 1.4619 | 63.59 | 2 | 521.8 | 6.2 | 93.1 | 15.1 |
| 0 3 −6 | 1.4616 | 63.61 | 2 | 328.2 | 2.4 | 59.7 | 6.2 |
| 0 3 7 | 1.4610 | 63.64 | 2 | 622.0 | 8.8 | 108.5 | 20.4 |
| 3 0 −6 | 1.4609 | 63.64 | 2 | 363.8 | 3.0 | 62.0 | 6.7 |
| 2 1 −17 | 1.4607 | 63.65 | 2 | 324.7 | 2.4 | 58.4 | 5.9 |
| 0 0 21 | 1.4601 | 63.68 | 2 | 946.2 | 20.3 | 153.6 | 40.9 |
| 2 −1 12 | 1.4493 | 64.21 | 2 | 326.8 | 2.4 | 61.1 | 6.4 |
| −1 2 12 | 1.4459 | 64.38 | 2 | 342.1 | 2.6 | 62.9 | 6.8 |
| 3 3 −6 | 1.4458 | 64.39 | 2 | 395.6 | 3.5 | 63.6 | 6.9 |
| 3 2 −11 | 1.4421 | 64.58 | 2 | 400.2 | 3.5 | 72.3 | 8.9 |
| 2 0 17 | 1.4408 | 64.64 | 2 | 412.5 | 3.7 | 69.3 | 8.1 |
| 0 2 17 | 1.4375 | 64.81 | 2 | 353.1 | 2.7 | 63.3 | 6.8 |
| 2 2 −16 | 1.4347 | 64.95 | 2 | 327.7 | 2.3 | 58.7 | 5.8 |
| −2 1 12 | 1.4328 | 65.04 | 2 | 567.4 | 7.0 | 100.1 | 16.8 |
| 2 3 13 | 1.4322 | 65.07 | 2 | 426.5 | 3.9 | 77.9 | 10.2 |
| 2 −1 13 | 1.4111 | 66.17 | 2 | 399.2 | 3.3 | 74.5 | 9.1 |
| 2 1 19 | 1.4087 | 66.30 | 2 | 384.1 | 3.1 | 73.2 | 8.8 |
| 2 3 −12 | 1.4046 | 66.52 | 2 | 364.9 | 2.7 | 69.9 | 8.0 |
| 2 1 −18 | 1.4043 | 66.53 | 2 | 385.1 | 3.1 | 73.9 | 8.9 |
| 2 2 18 | 1.4039 | 66.55 | 2 | 357.9 | 2.6 | 80.1 | 10.4 |
| 0 2 −17 | 1.4039 | 66.55 | 2 | 294.6 | 1.8 | 66.9 | 7.3 |
| 2 0 −17 | 1.4015 | 66.68 | 2 | 481.2 | 4.8 | 102.1 | 16.9 |
| 2 0 18 | 1.3892 | 67.35 | 2 | 508.1 | 5.2 | 112.4 | 20.2 |
| 0 2 18 | 1.3861 | 67.52 | 2 | 682.9 | 9.3 | 141.8 | 32.1 |
| 2 2 −17 | 1.3835 | 67.66 | 2 | 636.6 | 8.1 | 134.6 | 28.8 |
| 2 2 19 | 1.3543 | 69.33 | 2 | 237.3 | 1.1 | 64.3 | 6.4 |
| 0 2 −18 | 1.3542 | 69.34 | 2 | 328.5 | 2.0 | 81.0 | 10.1 |

### Limits

Texture, absorption, anomalous scattering and diffuse scattering are left out.

DFT did not finish relaxing S5, so its peaks' angles, and their shifts in the learned potential's cell, are for a cell that isn't at DFT's minimum.

## Local structure and the atoms' vibrations of polymorph S5

The phonons here are calculated in the learned interatomic potential that was used for the structure search.

Total scattering and X-ray absorption fine structure see distances between atoms, blurred by vibration. Neighbours tend to move together, so the blur is less than their separate motions would give. For two atoms joined by the unit vector d, the mean square relative displacement is σ² = d·U₁·d + d·U₂·d − 2⟨(d·u₁)(d·u₂)⟩, where U is an atom's own mean square displacement and the last term is summed over all the phonons with their phases.

### Polymorph S5

The phonons are the learned potential's, from a supercell of 1911 atoms and a mesh of 14×14×2 wave vectors. Distances are those of its static structure, with no thermal expansion.

#### Near contacts

Each row is a set of contacts that symmetry makes equal, in the first shell of its two elements. Two elements are listed if their shortest distance is within 1.25 times the larger of their nearest-neighbour distances. A shell ends at the widest gap in their distances that begins within 1.35 times the shortest. σ² is in Å². The last column is the share of the two atoms' separate motion at 300 K that their moving together removes.

| Pair | Length (Å) | In the primitive cell | σ² at 20 K | σ² at 100 K | σ² at 200 K | σ² at 300 K | σ² at 450 K | σ² at 600 K | Correlation |
| --- | --- | --- | --- | --- | --- | --- | --- | --- | --- |
| Ga–Ga | 2.662 | 1 | 0.0026 | 0.0033 | 0.0050 | 0.0071 | 0.0104 | 0.0137 | 33% |
| Ga–Ga | 2.670 | 1 | 0.0026 | 0.0033 | 0.0051 | 0.0072 | 0.0105 | 0.0139 | 32% |
| Ga–Mo | 2.667 | 1 | 0.0019 | 0.0022 | 0.0031 | 0.0043 | 0.0062 | 0.0082 | 53% |
| Ga–Mo | 2.668 | 1 | 0.0019 | 0.0022 | 0.0032 | 0.0044 | 0.0063 | 0.0082 | 53% |
| Hf–Ga | 2.764 | 1 | 0.0018 | 0.0022 | 0.0035 | 0.0049 | 0.0071 | 0.0093 | 61% |
| Hf–Ga | 2.777 | 1 | 0.0018 | 0.0023 | 0.0036 | 0.0050 | 0.0073 | 0.0097 | 60% |
| Hf–Ga | 2.789 | 1 | 0.0019 | 0.0023 | 0.0036 | 0.0051 | 0.0074 | 0.0098 | 53% |
| Hf–Ga | 2.791 | 1 | 0.0019 | 0.0023 | 0.0036 | 0.0051 | 0.0075 | 0.0099 | 53% |
| Hf–Ga | 2.793 | 1 | 0.0019 | 0.0024 | 0.0037 | 0.0052 | 0.0075 | 0.0100 | 53% |
| Hf–Ga | 2.793 | 1 | 0.0018 | 0.0023 | 0.0036 | 0.0051 | 0.0074 | 0.0098 | 60% |
| Hf–Ga | 2.794 | 1 | 0.0019 | 0.0024 | 0.0037 | 0.0052 | 0.0076 | 0.0100 | 53% |
| Hf–Ga | 2.799 | 1 | 0.0019 | 0.0024 | 0.0037 | 0.0053 | 0.0077 | 0.0101 | 53% |
| Hf–Ga | 2.801 | 1 | 0.0019 | 0.0024 | 0.0037 | 0.0053 | 0.0077 | 0.0102 | 53% |
| Hf–Ga | 2.803 | 1 | 0.0019 | 0.0024 | 0.0038 | 0.0053 | 0.0078 | 0.0103 | 53% |
| Hf–Ga | 2.804 | 1 | 0.0019 | 0.0024 | 0.0038 | 0.0054 | 0.0078 | 0.0103 | 53% |
| Hf–Ga | 2.807 | 1 | 0.0019 | 0.0024 | 0.0038 | 0.0053 | 0.0078 | 0.0103 | 59% |
| Hf–Ga | 2.871 | 1 | 0.0020 | 0.0027 | 0.0044 | 0.0062 | 0.0091 | 0.0120 | 48% |
| Hf–Ga | 2.878 | 1 | 0.0021 | 0.0027 | 0.0044 | 0.0063 | 0.0092 | 0.0122 | 48% |
| Hf–Ga | 2.885 | 1 | 0.0021 | 0.0027 | 0.0044 | 0.0062 | 0.0091 | 0.0120 | 46% |
| Hf–Ga | 2.890 | 1 | 0.0021 | 0.0027 | 0.0044 | 0.0063 | 0.0092 | 0.0122 | 46% |
| Hf–Ga | 2.893 | 1 | 0.0021 | 0.0027 | 0.0044 | 0.0063 | 0.0093 | 0.0122 | 45% |
| Hf–Ga | 2.897 | 1 | 0.0021 | 0.0028 | 0.0045 | 0.0064 | 0.0093 | 0.0123 | 45% |
| Hf–Ga | 2.898 | 1 | 0.0021 | 0.0028 | 0.0045 | 0.0064 | 0.0094 | 0.0124 | 45% |
| Hf–Ga | 2.898 | 1 | 0.0021 | 0.0027 | 0.0044 | 0.0063 | 0.0092 | 0.0122 | 45% |
| Hf–Ga | 2.902 | 1 | 0.0021 | 0.0028 | 0.0045 | 0.0064 | 0.0094 | 0.0125 | 45% |
| Hf–Ga | 2.903 | 1 | 0.0021 | 0.0028 | 0.0045 | 0.0064 | 0.0094 | 0.0124 | 44% |
| Hf–Ga | 2.949 | 1 | 0.0023 | 0.0032 | 0.0054 | 0.0077 | 0.0114 | 0.0151 | 40% |
| Hf–Ga | 2.973 | 1 | 0.0023 | 0.0034 | 0.0057 | 0.0082 | 0.0121 | 0.0160 | 38% |
| Mo–Mo | 2.630 | 1 | 0.0024 | 0.0035 | 0.0058 | 0.0084 | 0.0124 | 0.0164 | 44% |
| Mo–Mo | 2.631 | 1 | 0.0018 | 0.0022 | 0.0034 | 0.0048 | 0.0069 | 0.0091 | 50% |
| Mo–Mo | 2.633 | 1 | 0.0018 | 0.0022 | 0.0034 | 0.0047 | 0.0068 | 0.0090 | 51% |
| Mo–Mo | 2.641 | 1 | 0.0018 | 0.0022 | 0.0034 | 0.0048 | 0.0070 | 0.0092 | 51% |
| Mo–Mo | 2.661 | 1 | 0.0019 | 0.0023 | 0.0036 | 0.0051 | 0.0074 | 0.0097 | 50% |
| Mo–Mo | 2.663 | 1 | 0.0019 | 0.0023 | 0.0036 | 0.0051 | 0.0074 | 0.0097 | 49% |
| Mo–Mo | 2.665 | 1 | 0.0019 | 0.0023 | 0.0036 | 0.0050 | 0.0073 | 0.0097 | 48% |
| Mo–Mo | 2.665 | 1 | 0.0019 | 0.0023 | 0.0036 | 0.0050 | 0.0073 | 0.0097 | 49% |
| Mo–Mo | 2.667 | 1 | 0.0019 | 0.0023 | 0.0036 | 0.0051 | 0.0074 | 0.0097 | 49% |
| Mo–Mo | 2.669 | 1 | 0.0019 | 0.0023 | 0.0035 | 0.0050 | 0.0072 | 0.0096 | 49% |
| Mo–Mo | 2.671 | 1 | 0.0019 | 0.0023 | 0.0036 | 0.0050 | 0.0073 | 0.0096 | 50% |
| Mo–Mo | 2.671 | 1 | 0.0019 | 0.0024 | 0.0036 | 0.0051 | 0.0074 | 0.0098 | 49% |
| Mo–Mo | 2.674 | 1 | 0.0019 | 0.0024 | 0.0036 | 0.0051 | 0.0075 | 0.0099 | 49% |
| Mo–Mo | 2.677 | 1 | 0.0019 | 0.0024 | 0.0037 | 0.0052 | 0.0075 | 0.0099 | 51% |
| Mo–Mo | 2.680 | 1 | 0.0019 | 0.0024 | 0.0037 | 0.0052 | 0.0076 | 0.0100 | 51% |
| Mo–Mo | 2.683 | 1 | 0.0019 | 0.0024 | 0.0036 | 0.0051 | 0.0075 | 0.0099 | 49% |
| Mo–Mo | 2.700 | 1 | 0.0019 | 0.0024 | 0.0037 | 0.0052 | 0.0076 | 0.0100 | 45% |
| Mo–Mo | 2.701 | 1 | 0.0019 | 0.0024 | 0.0037 | 0.0052 | 0.0076 | 0.0101 | 45% |
| Mo–Mo | 2.704 | 1 | 0.0027 | 0.0042 | 0.0073 | 0.0107 | 0.0158 | 0.0209 | 29% |
| Mo–Mo | 2.716 | 1 | 0.0019 | 0.0024 | 0.0038 | 0.0053 | 0.0077 | 0.0102 | 46% |
| Hf–Mo | 2.637 | 1 | 0.0015 | 0.0019 | 0.0030 | 0.0042 | 0.0062 | 0.0082 | 56% |
| Hf–Mo | 2.649 | 1 | 0.0015 | 0.0020 | 0.0031 | 0.0044 | 0.0064 | 0.0084 | 56% |
| Hf–Mo | 2.695 | 1 | 0.0015 | 0.0020 | 0.0032 | 0.0045 | 0.0066 | 0.0087 | 54% |
| Hf–Mo | 2.708 | 1 | 0.0015 | 0.0020 | 0.0032 | 0.0046 | 0.0067 | 0.0089 | 54% |
| Hf–Mo | 2.767 | 1 | 0.0019 | 0.0028 | 0.0047 | 0.0069 | 0.0101 | 0.0134 | 66% |
| Hf–Mo | 2.776 | 1 | 0.0019 | 0.0027 | 0.0046 | 0.0067 | 0.0098 | 0.0130 | 67% |
| Hf–Mo | 2.791 | 1 | 0.0021 | 0.0035 | 0.0061 | 0.0089 | 0.0132 | 0.0175 | 56% |
| Hf–Mo | 2.799 | 1 | 0.0015 | 0.0020 | 0.0031 | 0.0044 | 0.0064 | 0.0085 | 54% |
| Hf–Mo | 2.802 | 1 | 0.0015 | 0.0019 | 0.0029 | 0.0041 | 0.0059 | 0.0078 | 54% |
| Hf–Mo | 2.802 | 1 | 0.0015 | 0.0020 | 0.0031 | 0.0044 | 0.0064 | 0.0084 | 55% |
| Hf–Mo | 2.807 | 1 | 0.0022 | 0.0037 | 0.0065 | 0.0095 | 0.0140 | 0.0186 | 55% |
| Hf–Mo | 2.810 | 1 | 0.0017 | 0.0022 | 0.0036 | 0.0052 | 0.0076 | 0.0100 | 55% |
| Hf–Mo | 2.812 | 1 | 0.0017 | 0.0022 | 0.0036 | 0.0052 | 0.0076 | 0.0100 | 55% |
| Hf–Mo | 2.890 | 1 | 0.0023 | 0.0039 | 0.0070 | 0.0102 | 0.0151 | 0.0201 | 54% |
| Hf–Mo | 2.914 | 1 | 0.0024 | 0.0042 | 0.0074 | 0.0109 | 0.0161 | 0.0214 | 50% |
| Hf–Mo | 2.938 | 1 | 0.0026 | 0.0049 | 0.0089 | 0.0131 | 0.0195 | 0.0259 | 38% |
| Hf–Mo | 2.963 | 1 | 0.0026 | 0.0051 | 0.0093 | 0.0136 | 0.0202 | 0.0269 | 39% |
| Hf–Mo | 2.975 | 1 | 0.0022 | 0.0035 | 0.0061 | 0.0089 | 0.0132 | 0.0175 | 42% |
| Hf–Mo | 2.987 | 1 | 0.0022 | 0.0035 | 0.0062 | 0.0090 | 0.0133 | 0.0177 | 43% |
| Hf–Mo | 3.016 | 1 | 0.0018 | 0.0025 | 0.0041 | 0.0059 | 0.0087 | 0.0115 | 42% |
| Hf–Mo | 3.017 | 1 | 0.0018 | 0.0025 | 0.0042 | 0.0060 | 0.0089 | 0.0118 | 44% |
| Hf–Mo | 3.019 | 1 | 0.0018 | 0.0025 | 0.0042 | 0.0061 | 0.0089 | 0.0118 | 44% |
| Hf–Mo | 3.020 | 1 | 0.0018 | 0.0024 | 0.0040 | 0.0058 | 0.0085 | 0.0113 | 38% |
| Hf–Mo | 3.023 | 1 | 0.0019 | 0.0028 | 0.0048 | 0.0070 | 0.0103 | 0.0136 | 41% |
| Hf–Mo | 3.024 | 1 | 0.0018 | 0.0025 | 0.0042 | 0.0060 | 0.0088 | 0.0116 | 42% |
| Hf–Mo | 3.026 | 1 | 0.0018 | 0.0026 | 0.0042 | 0.0061 | 0.0090 | 0.0119 | 44% |
| Hf–Mo | 3.028 | 2 | 0.0019 | 0.0029 | 0.0049 | 0.0071 | 0.0105 | 0.0139 | 41% |
| Hf–Mo | 3.032 | 1 | 0.0018 | 0.0026 | 0.0043 | 0.0061 | 0.0090 | 0.0119 | 44% |
| Hf–Mo | 3.033 | 1 | 0.0023 | 0.0037 | 0.0065 | 0.0095 | 0.0141 | 0.0187 | 38% |
| Hf–Mo | 3.035 | 1 | 0.0019 | 0.0029 | 0.0049 | 0.0070 | 0.0104 | 0.0137 | 42% |
| Hf–Mo | 3.036 | 1 | 0.0019 | 0.0029 | 0.0049 | 0.0070 | 0.0104 | 0.0137 | 41% |
| Hf–Mo | 3.037 | 1 | 0.0018 | 0.0026 | 0.0044 | 0.0063 | 0.0092 | 0.0122 | 43% |
| Hf–Mo | 3.041 | 1 | 0.0023 | 0.0037 | 0.0066 | 0.0096 | 0.0142 | 0.0188 | 39% |
| Hf–Mo | 3.044 | 1 | 0.0019 | 0.0027 | 0.0045 | 0.0065 | 0.0096 | 0.0127 | 36% |
| Hf–Mo | 3.045 | 1 | 0.0018 | 0.0026 | 0.0044 | 0.0063 | 0.0093 | 0.0123 | 41% |
| Hf–Mo | 3.045 | 1 | 0.0019 | 0.0029 | 0.0049 | 0.0071 | 0.0104 | 0.0138 | 43% |
| Hf–Mo | 3.048 | 1 | 0.0018 | 0.0027 | 0.0044 | 0.0064 | 0.0094 | 0.0125 | 36% |
| Hf–Mo | 3.050 | 1 | 0.0019 | 0.0027 | 0.0045 | 0.0064 | 0.0095 | 0.0125 | 41% |
| Hf–Mo | 3.050 | 1 | 0.0019 | 0.0027 | 0.0045 | 0.0065 | 0.0096 | 0.0127 | 40% |
| Hf–Mo | 3.050 | 1 | 0.0019 | 0.0027 | 0.0046 | 0.0066 | 0.0097 | 0.0129 | 39% |
| Hf–Mo | 3.050 | 1 | 0.0019 | 0.0027 | 0.0045 | 0.0065 | 0.0095 | 0.0126 | 42% |
| Hf–Mo | 3.052 | 1 | 0.0019 | 0.0027 | 0.0046 | 0.0066 | 0.0098 | 0.0129 | 42% |
| Hf–Mo | 3.052 | 1 | 0.0019 | 0.0027 | 0.0045 | 0.0064 | 0.0095 | 0.0125 | 40% |
| Hf–Mo | 3.052 | 1 | 0.0019 | 0.0027 | 0.0046 | 0.0066 | 0.0097 | 0.0129 | 40% |
| Hf–Mo | 3.052 | 1 | 0.0018 | 0.0026 | 0.0044 | 0.0063 | 0.0093 | 0.0123 | 41% |
| Hf–Mo | 3.054 | 1 | 0.0019 | 0.0027 | 0.0045 | 0.0064 | 0.0095 | 0.0126 | 39% |
| Hf–Mo | 3.055 | 1 | 0.0019 | 0.0027 | 0.0046 | 0.0066 | 0.0097 | 0.0128 | 38% |
| Hf–Mo | 3.057 | 1 | 0.0019 | 0.0027 | 0.0046 | 0.0066 | 0.0098 | 0.0129 | 41% |
| Hf–Mo | 3.058 | 1 | 0.0018 | 0.0027 | 0.0044 | 0.0064 | 0.0094 | 0.0125 | 45% |
| Hf–Mo | 3.061 | 1 | 0.0019 | 0.0027 | 0.0046 | 0.0066 | 0.0097 | 0.0129 | 42% |
| Hf–Mo | 3.061 | 1 | 0.0019 | 0.0027 | 0.0046 | 0.0066 | 0.0097 | 0.0129 | 40% |
| Hf–Mo | 3.062 | 1 | 0.0019 | 0.0027 | 0.0046 | 0.0066 | 0.0098 | 0.0130 | 41% |
| Hf–Mo | 3.062 | 1 | 0.0018 | 0.0025 | 0.0042 | 0.0060 | 0.0088 | 0.0117 | 41% |
| Hf–Mo | 3.064 | 1 | 0.0019 | 0.0027 | 0.0046 | 0.0067 | 0.0098 | 0.0130 | 40% |
| Hf–Mo | 3.066 | 1 | 0.0019 | 0.0029 | 0.0050 | 0.0072 | 0.0106 | 0.0141 | 43% |
| Hf–Mo | 3.067 | 1 | 0.0019 | 0.0027 | 0.0046 | 0.0066 | 0.0097 | 0.0129 | 42% |
| Hf–Mo | 3.070 | 1 | 0.0019 | 0.0027 | 0.0045 | 0.0066 | 0.0097 | 0.0128 | 37% |
| Hf–Mo | 3.072 | 1 | 0.0019 | 0.0028 | 0.0048 | 0.0069 | 0.0101 | 0.0134 | 43% |
| Hf–Mo | 3.075 | 1 | 0.0018 | 0.0025 | 0.0042 | 0.0061 | 0.0089 | 0.0118 | 38% |
| Hf–Mo | 3.076 | 1 | 0.0018 | 0.0025 | 0.0042 | 0.0061 | 0.0089 | 0.0118 | 38% |
| Hf–Mo | 3.077 | 1 | 0.0019 | 0.0027 | 0.0045 | 0.0065 | 0.0096 | 0.0128 | 40% |
| Hf–Mo | 3.078 | 1 | 0.0019 | 0.0029 | 0.0049 | 0.0071 | 0.0105 | 0.0140 | 41% |
| Hf–Mo | 3.084 | 1 | 0.0019 | 0.0027 | 0.0046 | 0.0066 | 0.0098 | 0.0130 | 40% |
| Hf–Mo | 3.088 | 1 | 0.0019 | 0.0028 | 0.0046 | 0.0067 | 0.0099 | 0.0131 | 39% |
| Hf–Mo | 3.091 | 1 | 0.0019 | 0.0027 | 0.0046 | 0.0067 | 0.0098 | 0.0130 | 39% |
| Hf–Mo | 3.091 | 1 | 0.0019 | 0.0028 | 0.0047 | 0.0068 | 0.0100 | 0.0132 | 38% |
| Hf–Mo | 3.092 | 1 | 0.0019 | 0.0027 | 0.0046 | 0.0066 | 0.0098 | 0.0130 | 39% |
| Hf–Mo | 3.095 | 1 | 0.0019 | 0.0028 | 0.0046 | 0.0067 | 0.0098 | 0.0130 | 40% |
| Hf–Mo | 3.097 | 1 | 0.0019 | 0.0027 | 0.0046 | 0.0066 | 0.0097 | 0.0128 | 39% |
| Hf–Mo | 3.099 | 1 | 0.0019 | 0.0028 | 0.0047 | 0.0067 | 0.0099 | 0.0132 | 40% |
| Hf–Mo | 3.100 | 1 | 0.0019 | 0.0028 | 0.0047 | 0.0067 | 0.0099 | 0.0131 | 37% |
| Hf–Mo | 3.101 | 1 | 0.0019 | 0.0028 | 0.0047 | 0.0068 | 0.0100 | 0.0133 | 37% |
| Hf–Mo | 3.102 | 1 | 0.0019 | 0.0028 | 0.0047 | 0.0068 | 0.0100 | 0.0132 | 36% |
| Hf–Mo | 3.103 | 1 | 0.0019 | 0.0028 | 0.0048 | 0.0069 | 0.0101 | 0.0134 | 36% |
| Hf–Mo | 3.123 | 1 | 0.0019 | 0.0028 | 0.0048 | 0.0069 | 0.0102 | 0.0136 | 36% |
| Hf–Mo | 3.126 | 1 | 0.0020 | 0.0029 | 0.0050 | 0.0072 | 0.0107 | 0.0141 | 36% |
| Hf–Mo | 3.127 | 1 | 0.0020 | 0.0029 | 0.0049 | 0.0070 | 0.0104 | 0.0137 | 37% |
| Hf–Mo | 3.148 | 1 | 0.0020 | 0.0028 | 0.0048 | 0.0069 | 0.0102 | 0.0135 | 36% |
| Hf–Mo | 3.148 | 1 | 0.0020 | 0.0028 | 0.0048 | 0.0070 | 0.0103 | 0.0136 | 35% |
| Hf–Mo | 3.151 | 1 | 0.0019 | 0.0027 | 0.0044 | 0.0064 | 0.0094 | 0.0125 | 34% |
| Hf–Mo | 3.157 | 1 | 0.0023 | 0.0038 | 0.0067 | 0.0097 | 0.0144 | 0.0191 | 24% |
| Hf–Mo | 3.160 | 1 | 0.0020 | 0.0030 | 0.0051 | 0.0074 | 0.0109 | 0.0144 | 35% |
| Hf–Mo | 3.162 | 1 | 0.0023 | 0.0038 | 0.0066 | 0.0097 | 0.0143 | 0.0190 | 24% |
| Hf–Mo | 3.163 | 1 | 0.0019 | 0.0027 | 0.0045 | 0.0065 | 0.0095 | 0.0126 | 35% |
| Hf–Mo | 3.172 | 2 | 0.0019 | 0.0027 | 0.0046 | 0.0066 | 0.0098 | 0.0130 | 33% |
| Hf–Mo | 3.172 | 1 | 0.0023 | 0.0036 | 0.0062 | 0.0091 | 0.0135 | 0.0179 | 27% |
| Hf–Mo | 3.184 | 1 | 0.0023 | 0.0036 | 0.0063 | 0.0092 | 0.0137 | 0.0181 | 28% |
| Hf–Mo | 3.185 | 1 | 0.0019 | 0.0028 | 0.0047 | 0.0068 | 0.0100 | 0.0133 | 32% |
| Hf–Mo | 3.198 | 1 | 0.0019 | 0.0028 | 0.0048 | 0.0069 | 0.0102 | 0.0135 | 33% |
| Hf–Mo | 3.217 | 1 | 0.0020 | 0.0029 | 0.0049 | 0.0071 | 0.0105 | 0.0140 | 33% |
| Hf–Mo | 3.231 | 1 | 0.0020 | 0.0029 | 0.0049 | 0.0071 | 0.0105 | 0.0139 | 33% |
| Hf–Mo | 3.235 | 1 | 0.0020 | 0.0029 | 0.0050 | 0.0072 | 0.0107 | 0.0141 | 33% |
| Hf–Mo | 3.239 | 1 | 0.0025 | 0.0041 | 0.0072 | 0.0106 | 0.0157 | 0.0208 | 28% |
| Hf–Mo | 3.242 | 1 | 0.0025 | 0.0040 | 0.0071 | 0.0104 | 0.0155 | 0.0205 | 28% |
| Hf–Mo | 3.327 | 1 | 0.0024 | 0.0039 | 0.0070 | 0.0102 | 0.0151 | 0.0201 | 18% |
| Hf–Mo | 3.340 | 1 | 0.0024 | 0.0040 | 0.0070 | 0.0103 | 0.0153 | 0.0203 | 18% |
| Hf–Mo | 3.381 | 1 | 0.0025 | 0.0042 | 0.0075 | 0.0110 | 0.0163 | 0.0216 | 20% |
| Hf–Mo | 3.382 | 1 | 0.0025 | 0.0043 | 0.0076 | 0.0112 | 0.0166 | 0.0220 | 19% |
| Hf–Hf | 2.722 | 1 | 0.0013 | 0.0017 | 0.0027 | 0.0039 | 0.0057 | 0.0075 | 54% |

Where a shell is narrow, a measurement sees its thermal σ² and the static variance of its lengths added together. By kind, and split at any gap of over 0.2 Å, these are:

| Pair | Contacts in the primitive cell | Mean length (Å) | Static variance (Å²) | Thermal σ² at 20 K (Å²) | At 300 K | Range of lengths (Å) | Range of σ² at 300 K |
| --- | --- | --- | --- | --- | --- | --- | --- |
| Ga–Ga | 2 | 2.666 | 0.0000 | 0.0026 | 0.0072 | 2.662 to 2.670 | 0.0071 to 0.0072 |
| Ga–Mo | 2 | 2.667 | 0.0000 | 0.0019 | 0.0043 | 2.667 to 2.668 | 0.0043 to 0.0044 |
| Hf–Ga | 24 | 2.848 | 0.0035 | 0.0020 | 0.0059 | 2.764 to 2.973 | 0.0049 to 0.0082 |
| Mo–Mo | 20 | 2.670 | 0.0005 | 0.0020 | 0.0055 | 2.630 to 2.716 | 0.0047 to 0.0107 |
| Hf–Mo | 100 | 3.049 | 0.0201 | 0.0020 | 0.0072 | 2.637 to 3.382 | 0.0041 to 0.0136 |
| Hf–Hf | 1 | 2.722 | 0.0000 | 0.0013 | 0.0039 | 2.722 to 2.722 | 0.0039 to 0.0039 |

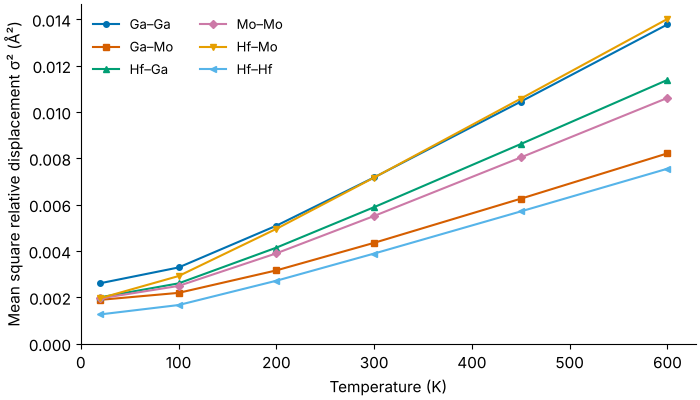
The mean σ² of each kind of near contact in S5. A stiff bond has a small value that rises slowly.

#### Pair distribution

Every pair within 13.5 Å adds a Gaussian of variance σ² at its distance. With ρᵢⱼ(r) the pairs of two elements per Å and per atom, each counted from both of its atoms, ρ the atoms per Å³ and w an element's weight, G(r) = Σ wᵢ·wⱼ·ρᵢⱼ(r)/(⟨w⟩²·r) − 4πr·ρ. Here ρ = 1/19.461. For X-rays w is taken as the atomic number, and for neutrons it is the natural element's scattering length in pymatgen's table. At 300 K, in 1/Å²:

| r (Å) | X-rays | neutrons |
| --- | --- | --- |
| 1.20 | −0.77 | −0.77 |
| 1.30 | −0.84 | −0.84 |
| 1.40 | −0.90 | −0.90 |
| 1.50 | −0.97 | −0.97 |
| 1.60 | −1.03 | −1.03 |
| 1.70 | −1.10 | −1.10 |
| 1.80 | −1.16 | −1.16 |
| 1.90 | −1.23 | −1.23 |
| 2.00 | −1.29 | −1.29 |
| 2.10 | −1.36 | −1.36 |
| 2.20 | −1.42 | −1.42 |
| 2.30 | −1.49 | −1.49 |
| 2.40 | −1.55 | −1.54 |
| 2.50 | −1.49 | −1.40 |
| 2.60 | −0.59 | 0.08 |
| 2.70 | 0.59 | 1.70 |
| 2.80 | 1.10 | 1.96 |
| 2.90 | 1.54 | 1.97 |
| 3.00 | 4.04 | 4.14 |
| 3.10 | 5.74 | 5.43 |
| 3.20 | 4.04 | 3.31 |
| 3.30 | 3.34 | 2.23 |
| 3.40 | 2.07 | 1.09 |
| 3.50 | 0.58 | −0.10 |
| 3.60 | −0.66 | −1.07 |
| 3.70 | −1.63 | −1.82 |
| 3.80 | −2.17 | −2.24 |
| 3.90 | −2.44 | −2.46 |
| 4.00 | −2.57 | −2.57 |
| 4.10 | −2.64 | −2.64 |
| 4.20 | −2.69 | −2.68 |
| 4.30 | −2.69 | −2.67 |
| 4.40 | −2.54 | −2.40 |
| 4.50 | −1.93 | −1.47 |
| 4.60 | −0.79 | 0.16 |
| 4.70 | 0.29 | 1.34 |
| 4.80 | 2.18 | 2.98 |
| 4.90 | 3.30 | 3.82 |
| 5.00 | 1.62 | 1.85 |
| 5.10 | 0.92 | 0.62 |
| 5.20 | 2.30 | 1.47 |
| 5.30 | 3.88 | 3.05 |
| 5.40 | 1.99 | 1.46 |
| 5.50 | −1.23 | −1.48 |
| 5.60 | −2.25 | −2.23 |
| 5.70 | −2.37 | −2.01 |
| 5.80 | −2.09 | −1.63 |
| 5.90 | −1.46 | −1.24 |
| 6.00 | 0.13 | 0.08 |
| 6.10 | 2.98 | 2.70 |
| 6.20 | 5.05 | 4.37 |
| 6.30 | 3.90 | 2.92 |
| 6.40 | 0.93 | 0.14 |
| 6.50 | −1.57 | −1.97 |
| 6.60 | −3.04 | −3.20 |
| 6.70 | −3.62 | −3.65 |
| 6.80 | −3.77 | −3.55 |
| 6.90 | −3.57 | −3.00 |
| 7.00 | −2.28 | −1.22 |
| 7.10 | 0.40 | 1.81 |
| 7.20 | 2.90 | 3.97 |
| 7.30 | 2.85 | 3.30 |
| 7.40 | 1.31 | 1.26 |
| 7.50 | 0.19 | −0.24 |
| 7.60 | −0.60 | −1.10 |
| 7.70 | −1.12 | −1.49 |
| 7.80 | −1.35 | −1.55 |
| 7.90 | −1.07 | −0.89 |
| 8.00 | 0.39 | 0.88 |

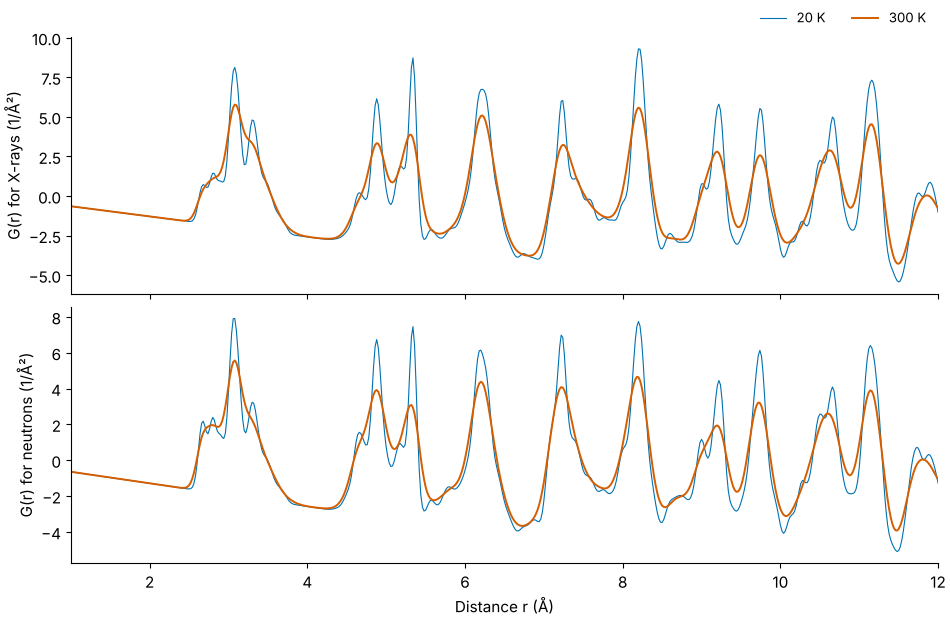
The reduced pair distribution function of S5 at 20 and 300 K, weighted for X-rays and for neutrons. The peaks' widths come from harmonic vibration alone, with no instrument's blur.

#### Kinetic energies and isotopes

An atom's kinetic energy K is half of its share of every mode's energy, and its mean force constant is its mass times its mean square angular frequency. K exceeds the classical 3kT/2 by an amount that, when hot, goes as the force constant over the mass, so among one element's sites the stiffest draws the heavy isotopes most. Modes too soft to count elsewhere are given their classical energy here. For a nominal isotope one unit heavier than the element's mean mass m, whether or not it has one, ln β = (K/kT − 3/2)/(m + 1), to first order in the mass. For the first site below at 300 K that is (41.279/25.852 − 1.5)/(69.72 + 1) = 1.37×10⁻³. Between two phases at equilibrium the difference of their 1000 ln β is the vibrational part of the fractionation, per thousand. In the heaviest elements the nucleus's size matters more.

| Element | Atoms | Nearest neighbour (Å) | K at 20 K (meV) | K at 300 K | K at 600 K | Force constant (N/m) | 1000 ln β at 300 K | At 600 K |
| --- | --- | --- | --- | --- | --- | --- | --- | --- |
| Ga | 1 | 2.662 | 16.688 | 41.279 | 78.821 | 140 | 1.37 | 0.35 |
| Ga | 1 | 2.662 | 16.684 | 41.279 | 78.820 | 140 | 1.37 | 0.35 |
| Ga | 1 | 2.667 | 17.831 | 41.688 | 79.031 | 164 | 1.59 | 0.40 |
| Mo | 1 | 2.665 | 15.990 | 41.084 | 78.721 | 178 | 0.92 | 0.23 |
| Mo | 1 | 2.631 | 15.875 | 41.069 | 78.714 | 177 | 0.91 | 0.23 |
| Mo | 1 | 2.631 | 15.885 | 41.072 | 78.716 | 177 | 0.92 | 0.23 |
| Mo | 1 | 2.663 | 15.747 | 41.015 | 78.686 | 173 | 0.89 | 0.23 |
| Mo | 1 | 2.665 | 15.848 | 41.045 | 78.701 | 175 | 0.90 | 0.23 |
| Mo | 1 | 2.665 | 15.877 | 41.053 | 78.706 | 175 | 0.91 | 0.23 |
| Mo | 1 | 2.667 | 13.147 | 40.457 | 78.404 | 129 | 0.67 | 0.17 |
| Mo | 1 | 2.633 | 15.901 | 41.077 | 78.718 | 177 | 0.92 | 0.23 |
| Mo | 1 | 2.661 | 15.752 | 41.016 | 78.687 | 173 | 0.89 | 0.23 |
| Mo | 1 | 2.661 | 15.877 | 41.051 | 78.704 | 175 | 0.91 | 0.23 |
| Mo | 1 | 2.630 | 13.419 | 40.490 | 78.420 | 132 | 0.68 | 0.17 |
| Mo | 1 | 2.630 | 13.407 | 40.495 | 78.423 | 132 | 0.68 | 0.17 |
| Hf | 1 | 2.898 | 9.897 | 39.680 | 78.009 | 128 | 0.19 | 0.05 |
| Hf | 1 | 2.885 | 9.840 | 39.672 | 78.005 | 127 | 0.19 | 0.05 |
| Hf | 1 | 2.897 | 9.753 | 39.653 | 77.995 | 125 | 0.19 | 0.05 |
| Hf | 1 | 2.819 | 10.103 | 39.761 | 78.050 | 140 | 0.21 | 0.05 |
| Hf | 1 | 2.793 | 9.806 | 39.707 | 78.023 | 133 | 0.20 | 0.05 |
| Hf | 1 | 2.832 | 10.224 | 39.766 | 78.053 | 141 | 0.21 | 0.05 |
| Hf | 1 | 2.893 | 9.759 | 39.655 | 77.996 | 125 | 0.19 | 0.05 |
| Hf | 1 | 2.789 | 9.853 | 39.718 | 78.029 | 134 | 0.20 | 0.05 |
| Hf | 1 | 2.949 | 9.556 | 39.613 | 77.975 | 119 | 0.18 | 0.05 |
| Hf | 1 | 2.871 | 9.716 | 39.654 | 77.996 | 125 | 0.19 | 0.05 |
| Hf | 1 | 2.938 | 9.594 | 39.619 | 77.978 | 120 | 0.18 | 0.05 |
| Hf | 1 | 2.883 | 10.220 | 39.787 | 78.064 | 144 | 0.22 | 0.05 |
| Hf | 1 | 2.767 | 9.510 | 39.655 | 77.997 | 125 | 0.19 | 0.05 |
| Hf | 1 | 2.882 | 10.158 | 39.774 | 78.057 | 142 | 0.21 | 0.05 |
| Hf | 1 | 2.878 | 9.818 | 39.675 | 78.006 | 128 | 0.19 | 0.05 |
| Hf | 1 | 2.764 | 9.665 | 39.685 | 78.012 | 129 | 0.20 | 0.05 |
| Hf | 1 | 3.067 | 9.499 | 39.595 | 77.966 | 116 | 0.18 | 0.04 |
| Hf | 1 | 3.067 | 9.517 | 39.596 | 77.967 | 116 | 0.18 | 0.04 |
| Hf | 1 | 3.099 | 10.011 | 39.682 | 78.010 | 129 | 0.19 | 0.05 |
| Hf | 1 | 3.120 | 10.232 | 39.726 | 78.032 | 135 | 0.20 | 0.05 |
| Hf | 1 | 2.722 | 9.272 | 39.608 | 77.973 | 118 | 0.18 | 0.04 |
| Hf | 1 | 2.722 | 9.789 | 39.730 | 78.035 | 136 | 0.21 | 0.05 |
| Hf | 1 | 2.799 | 11.792 | 40.120 | 78.233 | 192 | 0.29 | 0.07 |
| Hf | 1 | 2.637 | 11.213 | 40.030 | 78.187 | 179 | 0.27 | 0.07 |

### Limits

The motion is harmonic, so the peaks are symmetric. These values have no error bar of their own. The list of Hf–Hf contacts stops at a gap after 2.722 Å. The next, at 2.819 Å, is still a close one, so the count doesn't give the coordination number.

## Optical properties of Hf8GaMo4 in polymorph S5

It is one ordered structure, in space group P1.

#### Set-up

The cell has 39 atoms, and these vectors in Å, which fix the axes x, y and z and all fractional coordinates: a₁ = (5.2990, 0.0024, -0.0070); a₂ = (2.6284, 4.6026, 0.0099); a₃ = (1.4741, 0.8394, 30.6156). The ground state is that of r²SCAN+rVV10 in VASP, at 600 eV on a 7×7×1 mesh, with 495 valence electrons.

```
       N       E                     dE             d eps       ncg     rms          rms(c)
DAV:   1    -0.149808774569E+04   -0.14981E+04   -0.16203E-03 20835   0.538E-02    0.239E-01
DAV:   2    -0.149812220543E+04   -0.34460E-01   -0.23327E-01 23700   0.493E-01    0.114E+00
DAV:   3    -0.149808696861E+04    0.35237E-01   -0.31537E-01 21600   0.594E-01    0.453E-01
DAV:   4    -0.149808843525E+04   -0.14666E-02   -0.56006E-03 20325   0.152E-01    0.223E-01
DAV:   5    -0.149808796631E+04    0.46893E-03   -0.15220E-02 19440   0.141E-01    0.252E-01
DAV:   6    -0.149808765552E+04    0.31079E-03   -0.27052E-03 18090   0.703E-02    0.171E-01
DAV:   7    -0.149808773991E+04   -0.84395E-04   -0.26740E-03 15795   0.647E-02    0.167E-01
DAV:   8    -0.149808784609E+04   -0.10617E-03   -0.18440E-03 16305   0.722E-02    0.161E-01
DAV:   9    -0.149808794699E+04   -0.10090E-03   -0.29307E-03 17640   0.927E-02    0.152E-01
DAV:  10    -0.149808757125E+04    0.37574E-03   -0.20950E-03 18135   0.746E-02    0.625E-02
DAV:  11    -0.149808754785E+04    0.23403E-04   -0.31135E-04 15210   0.357E-02    0.542E-02
DAV:  12    -0.149808754882E+04   -0.96845E-06   -0.10106E-04 11460   0.182E-02
   1 F= -.14980875E+04 E0= -.14980022E+04  d E =-.170686E+00
```

Its density was then held while many empty bands were found on other meshes. ε₂ is the sum of the squared dipoles of all the vertical transitions at each energy, broadened by Gaussians of 0.2 eV, and ε₁ follows from it by the Kramers–Kronig relation. This treats electrons and holes as independent, so it has no excitons, no local fields and no transitions that need a phonon. These are the optical run's main settings.

```
ENCUT = 600
NBANDS = 462
ISMEAR = 0
SIGMA = 0.2
METAGGA = R2SCAN
LUSE_VDW = True
BPARAM = 11.95
CPARAM = 0.0093
ICHARG = 11
LOPTICS = True
OMEGAMAX = 120
NEDOS = 12001
CSHIFT = 0.01
```

#### Convergence

Bands cross the Fermi level, so there is no gap, and the free electrons screen light with a plasma energy ωp, which their velocities at the Fermi level set. The run has no spin. Magnetic order or a larger cell, which it doesn't allow, could open a gap. A run is complete up to its top band's lowest level, measured from the Fermi level, and VASP rounds the number of bands up to suit its processors.

On the 2×2×2 mesh VASP gives this tensor of ωp², in eV²:

```
 plasma frequency squared (from intraband transitions)
       0.000      -0.000       0.000
      -0.000       0.000      -0.000
       0.000      -0.000       0.000
```

On the 3×3×2 mesh VASP gives this tensor of ωp², in eV²:

```
 plasma frequency squared (from intraband transitions)
       3.796      -0.043      -0.036
      -0.043       3.056       0.085
      -0.036       0.085       0.485
```

On the 4×4×2 mesh VASP gives this tensor of ωp², in eV²:

```
 plasma frequency squared (from intraband transitions)
       5.594       0.169       0.027
       0.169       4.845      -0.056
       0.027      -0.056       0.340
```

| Mesh | Distinct points | Bands | Complete to (eV) | ωp² along x (eV²) | Along y | Along z |
| --- | --- | --- | --- | --- | --- | --- |
| 2×2×2 | 8 | 480 | 17.03 | 0.00 | 0.00 | 0.00 |
| 3×3×2 | 10 | 480 | 16.81 | 3.80 | 3.06 | 0.48 |
| 4×4×2 | 20 | 480 | 16.8 | 5.59 | 4.84 | 0.34 |

A metal's sums are rough, so the meshes are averaged. Symmetry cancels the velocity at every point of the 2×2×2 mesh, so its ωp² is left out of the mean, and it takes the others'. The free electrons add −ωp² / (ω (ω + iγ)) to the tensor, with an assumed damping γ of 0.1 eV. VASP's mean ωp² is 3.019 eV², whose root is 1.74 eV.

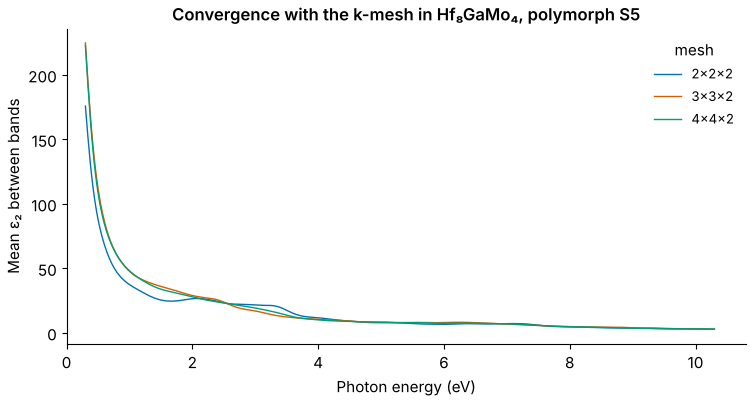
The mean ε₂ of transitions between bands on each k-mesh, as calculated, with no shift and no further smoothing.

#### The spectrum

 These are rows of VASP's imaginary part, every 0.1 eV and then every 0.5, on the 4×4×2 mesh, which has only the transitions between bands.

```
  frequency dependent IMAGINARY DIELECTRIC FUNCTION (independent particle, no local field effects) density-density
     E(ev)      X         Y         Z
    0.100000  245.729635  237.661920  168.396490
    0.200000  310.468097  305.071404  223.580366
    0.300000  238.100355  242.675222  188.187506
    0.400000  154.468737  165.824489  137.586501
    0.500000  106.368737  117.186152  103.014912
    0.600000   83.737192   89.036445   81.726426
    0.700000   71.905952   70.683875   67.761956
    0.800000   63.623672   58.538338   58.474383
    0.900000   56.639761   51.410421   51.805692
    1.000000   50.892298   47.261919   46.348489
    1.100000   46.575673   44.187778   41.756526
    1.200000   43.399380   41.529204   37.792932
    1.300000   40.845517   39.267347   34.142576
    1.400000   38.692404   37.540690   30.899135
    1.500000   36.878347   36.383109   28.422836
    1.600000   35.250841   35.525648   26.843433
    1.700000   33.655060   34.564716   25.981670
    1.800000   31.996815   33.286138   25.563972
    1.900000   30.340498   31.746707   25.269698
    2.000000   28.809255   30.055774   24.854376
    2.100000   27.408405   28.371696   24.329848
    2.200000   26.237502   26.915442   23.779732
    2.300000   25.432942   25.708810   23.173055
    2.400000   24.781049   24.568552   22.527636
    2.500000   24.001470   23.429199   21.972209
    2.600000   23.177964   22.393730   21.511569
    2.700000   22.454637   21.555914   20.925901
    2.800000   21.744642   20.920581   20.063438
    2.900000   20.904056   20.360221   19.116974
    3.000000   19.838104   19.671046   18.363271
    3.100000   18.564291   18.757048   17.764373
    3.200000   17.272919   17.707815   17.047943
    3.300000   16.076831   16.624492   16.069454
    3.400000   14.831328   15.417776   14.927778
    3.500000   13.447531   14.007891   13.813767
    3.600000   12.142410   12.617383   12.857902
    3.700000   11.185355   11.531406   12.085793
    3.800000   10.628515   10.795804   11.447705
    3.900000   10.323026   10.292421   10.867668
    4.000000   10.053021    9.878002   10.346557
    4.100000    9.699684    9.463028   10.006052
    4.200000    9.292460    9.061486    9.926464
    4.300000    8.898709    8.722927   10.018495
    4.400000    8.550570    8.443564   10.121820
    4.500000    8.270083    8.211025   10.074093
    4.600000    8.080158    8.064256    9.767548
    4.700000    7.980777    8.024794    9.302555
    4.800000    7.949168    8.029034    8.902547
    4.900000    7.958727    7.997594    8.680581
    5.000000    7.992203    7.921883    8.593838
    5.100000    8.028201    7.851174    8.537652
    5.200000    8.024018    7.801825    8.474887
    5.300000    7.966946    7.736173    8.439277
    5.400000    7.920820    7.657322    8.430957
    5.500000    7.924574    7.614432    8.404077
    5.600000    7.879233    7.592198    8.331293
    5.700000    7.670233    7.502995    8.249262
    5.800000    7.357692    7.316117    8.217041
    5.900000    7.090775    7.128585    8.243905
    6.000000    6.937243    7.061491    8.310815
    6.100000    6.904730    7.120328    8.379995
    6.200000    6.971533    7.210153    8.372202
    6.300000    7.069008    7.268302    8.234477
    6.400000    7.149118    7.323653    7.985350
    6.500000    7.219863    7.413880    7.678439
    6.600000    7.276773    7.508913    7.356160
    6.700000    7.303259    7.561496    7.030416
    6.800000    7.316980    7.547637    6.726995
    6.900000    7.336115    7.444089    6.497868
    7.000000    7.326869    7.258136    6.354390
    7.100000    7.222833    7.026579    6.250661
    7.200000    7.005080    6.753847    6.139053
    7.300000    6.723929    6.431795    6.009325
    7.400000    6.412700    6.085888    5.859287
    7.500000    6.059053    5.761370    5.653858
    7.600000    5.686876    5.483197    5.377223
    7.700000    5.366841    5.238792    5.101016
    7.800000    5.125870    5.019217    4.913237
    7.900000    4.927977    4.859794    4.816418
    8.000000    4.750711    4.793237    4.761463
    8.100000    4.597798    4.779694    4.720739
    8.200000    4.453730    4.733802    4.690218
    8.300000    4.301089    4.626082    4.661406
    8.400000    4.137701    4.491723    4.613082
    8.500000    3.968955    4.350461    4.526186
    8.600000    3.820999    4.204299    4.399644
    8.700000    3.716038    4.061587    4.251864
    8.800000    3.632578    3.913223    4.109448
    8.900000    3.543458    3.750046    3.981477
    9.000000    3.472601    3.599033    3.850825
    9.100000    3.459225    3.497433    3.703566
    9.200000    3.488490    3.453916    3.539279
    9.300000    3.500151    3.439141    3.358359
    9.400000    3.465770    3.400958    3.172486
    9.500000    3.415400    3.312300    3.011488
    9.600000    3.371142    3.215180    2.905260
    9.700000    3.329586    3.186901    2.866517
    9.800000    3.295558    3.239172    2.876826
    9.900000    3.266369    3.297019    2.888894
   10.000000    3.225958    3.290850    2.875671
   10.100000    3.175327    3.212582    2.852792
   10.200000    3.132821    3.093384    2.823211
   10.300000    3.097070    2.973922    2.752629
   10.500000    2.970169    2.822551    2.473297
   11.000000    2.648203    2.521914    2.254782
   11.500000    2.149144    2.222450    2.083165
   12.000000    1.700031    1.727781    1.904283
   12.500000    1.430251    1.468576    1.643695
   13.000000    1.458269    1.435102    1.558085
   13.500000    1.551284    1.533135    1.538569
   14.000000    1.407683    1.436167    1.388631
   14.500000    1.195558    1.208714    1.261501
   15.000000    1.052053    1.064353    1.187109
   15.500000    0.962285    0.978078    1.098866
   16.000000    0.954547    0.992883    1.087138
   16.500000    0.829057    0.864416    1.117621
```

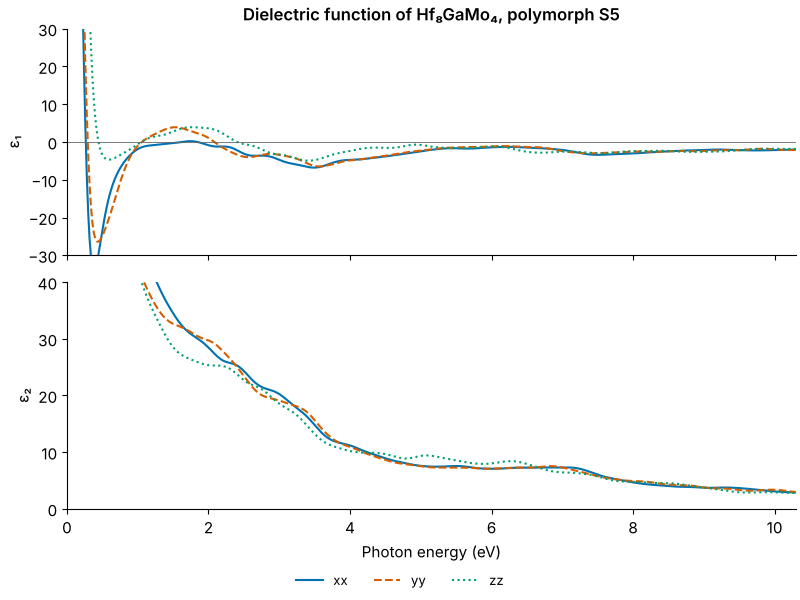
The real (top) and imaginary (bottom) diagonal parts of the dielectric tensor from independent transitions in r²SCAN+rVV10, with the free electrons' term. It is drawn from 0.1 eV, with the scales cut.

The table gives the tensor that results, in the axes above, each value as a mean over 0.02 eV. The complex index is n + ik = √ε, the absorption coefficient is α = 4πk/λ, and the reflectance face on is |(√ε − 1)/(√ε + 1)|². In the table n, k and α are those of the mean of the tensor's diagonal, and R is the mean over its three principal polarisations.

| Energy (eV) | ε₁ xx | ε₁ yy | ε₁ zz | ε₂ xx | ε₂ yy | ε₂ zz | n | k | α (1/µm) | R (%) |
| --- | --- | --- | --- | --- | --- | --- | --- | --- | --- | --- |
| 0.2 | 58.67 | 74.31 | 147.05 | 332.28 | 308.05 | 232.52 | 14.123 | 10.301 | 20.88 | 83.1 |
| 0.3 | -18.64 | -3.15 | 47.15 | 233.32 | 225.35 | 195.13 | 10.643 | 10.238 | 31.13 | 82.3 |
| 0.4 | -33.42 | -25.58 | 6.48 | 150.04 | 152.62 | 141.19 | 8.108 | 9.124 | 36.99 | 80.5 |
| 0.5 | -23.51 | -24.86 | -3.41 | 104.82 | 108.38 | 103.51 | 6.697 | 7.881 | 39.94 | 77.9 |
| 0.6 | -14.22 | -19.87 | -4.67 | 82.43 | 81.47 | 80.63 | 5.899 | 6.908 | 42.01 | 75.3 |
| 0.7 | -8.79 | -13.78 | -4.02 | 69.34 | 64.14 | 65.83 | 5.393 | 6.160 | 43.70 | 72.7 |
| 0.8 | -5.51 | -8.00 | -2.96 | 60.37 | 53.48 | 55.61 | 5.063 | 5.579 | 45.23 | 70.2 |
| 0.9 | -3.33 | -3.72 | -1.85 | 53.84 | 47.08 | 48.08 | 4.836 | 5.134 | 46.84 | 68.0 |
| 1.0 | -1.90 | -1.05 | -0.60 | 48.99 | 42.88 | 42.42 | 4.669 | 4.794 | 48.59 | 66.1 |
| 1.1 | -1.15 | 0.58 | 0.56 | 45.25 | 39.69 | 38.37 | 4.533 | 4.533 | 50.54 | 64.5 |
| 1.2 | -0.88 | 1.68 | 1.28 | 42.02 | 37.08 | 35.38 | 4.408 | 4.329 | 52.65 | 63.2 |
| 1.3 | -0.70 | 2.61 | 1.63 | 39.11 | 34.97 | 32.80 | 4.291 | 4.151 | 54.70 | 62.0 |
| 1.4 | -0.48 | 3.42 | 2.05 | 36.63 | 33.49 | 30.43 | 4.196 | 3.993 | 56.66 | 60.8 |
| 1.5 | -0.30 | 3.88 | 2.76 | 34.51 | 32.64 | 28.52 | 4.128 | 3.863 | 58.73 | 59.9 |
| 1.6 | -0.07 | 3.76 | 3.48 | 32.70 | 32.14 | 27.31 | 4.074 | 3.769 | 61.13 | 59.2 |
| 1.7 | 0.18 | 3.19 | 3.86 | 31.35 | 31.55 | 26.62 | 4.022 | 3.710 | 63.92 | 58.7 |
| 1.8 | 0.15 | 2.55 | 3.89 | 30.41 | 30.78 | 26.10 | 3.961 | 3.673 | 67.02 | 58.4 |
| 1.9 | -0.28 | 1.95 | 3.78 | 29.55 | 30.15 | 25.63 | 3.894 | 3.653 | 70.34 | 58.2 |
| 2.0 | -0.86 | 1.06 | 3.61 | 28.45 | 29.71 | 25.33 | 3.816 | 3.646 | 73.91 | 58.1 |
| 2.1 | -1.20 | -0.23 | 3.17 | 27.18 | 29.01 | 25.27 | 3.724 | 3.645 | 77.59 | 58.1 |
| 2.2 | -1.20 | -1.47 | 2.28 | 26.19 | 27.86 | 25.19 | 3.625 | 3.643 | 81.23 | 58.2 |
| 2.3 | -1.38 | -2.48 | 1.10 | 25.74 | 26.53 | 24.72 | 3.518 | 3.647 | 85.02 | 58.3 |
| 2.4 | -2.15 | -3.34 | 0.04 | 25.31 | 25.06 | 23.77 | 3.388 | 3.647 | 88.71 | 58.4 |
| 2.5 | -3.10 | -3.91 | -0.55 | 24.30 | 23.41 | 22.69 | 3.246 | 3.614 | 91.58 | 58.2 |
| 2.6 | -3.60 | -4.00 | -0.90 | 22.97 | 21.77 | 21.95 | 3.129 | 3.552 | 93.61 | 57.8 |
| 2.7 | -3.64 | -3.66 | -1.52 | 21.87 | 20.49 | 21.45 | 3.044 | 3.494 | 95.60 | 57.4 |
| 2.8 | -3.65 | -3.25 | -2.38 | 21.24 | 19.78 | 20.68 | 2.975 | 3.456 | 98.08 | 57.1 |
| 2.9 | -4.02 | -3.15 | -3.03 | 20.84 | 19.44 | 19.58 | 2.902 | 3.438 | 101.06 | 57.1 |
| 3.0 | -4.73 | -3.40 | -3.34 | 20.25 | 19.10 | 18.55 | 2.815 | 3.427 | 104.22 | 57.2 |
| 3.1 | -5.39 | -3.74 | -3.63 | 19.29 | 18.67 | 17.77 | 2.720 | 3.414 | 107.26 | 57.3 |
| 3.2 | -5.81 | -4.16 | -4.12 | 18.24 | 18.26 | 16.99 | 2.621 | 3.401 | 110.31 | 57.5 |
| 3.3 | -6.18 | -4.83 | -4.68 | 17.28 | 17.80 | 15.92 | 2.506 | 3.392 | 113.46 | 57.9 |
| 3.4 | -6.61 | -5.70 | -4.95 | 16.16 | 16.97 | 14.57 | 2.362 | 3.366 | 116.00 | 58.2 |
| 3.5 | -6.79 | -6.35 | -4.80 | 14.77 | 15.64 | 13.21 | 2.207 | 3.294 | 116.86 | 58.1 |
| 3.6 | -6.49 | -6.46 | -4.30 | 13.40 | 14.14 | 12.10 | 2.081 | 3.175 | 115.85 | 57.3 |
| 3.7 | -5.87 | -6.14 | -3.67 | 12.39 | 12.88 | 11.35 | 2.007 | 3.042 | 114.08 | 56.0 |
| 3.8 | -5.26 | -5.64 | -3.14 | 11.82 | 11.97 | 10.88 | 1.973 | 2.928 | 112.76 | 54.6 |
| 3.9 | -4.87 | -5.17 | -2.73 | 11.50 | 11.36 | 10.51 | 1.956 | 2.843 | 112.39 | 53.4 |
| 4.0 | -4.74 | -4.87 | -2.35 | 11.18 | 10.91 | 10.18 | 1.935 | 2.780 | 112.71 | 52.6 |
| 4.1 | -4.67 | -4.69 | -1.96 | 10.71 | 10.42 | 9.97 | 1.905 | 2.721 | 113.06 | 51.8 |
| 4.2 | -4.50 | -4.47 | -1.66 | 10.19 | 9.89 | 9.90 | 1.879 | 2.660 | 113.23 | 51.1 |
| 4.3 | -4.29 | -4.19 | -1.53 | 9.73 | 9.42 | 9.88 | 1.858 | 2.605 | 113.53 | 50.5 |
| 4.4 | -4.08 | -3.92 | -1.51 | 9.31 | 9.02 | 9.81 | 1.834 | 2.556 | 114.01 | 49.9 |
| 4.5 | -3.84 | -3.66 | -1.56 | 8.90 | 8.62 | 9.64 | 1.806 | 2.506 | 114.32 | 49.2 |
| 4.6 | -3.57 | -3.35 | -1.56 | 8.54 | 8.26 | 9.33 | 1.780 | 2.447 | 114.11 | 48.3 |
| 4.7 | -3.30 | -3.01 | -1.35 | 8.25 | 8.01 | 8.99 | 1.767 | 2.382 | 113.46 | 47.2 |
| 4.8 | -3.05 | -2.73 | -0.98 | 7.99 | 7.85 | 8.87 | 1.773 | 2.323 | 112.99 | 46.1 |
| 4.9 | -2.77 | -2.52 | -0.72 | 7.75 | 7.70 | 9.05 | 1.789 | 2.282 | 113.32 | 45.3 |
| 5.0 | -2.48 | -2.33 | -0.78 | 7.57 | 7.52 | 9.33 | 1.801 | 2.259 | 114.49 | 44.8 |
| 5.1 | -2.20 | -2.09 | -1.08 | 7.47 | 7.35 | 9.41 | 1.800 | 2.243 | 115.94 | 44.3 |
| 5.2 | -1.96 | -1.84 | -1.36 | 7.43 | 7.27 | 9.24 | 1.795 | 2.223 | 117.17 | 43.8 |
| 5.3 | -1.77 | -1.65 | -1.51 | 7.44 | 7.26 | 9.00 | 1.793 | 2.204 | 118.38 | 43.4 |
| 5.4 | -1.66 | -1.52 | -1.60 | 7.50 | 7.27 | 8.76 | 1.790 | 2.191 | 119.89 | 43.1 |
| 5.5 | -1.66 | -1.44 | -1.65 | 7.54 | 7.26 | 8.53 | 1.782 | 2.182 | 121.61 | 42.9 |
| 5.6 | -1.73 | -1.39 | -1.64 | 7.49 | 7.25 | 8.28 | 1.768 | 2.170 | 123.18 | 42.8 |
| 5.7 | -1.75 | -1.36 | -1.55 | 7.33 | 7.21 | 8.07 | 1.752 | 2.151 | 124.25 | 42.5 |
| 5.8 | -1.67 | -1.33 | -1.42 | 7.16 | 7.14 | 7.94 | 1.745 | 2.125 | 124.93 | 42.1 |
| 5.9 | -1.53 | -1.26 | -1.29 | 7.08 | 7.08 | 7.92 | 1.750 | 2.103 | 125.74 | 41.6 |
| 6.0 | -1.42 | -1.16 | -1.21 | 7.06 | 7.06 | 8.00 | 1.763 | 2.091 | 127.15 | 41.3 |
| 6.1 | -1.34 | -1.09 | -1.24 | 7.07 | 7.11 | 8.18 | 1.779 | 2.095 | 129.51 | 41.2 |
| 6.2 | -1.29 | -1.09 | -1.47 | 7.13 | 7.19 | 8.35 | 1.787 | 2.115 | 132.92 | 41.6 |
| 6.3 | -1.31 | -1.16 | -1.85 | 7.21 | 7.25 | 8.39 | 1.777 | 2.144 | 136.88 | 42.2 |
| 6.4 | -1.39 | -1.25 | -2.26 | 7.25 | 7.26 | 8.23 | 1.749 | 2.166 | 140.53 | 42.8 |
| 6.5 | -1.47 | -1.31 | -2.59 | 7.25 | 7.25 | 7.91 | 1.716 | 2.176 | 143.35 | 43.3 |
| 6.6 | -1.54 | -1.36 | -2.78 | 7.25 | 7.28 | 7.51 | 1.687 | 2.177 | 145.63 | 43.6 |
| 6.7 | -1.64 | -1.45 | -2.85 | 7.27 | 7.38 | 7.11 | 1.665 | 2.180 | 148.01 | 43.9 |
| 6.8 | -1.78 | -1.69 | -2.79 | 7.28 | 7.50 | 6.76 | 1.641 | 2.187 | 150.71 | 44.3 |
| 6.9 | -1.93 | -2.06 | -2.65 | 7.27 | 7.48 | 6.51 | 1.614 | 2.195 | 153.54 | 44.7 |
| 7.0 | -2.10 | -2.42 | -2.54 | 7.28 | 7.28 | 6.42 | 1.585 | 2.206 | 156.51 | 45.2 |
| 7.1 | -2.38 | -2.66 | -2.54 | 7.28 | 6.99 | 6.37 | 1.550 | 2.220 | 159.77 | 45.8 |
| 7.2 | -2.75 | -2.82 | -2.62 | 7.17 | 6.69 | 6.29 | 1.504 | 2.234 | 163.04 | 46.6 |
| 7.3 | -3.10 | -2.94 | -2.73 | 6.88 | 6.38 | 6.17 | 1.446 | 2.240 | 165.72 | 47.4 |
| 7.4 | -3.34 | -3.00 | -2.88 | 6.46 | 6.05 | 5.99 | 1.382 | 2.232 | 167.37 | 48.1 |
| 7.5 | -3.41 | -2.97 | -3.00 | 6.02 | 5.73 | 5.70 | 1.319 | 2.206 | 167.67 | 48.5 |
| 7.6 | -3.36 | -2.89 | -3.00 | 5.64 | 5.47 | 5.34 | 1.267 | 2.165 | 166.79 | 48.4 |
| 7.7 | -3.27 | -2.80 | -2.86 | 5.36 | 5.28 | 5.03 | 1.232 | 2.121 | 165.51 | 48.0 |
| 7.8 | -3.21 | -2.72 | -2.67 | 5.13 | 5.11 | 4.86 | 1.209 | 2.081 | 164.50 | 47.5 |
| 7.9 | -3.15 | -2.63 | -2.52 | 4.88 | 4.97 | 4.78 | 1.192 | 2.046 | 163.85 | 47.0 |
| 8.0 | -3.05 | -2.54 | -2.44 | 4.65 | 4.89 | 4.74 | 1.180 | 2.018 | 163.60 | 46.5 |
| 8.1 | -2.92 | -2.53 | -2.41 | 4.46 | 4.84 | 4.68 | 1.168 | 1.996 | 163.86 | 46.3 |
| 8.2 | -2.79 | -2.57 | -2.38 | 4.31 | 4.75 | 4.61 | 1.152 | 1.977 | 164.29 | 46.1 |
| 8.3 | -2.67 | -2.60 | -2.34 | 4.19 | 4.58 | 4.55 | 1.136 | 1.956 | 164.52 | 45.9 |
| 8.4 | -2.57 | -2.56 | -2.33 | 4.10 | 4.40 | 4.54 | 1.123 | 1.936 | 164.79 | 45.6 |
| 8.5 | -2.48 | -2.48 | -2.39 | 4.00 | 4.27 | 4.51 | 1.110 | 1.919 | 165.31 | 45.5 |
| 8.6 | -2.38 | -2.39 | -2.49 | 3.91 | 4.19 | 4.43 | 1.097 | 1.904 | 165.97 | 45.3 |
| 8.7 | -2.28 | -2.37 | -2.58 | 3.87 | 4.16 | 4.27 | 1.083 | 1.893 | 166.88 | 45.3 |
| 8.8 | -2.23 | -2.41 | -2.61 | 3.84 | 4.10 | 4.08 | 1.064 | 1.884 | 168.03 | 45.5 |
| 8.9 | -2.20 | -2.46 | -2.61 | 3.78 | 3.94 | 3.91 | 1.037 | 1.870 | 168.65 | 45.7 |
| 9.0 | -2.12 | -2.41 | -2.60 | 3.71 | 3.75 | 3.74 | 1.012 | 1.844 | 168.24 | 45.7 |
| 9.1 | -2.03 | -2.29 | -2.58 | 3.69 | 3.62 | 3.57 | 0.999 | 1.816 | 167.51 | 45.2 |
| 9.2 | -2.00 | -2.20 | -2.53 | 3.73 | 3.58 | 3.39 | 0.993 | 1.797 | 167.56 | 44.9 |
| 9.3 | -2.04 | -2.19 | -2.46 | 3.75 | 3.56 | 3.21 | 0.981 | 1.786 | 168.37 | 45.0 |
| 9.4 | -2.10 | -2.21 | -2.35 | 3.71 | 3.46 | 3.04 | 0.961 | 1.772 | 168.84 | 45.2 |
| 9.5 | -2.16 | -2.17 | -2.19 | 3.64 | 3.31 | 2.91 | 0.941 | 1.748 | 168.34 | 45.0 |
| 9.6 | -2.21 | -2.04 | -2.02 | 3.54 | 3.19 | 2.85 | 0.930 | 1.719 | 167.26 | 44.4 |
| 9.7 | -2.24 | -1.89 | -1.88 | 3.41 | 3.18 | 2.87 | 0.931 | 1.694 | 166.54 | 43.5 |
| 9.8 | -2.23 | -1.81 | -1.82 | 3.29 | 3.26 | 2.91 | 0.937 | 1.682 | 167.07 | 43.0 |
| 9.9 | -2.20 | -1.85 | -1.81 | 3.17 | 3.35 | 2.92 | 0.935 | 1.681 | 168.71 | 43.1 |
| 10.0 | -2.16 | -1.97 | -1.81 | 3.06 | 3.35 | 2.89 | 0.923 | 1.682 | 170.48 | 43.5 |
| 10.1 | -2.10 | -2.08 | -1.81 | 2.97 | 3.26 | 2.86 | 0.903 | 1.677 | 171.68 | 43.8 |
| 10.2 | -2.03 | -2.14 | -1.82 | 2.91 | 3.10 | 2.83 | 0.884 | 1.667 | 172.32 | 44.1 |
| 10.5 | -1.98 | -1.99 | -1.85 | 2.79 | 2.80 | 2.52 | 0.833 | 1.623 | 172.77 | 44.4 |
| 11.0 | -1.81 | -1.98 | -1.59 | 2.53 | 2.45 | 2.27 | 0.780 | 1.550 | 172.76 | 43.9 |
| 11.5 | -2.04 | -1.84 | -1.44 | 2.05 | 1.97 | 2.05 | 0.677 | 1.494 | 174.11 | 46.2 |
| 12.0 | -1.59 | -1.46 | -1.27 | 1.58 | 1.62 | 1.80 | 0.618 | 1.349 | 164.13 | 44.4 |
| 12.5 | -1.25 | -1.21 | -1.04 | 1.50 | 1.53 | 1.57 | 0.616 | 1.243 | 157.52 | 40.7 |
| 13.0 | -0.94 | -0.92 | -0.81 | 1.35 | 1.40 | 1.55 | 0.632 | 1.136 | 149.68 | 36.2 |
| 13.5 | -0.80 | -0.77 | -0.75 | 1.63 | 1.59 | 1.68 | 0.719 | 1.137 | 155.57 | 32.3 |
| 14.0 | -0.96 | -0.89 | -0.89 | 1.55 | 1.55 | 1.49 | 0.659 | 1.162 | 164.82 | 35.7 |
| 14.5 | -1.02 | -0.96 | -0.77 | 1.27 | 1.29 | 1.23 | 0.568 | 1.113 | 163.63 | 38.5 |
| 15.0 | -0.83 | -0.85 | -0.66 | 1.09 | 1.13 | 1.18 | 0.546 | 1.040 | 158.14 | 37.1 |
| 15.5 | -0.75 | -0.74 | -0.57 | 1.01 | 1.02 | 1.11 | 0.533 | 0.983 | 154.49 | 35.8 |
| 16.0 | -0.72 | -0.68 | -0.49 | 0.95 | 0.96 | 1.07 | 0.522 | 0.950 | 154.03 | 35.3 |
| 16.5 | -0.62 | -0.64 | -0.51 | 0.80 | 0.84 | 1.10 | 0.499 | 0.917 | 153.37 | 35.9 |

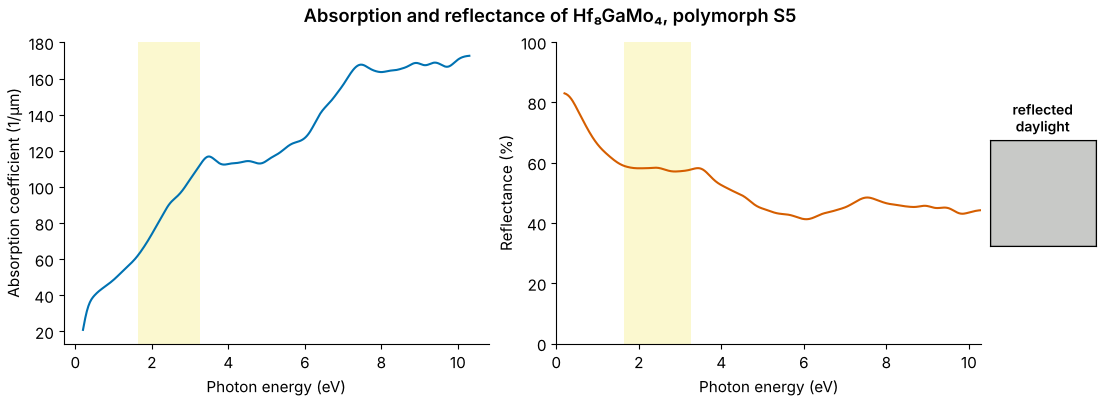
The absorption coefficient of the mean permittivity (left), and the reflectance face on as a mean over polarisations, smoothed by 0.05 eV (middle). Yellow marks the visible range. The square is the colour of reflected daylight.

Reflected daylight has the CIELAB coordinates L* 81, a* 0, b* 1, which is light grey.

#### Energy loss and films

A fast electron loses energy in proportion to −Im(1/ε), which peaks at a plasmon, where ε₁ passes through zero. A peak at which ε₁ stays far from zero comes from transitions between bands, and the main plasmon can lie above the range shown. Local fields, which are left out, move such peaks. The curve is highest near the end of its range, and isn't reliable there, since local fields can damp such a rise strongly and the calculated bands are running out.

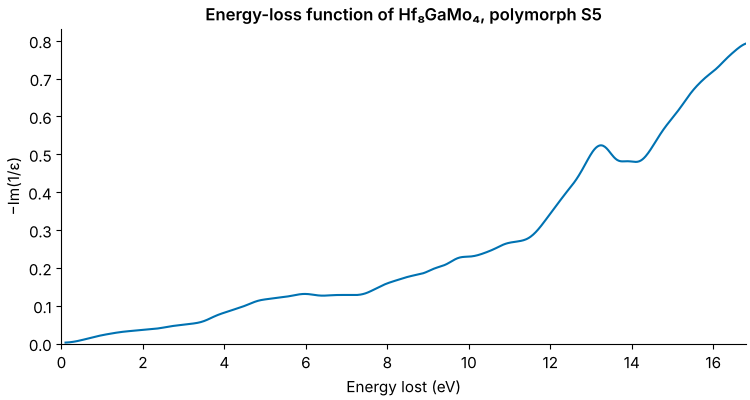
The loss function of the mean permittivity, as fast electrons would see it at small angles, smoothed by 0.1 eV.

A free-standing film of thickness d passes the share |(1 − r²) e^(iδ) / (1 − r² e^(2iδ))|² of the light, with r = (√ε − 1)/(√ε + 1) and δ = 2π √ε d/λ. The table gives it in %, for the mean permittivity.

| Wavelength (nm) | 5 nm | 20 nm | 50 nm |
| --- | --- | --- | --- |
| 193 | 37.0 | 4.7 | 0.1 |
| 248 | 42.5 | 7.4 | 0.3 |
| 355 | 35.1 | 5.0 | 0.2 |
| 405 | 32.7 | 5.0 | 0.2 |
| 486 | 32.9 | 5.6 | 0.4 |
| 589 | 33.7 | 6.3 | 0.7 |
| 656 | 35.3 | 7.1 | 1.0 |
| 1064 | 40.2 | 9.0 | 1.8 |
| 1550 | 40.3 | 9.0 | 1.8 |
| 2500 | 35.6 | 7.1 | 1.4 |

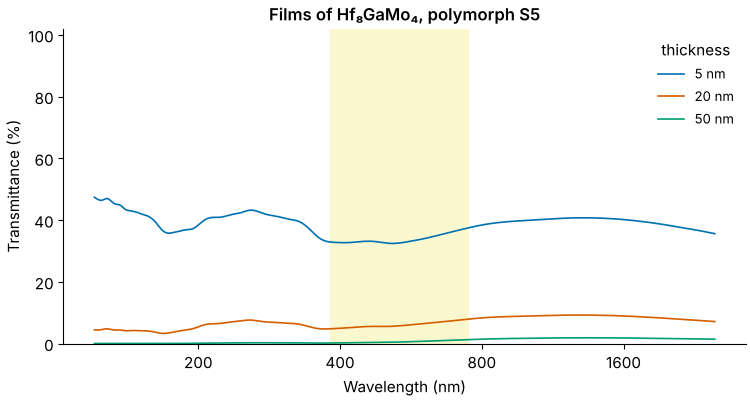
The transmittance of free-standing films of fine grains. Yellow marks the visible range.

#### Error bars

Each value was found again on each mesh alone. Its error bar is their standard deviation. The meshes are close to each other, and all have the same count along a₃, so that covers only part of the sampling's error, and not the smearing, the functional or the assumed damping.

|  | Value | 2×2×2 | 3×3×2 | 4×4×2 | ± |
| --- | --- | --- | --- | --- | --- |
| Plasma energy of the free electrons, as a root mean square (eV) | 1.74 | left out | 1.56 | 1.90 | 0.23 |
| Least principal plasma energy (eV) | 0.64 | left out | 0.69 | 0.58 | 0.08 |
| Greatest principal plasma energy (eV) | 2.17 | left out | 1.95 | 2.37 | 0.30 |
| Reflectance at 193 nm (%) | 42.9 | 40.9 | 44.7 | 43.0 | 1.9 |
| Reflectance at 450 nm (%) | 57.2 | 54.6 | 60.2 | 58.2 | 2.8 |
| Reflectance at 589 nm (%) | 58.1 | 55.4 | 60.0 | 59.3 | 2.5 |
| Reflectance at 1550 nm (%) | 70.2 | 67.4 | 71.2 | 71.4 | 2.2 |

#### Limits

The filling is smeared by 0.2 eV, which lowers the plasma energy of a band not much wider than that. The error bars don't cover it.

Along an axis with only two k-points symmetry can cancel the velocity, so VASP's plasma energy along it is probably too low, and a value near zero isn't a result.

The plasma energy isn't converged with the k-mesh, and so neither is the infrared.

n, k, α, the loss function and the films use the plain mean of ε, which is rough wherever ε₁ has unlike signs along the axes.

Further known sources of error: the mesh of k-points or wave vectors.

## Electron–phonon coupling and superconductivity of Hf8GaMo4 in polymorph S5

Structure: S5 (P1), 39 atoms

Phonons scatter a metal's electrons between states at the Fermi level, and the strength λ of that scattering sets their extra mass and whether they pair. It is λ = N Σ ⟨|∂H/∂q|²⟩/ω², summed over the modes of a supercell, where N is its density of states for one spin, q is a mode's mass-weighted amplitude, and the mean is over pairs of states at the Fermi level.

The modes are sorted by frequency into groups. A group's modes are displaced together, each by A/ω with a random sign, so that the mean square change ΔH of the Hamiltonian is A² times the group's sum, apart from cross terms that average out over patterns of signs. A is set so that no atom moves by more than 0.04 Å. VASP calculates each arrangement forward and reversed. Its Hamiltonian is rebuilt among the states at rest within 2 eV of the Fermi level, from its levels and the overlaps of the smooth orbitals, and ΔH is half the difference of the two.

Gaussians stand for the Fermi surface, and their width is their standard deviation. S is the weighted sum of |ΔH|² over pairs of different states, and P their weight. Pairs that lie too close in wave vector for the supercell to tell apart have the rest of the weight, n² − P, where n is the mesh's own density of states. They take D, the variance of the states' own shifts. So the mean square is [S + (n² − P) D]/n², or S/P where P exceeds n².

The modes are those of the learned potential PET-MAD. The same runs correct their stiffness: r is DFT's restoring work on a group, −Σ F·u over the atoms' forces and displacements, over the potential's, which is A² for each mode. A group's coupling is then λ = N × mean square/(A² r), and its frequency is the potential's times √r.

### The density of states

The electron density of the primitive cell of 39 atoms was converged on a mesh of 6×6×1, in r²SCAN+rVV10:

```
ENCUT = 500
EDIFF = 3.9e-06
NBANDS = 283
ISMEAR = 0
SIGMA = 0.15
METAGGA = R2SCAN
LUSE_VDW = True
BPARAM = 11.95
CPARAM = 0.0093
ISYM = -1
```

```
       N       E                     dE             d eps       ncg     rms          rms(c)
DAV:   1    -0.162417116963E+04   -0.16242E+04   -0.28719E+02 16035   0.418E+01    0.165E+02
DAV:   2    -0.176042402778E+04   -0.13625E+03   -0.20406E+03 17355   0.813E+01    0.271E+02
DAV:   3    -0.169538029317E+04    0.65044E+02   -0.64079E+02 14775   0.370E+01    0.207E+02
DAV:   4    -0.158443662258E+04    0.11094E+03   -0.14853E+03 16530   0.708E+01    0.256E+02
DAV:   5    -0.161112798546E+04   -0.26691E+02   -0.28470E+02 14325   0.252E+01    0.175E+02
DAV:   6    -0.152263025032E+04    0.88498E+02   -0.25749E+02 17160   0.330E+01    0.187E+02
DAV:   7    -0.151783766720E+04    0.47926E+01   -0.50579E+01 14775   0.109E+01    0.156E+02
DAV:   8    -0.151307837428E+04    0.47593E+01   -0.14162E+02 16275   0.175E+01    0.158E+02
DAV:   9    -0.152171333093E+04   -0.86350E+01   -0.12051E+02 16815   0.187E+01    0.174E+02
DAV:  10    -0.150611237980E+04    0.15601E+02   -0.73728E+01 15315   0.130E+01    0.174E+02
DAV:  11    -0.150699270603E+04   -0.88033E+00   -0.22491E+01 15150   0.877E+00    0.183E+02
DAV:  12    -0.150847595545E+04   -0.14832E+01   -0.11065E+01 15915   0.614E+00    0.182E+02
DAV:  13    -0.150888878636E+04   -0.41283E+00   -0.43475E+00 15150   0.351E+00    0.184E+02
DAV:  14    -0.150913890709E+04   -0.25012E+00   -0.76544E-01 15585   0.158E+00    0.185E+02
DAV:  15    -0.151034701796E+04   -0.12081E+01   -0.38221E-01 15750   0.120E+00    0.190E+02
DAV:  16    -0.151769338036E+04   -0.73464E+01   -0.42827E+00 16005   0.416E+00    0.208E+02
DAV:  17    -0.151843841090E+04   -0.74503E+00   -0.81005E-01 15750   0.174E+00    0.215E+02
DAV:  18    -0.152539175120E+04   -0.69533E+01   -0.30604E+00 16245   0.386E+00    0.230E+02
DAV:  19    -0.152589473763E+04   -0.50299E+00   -0.43532E-01 15780   0.126E+00    0.233E+02
DAV:  20    -0.152606184474E+04   -0.16711E+00   -0.50707E-02 17550   0.442E-01    0.233E+02
DAV:  21    -0.152610159602E+04   -0.39751E-01   -0.61131E-02 15675   0.475E-01    0.230E+02
DAV:  22    -0.153303586027E+04   -0.69343E+01   -0.20352E+00 16815   0.338E+00    0.246E+02
DAV:  23    -0.152371688680E+04    0.93190E+01   -0.29595E+00 16425   0.418E+00    0.220E+02
DAV:  24    -0.152245257887E+04    0.12643E+01   -0.53567E-01 16095   0.150E+00    0.211E+02
DAV:  25    -0.151750771271E+04    0.49449E+01   -0.14511E+00 17040   0.286E+00    0.195E+02
DAV:  26    -0.150484198437E+04    0.12666E+02   -0.15018E+01 16530   0.819E+00    0.144E+02
DAV:  27    -0.150401827793E+04    0.82371E+00   -0.23997E+00 14535   0.267E+00    0.130E+02
DAV:  28    -0.150043623114E+04    0.35820E+01   -0.51396E+00 16065   0.460E+00    0.109E+02
DAV:  29    -0.150037067411E+04    0.65557E-01   -0.74685E-01 15165   0.150E+00    0.106E+02
DAV:  30    -0.150005234490E+04    0.31833E+00   -0.28274E-01 16110   0.105E+00    0.101E+02
DAV:  31    -0.149934202041E+04    0.71032E+00   -0.13185E+00 15945   0.234E+00    0.803E+01
DAV:  32    -0.149910608397E+04    0.23594E+00   -0.47805E-01 16035   0.139E+00    0.703E+01
DAV:  33    -0.149899088324E+04    0.11520E+00   -0.10246E-01 14955   0.669E-01    0.626E+01
DAV:  34    -0.149887323512E+04    0.11765E+00   -0.13196E-01 16425   0.718E-01    0.603E+01
DAV:  35    -0.149878889954E+04    0.84336E-01   -0.39714E-02 14580   0.420E-01    0.577E+01
DAV:  36    -0.149859904417E+04    0.18986E+00   -0.13342E+00 16065   0.222E+00    0.415E+01
DAV:  37    -0.149895968519E+04   -0.36064E+00   -0.10278E+00 16170   0.180E+00    0.344E+01
DAV:  38    -0.149895994388E+04   -0.25869E-03   -0.76771E-02 13950   0.561E-01    0.339E+01
DAV:  39    -0.149893467809E+04    0.25266E-01   -0.19975E-02 15975   0.263E-01    0.316E+01
DAV:  40    -0.149897710067E+04   -0.42423E-01   -0.15362E-01 15075   0.671E-01    0.228E+01
DAV:  41    -0.149881174827E+04    0.16535E+00   -0.14803E-01 15015   0.711E-01    0.193E+01
DAV:  42    -0.149859964719E+04    0.21210E+00   -0.16761E-01 15690   0.836E-01    0.163E+01
DAV:  43    -0.149850911608E+04    0.90531E-01   -0.53942E-02 15690   0.495E-01    0.163E+01
DAV:  44    -0.149849391484E+04    0.15201E-01   -0.37724E-02 15375   0.356E-01    0.139E+01
DAV:  45    -0.149838931860E+04    0.10460E+00   -0.41645E-02 15360   0.432E-01    0.140E+01
DAV:  46    -0.149830602195E+04    0.83297E-01   -0.35184E-02 15480   0.361E-01    0.134E+01
DAV:  47    -0.149799316117E+04    0.31286E+00   -0.12880E+00 15870   0.220E+00    0.460E+00
DAV:  48    -0.149803630327E+04   -0.43142E-01   -0.13275E-01 12930   0.717E-01    0.614E+00
DAV:  49    -0.149801285449E+04    0.23449E-01   -0.31695E-02 15840   0.318E-01    0.542E+00
DAV:  50    -0.149799244694E+04    0.20408E-01   -0.28610E-02 15285   0.357E-01    0.464E+00
DAV:  51    -0.149797830634E+04    0.14141E-01   -0.25925E-02 15735   0.341E-01    0.325E+00
DAV:  52    -0.149797272076E+04    0.55856E-02   -0.38336E-02 14970   0.349E-01    0.255E+00
DAV:  53    -0.149797759599E+04   -0.48752E-02   -0.15176E-02 14910   0.283E-01    0.280E+00
DAV:  54    -0.149797616756E+04    0.14284E-02   -0.24612E-03 14475   0.114E-01    0.246E+00
DAV:  55    -0.149797211635E+04    0.40512E-02   -0.48160E-03 15840   0.160E-01    0.184E+00
DAV:  56    -0.149796945961E+04    0.26567E-02   -0.10328E-02 16170   0.230E-01    0.106E+00
DAV:  57    -0.149796925691E+04    0.20270E-03   -0.33811E-03 15480   0.150E-01    0.638E-01
DAV:  58    -0.149796927323E+04   -0.16322E-04   -0.15829E-03 16755   0.107E-01    0.542E-01
DAV:  59    -0.149796928077E+04   -0.75322E-05   -0.24757E-04 14250   0.431E-02    0.620E-01
DAV:  60    -0.149796918176E+04    0.99006E-04   -0.81362E-04 16050   0.659E-02    0.867E-01
DAV:  61    -0.149796916897E+04    0.12792E-04   -0.14206E-04 14790   0.340E-02    0.732E-01
DAV:  62    -0.149796914587E+04    0.23101E-04   -0.13432E-04 14700   0.309E-02    0.650E-01
DAV:  63    -0.149796914559E+04    0.27379E-06   -0.39214E-05 10995   0.189E-02    0.608E-01
DAV:  64    -0.149796913380E+04    0.11796E-04   -0.23545E-05 10515   0.132E-02    0.573E-01
DAV:  65    -0.149796912266E+04    0.11132E-04   -0.10355E-05  8070   0.133E-02    0.521E-01
DAV:  66    -0.149796911639E+04    0.62742E-05   -0.89715E-06  8010   0.962E-03    0.492E-01
DAV:  67    -0.149796911153E+04    0.48589E-05   -0.48068E-05 12030   0.161E-02    0.492E-01
DAV:  68    -0.149796911181E+04   -0.28266E-06   -0.37782E-06  6375   0.780E-03
   1 F= -.14979691E+04 E0= -.14977802E+04  d E =-.377894E+00
 E-fermi :   9.3778
```

With that density and the kinetic-energy density held, the levels were found again on a mesh of 11×11×2, where the electrons fill them to 9.3791 eV. That mesh gives:

| Gaussians' width (eV) | States per eV, spin and cell at the Fermi level |
| --- | --- |
| 0.05 | 16.7468 |
| 0.1 | 17.0593 |
| 0.15 | 17.4570 |
| 0.2 | 17.7401 |
| 0.3 | 18.0971 |

With Gaussians of 0.1 eV, from −1 to +1 eV about the Fermi level in steps of 0.05 eV, it is:

```
29.469 28.235 26.967 25.913 25.221 24.912 24.957 25.304 25.819 26.258 26.366 26.043 25.401 24.648 23.912 23.174 22.321 21.252 19.953 18.500 17.059 15.845 14.998 14.475 14.092 13.713 13.350 13.079 12.903 12.723 12.428 11.985 11.440 10.899 10.515 10.434 10.685 11.141 11.634 12.093 12.565
```

λ and the Sommerfeld coefficient take the density of states at 0.15 eV, 0.895 per eV and atom.

### The main supercell, of 39 atoms

Its vectors are 5.30, 5.30 and 30.66 Å long. The potential's phonons, in THz, are:

```
0.43i 0.44 0.58 0.59 0.67 0.89 1.06 1.13 1.15 1.17 1.21 1.34 1.44 1.47 1.77 1.81
1.89 1.99 2.19 2.23 2.26 2.29 2.35 2.64 2.66 2.72 2.73 2.76 2.77 2.82 2.84 2.85
2.86 2.89 2.90 2.92 2.95 2.96 3.00 3.02 3.05 3.14 3.17 3.18 3.20 3.26 3.27 3.28
3.30 3.31 3.32 3.34 3.36 3.38 3.44 3.46 3.47 3.52 3.54 3.56 3.62 3.65 3.66 3.67
3.69 3.70 3.75 3.75 3.76 3.78 3.80 3.97 3.97 4.10 4.12 4.20 4.32 4.33 4.53 4.55
4.62 4.66 4.74 4.75 4.81 4.83 4.99 5.04 5.07 5.10 5.12 5.14 5.14 5.18 5.21 5.22
5.22 5.23 5.25 5.31 5.31 5.57 5.75 5.79 6.05 6.26 6.38 6.70 6.73 6.85 6.87 7.09
7.49 7.57
```

| Group | Modes | From (THz) | To (THz) | Geometric mean (THz) | Share on Ga | Share on Mo | Share on Hf |
| --- | --- | --- | --- | --- | --- | --- | --- |
| 1 | 5 | 0.44 | 0.89 | 0.62 | 0.04 | 0.18 | 0.78 |
| 2 | 11 | 1.06 | 1.89 | 1.38 | 0.03 | 0.12 | 0.85 |
| 3 | 24 | 1.99 | 3.05 | 2.68 | 0.03 | 0.09 | 0.88 |
| 4 | 37 | 3.14 | 4.33 | 3.59 | 0.01 | 0.22 | 0.77 |
| 5 | 36 | 4.53 | 7.57 | 5.50 | 0.20 | 0.63 | 0.17 |

At rest, on a 6×6×1 mesh of 18 distinct wave vectors, VASP gave the lines below. Each batch of displaced runs had its own run at rest, so n and P can differ in their last digits from those shown.

```
       N       E                     dE             d eps       ncg     rms          rms(c)
DAV:   1    -0.162417008602E+04   -0.16242E+04   -0.28719E+02 16035   0.418E+01    0.165E+02
DAV:   2    -0.176041804975E+04   -0.13625E+03   -0.20406E+03 17355   0.814E+01    0.271E+02
DAV:   3    -0.169538888355E+04    0.65029E+02   -0.64078E+02 14760   0.370E+01    0.207E+02
DAV:   4    -0.158444825958E+04    0.11094E+03   -0.14855E+03 16530   0.708E+01    0.256E+02
DAV:   5    -0.161114072423E+04   -0.26692E+02   -0.28471E+02 14325   0.252E+01    0.175E+02
DAV:   6    -0.152262609591E+04    0.88515E+02   -0.25754E+02 17160   0.331E+01    0.187E+02
DAV:   7    -0.151785902727E+04    0.47671E+01   -0.50430E+01 14745   0.108E+01    0.156E+02
DAV:   8    -0.151301194692E+04    0.48471E+01   -0.14143E+02 16260   0.175E+01    0.159E+02
DAV:   9    -0.152173912361E+04   -0.87272E+01   -0.12018E+02 16815   0.188E+01    0.174E+02
DAV:  10    -0.150618345209E+04    0.15556E+02   -0.73517E+01 15300   0.130E+01    0.175E+02
DAV:  11    -0.150706292524E+04   -0.87947E+00   -0.22700E+01 15135   0.875E+00    0.183E+02
DAV:  12    -0.150856383931E+04   -0.15009E+01   -0.11100E+01 15915   0.615E+00    0.183E+02
DAV:  13    -0.150899348860E+04   -0.42965E+00   -0.43220E+00 15090   0.350E+00    0.184E+02
DAV:  14    -0.150923138839E+04   -0.23790E+00   -0.75922E-01 15555   0.158E+00    0.186E+02
DAV:  15    -0.151037114155E+04   -0.11398E+01   -0.35055E-01 15705   0.115E+00    0.190E+02
DAV:  16    -0.151737482108E+04   -0.70037E+01   -0.39107E+00 16005   0.396E+00    0.207E+02
DAV:  17    -0.151864623444E+04   -0.12714E+01   -0.93170E-01 16020   0.186E+00    0.215E+02
DAV:  18    -0.152552756045E+04   -0.68813E+01   -0.30019E+00 16290   0.380E+00    0.230E+02
DAV:  19    -0.152607721577E+04   -0.54966E+00   -0.45408E-01 15795   0.129E+00    0.234E+02
DAV:  20    -0.152629397244E+04   -0.21676E+00   -0.54623E-02 17520   0.464E-01    0.234E+02
DAV:  21    -0.152604332175E+04    0.25065E+00   -0.65768E-02 15345   0.588E-01    0.229E+02
DAV:  22    -0.153182697386E+04   -0.57837E+01   -0.13776E+00 16860   0.289E+00    0.244E+02
DAV:  23    -0.152146509333E+04    0.10362E+02   -0.39436E+00 16395   0.495E+00    0.214E+02
DAV:  24    -0.151975430730E+04    0.17108E+01   -0.86147E-01 16155   0.176E+00    0.203E+02
DAV:  25    -0.151205950359E+04    0.76948E+01   -0.41252E+00 16770   0.462E+00    0.176E+02
DAV:  26    -0.150385036475E+04    0.82091E+01   -0.10428E+01 16350   0.625E+00    0.137E+02
DAV:  27    -0.150284958583E+04    0.10008E+01   -0.17559E+00 15180   0.225E+00    0.124E+02
DAV:  28    -0.150088549208E+04    0.19641E+01   -0.20410E+00 16290   0.286E+00    0.113E+02
DAV:  29    -0.150038056068E+04    0.50493E+00   -0.66861E-01 15825   0.143E+00    0.107E+02
DAV:  30    -0.150019443483E+04    0.18613E+00   -0.18658E-01 15660   0.814E-01    0.103E+02
DAV:  31    -0.149952006824E+04    0.67437E+00   -0.69023E-01 15735   0.167E+00    0.886E+01
DAV:  32    -0.149942713595E+04    0.92932E-01   -0.11815E-01 15405   0.708E-01    0.852E+01
DAV:  33    -0.149892918670E+04    0.49795E+00   -0.43872E-01 15285   0.146E+00    0.687E+01
DAV:  34    -0.149858777689E+04    0.34141E+00   -0.10745E+00 16305   0.203E+00    0.514E+01
DAV:  35    -0.149866140189E+04   -0.73625E-01   -0.22461E-01 14880   0.884E-01    0.491E+01
DAV:  36    -0.149860509569E+04    0.56306E-01   -0.30254E-02 15975   0.499E-01    0.496E+01
DAV:  37    -0.149861418878E+04   -0.90931E-02   -0.32316E-03 14955   0.120E-01    0.497E+01
DAV:  38    -0.149862163959E+04   -0.74508E-02   -0.11561E-02 14865   0.234E-01    0.500E+01
DAV:  39    -0.149863767448E+04   -0.16035E-01   -0.34984E-01 14730   0.985E-01    0.406E+01
DAV:  40    -0.149921230141E+04   -0.57463E+00   -0.16957E+00 16350   0.244E+00    0.253E+01
DAV:  41    -0.149925355004E+04   -0.41249E-01   -0.21497E-01 13800   0.809E-01    0.237E+01
DAV:  42    -0.149921340814E+04    0.40142E-01   -0.40297E-02 16485   0.368E-01    0.236E+01
DAV:  43    -0.149916860096E+04    0.44807E-01   -0.11658E-02 15900   0.206E-01    0.214E+01
DAV:  44    -0.149893191645E+04    0.23668E+00   -0.89611E-02 16095   0.570E-01    0.172E+01
DAV:  45    -0.149863201040E+04    0.29991E+00   -0.19294E-01 15450   0.809E-01    0.119E+01
DAV:  46    -0.149852407560E+04    0.10793E+00   -0.64227E-02 15630   0.509E-01    0.106E+01
DAV:  47    -0.149802023980E+04    0.50384E+00   -0.22696E+00 15930   0.307E+00    0.728E+00
DAV:  48    -0.149805178231E+04   -0.31543E-01   -0.22756E-01 13140   0.921E-01    0.806E+00
DAV:  49    -0.149804775050E+04    0.40318E-02   -0.32439E-02 16155   0.318E-01    0.815E+00
DAV:  50    -0.149802830388E+04    0.19447E-01   -0.19270E-02 15210   0.339E-01    0.689E+00
DAV:  51    -0.149797793572E+04    0.50368E-01   -0.18482E-01 15720   0.854E-01    0.433E+00
DAV:  52    -0.149797485875E+04    0.30770E-02   -0.13352E-01 15945   0.655E-01    0.461E+00
DAV:  53    -0.149797319332E+04    0.16654E-02   -0.18299E-02 14400   0.341E-01    0.430E+00
DAV:  54    -0.149797168337E+04    0.15100E-02   -0.34336E-03 16035   0.148E-01    0.417E+00
DAV:  55    -0.149797139987E+04    0.28351E-03   -0.72137E-03 15405   0.207E-01    0.402E+00
DAV:  56    -0.149797126755E+04    0.13231E-03   -0.97345E-03 15690   0.206E-01    0.346E+00
DAV:  57    -0.149797052955E+04    0.73800E-03   -0.83198E-03 15675   0.216E-01    0.295E+00
DAV:  58    -0.149797009271E+04    0.43684E-03   -0.15168E-03 15675   0.105E-01    0.257E+00
DAV:  59    -0.149797003831E+04    0.54399E-04   -0.53049E-04 16140   0.571E-02    0.232E+00
DAV:  60    -0.149796988982E+04    0.14850E-03   -0.39278E-04 15525   0.494E-02    0.202E+00
DAV:  61    -0.149796987386E+04    0.15959E-04   -0.26170E-04 16065   0.348E-02    0.182E+00
DAV:  62    -0.149797065319E+04   -0.77933E-03   -0.73233E-03 16425   0.188E-01    0.172E+00
DAV:  63    -0.149796944538E+04    0.12078E-02   -0.40539E-03 15270   0.144E-01    0.948E-01
DAV:  64    -0.149796952162E+04   -0.76245E-04   -0.18369E-03 15975   0.865E-02    0.893E-01
DAV:  65    -0.149796936248E+04    0.15914E-03   -0.34393E-04 16035   0.549E-02    0.891E-01
DAV:  66    -0.149796937173E+04   -0.92536E-05   -0.43076E-04 15555   0.555E-02    0.881E-01
DAV:  67    -0.149796935273E+04    0.19001E-04   -0.53544E-04 15645   0.661E-02    0.857E-01
DAV:  68    -0.149796925400E+04    0.98736E-04   -0.25789E-04 15225   0.486E-02    0.833E-01
DAV:  69    -0.149796923292E+04    0.21073E-04   -0.61863E-05 13365   0.207E-02    0.788E-01
DAV:  70    -0.149796920343E+04    0.29496E-04   -0.30307E-05 11550   0.159E-02    0.711E-01
DAV:  71    -0.149796917515E+04    0.28281E-04   -0.43091E-05 13755   0.197E-02    0.602E-01
DAV:  72    -0.149796912941E+04    0.45743E-04   -0.94461E-05 15360   0.268E-02    0.404E-01
DAV:  73    -0.149796911943E+04    0.99773E-05   -0.18864E-05 12045   0.131E-02    0.314E-01
DAV:  74    -0.149796910648E+04    0.12952E-04   -0.28855E-05 11880   0.155E-02    0.234E-01
DAV:  75    -0.149796910009E+04    0.63871E-05   -0.97793E-06  8265   0.127E-02    0.203E-01
DAV:  76    -0.149796909726E+04    0.28254E-05   -0.14796E-05  9555   0.105E-02
   1 F= -.14979691E+04 E0= -.14977801E+04  d E =-.377903E+00
 E-fermi :   9.3778
```

The root mean square force is 0.022 eV/Å. The levels within 0.45 eV of the Fermi level, measured from it, are:

```
(0.083, −0.417, 0): −0.434 −0.395 −0.368 −0.308 −0.254 −0.221 −0.173 −0.065 0.014 0.112 0.203 0.256 0.379 0.419
(0.083, −0.25, 0): −0.438 −0.411 −0.381 −0.357 −0.313 −0.277 −0.248 −0.222 −0.192 −0.162 −0.073 −0.066 −0.025 0.059 0.152 0.187 0.237 0.315
(0.083, −0.083, 0): −0.405 −0.371 −0.335 −0.275 −0.226 −0.186 −0.138 −0.103 −0.062 −0.002 0.069 0.211 0.240 0.275 0.341 0.360 0.367 0.442
(0.083, 0.083, 0): −0.438 −0.401 −0.344 −0.316 −0.202 −0.181 −0.154 −0.097 −0.059 −0.024 0.041 0.103 0.233 0.417
(0.083, 0.25, 0): −0.437 −0.405 −0.341 −0.277 −0.250 −0.204 −0.191 −0.144 −0.101 −0.036 −0.010 0.050 0.083 0.117 0.150 0.193 0.279 0.351
(0.083, 0.417, 0): −0.438 −0.392 −0.360 −0.311 −0.287 −0.255 −0.218 −0.173 −0.134 −0.013 0.027 0.113 0.147 0.208 0.295 0.336
(0.25, −0.417, 0): −0.446 −0.394 −0.373 −0.330 −0.288 −0.210 −0.192 −0.148 −0.103 −0.042 0.052 0.161 0.231 0.297
(0.25, −0.25, 0): −0.448 −0.399 −0.339 −0.294 −0.254 −0.214 −0.121 −0.113 −0.076 0.013 0.093 0.115 0.190 0.255 0.382
(0.25, −0.083, 0): −0.431 −0.381 −0.366 −0.309 −0.274 −0.253 −0.233 −0.189 −0.118 −0.101 −0.019 0.052 0.126 0.149 0.264 0.332 0.369
(0.25, 0.083, 0): −0.429 −0.383 −0.342 −0.291 −0.227 −0.211 −0.163 −0.137 −0.074 −0.058 0.021 0.059 0.083 0.159 0.202 0.286 0.355 0.403
(0.25, 0.25, 0): −0.414 −0.392 −0.373 −0.327 −0.268 −0.238 −0.211 −0.163 −0.130 −0.097 −0.065 −0.025 0.022 0.064 0.171 0.210 0.253 0.336 0.384
(0.25, 0.417, 0): −0.422 −0.399 −0.384 −0.356 −0.324 −0.278 −0.264 −0.243 −0.166 −0.130 −0.033 0.026 0.082 0.139 0.215 0.237 0.281 0.359
(0.417, −0.417, 0): −0.447 −0.428 −0.392 −0.347 −0.271 −0.238 −0.224 −0.185 −0.132 −0.064 0.040 0.132 0.185 0.317 0.360 0.422
(0.417, −0.25, 0): −0.445 −0.415 −0.361 −0.305 −0.283 −0.261 −0.237 −0.211 −0.169 −0.109 −0.073 −0.045 0.019 0.074 0.134 0.177 0.279 0.423
(0.417, −0.083, 0): −0.448 −0.396 −0.357 −0.326 −0.307 −0.251 −0.218 −0.178 −0.138 −0.020 0.049 0.144 0.221 0.241 0.333 0.448
(0.417, 0.083, 0): −0.433 −0.376 −0.346 −0.287 −0.255 −0.239 −0.158 −0.125 −0.078 −0.060 0.098 0.187 0.238 0.339 0.380 0.449
(0.417, 0.25, 0): −0.436 −0.402 −0.382 −0.315 −0.304 −0.233 −0.203 −0.144 −0.125 −0.066 −0.034 −0.013 0.052 0.180 0.245 0.293 0.390 0.429
(0.417, 0.417, 0): −0.397 −0.363 −0.306 −0.250 −0.199 −0.162 −0.146 −0.103 −0.054 0.069 0.146 0.209 0.355 0.405
```

With Gaussians of 0.15 eV this mesh has n = 17.3974 states per eV and spin, and its pairs of different states have the weight P = 279.1228 per eV².

As an example of the elements, these are the sizes in meV of pattern 1's ΔH among the levels nearest the Fermi level at (0.083, 0.25, 0), which lie at −0.101, −0.036, −0.010, 0.050, 0.083 and 0.117 eV:

```
Group 1
   3.14    2.29    1.92    2.86    3.16    1.15
   2.29    3.90    2.00    4.15    2.13    1.78
   1.92    2.00    1.26    3.78    1.72    2.49
   2.86    4.15    3.78    0.24    3.12    0.53
   3.16    2.13    1.72    3.12    1.45    1.70
   1.15    1.78    2.49    0.53    1.70    0.60
Group 2
   0.37    2.58    8.75    5.05    5.31    0.53
   2.58    1.88    2.03    3.08    1.44    4.71
   8.75    2.03    6.84    1.93    3.67    2.18
   5.05    3.08    1.93    1.11    2.62    0.92
   5.31    1.44    3.67    2.62    0.38    2.86
   0.53    4.71    2.18    0.92    2.86    2.67
Group 3
   0.89    2.13    3.35    3.67    0.88    2.42
   2.13    3.50    3.72    1.19    2.95    7.50
   3.35    3.72    3.76    3.23    1.26    1.90
   3.67    1.19    3.23    3.57    4.24    3.30
   0.88    2.95    1.26    4.24    2.23    0.78
   2.42    7.50    1.90    3.30    0.78    7.18
Group 4
   1.35    0.58    7.47    2.81    4.62    1.88
   0.58    6.27    2.25    4.37    0.39    6.21
   7.47    2.25    1.91    3.24    2.17    4.18
   2.81    4.37    3.24    5.94    3.75    8.26
   4.62    0.39    2.17    3.75    4.21    4.01
   1.88    6.21    4.18    8.26    4.01    1.21
Group 5
   0.19    1.56    2.33    3.32    0.31    5.94
   1.56    6.98    5.39    2.87    1.24    4.45
   2.33    5.39    9.81    4.73    1.64    4.52
   3.32    2.87    4.73    2.27   10.68    8.91
   0.31    1.24    1.64   10.68    1.72    2.62
   5.94    4.45    4.52    8.91    2.62    0.19
```

Pattern 1. VASP's last line for each group, forward and then reversed:

```
   1 F= -.14979655E+04 E0= -.14977764E+04  d E =-.378114E+00
   1 F= -.14979639E+04 E0= -.14977749E+04  d E =-.377934E+00
   1 F= -.14979606E+04 E0= -.14977714E+04  d E =-.378361E+00
   1 F= -.14979549E+04 E0= -.14977667E+04  d E =-.376406E+00
   1 F= -.14979226E+04 E0= -.14977333E+04  d E =-.378700E+00
   1 F= -.14979195E+04 E0= -.14977303E+04  d E =-.378383E+00
   1 F= -.14978557E+04 E0= -.14976660E+04  d E =-.379542E+00
   1 F= -.14978511E+04 E0= -.14976608E+04  d E =-.380488E+00
   1 F= -.14979078E+04 E0= -.14977177E+04  d E =-.380151E+00
   1 F= -.14979052E+04 E0= -.14977170E+04  d E =-.376452E+00
```

| Group | A² (meV) | DFT's work (meV) | S (meV²/eV²) | D (meV²) | Mean square (meV²) | Its λ |
| --- | --- | --- | --- | --- | --- | --- |
| 1 | 0.5493 | 8.31 | 1732.518 | 7.033 | 6.271 | 0.0861 |
| 2 | 2.1019 | 22.29 | 5115.632 | 14.930 | 18.063 | 0.1360 |
| 3 | 3.0837 | 95.86 | 8214.125 | 37.474 | 30.055 | 0.1298 |
| 4 | 5.0701 | 231.38 | 12481.185 | 53.783 | 45.422 | 0.1274 |
| 5 | 2.7230 | 125.18 | 4977.480 | 13.945 | 17.530 | 0.0892 |

Pattern 2. VASP's last line for each group, forward and then reversed:

```
   1 F= -.14979674E+04 E0= -.14977782E+04  d E =-.378410E+00
   1 F= -.14979662E+04 E0= -.14977774E+04  d E =-.377519E+00
   1 F= -.14979607E+04 E0= -.14977723E+04  d E =-.376828E+00
   1 F= -.14979582E+04 E0= -.14977688E+04  d E =-.378781E+00
   1 F= -.14979223E+04 E0= -.14977321E+04  d E =-.380283E+00
   1 F= -.14979183E+04 E0= -.14977300E+04  d E =-.376584E+00
   1 F= -.14979287E+04 E0= -.14977404E+04  d E =-.376499E+00
   1 F= -.14979326E+04 E0= -.14977423E+04  d E =-.380450E+00
   1 F= -.14978734E+04 E0= -.14976848E+04  d E =-.377120E+00
   1 F= -.14978759E+04 E0= -.14976857E+04  d E =-.380469E+00
```

| Group | A² (meV) | DFT's work (meV) | S (meV²/eV²) | D (meV²) | Mean square (meV²) | Its λ |
| --- | --- | --- | --- | --- | --- | --- |
| 1 | 0.4920 | 4.22 | 1191.597 | 6.355 | 4.432 | 0.0679 |
| 2 | 1.5883 | 19.41 | 4409.805 | 10.719 | 15.405 | 0.1535 |
| 3 | 3.0644 | 97.66 | 6847.893 | 28.456 | 24.838 | 0.1079 |
| 4 | 1.6784 | 77.15 | 5682.808 | 27.280 | 20.897 | 0.1770 |
| 5 | 4.1709 | 188.06 | 8114.838 | 26.042 | 28.837 | 0.0958 |

Pattern 3. VASP's last line for each group, forward and then reversed:

```
   1 F= -.14979666E+04 E0= -.14977775E+04  d E =-.378301E+00
   1 F= -.14979649E+04 E0= -.14977761E+04  d E =-.377676E+00
   1 F= -.14979583E+04 E0= -.14977693E+04  d E =-.377931E+00
   1 F= -.14979541E+04 E0= -.14977651E+04  d E =-.377921E+00
   1 F= -.14979159E+04 E0= -.14977264E+04  d E =-.379064E+00
   1 F= -.14979138E+04 E0= -.14977247E+04  d E =-.378336E+00
   1 F= -.14978760E+04 E0= -.14976875E+04  d E =-.377107E+00
   1 F= -.14978712E+04 E0= -.14976811E+04  d E =-.380298E+00
   1 F= -.14978888E+04 E0= -.14976997E+04  d E =-.378290E+00
   1 F= -.14978888E+04 E0= -.14976994E+04  d E =-.378737E+00
```

| Group | A² (meV) | DFT's work (meV) | S (meV²/eV²) | D (meV²) | Mean square (meV²) | Its λ |
| --- | --- | --- | --- | --- | --- | --- |
| 1 | 0.5959 | 6.57 | 1193.345 | 4.894 | 4.323 | 0.0547 |
| 2 | 1.8645 | 25.30 | 4048.013 | 21.196 | 15.023 | 0.1275 |
| 3 | 3.4561 | 108.63 | 8896.096 | 45.443 | 32.927 | 0.1269 |
| 4 | 4.2714 | 190.95 | 12879.939 | 45.976 | 46.131 | 0.1535 |
| 5 | 3.5933 | 161.75 | 7097.261 | 23.376 | 25.272 | 0.0974 |

Here N = 1 × 17.4570 = 17.4570 per eV, which is kept at every width. Averaged over the patterns:

| Group | r | Frequency times √r (THz) | λ at 0.05 eV | λ at 0.1 eV | λ at 0.15 eV | λ at 0.2 eV | λ at 0.3 eV |
| --- | --- | --- | --- | --- | --- | --- | --- |
| 1 | 2.316 | 0.94 | 0.0772 | 0.0696 | 0.0696 | 0.0707 | 0.0744 |
| 2 | 1.103 | 1.44 | 0.1401 | 0.1388 | 0.1390 | 0.1399 | 0.1407 |
| 3 | 1.311 | 3.06 | 0.1193 | 0.1185 | 0.1215 | 0.1245 | 0.1285 |
| 4 | 1.228 | 3.98 | 0.1432 | 0.1483 | 0.1526 | 0.1557 | 0.1606 |
| 5 | 1.260 | 6.17 | 0.0875 | 0.0912 | 0.0941 | 0.0955 | 0.0978 |
| Sum |  |  | 0.5673 | 0.5664 | 0.5769 | 0.5863 | 0.6020 |

### The coupling and the temperature

| Gaussians' width (eV) | States per eV and atom at the Fermi level | λ in 39 atoms, at a fixed density of states |
| --- | --- | --- |
| 0.05 | 0.8588 | 0.567 |
| 0.1 | 0.8748 | 0.566 |
| 0.15 | 0.8952 | 0.577 |
| 0.2 | 0.9097 | 0.586 |
| 0.3 | 0.9281 | 0.602 |

The main supercell's patterns give 0.568, 0.602 and 0.560 at 0.15 eV, and their mean is λ = 0.577. Each group's standard deviation over the patterns, as a share of its mean, is 0.23, 0.10, 0.10, 0.16 and 0.05. Times its part of λ and over √3, these give 0.0091, 0.0076, 0.0068, 0.0143 and 0.0025, which in quadrature are the sampling error. The other errors are the average's largest change over the widths at which its mesh keeps half its density of states, and the density of states' largest change with the width:

| Sampling | Difference from the smaller cell, its sampling included | Gaussians' width in the average | In the density of states | In quadrature |
| --- | --- | --- | --- | --- |
| 0.020 | not tested | 0.025 | 0.023 | 0.040 |

At 47.99 K for each THz the groups' frequencies are 45, 69, 147, 191 and 296 K. Weighted by their parts of λ, their logarithmic mean is ω_log = 128 K and their root mean square is ω₂ = 173 K.

Allen and Dynes's formula is Tc = f₁ f₂ (ω_log/1.2) exp[−1.04 (1 + λ)/(λ − μ* (1 + 0.62 λ))], with f₁ = [1 + (λ/(2.46 (1 + 3.8 μ*)))^(3/2)]^(1/3) and f₂ = 1 + (ω₂/ω_log − 1) λ²/(λ² + (1.82 (1 + 6.3 μ*) ω₂/ω_log)²). It is zero where the denominator isn't positive. For μ* = 0.1 the denominator is 0.441, f₁ = 1.023 and f₂ = 1.007. In K, at λ and at the two ends of its bar:

| Coulomb repulsion μ*, a setting | At λ = 0.58 | At λ = 0.54 | At λ = 0.62 |
| --- | --- | --- | --- |
| 0 | 6.6 | 5.7 | 7.4 |
| 0.1 | 2.7 | 2.1 | 3.3 |
| 0.13 | 1.8 | 1.3 | 2.3 |
| 0.16 | 1.1 | 0.78 | 1.6 |

The electrons' heat capacity is γT, with γ = (π²k²/3) × 0.8952 per eV and atom × (1 + λ) = 3.328 mJ/K² for a mole of atoms.

The density's relative error, 0.041, moves both factors, and λ's other errors come to 0.032, so γ's bar is 2.110 × √(0.032² + [0.041 × (1 + 2λ)]²) = 0.197 mJ/K².

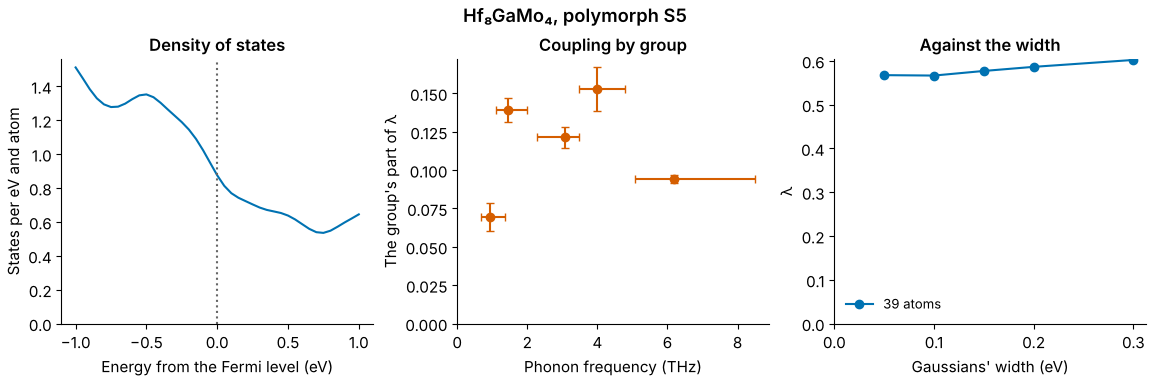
The density of states of both spins, with Gaussians of 0.1 eV (left). Each group of phonons' part of the coupling λ in the main supercell, with its range of frequencies and its sampling error (middle). The whole of λ against the width of the Gaussians that stand for the Fermi surface, at a fixed density of states (right).

### Limits

The supercell is the primitive cell, so only the phonons at Γ are sampled, and no acoustic ones. No bar covers that, and it may be the largest error.

A supercell of 117 atoms wasn't run, so λ's change with the cell's size is untested.

The Coulomb repulsion μ* wasn't calculated, so the temperature is given for several settings, and always with the same mean phonon.

Every mode takes its group's mean correction to the stiffness, though the coupling itself softens the modes that couple most. Using the mean therefore tends to underestimate λ, which no bar covers.

The theory is isotropic and harmonic. Spin polarisation, spin fluctuations and spin–orbit coupling are left out, and no bar covers those or the functional's error.

Relaxed in PET-MAD the atoms moved by up to 0.25 Å, so its curvatures were taken at DFT's positions.

Modes that are imaginary or under 0.25 THz in PET-MAD, which need not be so in DFT, are left out: 1 of the supercell's 114.

### Wall time and hardware

Phonons by finite displacements in PET-MAD, supercells of 117 and 39 atoms: 133 s of wall time on 16 virtual x86-64 CPUs (AMD EPYC), loading included

## Molecular dynamics of Hf8GaMo4, polymorph S5

Classical molecular dynamics in a learned interatomic potential, by velocity Verlet with stochastic rescaling of the velocities and of the cell, which sample the constant-temperature, constant-pressure ensemble. It asks whether the structure survives heat, where it melts, and how its atoms move. The nuclei are classical, which overstates the heat capacity and the expansion of light or stiffly bound atoms near room temperature, and understates their motion. The potential has no explicit electrons. The runs last tens of picoseconds in small boxes, so surviving them shows that nothing happens quickly, and says nothing of slow decomposition.

### The box

Relaxed again in the learned potential, the cell has 39 atoms, with a = 5.332, b = 5.333 and c = 30.772 Å, α = 87.4°, β = 87.2° and γ = 60.3°. Its volume is 19.461 Å³ per atom, 1.7% more than in r²SCAN+rVV10. This is the smallest cell with its shortest edges, and all directions below refer to it.

| Atom | Element | x | y | z |
| --- | --- | --- | --- | --- |
| 1 | Ga | 0.3155 | 0.4553 | 0.8340 |
| 2 | Ga | 0.8160 | 0.4556 | 0.8342 |
| 3 | Ga | 0.3552 | 0.5175 | 0.5002 |
| 4 | Mo | 0.3490 | 0.9842 | 0.6673 |
| 5 | Mo | 0.2810 | 0.4278 | 0.9993 |
| 6 | Mo | 0.7879 | 0.4273 | 0.9993 |
| 7 | Mo | 0.4278 | 0.5167 | 0.3328 |
| 8 | Mo | 0.8480 | 0.4847 | 0.6675 |
| 9 | Mo | 0.3485 | 0.4840 | 0.6673 |
| 10 | Mo | 0.3405 | 0.0251 | 0.4994 |
| 11 | Mo | 0.7881 | 0.9209 | 0.9994 |
| 12 | Mo | 0.9270 | 0.0165 | 0.3327 |
| 13 | Mo | 0.4285 | 0.0156 | 0.3328 |
| 14 | Mo | 0.4483 | 0.5574 | 0.1524 |
| 15 | Mo | 0.4485 | 0.0504 | 0.1525 |
| 16 | Hf | 0.9640 | 0.6153 | 0.9138 |
| 17 | Hf | 0.6387 | 0.2642 | 0.9130 |
| 18 | Hf | 0.4935 | 0.6455 | 0.7547 |
| 19 | Hf | 0.8390 | 0.9765 | 0.7157 |
| 20 | Hf | 0.3104 | 0.9506 | 0.8611 |
| 21 | Hf | 0.2941 | 0.9331 | 0.9533 |
| 22 | Hf | 0.1681 | 0.2946 | 0.7546 |
| 23 | Hf | 0.8213 | 0.9599 | 0.8075 |
| 24 | Hf | 0.5345 | 0.6635 | 0.5801 |
| 25 | Hf | 0.1952 | 0.3329 | 0.5808 |
| 26 | Hf | 0.5773 | 0.1711 | 0.4201 |
| 27 | Hf | 0.9199 | 0.5061 | 0.3813 |
| 28 | Hf | 0.8433 | 0.0127 | 0.5259 |
| 29 | Hf | 0.8604 | 0.9918 | 0.6195 |
| 30 | Hf | 0.2379 | 0.8376 | 0.4188 |
| 31 | Hf | 0.8519 | 0.5329 | 0.4748 |
| 32 | Hf | 0.6111 | 0.1985 | 0.2443 |
| 33 | Hf | 0.2830 | 0.8618 | 0.2433 |
| 34 | Hf | 0.9397 | 0.5745 | 0.0920 |
| 35 | Hf | 0.2799 | 0.9138 | 0.0551 |
| 36 | Hf | 0.9492 | 0.5416 | 0.1974 |
| 37 | Hf | 0.9398 | 0.5225 | 0.2860 |
| 38 | Hf | 0.6027 | 0.2473 | 0.0750 |
| 39 | Hf | 0.9536 | 0.0515 | 0.1518 |

It was repeated 3×3×1 times, which gives 351 atoms and a box 13.9 Å wide at its narrowest. The time step was 3 fs, set by the lightest atom.

### Heating until it flows

Three independent runs began at 100 K and were heated at 20 K/ps at zero pressure, with the cell free to change size and shape. The first run's table has every element. Each row is a mean over 2 ps. An element's order is the projection of its 20 strongest Bragg amplitudes on those of the crystal at rest, Re Σ F(hkl) F₀(hkl)* / Σ |F₀(hkl)|². Vibration lowers it gently, and melting takes it to 0. Its move is the mean squared shift, in Å², of its atoms' mean positions since two rows before. The order counts as lost from where its mean over the atoms stays under 0.25, which sliding layers or turning groups can bring about too. The box flows from where every element's move stays over 1.5 Å².

| T (K) | Enthalpy (meV/atom) | V (Å³/atom) | Ga order | Mo order | Hf order | Mean order | Ga move | Mo move | Hf move |
| --- | --- | --- | --- | --- | --- | --- | --- | --- | --- |
| 120 | 0.0 | 19.511 | 0.98 | 1.00 | 0.99 | 0.99 | 0.00 | 0.00 | 0.00 |
| 160 | 9.4 | 19.524 | 0.96 | 0.99 | 0.98 | 0.98 | 0.01 | 0.00 | 0.00 |
| 199 | 21.5 | 19.561 | 0.98 | 0.99 | 0.98 | 0.98 | 0.00 | 0.00 | 0.00 |
| 239 | 30.9 | 19.577 | 0.98 | 0.99 | 0.98 | 0.98 | 0.01 | 0.00 | 0.00 |
| 279 | 40.9 | 19.593 | 0.96 | 0.98 | 0.97 | 0.97 | 0.00 | 0.00 | 0.00 |
| 319 | 52.2 | 19.622 | 0.97 | 0.98 | 0.97 | 0.97 | 0.00 | 0.00 | 0.00 |
| 358 | 63.4 | 19.608 | 0.97 | 0.98 | 0.96 | 0.97 | 0.00 | 0.00 | 0.00 |
| 398 | 72.6 | 19.634 | 0.96 | 0.98 | 0.96 | 0.96 | 0.00 | 0.00 | 0.00 |
| 438 | 84.2 | 19.661 | 0.96 | 0.98 | 0.95 | 0.96 | 0.00 | 0.00 | 0.00 |
| 478 | 89.5 | 19.651 | 0.97 | 0.97 | 0.95 | 0.96 | 0.00 | 0.00 | 0.00 |
| 518 | 99.2 | 19.673 | 0.96 | 0.96 | 0.94 | 0.95 | 0.00 | 0.00 | 0.00 |
| 557 | 112.5 | 19.718 | 0.95 | 0.96 | 0.94 | 0.95 | 0.00 | 0.00 | 0.00 |
| 597 | 123.1 | 19.725 | 0.96 | 0.96 | 0.93 | 0.94 | 0.00 | 0.00 | 0.00 |
| 637 | 131.6 | 19.768 | 0.96 | 0.95 | 0.93 | 0.94 | 0.00 | 0.00 | 0.00 |
| 677 | 149.4 | 19.781 | 0.96 | 0.95 | 0.93 | 0.94 | 0.00 | 0.00 | 0.00 |
| 716 | 157.9 | 19.779 | 0.94 | 0.95 | 0.91 | 0.93 | 0.00 | 0.00 | 0.00 |
| 756 | 165.3 | 19.775 | 0.96 | 0.95 | 0.92 | 0.93 | 0.00 | 0.00 | 0.00 |
| 796 | 172.3 | 19.853 | 0.95 | 0.94 | 0.90 | 0.92 | 0.00 | 0.00 | 0.00 |
| 836 | 183.2 | 19.875 | 0.94 | 0.94 | 0.90 | 0.91 | 0.00 | 0.00 | 0.00 |
| 876 | 194.7 | 19.872 | 0.93 | 0.94 | 0.89 | 0.91 | 0.00 | 0.00 | 0.00 |
| 915 | 216.5 | 19.906 | 0.93 | 0.93 | 0.88 | 0.90 | 0.00 | 0.00 | 0.00 |
| 955 | 222.5 | 19.907 | 0.94 | 0.93 | 0.88 | 0.90 | 0.00 | 0.00 | 0.00 |
| 995 | 232.3 | 19.968 | 0.94 | 0.93 | 0.88 | 0.90 | 0.00 | 0.00 | 0.00 |
| 1035 | 245.6 | 19.918 | 0.94 | 0.93 | 0.89 | 0.90 | 0.00 | 0.00 | 0.00 |
| 1074 | 261.0 | 20.018 | 0.93 | 0.92 | 0.87 | 0.89 | 0.00 | 0.00 | 0.00 |
| 1114 | 261.4 | 20.019 | 0.94 | 0.92 | 0.88 | 0.89 | 0.00 | 0.00 | 0.00 |
| 1154 | 272.5 | 20.020 | 0.92 | 0.92 | 0.87 | 0.89 | 0.00 | 0.00 | 0.00 |
| 1194 | 276.7 | 20.032 | 0.93 | 0.91 | 0.85 | 0.88 | 0.00 | 0.00 | 0.00 |
| 1234 | 298.7 | 20.136 | 0.92 | 0.90 | 0.85 | 0.87 | 0.00 | 0.00 | 0.00 |
| 1273 | 311.5 | 20.088 | 0.93 | 0.91 | 0.86 | 0.88 | 0.00 | 0.00 | 0.00 |
| 1313 | 325.9 | 20.105 | 0.92 | 0.90 | 0.83 | 0.86 | 0.00 | 0.00 | 0.00 |
| 1353 | 319.9 | 20.144 | 0.93 | 0.89 | 0.84 | 0.86 | 0.00 | 0.00 | 0.00 |
| 1393 | 336.1 | 20.154 | 0.92 | 0.89 | 0.83 | 0.85 | 0.00 | 0.00 | 0.00 |
| 1433 | 355.1 | 20.132 | 0.91 | 0.89 | 0.82 | 0.85 | 0.01 | 0.00 | 0.00 |
| 1472 | 366.1 | 20.213 | 0.90 | 0.89 | 0.82 | 0.85 | 0.00 | 0.00 | 0.00 |
| 1512 | 378.1 | 20.213 | 0.90 | 0.90 | 0.82 | 0.85 | 0.00 | 0.00 | 0.00 |
| 1552 | 392.0 | 20.302 | 0.92 | 0.89 | 0.81 | 0.84 | 0.00 | 0.00 | 0.01 |
| 1592 | 407.6 | 20.289 | 0.91 | 0.88 | 0.81 | 0.84 | 0.00 | 0.01 | 0.01 |
| 1631 | 403.2 | 20.274 | 0.91 | 0.88 | 0.82 | 0.85 | 0.00 | 0.00 | 0.00 |
| 1671 | 427.7 | 20.288 | 0.89 | 0.87 | 0.81 | 0.83 | 0.00 | 0.00 | 0.00 |
| 1711 | 420.5 | 20.307 | 0.91 | 0.88 | 0.81 | 0.83 | 0.00 | 0.00 | 0.00 |
| 1751 | 447.6 | 20.395 | 0.90 | 0.87 | 0.81 | 0.83 | 0.00 | 0.00 | 0.01 |
| 1791 | 443.6 | 20.334 | 0.89 | 0.87 | 0.81 | 0.83 | 0.00 | 0.00 | 0.00 |
| 1830 | 455.9 | 20.350 | 0.91 | 0.86 | 0.81 | 0.83 | 0.00 | 0.01 | 0.00 |
| 1870 | 480.4 | 20.437 | 0.90 | 0.86 | 0.79 | 0.82 | 0.00 | 0.01 | 0.01 |
| 1910 | 503.8 | 20.508 | 0.88 | 0.85 | 0.79 | 0.81 | 0.01 | 0.01 | 0.01 |
| 1950 | 510.5 | 20.492 | 0.88 | 0.84 | 0.78 | 0.81 | 0.00 | 0.01 | 0.00 |
| 1989 | 507.3 | 20.471 | 0.88 | 0.85 | 0.77 | 0.81 | 0.01 | 0.01 | 0.01 |
| 2029 | 535.6 | 20.495 | 0.89 | 0.83 | 0.75 | 0.78 | 0.01 | 0.01 | 0.01 |
| 2069 | 533.0 | 20.571 | 0.89 | 0.82 | 0.75 | 0.78 | 0.00 | 0.04 | 0.02 |
| 2109 | 548.3 | 20.548 | 0.90 | 0.80 | 0.73 | 0.77 | 0.01 | 0.19 | 0.09 |
| 2149 | 571.9 | 20.624 | 0.88 | 0.80 | 0.71 | 0.75 | 0.01 | 0.21 | 0.16 |
| 2188 | 576.5 | 20.614 | 0.87 | 0.82 | 0.73 | 0.77 | 0.01 | 0.24 | 0.15 |
| 2228 | 587.9 | 20.653 | 0.88 | 0.81 | 0.73 | 0.77 | 0.01 | 0.10 | 0.06 |
| 2268 | 596.1 | 20.703 | 0.89 | 0.81 | 0.74 | 0.77 | 0.01 | 0.02 | 0.01 |
| 2308 | 602.1 | 20.580 | 0.89 | 0.79 | 0.72 | 0.76 | 0.01 | 0.03 | 0.03 |
| 2347 | 606.2 | 20.631 | 0.88 | 0.79 | 0.70 | 0.74 | 0.00 | 0.05 | 0.02 |
| 2387 | 653.6 | 20.815 | 0.85 | 0.75 | 0.67 | 0.71 | 0.01 | 0.11 | 0.06 |
| 2427 | 624.5 | 20.723 | 0.86 | 0.72 | 0.64 | 0.68 | 0.01 | 0.21 | 0.10 |
| 2467 | 662.2 | 20.824 | 0.84 | 0.73 | 0.60 | 0.66 | 0.01 | 0.08 | 0.05 |
| 2507 | 666.6 | 20.864 | 0.84 | 0.70 | 0.62 | 0.66 | 0.01 | 0.32 | 0.15 |
| 2546 | 676.8 | 20.916 | 0.86 | 0.72 | 0.63 | 0.67 | 0.01 | 0.43 | 0.21 |
| 2586 | 715.1 | 20.977 | 0.88 | 0.70 | 0.62 | 0.67 | 0.03 | 0.20 | 0.12 |
| 2626 | 728.1 | 21.033 | 0.82 | 0.74 | 0.65 | 0.69 | 0.02 | 0.22 | 0.09 |
| 2666 | 730.2 | 20.910 | 0.86 | 0.73 | 0.62 | 0.67 | 0.01 | 0.31 | 0.15 |
| 2705 | 755.8 | 20.988 | 0.85 | 0.71 | 0.62 | 0.66 | 0.03 | 0.55 | 0.37 |
| 2745 | 776.3 | 20.928 | 0.85 | 0.66 | 0.60 | 0.64 | 0.02 | 0.75 | 0.30 |
| 2785 | 793.3 | 21.133 | 0.84 | 0.66 | 0.55 | 0.61 | 0.02 | 0.76 | 0.30 |
| 2825 | 800.3 | 21.172 | 0.85 | 0.65 | 0.58 | 0.62 | 0.03 | 0.92 | 0.33 |
| 2865 | 834.6 | 21.037 | 0.75 | 0.61 | 0.53 | 0.57 | 0.11 | 0.98 | 0.34 |
| 2904 | 830.6 | 21.075 | 0.79 | 0.61 | 0.53 | 0.57 | 0.16 | 0.58 | 0.33 |
| 2944 | 866.4 | 21.421 | 0.68 | 0.60 | 0.51 | 0.55 | 1.56 | 0.61 | 0.36 |
| 2984 | 935.3 | 21.423 | 0.64 | 0.48 | 0.42 | 0.45 | 0.81 | 0.90 | 0.69 |
| 3024 | 955.8 | 21.480 | 0.48 | 0.40 | 0.33 | 0.37 | 1.94 | 2.60 | 2.25 |
| 3064 | 1002.8 | 21.572 | 0.38 | 0.30 | 0.22 | 0.26 | 6.51 | 4.27 | 3.81 |
| 3103 | 1089.8 | 21.846 | 0.17 | 0.14 | 0.10 | 0.12 | 7.37 | 5.55 | 4.35 |
| 3143 | 1153.4 | 22.067 | 0.07 | 0.04 | 0.02 | 0.03 | 7.76 | 8.99 | 7.89 |
| 3183 | 1146.1 | 21.951 | 0.04 | 0.00 | -0.01 | 0.00 | 13.02 | 15.15 | 11.89 |
| 3223 | 1169.1 | 22.218 | 0.06 | 0.00 | -0.01 | 0.00 | 13.84 | 14.79 | 12.76 |
| 3262 | 1182.0 | 22.119 | 0.03 | -0.01 | -0.01 | -0.01 | 14.00 | 12.03 | 11.45 |

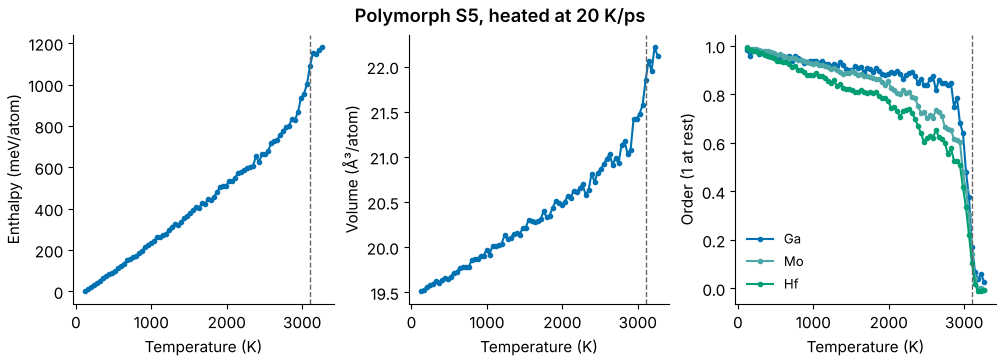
The enthalpy (from the first point), volume and each element's order as polymorph S5 is heated at 20 K/ps in the learned potential. The dashed line, at 3103 K, is where the order's mean over the atoms falls under 0.25 for good.

Heated at 20 K/ps, the crystal lost its order at about 3103 K, and all its atoms flowed from about 3024 K. A perfect crystal with no surface superheats at this rate, so it would melt below where it flowed.

Another run, with the order's mean over the atoms, and the least move among the elements:

| T (K) | Enthalpy (meV/atom) | V (Å³/atom) | Mean order | Move |
| --- | --- | --- | --- | --- |
| 120 | 0.0 | 19.521 | 0.99 | 0.00 |
| 160 | 9.3 | 19.530 | 0.99 | 0.00 |
| 199 | 18.6 | 19.562 | 0.99 | 0.00 |
| 239 | 29.1 | 19.569 | 0.98 | 0.00 |
| 279 | 40.5 | 19.598 | 0.98 | 0.00 |
| 319 | 49.9 | 19.572 | 0.97 | 0.00 |
| 358 | 61.4 | 19.624 | 0.97 | 0.00 |
| 398 | 72.5 | 19.650 | 0.96 | 0.00 |
| 438 | 82.2 | 19.676 | 0.96 | 0.00 |
| 478 | 92.6 | 19.660 | 0.96 | 0.00 |
| 518 | 104.6 | 19.691 | 0.96 | 0.00 |
| 557 | 117.2 | 19.712 | 0.95 | 0.00 |
| 597 | 127.9 | 19.772 | 0.94 | 0.00 |
| 637 | 137.0 | 19.814 | 0.94 | 0.00 |
| 677 | 150.0 | 19.804 | 0.94 | 0.00 |
| 716 | 158.0 | 19.804 | 0.93 | 0.00 |
| 756 | 172.7 | 19.822 | 0.93 | 0.00 |
| 796 | 179.3 | 19.872 | 0.93 | 0.00 |
| 836 | 184.5 | 19.821 | 0.93 | 0.00 |
| 876 | 191.2 | 19.855 | 0.92 | 0.00 |
| 915 | 203.6 | 19.834 | 0.91 | 0.00 |
| 955 | 214.4 | 19.883 | 0.91 | 0.00 |
| 995 | 228.0 | 19.922 | 0.91 | 0.00 |
| 1035 | 241.8 | 19.960 | 0.89 | 0.00 |
| 1074 | 255.1 | 19.976 | 0.90 | 0.00 |
| 1114 | 259.7 | 19.980 | 0.90 | 0.00 |
| 1154 | 272.4 | 20.004 | 0.90 | 0.00 |
| 1194 | 279.2 | 20.021 | 0.89 | 0.00 |
| 1234 | 294.0 | 20.042 | 0.89 | 0.00 |
| 1273 | 314.8 | 20.124 | 0.88 | 0.00 |
| 1313 | 325.3 | 20.174 | 0.87 | 0.00 |
| 1353 | 328.0 | 20.124 | 0.87 | 0.00 |
| 1393 | 338.6 | 20.169 | 0.87 | 0.00 |
| 1433 | 356.9 | 20.274 | 0.86 | 0.00 |
| 1472 | 369.8 | 20.230 | 0.85 | 0.00 |
| 1512 | 369.8 | 20.210 | 0.85 | 0.00 |
| 1552 | 375.7 | 20.227 | 0.85 | 0.00 |
| 1592 | 380.9 | 20.209 | 0.85 | 0.00 |
| 1631 | 400.2 | 20.232 | 0.85 | 0.00 |
| 1671 | 403.7 | 20.279 | 0.84 | 0.01 |
| 1711 | 430.1 | 20.327 | 0.85 | 0.00 |
| 1751 | 433.2 | 20.316 | 0.84 | 0.00 |
| 1791 | 448.5 | 20.301 | 0.83 | 0.00 |
| 1830 | 450.2 | 20.373 | 0.83 | 0.00 |
| 1870 | 468.0 | 20.396 | 0.83 | 0.01 |
| 1910 | 492.3 | 20.423 | 0.81 | 0.01 |
| 1950 | 505.9 | 20.467 | 0.81 | 0.01 |
| 1989 | 511.5 | 20.482 | 0.81 | 0.00 |
| 2029 | 512.4 | 20.476 | 0.81 | 0.00 |
| 2069 | 549.7 | 20.556 | 0.78 | 0.00 |
| 2109 | 571.1 | 20.601 | 0.76 | 0.01 |
| 2149 | 554.1 | 20.586 | 0.78 | 0.01 |
| 2188 | 583.8 | 20.577 | 0.76 | 0.01 |
| 2228 | 585.3 | 20.677 | 0.76 | 0.01 |
| 2268 | 575.6 | 20.631 | 0.78 | 0.01 |
| 2308 | 599.7 | 20.702 | 0.76 | 0.01 |
| 2347 | 633.9 | 20.829 | 0.69 | 0.04 |
| 2387 | 615.6 | 20.643 | 0.75 | 0.01 |
| 2427 | 656.0 | 20.793 | 0.75 | 0.04 |
| 2467 | 681.6 | 20.887 | 0.71 | 0.05 |
| 2507 | 697.9 | 20.886 | 0.70 | 0.01 |
| 2546 | 706.4 | 20.946 | 0.68 | 0.05 |
| 2586 | 717.6 | 20.880 | 0.67 | 0.02 |
| 2626 | 735.4 | 20.981 | 0.63 | 0.03 |
| 2666 | 717.2 | 20.893 | 0.66 | 0.01 |
| 2705 | 745.0 | 20.976 | 0.67 | 0.03 |
| 2745 | 797.2 | 21.072 | 0.64 | 0.02 |
| 2785 | 816.8 | 21.099 | 0.63 | 0.04 |
| 2825 | 851.9 | 21.229 | 0.57 | 0.53 |
| 2865 | 827.3 | 21.260 | 0.60 | 0.66 |
| 2904 | 867.8 | 21.224 | 0.55 | 0.55 |
| 2944 | 910.1 | 21.292 | 0.43 | 0.94 |
| 2984 | 957.0 | 21.386 | 0.34 | 1.43 |
| 3024 | 1023.0 | 21.714 | 0.18 | 2.92 |
| 3064 | 1046.1 | 21.809 | 0.08 | 4.70 |
| 3103 | 1147.2 | 22.052 | 0.01 | 7.41 |
| 3143 | 1124.9 | 21.982 | 0.00 | 10.17 |
| 3183 | 1102.2 | 21.823 | 0.00 | 8.73 |

Another run, with the order's mean over the atoms, and the least move among the elements:

| T (K) | Enthalpy (meV/atom) | V (Å³/atom) | Mean order | Move |
| --- | --- | --- | --- | --- |
| 120 | 0.0 | 19.511 | 0.99 | 0.00 |
| 160 | 10.6 | 19.537 | 0.99 | 0.00 |
| 199 | 22.0 | 19.533 | 0.98 | 0.00 |
| 239 | 31.8 | 19.563 | 0.98 | 0.00 |
| 279 | 41.8 | 19.592 | 0.98 | 0.00 |
| 319 | 51.9 | 19.617 | 0.97 | 0.00 |
| 358 | 62.9 | 19.630 | 0.97 | 0.00 |
| 398 | 74.1 | 19.663 | 0.97 | 0.00 |
| 438 | 84.5 | 19.635 | 0.96 | 0.00 |
| 478 | 94.3 | 19.688 | 0.96 | 0.00 |
| 518 | 105.0 | 19.703 | 0.95 | 0.00 |
| 557 | 115.8 | 19.708 | 0.95 | 0.00 |
| 597 | 127.8 | 19.740 | 0.95 | 0.00 |
| 637 | 131.2 | 19.728 | 0.94 | 0.00 |
| 677 | 145.1 | 19.759 | 0.94 | 0.00 |
| 716 | 152.7 | 19.803 | 0.93 | 0.00 |
| 756 | 166.0 | 19.812 | 0.92 | 0.00 |
| 796 | 183.6 | 19.831 | 0.92 | 0.00 |
| 836 | 193.9 | 19.858 | 0.92 | 0.00 |
| 876 | 205.4 | 19.861 | 0.92 | 0.00 |
| 915 | 208.7 | 19.870 | 0.90 | 0.00 |
| 955 | 222.8 | 19.941 | 0.90 | 0.00 |
| 995 | 235.6 | 19.940 | 0.90 | 0.00 |
| 1035 | 238.0 | 19.921 | 0.90 | 0.00 |
| 1074 | 247.1 | 19.975 | 0.90 | 0.00 |
| 1114 | 267.6 | 20.003 | 0.88 | 0.00 |
| 1154 | 284.4 | 20.013 | 0.88 | 0.00 |
| 1194 | 292.9 | 20.080 | 0.88 | 0.00 |
| 1234 | 312.1 | 20.176 | 0.88 | 0.00 |
| 1273 | 294.5 | 20.010 | 0.89 | 0.00 |
| 1313 | 323.2 | 20.099 | 0.88 | 0.00 |
| 1353 | 322.4 | 20.120 | 0.87 | 0.00 |
| 1393 | 338.8 | 20.174 | 0.86 | 0.00 |
| 1433 | 346.5 | 20.144 | 0.87 | 0.00 |
| 1472 | 364.6 | 20.182 | 0.86 | 0.00 |
| 1512 | 361.5 | 20.197 | 0.84 | 0.00 |
| 1552 | 389.9 | 20.261 | 0.84 | 0.00 |
| 1592 | 382.8 | 20.210 | 0.85 | 0.00 |
| 1631 | 402.1 | 20.267 | 0.84 | 0.00 |
| 1671 | 417.2 | 20.322 | 0.84 | 0.01 |
| 1711 | 448.0 | 20.393 | 0.83 | 0.00 |
| 1751 | 452.0 | 20.376 | 0.82 | 0.01 |
| 1791 | 441.1 | 20.334 | 0.82 | 0.01 |
| 1830 | 455.9 | 20.344 | 0.82 | 0.01 |
| 1870 | 480.5 | 20.404 | 0.82 | 0.00 |
| 1910 | 519.3 | 20.532 | 0.80 | 0.01 |
| 1950 | 503.2 | 20.487 | 0.80 | 0.01 |
| 1989 | 499.3 | 20.492 | 0.80 | 0.00 |
| 2029 | 535.2 | 20.574 | 0.78 | 0.01 |
| 2069 | 525.9 | 20.512 | 0.79 | 0.01 |
| 2109 | 553.8 | 20.573 | 0.77 | 0.01 |
| 2149 | 572.1 | 20.680 | 0.74 | 0.01 |
| 2188 | 585.8 | 20.669 | 0.74 | 0.01 |
| 2228 | 579.8 | 20.591 | 0.75 | 0.00 |
| 2268 | 605.0 | 20.701 | 0.74 | 0.01 |
| 2308 | 614.3 | 20.771 | 0.74 | 0.01 |
| 2347 | 644.9 | 20.882 | 0.73 | 0.01 |
| 2387 | 642.5 | 20.750 | 0.73 | 0.01 |
| 2427 | 658.1 | 20.732 | 0.72 | 0.01 |
| 2467 | 655.9 | 20.785 | 0.68 | 0.01 |
| 2507 | 687.3 | 20.849 | 0.69 | 0.01 |
| 2546 | 702.6 | 20.949 | 0.60 | 0.05 |
| 2586 | 694.6 | 20.946 | 0.69 | 0.02 |
| 2626 | 716.1 | 20.924 | 0.58 | 0.01 |
| 2666 | 720.8 | 20.859 | 0.47 | 0.19 |
| 2705 | 754.5 | 21.051 | 0.44 | 0.04 |
| 2745 | 761.1 | 21.032 | 0.50 | 0.02 |
| 2785 | 758.7 | 20.840 | 0.43 | 0.01 |
| 2825 | 787.4 | 21.136 | 0.39 | 0.10 |
| 2865 | 833.7 | 21.169 | 0.40 | 0.02 |
| 2904 | 852.1 | 21.354 | 0.41 | 0.03 |
| 2944 | 849.6 | 21.243 | 0.36 | 0.06 |
| 2984 | 885.6 | 21.342 | 0.37 | 0.04 |
| 3024 | 897.9 | 21.379 | 0.39 | 0.13 |
| 3064 | 897.1 | 21.297 | 0.37 | 0.15 |
| 3103 | 910.1 | 21.441 | 0.39 | 0.08 |
| 3143 | 976.9 | 21.562 | 0.33 | 0.24 |
| 3183 | 997.8 | 21.609 | 0.26 | 1.63 |
| 3223 | 1074.3 | 21.691 | 0.16 | 3.59 |
| 3262 | 1166.3 | 21.965 | 0.04 | 6.52 |
| 3302 | 1223.1 | 22.279 | 0.02 | 9.08 |
| 3342 | 1225.0 | 22.179 | 0.01 | 10.60 |
| 3382 | 1220.6 | 22.195 | 0.00 | 11.83 |
| 3422 | 1259.9 | 22.361 | -0.01 | 13.37 |

Read in the same way, the runs give:

| Run | Order lost (K) | Flows (K) |
| --- | --- | --- |
| 1 | 3103 | 3024 |
| 2 | 3024 | 3024 |
| 3 | 3223 | 3183 |

Over 3 independent heating runs the order was lost at 3117 ± 58 K. That error is the runs' scatter, and leaves out the potential's own. It is the standard error of the mean, or half the step between rows if that is larger.

### The crystal beside its own melt

A second copy of the box was melted, and cooled to 2190 K. That melt and the crystal were each followed there for 8 ps at zero pressure. The enthalpy is from the crystal at rest. Errors are from five blocks, and are doubled, since blocks so short are correlated.

|  | Enthalpy (meV/atom) | V (Å³/atom) |
| --- | --- | --- |
| Crystal | 604.6 ± 11.1 | 20.596 ± 0.036 |
| Melt | 848.1 ± 8.1 | 21.195 ± 0.034 |

So the heat of melting at that temperature is 848.1 − 604.6 = 244 ± 14 meV per atom, and the volume changes by 21.195/20.596 − 1 = 3%. A melt that is thick at that temperature may not have had time to settle, which those errors leave out.

A surface takes away the barrier to melting, so such a melt was stacked on a slab of the crystal 61.9 Å thick, cut across the c axis where that leaves the least dipole. That gave 1053 atoms, 94.9 Å long, with two interfaces of 234 Å². Copies settled for 4 ps at each temperature and then ran for 40 ps at zero pressure. Melting takes up heat and freezing gives it out, so the enthalpy shows which side grows. The table has it in meV per atom, from the mean of each run's first three values.

| Time (ps) | 1740 K | 1960 K | 2170 K | 2390 K | 2610 K | 2820 K |
| --- | --- | --- | --- | --- | --- | --- |
| 1 | -6.4 | -4.8 | 1.3 | -11.5 | -5.9 | 6.7 |
| 3 | 6.5 | 0.3 | 3.1 | 2.7 | 10.9 | -1.0 |
| 5 | -0.1 | 4.5 | -4.4 | 8.8 | -4.9 | -5.7 |
| 7 | -3.6 | 3.8 | -6.2 | 2.4 | 0.8 | 12.8 |
| 9 | 2.0 | 4.8 | -15.0 | 3.4 | -10.5 | 9.0 |
| 11 | 0.9 | 3.5 | -4.7 | -7.1 | 20.1 | 10.3 |
| 13 | -2.4 | -1.0 | -7.6 | -6.8 | -2.2 | -1.2 |
| 15 | -2.7 | -11.6 | -18.0 | -6.0 | -2.6 | 20.2 |
| 17 | -9.5 | -11.5 | -3.2 | 2.4 | -3.4 | 26.8 |
| 19 | -9.6 | 7.7 | 4.0 | 0.0 | -2.5 | 14.8 |
| 21 | -7.0 | 5.3 | 4.8 | 1.0 | -3.2 | 43.3 |
| 23 | -4.3 | -1.5 | -10.4 | 7.0 | -0.8 | 34.0 |
| 25 | -2.4 | 9.6 | -15.2 | -3.7 | 8.9 | 44.3 |
| 27 | -5.2 | 11.1 | -6.1 | 0.4 | 3.1 | 48.7 |
| 29 | -7.5 | 7.3 | -13.4 | -4.0 | -8.8 | 47.5 |
| 31 | -14.5 | 5.9 | -17.4 | -11.3 | 2.3 | 62.6 |
| 33 | -7.9 | 9.8 | -13.3 | -3.6 | -3.7 | 97.2 |
| 35 | -2.2 | 2.3 | -5.4 | -22.1 | 2.4 | 101.8 |
| 37 | 3.0 | 9.0 | -5.1 | -7.1 | 3.9 | 86.9 |
| 39 | 5.1 | 6.9 | -3.0 | 2.3 | 15.1 | 95.2 |

The mean of the last three values, over the heat of melting of 244 meV per atom, is the run's rise, which is about the share of the box that melted between those times. It misses what melted sooner, so it can be small in a hot run whose slab has gone. Its error is from the scatter between successive values, taken 1.6 times since they are correlated. The table also gives the share of each element's atoms in the slab that ended within 1.5 Å of where they began, and the share of the melt's atoms within 0.7 Å of the crystal's lattice, carried on beyond its faces, at the start and at the end. A run melts if its rise is over 6% and over twice its error. If instead no element kept 30% of its places, its slab counts as gone, by melting while it settled, provided that a colder run melted. Otherwise it has only left its places, as sliding would do too. It grows if half the melt ends on the lattice, or if the enthalpy fell by 6% and the share on the lattice rose by 10 points, since a cold melt also gives out heat by relaxing.

| T (K) | Rise (%) | Ga kept (%) | Mo kept (%) | Hf kept (%) | Melt on the lattice (%) | Verdict |
| --- | --- | --- | --- | --- | --- | --- |
| 1740 | 1 ± 2 | 100 | 92 | 96 | 3 to 5 | steady |
| 1960 | 2 ± 3 | 100 | 92 | 97 | 7 to 4 | steady |
| 2170 | -2 ± 3 | 100 | 92 | 96 | 5 to 4 | steady |
| 2390 | -4 ± 3 | 50 | 50 | 50 | 5 to 5 | steady |
| 2610 | 3 ± 5 | 50 | 42 | 44 | 3 to 2 | steady |
| 2820 | 39 ± 5 | 39 | 29 | 33 | 5 to 4 | melts |

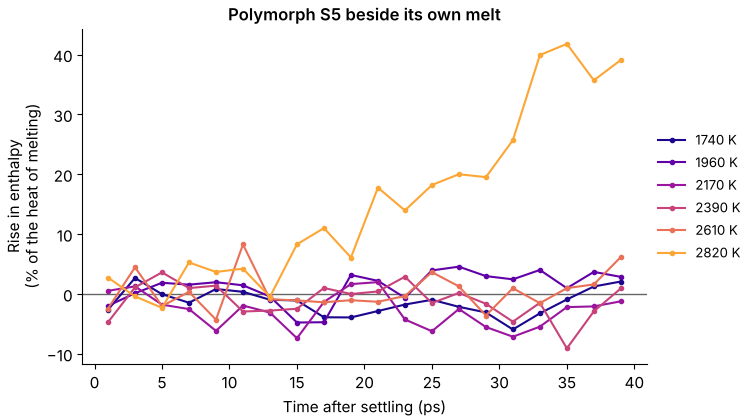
The enthalpy of a box of polymorph S5 and its melt against time, at 6 temperatures, from each run's start and as a share of the heat of melting. A rising line is melting, and a falling one is growth or a relaxing melt. A level line is a slab that neither melts nor grows, or one that has already gone.

Beside its own melt it melted from 2820 K, and at 2610 K did not clearly melt in 40 ps. It was never seen to grow, so the melting point may be well below 2820 K, and below runs in which the slab stood. A complex crystal grows far more slowly than it melts, and a slab this thin can melt a little below the bulk. This is melting to a liquid of the same composition, and a real sample may first split into other compounds, which takes longer than any of these runs.

### Runs at fixed temperatures

Independent runs began from the crystal at rest. Each settled for 10 ps and was measured for 20 ps at zero pressure, and then ran for 20 ps in its mean cell with a weak thermostat, so that the vibrations are undisturbed. The temperatures were chosen from the runs above. The enthalpy is measured from the crystal at rest, and errors are from five blocks.

| T set (K) | T found (K) | Enthalpy (meV/atom) | V (Å³/atom) | a (Å) | b (Å) | c (Å) | α (°) | β (°) | γ (°) |
| --- | --- | --- | --- | --- | --- | --- | --- | --- | --- |
| 300 | 297 | 77.3 ± 0.5 | 19.595 ± 0.005 | 5.352 ± 0.002 | 5.349 ± 0.003 | 30.809 ± 0.009 | 87.44 ± 0.04 | 87.30 ± 0.09 | 60.20 ± 0.04 |
| 875 | 870 | 229.3 ± 0.9 | 19.879 ± 0.005 | 5.386 ± 0.004 | 5.374 ± 0.002 | 30.918 ± 0.026 | 87.33 ± 0.08 | 87.17 ± 0.16 | 60.21 ± 0.06 |
| 1450 | 1453 | 390.1 ± 2.6 | 20.200 ± 0.014 | 5.419 ± 0.002 | 5.409 ± 0.004 | 31.035 ± 0.032 | 87.59 ± 0.23 | 87.06 ± 0.25 | 60.18 ± 0.09 |
| 2025 | 2020 | 554.8 ± 3.5 | 20.526 ± 0.027 | 5.458 ± 0.003 | 5.454 ± 0.008 | 31.078 ± 0.030 | 87.96 ± 0.06 | 87.30 ± 0.22 | 60.07 ± 0.12 |
| 2600 | 2604 | 759.7 ± 7.7 | 20.967 ± 0.025 | 5.474 ± 0.010 | 5.505 ± 0.007 | 31.409 ± 0.076 | 87.64 ± 0.22 | 87.66 ± 0.30 | 59.92 ± 0.03 |

A run that is still changing shows a drift. These are successive tenths of each measured stretch, as the enthalpy in meV per atom and V in Å³ per atom.

| Tenth | 300 K | 875 K | 1450 K | 2025 K | 2600 K |
| --- | --- | --- | --- | --- | --- |
| 1 | 76.1, 19.605 | 232.2, 19.891 | 375.3, 20.206 | 568.1, 20.563 | 765.8, 20.986 |
| 2 | 74.8, 19.587 | 228.6, 19.889 | 392.3, 20.243 | 550.1, 20.631 | 781.9, 21.003 |
| 3 | 75.8, 19.569 | 230.5, 19.858 | 394.2, 20.212 | 548.1, 20.418 | 793.0, 21.007 |
| 4 | 80.1, 19.594 | 233.3, 19.872 | 395.5, 20.188 | 558.5, 20.547 | 765.1, 20.926 |
| 5 | 79.2, 19.600 | 231.0, 19.880 | 405.2, 20.234 | 534.3, 20.453 | 753.1, 20.883 |
| 6 | 77.6, 19.584 | 227.0, 19.900 | 390.0, 20.198 | 558.5, 20.502 | 736.4, 20.944 |
| 7 | 79.1, 19.632 | 228.0, 19.873 | 390.0, 20.202 | 547.7, 20.495 | 746.7, 20.992 |
| 8 | 76.5, 19.588 | 229.9, 19.880 | 384.8, 20.229 | 551.3, 20.478 | 774.4, 21.096 |
| 9 | 77.7, 19.598 | 223.9, 19.908 | 384.5, 20.142 | 577.2, 20.644 | 741.2, 20.949 |
| 10 | 75.8, 19.596 | 228.5, 19.844 | 389.1, 20.151 | 554.3, 20.532 | 739.2, 20.882 |

Straight lines were put through the runs at 300, 875, 1450 and 2025 K. They take the two coldest runs, and further ones for as long as the framework stands, no element diffuses and the relaxed frame stays within 3 meV per atom of the coldest's (below). A line's slope is Σ (T − T̄) y / Σ (T − T̄)², where T is the temperature found and Σ (T − T̄)² = 1654318 K². With y = ln V, the volume's expansion is 44.667/1654318 = 27 ± 1 × 10⁻⁶/K. The same for a, b and c gives 11 ± 1, 11 ± 1 and 5 ± 1 × 10⁻⁶/K. With y the enthalpy in meV, the heat capacity is 458236/1654318 = 0.2770 meV/K per atom, or 3.21 ± 0.05 k. The errors are from the blocks' errors, or from the points' scatter about the line where that is larger. These are means over that range with classical nuclei, and a classical harmonic crystal has exactly 3 k.

### Whether it survives

The last frame of each run was relaxed at 0 K, cell and all. A crystal that only vibrated returns to its starting energy, one that gathered defects ends above it, and an end below it is a lower structure or distortion that this box can hold. The framework counts as standing if the order's mean over the atoms is over 0.2 and some element's is over 0.3.

| T (K) | Ga order | Mo order | Hf order | Mean order | Relaxed energy (meV/atom) | Relaxed V (Å³/atom) | Atoms off their sites |
| --- | --- | --- | --- | --- | --- | --- | --- |
| 300 | 0.97 | 0.98 | 0.97 | 0.97 | 0.0 | 19.458 | 0 |
| 875 | 0.95 | 0.94 | 0.91 | 0.92 | 0.0 | 19.461 | 0 |
| 1450 | 0.92 | 0.90 | 0.84 | 0.87 | 0.0 | 19.459 | 0 |
| 2025 | 0.88 | 0.85 | 0.78 | 0.81 | 0.0 | 19.460 | 0 |
| 2600 | 0.84 | 0.65 | 0.56 | 0.61 | 17.5 | 19.547 | 14 Mo, 18 Hf |

The framework stood for 50 ps at 300, 875, 1450, 2025 and 2600 K. Relaxed at 0 K, the last frame from 300, 875, 1450 and 2025 K returned to the starting structure. That from 2600 K ended 17.5 meV per atom above the starting structure, with 32 atoms more than 0.7 Å from any starting site of their element. Mo diffused through the standing framework at 2600 K, with D = 1.9 × 10⁻⁶ cm²/s at 2600 K. Hf diffused through the standing framework at 2600 K, with D = 1.5 × 10⁻⁶ cm²/s at 2600 K.

### Thermal motion

The atoms' paths were followed over the last 40 ps of each run.

The mean squared displacement of Ga, in Å²:

| Time (ps) | 300 K | 875 K | 1450 K | 2025 K | 2600 K |
| --- | --- | --- | --- | --- | --- |
| 0.05 | 0.022 | 0.064 | 0.104 | 0.144 | 0.190 |
| 0.10 | 0.039 | 0.117 | 0.200 | 0.289 | 0.400 |
| 0.15 | 0.030 | 0.097 | 0.176 | 0.273 | 0.411 |
| 0.26 | 0.047 | 0.140 | 0.239 | 0.352 | 0.510 |
| 0.46 | 0.042 | 0.119 | 0.203 | 0.302 | 0.464 |
| 0.77 | 0.042 | 0.113 | 0.202 | 0.303 | 0.469 |
| 1.33 | 0.045 | 0.116 | 0.199 | 0.314 | 0.496 |
| 2.29 | 0.039 | 0.107 | 0.188 | 0.276 | 0.435 |
| 3.98 | 0.033 | 0.107 | 0.189 | 0.287 | 0.470 |
| 6.02 | 0.034 | 0.115 | 0.198 | 0.296 | 0.465 |
| 8.01 | 0.039 | 0.117 | 0.203 | 0.304 | 0.454 |
| 10.00 | 0.035 | 0.110 | 0.204 | 0.306 | 0.469 |
| 11.98 | 0.041 | 0.113 | 0.190 | 0.319 | 0.452 |
| 13.97 | 0.040 | 0.107 | 0.177 | 0.290 | 0.454 |
| 16.01 | 0.039 | 0.110 | 0.177 | 0.312 | 0.478 |

The mean squared displacement of Mo, in Å²:

| Time (ps) | 300 K | 875 K | 1450 K | 2025 K | 2600 K |
| --- | --- | --- | --- | --- | --- |
| 0.05 | 0.017 | 0.048 | 0.080 | 0.112 | 0.147 |
| 0.10 | 0.035 | 0.102 | 0.182 | 0.265 | 0.365 |
| 0.15 | 0.031 | 0.095 | 0.178 | 0.277 | 0.422 |
| 0.26 | 0.035 | 0.099 | 0.172 | 0.257 | 0.422 |
| 0.46 | 0.041 | 0.107 | 0.190 | 0.284 | 0.544 |
| 0.77 | 0.037 | 0.098 | 0.191 | 0.280 | 0.617 |
| 1.33 | 0.040 | 0.108 | 0.188 | 0.294 | 0.784 |
| 2.29 | 0.032 | 0.092 | 0.168 | 0.255 | 0.881 |
| 3.98 | 0.031 | 0.093 | 0.168 | 0.266 | 1.205 |
| 6.02 | 0.030 | 0.098 | 0.179 | 0.275 | 1.436 |
| 8.01 | 0.034 | 0.098 | 0.182 | 0.276 | 1.689 |
| 10.00 | 0.034 | 0.096 | 0.179 | 0.269 | 1.892 |
| 11.98 | 0.034 | 0.099 | 0.180 | 0.284 | 2.055 |
| 13.97 | 0.035 | 0.093 | 0.170 | 0.287 | 2.408 |
| 16.01 | 0.038 | 0.099 | 0.169 | 0.288 | 2.569 |

The mean squared displacement of Hf, in Å²:

| Time (ps) | 300 K | 875 K | 1450 K | 2025 K | 2600 K |
| --- | --- | --- | --- | --- | --- |
| 0.05 | 0.010 | 0.029 | 0.048 | 0.067 | 0.088 |
| 0.10 | 0.030 | 0.088 | 0.148 | 0.208 | 0.275 |
| 0.15 | 0.044 | 0.132 | 0.225 | 0.322 | 0.440 |
| 0.26 | 0.042 | 0.128 | 0.228 | 0.345 | 0.531 |
| 0.46 | 0.041 | 0.114 | 0.200 | 0.297 | 0.517 |
| 0.77 | 0.042 | 0.106 | 0.190 | 0.278 | 0.552 |
| 1.33 | 0.043 | 0.114 | 0.198 | 0.312 | 0.665 |
| 2.29 | 0.038 | 0.104 | 0.185 | 0.265 | 0.692 |
| 3.98 | 0.034 | 0.103 | 0.185 | 0.282 | 0.894 |
| 6.02 | 0.032 | 0.109 | 0.197 | 0.291 | 1.059 |
| 8.01 | 0.037 | 0.109 | 0.200 | 0.290 | 1.248 |
| 10.00 | 0.036 | 0.111 | 0.203 | 0.285 | 1.399 |
| 11.98 | 0.038 | 0.111 | 0.194 | 0.307 | 1.558 |
| 13.97 | 0.039 | 0.107 | 0.185 | 0.299 | 1.774 |
| 16.01 | 0.040 | 0.107 | 0.186 | 0.296 | 1.975 |

U is the variance of an atom's position along one direction, for the atoms that kept to one site, with their mean position over each picosecond within 1 Å of it, and B = 8π²U is the thermal factor that diffraction would measure. Their errors are from the scatter among copies of one site, and from how far the run was off its temperature, and are doubled, since the copies don't move independently. The counts and the furthest move compare an atom's mean position in the last picosecond with that in the first, so they leave out vibration and fast turning. D is a sixth of the slope of the mean squared displacement, between a tenth and four tenths of the run. It is resolved if it's over three times its error, from resampling the atoms, and ten atoms went beyond 2 Å, or if it's over twice its error and five went beyond 6 Å. The element then diffuses if two went beyond 6 Å, and otherwise D is an upper limit. Short of that, it changes place if any atom went beyond 2 Å, and strays if over a quarter of its atoms didn't keep to one site. Otherwise it vibrates, off its site if half its atoms ended over 0.5 Å from any.

| T (K) | Element | Atoms | Kept one site | Median from a site (Å) | U (Å²) | B (Å²) | Over 2 Å | Over 6 Å | Furthest (Å) | D (cm²/s) | Verdict |
| --- | --- | --- | --- | --- | --- | --- | --- | --- | --- | --- | --- |
| 300 | Ga | 27 | 27 | 0.03 | 0.0068 ± 0.0002 | 0.53 ± 0.01 | 0 | 0 | 0.0 | not resolved | vibrates |
| 300 | Mo | 108 | 108 | 0.04 | 0.0061 ± 0.0001 | 0.48 ± 0.01 | 0 | 0 | 0.1 | not resolved | vibrates |
| 300 | Hf | 216 | 216 | 0.04 | 0.0066 ± 0.0001 | 0.52 ± 0.01 | 0 | 0 | 0.1 | not resolved | vibrates |
| 875 | Ga | 27 | 27 | 0.03 | 0.0188 ± 0.0004 | 1.49 ± 0.03 | 0 | 0 | 0.2 | not resolved | vibrates |
| 875 | Mo | 108 | 108 | 0.06 | 0.0161 ± 0.0003 | 1.27 ± 0.02 | 0 | 0 | 0.3 | not resolved | vibrates |
| 875 | Hf | 216 | 216 | 0.06 | 0.0182 ± 0.0002 | 1.44 ± 0.02 | 0 | 0 | 0.2 | not resolved | vibrates |
| 1450 | Ga | 27 | 27 | 0.09 | 0.0325 ± 0.0005 | 2.57 ± 0.04 | 0 | 0 | 0.3 | not resolved | vibrates |
| 1450 | Mo | 108 | 108 | 0.06 | 0.0293 ± 0.0003 | 2.31 ± 0.03 | 0 | 0 | 0.3 | not resolved | vibrates |
| 1450 | Hf | 216 | 216 | 0.07 | 0.0319 ± 0.0003 | 2.52 ± 0.02 | 0 | 0 | 0.4 | not resolved | vibrates |
| 2025 | Ga | 27 | 27 | 0.11 | 0.0495 ± 0.0010 | 3.91 ± 0.08 | 0 | 0 | 0.4 | not resolved | vibrates |
| 2025 | Mo | 108 | 108 | 0.09 | 0.0456 ± 0.0006 | 3.60 ± 0.04 | 0 | 0 | 0.4 | not resolved | vibrates |
| 2025 | Hf | 216 | 216 | 0.10 | 0.0482 ± 0.0004 | 3.80 ± 0.03 | 0 | 0 | 0.4 | not resolved | vibrates |
| 2600 | Ga | 27 | 27 | 0.23 | 0.0778 ± 0.0017 | 6.15 ± 0.13 | 0 | 0 | 0.5 | not resolved | vibrates |
| 2600 | Mo | 108 | 89 | 0.31 | 0.0682 ± 0.0009 | 5.39 ± 0.07 | 18 | 3 | 9.7 | 1.91e-6 ± 5.50e-7 | diffuses |
| 2600 | Hf | 216 | 188 | 0.29 | 0.0784 ± 0.0008 | 6.19 ± 0.06 | 22 | 9 | 12.0 | 1.48e-6 ± 4.32e-7 | diffuses |

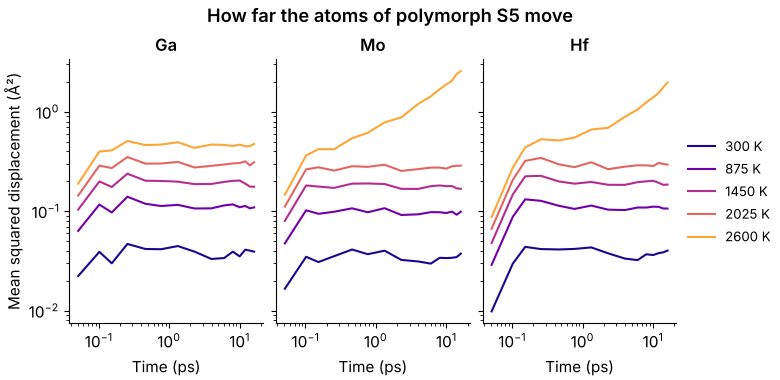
Each element's mean squared displacement against time in polymorph S5, with no defects put in. A level line is bounded motion, such as vibration or a group's turning, and one that keeps rising is hopping, diffusion or the sliding of layers or chains.

### Radial distributions

g(r) is the density of one element's atoms at a distance r from another's, over their mean density. It was gathered in the mean cell in steps of 0.05 Å, and is printed in steps of 0.1 Å from the first that isn't empty.

At 300 K:

| r (Å) | Ga–Ga | Ga–Mo | Ga–Hf | Mo–Mo | Mo–Hf | Hf–Hf |
| --- | --- | --- | --- | --- | --- | --- |
| 2.45 | 0.35 | 0.01 | 0 | 0.20 | 0.01 | 0 |
| 2.55 | 6.04 | 0.45 | 0.03 | 3.70 | 0.15 | 0 |
| 2.65 | 17.22 | 2.62 | 1.03 | 10.99 | 0.78 | 0.09 |
| 2.75 | 11.80 | 1.50 | 6.75 | 7.29 | 1.49 | 0.38 |
| 2.85 | 2.18 | 0.14 | 9.72 | 1.32 | 1.78 | 0.86 |
| 2.95 | 0.14 | 0 | 5.85 | 0.08 | 3.50 | 1.42 |
| 3.05 | 0 | 0 | 1.38 | 0 | 6.82 | 2.43 |
| 3.15 | 0 | 0 | 0.15 | 0 | 5.11 | 3.18 |
| 3.25 | 0 | 0 | 0.01 | 0 | 2.09 | 3.66 |
| 3.35 | 0 | 0 | 0 | 0 | 0.75 | 3.76 |
| 3.45 | 0 | 0 | 0 | 0 | 0.25 | 2.90 |
| 3.55 | 0 | 0 | 0 | 0 | 0.06 | 2.07 |
| 3.65 | 0 | 0 | 0 | 0 | 0.01 | 1.07 |
| 3.75 | 0 | 0 | 0 | 0 | 0 | 0.35 |
| 3.85 | 0 | 0 | 0 | 0 | 0 | 0.06 |
| 3.95 | 0 | 0 | 0 | 0 | 0 | 0.01 |
| 4.05 | 0 | 0 | 0 | 0 | 0 | 0 |
| 4.15 | 0 | 0 | 0 | 0 | 0.01 | 0 |
| 4.25 | 0 | 0 | 0.04 | 0 | 0.01 | 0 |
| 4.35 | 0.03 | 0.01 | 0.41 | 0.01 | 0.06 | 0 |
| 4.45 | 0.91 | 0.11 | 1.49 | 0.36 | 0.15 | 0.02 |
| 4.55 | 3.41 | 0.41 | 3.01 | 2.11 | 0.45 | 0.07 |
| 4.65 | 4.92 | 0.60 | 4.50 | 3.66 | 1.09 | 0.13 |
| 4.75 | 2.63 | 0.36 | 5.17 | 1.57 | 2.49 | 0.27 |
| 4.85 | 0.63 | 0.11 | 2.94 | 0.51 | 4.33 | 0.56 |
| 4.95 | 0.03 | 0.41 | 0.79 | 0.59 | 4.25 | 0.70 |
| 5.05 | 0.06 | 1.24 | 0.10 | 0.57 | 2.47 | 0.92 |
| 5.15 | 1.25 | 1.47 | 0.01 | 0.70 | 0.99 | 1.89 |
| 5.25 | 10.07 | 0.63 | 0 | 2.53 | 0.27 | 2.99 |
| 5.35 | 17.92 | 0.10 | 0 | 4.68 | 0.05 | 3.18 |
| 5.45 | 11.04 | 0.04 | 0 | 2.98 | 0.04 | 1.83 |
| 5.55 | 1.95 | 0.38 | 0 | 1.21 | 0.08 | 0.75 |
| 5.65 | 0.11 | 2.25 | 0.05 | 1.10 | 0.09 | 0.43 |
| 5.75 | 0 | 4.58 | 0.40 | 0.93 | 0.11 | 0.32 |
| 5.85 | 0 | 3.70 | 1.19 | 0.67 | 0.24 | 0.41 |
| 5.95 | 0 | 1.07 | 1.87 | 0.50 | 0.53 | 0.73 |

At 875 K:

| r (Å) | Ga–Ga | Ga–Mo | Ga–Hf | Mo–Mo | Mo–Hf | Hf–Hf |
| --- | --- | --- | --- | --- | --- | --- |
| 2.25 | 0 | 0 | 0 | 0.01 | 0 | 0 |
| 2.35 | 0.67 | 0 | 0 | 0.15 | 0 | 0 |
| 2.45 | 3.96 | 0.15 | 0.04 | 1.45 | 0.04 | 0 |
| 2.55 | 7.08 | 0.79 | 0.50 | 4.31 | 0.28 | 0.02 |
| 2.65 | 9.45 | 1.64 | 2.40 | 7.20 | 0.85 | 0.13 |
| 2.75 | 8.07 | 1.42 | 5.53 | 6.17 | 1.53 | 0.41 |
| 2.85 | 5.53 | 0.59 | 6.88 | 3.12 | 2.48 | 0.95 |
| 2.95 | 2.08 | 0.12 | 5.31 | 1.00 | 3.83 | 1.60 |
| 3.05 | 0.84 | 0.02 | 2.74 | 0.19 | 4.69 | 2.42 |
| 3.15 | 0.19 | 0 | 1.14 | 0.06 | 4.20 | 3.08 |
| 3.25 | 0.03 | 0 | 0.32 | 0.01 | 2.80 | 3.34 |
| 3.35 | 0 | 0 | 0.09 | 0 | 1.36 | 3.23 |
| 3.45 | 0 | 0 | 0.01 | 0 | 0.55 | 2.61 |
| 3.55 | 0 | 0 | 0 | 0 | 0.22 | 2.00 |
| 3.65 | 0 | 0 | 0 | 0 | 0.08 | 1.27 |
| 3.75 | 0 | 0 | 0 | 0 | 0.03 | 0.73 |
| 3.85 | 0 | 0 | 0 | 0 | 0.01 | 0.34 |
| 3.95 | 0 | 0 | 0.01 | 0 | 0.01 | 0.13 |
| 4.05 | 0 | 0 | 0.02 | 0 | 0.01 | 0.05 |
| 4.15 | 0.05 | 0 | 0.12 | 0 | 0.02 | 0.02 |
| 4.25 | 0.24 | 0.01 | 0.29 | 0.03 | 0.05 | 0.01 |
| 4.35 | 0.49 | 0.05 | 0.74 | 0.19 | 0.11 | 0.02 |
| 4.45 | 1.57 | 0.17 | 1.62 | 0.69 | 0.26 | 0.04 |
| 4.55 | 2.13 | 0.27 | 2.60 | 1.68 | 0.65 | 0.09 |
| 4.65 | 2.96 | 0.43 | 3.54 | 2.33 | 1.35 | 0.18 |
| 4.75 | 2.54 | 0.38 | 3.56 | 1.91 | 2.31 | 0.31 |
| 4.85 | 1.64 | 0.44 | 2.94 | 1.22 | 3.17 | 0.50 |
| 4.95 | 0.97 | 0.60 | 1.82 | 0.77 | 3.32 | 0.80 |
| 5.05 | 1.27 | 0.88 | 0.90 | 0.69 | 2.64 | 1.18 |
| 5.15 | 3.68 | 0.91 | 0.27 | 1.21 | 1.60 | 1.76 |
| 5.25 | 8.03 | 0.75 | 0.10 | 2.21 | 0.79 | 2.25 |
| 5.35 | 10.74 | 0.49 | 0.02 | 3.05 | 0.32 | 2.38 |
| 5.45 | 9.44 | 0.53 | 0.01 | 2.84 | 0.13 | 1.96 |
| 5.55 | 5.89 | 0.99 | 0.08 | 2.16 | 0.09 | 1.33 |
| 5.65 | 2.41 | 2.05 | 0.22 | 1.37 | 0.11 | 0.78 |
| 5.75 | 0.88 | 2.81 | 0.54 | 0.95 | 0.18 | 0.58 |
| 5.85 | 0.20 | 2.62 | 0.98 | 0.75 | 0.33 | 0.62 |
| 5.95 | 0.04 | 1.95 | 1.41 | 0.68 | 0.65 | 0.84 |

At 1450 K:

| r (Å) | Ga–Ga | Ga–Mo | Ga–Hf | Mo–Mo | Mo–Hf | Hf–Hf |
| --- | --- | --- | --- | --- | --- | --- |
| 2.15 | 0 | 0 | 0 | 0.02 | 0 | 0 |
| 2.25 | 0.55 | 0.01 | 0 | 0.07 | 0 | 0 |
| 2.35 | 1.19 | 0.04 | 0.01 | 0.55 | 0.02 | 0 |
| 2.45 | 3.61 | 0.28 | 0.17 | 1.88 | 0.13 | 0 |
| 2.55 | 6.91 | 0.78 | 1.00 | 4.14 | 0.40 | 0.04 |
| 2.65 | 7.48 | 1.22 | 2.64 | 5.46 | 0.90 | 0.17 |
| 2.75 | 7.32 | 1.15 | 4.82 | 5.14 | 1.76 | 0.51 |
| 2.85 | 5.35 | 0.72 | 5.55 | 3.69 | 2.71 | 1.03 |
| 2.95 | 2.95 | 0.32 | 4.62 | 1.82 | 3.57 | 1.71 |
| 3.05 | 1.77 | 0.16 | 3.21 | 0.68 | 4.02 | 2.33 |
| 3.15 | 0.48 | 0.03 | 1.71 | 0.23 | 3.56 | 2.84 |
| 3.25 | 0.30 | 0.01 | 0.81 | 0.06 | 2.69 | 3.07 |
| 3.35 | 0.09 | 0 | 0.31 | 0.02 | 1.64 | 2.91 |
| 3.45 | 0 | 0 | 0.12 | 0.01 | 0.90 | 2.48 |
| 3.55 | 0 | 0 | 0.05 | 0 | 0.45 | 1.92 |
| 3.65 | 0.02 | 0 | 0.01 | 0 | 0.21 | 1.36 |
| 3.75 | 0 | 0 | 0.01 | 0 | 0.10 | 0.94 |
| 3.85 | 0 | 0 | 0.01 | 0 | 0.05 | 0.57 |
| 3.95 | 0 | 0.01 | 0.03 | 0 | 0.03 | 0.33 |
| 4.05 | 0.02 | 0.01 | 0.07 | 0.01 | 0.03 | 0.14 |
| 4.15 | 0.13 | 0.02 | 0.18 | 0.03 | 0.05 | 0.08 |
| 4.25 | 0.37 | 0.04 | 0.48 | 0.12 | 0.09 | 0.05 |
| 4.35 | 0.65 | 0.08 | 0.90 | 0.33 | 0.20 | 0.04 |
| 4.45 | 1.29 | 0.15 | 1.56 | 0.80 | 0.39 | 0.06 |
| 4.55 | 1.95 | 0.25 | 2.17 | 1.30 | 0.77 | 0.11 |
| 4.65 | 2.31 | 0.36 | 2.89 | 1.69 | 1.36 | 0.20 |
| 4.75 | 2.24 | 0.36 | 2.92 | 1.76 | 2.03 | 0.33 |
| 4.85 | 2.01 | 0.49 | 2.71 | 1.47 | 2.59 | 0.53 |
| 4.95 | 1.77 | 0.62 | 2.13 | 1.08 | 2.75 | 0.82 |
| 5.05 | 2.49 | 0.75 | 1.30 | 1.04 | 2.46 | 1.22 |
| 5.15 | 4.03 | 0.81 | 0.72 | 1.32 | 1.83 | 1.58 |
| 5.25 | 5.81 | 0.68 | 0.34 | 1.89 | 1.15 | 1.88 |
| 5.35 | 7.84 | 0.74 | 0.14 | 2.43 | 0.66 | 1.98 |
| 5.45 | 8.00 | 0.85 | 0.09 | 2.54 | 0.35 | 1.79 |
| 5.55 | 6.54 | 1.25 | 0.14 | 2.29 | 0.21 | 1.45 |
| 5.65 | 4.35 | 1.65 | 0.29 | 1.68 | 0.19 | 1.10 |
| 5.75 | 2.33 | 2.17 | 0.54 | 1.23 | 0.25 | 0.87 |
| 5.85 | 0.84 | 2.11 | 0.87 | 0.91 | 0.43 | 0.82 |
| 5.95 | 0.29 | 1.84 | 1.15 | 0.83 | 0.67 | 0.94 |

At 2025 K:

| r (Å) | Ga–Ga | Ga–Mo | Ga–Hf | Mo–Mo | Mo–Hf | Hf–Hf |
| --- | --- | --- | --- | --- | --- | --- |
| 2.15 | 0.21 | 0 | 0 | 0.03 | 0 | 0 |
| 2.25 | 0.94 | 0.02 | 0 | 0.25 | 0 | 0 |
| 2.35 | 1.73 | 0.09 | 0.07 | 0.85 | 0.05 | 0 |
| 2.45 | 4.21 | 0.40 | 0.36 | 2.18 | 0.20 | 0.01 |
| 2.55 | 5.28 | 0.65 | 1.34 | 3.73 | 0.53 | 0.07 |
| 2.65 | 6.13 | 0.91 | 2.78 | 4.64 | 1.05 | 0.26 |
| 2.75 | 6.24 | 1.01 | 4.20 | 4.44 | 1.89 | 0.58 |
| 2.85 | 5.22 | 0.81 | 4.70 | 3.24 | 2.75 | 1.06 |
| 2.95 | 3.51 | 0.42 | 4.30 | 2.18 | 3.32 | 1.74 |
| 3.05 | 2.32 | 0.24 | 3.01 | 1.24 | 3.49 | 2.28 |
| 3.15 | 1.43 | 0.09 | 2.03 | 0.61 | 3.17 | 2.71 |
| 3.25 | 0.52 | 0.05 | 1.19 | 0.21 | 2.61 | 2.83 |
| 3.35 | 0.26 | 0.02 | 0.62 | 0.14 | 1.79 | 2.62 |
| 3.45 | 0.03 | 0 | 0.31 | 0.04 | 1.13 | 2.29 |
| 3.55 | 0.03 | 0 | 0.13 | 0.01 | 0.64 | 1.90 |
| 3.65 | 0.02 | 0 | 0.07 | 0 | 0.35 | 1.43 |
| 3.75 | 0.02 | 0 | 0.05 | 0 | 0.18 | 1.02 |
| 3.85 | 0.02 | 0 | 0.05 | 0 | 0.10 | 0.71 |
| 3.95 | 0.04 | 0.01 | 0.09 | 0.01 | 0.07 | 0.48 |
| 4.05 | 0.12 | 0 | 0.16 | 0.02 | 0.06 | 0.30 |
| 4.15 | 0.13 | 0.02 | 0.31 | 0.09 | 0.09 | 0.17 |
| 4.25 | 0.41 | 0.06 | 0.54 | 0.18 | 0.15 | 0.11 |
| 4.35 | 0.78 | 0.11 | 0.98 | 0.43 | 0.27 | 0.08 |
| 4.45 | 1.54 | 0.15 | 1.45 | 0.77 | 0.49 | 0.11 |
| 4.55 | 1.18 | 0.25 | 2.00 | 1.08 | 0.84 | 0.14 |
| 4.65 | 1.83 | 0.33 | 2.33 | 1.45 | 1.31 | 0.22 |
| 4.75 | 1.98 | 0.40 | 2.47 | 1.48 | 1.81 | 0.37 |
| 4.85 | 1.95 | 0.58 | 2.39 | 1.46 | 2.16 | 0.56 |
| 4.95 | 2.21 | 0.59 | 2.02 | 1.35 | 2.33 | 0.83 |
| 5.05 | 2.82 | 0.61 | 1.55 | 1.26 | 2.25 | 1.15 |
| 5.15 | 4.25 | 0.77 | 1.04 | 1.45 | 1.85 | 1.43 |
| 5.25 | 5.42 | 0.71 | 0.68 | 1.77 | 1.40 | 1.65 |
| 5.35 | 6.39 | 0.89 | 0.41 | 2.00 | 0.94 | 1.72 |
| 5.45 | 6.47 | 1.02 | 0.25 | 2.19 | 0.59 | 1.68 |
| 5.55 | 6.51 | 1.27 | 0.25 | 2.15 | 0.39 | 1.48 |
| 5.65 | 4.31 | 1.63 | 0.37 | 1.89 | 0.30 | 1.26 |
| 5.75 | 3.29 | 1.79 | 0.56 | 1.46 | 0.35 | 1.10 |
| 5.85 | 1.86 | 1.80 | 0.75 | 1.19 | 0.46 | 1.01 |
| 5.95 | 1.16 | 1.62 | 0.92 | 0.99 | 0.67 | 1.03 |

At 2600 K:

| r (Å) | Ga–Ga | Ga–Mo | Ga–Hf | Mo–Mo | Mo–Hf | Hf–Hf |
| --- | --- | --- | --- | --- | --- | --- |
| 2.05 | 0 | 0 | 0 | 0.01 | 0 | 0 |
| 2.15 | 0.21 | 0.03 | 0 | 0.11 | 0 | 0 |
| 2.25 | 1.09 | 0.05 | 0.01 | 0.49 | 0.03 | 0 |
| 2.35 | 2.47 | 0.10 | 0.13 | 1.24 | 0.11 | 0 |
| 2.45 | 3.78 | 0.44 | 0.56 | 2.32 | 0.30 | 0.03 |
| 2.55 | 5.24 | 0.63 | 1.63 | 3.32 | 0.71 | 0.11 |
| 2.65 | 6.63 | 0.78 | 2.93 | 3.96 | 1.28 | 0.33 |
| 2.75 | 6.03 | 0.88 | 3.68 | 3.82 | 1.94 | 0.74 |
| 2.85 | 4.22 | 0.67 | 4.28 | 3.15 | 2.67 | 1.26 |
| 2.95 | 3.24 | 0.43 | 3.58 | 2.41 | 2.93 | 1.74 |
| 3.05 | 2.37 | 0.34 | 3.04 | 1.50 | 3.02 | 2.23 |
| 3.15 | 1.39 | 0.19 | 2.14 | 0.95 | 2.70 | 2.46 |
| 3.25 | 0.87 | 0.08 | 1.38 | 0.54 | 2.31 | 2.54 |
| 3.35 | 0.44 | 0.06 | 0.83 | 0.31 | 1.70 | 2.32 |
| 3.45 | 0.30 | 0.02 | 0.52 | 0.15 | 1.23 | 2.12 |
| 3.55 | 0.16 | 0.02 | 0.31 | 0.11 | 0.84 | 1.79 |
| 3.65 | 0.12 | 0 | 0.20 | 0.07 | 0.54 | 1.41 |
| 3.75 | 0.02 | 0.01 | 0.13 | 0.07 | 0.36 | 1.10 |
| 3.85 | 0.02 | 0.01 | 0.13 | 0.07 | 0.27 | 0.85 |
| 3.95 | 0.13 | 0.01 | 0.17 | 0.08 | 0.21 | 0.62 |
| 4.05 | 0.18 | 0.03 | 0.24 | 0.14 | 0.17 | 0.46 |
| 4.15 | 0.29 | 0.05 | 0.46 | 0.23 | 0.22 | 0.34 |
| 4.25 | 0.42 | 0.09 | 0.59 | 0.35 | 0.30 | 0.25 |
| 4.35 | 0.67 | 0.13 | 0.99 | 0.57 | 0.40 | 0.20 |
| 4.45 | 1.19 | 0.17 | 1.37 | 0.85 | 0.59 | 0.21 |
| 4.55 | 1.31 | 0.26 | 1.76 | 1.08 | 0.85 | 0.23 |
| 4.65 | 1.74 | 0.35 | 2.08 | 1.34 | 1.17 | 0.32 |
| 4.75 | 1.93 | 0.43 | 2.18 | 1.46 | 1.45 | 0.42 |
| 4.85 | 2.11 | 0.49 | 2.17 | 1.56 | 1.74 | 0.61 |
| 4.95 | 2.46 | 0.56 | 1.92 | 1.48 | 1.82 | 0.81 |
| 5.05 | 3.25 | 0.68 | 1.56 | 1.46 | 1.83 | 1.07 |
| 5.15 | 3.85 | 0.71 | 1.24 | 1.47 | 1.65 | 1.24 |
| 5.25 | 5.06 | 0.82 | 0.82 | 1.68 | 1.38 | 1.40 |
| 5.35 | 5.59 | 0.94 | 0.61 | 1.78 | 1.13 | 1.51 |
| 5.45 | 5.82 | 1.02 | 0.48 | 1.79 | 0.91 | 1.49 |
| 5.55 | 5.49 | 1.26 | 0.43 | 1.77 | 0.73 | 1.43 |
| 5.65 | 4.39 | 1.46 | 0.46 | 1.65 | 0.62 | 1.35 |
| 5.75 | 4.08 | 1.53 | 0.57 | 1.41 | 0.63 | 1.23 |
| 5.85 | 2.43 | 1.55 | 0.69 | 1.18 | 0.67 | 1.18 |
| 5.95 | 1.68 | 1.41 | 0.81 | 0.94 | 0.78 | 1.18 |

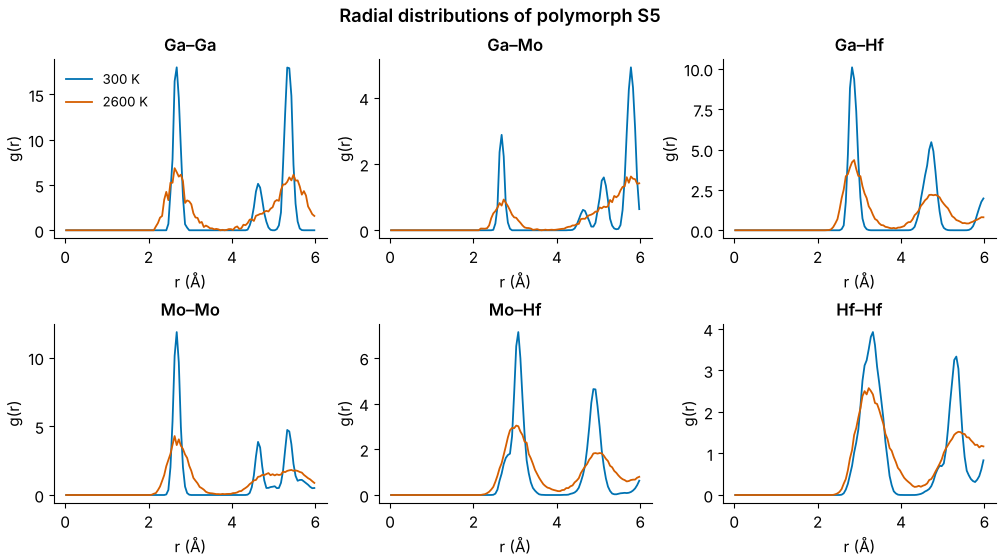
The radial distribution of each pair of elements in polymorph S5, at 300 and 2600 K.

The number of neighbours is the integral of 4πr²ρ g(r) out to the minimum after the first peak, on the finer steps. A peak under 0.8 doesn't count, and a pair is left out unless g(r), smoothed, then falls to under 1 and under 0.6 of the peak within the range gathered.

| T (K) | Pair | Peak (Å) | Height | Minimum (Å) | Of the second round the first | Of the first round the second |
| --- | --- | --- | --- | --- | --- | --- |
| 300 | Ga–Ga | 2.68 | 18.0 | 3.10 | 1.33 | 1.33 |
| 875 | Ga–Ga | 2.68 | 10.9 | 3.40 | 1.33 | 1.33 |
| 1450 | Ga–Ga | 2.58 | 8.6 | 3.50 | 1.33 | 1.33 |
| 2025 | Ga–Ga | 2.62 | 6.6 | 3.85 | 1.33 | 1.33 |
| 2600 | Ga–Ga | 2.62 | 6.9 | 3.80 | 1.33 | 1.33 |
| 300 | Ga–Mo | 2.68 | 2.9 | 3.05 | 0.67 | 0.17 |
| 875 | Ga–Mo | 2.62 | 1.6 | 3.20 | 0.67 | 0.17 |
| 1450 | Ga–Mo | 2.73 | 1.3 | 3.40 | 0.67 | 0.17 |
| 2025 | Ga–Mo | 2.73 | 1.1 | 3.60 | 0.67 | 0.17 |
| 2600 | Ga–Mo | 2.73 | 0.9 | 3.70 | 0.66 | 0.17 |
| 300 | Ga–Hf | 2.83 | 10.1 | 3.40 | 8.00 | 1.00 |
| 875 | Ga–Hf | 2.83 | 6.9 | 3.65 | 8.00 | 1.00 |
| 1450 | Ga–Hf | 2.88 | 5.7 | 3.80 | 8.00 | 1.00 |
| 2025 | Ga–Hf | 2.83 | 4.9 | 3.80 | 8.01 | 1.00 |
| 2600 | Ga–Hf | 2.88 | 4.3 | 3.85 | 8.05 | 1.01 |
| 300 | Mo–Mo | 2.68 | 11.9 | 3.15 | 3.33 | 3.33 |
| 875 | Mo–Mo | 2.68 | 7.6 | 3.45 | 3.33 | 3.33 |
| 1450 | Mo–Mo | 2.68 | 5.5 | 3.70 | 3.33 | 3.33 |
| 2025 | Mo–Mo | 2.68 | 4.7 | 3.85 | 3.33 | 3.33 |
| 2600 | Mo–Mo | 2.62 | 4.3 | 3.75 | 3.42 | 3.42 |
| 300 | Mo–Hf | 3.08 | 7.1 | 3.90 | 8.33 | 4.17 |
| 875 | Mo–Hf | 3.08 | 4.7 | 4.00 | 8.33 | 4.17 |
| 1450 | Mo–Hf | 3.08 | 4.0 | 4.05 | 8.34 | 4.17 |
| 2025 | Mo–Hf | 3.03 | 3.6 | 4.05 | 8.33 | 4.17 |
| 2600 | Mo–Hf | 3.03 | 3.0 | 4.05 | 8.20 | 4.10 |
| 300 | Hf–Hf | 3.33 | 3.9 | 4.20 | 9.42 | 9.42 |
| 875 | Hf–Hf | 3.23 | 3.4 | 4.30 | 9.42 | 9.42 |
| 1450 | Hf–Hf | 3.28 | 3.1 | 4.35 | 9.45 | 9.45 |
| 2025 | Hf–Hf | 3.28 | 2.8 | 4.40 | 9.48 | 9.48 |
| 2600 | Hf–Hf | 3.23 | 2.6 | 4.40 | 9.51 | 9.51 |

### Vibrational spectra

Each element's spectrum is the power of the Fourier transform of its velocities, in overlapping windows of 4 ps, with the frequencies corrected for the time step. For comparison the 1053 harmonic modes of the same box were found at 0 K by finite displacements, up to 8.4 THz, and none is imaginary beyond 0.3i THz. The difference between the two is from expansion and anharmonic motion.

The spectrum of Ga in 1/THz, smoothed by a Gaussian of σ = 0.15 THz, up to 9.6 THz and without the empty rows:

| THz | Harmonic | 300 K | 875 K | 1450 K | 2025 K | 2600 K |
| --- | --- | --- | --- | --- | --- | --- |
| 0.12 | 0.003 | 0.002 | 0.001 | 0.001 | 0.001 | 0.002 |
| 0.38 | 0.004 | 0.006 | 0.004 | 0.005 | 0.003 | 0.005 |
| 0.62 | 0.004 | 0.006 | 0.005 | 0.008 | 0.006 | 0.009 |
| 0.88 | 0.004 | 0.007 | 0.007 | 0.012 | 0.013 | 0.018 |
| 1.12 | 0.010 | 0.014 | 0.017 | 0.022 | 0.029 | 0.034 |
| 1.38 | 0.029 | 0.028 | 0.035 | 0.035 | 0.044 | 0.050 |
| 1.62 | 0.042 | 0.040 | 0.044 | 0.045 | 0.053 | 0.065 |
| 1.88 | 0.042 | 0.043 | 0.047 | 0.056 | 0.061 | 0.080 |
| 2.12 | 0.048 | 0.050 | 0.061 | 0.071 | 0.074 | 0.092 |
| 2.38 | 0.069 | 0.068 | 0.079 | 0.084 | 0.083 | 0.094 |
| 2.62 | 0.072 | 0.080 | 0.087 | 0.092 | 0.084 | 0.090 |
| 2.88 | 0.076 | 0.081 | 0.084 | 0.090 | 0.085 | 0.087 |
| 3.12 | 0.074 | 0.085 | 0.081 | 0.081 | 0.083 | 0.085 |
| 3.38 | 0.076 | 0.077 | 0.067 | 0.068 | 0.074 | 0.082 |
| 3.62 | 0.045 | 0.053 | 0.047 | 0.053 | 0.068 | 0.087 |
| 3.88 | 0.031 | 0.036 | 0.039 | 0.052 | 0.080 | 0.111 |
| 4.12 | 0.028 | 0.031 | 0.048 | 0.076 | 0.118 | 0.154 |
| 4.38 | 0.027 | 0.051 | 0.089 | 0.121 | 0.171 | 0.200 |
| 4.62 | 0.083 | 0.095 | 0.158 | 0.178 | 0.230 | 0.239 |
| 4.88 | 0.121 | 0.157 | 0.252 | 0.253 | 0.284 | 0.271 |
| 5.12 | 0.217 | 0.295 | 0.352 | 0.327 | 0.308 | 0.285 |
| 5.38 | 0.465 | 0.411 | 0.378 | 0.348 | 0.303 | 0.277 |
| 5.62 | 0.493 | 0.343 | 0.324 | 0.333 | 0.298 | 0.266 |
| 5.88 | 0.257 | 0.279 | 0.295 | 0.315 | 0.282 | 0.248 |
| 6.12 | 0.325 | 0.338 | 0.309 | 0.285 | 0.246 | 0.218 |
| 6.38 | 0.391 | 0.386 | 0.294 | 0.245 | 0.202 | 0.176 |
| 6.62 | 0.401 | 0.319 | 0.228 | 0.195 | 0.159 | 0.130 |
| 6.88 | 0.196 | 0.181 | 0.163 | 0.139 | 0.117 | 0.098 |
| 7.12 | 0.055 | 0.135 | 0.117 | 0.093 | 0.087 | 0.078 |
| 7.38 | 0.153 | 0.115 | 0.072 | 0.066 | 0.067 | 0.062 |
| 7.62 | 0.058 | 0.057 | 0.052 | 0.051 | 0.051 | 0.049 |
| 7.88 | 0.017 | 0.042 | 0.042 | 0.038 | 0.039 | 0.039 |
| 8.12 | 0.061 | 0.034 | 0.027 | 0.027 | 0.032 | 0.033 |
| 8.38 | 0.018 | 0.014 | 0.018 | 0.023 | 0.029 | 0.030 |
| 8.62 | 0.000 | 0.007 | 0.014 | 0.020 | 0.025 | 0.025 |
| 8.88 | 0.000 | 0.006 | 0.012 | 0.017 | 0.020 | 0.020 |
| 9.12 | 0.000 | 0.005 | 0.010 | 0.014 | 0.017 | 0.016 |
| 9.38 | 0.000 | 0.004 | 0.008 | 0.010 | 0.013 | 0.013 |
| 9.62 | 0.000 | 0.003 | 0.007 | 0.008 | 0.010 | 0.011 |

The spectrum of Mo in 1/THz, smoothed by a Gaussian of σ = 0.15 THz, up to 9.6 THz and without the empty rows:

| THz | Harmonic | 300 K | 875 K | 1450 K | 2025 K | 2600 K |
| --- | --- | --- | --- | --- | --- | --- |
| 0.12 | 0.004 | 0.002 | 0.001 | 0.001 | 0.002 | 0.009 |
| 0.38 | 0.005 | 0.007 | 0.005 | 0.007 | 0.005 | 0.016 |
| 0.62 | 0.007 | 0.009 | 0.007 | 0.011 | 0.010 | 0.023 |
| 0.88 | 0.011 | 0.012 | 0.012 | 0.016 | 0.021 | 0.037 |
| 1.12 | 0.024 | 0.027 | 0.030 | 0.034 | 0.043 | 0.054 |
| 1.38 | 0.050 | 0.044 | 0.051 | 0.050 | 0.056 | 0.061 |
| 1.62 | 0.048 | 0.044 | 0.052 | 0.049 | 0.053 | 0.063 |
| 1.88 | 0.038 | 0.037 | 0.044 | 0.046 | 0.054 | 0.071 |
| 2.12 | 0.040 | 0.040 | 0.050 | 0.055 | 0.067 | 0.086 |
| 2.38 | 0.059 | 0.051 | 0.064 | 0.070 | 0.081 | 0.102 |
| 2.62 | 0.064 | 0.059 | 0.074 | 0.079 | 0.092 | 0.124 |
| 2.88 | 0.073 | 0.068 | 0.080 | 0.096 | 0.119 | 0.159 |
| 3.12 | 0.089 | 0.096 | 0.108 | 0.148 | 0.167 | 0.185 |
| 3.38 | 0.138 | 0.148 | 0.151 | 0.179 | 0.175 | 0.190 |
| 3.62 | 0.184 | 0.164 | 0.151 | 0.157 | 0.164 | 0.213 |
| 3.88 | 0.131 | 0.137 | 0.138 | 0.153 | 0.207 | 0.269 |
| 4.12 | 0.148 | 0.147 | 0.164 | 0.187 | 0.301 | 0.327 |
| 4.38 | 0.186 | 0.163 | 0.199 | 0.284 | 0.395 | 0.345 |
| 4.62 | 0.131 | 0.200 | 0.298 | 0.446 | 0.405 | 0.313 |
| 4.88 | 0.248 | 0.380 | 0.468 | 0.473 | 0.333 | 0.256 |
| 5.12 | 0.560 | 0.532 | 0.466 | 0.345 | 0.263 | 0.212 |
| 5.38 | 0.513 | 0.423 | 0.311 | 0.248 | 0.218 | 0.175 |
| 5.62 | 0.286 | 0.243 | 0.223 | 0.206 | 0.165 | 0.135 |
| 5.88 | 0.192 | 0.212 | 0.198 | 0.150 | 0.114 | 0.109 |
| 6.12 | 0.251 | 0.205 | 0.132 | 0.094 | 0.097 | 0.101 |
| 6.38 | 0.132 | 0.117 | 0.063 | 0.082 | 0.096 | 0.087 |
| 6.62 | 0.029 | 0.052 | 0.072 | 0.087 | 0.085 | 0.065 |
| 6.88 | 0.027 | 0.067 | 0.111 | 0.074 | 0.060 | 0.045 |
| 7.12 | 0.076 | 0.106 | 0.103 | 0.051 | 0.037 | 0.030 |
| 7.38 | 0.111 | 0.092 | 0.067 | 0.033 | 0.024 | 0.022 |
| 7.62 | 0.059 | 0.048 | 0.042 | 0.021 | 0.017 | 0.017 |
| 7.88 | 0.040 | 0.025 | 0.022 | 0.014 | 0.012 | 0.014 |
| 8.12 | 0.025 | 0.014 | 0.010 | 0.009 | 0.009 | 0.011 |
| 8.38 | 0.012 | 0.009 | 0.005 | 0.006 | 0.007 | 0.009 |
| 8.62 | 0.004 | 0.003 | 0.003 | 0.005 | 0.006 | 0.007 |
| 8.88 | 0.000 | 0.001 | 0.002 | 0.004 | 0.005 | 0.006 |
| 9.12 | 0.000 | 0.001 | 0.002 | 0.003 | 0.004 | 0.006 |
| 9.38 | 0.000 | 0.001 | 0.002 | 0.003 | 0.004 | 0.005 |
| 9.62 | 0.000 | 0.000 | 0.001 | 0.002 | 0.003 | 0.004 |

The spectrum of Hf in 1/THz, smoothed by a Gaussian of σ = 0.15 THz, up to 9.6 THz and without the empty rows:

| THz | Harmonic | 300 K | 875 K | 1450 K | 2025 K | 2600 K |
| --- | --- | --- | --- | --- | --- | --- |
| 0.12 | 0.008 | 0.004 | 0.003 | 0.003 | 0.003 | 0.012 |
| 0.38 | 0.010 | 0.014 | 0.010 | 0.012 | 0.009 | 0.024 |
| 0.62 | 0.013 | 0.020 | 0.015 | 0.021 | 0.018 | 0.039 |
| 0.88 | 0.020 | 0.028 | 0.026 | 0.033 | 0.042 | 0.072 |
| 1.12 | 0.048 | 0.063 | 0.068 | 0.075 | 0.092 | 0.120 |
| 1.38 | 0.116 | 0.107 | 0.125 | 0.123 | 0.138 | 0.157 |
| 1.62 | 0.135 | 0.131 | 0.152 | 0.149 | 0.166 | 0.191 |
| 1.88 | 0.158 | 0.152 | 0.172 | 0.191 | 0.211 | 0.249 |
| 2.12 | 0.196 | 0.206 | 0.242 | 0.274 | 0.290 | 0.330 |
| 2.38 | 0.302 | 0.292 | 0.346 | 0.365 | 0.382 | 0.392 |
| 2.62 | 0.368 | 0.361 | 0.414 | 0.423 | 0.433 | 0.400 |
| 2.88 | 0.413 | 0.395 | 0.426 | 0.432 | 0.423 | 0.369 |
| 3.12 | 0.421 | 0.420 | 0.404 | 0.403 | 0.387 | 0.330 |
| 3.38 | 0.409 | 0.414 | 0.359 | 0.353 | 0.334 | 0.282 |
| 3.62 | 0.345 | 0.372 | 0.310 | 0.287 | 0.252 | 0.219 |
| 3.88 | 0.305 | 0.289 | 0.237 | 0.205 | 0.173 | 0.160 |
| 4.12 | 0.192 | 0.189 | 0.157 | 0.131 | 0.123 | 0.124 |
| 4.38 | 0.127 | 0.116 | 0.100 | 0.090 | 0.098 | 0.106 |
| 4.62 | 0.065 | 0.068 | 0.069 | 0.081 | 0.087 | 0.088 |
| 4.88 | 0.049 | 0.060 | 0.073 | 0.077 | 0.075 | 0.069 |
| 5.12 | 0.075 | 0.072 | 0.071 | 0.063 | 0.058 | 0.056 |
| 5.38 | 0.063 | 0.059 | 0.051 | 0.048 | 0.044 | 0.044 |
| 5.62 | 0.041 | 0.035 | 0.038 | 0.038 | 0.034 | 0.034 |
| 5.88 | 0.023 | 0.028 | 0.032 | 0.029 | 0.026 | 0.025 |
| 6.12 | 0.031 | 0.028 | 0.024 | 0.021 | 0.020 | 0.020 |
| 6.38 | 0.020 | 0.020 | 0.017 | 0.016 | 0.017 | 0.016 |
| 6.62 | 0.013 | 0.014 | 0.014 | 0.012 | 0.013 | 0.012 |
| 6.88 | 0.010 | 0.011 | 0.011 | 0.009 | 0.010 | 0.010 |
| 7.12 | 0.007 | 0.008 | 0.009 | 0.007 | 0.007 | 0.008 |
| 7.38 | 0.005 | 0.005 | 0.006 | 0.005 | 0.005 | 0.006 |
| 7.62 | 0.003 | 0.003 | 0.003 | 0.003 | 0.004 | 0.005 |
| 7.88 | 0.002 | 0.002 | 0.002 | 0.003 | 0.003 | 0.004 |
| 8.12 | 0.000 | 0.001 | 0.002 | 0.002 | 0.003 | 0.003 |
| 8.38 | 0.000 | 0.001 | 0.001 | 0.002 | 0.002 | 0.003 |
| 8.62 | 0.000 | 0.000 | 0.001 | 0.001 | 0.002 | 0.002 |
| 8.88 | 0.000 | 0.000 | 0.001 | 0.001 | 0.001 | 0.002 |
| 9.12 | 0.000 | 0.000 | 0.001 | 0.001 | 0.001 | 0.002 |
| 9.38 | 0.000 | 0.000 | 0.000 | 0.001 | 0.001 | 0.001 |
| 9.62 | 0.000 | 0.000 | 0.000 | 0.001 | 0.001 | 0.001 |

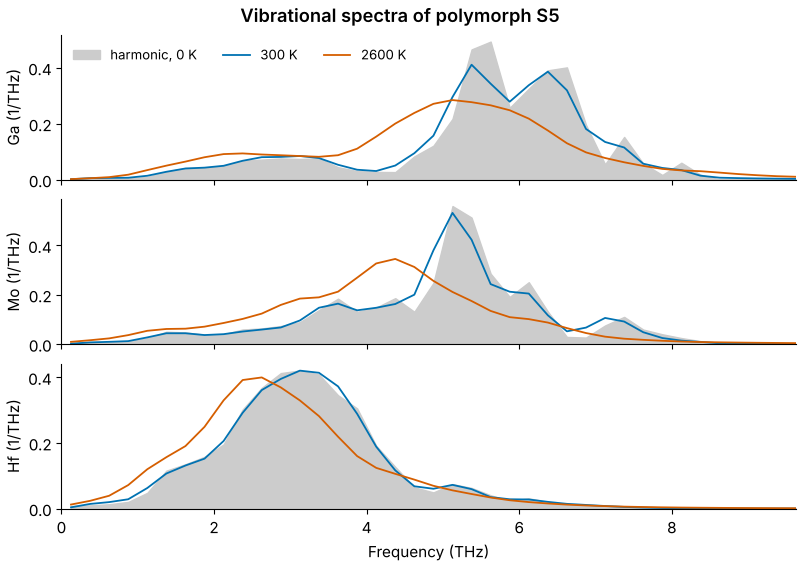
Each element's vibrational spectrum in polymorph S5, from its velocities at 300 and 2600 K, over the harmonic spectrum of the same box at 0 K (grey). Each curve has an area of 1.

Each element's mean frequency is the first moment of its spectrum before smoothing, from 0.2 THz to a quarter above the highest harmonic mode. Broad tails count in it, so it can rise while the peaks fall. The table has it in THz, with the error from the scatter between parts of the run, and its change from the harmonic one.

| Element | Harmonic | 300 K | 875 K | 1450 K | 2025 K | 2600 K |
| --- | --- | --- | --- | --- | --- | --- |
| Ga | 5.50 | 5.45 ± 0.02 (−0.8%) | 5.32 ± 0.04 (−3.3%) | 5.22 ± 0.04 (−4.9%) | 5.13 ± 0.02 (−6.7%) | 4.97 ± 0.01 (−9.6%) |
| Mo | 4.90 | 4.89 ± 0.03 (−0.2%) | 4.77 ± 0.03 (−2.7%) | 4.57 ± 0.02 (−6.7%) | 4.42 ± 0.01 (−9.8%) | 4.21 ± 0.02 (−14.1%) |
| Hf | 3.19 | 3.19 ± 0.02 (+0.1%) | 3.12 ± 0.02 (−2.2%) | 3.06 ± 0.01 (−3.9%) | 3.02 ± 0.01 (−5.4%) | 2.92 ± 0.01 (−8.5%) |

## Field gradients at the nuclei of Hf8GaMo4, polymorph S5

A nucleus with a spin above 1/2 isn't spherical, so its energy depends on its direction in the gradient of the electric field at its site. That gradient is a traceless tensor, zero at a cubic site, and comes mostly from the atom's own p and d electrons close to the nucleus. It is therefore a sensitive mark of how a site is bonded. Its principal values are ordered so that |Vxx| ≤ |Vyy| ≤ |Vzz|, and it is described by Vzz and the asymmetry η = |Vxx − Vyy|/|Vzz|. The sign of Vzz means little where η is near 1.

VASP finds the tensor from the all-electron density that the PAW method rebuilds inside each atom. The structures are held as they were relaxed in r²SCAN+rVV10, and the dispersion term, which hardly touches the density, is left out here. Each run is made in r²SCAN and again in LAK, a meta-GGA of another design, and the difference is the error bar. Each functional has its own zero of total energy, so the two energies can't be compared. The bar shows how far a value hangs on the functional, and leaves out the error of the structure, vibrations and spin–orbit coupling. Like atoms' values are averaged. A gradient under 0.005×10²¹ V/m² is within the numerical noise, and gets no η or coupling.

The coupling C_Q = eQVzz/h sets the levels of H = h C_Q [3Iz² − I(I + 1) + η(Ix² − Iy²)]/(4I(2I − 1)), whose transitions in no magnetic field are the lines of quadrupole resonance. Nuclear constants, which are inputs: ⁶⁹Ga, spin 3/2, Q = 171 mb; ⁹⁵Mo, spin 5/2, Q = -22 mb; ¹⁷⁷Hf, spin 7/2, Q = 3370 mb.

Polymorph S5 has the space group P1 and 39 atoms in its cell. Taken as metals: Hf8GaMo4, HfMo2, Hf, Hf2Ga.

For reference, HfMo2, Hf and Hf2Ga are relaxed in the same way and put through the same calculation. They made up the lowest mixture of competing phases at 0 K in the learned potential of the structure search. DFT may favour another mixture, so a sample that split could hold other phases, with other spectra.

### Hf8GaMo4, polymorph S5

Within 0.02 Å its space group is P1, and its cell of 39 atoms has these vectors in Å, which fix x, y and z: a₁ = (5.2990, 0.0024, -0.0070); a₂ = (2.6284, 4.6026, 0.0099); a₃ = (1.4741, 0.8394, 30.6156). Each atom's number in VASP's tables for this cell (a supercell has its own), its site and its fractional coordinates are:

```
  1 Ga1   0.31142 0.45976 0.83423
  2 Ga2   0.81222 0.45990 0.83429
  3 Ga3   0.35105 0.51845 0.50050
  4 Mo1   0.34966 0.98976 0.66802
  5 Mo2   0.27967 0.42964 0.99880
  6 Mo3   0.78641 0.42927 0.99876
  7 Mo4   0.43644 0.50571 0.33284
  8 Mo5   0.84731 0.49164 0.66796
  9 Mo6   0.34805 0.48921 0.66807
 10 Mo7   0.32247 0.03243 0.49757
 11 Mo8   0.78644 0.92301 0.99894
 12 Mo9   0.93492 0.00372 0.33278
 13 Mo10  0.43806 0.00286 0.33272
 14 Mo11  0.44626 0.55732 0.15160
 15 Mo12  0.44642 0.04874 0.15177
 16 Hf1   0.96047 0.62144 0.91319
 17 Hf2   0.63643 0.26839 0.91256
 18 Hf3   0.48934 0.65067 0.75526
 19 Hf4   0.83377 0.98320 0.71708
 20 Hf5   0.30685 0.95387 0.86110
 21 Hf6   0.29200 0.93736 0.95189
 22 Hf7   0.16419 0.29972 0.75544
 23 Hf8   0.81550 0.96525 0.80802
 24 Hf9   0.53813 0.67062 0.58031
 25 Hf10  0.20126 0.33771 0.58100
 26 Hf11  0.59203 0.15567 0.42058
 27 Hf12  0.93505 0.48753 0.38217
 28 Hf13  0.83811 0.01599 0.52745
 29 Hf14  0.86544 0.99738 0.61965
 30 Hf15  0.25212 0.81908 0.41803
 31 Hf16  0.83678 0.54837 0.47511
 32 Hf17  0.61473 0.19173 0.24433
 33 Hf18  0.28749 0.85439 0.24311
 34 Hf19  0.93867 0.57394 0.09136
 35 Hf20  0.27738 0.91499 0.05467
 36 Hf21  0.94850 0.53886 0.19783
 37 Hf22  0.94503 0.51339 0.28517
 38 Hf23  0.60208 0.24705 0.07474
 39 Hf24  0.95036 0.05076 0.15204
```

| Site | Atoms in the cell | Neighbours (within 1.2 times either atom's nearest, as they are or scaled by covalent radii, with no atom but hydrogen between; a cation among anions lists only those) |
| --- | --- | --- |
| Ga1 | 1 | 2 Ga at 2.64–2.65 Å; 8 Hf at 2.77–2.88 Å |
| Ga2 | 1 | 2 Ga at 2.64–2.65 Å; 8 Hf at 2.77–2.87 Å |
| Ga3 | 1 | 2 Mo at 2.65–2.66 Å; 8 Hf at 2.73–3.01 Å |
| Mo1 | 1 | 4 Mo at 2.64–2.67 Å; 8 Hf at 3.01–3.10 Å |
| Mo2 | 1 | 4 Mo at 2.61–2.70 Å; 8 Hf at 2.79–3.20 Å |
| Mo3 | 1 | 4 Mo at 2.61–2.68 Å; 8 Hf at 2.80–3.22 Å |
| Mo4 | 1 | 4 Mo at 2.64–2.66 Å; 8 Hf at 3.02–3.14 Å |
| Mo5 | 1 | 4 Mo at 2.65–2.67 Å; 8 Hf at 3.03–3.10 Å |
| Mo6 | 1 | 4 Mo at 2.64–2.66 Å; 8 Hf at 3.02–3.10 Å |
| Mo7 | 1 | 2 Ga at 2.65–2.66 Å; 8 Hf at 2.73–3.01 Å |
| Mo8 | 1 | 4 Mo at 2.62–2.70 Å; 8 Hf at 2.80–3.21 Å |
| Mo9 | 1 | 4 Mo at 2.64–2.66 Å; 8 Hf at 3.02–3.15 Å |
| Mo10 | 1 | 4 Mo at 2.64–2.66 Å; 8 Hf at 3.03–3.14 Å |
| Mo11 | 1 | 2 Mo at 2.61–2.69 Å; 10 Hf at 2.63–3.35 Å |
| Mo12 | 1 | 2 Mo at 2.61–2.69 Å; 10 Hf at 2.62–3.36 Å |
| Hf1 | 1 | 2 Ga at 2.87 Å; 10 Hf at 2.98–3.55 Å; 3 Mo at 3.01–3.04 Å |
| Hf2 | 1 | 2 Ga at 2.85–2.86 Å; 10 Hf at 2.98–3.53 Å; 3 Mo at 3.04–3.07 Å |
| Hf3 | 1 | 2 Ga at 2.87 Å; 10 Hf at 2.99–3.57 Å; 3 Mo at 3.05–3.10 Å |
| Hf4 | 1 | 8 Hf at 2.78–3.32 Å; 6 Mo at 3.02–3.08 Å |
| Hf5 | 1 | 4 Ga at 2.77–2.78 Å; 11 Hf at 2.78–3.57 Å |
| Hf6 | 1 | 1 Hf at 2.78 Å; 6 Mo at 3.01–3.02 Å; 7 Hf at 3.15–3.34 Å |
| Hf7 | 1 | 2 Ga at 2.86–2.87 Å; 10 Hf at 2.99–3.56 Å; 3 Mo at 3.07–3.10 Å |
| Hf8 | 1 | 4 Ga at 2.77–2.78 Å; 11 Hf at 2.78–3.55 Å |
| Hf9 | 1 | 1 Ga at 2.97 Å; 4 Mo at 3.01–3.10 Å; 10 Hf at 3.05–3.64 Å |
| Hf10 | 1 | 1 Ga at 2.82 Å; 4 Mo at 2.97–3.09 Å; 9 Hf at 3.05–3.62 Å |
| Hf11 | 1 | 4 Mo at 2.92–3.11 Å; 1 Ga at 3.01 Å; 9 Hf at 3.04–3.49 Å |
| Hf12 | 1 | 8 Hf at 2.88–3.32 Å; 6 Mo at 3.04–3.09 Å |
| Hf13 | 1 | 2 Mo at 2.73–2.88 Å; 2 Ga at 2.76–2.81 Å; 10 Hf at 2.83–3.64 Å |
| Hf14 | 1 | 8 Hf at 2.83–3.30 Å; 6 Mo at 3.01–3.07 Å |
| Hf15 | 1 | 1 Ga at 2.85 Å; 4 Mo at 2.85–3.04 Å; 8 Hf at 3.04–3.53 Å |
| Hf16 | 1 | 2 Ga at 2.73–2.80 Å; 2 Mo at 2.75 Å; 8 Hf at 2.88–3.53 Å |
| Hf17 | 1 | 10 Hf at 3.05–3.41 Å; 5 Mo at 3.11–3.26 Å |
| Hf18 | 1 | 10 Hf at 3.05–3.40 Å; 5 Mo at 3.14–3.16 Å |
| Hf19 | 1 | 9 Hf at 3.08–3.27 Å; 7 Mo at 3.16–3.31 Å |
| Hf20 | 1 | 8 Hf at 3.11–3.31 Å; 8 Mo at 3.14–3.36 Å |
| Hf21 | 1 | 10 Hf at 2.67–3.41 Å; 4 Mo at 2.98–3.04 Å |
| Hf22 | 1 | 8 Hf at 2.67–3.33 Å; 6 Mo at 3.02–3.04 Å |
| Hf23 | 1 | 5 Mo at 2.79–2.80 Å; 7 Hf at 2.89–3.15 Å |
| Hf24 | 1 | 4 Mo at 2.62–2.69 Å; 8 Hf at 2.89–3.31 Å |

The main run is in r²SCAN, on a 5×5×1 mesh of k-points. Its settings, its last cycles and its gradients are:

```
ENCUT = 600
LASPH = True
EDIFF = 1.17e-05
ISMEAR = 0
SIGMA = 0.1
METAGGA = R2SCAN
LEFG = True

       N       E                     dE             d eps       ncg     rms          rms(c)
DAV:  39    -0.151187638556E+04    0.33871E-04   -0.62884E-05  8056   0.206E-02    0.602E-01
DAV:  40    -0.151187636282E+04    0.22739E-04   -0.15880E-05  5088   0.137E-02    0.545E-01
DAV:  41    -0.151187635203E+04    0.10792E-04   -0.13706E-05  4648   0.122E-02
   1 F= -.15118764E+04 E0= -.15117990E+04  d E =-.154668E+00

Electric field gradients (V/A^2)
---------------------------------------------------------------------
 ion       V_xx      V_yy      V_zz      V_xy      V_xz      V_yz
---------------------------------------------------------------------
   1      60.704   -47.999   -12.706     2.717    -2.051    -2.435
   2      60.802   -48.564   -12.238    -2.968     2.112     1.610
   3     -20.241   -28.065    48.307   -11.895    12.954    12.011
   4      25.446    38.879   -64.325    -1.388     9.906    -4.480
   5      28.957     6.889   -35.846    -4.493    16.378    -9.283
   6      26.079     7.574   -33.653     7.907   -19.299    -9.296
   7      20.011    26.106   -46.118     1.810    -2.660    -1.886
   8      33.860    30.559   -64.419     0.432     5.300    -0.266
   9      31.370    23.882   -55.252    -1.472     5.536    -8.509
  10      47.457   -56.027     8.569   -87.084   -33.929   -24.720
  11       2.319    33.470   -35.788     3.346    -1.537    22.832
  12      31.443    19.620   -51.063    -2.079     4.018     1.356
  13      30.065    22.603   -52.668     4.357    -2.964     0.511
  14       1.415    89.652   -91.067   -34.833    -9.590    19.544
  15     101.626   -10.313   -91.313    21.097   -20.874     0.428
  16     -31.784    87.698   -55.914    -0.487     1.214   -25.441
  17     -13.491   101.135   -87.644     1.207     2.198    26.910
  18     -25.112    89.282   -64.171     2.571     1.750    26.841
  19    -175.460  -139.334   314.794    -1.471    17.784    -7.438
  20    -190.641  -151.966   342.606    -3.890     4.823     1.982
  21    -211.299  -165.035   376.334    -7.503    -0.647    -2.985
  22     -26.040    92.145   -66.105     3.491    -0.548   -30.243
  23    -157.692  -133.724   291.416    -4.857    -4.183    -4.141
  24      97.872     0.543   -98.415   -66.004   -11.946    60.048
  25      71.771    25.111   -96.882    -4.602    34.570   -48.125
  26      72.538     7.594   -80.133   -92.040    79.040    24.437
  27    -116.157   -71.625   187.781   -27.774    16.492   -43.686
  28    -101.396   -99.453   200.848    75.448     7.029    -5.646
  29     -89.950  -125.834   215.784    10.600   -21.773    -8.914
  30      15.016    94.044  -109.061   -30.135   -88.599     7.701
  31    -154.003     7.062   146.941    53.048   -33.888    71.815
  32      60.866    66.525  -127.391     6.229    -7.322     5.671
  33      46.085    64.551  -110.636    16.269   -11.783     9.487
  34      22.843    23.655   -46.498    -0.827    17.167    -9.366
  35      -4.598    23.191   -18.592    12.156     7.929    -3.761
  36    -228.746  -138.754   367.500    75.069   -10.403     3.735
  37    -223.560  -197.447   421.006     8.745     0.144     3.942
  38      39.061    23.400   -62.461   -11.536    37.727   -20.818
  39      66.037    59.080  -125.117     2.997    27.940   -15.479
```

For an error bar it is repeated in LAK, on a 5×5×1 mesh of k-points. Its settings, its last cycles and its gradients are:

```
ENCUT = 600
LASPH = True
EDIFF = 1.17e-05
ISMEAR = 0
SIGMA = 0.1
METAGGA = LAK
LEFG = True

       N       E                     dE             d eps       ncg     rms          rms(c)
DAV:   3     0.132565061525E+04    0.83833E-04   -0.37510E-04  6072   0.331E-02    0.246E-02
DAV:   4     0.132565058773E+04   -0.27511E-04   -0.81133E-05  7256   0.220E-02    0.433E-02
DAV:   5     0.132565058723E+04   -0.50274E-06   -0.57961E-06  4808   0.111E-02
   1 F= 0.13256506E+04 E0= 0.13257301E+04  d E =-.159083E+00

Electric field gradients (V/A^2)
---------------------------------------------------------------------
 ion       V_xx      V_yy      V_zz      V_xy      V_xz      V_yz
---------------------------------------------------------------------
   1      56.158   -46.149   -10.009     2.540    -2.017    -2.644
   2      56.215   -46.784    -9.431    -2.965     2.060     1.527
   3     -19.434   -29.981    49.415   -13.968    12.938    12.108
   4      24.200    41.539   -65.740    -1.523    10.976    -5.075
   5      33.287     6.409   -39.696    -8.177    18.352   -10.508
   6      30.106     7.530   -37.637    11.402   -21.359   -10.800
   7      18.836    28.408   -47.244     1.577    -3.117    -2.089
   8      35.490    30.757   -66.247    -0.213     5.949    -0.631
   9      33.569    23.008   -56.576     0.417     6.462    -9.221
  10      53.519   -59.673     6.155   -93.911   -38.261   -23.514
  11      -1.155    40.560   -39.406     3.522    -1.534    25.376
  12      32.313    19.221   -51.534    -3.293     3.313     2.120
  13      31.719    21.769   -53.488     6.213    -2.769     0.597
  14      -3.039   104.814  -101.776   -42.114   -11.764    23.178
  15     119.525   -17.002  -102.523    26.519   -25.276     0.550
  16     -30.176    82.591   -52.415    -1.057     1.158   -22.971
  17     -11.105    97.128   -86.023     0.936     2.168    24.436
  18     -25.033    85.219   -60.186     2.005     2.016    25.291
  19    -182.233  -137.425   319.657    -0.300    18.839    -8.305
  20    -194.582  -150.054   344.636    -4.577     5.108     2.145
  21    -219.964  -167.355   387.319    -8.636    -1.470    -3.208
  22     -27.116    89.034   -61.918     2.697    -0.255   -28.836
  23    -158.223  -130.572   288.795    -5.383    -4.662    -4.216
  24     101.390    -1.208  -100.182   -73.876    -9.390    68.842
  25      71.633    26.708   -98.341    -6.033    36.504   -52.829
  26      78.419    -0.031   -78.388  -100.853    88.751    34.789
  27    -120.920   -75.479   196.398   -28.982    18.728   -48.633
  28    -115.161   -99.094   214.255    70.575     9.246    -4.212
  29     -93.291  -126.551   219.843    10.868   -27.993    -9.934
  30      12.215    97.575  -109.790   -31.668   -99.155     5.604
  31    -149.967   -10.686   160.653    63.087   -36.408    80.317
  32      63.456    66.871  -130.327     6.043    -5.517     4.661
  33      45.820    68.162  -113.982    19.945   -16.444    11.789
  34      27.407    19.384   -46.791    -8.244    16.505    -9.122
  35      -2.966    23.692   -20.727    10.902    10.979    -5.133
  36    -236.654  -144.433   381.088    76.295    -8.207     3.032
  37    -232.577  -207.058   439.635    10.432    -1.563     5.161
  38      49.630    26.691   -76.321   -15.755    37.203   -20.527
  39      56.198    59.181  -115.380    10.847    24.392   -13.169
```

At Hf22, atom 37 of the table, the tensor's principal values are -194.81, -226.22 and 421.03 V/Å². As 1 V/Å² is 10²⁰ V/m², Vzz = 42.103×10²¹ V/m², and η = |-19.481 − (-22.622)|/42.103 = 0.07. Its coupling is C_Q = eQVzz/h = 0.02418 × (3370) × (42.103) = 3430.825 MHz.

| Site | Atoms | Vzz (10²¹ V/m²) | η |
| --- | --- | --- | --- |
| Ga1 | 1 | +6.083 ± 0.455 | 0.59 ± 0.06 |
| Ga2 | 1 | +6.094 ± 0.458 | 0.60 ± 0.07 |
| Ga3 | 1 | +5.188 ± 0.100 | 0.55 ± 0.08 |
| Mo1 | 1 | -6.558 ± 0.169 | 0.20 ± 0.05 |
| Mo2 | 1 | -4.110 ± 0.433 | 0.68 ± 0.12 |
| Mo3 | 1 | -4.031 ± 0.454 | 0.77 ± 0.11 |
| Mo4 | 1 | -4.627 ± 0.117 | 0.15 ± 0.06 |
| Mo5 | 1 | -6.470 ± 0.189 | 0.06 ± 0.02 |
| Mo6 | 1 | -5.648 ± 0.160 | 0.14 ± 0.03 |
| Mo7 | 1 | -11.734 ± 0.737 | 0.71 ± 0.07 |
| Mo8 | 1 | -4.277 ± 0.534 | 0.89 ± 0.06 |
| Mo9 | 1 | -5.129 ± 0.045 | 0.25 ± 0.04 |
| Mo10 | 1 | -5.278 ± 0.081 | 0.22 ± 0.08 |
| Mo11 | 1 | +10.414 ± 1.813 | 0.80 ± 0.08 |
| Mo12 | 1 | +10.758 ± 1.959 | 0.74 ± 0.08 |
| Hf1 | 1 | +9.208 ± 0.567 | 0.31 ± 0.01 |
| Hf2 | 1 | +10.492 ± 0.457 | 0.74 ± 0.04 |
| Hf3 | 1 | +9.391 ± 0.437 | 0.46 ± 0.02 |
| Hf4 | 1 | +31.556 ± 0.495 | 0.12 ± 0.03 |
| Hf5 | 1 | +34.266 ± 0.204 | 0.12 ± 0.02 |
| Hf6 | 1 | +37.635 ± 1.099 | 0.13 ± 0.01 |
| Hf7 | 1 | +9.783 ± 0.341 | 0.47 ± 0.04 |
| Hf8 | 1 | +29.149 ± 0.261 | 0.09 ± 0.01 |
| Hf9 | 1 | +13.762 ± 0.945 | 0.86 ± 0.02 |
| Hf10 | 1 | -11.872 ± 0.434 | 0.39 ± 0.01 |
| Hf11 | 1 | +14.981 ± 1.113 | 0.88 ± 0.08 |
| Hf12 | 1 | +19.633 ± 1.019 | 0.32 ± 0.01 |
| Hf13 | 1 | +20.107 ± 1.347 | 0.75 ± 0.09 |
| Hf14 | 1 | +21.760 ± 0.507 | 0.18 ± 0.02 |
| Hf15 | 1 | -15.539 ± 1.025 | 0.44 ± 0.03 |
| Hf16 | 1 | -17.903 ± 1.374 | 0.98 ± 0.05 |
| Hf17 | 1 | -12.786 ± 0.275 | 0.10 ± 0.01 |
| Hf18 | 1 | -11.217 ± 0.452 | 0.32 ± 0.05 |
| Hf19 | 1 | -5.158 ± 0.053 | 0.12 ± 0.32 |
| Hf20 | 1 | +2.777 ± 0.004 | 0.72 ± 0.28 |
| Hf21 | 1 | +36.769 ± 1.351 | 0.48 ± 0.01 |
| Hf22 | 1 | +42.103 ± 1.865 | 0.07 ± <0.01 |
| Hf23 | 1 | -7.759 ± 1.108 | 0.55 ± 0.02 |
| Hf24 | 1 | -13.043 ± 1.046 | 0.07 ± 0.07 |

| Site | Nucleus | C_Q (MHz) | Lines with no applied or hyperfine field (MHz) |
| --- | --- | --- | --- |
| Ga1 | ⁶⁹Ga | +25.15 ± 1.88 | 13.28 |
| Ga2 | ⁶⁹Ga | +25.20 ± 1.89 | 13.33 |
| Ga3 | ⁶⁹Ga | +21.45 ± 0.41 | 11.25 |
| Mo1 | ⁹⁵Mo | +3.49 ± 0.09 | 0.55, 1.04 |
| Mo2 | ⁹⁵Mo | +2.19 ± 0.23 | 0.46, 0.61 |
| Mo3 | ⁹⁵Mo | +2.14 ± 0.24 | 0.48, 0.59 |
| Mo4 | ⁹⁵Mo | +2.46 ± 0.06 | 0.38, 0.73 |
| Mo5 | ⁹⁵Mo | +3.44 ± 0.10 | 0.52, 1.03 |
| Mo6 | ⁹⁵Mo | +3.00 ± 0.09 | 0.46, 0.90 |
| Mo7 | ⁹⁵Mo | +6.24 ± 0.39 | 1.35, 1.73 |
| Mo8 | ⁹⁵Mo | +2.28 ± 0.28 | 0.56, 0.61 |
| Mo9 | ⁹⁵Mo | +2.73 ± 0.02 | 0.44, 0.81 |
| Mo10 | ⁹⁵Mo | +2.81 ± 0.04 | 0.44, 0.83 |
| Mo11 | ⁹⁵Mo | -5.54 ± 0.96 | 1.28, 1.52 |
| Mo12 | ⁹⁵Mo | -5.72 ± 1.04 | 1.27, 1.58 |
| Hf1 | ¹⁷⁷Hf | +750.3 ± 46.2 | 69.6, 102.7, 159.2 |
| Hf2 | ¹⁷⁷Hf | +854.9 ± 37.2 | 131.7, 111.0, 172.4 |
| Hf3 | ¹⁷⁷Hf | +765.2 ± 35.6 | 86.6, 101.6, 160.3 |
| Hf4 | ¹⁷⁷Hf | +2571.4 ± 40.4 | 192.5, 364.6, 550.3 |
| Hf5 | ¹⁷⁷Hf | +2792.2 ± 16.6 | 208.8, 396.0, 597.5 |
| Hf6 | ¹⁷⁷Hf | +3066.7 ± 89.6 | 231.9, 434.2, 656.1 |
| Hf7 | ¹⁷⁷Hf | +797.2 ± 27.8 | 90.3, 105.8, 167.0 |
| Hf8 | ¹⁷⁷Hf | +2375.3 ± 21.3 | 174.5, 337.8, 508.6 |
| Hf9 | ¹⁷⁷Hf | +1121.4 ± 77.0 | 192.6, 147.1, 221.0 |
| Hf10 | ¹⁷⁷Hf | -967.4 ± 35.3 | 100.0, 130.2, 204.0 |
| Hf11 | ¹⁷⁷Hf | +1220.8 ± 90.7 | 212.6, 160.6, 239.8 |
| Hf12 | ¹⁷⁷Hf | +1599.8 ± 83.0 | 150.3, 218.6, 339.3 |
| Hf13 | ¹⁷⁷Hf | +1638.4 ± 109.7 | 254.3, 212.8, 330.0 |
| Hf14 | ¹⁷⁷Hf | +1773.1 ± 41.3 | 141.2, 249.0, 378.7 |
| Hf15 | ¹⁷⁷Hf | -1266.2 ± 83.5 | 139.6, 168.8, 265.8 |
| Hf16 | ¹⁷⁷Hf | -1458.9 ± 111.9 | 275.7, 195.8, 280.1 |
| Hf17 | ¹⁷⁷Hf | -1041.8 ± 22.4 | 77.3, 148.0, 223.0 |
| Hf18 | ¹⁷⁷Hf | -914.0 ± 36.9 | 85.9, 124.9, 193.8 |
| Hf19 | ¹⁷⁷Hf | -420.3 ± 4.3 | 31.6, 59.6, 89.9 |
| Hf20 | ¹⁷⁷Hf | +226.3 ± 0.4 | 33.9, 29.4, 45.9 |
| Hf21 | ¹⁷⁷Hf | +2996.2 ± 110.1 | 344.1, 397.1, 627.0 |
| Hf22 | ¹⁷⁷Hf | +3430.8 ± 152.0 | 250.0, 488.6, 734.8 |
| Hf23 | ¹⁷⁷Hf | -632.2 ± 90.3 | 79.7, 82.8, 131.1 |
| Hf24 | ¹⁷⁷Hf | -1062.8 ± 85.3 | 77.4, 151.4, 227.6 |

### HfMo2, a competing phase

Within 0.02 Å its space group is Fd-3m, and its cell of 6 atoms has these vectors in Å, which fix x, y and z: a₁ = (0.0000, 3.7631, 3.7631); a₂ = (3.7631, 0.0000, 3.7631); a₃ = (3.7631, 3.7631, 0.0000). Each atom's number in VASP's tables for this cell (a supercell has its own), its site and its fractional coordinates are:

```
  1 Mo1   0.62500 0.62500 0.62500
  2 Mo1   0.12500 0.62500 0.62500
  3 Mo1   0.62500 0.12500 0.62500
  4 Mo1   0.62500 0.62500 0.12500
  5 Hf1   0.00000 0.00000 0.00000
  6 Hf1   0.25000 0.25000 0.25000
```

| Site | Atoms in the cell | Neighbours (within 1.2 times either atom's nearest, as they are or scaled by covalent radii, with no atom but hydrogen between; a cation among anions lists only those) |
| --- | --- | --- |
| Mo1 | 4 | 6 Mo at 2.66 Å; 6 Hf at 3.12 Å |
| Hf1 | 2 | 12 Mo at 3.12 Å; 4 Hf at 3.26 Å |

The main run is in r²SCAN, on a 10×10×10 mesh of k-points. Its settings, its last cycles and its gradients are:

```
ENCUT = 600
LASPH = True
EDIFF = 1.2e-06
ISMEAR = 0
SIGMA = 0.1
METAGGA = R2SCAN
LEFG = True

       N       E                     dE             d eps       ncg     rms          rms(c)
DAV:   9    -0.204322686371E+03   -0.24130E-05   -0.29397E-05  5744   0.311E-02    0.173E-01
DAV:  10    -0.204322684875E+03    0.14957E-05   -0.62313E-06  4992   0.160E-02    0.221E-02
DAV:  11    -0.204322685209E+03   -0.33361E-06   -0.65917E-07  3688   0.907E-03
   1 F= -.20432269E+03 E0= -.20431538E+03  d E =-.146028E-01

Electric field gradients (V/A^2)
---------------------------------------------------------------------
 ion       V_xx      V_yy      V_zz      V_xy      V_xz      V_yz
---------------------------------------------------------------------
   1      -0.000    -0.000     0.000     5.681     5.681     5.681
   2      -0.001     0.000     0.000    -5.678    -5.678     5.681
   3       0.000    -0.001     0.000    -5.678     5.681    -5.678
   4       0.000     0.000    -0.001     5.681    -5.678    -5.678
   5      -0.000    -0.000     0.000     0.003     0.004     0.004
   6      -0.000    -0.000     0.000     0.003     0.004     0.004
```

For an error bar it is repeated in LAK, on a 10×10×10 mesh of k-points. Its settings, its last cycles and its gradients are:

```
ENCUT = 600
LASPH = True
EDIFF = 1.2e-06
ISMEAR = 0
SIGMA = 0.1
METAGGA = LAK
LEFG = True

       N       E                     dE             d eps       ncg     rms          rms(c)
DAV:   8     0.151139356232E+03   -0.23072E-04   -0.71066E-05  7568   0.525E-02    0.155E-01
DAV:   9     0.151139352987E+03   -0.32448E-05   -0.12433E-05  5584   0.221E-02    0.107E-01
DAV:  10     0.151139352916E+03   -0.70529E-07   -0.13145E-06  3808   0.126E-02
   1 F= 0.15113935E+03 E0= 0.15114573E+03  d E =-.127609E-01

Electric field gradients (V/A^2)
---------------------------------------------------------------------
 ion       V_xx      V_yy      V_zz      V_xy      V_xz      V_yz
---------------------------------------------------------------------
   1      -0.000    -0.000     0.000    10.162    10.162    10.162
   2      -0.000     0.000     0.000   -10.158   -10.158    10.161
   3       0.000    -0.000     0.000   -10.158    10.161   -10.158
   4       0.000     0.000    -0.000    10.161   -10.158   -10.158
   5      -0.000    -0.000     0.000     0.003     0.003     0.003
   6      -0.000    -0.000     0.000     0.003     0.003     0.003
```

At Mo1, atom 1 of the table, the tensor's principal values are -5.68, -5.68 and 11.36 V/Å². As 1 V/Å² is 10²⁰ V/m², Vzz = 1.136×10²¹ V/m², and η = |-0.568 − (-0.568)|/1.136 = 0.00. Its coupling is C_Q = eQVzz/h = 0.02418 × (-22) × (1.136) = -0.604 MHz.

| Site | Atoms | Vzz (10²¹ V/m²) | η |
| --- | --- | --- | --- |
| Mo1 | 4 | +1.136 ± 0.896 | 0.00 ± <0.01 |
| Hf1 | 2 | +0.001 ± <0.001 | none |

| Site | Nucleus | C_Q (MHz) | Lines with no applied or hyperfine field (MHz) |
| --- | --- | --- | --- |
| Mo1 | ⁹⁵Mo | -0.604 ± 0.477 | 0.091, 0.181 |

### Hf, a competing phase

Within 0.02 Å its space group is P63/mmc, and its cell of 2 atoms has these vectors in Å, which fix x, y and z: a₁ = (3.1831, 0.0000, 0.0000); a₂ = (-1.5915, 2.7566, 0.0000); a₃ = (0.0000, 0.0000, 5.0246). Each atom's number in VASP's tables for this cell (a supercell has its own), its site and its fractional coordinates are:

```
  1 Hf1   0.33333 0.66667 0.25000
  2 Hf1   0.66667 0.33333 0.75000
```

| Site | Atoms in the cell | Neighbours (within 1.2 times either atom's nearest, as they are or scaled by covalent radii, with no atom but hydrogen between; a cation among anions lists only those) |
| --- | --- | --- |
| Hf1 | 2 | 12 Hf at 3.11–3.18 Å |

The main run is in r²SCAN, on a 15×15×8 mesh of k-points. Its settings, its last cycles and its gradients are:

```
ENCUT = 600
LASPH = True
EDIFF = 4e-07
ISMEAR = 0
SIGMA = 0.1
METAGGA = R2SCAN
LEFG = True

       N       E                     dE             d eps       ncg     rms          rms(c)
DAV:   6    -0.958231221954E+02   -0.13657E-04   -0.24734E-06  6120   0.128E-02    0.151E-01
DAV:   7    -0.958231187990E+02    0.33964E-05   -0.10675E-07  3388   0.223E-03    0.217E-02
DAV:   8    -0.958231184258E+02    0.37317E-06   -0.39394E-08  3040   0.171E-03
   1 F= -.95823118E+02 E0= -.95820161E+02  d E =-.591394E-02

Electric field gradients (V/A^2)
---------------------------------------------------------------------
 ion       V_xx      V_yy      V_zz      V_xy      V_xz      V_yz
---------------------------------------------------------------------
   1     -48.147   -48.148    96.296    -0.001    -0.000    -0.000
   2     -48.147   -48.148    96.296    -0.001    -0.000    -0.000
```

For an error bar it is repeated in LAK, on a 15×15×8 mesh of k-points. Its settings, its last cycles and its gradients are:

```
ENCUT = 600
LASPH = True
EDIFF = 4e-07
ISMEAR = 0
SIGMA = 0.1
METAGGA = LAK
LEFG = True

       N       E                     dE             d eps       ncg     rms          rms(c)
DAV:   8     0.925054249602E+02   -0.17444E-05   -0.22297E-07  3528   0.377E-03    0.195E-01
DAV:   9     0.925054239470E+02   -0.10132E-05   -0.41170E-07  3872   0.441E-03    0.935E-03
DAV:  10     0.925054235831E+02   -0.36395E-06   -0.24401E-08  2980   0.113E-03
   1 F= 0.92505424E+02 E0= 0.92508378E+02  d E =-.590814E-02

Electric field gradients (V/A^2)
---------------------------------------------------------------------
 ion       V_xx      V_yy      V_zz      V_xy      V_xz      V_yz
---------------------------------------------------------------------
   1     -43.121   -43.121    86.242    -0.001    -0.000    -0.000
   2     -43.121   -43.122    86.242    -0.001     0.000     0.000
```

At Hf1, atom 1 of the table, the tensor's principal values are -48.15, -48.15 and 96.30 V/Å². As 1 V/Å² is 10²⁰ V/m², Vzz = 9.630×10²¹ V/m², and η = |-4.815 − (-4.815)|/9.630 = 0.00. Its coupling is C_Q = eQVzz/h = 0.02418 × (3370) × (9.630) = 784.680 MHz.

| Site | Atoms | Vzz (10²¹ V/m²) | η |
| --- | --- | --- | --- |
| Hf1 | 2 | +9.630 ± 1.005 | 0.00 ± <0.01 |

| Site | Nucleus | C_Q (MHz) | Lines with no applied or hyperfine field (MHz) |
| --- | --- | --- | --- |
| Hf1 | ¹⁷⁷Hf | +784.7 ± 81.9 | 56.0, 112.1, 168.1 |

### Hf2Ga, a competing phase

Within 0.02 Å its space group is I4/mcm, and its cell of 6 atoms has these vectors in Å, which fix x, y and z: a₁ = (0.0000, 0.0000, -5.2637); a₂ = (3.3195, -3.3195, -2.6318); a₃ = (-3.3195, -3.3195, 2.6318). Each atom's number in VASP's tables for this cell (a supercell has its own), its site and its fractional coordinates are:

```
  1 Ga1   0.75000 0.00000 0.00000
  2 Ga1   0.25000 0.00000 0.00000
  3 Hf1   0.34577 0.80847 0.50000
  4 Hf1   0.15423 0.50000 0.80847
  5 Hf1   0.84577 0.50000 0.19153
  6 Hf1   0.65423 0.19153 0.50000
```

| Site | Atoms in the cell | Neighbours (within 1.2 times either atom's nearest, as they are or scaled by covalent radii, with no atom but hydrogen between; a cation among anions lists only those) |
| --- | --- | --- |
| Ga1 | 2 | 2 Ga at 2.63 Å; 8 Hf at 2.84 Å |
| Hf1 | 4 | 4 Ga at 2.84 Å; 7 Hf at 2.90–3.33 Å |

The main run is in r²SCAN, on a 10×9×9 mesh of k-points. Its settings, its last cycles and its gradients are:

```
ENCUT = 600
LASPH = True
EDIFF = 1.2e-06
ISMEAR = 0
SIGMA = 0.1
METAGGA = R2SCAN
LEFG = True

       N       E                     dE             d eps       ncg     rms          rms(c)
DAV:   8    -0.217385374148E+03   -0.27442E-05   -0.40048E-06 18744   0.912E-03    0.199E-02
DAV:   9    -0.217385372676E+03    0.14721E-05   -0.36570E-07 12220   0.677E-03    0.732E-03
DAV:  10    -0.217385372620E+03    0.55697E-07   -0.14163E-07 12204   0.375E-03
   1 F= -.21738537E+03 E0= -.21737303E+03  d E =-.246863E-01

Electric field gradients (V/A^2)
---------------------------------------------------------------------
 ion       V_xx      V_yy      V_zz      V_xy      V_xz      V_yz
---------------------------------------------------------------------
   1     -33.943   -33.948    67.891    -0.004    -0.021     0.004
   2     -33.943   -33.948    67.891    -0.004    -0.021     0.004
   3      55.923    55.924  -111.847   -84.044    -0.002    -0.002
   4      55.923    55.924  -111.847    84.048    -0.002    -0.002
   5      55.923    55.924  -111.847    84.048    -0.002    -0.002
   6      55.923    55.924  -111.847   -84.044    -0.002    -0.002
```

For an error bar it is repeated in LAK, on a 10×9×9 mesh of k-points. Its settings, its last cycles and its gradients are:

```
ENCUT = 600
LASPH = True
EDIFF = 1.2e-06
ISMEAR = 0
SIGMA = 0.1
METAGGA = LAK
LEFG = True

       N       E                     dE             d eps       ncg     rms          rms(c)
DAV:  13     0.209373967540E+03   -0.23207E-05   -0.71100E-08 12124   0.266E-03    0.823E-03
DAV:  14     0.209373965219E+03   -0.23212E-05   -0.47756E-08 12104   0.241E-03    0.233E-03
DAV:  15     0.209373965811E+03    0.59226E-06   -0.31783E-08 12076   0.129E-03
   1 F= 0.20937397E+03 E0= 0.20938580E+03  d E =-.236603E-01

Electric field gradients (V/A^2)
---------------------------------------------------------------------
 ion       V_xx      V_yy      V_zz      V_xy      V_xz      V_yz
---------------------------------------------------------------------
   1     -32.105   -32.111    64.216    -0.006    -0.023     0.005
   2     -32.105   -32.111    64.216    -0.006    -0.023     0.005
   3      56.072    56.073  -112.145   -71.780     0.000    -0.003
   4      56.072    56.073  -112.145    71.786     0.000    -0.003
   5      56.072    56.073  -112.145    71.786     0.000    -0.003
   6      56.072    56.073  -112.145   -71.780     0.000    -0.003
```

At Hf1, atom 3 of the table, the tensor's principal values are -28.12, -111.85 and 139.97 V/Å². As 1 V/Å² is 10²⁰ V/m², Vzz = 13.997×10²¹ V/m², and η = |-2.812 − (-11.185)|/13.997 = 0.60. Its coupling is C_Q = eQVzz/h = 0.02418 × (3370) × (13.997) = 1140.559 MHz.

| Site | Atoms | Vzz (10²¹ V/m²) | η |
| --- | --- | --- | --- |
| Ga1 | 2 | +6.789 ± 0.367 | 0.00 ± <0.01 |
| Hf1 | 4 | +13.997 ± 1.211 | 0.60 ± 0.16 |

| Site | Nucleus | C_Q (MHz) | Lines with no applied or hyperfine field (MHz) |
| --- | --- | --- | --- |
| Ga1 | ⁶⁹Ga | +28.07 ± 1.52 | 14.04 |
| Hf1 | ¹⁷⁷Hf | +1140.6 ± 98.7 | 151.1, 148.8, 235.2 |

### Pictures

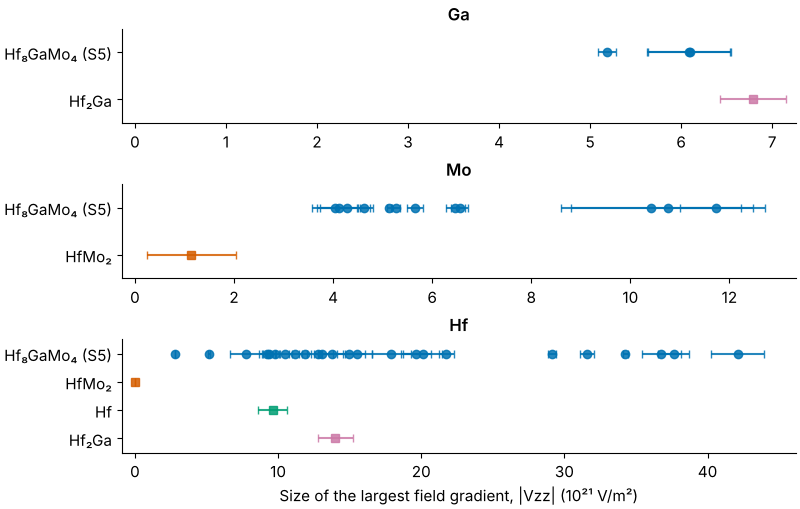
The size of the largest principal field gradient, |Vzz|, at each site of Hf8GaMo4 (S5), as circles, and of its competing phases, as squares, in VASP's r²SCAN. A bar is the change to LAK. Each element has its own scale.

Each is the whole time from the start to the converged result. Like runs can differ several times over from one machine to another.

```
```

Further known sources of error: the PAW files or their frozen cores.

## Core levels of Hf8GaMo4, polymorph S5

A core electron's binding energy has two parts: the depth of its level in the ground state, and the energy that the other electrons gain as they screen the hole. Only the first is calculated here. The second differs between sites and between crystals, by as much or more, so these aren't the shifts that a spectrum would show. The levels are from r²SCAN, at a cutoff of 500 eV, on the structure that r²SCAN+rVV10 relaxed, and are repeated in LAK, a meta-GGA of another design, for an error bar.

No hole is made. The ground state of this crystal's supercell of 117 atoms didn't settle.

Polymorph S5 has the space group P1 and 39 atoms in its cell. Taken as metals: Hf8GaMo4, HfMo2, Hf, Hf2Ga.

For reference, HfMo2, Hf and Hf2Ga are relaxed in the same way and put through the same calculation. They made up the lowest mixture of competing phases at 0 K in the learned potential of the structure search. DFT may favour another mixture, so a sample that split could hold other phases, with other spectra.

### Hf8GaMo4, polymorph S5

Within 0.02 Å its space group is P1, and its cell of 39 atoms has these vectors in Å, which fix x, y and z: a₁ = (5.2990, 0.0024, -0.0070); a₂ = (2.6284, 4.6026, 0.0099); a₃ = (1.4741, 0.8394, 30.6156). Each atom's number in VASP's tables for this cell (a supercell has its own), its site and its fractional coordinates are:

(This output is printed above, under “Field gradients at the nuclei of Hf8GaMo4, polymorph S5”.)

(This table is printed above, under “Field gradients at the nuclei of Hf8GaMo4, polymorph S5”.)

The ground state in r²SCAN, on a 7×7×1 mesh, where the Fermi level is at 9.2559 eV. Its core levels, by atom, are:

```
       N       E                     dE             d eps       ncg     rms          rms(c)
DAV:  32    -0.151172640229E+04    0.25933E-05   -0.19476E-05 11568   0.132E-02
   1 F= -.15117264E+04 E0= -.15116411E+04  d E =-.170591E+00

the core state eigenenergies are
   1-  1s -10281.0855  2s  -1269.7226  2p  -1107.5154  3s   -142.6347  3p    -92.5718
   2-  1s -10281.0841  2s  -1269.7213  2p  -1107.5141  3s   -142.6333  3p    -92.5704
   3-  1s -10281.1598  2s  -1269.8079  2p  -1107.5999  3s   -142.7071  3p    -92.6435
   4-  1s -19902.8811  2s  -2820.8729  2p  -2525.9034  3s   -479.1001  3p   -381.1482
       3d   -221.5492
   5-  1s -19902.8889  2s  -2820.8767  2p  -2525.9072  3s   -479.1100  3p   -381.1580
       3d   -221.5583
   6-  1s -19902.8823  2s  -2820.8682  2p  -2525.8988  3s   -479.1011  3p   -381.1492
       3d   -221.5494
   7-  1s -19902.9253  2s  -2820.9152  2p  -2525.9458  3s   -479.1409  3p   -381.1889
       3d   -221.5899
   8-  1s -19902.8918  2s  -2820.8808  2p  -2525.9115  3s   -479.1063  3p   -381.1543
       3d   -221.5553
   9-  1s -19902.8998  2s  -2820.8866  2p  -2525.9175  3s   -479.1118  3p   -381.1599
       3d   -221.5607
  10-  1s -19902.8265  2s  -2820.7573  2p  -2525.7907  3s   -479.0039  3p   -381.0514
       3d   -221.4473
  11-  1s -19902.8678  2s  -2820.8573  2p  -2525.8876  3s   -479.0915  3p   -381.1396
       3d   -221.5399
  12-  1s -19902.9095  2s  -2820.8990  2p  -2525.9297  3s   -479.1247  3p   -381.1727
       3d   -221.5737
  13-  1s -19902.9061  2s  -2820.8961  2p  -2525.9268  3s   -479.1224  3p   -381.1705
       3d   -221.5714
  14-  1s -19902.6868  2s  -2820.6305  2p  -2525.6635  3s   -478.8669  3p   -380.9145
       3d   -221.3119
  15-  1s -19902.6813  2s  -2820.6238  2p  -2525.6569  3s   -478.8608  3p   -380.9084
       3d   -221.3057
  16-  1s -65434.1850  2s -11217.4863  2p  -9856.2271  3s  -2562.5272  3p  -2154.4851
       3d  -1672.7509  4s   -515.3634  4p   -380.6230  4d   -205.9984  4f    -12.3856
  17-  1s -65434.2004  2s -11217.5048  2p  -9856.2454  3s  -2562.5471  3p  -2154.5050
       3d  -1672.7708  4s   -515.3848  4p   -380.6446  4d   -206.0203  4f    -12.4076
  18-  1s -65434.2294  2s -11217.5311  2p  -9856.2719  3s  -2562.5703  3p  -2154.5282
       3d  -1672.7943  4s   -515.4028  4p   -380.6620  4d   -206.0370  4f    -12.4213
  19-  1s -65433.9407  2s -11217.2413  2p  -9855.9819  3s  -2562.2882  3p  -2154.2462
       3d  -1672.5108  4s   -515.1379  4p   -380.3988  4d   -205.7757  4f    -12.1745
  20-  1s -65434.2107  2s -11217.5026  2p  -9856.2436  3s  -2562.5449  3p  -2154.5028
       3d  -1672.7678  4s   -515.3851  4p   -380.6447  4d   -206.0198  4f    -12.4110
  21-  1s -65433.9756  2s -11217.2756  2p  -9856.0162  3s  -2562.3218  3p  -2154.2797
       3d  -1672.5444  4s   -515.1707  4p   -380.4316  4d   -205.8084  4f    -12.2069
  22-  1s -65434.2289  2s -11217.5306  2p  -9856.2714  3s  -2562.5698  3p  -2154.5277
       3d  -1672.7938  4s   -515.4023  4p   -380.6615  4d   -206.0365  4f    -12.4208
  23-  1s -65434.1749  2s -11217.4683  2p  -9856.2092  3s  -2562.5118  3p  -2154.4697
       3d  -1672.7346  4s   -515.3537  4p   -380.6136  4d   -205.9889  4f    -12.3809
  24-  1s -65434.3613  2s -11217.6604  2p  -9856.4016  3s  -2562.6965  3p  -2154.6544
       3d  -1672.9208  4s   -515.5247  4p   -380.7835  4d   -206.1579  4f    -12.5404
  25-  1s -65434.2923  2s -11217.5926  2p  -9856.3335  3s  -2562.6319  3p  -2154.5898
       3d  -1672.8558  4s   -515.4662  4p   -380.7256  4d   -206.1007  4f    -12.4874
  26-  1s -65434.3831  2s -11217.6835  2p  -9856.4245  3s  -2562.7217  3p  -2154.6796
       3d  -1672.9458  4s   -515.5542  4p   -380.8135  4d   -206.1884  4f    -12.5739
  27-  1s -65434.0460  2s -11217.3484  2p  -9856.0889  3s  -2562.3946  3p  -2154.3526
       3d  -1672.6175  4s   -515.2423  4p   -380.5031  4d   -205.8799  4f    -12.2760
  28-  1s -65434.2401  2s -11217.5342  2p  -9856.2750  3s  -2562.5813  3p  -2154.5392
       3d  -1672.8034  4s   -515.4330  4p   -380.6940  4d   -206.0706  4f    -12.4716
  29-  1s -65433.9767  2s -11217.2782  2p  -9856.0187  3s  -2562.3252  3p  -2154.2831
       3d  -1672.5478  4s   -515.1746  4p   -380.4356  4d   -205.8125  4f    -12.2107
  30-  1s -65434.1816  2s -11217.4842  2p  -9856.2248  3s  -2562.5297  3p  -2154.4876
       3d  -1672.7527  4s   -515.3756  4p   -380.6362  4d   -206.0129  4f    -12.4078
  31-  1s -65434.0995  2s -11217.3934  2p  -9856.1340  3s  -2562.4442  3p  -2154.4021
       3d  -1672.6657  4s   -515.3029  4p   -380.5646  4d   -205.9420  4f    -12.3486
  32-  1s -65434.2607  2s -11217.5632  2p  -9856.3042  3s  -2562.6000  3p  -2154.5579
       3d  -1672.8245  4s   -515.4278  4p   -380.6866  4d   -206.0611  4f    -12.4429
  33-  1s -65434.2676  2s -11217.5698  2p  -9856.3108  3s  -2562.6063  3p  -2154.5641
       3d  -1672.8307  4s   -515.4335  4p   -380.6923  4d   -206.0668  4f    -12.4482
  34-  1s -65434.3212  2s -11217.6220  2p  -9856.3631  3s  -2562.6560  3p  -2154.6139
       3d  -1672.8808  4s   -515.4797  4p   -380.7381  4d   -206.1121  4f    -12.4900
  35-  1s -65434.2751  2s -11217.5759  2p  -9856.3170  3s  -2562.6104  3p  -2154.5682
       3d  -1672.8351  4s   -515.4353  4p   -380.6938  4d   -206.0679  4f    -12.4462
  36-  1s -65434.0330  2s -11217.3209  2p  -9856.0622  3s  -2562.3633  3p  -2154.3212
       3d  -1672.5857  4s   -515.2081  4p   -380.4684  4d   -205.8439  4f    -12.2438
  37-  1s -65433.9507  2s -11217.2469  2p  -9855.9876  3s  -2562.2946  3p  -2154.2525
       3d  -1672.5167  4s   -515.1481  4p   -380.4094  4d   -205.7865  4f    -12.1893
  38-  1s -65433.3192  2s -11216.6280  2p  -9855.3669  3s  -2561.7055  3p  -2153.6636
       3d  -1671.9235  4s   -514.6150  4p   -379.8822  4d   -205.2665  4f    -11.7078
  39-  1s -65433.1891  2s -11216.4757  2p  -9855.2157  3s  -2561.5475  3p  -2153.5056
       3d  -1671.7648  4s   -514.4581  4p   -379.7251  4d   -205.1082  4f    -11.5556
```

The ground state in LAK, on a 7×7×1 mesh, where the Fermi level is at 9.4879 eV. Its core levels, by atom, are:

```
       N       E                     dE             d eps       ncg     rms          rms(c)
DAV:  53     0.132552492392E+04   -0.50799E-05   -0.26472E-05 12232   0.164E-02
   1 F= 0.13255249E+04 E0= 0.13256080E+04  d E =-.166102E+00

the core state eigenenergies are
   1-  1s -10292.9507  2s  -1275.2469  2p  -1113.7759  3s   -145.2562  3p    -94.8490
   2-  1s -10292.9502  2s  -1275.2465  2p  -1113.7756  3s   -145.2558  3p    -94.8486
   3-  1s -10293.0162  2s  -1275.3237  2p  -1113.8525  3s   -145.3178  3p    -94.9096
   4-  1s -19921.5898  2s  -2830.9204  2p  -2536.9356  3s   -483.4349  3p   -385.3545
       3d   -225.5667
   5-  1s -19921.5907  2s  -2830.9161  2p  -2536.9311  3s   -483.4356  3p   -385.3552
       3d   -225.5667
   6-  1s -19921.5836  2s  -2830.9072  2p  -2536.9223  3s   -483.4264  3p   -385.3460
       3d   -225.5574
   7-  1s -19921.6335  2s  -2830.9624  2p  -2536.9777  3s   -483.4757  3p   -385.3953
       3d   -225.6075
   8-  1s -19921.5986  2s  -2830.9264  2p  -2536.9418  3s   -483.4390  3p   -385.3586
       3d   -225.5708
   9-  1s -19921.6074  2s  -2830.9332  2p  -2536.9487  3s   -483.4453  3p   -385.3649
       3d   -225.5770
  10-  1s -19921.5540  2s  -2830.8217  2p  -2536.8380  3s   -483.3504  3p   -385.2691
       3d   -225.4771
  11-  1s -19921.5681  2s  -2830.8954  2p  -2536.9103  3s   -483.4164  3p   -385.3360
       3d   -225.5476
  12-  1s -19921.6165  2s  -2830.9449  2p  -2536.9602  3s   -483.4582  3p   -385.3779
       3d   -225.5900
  13-  1s -19921.6146  2s  -2830.9435  2p  -2536.9588  3s   -483.4573  3p   -385.3769
       3d   -225.5891
  14-  1s -19921.3754  2s  -2830.6549  2p  -2536.6715  3s   -483.1728  3p   -385.0917
       3d   -225.3010
  15-  1s -19921.3686  2s  -2830.6467  2p  -2536.6633  3s   -483.1652  3p   -385.0840
       3d   -225.2933
  16-  1s -65466.2831  2s -11236.6943  2p  -9877.2412  3s  -2570.7017  3p  -2163.1278
       3d  -1682.6669  4s   -519.2391  4p   -384.4813  4d   -209.7987  4f    -15.1099
  17-  1s -65466.2957  2s -11236.7099  2p  -9877.2566  3s  -2570.7187  3p  -2163.1447
       3d  -1682.6839  4s   -519.2574  4p   -384.4997  4d   -209.8174  4f    -15.1288
  18-  1s -65466.3237  2s -11236.7352  2p  -9877.2821  3s  -2570.7408  3p  -2163.1668
       3d  -1682.7063  4s   -519.2742  4p   -384.5159  4d   -209.8329  4f    -15.1411
  19-  1s -65466.0348  2s -11236.4463  2p  -9876.9928  3s  -2570.4613  3p  -2162.8874
       3d  -1682.4253  4s   -519.0142  4p   -384.2580  4d   -209.5775  4f    -14.9035
  20-  1s -65466.3272  2s -11236.7297  2p  -9877.2766  3s  -2570.7401  3p  -2163.1662
       3d  -1682.7044  4s   -519.2843  4p   -384.5268  4d   -209.8444  4f    -15.1600
  21-  1s -65466.0867  2s -11236.4971  2p  -9877.0437  3s  -2570.5111  3p  -2162.9372
       3d  -1682.4751  4s   -519.0627  4p   -384.3064  4d   -209.6258  4f    -14.9515
  22-  1s -65466.3237  2s -11236.7353  2p  -9877.2822  3s  -2570.7409  3p  -2163.1670
       3d  -1682.7065  4s   -519.2744  4p   -384.5162  4d   -209.8331  4f    -15.1413
  23-  1s -65466.2894  2s -11236.6936  2p  -9877.2404  3s  -2570.7054  3p  -2163.1315
       3d  -1682.6696  4s   -519.2515  4p   -384.4942  4d   -209.8121  4f    -15.1283
  24-  1s -65466.4688  2s -11236.8777  2p  -9877.4249  3s  -2570.8798  3p  -2163.3059
       3d  -1682.8457  4s   -519.4085  4p   -384.6498  4d   -209.9662  4f    -15.2731
  25-  1s -65466.4027  2s -11236.8130  2p  -9877.3600  3s  -2570.8187  3p  -2163.2448
       3d  -1682.7841  4s   -519.3540  4p   -384.5960  4d   -209.9133  4f    -15.2248
  26-  1s -65466.4944  2s -11236.9043  2p  -9877.4514  3s  -2570.9085  3p  -2163.3345
       3d  -1682.8741  4s   -519.4410  4p   -384.6828  4d   -209.9998  4f    -15.3098
  27-  1s -65466.1344  2s -11236.5475  2p  -9877.0940  3s  -2570.5614  3p  -2162.9875
       3d  -1682.5256  4s   -519.1116  4p   -384.3552  4d   -209.6745  4f    -14.9969
  28-  1s -65466.3835  2s -11236.7882  2p  -9877.3349  3s  -2570.8036  3p  -2163.2297
       3d  -1682.7672  4s   -519.3588  4p   -384.6027  4d   -209.9221  4f    -15.2499
  29-  1s -65466.0665  2s -11236.4789  2p  -9877.0254  3s  -2570.4940  3p  -2162.9201
       3d  -1682.4580  4s   -519.0467  4p   -384.2905  4d   -209.6100  4f    -14.9351
  30-  1s -65466.2922  2s -11236.7051  2p  -9877.2516  3s  -2570.7176  3p  -2163.1437
       3d  -1682.6820  4s   -519.2652  4p   -384.5084  4d   -209.8274  4f    -15.1481
  31-  1s -65466.2301  2s -11236.6353  2p  -9877.1817  3s  -2570.6552  3p  -2163.0813
       3d  -1682.6180  4s   -519.2186  4p   -384.4633  4d   -209.7837  4f    -15.1180
  32-  1s -65466.3562  2s -11236.7687  2p  -9877.3157  3s  -2570.7716  3p  -2163.1976
       3d  -1682.7376  4s   -519.2997  4p   -384.5410  4d   -209.8575  4f    -15.1637
  33-  1s -65466.3601  2s -11236.7723  2p  -9877.3194  3s  -2570.7748  3p  -2163.2008
       3d  -1682.7408  4s   -519.3024  4p   -384.5436  4d   -209.8601  4f    -15.1659
  34-  1s -65466.3712  2s -11236.7820  2p  -9877.3292  3s  -2570.7824  3p  -2163.2084
       3d  -1682.7487  4s   -519.3071  4p   -384.5480  4d   -209.8640  4f    -15.1656
  35-  1s -65466.3203  2s -11236.7312  2p  -9877.2784  3s  -2570.7322  3p  -2163.1583
       3d  -1682.6984  4s   -519.2585  4p   -384.4995  4d   -209.8156  4f    -15.1173
  36-  1s -65466.1591  2s -11236.5578  2p  -9877.1048  3s  -2570.5691  3p  -2162.9952
       3d  -1682.5329  4s   -519.1182  4p   -384.3615  4d   -209.6800  4f    -15.0093
  37-  1s -65466.0463  2s -11236.4531  2p  -9876.9997  3s  -2570.4695  3p  -2162.8956
       3d  -1682.4330  4s   -519.0269  4p   -384.2712  4d   -209.5911  4f    -14.9222
  38-  1s -65465.4049  2s -11235.8269  2p  -9876.3713  3s  -2569.8761  3p  -2162.3024
       3d  -1681.8352  4s   -518.4935  4p   -383.7440  4d   -209.0723  4f    -14.4465
  39-  1s -65465.3071  2s -11235.7081  2p  -9876.2534  3s  -2569.7536  3p  -2162.1800
       3d  -1681.7119  4s   -518.3750  4p   -383.6258  4d   -208.9536  4f    -14.3355
```

A level's depth is the Fermi level less its own energy:

| Site | Shell | Depth in r²SCAN (eV) | Depth in LAK (eV) |
| --- | --- | --- | --- |
| Ga1 | 2p | 1116.771 | 1123.264 |
| Ga2 | 2p | 1116.770 | 1123.263 |
| Ga3 | 2p | 1116.856 | 1123.340 |
| Mo1 | 3d | 230.805 | 235.055 |
| Mo2 | 3d | 230.814 | 235.055 |
| Mo3 | 3d | 230.805 | 235.045 |
| Mo4 | 3d | 230.846 | 235.095 |
| Mo5 | 3d | 230.811 | 235.059 |
| Mo6 | 3d | 230.817 | 235.065 |
| Mo7 | 3d | 230.703 | 234.965 |
| Mo8 | 3d | 230.796 | 235.035 |
| Mo9 | 3d | 230.830 | 235.078 |
| Mo10 | 3d | 230.827 | 235.077 |
| Mo11 | 3d | 230.568 | 234.789 |
| Mo12 | 3d | 230.562 | 234.781 |
| Hf1 | 4f | 21.641 | 24.598 |
| Hf2 | 4f | 21.663 | 24.617 |
| Hf3 | 4f | 21.677 | 24.629 |
| Hf4 | 4f | 21.430 | 24.391 |
| Hf5 | 4f | 21.667 | 24.648 |
| Hf6 | 4f | 21.463 | 24.439 |
| Hf7 | 4f | 21.677 | 24.629 |
| Hf8 | 4f | 21.637 | 24.616 |
| Hf9 | 4f | 21.796 | 24.761 |
| Hf10 | 4f | 21.743 | 24.713 |
| Hf11 | 4f | 21.830 | 24.798 |
| Hf12 | 4f | 21.532 | 24.485 |
| Hf13 | 4f | 21.727 | 24.738 |
| Hf14 | 4f | 21.467 | 24.423 |
| Hf15 | 4f | 21.664 | 24.636 |
| Hf16 | 4f | 21.604 | 24.606 |
| Hf17 | 4f | 21.699 | 24.652 |
| Hf18 | 4f | 21.704 | 24.654 |
| Hf19 | 4f | 21.746 | 24.653 |
| Hf20 | 4f | 21.702 | 24.605 |
| Hf21 | 4f | 21.500 | 24.497 |
| Hf22 | 4f | 21.445 | 24.410 |
| Hf23 | 4f | 20.964 | 23.934 |
| Hf24 | 4f | 20.811 | 23.823 |

### HfMo2, a competing phase

Within 0.02 Å its space group is Fd-3m, and its cell of 6 atoms has these vectors in Å, which fix x, y and z: a₁ = (0.0000, 3.7631, 3.7631); a₂ = (3.7631, 0.0000, 3.7631); a₃ = (3.7631, 3.7631, 0.0000). Each atom's number in VASP's tables for this cell (a supercell has its own), its site and its fractional coordinates are:

```
  1 Mo1   0.62500 0.62500 0.62500
  2 Mo1   0.12500 0.62500 0.62500
  3 Mo1   0.62500 0.12500 0.62500
  4 Mo1   0.62500 0.62500 0.12500
  5 Hf1   0.00000 0.00000 0.00000
  6 Hf1   0.25000 0.25000 0.25000
```

(This table is printed above, under “Field gradients at the nuclei of Hf8GaMo4, polymorph S5”.)

The ground state in r²SCAN, on a 8×8×8 mesh, where the Fermi level is at 10.4716 eV. Its core levels, by atom, are:

```
       N       E                     dE             d eps       ncg     rms          rms(c)
DAV:  11    -0.204298507515E+03   -0.18163E-06   -0.59458E-07  2240   0.902E-03
   1 F= -.20429851E+03 E0= -.20429430E+03  d E =-.842140E-02

the core state eigenenergies are
   1-  1s -19901.8870  2s  -2819.9102  2p  -2524.9379  3s   -478.1577  3p   -380.2061
       3d   -220.6074
   2-  1s -19901.8870  2s  -2819.9102  2p  -2524.9379  3s   -478.1577  3p   -380.2061
       3d   -220.6074
   3-  1s -19901.8870  2s  -2819.9102  2p  -2524.9379  3s   -478.1577  3p   -380.2061
       3d   -220.6074
   4-  1s -19901.8870  2s  -2819.9102  2p  -2524.9379  3s   -478.1577  3p   -380.2061
       3d   -220.6074
   5-  1s -65433.1624  2s -11216.4787  2p  -9855.2189  3s  -2561.5225  3p  -2153.4804
       3d  -1671.7467  4s   -514.3630  4p   -379.6234  4d   -205.0005  4f    -11.3851
   6-  1s -65433.1624  2s -11216.4787  2p  -9855.2189  3s  -2561.5225  3p  -2153.4804
       3d  -1671.7467  4s   -514.3630  4p   -379.6234  4d   -205.0005  4f    -11.3851
```

The ground state in LAK, on a 8×8×8 mesh, where the Fermi level is at 10.6842 eV. Its core levels, by atom, are:

```
       N       E                     dE             d eps       ncg     rms          rms(c)
DAV:  11     0.151150245390E+03   -0.54633E-06   -0.49589E-07  2120   0.806E-03
   1 F= 0.15115025E+03 E0= 0.15115496E+03  d E =-.943147E-02

the core state eigenenergies are
   1-  1s -19920.6244  2s  -2829.9852  2p  -2535.9980  3s   -482.5226  3p   -384.4427
       3d   -224.6548
   2-  1s -19920.6244  2s  -2829.9852  2p  -2535.9980  3s   -482.5226  3p   -384.4427
       3d   -224.6548
   3-  1s -19920.6244  2s  -2829.9852  2p  -2535.9980  3s   -482.5226  3p   -384.4427
       3d   -224.6548
   4-  1s -19920.6244  2s  -2829.9852  2p  -2535.9980  3s   -482.5226  3p   -384.4427
       3d   -224.6548
   5-  1s -65465.2489  2s -11235.6740  2p  -9876.2204  3s  -2569.6826  3p  -2162.1086
       3d  -1681.6483  4s   -518.2217  4p   -383.4644  4d   -208.7830  4f    -14.0907
   6-  1s -65465.2489  2s -11235.6740  2p  -9876.2204  3s  -2569.6826  3p  -2162.1086
       3d  -1681.6483  4s   -518.2217  4p   -383.4644  4d   -208.7830  4f    -14.0907
```

A level's depth is the Fermi level less its own energy:

| Site | Shell | Depth in r²SCAN (eV) | Depth in LAK (eV) |
| --- | --- | --- | --- |
| Mo1 | 3d | 231.079 | 235.339 |
| Hf1 | 4f | 21.857 | 24.775 |

### Hf, a competing phase

Within 0.02 Å its space group is P63/mmc, and its cell of 2 atoms has these vectors in Å, which fix x, y and z: a₁ = (3.1831, 0.0000, 0.0000); a₂ = (-1.5915, 2.7566, 0.0000); a₃ = (0.0000, 0.0000, 5.0246). Each atom's number in VASP's tables for this cell (a supercell has its own), its site and its fractional coordinates are:

```
  1 Hf1   0.33333 0.66667 0.25000
  2 Hf1   0.66667 0.33333 0.75000
```

| Site | Atoms in the cell | Neighbours (within 1.2 times either atom's nearest, as they are or scaled by covalent radii, with no atom but hydrogen between; a cation among anions lists only those) |
| --- | --- | --- |
| Hf1 | 2 | 12 Hf at 3.11–3.18 Å |

The ground state in r²SCAN, on a 12×12×7 mesh, where the Fermi level is at 8.8696 eV. Its core levels, by atom, are:

```
       N       E                     dE             d eps       ncg     rms          rms(c)
DAV:   8    -0.958121018671E+02    0.66247E-07   -0.39516E-08  1897   0.179E-03
   1 F= -.95812102E+02 E0= -.95808940E+02  d E =-.632432E-02

the core state eigenenergies are
   1-  1s -65435.0867  2s -11218.3827  2p  -9857.1237  3s  -2563.4228  3p  -2155.3807
       3d  -1673.6462  4s   -516.2573  4p   -381.5166  4d   -206.8914  4f    -13.2828
   2-  1s -65435.0868  2s -11218.3828  2p  -9857.1239  3s  -2563.4230  3p  -2155.3808
       3d  -1673.6464  4s   -516.2574  4p   -381.5167  4d   -206.8915  4f    -13.2830
```

The ground state in LAK, on a 12×12×7 mesh, where the Fermi level is at 9.1230 eV. Its core levels, by atom, are:

```
       N       E                     dE             d eps       ncg     rms          rms(c)
DAV:  11     0.925199619760E+02    0.20941E-06   -0.55206E-09  1825   0.505E-04
   1 F= 0.92519962E+02 E0= 0.92522667E+02  d E =-.540950E-02

the core state eigenenergies are
   1-  1s -65467.2039  2s -11237.6113  2p  -9878.1583  3s  -2571.6191  3p  -2164.0451
       3d  -1683.5840  4s   -520.1558  4p   -385.3979  4d   -210.7154  4f    -16.0350
   2-  1s -65467.2040  2s -11237.6115  2p  -9878.1584  3s  -2571.6192  3p  -2164.0452
       3d  -1683.5841  4s   -520.1559  4p   -385.3980  4d   -210.7155  4f    -16.0351
```

A level's depth is the Fermi level less its own energy:

| Site | Shell | Depth in r²SCAN (eV) | Depth in LAK (eV) |
| --- | --- | --- | --- |
| Hf1 | 4f | 22.152 | 25.158 |

### Hf2Ga, a competing phase

Within 0.02 Å its space group is I4/mcm, and its cell of 6 atoms has these vectors in Å, which fix x, y and z: a₁ = (0.0000, 0.0000, -5.2637); a₂ = (3.3195, -3.3195, -2.6318); a₃ = (-3.3195, -3.3195, 2.6318). Each atom's number in VASP's tables for this cell (a supercell has its own), its site and its fractional coordinates are:

```
  1 Ga1   0.75000 0.00000 0.00000
  2 Ga1   0.25000 0.00000 0.00000
  3 Hf1   0.34577 0.80847 0.50000
  4 Hf1   0.15423 0.50000 0.80847
  5 Hf1   0.84577 0.50000 0.19153
  6 Hf1   0.65423 0.19153 0.50000
```

(This table is printed above, under “Field gradients at the nuclei of Hf8GaMo4, polymorph S5”.)

The ground state in r²SCAN, on a 8×7×7 mesh, where the Fermi level is at 7.9191 eV. Its core levels, by atom, are:

```
       N       E                     dE             d eps       ncg     rms          rms(c)
DAV:   9    -0.217394721831E+03   -0.90191E-06   -0.44957E-07  6520   0.616E-03
   1 F= -.21739472E+03 E0= -.21738326E+03  d E =-.229241E-01

the core state eigenenergies are
   1-  1s -10282.3383  2s  -1270.9694  2p  -1108.7627  3s   -143.8799  3p    -93.8165
   2-  1s -10282.3383  2s  -1270.9694  2p  -1108.7627  3s   -143.8799  3p    -93.8165
   3-  1s -65435.6174  2s -11218.9167  2p  -9857.6576  3s  -2563.9551  3p  -2155.9130
       3d  -1674.1792  4s   -516.7855  4p   -382.0444  4d   -207.4189  4f    -13.8006
   4-  1s -65435.6174  2s -11218.9167  2p  -9857.6576  3s  -2563.9551  3p  -2155.9130
       3d  -1674.1792  4s   -516.7855  4p   -382.0444  4d   -207.4189  4f    -13.8006
   5-  1s -65435.6174  2s -11218.9167  2p  -9857.6576  3s  -2563.9551  3p  -2155.9130
       3d  -1674.1792  4s   -516.7855  4p   -382.0444  4d   -207.4189  4f    -13.8006
   6-  1s -65435.6174  2s -11218.9167  2p  -9857.6576  3s  -2563.9551  3p  -2155.9130
       3d  -1674.1792  4s   -516.7855  4p   -382.0444  4d   -207.4189  4f    -13.8006
```

The ground state in LAK, on a 8×7×7 mesh, where the Fermi level is at 8.1603 eV. Its core levels, by atom, are:

```
       N       E                     dE             d eps       ncg     rms          rms(c)
DAV:  11     0.209219388690E+03    0.31828E-06   -0.16692E-07  6160   0.514E-03
   1 F= 0.20921939E+03 E0= 0.20923117E+03  d E =-.235619E-01

the core state eigenenergies are
   1-  1s -10294.1909  2s  -1276.4807  2p  -1115.0103  3s   -146.4857  3p    -96.0779
   2-  1s -10294.1909  2s  -1276.4807  2p  -1115.0103  3s   -146.4857  3p    -96.0779
   3-  1s -65467.7160  2s -11238.1251  2p  -9878.6721  3s  -2572.1296  3p  -2164.5557
       3d  -1684.0952  4s   -520.6609  4p   -385.9023  4d   -211.2187  4f    -16.5225
   4-  1s -65467.7160  2s -11238.1251  2p  -9878.6721  3s  -2572.1296  3p  -2164.5557
       3d  -1684.0952  4s   -520.6609  4p   -385.9023  4d   -211.2186  4f    -16.5225
   5-  1s -65467.7160  2s -11238.1251  2p  -9878.6721  3s  -2572.1296  3p  -2164.5557
       3d  -1684.0952  4s   -520.6609  4p   -385.9023  4d   -211.2186  4f    -16.5225
   6-  1s -65467.7160  2s -11238.1251  2p  -9878.6721  3s  -2572.1296  3p  -2164.5557
       3d  -1684.0952  4s   -520.6609  4p   -385.9023  4d   -211.2187  4f    -16.5225
```

A level's depth is the Fermi level less its own energy:

| Site | Shell | Depth in r²SCAN (eV) | Depth in LAK (eV) |
| --- | --- | --- | --- |
| Ga1 | 2p | 1116.682 | 1123.171 |
| Hf1 | 4f | 21.720 | 24.683 |

### Shifts

A shift is a site's depth less the mean of that element's depths in the reference, weighted by atoms.

| Line | Phase | Site | Atoms | Reference | That shell's level, without the hole (eV) |
| --- | --- | --- | --- | --- | --- |
| Ga 2p | S5 | Ga1 | 1 | Hf2Ga | +0.09 ± <0.01 |
| Ga 2p | S5 | Ga2 | 1 | Hf2Ga | +0.09 ± <0.01 |
| Ga 2p | S5 | Ga3 | 1 | Hf2Ga | +0.17 ± <0.01 |
| Ga 2p | Hf2Ga | Ga1 | 2 | Hf2Ga | the reference |
| Mo 3d | S5 | Mo1 | 1 | HfMo2 | -0.27 ± 0.01 |
| Mo 3d | S5 | Mo2 | 1 | HfMo2 | -0.26 ± 0.02 |
| Mo 3d | S5 | Mo3 | 1 | HfMo2 | -0.27 ± 0.02 |
| Mo 3d | S5 | Mo4 | 1 | HfMo2 | -0.23 ± 0.01 |
| Mo 3d | S5 | Mo5 | 1 | HfMo2 | -0.27 ± 0.01 |
| Mo 3d | S5 | Mo6 | 1 | HfMo2 | -0.26 ± 0.01 |
| Mo 3d | S5 | Mo7 | 1 | HfMo2 | -0.38 ± <0.01 |
| Mo 3d | S5 | Mo8 | 1 | HfMo2 | -0.28 ± 0.02 |
| Mo 3d | S5 | Mo9 | 1 | HfMo2 | -0.25 ± 0.01 |
| Mo 3d | S5 | Mo10 | 1 | HfMo2 | -0.25 ± 0.01 |
| Mo 3d | S5 | Mo11 | 1 | HfMo2 | -0.51 ± 0.04 |
| Mo 3d | S5 | Mo12 | 1 | HfMo2 | -0.52 ± 0.04 |
| Mo 3d | HfMo2 | Mo1 | 4 | HfMo2 | the reference |
| Hf 4f | S5 | Hf1 | 1 | HfMo2 | -0.22 ± 0.04 |
| Hf 4f | S5 | Hf2 | 1 | HfMo2 | -0.19 ± 0.04 |
| Hf 4f | S5 | Hf3 | 1 | HfMo2 | -0.18 ± 0.03 |
| Hf 4f | S5 | Hf4 | 1 | HfMo2 | -0.43 ± 0.04 |
| Hf 4f | S5 | Hf5 | 1 | HfMo2 | -0.19 ± 0.06 |
| Hf 4f | S5 | Hf6 | 1 | HfMo2 | -0.39 ± 0.06 |
| Hf 4f | S5 | Hf7 | 1 | HfMo2 | -0.18 ± 0.03 |
| Hf 4f | S5 | Hf8 | 1 | HfMo2 | -0.22 ± 0.06 |
| Hf 4f | S5 | Hf9 | 1 | HfMo2 | -0.06 ± 0.05 |
| Hf 4f | S5 | Hf10 | 1 | HfMo2 | -0.11 ± 0.05 |
| Hf 4f | S5 | Hf11 | 1 | HfMo2 | -0.03 ± 0.05 |
| Hf 4f | S5 | Hf12 | 1 | HfMo2 | -0.32 ± 0.03 |
| Hf 4f | S5 | Hf13 | 1 | HfMo2 | -0.13 ± 0.09 |
| Hf 4f | S5 | Hf14 | 1 | HfMo2 | -0.39 ± 0.04 |
| Hf 4f | S5 | Hf15 | 1 | HfMo2 | -0.19 ± 0.05 |
| Hf 4f | S5 | Hf16 | 1 | HfMo2 | -0.25 ± 0.08 |
| Hf 4f | S5 | Hf17 | 1 | HfMo2 | -0.16 ± 0.03 |
| Hf 4f | S5 | Hf18 | 1 | HfMo2 | -0.15 ± 0.03 |
| Hf 4f | S5 | Hf19 | 1 | HfMo2 | -0.11 ± 0.01 |
| Hf 4f | S5 | Hf20 | 1 | HfMo2 | -0.15 ± 0.02 |
| Hf 4f | S5 | Hf21 | 1 | HfMo2 | -0.36 ± 0.08 |
| Hf 4f | S5 | Hf22 | 1 | HfMo2 | -0.41 ± 0.05 |
| Hf 4f | S5 | Hf23 | 1 | HfMo2 | -0.89 ± 0.05 |
| Hf 4f | S5 | Hf24 | 1 | HfMo2 | -1.05 ± 0.09 |
| Hf 4f | HfMo2 | Hf1 | 2 | HfMo2 | the reference |
| Hf 4f | Hf | Hf1 | 2 | HfMo2 | +0.30 ± 0.09 |
| Hf 4f | Hf2Ga | Hf1 | 4 | HfMo2 | -0.14 ± 0.04 |

Each is the whole time from the start to the converged result. Like runs can differ several times over from one machine to another.

```
```

## Valence photoemission of Hf8GaMo4, polymorph S5

An X-ray ejects a valence electron from close to a nucleus, where its orbital is much as in the free atom. So the spectrum is the density of filled states, with each element's s, p, d and f parts weighted by that atomic shell's cross-section: I(E) = Σ (σ/s) × D(E), with s the share that is explained below. The weights fall at different rates as the photons harden, so two photon energies tell the orbitals apart.

The states are from r²SCAN, at a cutoff of 500 eV, on the structure that r²SCAN+rVV10 relaxed, and are repeated in LAK, a meta-GGA of another design, for an error bar. Their energies are Kohn–Sham levels, which put localised bands at too small a binding energy. Spin–orbit splitting, satellites, lifetimes and the angle of emission are left out. Spectra are broadened to 0.6 eV at half height.

A cross-section is for a whole electron, while D(E) counts only the part of each state that lies inside the atoms' spheres. So each cross-section is divided by the share of the free atom's orbital that lies inside the same sphere. That is rough where the share is small, as for a cation's empty outer shells.

Nothing bound by more than 34 eV is shown. The line of Hf 4f is missing too, since that shell is frozen, though it would lie among these bands and could be the tallest.

Polymorph S5 has the space group P1 and 39 atoms in its cell. Taken as metals: Hf8GaMo4, HfMo2, Hf, Hf2Ga.

For reference, HfMo2, Hf and Hf2Ga are relaxed in the same way and put through the same calculation. They made up the lowest mixture of competing phases at 0 K in the learned potential of the structure search. DFT may favour another mixture, so a sample that split could hold other phases, with other spectra.

The cross-sections are calculated for free atoms in their ground configurations, in the Hartree–Fock–Slater model, without relativity. For each electron of a shell l they are σ = (4π²αω/3)[l R(l − 1)² + (l + 1) R(l + 1)²]/(2l + 1), with R the radial dipole integral to the continuum. Each orbital is given the cross-section of the element's outermost shell of that kind. Where the filled s or p shell beneath is in the valence too, states within 6 eV of that deep band's peak are given the deep shell's cross-section instead. A d or f part with no such shell in the valence is mostly the neighbours' tails, and gets no weight.

| Shell | Level in the free atom (eV) | Barns per electron at 1.5 keV | Barns per electron at 6 keV | Radius set for the sphere (Å) | Share inside it |
| --- | --- | --- | --- | --- | --- |
| Ga 4s | -11.4 | 585 | 32.7 | 1.22 | 0.576 |
| Ga 4p | -4.9 | 236 | 5.33 | 1.22 | 0.267 |
| Ga 3d | -27.8 | 1440 | 7.24 | 1.22 | 0.994 |
| Mo 5s | -5.7 | 219 | 14.3 | 1.45 | 0.252 |
| Mo 5p | -3.1 | 79.4 | 2.8 | 1.45 | 0.0633 |
| Mo 4d | -7.2 | 862 | 7.92 | 1.45 | 0.874 |
| Hf 6s | -6.1 | 230 | 17.5 | 1.45 | 0.241 |
| Hf 6p | -3.2 | 97.7 | 6.38 | 1.45 | 0.0646 |
| Hf 5p | -38.7 | 2380 | 156 | 1.45 | 0.989 |
| Hf 5d | -6.7 | 1160 | 34.4 | 1.45 | 0.795 |

### Hf8GaMo4, polymorph S5

In r²SCAN, on a 8×8×2 mesh, the Fermi level is at 9.3983 eV. The settings and the last cycles are below, and then, as a sample of VASP's projections, those of the highest filled band at the first k-point. The atoms are 3 Ga, 12 Mo, 24 Hf, in that order.

```
ENCUT = 500
ISMEAR = 0
SIGMA = 0.1
METAGGA = R2SCAN
LORBIT = 1
RWIGS = 1.22 1.45 1.45

       N       E                     dE             d eps       ncg     rms          rms(c)
DAV:   5    -0.151169073269E+04    0.57104E-04   -0.24881E-04 31215   0.335E-02    0.171E-01
DAV:   6    -0.151169073154E+04    0.11461E-05   -0.39655E-05 29910   0.161E-02
   1 F= -.15116907E+04 E0= -.15116050E+04  d E =-.171411E+00

band   241 # energy    9.35146221 # occ.  1.49218595
ion      s     py     pz     px    dxy    dyz    dz2    dxz  x2-y2  fy3x2   fxyz   fyz2    fz3   fxz2   fzx2    fx3    tot
    1  0.000  0.000  0.002  0.000  0.000  0.000  0.000  0.000  0.000  0.000  0.000  0.000  0.000  0.000  0.000  0.000  0.003
    2  0.000  0.000  0.001  0.000  0.000  0.000  0.000  0.000  0.000  0.000  0.000  0.000  0.000  0.000  0.000  0.000  0.002
    3  0.000  0.001  0.000  0.000  0.000  0.000  0.000  0.000  0.000  0.000  0.000  0.000  0.000  0.000  0.000  0.000  0.001
    4  0.000  0.000  0.000  0.000  0.000  0.000  0.000  0.000  0.000  0.000  0.000  0.000  0.000  0.000  0.000  0.000  0.001
    5  0.000  0.000  0.000  0.001  0.000  0.000  0.001  0.000  0.000  0.000  0.000  0.000  0.000  0.000  0.000  0.000  0.003
    6  0.000  0.001  0.000  0.001  0.000  0.000  0.001  0.000  0.000  0.000  0.000  0.000  0.000  0.000  0.000  0.000  0.003
    7  0.000  0.000  0.004  0.000  0.000  0.000  0.001  0.000  0.000  0.000  0.000  0.000  0.000  0.000  0.001  0.000  0.007
    8  0.000  0.000  0.003  0.000  0.000  0.000  0.001  0.000  0.000  0.000  0.000  0.000  0.000  0.000  0.000  0.000  0.005
    9  0.000  0.000  0.011  0.000  0.000  0.000  0.001  0.000  0.000  0.000  0.000  0.000  0.000  0.000  0.000  0.000  0.013
   10  0.000  0.000  0.000  0.001  0.000  0.002  0.001  0.001  0.000  0.000  0.000  0.000  0.000  0.000  0.000  0.000  0.006
   11  0.000  0.000  0.001  0.000  0.000  0.001  0.000  0.000  0.001  0.000  0.000  0.000  0.000  0.000  0.000  0.000  0.003
   12  0.000  0.000  0.006  0.000  0.000  0.000  0.000  0.000  0.001  0.000  0.000  0.000  0.000  0.000  0.001  0.000  0.009
   13  0.000  0.000  0.008  0.000  0.000  0.000  0.000  0.000  0.001  0.000  0.000  0.000  0.000  0.000  0.000  0.000  0.010
   14  0.000  0.000  0.004  0.000  0.000  0.000  0.005  0.000  0.000  0.000  0.000  0.000  0.000  0.000  0.000  0.000  0.010
   15  0.000  0.000  0.004  0.000  0.000  0.000  0.001  0.000  0.006  0.000  0.000  0.000  0.000  0.000  0.001  0.000  0.012
   16  0.000  0.004  0.000  0.000  0.000  0.002  0.000  0.000  0.002  0.000  0.000  0.000  0.000  0.000  0.000  0.000  0.008
   17  0.000  0.003  0.000  0.000  0.000  0.002  0.000  0.000  0.006  0.000  0.000  0.000  0.000  0.000  0.000  0.000  0.011
   18  0.000  0.002  0.001  0.000  0.000  0.000  0.015  0.001  0.003  0.000  0.000  0.000  0.000  0.000  0.000  0.000  0.023
   19  0.000  0.000  0.002  0.000  0.002  0.000  0.009  0.000  0.008  0.000  0.000  0.000  0.000  0.000  0.000  0.000  0.022
   20  0.000  0.000  0.000  0.000  0.000  0.000  0.000  0.000  0.012  0.000  0.000  0.000  0.000  0.000  0.000  0.000  0.013
   21  0.000  0.001  0.000  0.000  0.000  0.001  0.000  0.000  0.005  0.000  0.000  0.000  0.000  0.000  0.000  0.000  0.007
   22  0.000  0.003  0.001  0.000  0.001  0.000  0.017  0.001  0.002  0.000  0.000  0.000  0.000  0.000  0.000  0.000  0.025
   23  0.000  0.000  0.004  0.000  0.000  0.000  0.000  0.000  0.002  0.000  0.000  0.000  0.000  0.000  0.000  0.000  0.008
   24  0.000  0.000  0.001  0.001  0.000  0.004  0.003  0.001  0.000  0.000  0.000  0.000  0.000  0.000  0.000  0.000  0.010
   25  0.000  0.000  0.001  0.001  0.001  0.002  0.002  0.000  0.000  0.000  0.000  0.000  0.000  0.000  0.000  0.000  0.007
   26  0.000  0.002  0.000  0.000  0.000  0.011  0.000  0.000  0.007  0.000  0.000  0.000  0.000  0.000  0.000  0.000  0.021
   27  0.000  0.000  0.000  0.000  0.000  0.003  0.001  0.001  0.022  0.000  0.000  0.000  0.000  0.000  0.000  0.000  0.028
   28  0.001  0.000  0.000  0.000  0.001  0.000  0.000  0.001  0.000  0.000  0.000  0.000  0.000  0.000  0.000  0.000  0.004
   29  0.000  0.000  0.000  0.000  0.003  0.000  0.003  0.000  0.004  0.000  0.000  0.000  0.000  0.000  0.000  0.000  0.011
   30  0.000  0.004  0.000  0.000  0.001  0.009  0.003  0.000  0.000  0.000  0.000  0.000  0.000  0.000  0.000  0.000  0.019
   31  0.000  0.000  0.001  0.000  0.000  0.000  0.000  0.000  0.000  0.000  0.000  0.000  0.000  0.000  0.000  0.000  0.002
   32  0.000  0.018  0.000  0.000  0.000  0.000  0.009  0.001  0.022  0.000  0.000  0.000  0.000  0.000  0.000  0.000  0.049
   33  0.000  0.019  0.000  0.000  0.000  0.000  0.005  0.001  0.017  0.000  0.000  0.000  0.000  0.000  0.000  0.000  0.042
   34  0.000  0.000  0.000  0.000  0.000  0.000  0.001  0.000  0.020  0.000  0.000  0.000  0.000  0.000  0.000  0.000  0.022
   35  0.000  0.001  0.000  0.000  0.000  0.019  0.001  0.000  0.000  0.000  0.000  0.000  0.000  0.000  0.000  0.000  0.022
   36  0.000  0.000  0.001  0.000  0.001  0.000  0.006  0.000  0.043  0.000  0.000  0.000  0.000  0.000  0.000  0.000  0.052
   37  0.000  0.000  0.001  0.000  0.000  0.000  0.006  0.000  0.043  0.000  0.000  0.000  0.000  0.000  0.000  0.000  0.051
   38  0.000  0.002  0.000  0.000  0.000  0.007  0.000  0.000  0.002  0.000  0.000  0.000  0.000  0.000  0.000  0.000  0.012
   39  0.000  0.000  0.006  0.000  0.000  0.000  0.001  0.000  0.003  0.000  0.000  0.000  0.000  0.000  0.000  0.000  0.010
tot    0.006  0.062  0.067  0.005  0.015  0.064  0.094  0.010  0.232  0.000  0.001  0.000  0.002  0.000  0.004  0.000  0.562
```

In LAK, on a 8×8×2 mesh, the Fermi level is at 9.6297 eV. The settings and the last cycles are below, and then, as a sample of VASP's projections, those of the highest filled band at the first k-point. The atoms are 3 Ga, 12 Mo, 24 Hf, in that order.

```
ENCUT = 500
ISMEAR = 0
SIGMA = 0.1
METAGGA = LAK
LORBIT = 1
RWIGS = 1.22 1.45 1.45

       N       E                     dE             d eps       ncg     rms          rms(c)
DAV:   5     0.132582634313E+04    0.12195E-03   -0.57658E-05 30360   0.211E-02    0.618E-02
DAV:   6     0.132582636099E+04    0.17855E-04   -0.19672E-05 25560   0.153E-02
   1 F= 0.13258264E+04 E0= 0.13259110E+04  d E =-.169248E+00

band   241 # energy    9.56988280 # occ.  1.60209937
ion      s     py     pz     px    dxy    dyz    dz2    dxz  x2-y2  fy3x2   fxyz   fyz2    fz3   fxz2   fzx2    fx3    tot
    1  0.000  0.000  0.002  0.000  0.000  0.000  0.000  0.000  0.000  0.000  0.000  0.000  0.000  0.000  0.000  0.000  0.003
    2  0.000  0.000  0.001  0.000  0.000  0.000  0.000  0.000  0.000  0.000  0.000  0.000  0.000  0.000  0.000  0.000  0.002
    3  0.000  0.000  0.000  0.000  0.000  0.000  0.000  0.000  0.000  0.000  0.000  0.000  0.000  0.000  0.000  0.000  0.001
    4  0.000  0.000  0.000  0.000  0.000  0.000  0.000  0.000  0.000  0.000  0.000  0.000  0.000  0.000  0.000  0.000  0.001
    5  0.000  0.000  0.000  0.001  0.000  0.000  0.001  0.000  0.000  0.000  0.000  0.000  0.000  0.000  0.000  0.000  0.003
    6  0.000  0.001  0.000  0.001  0.000  0.000  0.001  0.000  0.000  0.000  0.000  0.000  0.000  0.000  0.000  0.000  0.003
    7  0.000  0.000  0.002  0.000  0.000  0.000  0.001  0.000  0.000  0.000  0.000  0.000  0.001  0.000  0.001  0.000  0.004
    8  0.000  0.000  0.002  0.000  0.000  0.000  0.001  0.000  0.000  0.000  0.000  0.000  0.000  0.000  0.001  0.000  0.004
    9  0.000  0.000  0.013  0.000  0.000  0.000  0.000  0.000  0.000  0.000  0.000  0.000  0.000  0.000  0.000  0.000  0.014
   10  0.000  0.000  0.000  0.001  0.000  0.002  0.000  0.000  0.000  0.000  0.000  0.000  0.000  0.000  0.000  0.000  0.004
   11  0.000  0.000  0.000  0.000  0.000  0.000  0.000  0.000  0.001  0.000  0.000  0.000  0.000  0.000  0.000  0.000  0.001
   12  0.000  0.000  0.007  0.000  0.001  0.000  0.000  0.000  0.001  0.000  0.000  0.000  0.000  0.000  0.001  0.000  0.009
   13  0.000  0.000  0.008  0.000  0.000  0.000  0.000  0.000  0.001  0.000  0.000  0.000  0.000  0.000  0.000  0.000  0.011
   14  0.000  0.000  0.004  0.000  0.000  0.000  0.003  0.000  0.000  0.000  0.000  0.000  0.000  0.000  0.000  0.000  0.009
   15  0.000  0.000  0.004  0.000  0.000  0.000  0.001  0.000  0.006  0.000  0.000  0.000  0.000  0.000  0.001  0.000  0.013
   16  0.000  0.003  0.000  0.000  0.000  0.002  0.000  0.000  0.001  0.000  0.000  0.000  0.000  0.000  0.000  0.000  0.007
   17  0.000  0.002  0.000  0.000  0.000  0.003  0.000  0.000  0.004  0.000  0.000  0.000  0.000  0.000  0.000  0.000  0.009
   18  0.000  0.003  0.001  0.001  0.000  0.000  0.012  0.001  0.004  0.000  0.000  0.000  0.000  0.000  0.000  0.000  0.023
   19  0.000  0.000  0.002  0.000  0.004  0.000  0.008  0.000  0.011  0.000  0.000  0.000  0.000  0.000  0.000  0.000  0.025
   20  0.000  0.000  0.000  0.000  0.000  0.000  0.000  0.000  0.009  0.000  0.000  0.000  0.000  0.000  0.000  0.000  0.009
   21  0.000  0.000  0.000  0.000  0.000  0.001  0.000  0.000  0.002  0.000  0.000  0.000  0.000  0.000  0.000  0.000  0.004
   22  0.000  0.004  0.001  0.001  0.001  0.001  0.013  0.001  0.003  0.000  0.000  0.000  0.000  0.000  0.000  0.000  0.024
   23  0.000  0.000  0.004  0.000  0.000  0.000  0.000  0.000  0.004  0.000  0.000  0.000  0.000  0.000  0.000  0.000  0.008
   24  0.000  0.001  0.001  0.001  0.001  0.004  0.003  0.001  0.000  0.000  0.000  0.000  0.000  0.000  0.000  0.000  0.012
   25  0.000  0.001  0.001  0.001  0.001  0.003  0.002  0.000  0.001  0.000  0.000  0.000  0.000  0.000  0.000  0.000  0.009
   26  0.000  0.001  0.001  0.000  0.000  0.011  0.001  0.000  0.004  0.000  0.000  0.000  0.000  0.000  0.000  0.000  0.018
   27  0.000  0.000  0.000  0.000  0.000  0.002  0.002  0.001  0.017  0.000  0.000  0.000  0.000  0.000  0.000  0.000  0.022
   28  0.001  0.000  0.000  0.000  0.001  0.000  0.000  0.001  0.000  0.000  0.000  0.000  0.000  0.000  0.000  0.000  0.004
   29  0.000  0.000  0.000  0.000  0.005  0.000  0.003  0.000  0.006  0.000  0.000  0.000  0.000  0.000  0.000  0.000  0.015
   30  0.000  0.003  0.000  0.000  0.001  0.009  0.003  0.000  0.000  0.000  0.000  0.000  0.000  0.000  0.000  0.000  0.017
   31  0.001  0.000  0.001  0.000  0.000  0.000  0.000  0.000  0.000  0.000  0.000  0.000  0.000  0.000  0.000  0.000  0.002
   32  0.000  0.017  0.000  0.000  0.000  0.000  0.012  0.001  0.019  0.000  0.000  0.000  0.000  0.000  0.000  0.000  0.049
   33  0.000  0.018  0.000  0.000  0.000  0.000  0.008  0.001  0.015  0.000  0.000  0.000  0.000  0.000  0.000  0.000  0.042
   34  0.000  0.000  0.000  0.000  0.001  0.000  0.001  0.000  0.023  0.000  0.000  0.000  0.000  0.000  0.000  0.000  0.025
   35  0.000  0.001  0.000  0.000  0.001  0.020  0.001  0.000  0.000  0.000  0.000  0.000  0.000  0.000  0.000  0.000  0.023
   36  0.000  0.000  0.002  0.000  0.001  0.000  0.007  0.000  0.042  0.000  0.000  0.000  0.000  0.000  0.000  0.000  0.054
   37  0.000  0.000  0.002  0.000  0.000  0.000  0.008  0.000  0.037  0.000  0.000  0.000  0.000  0.000  0.000  0.000  0.047
   38  0.000  0.003  0.000  0.000  0.000  0.006  0.000  0.000  0.002  0.000  0.000  0.000  0.000  0.000  0.000  0.000  0.012
   39  0.000  0.000  0.007  0.000  0.000  0.000  0.001  0.000  0.003  0.000  0.000  0.000  0.000  0.000  0.000  0.000  0.011
tot    0.006  0.060  0.067  0.007  0.021  0.065  0.093  0.010  0.215  0.000  0.001  0.000  0.002  0.000  0.005  0.000  0.553
```

The filled states of r²SCAN, per eV and atom, summed from VASP's projections with a Gaussian of standard deviation 0.15 eV, and the two spectra in barns per eV and atom, are below. Rows with next to no filled states are left out.

| Binding energy (eV) | Ga s | Ga p | Ga d | Mo s | Mo p | Mo d | Mo f | Hf s | Hf p | Hf d | Hf f | At 1.5 keV | At 6 keV |
| --- | --- | --- | --- | --- | --- | --- | --- | --- | --- | --- | --- | --- | --- |
| -0.4 | 0.000 | 0.000 | 0.000 | 0.000 | 0.000 | 0.001 | 0.000 | 0.000 | 0.000 | 0.002 | 0.000 | 51.4 | 1.54 |
| -0.2 | 0.000 | 0.001 | 0.000 | 0.001 | 0.005 | 0.017 | 0.001 | 0.001 | 0.006 | 0.034 | 0.000 | 187 | 5.61 |
| 0.0 | 0.000 | 0.005 | 0.001 | 0.003 | 0.023 | 0.082 | 0.003 | 0.004 | 0.027 | 0.168 | 0.002 | 443 | 13.2 |
| 0.2 | 0.001 | 0.011 | 0.002 | 0.006 | 0.042 | 0.164 | 0.005 | 0.008 | 0.052 | 0.342 | 0.004 | 735 | 21.7 |
| 0.4 | 0.001 | 0.017 | 0.002 | 0.008 | 0.047 | 0.218 | 0.006 | 0.010 | 0.061 | 0.421 | 0.005 | 940 | 27.3 |
| 0.6 | 0.001 | 0.019 | 0.002 | 0.010 | 0.043 | 0.264 | 0.006 | 0.011 | 0.057 | 0.412 | 0.005 | 1040 | 29.2 |
| 0.8 | 0.001 | 0.017 | 0.002 | 0.011 | 0.042 | 0.335 | 0.007 | 0.011 | 0.054 | 0.394 | 0.005 | 1100 | 29.7 |
| 1.0 | 0.001 | 0.018 | 0.002 | 0.011 | 0.038 | 0.407 | 0.007 | 0.012 | 0.060 | 0.405 | 0.005 | 1140 | 29.8 |
| 1.2 | 0.001 | 0.021 | 0.002 | 0.011 | 0.030 | 0.458 | 0.007 | 0.012 | 0.061 | 0.379 | 0.005 | 1130 | 28.5 |
| 1.4 | 0.001 | 0.020 | 0.002 | 0.013 | 0.025 | 0.476 | 0.006 | 0.011 | 0.053 | 0.302 | 0.004 | 1040 | 25.3 |
| 1.6 | 0.001 | 0.016 | 0.001 | 0.012 | 0.019 | 0.450 | 0.004 | 0.011 | 0.046 | 0.222 | 0.003 | 896 | 21.2 |
| 1.8 | 0.001 | 0.013 | 0.001 | 0.011 | 0.014 | 0.380 | 0.003 | 0.011 | 0.039 | 0.164 | 0.003 | 743 | 17.4 |
| 2.0 | 0.001 | 0.011 | 0.001 | 0.012 | 0.012 | 0.304 | 0.002 | 0.011 | 0.032 | 0.130 | 0.002 | 615 | 14.5 |
| 2.2 | 0.001 | 0.010 | 0.001 | 0.016 | 0.012 | 0.252 | 0.002 | 0.012 | 0.025 | 0.112 | 0.002 | 535 | 13 |
| 2.4 | 0.002 | 0.011 | 0.001 | 0.022 | 0.015 | 0.239 | 0.002 | 0.015 | 0.022 | 0.108 | 0.001 | 500 | 12.4 |
| 2.6 | 0.002 | 0.010 | 0.001 | 0.023 | 0.015 | 0.249 | 0.002 | 0.019 | 0.020 | 0.103 | 0.001 | 486 | 12.3 |
| 2.8 | 0.002 | 0.010 | 0.001 | 0.023 | 0.013 | 0.219 | 0.001 | 0.025 | 0.017 | 0.094 | 0.001 | 485 | 12.8 |
| 3.0 | 0.002 | 0.009 | 0.001 | 0.031 | 0.015 | 0.226 | 0.001 | 0.040 | 0.018 | 0.103 | 0.001 | 511 | 14.2 |
| 3.2 | 0.002 | 0.007 | 0.001 | 0.044 | 0.017 | 0.257 | 0.001 | 0.054 | 0.019 | 0.119 | 0.001 | 550 | 15.9 |
| 3.4 | 0.003 | 0.008 | 0.001 | 0.045 | 0.015 | 0.261 | 0.001 | 0.062 | 0.018 | 0.119 | 0.001 | 560 | 16.7 |
| 3.6 | 0.002 | 0.008 | 0.001 | 0.038 | 0.015 | 0.240 | 0.001 | 0.071 | 0.018 | 0.104 | 0.001 | 520 | 16.1 |
| 3.8 | 0.002 | 0.009 | 0.000 | 0.035 | 0.014 | 0.185 | 0.001 | 0.070 | 0.018 | 0.076 | 0.000 | 440 | 14.4 |
| 4.0 | 0.003 | 0.008 | 0.000 | 0.033 | 0.013 | 0.122 | 0.001 | 0.062 | 0.016 | 0.050 | 0.000 | 344 | 12.2 |
| 4.2 | 0.004 | 0.007 | 0.000 | 0.030 | 0.010 | 0.084 | 0.000 | 0.051 | 0.013 | 0.032 | 0.000 | 260 | 9.89 |
| 4.4 | 0.004 | 0.006 | 0.000 | 0.024 | 0.007 | 0.057 | 0.000 | 0.043 | 0.010 | 0.021 | 0.000 | 196 | 8.02 |
| 4.6 | 0.005 | 0.005 | 0.000 | 0.019 | 0.006 | 0.038 | 0.000 | 0.041 | 0.009 | 0.015 | 0.000 | 151 | 6.76 |
| 4.8 | 0.004 | 0.005 | 0.000 | 0.017 | 0.005 | 0.018 | 0.000 | 0.040 | 0.008 | 0.011 | 0.000 | 121 | 6.02 |
| 5.0 | 0.007 | 0.005 | 0.000 | 0.016 | 0.005 | 0.007 | 0.000 | 0.040 | 0.008 | 0.010 | 0.000 | 101 | 5.43 |
| 5.2 | 0.010 | 0.005 | 0.000 | 0.014 | 0.003 | 0.003 | 0.000 | 0.031 | 0.006 | 0.008 | 0.000 | 81.3 | 4.62 |
| 5.4 | 0.004 | 0.002 | 0.000 | 0.014 | 0.002 | 0.002 | 0.000 | 0.024 | 0.004 | 0.004 | 0.000 | 61.7 | 3.66 |
| 5.6 | 0.002 | 0.001 | 0.000 | 0.012 | 0.002 | 0.001 | 0.000 | 0.018 | 0.003 | 0.002 | 0.000 | 47.6 | 2.93 |
| 5.8 | 0.004 | 0.001 | 0.000 | 0.012 | 0.001 | 0.001 | 0.000 | 0.017 | 0.003 | 0.002 | 0.000 | 41.6 | 2.58 |
| 6.0 | 0.007 | 0.002 | 0.000 | 0.010 | 0.001 | 0.001 | 0.000 | 0.015 | 0.002 | 0.003 | 0.000 | 38.5 | 2.36 |
| 6.2 | 0.006 | 0.002 | 0.000 | 0.008 | 0.001 | 0.000 | 0.000 | 0.012 | 0.002 | 0.002 | 0.000 | 33.2 | 2.04 |
| 6.4 | 0.003 | 0.001 | 0.000 | 0.008 | 0.000 | 0.000 | 0.000 | 0.012 | 0.001 | 0.001 | 0.000 | 26.5 | 1.65 |
| 6.6 | 0.004 | 0.001 | 0.000 | 0.005 | 0.000 | 0.000 | 0.000 | 0.007 | 0.001 | 0.001 | 0.000 | 21.5 | 1.32 |
| 6.8 | 0.006 | 0.001 | 0.000 | 0.003 | 0.000 | 0.000 | 0.000 | 0.005 | 0.001 | 0.001 | 0.000 | 21.2 | 1.24 |
| 7.0 | 0.011 | 0.001 | 0.000 | 0.002 | 0.000 | 0.000 | 0.000 | 0.004 | 0.001 | 0.002 | 0.000 | 26.5 | 1.47 |
| 7.2 | 0.022 | 0.001 | 0.000 | 0.001 | 0.001 | 0.001 | 0.000 | 0.004 | 0.003 | 0.003 | 0.000 | 33.2 | 1.8 |
| 7.4 | 0.021 | 0.001 | 0.000 | 0.001 | 0.001 | 0.001 | 0.000 | 0.004 | 0.003 | 0.003 | 0.000 | 35.1 | 1.9 |
| 7.6 | 0.018 | 0.001 | 0.000 | 0.001 | 0.001 | 0.001 | 0.000 | 0.004 | 0.002 | 0.002 | 0.000 | 33.2 | 1.82 |
| 7.8 | 0.018 | 0.001 | 0.000 | 0.001 | 0.000 | 0.001 | 0.000 | 0.005 | 0.002 | 0.002 | 0.000 | 31.5 | 1.74 |
| 8.0 | 0.017 | 0.001 | 0.000 | 0.001 | 0.000 | 0.000 | 0.000 | 0.005 | 0.002 | 0.002 | 0.000 | 30.5 | 1.71 |
| 8.2 | 0.018 | 0.000 | 0.000 | 0.001 | 0.000 | 0.000 | 0.000 | 0.005 | 0.002 | 0.002 | 0.000 | 29.3 | 1.65 |
| 8.4 | 0.016 | 0.000 | 0.000 | 0.001 | 0.000 | 0.000 | 0.000 | 0.005 | 0.002 | 0.001 | 0.000 | 26 | 1.48 |
| 8.6 | 0.013 | 0.000 | 0.000 | 0.000 | 0.000 | 0.000 | 0.000 | 0.004 | 0.001 | 0.001 | 0.000 | 20.8 | 1.19 |
| 8.8 | 0.008 | 0.000 | 0.000 | 0.000 | 0.000 | 0.000 | 0.000 | 0.002 | 0.001 | 0.000 | 0.000 | 15.8 | 0.91 |
| 9.0 | 0.009 | 0.000 | 0.000 | 0.000 | 0.000 | 0.000 | 0.000 | 0.003 | 0.001 | 0.000 | 0.000 | 12.7 | 0.736 |
| 9.2 | 0.007 | 0.000 | 0.000 | 0.000 | 0.000 | 0.000 | 0.000 | 0.002 | 0.000 | 0.000 | 0.000 | 9.73 | 0.568 |
| 9.4 | 0.004 | 0.000 | 0.000 | 0.000 | 0.000 | 0.000 | 0.000 | 0.001 | 0.000 | 0.000 | 0.000 | 5.9 | 0.346 |
| 9.6 | 0.001 | 0.000 | 0.000 | 0.000 | 0.000 | 0.000 | 0.000 | 0.000 | 0.000 | 0.000 | 0.000 | 2.46 | 0.145 |
| 13.8 | 0.000 | 0.000 | 0.006 | 0.000 | 0.000 | 0.000 | 0.000 | 0.000 | 0.000 | 0.000 | 0.000 | 145 | 0.741 |
| 14.0 | 0.000 | 0.000 | 0.136 | 0.000 | 0.000 | 0.000 | 0.000 | 0.000 | 0.000 | 0.000 | 0.000 | 561 | 2.87 |
| 14.2 | 0.000 | 0.000 | 0.942 | 0.000 | 0.000 | 0.000 | 0.000 | 0.000 | 0.000 | 0.001 | 0.000 | 1250 | 6.39 |
| 14.4 | 0.000 | 0.000 | 1.719 | 0.000 | 0.000 | 0.000 | 0.000 | 0.001 | 0.001 | 0.001 | 0.000 | 1600 | 8.18 |
| 14.6 | 0.000 | 0.000 | 0.810 | 0.000 | 0.000 | 0.000 | 0.000 | 0.000 | 0.000 | 0.001 | 0.000 | 1180 | 6.06 |
| 14.8 | 0.000 | 0.000 | 0.125 | 0.000 | 0.000 | 0.000 | 0.000 | 0.000 | 0.000 | 0.000 | 0.000 | 511 | 2.62 |
| 15.0 | 0.000 | 0.000 | 0.008 | 0.000 | 0.000 | 0.000 | 0.000 | 0.000 | 0.000 | 0.000 | 0.000 | 132 | 0.675 |
| 30.0 | 0.000 | 0.000 | 0.000 | 0.000 | 0.000 | 0.000 | 0.000 | 0.000 | 0.003 | 0.000 | 0.000 | 94.7 | 6.18 |
| 30.2 | 0.000 | 0.000 | 0.000 | 0.000 | 0.000 | 0.000 | 0.000 | 0.000 | 0.058 | 0.000 | 0.000 | 392 | 25.6 |
| 30.4 | 0.000 | 0.000 | 0.000 | 0.000 | 0.002 | 0.000 | 0.000 | 0.000 | 0.327 | 0.000 | 0.000 | 1160 | 75.6 |
| 30.6 | 0.000 | 0.000 | 0.000 | 0.000 | 0.004 | 0.001 | 0.000 | 0.000 | 0.817 | 0.000 | 0.000 | 2750 | 179 |
| 30.8 | 0.000 | 0.000 | 0.000 | 0.000 | 0.004 | 0.001 | 0.000 | 0.000 | 2.015 | 0.000 | 0.000 | 5340 | 349 |
| 31.0 | 0.000 | 0.000 | 0.000 | 0.000 | 0.006 | 0.000 | 0.000 | 0.000 | 3.850 | 0.000 | 0.000 | 8030 | 525 |
| 31.2 | 0.000 | 0.000 | 0.000 | 0.000 | 0.007 | 0.000 | 0.000 | 0.000 | 4.501 | 0.000 | 0.000 | 9020 | 590 |
| 31.4 | 0.000 | 0.000 | 0.000 | 0.000 | 0.006 | 0.000 | 0.000 | 0.000 | 3.473 | 0.000 | 0.000 | 7550 | 494 |
| 31.6 | 0.000 | 0.000 | 0.000 | 0.000 | 0.002 | 0.000 | 0.000 | 0.000 | 1.759 | 0.000 | 0.000 | 4730 | 310 |
| 31.8 | 0.000 | 0.000 | 0.000 | 0.000 | 0.001 | 0.000 | 0.000 | 0.000 | 0.622 | 0.000 | 0.000 | 2220 | 145 |
| 32.0 | 0.000 | 0.000 | 0.000 | 0.000 | 0.000 | 0.000 | 0.000 | 0.000 | 0.106 | 0.000 | 0.000 | 762 | 49.8 |
| 32.2 | 0.000 | 0.000 | 0.000 | 0.000 | 0.000 | 0.000 | 0.000 | 0.000 | 0.005 | 0.000 | 0.000 | 180 | 11.8 |

The peaks at 1.5 keV are below. A peak's place in LAK is the energy that has the same share of the electrons above it.

| Phase | Binding energy (eV) | In LAK (eV) | Height (b/eV per atom) | Made of |
| --- | --- | --- | --- | --- |
| S5 | 1.1 ± <0.1 | 1.1 | 1140 | Hf d 48%, Mo d 36% |
| S5 | 3.3 ± 0.1 | 3.4 | 561 | Mo d 44%, Hf d 30% |
| S5 | 14.4 ± 0.1 | 14.5 | 1600 | Ga d 100% |
| S5 | 31.2 ± 0.1 | 31.3 | 9020 | Hf p 100% |

### HfMo2, a competing phase

In r²SCAN, on a 9×9×9 mesh, the Fermi level is at 10.4526 eV. The settings and the last cycles are below, and then, as a sample of VASP's projections, those of the highest filled band at the first k-point. The atoms are 4 Mo, 2 Hf, in that order.

```
ENCUT = 500
ISMEAR = 0
SIGMA = 0.1
METAGGA = R2SCAN
LORBIT = 1
RWIGS = 1.45 1.45

       N       E                     dE             d eps       ncg     rms          rms(c)
DAV:   8    -0.204278320257E+03   -0.15700E-04   -0.19637E-04  4472   0.829E-02    0.898E-02
DAV:   9    -0.204278323589E+03   -0.33323E-05   -0.22369E-05  3368   0.280E-02
   1 F= -.20427832E+03 E0= -.20426865E+03  d E =-.193464E-01

band    36 # energy   10.05728173 # occ.  1.99999998
ion      s     py     pz     px    dxy    dyz    dz2    dxz  x2-y2  fy3x2   fxyz   fyz2    fz3   fxz2   fzx2    fx3    tot
    1  0.000  0.005  0.020  0.005  0.000  0.000  0.000  0.000  0.000  0.000  0.000  0.001  0.002  0.001  0.000  0.000  0.033
    2  0.000  0.005  0.020  0.005  0.000  0.000  0.000  0.000  0.000  0.000  0.000  0.001  0.002  0.001  0.000  0.000  0.033
    3  0.000  0.005  0.020  0.005  0.000  0.000  0.000  0.000  0.000  0.000  0.000  0.001  0.002  0.001  0.000  0.000  0.033
    4  0.000  0.005  0.020  0.005  0.000  0.000  0.000  0.000  0.000  0.000  0.000  0.001  0.002  0.001  0.000  0.000  0.033
    5  0.000  0.000  0.000  0.000  0.000  0.000  0.234  0.000  0.000  0.000  0.000  0.000  0.000  0.000  0.000  0.000  0.234
    6  0.000  0.000  0.000  0.000  0.000  0.000  0.234  0.000  0.000  0.000  0.000  0.000  0.000  0.000  0.000  0.000  0.234
tot    0.000  0.020  0.079  0.020  0.000  0.000  0.468  0.000  0.000  0.000  0.000  0.003  0.007  0.003  0.000  0.000  0.599
```

In LAK, on a 9×9×9 mesh, the Fermi level is at 10.6716 eV. The settings and the last cycles are below, and then, as a sample of VASP's projections, those of the highest filled band at the first k-point. The atoms are 4 Mo, 2 Hf, in that order.

```
ENCUT = 500
ISMEAR = 0
SIGMA = 0.1
METAGGA = LAK
LORBIT = 1
RWIGS = 1.45 1.45

       N       E                     dE             d eps       ncg     rms          rms(c)
DAV:   8     0.151169420036E+03   -0.27265E-04   -0.71066E-05  4056   0.671E-02    0.290E-01
DAV:   9     0.151169414208E+03   -0.58279E-05   -0.10823E-05  2752   0.295E-02
   1 F= 0.15116941E+03 E0= 0.15117900E+03  d E =-.191713E-01

band    36 # energy   10.29036755 # occ.  1.99999993
ion      s     py     pz     px    dxy    dyz    dz2    dxz  x2-y2  fy3x2   fxyz   fyz2    fz3   fxz2   fzx2    fx3    tot
    1  0.000  0.015  0.000  0.015  0.000  0.000  0.000  0.000  0.000  0.001  0.000  0.000  0.000  0.000  0.000  0.001  0.033
    2  0.000  0.015  0.000  0.015  0.000  0.000  0.000  0.000  0.000  0.001  0.000  0.000  0.000  0.000  0.000  0.001  0.033
    3  0.000  0.015  0.000  0.015  0.000  0.000  0.000  0.000  0.000  0.001  0.000  0.000  0.000  0.000  0.000  0.001  0.033
    4  0.000  0.015  0.000  0.015  0.000  0.000  0.000  0.000  0.000  0.001  0.000  0.000  0.000  0.000  0.000  0.001  0.033
    5  0.000  0.000  0.000  0.000  0.000  0.000  0.000  0.000  0.229  0.000  0.000  0.000  0.000  0.000  0.000  0.000  0.229
    6  0.000  0.000  0.000  0.000  0.000  0.000  0.000  0.000  0.229  0.000  0.000  0.000  0.000  0.000  0.000  0.000  0.229
tot    0.000  0.060  0.000  0.060  0.000  0.000  0.000  0.000  0.457  0.005  0.000  0.001  0.000  0.001  0.001  0.005  0.591
```

The filled states of r²SCAN, per eV and atom, summed from VASP's projections with a Gaussian of standard deviation 0.15 eV, and the two spectra in barns per eV and atom, are below. Rows with next to no filled states are left out.

| Binding energy (eV) | Mo s | Mo p | Mo d | Mo f | Hf s | Hf p | Hf d | At 1.5 keV | At 6 keV |
| --- | --- | --- | --- | --- | --- | --- | --- | --- | --- |
| -0.4 | 0.000 | 0.000 | 0.002 | 0.000 | 0.000 | 0.000 | 0.001 | 33.8 | 0.73 |
| -0.2 | 0.001 | 0.007 | 0.034 | 0.001 | 0.000 | 0.002 | 0.010 | 114 | 2.5 |
| 0.0 | 0.006 | 0.036 | 0.144 | 0.005 | 0.000 | 0.007 | 0.041 | 248 | 5.55 |
| 0.2 | 0.008 | 0.056 | 0.201 | 0.007 | 0.001 | 0.012 | 0.066 | 405 | 9.3 |
| 0.4 | 0.011 | 0.073 | 0.253 | 0.009 | 0.001 | 0.017 | 0.114 | 590 | 13.9 |
| 0.6 | 0.016 | 0.100 | 0.365 | 0.013 | 0.003 | 0.029 | 0.182 | 818 | 19.2 |
| 0.8 | 0.025 | 0.127 | 0.543 | 0.017 | 0.004 | 0.039 | 0.230 | 1030 | 23.7 |
| 1.0 | 0.028 | 0.128 | 0.645 | 0.019 | 0.006 | 0.039 | 0.224 | 1150 | 25.3 |
| 1.2 | 0.026 | 0.112 | 0.711 | 0.019 | 0.006 | 0.033 | 0.179 | 1160 | 24.1 |
| 1.4 | 0.028 | 0.095 | 0.744 | 0.019 | 0.005 | 0.029 | 0.154 | 1090 | 21.5 |
| 1.6 | 0.023 | 0.067 | 0.622 | 0.014 | 0.004 | 0.022 | 0.118 | 972 | 18.4 |
| 1.8 | 0.025 | 0.051 | 0.572 | 0.010 | 0.004 | 0.020 | 0.085 | 917 | 16.6 |
| 2.0 | 0.028 | 0.049 | 0.709 | 0.011 | 0.004 | 0.022 | 0.085 | 985 | 16.9 |
| 2.2 | 0.031 | 0.047 | 0.911 | 0.012 | 0.006 | 0.025 | 0.095 | 1100 | 18 |
| 2.4 | 0.032 | 0.041 | 1.007 | 0.011 | 0.005 | 0.026 | 0.089 | 1100 | 17.7 |
| 2.6 | 0.030 | 0.029 | 0.781 | 0.008 | 0.003 | 0.023 | 0.070 | 943 | 15.4 |
| 2.8 | 0.028 | 0.022 | 0.469 | 0.005 | 0.002 | 0.020 | 0.053 | 746 | 12.9 |
| 3.0 | 0.033 | 0.024 | 0.437 | 0.006 | 0.002 | 0.019 | 0.051 | 663 | 12.3 |
| 3.2 | 0.053 | 0.030 | 0.503 | 0.006 | 0.003 | 0.018 | 0.056 | 690 | 13.7 |
| 3.4 | 0.094 | 0.034 | 0.538 | 0.005 | 0.006 | 0.017 | 0.067 | 726 | 15.4 |
| 3.6 | 0.106 | 0.031 | 0.465 | 0.004 | 0.010 | 0.012 | 0.068 | 714 | 15.9 |
| 3.8 | 0.088 | 0.025 | 0.431 | 0.003 | 0.022 | 0.008 | 0.059 | 682 | 15.8 |
| 4.0 | 0.077 | 0.028 | 0.457 | 0.003 | 0.045 | 0.009 | 0.054 | 648 | 15.8 |
| 4.2 | 0.071 | 0.035 | 0.373 | 0.003 | 0.068 | 0.010 | 0.042 | 577 | 15.3 |
| 4.4 | 0.069 | 0.033 | 0.249 | 0.003 | 0.059 | 0.008 | 0.025 | 465 | 13.3 |
| 4.6 | 0.057 | 0.023 | 0.186 | 0.002 | 0.038 | 0.005 | 0.013 | 362 | 10.9 |
| 4.8 | 0.062 | 0.020 | 0.169 | 0.002 | 0.033 | 0.004 | 0.008 | 294 | 9.07 |
| 5.0 | 0.063 | 0.016 | 0.137 | 0.001 | 0.026 | 0.004 | 0.005 | 236 | 7.54 |
| 5.2 | 0.042 | 0.009 | 0.088 | 0.001 | 0.017 | 0.003 | 0.002 | 177 | 5.96 |
| 5.4 | 0.040 | 0.007 | 0.057 | 0.000 | 0.017 | 0.003 | 0.001 | 129 | 4.82 |
| 5.6 | 0.040 | 0.007 | 0.033 | 0.000 | 0.018 | 0.002 | 0.001 | 92.7 | 3.99 |
| 5.8 | 0.026 | 0.004 | 0.011 | 0.000 | 0.012 | 0.001 | 0.000 | 63.6 | 3.17 |
| 6.0 | 0.024 | 0.003 | 0.002 | 0.000 | 0.011 | 0.001 | 0.000 | 45.5 | 2.62 |
| 6.2 | 0.026 | 0.003 | 0.001 | 0.000 | 0.012 | 0.001 | 0.000 | 36.6 | 2.29 |
| 6.4 | 0.019 | 0.002 | 0.000 | 0.000 | 0.008 | 0.001 | 0.000 | 29.8 | 1.93 |
| 6.6 | 0.017 | 0.001 | 0.000 | 0.000 | 0.007 | 0.000 | 0.000 | 23.8 | 1.57 |
| 6.8 | 0.014 | 0.001 | 0.000 | 0.000 | 0.006 | 0.000 | 0.000 | 18.3 | 1.22 |
| 7.0 | 0.009 | 0.000 | 0.000 | 0.000 | 0.004 | 0.000 | 0.000 | 12.1 | 0.809 |
| 7.2 | 0.004 | 0.000 | 0.000 | 0.000 | 0.002 | 0.000 | 0.000 | 6.19 | 0.418 |
| 30.8 | 0.000 | 0.000 | 0.000 | 0.000 | 0.000 | 0.026 | 0.000 | 876 | 57.2 |
| 31.0 | 0.000 | 0.001 | 0.000 | 0.000 | 0.000 | 0.622 | 0.000 | 2970 | 194 |
| 31.2 | 0.000 | 0.005 | 0.000 | 0.000 | 0.000 | 3.053 | 0.000 | 5800 | 379 |
| 31.4 | 0.000 | 0.010 | 0.000 | 0.000 | 0.000 | 4.047 | 0.000 | 6610 | 432 |
| 31.6 | 0.000 | 0.005 | 0.000 | 0.000 | 0.000 | 1.604 | 0.000 | 4390 | 287 |
| 31.8 | 0.000 | 0.000 | 0.000 | 0.000 | 0.000 | 0.149 | 0.000 | 1690 | 110 |
| 32.0 | 0.000 | 0.000 | 0.000 | 0.000 | 0.000 | 0.003 | 0.000 | 373 | 24.3 |

The peaks at 1.5 keV are below. A peak's place in LAK is the energy that has the same share of the electrons above it.

| Phase | Binding energy (eV) | In LAK (eV) | Height (b/eV per atom) | Made of |
| --- | --- | --- | --- | --- |
| HfMo2 | 1.1 ± <0.1 | 1.1 | 1170 | Mo d 56%, Hf d 25%, Mo p 12% |
| HfMo2 | 2.3 ± <0.1 | 2.3 | 1120 | Mo d 78%, Hf d 11% |
| HfMo2 | 31.3 ± 0.1 | 31.4 | 6620 | Hf p 100% |

### Hf, a competing phase

In r²SCAN, on a 13×13×8 mesh, the Fermi level is at 8.8846 eV. The settings and the last cycles are below, and then, as a sample of VASP's projections, those of the highest filled band at the first k-point. The atoms are 2 Hf, in that order.

```
ENCUT = 500
ISMEAR = 0
SIGMA = 0.1
METAGGA = R2SCAN
LORBIT = 1
RWIGS = 1.45

       N       E                     dE             d eps       ncg     rms          rms(c)
DAV:   7    -0.958128694129E+02    0.29709E-05   -0.17487E-07  2568   0.326E-03    0.268E-02
DAV:   8    -0.958128693960E+02    0.16838E-07   -0.47075E-08  2475   0.182E-03
   1 F= -.95812869E+02 E0= -.95810064E+02  d E =-.561175E-02

band    10 # energy    4.99954555 # occ.  2.00000000
ion      s     py     pz     px    dxy    dyz    dz2    dxz  x2-y2  fy3x2   fxyz   fyz2    fz3   fxz2   fzx2    fx3    tot
    1  0.075  0.000  0.000  0.000  0.000  0.000  0.182  0.000  0.000  0.001  0.000  0.000  0.000  0.000  0.000  0.000  0.258
    2  0.075  0.000  0.000  0.000  0.000  0.000  0.182  0.000  0.000  0.001  0.000  0.000  0.000  0.000  0.000  0.000  0.258
tot    0.151  0.000  0.000  0.000  0.000  0.000  0.364  0.000  0.000  0.001  0.000  0.000  0.000  0.000  0.000  0.000  0.516
```

In LAK, on a 13×13×8 mesh, the Fermi level is at 9.1236 eV. The settings and the last cycles are below, and then, as a sample of VASP's projections, those of the highest filled band at the first k-point. The atoms are 2 Hf, in that order.

```
ENCUT = 500
ISMEAR = 0
SIGMA = 0.1
METAGGA = LAK
LORBIT = 1
RWIGS = 1.45

       N       E                     dE             d eps       ncg     rms          rms(c)
DAV:   9     0.925198640712E+02    0.36346E-05   -0.88056E-07  2454   0.667E-03    0.601E-02
DAV:  10     0.925198656667E+02    0.15956E-05   -0.53772E-08  2430   0.172E-03
   1 F= 0.92519866E+02 E0= 0.92522657E+02  d E =-.558322E-02

band    10 # energy    5.19710761 # occ.  2.00000000
ion      s     py     pz     px    dxy    dyz    dz2    dxz  x2-y2  fy3x2   fxyz   fyz2    fz3   fxz2   fzx2    fx3    tot
    1  0.074  0.000  0.000  0.000  0.000  0.000  0.180  0.000  0.000  0.001  0.000  0.000  0.000  0.000  0.000  0.000  0.254
    2  0.074  0.000  0.000  0.000  0.000  0.000  0.180  0.000  0.000  0.001  0.000  0.000  0.000  0.000  0.000  0.000  0.254
tot    0.148  0.000  0.000  0.000  0.000  0.000  0.360  0.000  0.000  0.001  0.000  0.000  0.000  0.000  0.000  0.000  0.509
```

The filled states of r²SCAN, per eV and atom, summed from VASP's projections with a Gaussian of standard deviation 0.15 eV, and the two spectra in barns per eV and atom, are below. Rows with next to no filled states are left out.

| Binding energy (eV) | Hf s | Hf p | Hf d | Hf f | At 1.5 keV | At 6 keV |
| --- | --- | --- | --- | --- | --- | --- |
| -0.4 | 0.000 | 0.000 | 0.002 | 0.000 | 28.4 | 1.01 |
| -0.2 | 0.000 | 0.005 | 0.028 | 0.001 | 99 | 3.49 |
| 0.0 | 0.002 | 0.020 | 0.121 | 0.003 | 231 | 8.09 |
| 0.2 | 0.003 | 0.040 | 0.250 | 0.006 | 389 | 13.6 |
| 0.4 | 0.004 | 0.048 | 0.295 | 0.007 | 550 | 19.2 |
| 0.6 | 0.005 | 0.064 | 0.401 | 0.008 | 753 | 26.4 |
| 0.8 | 0.010 | 0.107 | 0.632 | 0.012 | 962 | 34 |
| 1.0 | 0.013 | 0.117 | 0.638 | 0.011 | 1060 | 37.5 |
| 1.2 | 0.015 | 0.106 | 0.594 | 0.009 | 1020 | 36.3 |
| 1.4 | 0.015 | 0.088 | 0.543 | 0.007 | 917 | 32.4 |
| 1.6 | 0.012 | 0.070 | 0.445 | 0.005 | 785 | 27.6 |
| 1.8 | 0.011 | 0.051 | 0.368 | 0.003 | 685 | 23.9 |
| 2.0 | 0.018 | 0.043 | 0.366 | 0.003 | 654 | 22.8 |
| 2.2 | 0.033 | 0.044 | 0.418 | 0.004 | 654 | 23.1 |
| 2.4 | 0.042 | 0.039 | 0.361 | 0.003 | 623 | 22.5 |
| 2.6 | 0.057 | 0.036 | 0.300 | 0.003 | 575 | 21.6 |
| 2.8 | 0.076 | 0.039 | 0.295 | 0.002 | 527 | 20.7 |
| 3.0 | 0.078 | 0.036 | 0.217 | 0.002 | 471 | 19.3 |
| 3.2 | 0.085 | 0.033 | 0.195 | 0.001 | 425 | 18.1 |
| 3.4 | 0.089 | 0.029 | 0.174 | 0.001 | 404 | 17.9 |
| 3.6 | 0.112 | 0.033 | 0.176 | 0.001 | 394 | 18 |
| 3.8 | 0.123 | 0.035 | 0.159 | 0.001 | 350 | 16.7 |
| 4.0 | 0.085 | 0.026 | 0.083 | 0.000 | 265 | 13.2 |
| 4.2 | 0.064 | 0.019 | 0.044 | 0.000 | 189 | 10.1 |
| 4.4 | 0.068 | 0.020 | 0.032 | 0.000 | 153 | 8.78 |
| 4.6 | 0.081 | 0.024 | 0.027 | 0.000 | 134 | 8.11 |
| 4.8 | 0.060 | 0.017 | 0.016 | 0.000 | 108 | 6.75 |
| 5.0 | 0.038 | 0.010 | 0.008 | 0.000 | 85 | 5.48 |
| 5.2 | 0.053 | 0.013 | 0.008 | 0.000 | 77.9 | 5.16 |
| 5.4 | 0.054 | 0.012 | 0.007 | 0.000 | 75 | 5.07 |
| 5.6 | 0.049 | 0.010 | 0.005 | 0.000 | 66.2 | 4.55 |
| 5.8 | 0.037 | 0.007 | 0.003 | 0.000 | 55.3 | 3.86 |
| 6.0 | 0.038 | 0.006 | 0.002 | 0.000 | 48.1 | 3.41 |
| 6.2 | 0.034 | 0.005 | 0.001 | 0.000 | 44.7 | 3.21 |
| 6.4 | 0.040 | 0.005 | 0.001 | 0.000 | 41.4 | 3 |
| 6.6 | 0.030 | 0.003 | 0.001 | 0.000 | 35 | 2.56 |
| 6.8 | 0.021 | 0.002 | 0.000 | 0.000 | 28.9 | 2.13 |
| 7.0 | 0.028 | 0.002 | 0.000 | 0.000 | 25.6 | 1.9 |
| 7.2 | 0.020 | 0.001 | 0.000 | 0.000 | 21.1 | 1.58 |
| 7.4 | 0.014 | 0.000 | 0.000 | 0.000 | 15.2 | 1.14 |
| 7.6 | 0.010 | 0.000 | 0.000 | 0.000 | 9.6 | 0.724 |
| 7.8 | 0.003 | 0.000 | 0.000 | 0.000 | 4.69 | 0.354 |
| 31.0 | 0.000 | 0.048 | 0.000 | 0.000 | 1560 | 102 |
| 31.2 | 0.000 | 1.063 | 0.000 | 0.000 | 5460 | 357 |
| 31.4 | 0.000 | 5.503 | 0.001 | 0.000 | 11400 | 747 |
| 31.6 | 0.000 | 8.178 | 0.001 | 0.000 | 15100 | 990 |
| 31.8 | 0.001 | 5.905 | 0.001 | 0.000 | 14200 | 928 |
| 32.0 | 0.001 | 4.705 | 0.001 | 0.000 | 10700 | 699 |
| 32.2 | 0.001 | 2.667 | 0.000 | 0.000 | 6450 | 422 |
| 32.4 | 0.000 | 0.465 | 0.000 | 0.000 | 2750 | 180 |
| 32.6 | 0.000 | 0.020 | 0.000 | 0.000 | 733 | 48 |

The peaks at 1.5 keV are below. A peak's place in LAK is the energy that has the same share of the electrons above it.

| Phase | Binding energy (eV) | In LAK (eV) | Height (b/eV per atom) | Made of |
| --- | --- | --- | --- | --- |
| Hf | 1.0 ± 0.1 | 1.1 | 1060 | Hf d 84%, Hf p 15% |
| Hf | 31.7 ± 0.2 | 31.9 | 15200 | Hf p 100% |

### Hf2Ga, a competing phase

In r²SCAN, on a 9×8×8 mesh, the Fermi level is at 8.4726 eV. The settings and the last cycles are below, and then, as a sample of VASP's projections, those of the highest filled band at the first k-point. The atoms are 2 Ga, 4 Hf, in that order.

```
ENCUT = 500
ISMEAR = 0
SIGMA = 0.1
METAGGA = R2SCAN
LORBIT = 1
RWIGS = 1.22 1.45

       N       E                     dE             d eps       ncg     rms          rms(c)
DAV:   7    -0.217359327025E+03   -0.37853E-05   -0.16848E-04 16044   0.452E-02    0.140E-01
DAV:   8    -0.217359328303E+03   -0.12771E-05   -0.69701E-06 10232   0.191E-02
   1 F= -.21735933E+03 E0= -.21734652E+03  d E =-.256159E-01

band    38 # energy    7.88619214 # occ.  2.00000000
ion      s     py     pz     px    dxy    dyz    dz2    dxz  x2-y2  fy3x2   fxyz   fyz2    fz3   fxz2   fzx2    fx3    tot
    1  0.000  0.000  0.000  0.000  0.007  0.000  0.000  0.000  0.000  0.000  0.000  0.000  0.000  0.000  0.001  0.000  0.008
    2  0.000  0.000  0.000  0.000  0.007  0.000  0.000  0.000  0.000  0.000  0.000  0.000  0.000  0.000  0.001  0.000  0.008
    3  0.010  0.010  0.000  0.010  0.040  0.000  0.044  0.000  0.000  0.000  0.000  0.000  0.000  0.000  0.000  0.000  0.114
    4  0.010  0.010  0.000  0.010  0.040  0.000  0.044  0.000  0.000  0.000  0.000  0.000  0.000  0.000  0.000  0.000  0.114
    5  0.010  0.010  0.000  0.010  0.040  0.000  0.044  0.000  0.000  0.000  0.000  0.000  0.000  0.000  0.000  0.000  0.114
    6  0.010  0.010  0.000  0.010  0.040  0.000  0.044  0.000  0.000  0.000  0.000  0.000  0.000  0.000  0.000  0.000  0.114
tot    0.041  0.041  0.000  0.041  0.173  0.000  0.174  0.000  0.000  0.001  0.000  0.000  0.000  0.000  0.002  0.001  0.474
```

In LAK, on a 9×8×8 mesh, the Fermi level is at 8.7101 eV. The settings and the last cycles are below, and then, as a sample of VASP's projections, those of the highest filled band at the first k-point. The atoms are 2 Ga, 4 Hf, in that order.

```
ENCUT = 500
ISMEAR = 0
SIGMA = 0.1
METAGGA = LAK
LORBIT = 1
RWIGS = 1.22 1.45

       N       E                     dE             d eps       ncg     rms          rms(c)
DAV:  10     0.209432592153E+03    0.52374E-04   -0.28166E-06  8932   0.167E-02    0.481E-02
DAV:  11     0.209432597828E+03    0.56754E-05   -0.14084E-06  8800   0.118E-02
   1 F= 0.20943260E+03 E0= 0.20944510E+03  d E =-.250005E-01

band    38 # energy    8.06109418 # occ.  2.00000000
ion      s     py     pz     px    dxy    dyz    dz2    dxz  x2-y2  fy3x2   fxyz   fyz2    fz3   fxz2   fzx2    fx3    tot
    1  0.000  0.000  0.000  0.000  0.007  0.000  0.000  0.000  0.000  0.000  0.000  0.000  0.000  0.000  0.001  0.000  0.009
    2  0.000  0.000  0.000  0.000  0.007  0.000  0.000  0.000  0.000  0.000  0.000  0.000  0.000  0.000  0.001  0.000  0.009
    3  0.010  0.011  0.000  0.011  0.036  0.000  0.043  0.000  0.000  0.000  0.000  0.000  0.000  0.000  0.000  0.000  0.111
    4  0.010  0.011  0.000  0.011  0.036  0.000  0.043  0.000  0.000  0.000  0.000  0.000  0.000  0.000  0.000  0.000  0.111
    5  0.010  0.011  0.000  0.011  0.036  0.000  0.043  0.000  0.000  0.000  0.000  0.000  0.000  0.000  0.000  0.000  0.111
    6  0.010  0.011  0.000  0.011  0.036  0.000  0.043  0.000  0.000  0.000  0.000  0.000  0.000  0.000  0.000  0.000  0.111
tot    0.039  0.042  0.000  0.042  0.161  0.000  0.171  0.000  0.000  0.001  0.000  0.000  0.000  0.000  0.002  0.001  0.459
```

The filled states of r²SCAN, per eV and atom, summed from VASP's projections with a Gaussian of standard deviation 0.15 eV, and the two spectra in barns per eV and atom, are below. Rows with next to no filled states are left out.

| Binding energy (eV) | Ga s | Ga p | Ga d | Hf s | Hf p | Hf d | Hf f | At 1.5 keV | At 6 keV |
| --- | --- | --- | --- | --- | --- | --- | --- | --- | --- |
| -0.4 | 0.000 | 0.000 | 0.000 | 0.000 | 0.000 | 0.003 | 0.000 | 48.2 | 1.56 |
| -0.2 | 0.000 | 0.006 | 0.001 | 0.001 | 0.005 | 0.044 | 0.001 | 178 | 5.77 |
| 0.0 | 0.001 | 0.029 | 0.005 | 0.004 | 0.022 | 0.212 | 0.003 | 438 | 14.3 |
| 0.2 | 0.002 | 0.063 | 0.010 | 0.008 | 0.052 | 0.451 | 0.006 | 763 | 25.1 |
| 0.4 | 0.005 | 0.091 | 0.012 | 0.010 | 0.087 | 0.609 | 0.008 | 1010 | 33.7 |
| 0.6 | 0.006 | 0.096 | 0.011 | 0.010 | 0.095 | 0.623 | 0.007 | 1100 | 36.9 |
| 0.8 | 0.005 | 0.101 | 0.009 | 0.009 | 0.091 | 0.570 | 0.007 | 1040 | 35.1 |
| 1.0 | 0.004 | 0.116 | 0.008 | 0.009 | 0.082 | 0.479 | 0.005 | 880 | 29.7 |
| 1.2 | 0.005 | 0.090 | 0.006 | 0.013 | 0.049 | 0.295 | 0.004 | 656 | 22.4 |
| 1.4 | 0.008 | 0.062 | 0.005 | 0.022 | 0.034 | 0.178 | 0.003 | 461 | 16.2 |
| 1.6 | 0.010 | 0.049 | 0.004 | 0.028 | 0.030 | 0.133 | 0.002 | 339 | 12.5 |
| 1.8 | 0.008 | 0.039 | 0.003 | 0.024 | 0.022 | 0.092 | 0.002 | 276 | 10.5 |
| 2.0 | 0.009 | 0.039 | 0.004 | 0.028 | 0.020 | 0.095 | 0.001 | 258 | 9.92 |
| 2.2 | 0.009 | 0.041 | 0.004 | 0.036 | 0.021 | 0.107 | 0.001 | 261 | 10.1 |
| 2.4 | 0.008 | 0.045 | 0.004 | 0.037 | 0.019 | 0.102 | 0.001 | 256 | 9.96 |
| 2.6 | 0.009 | 0.045 | 0.004 | 0.035 | 0.016 | 0.089 | 0.001 | 235 | 9.25 |
| 2.8 | 0.013 | 0.035 | 0.003 | 0.032 | 0.014 | 0.068 | 0.001 | 208 | 8.4 |
| 3.0 | 0.013 | 0.033 | 0.003 | 0.033 | 0.014 | 0.058 | 0.001 | 186 | 7.74 |
| 3.2 | 0.006 | 0.031 | 0.002 | 0.036 | 0.013 | 0.048 | 0.001 | 171 | 7.38 |
| 3.4 | 0.007 | 0.031 | 0.002 | 0.041 | 0.013 | 0.048 | 0.000 | 165 | 7.32 |
| 3.6 | 0.011 | 0.027 | 0.002 | 0.042 | 0.013 | 0.044 | 0.000 | 162 | 7.36 |
| 3.8 | 0.015 | 0.027 | 0.002 | 0.041 | 0.012 | 0.039 | 0.000 | 159 | 7.4 |
| 4.0 | 0.021 | 0.025 | 0.002 | 0.043 | 0.013 | 0.036 | 0.000 | 155 | 7.39 |
| 4.2 | 0.022 | 0.022 | 0.002 | 0.043 | 0.012 | 0.032 | 0.000 | 146 | 7.12 |
| 4.4 | 0.018 | 0.020 | 0.002 | 0.039 | 0.010 | 0.025 | 0.000 | 137 | 6.77 |
| 4.6 | 0.027 | 0.020 | 0.002 | 0.036 | 0.010 | 0.023 | 0.000 | 136 | 6.72 |
| 4.8 | 0.047 | 0.023 | 0.002 | 0.034 | 0.010 | 0.030 | 0.001 | 130 | 6.41 |
| 5.0 | 0.027 | 0.016 | 0.001 | 0.024 | 0.006 | 0.018 | 0.000 | 104 | 5.12 |
| 5.2 | 0.009 | 0.010 | 0.000 | 0.020 | 0.003 | 0.007 | 0.000 | 74.9 | 3.76 |
| 5.4 | 0.018 | 0.009 | 0.000 | 0.014 | 0.003 | 0.009 | 0.000 | 67.1 | 3.35 |
| 5.6 | 0.037 | 0.011 | 0.001 | 0.009 | 0.005 | 0.014 | 0.000 | 69.6 | 3.4 |
| 5.8 | 0.030 | 0.009 | 0.000 | 0.006 | 0.004 | 0.010 | 0.000 | 63.5 | 3.07 |
| 6.0 | 0.021 | 0.006 | 0.000 | 0.004 | 0.003 | 0.006 | 0.000 | 53.5 | 2.6 |
| 6.2 | 0.025 | 0.005 | 0.000 | 0.003 | 0.003 | 0.007 | 0.000 | 52.5 | 2.58 |
| 6.4 | 0.034 | 0.007 | 0.000 | 0.004 | 0.004 | 0.008 | 0.000 | 58.2 | 2.9 |
| 6.6 | 0.035 | 0.007 | 0.000 | 0.005 | 0.004 | 0.008 | 0.000 | 62.1 | 3.14 |
| 6.8 | 0.034 | 0.006 | 0.000 | 0.005 | 0.004 | 0.007 | 0.000 | 63.7 | 3.27 |
| 7.0 | 0.038 | 0.006 | 0.000 | 0.005 | 0.005 | 0.007 | 0.000 | 66.6 | 3.46 |
| 7.2 | 0.042 | 0.005 | 0.000 | 0.006 | 0.005 | 0.007 | 0.000 | 72.1 | 3.79 |
| 7.4 | 0.047 | 0.005 | 0.000 | 0.007 | 0.006 | 0.006 | 0.000 | 80.9 | 4.32 |
| 7.6 | 0.059 | 0.005 | 0.001 | 0.009 | 0.007 | 0.007 | 0.000 | 92.2 | 4.98 |
| 7.8 | 0.066 | 0.004 | 0.001 | 0.009 | 0.008 | 0.007 | 0.000 | 102 | 5.59 |
| 8.0 | 0.073 | 0.003 | 0.001 | 0.011 | 0.009 | 0.006 | 0.000 | 110 | 6.05 |
| 8.2 | 0.076 | 0.003 | 0.001 | 0.014 | 0.008 | 0.006 | 0.000 | 112 | 6.26 |
| 8.4 | 0.075 | 0.002 | 0.001 | 0.015 | 0.008 | 0.005 | 0.000 | 107 | 5.99 |
| 8.6 | 0.060 | 0.002 | 0.001 | 0.014 | 0.006 | 0.004 | 0.000 | 91.9 | 5.21 |
| 8.8 | 0.047 | 0.001 | 0.001 | 0.014 | 0.004 | 0.003 | 0.000 | 73 | 4.19 |
| 9.0 | 0.033 | 0.001 | 0.001 | 0.011 | 0.002 | 0.002 | 0.000 | 55 | 3.19 |
| 9.2 | 0.025 | 0.000 | 0.001 | 0.010 | 0.001 | 0.001 | 0.000 | 39.9 | 2.34 |
| 9.4 | 0.017 | 0.000 | 0.000 | 0.007 | 0.001 | 0.001 | 0.000 | 26.5 | 1.56 |
| 9.6 | 0.008 | 0.000 | 0.000 | 0.004 | 0.000 | 0.000 | 0.000 | 14.5 | 0.858 |
| 9.8 | 0.002 | 0.000 | 0.000 | 0.001 | 0.000 | 0.000 | 0.000 | 5.79 | 0.345 |
| 13.6 | 0.000 | 0.000 | 0.009 | 0.000 | 0.000 | 0.000 | 0.000 | 420 | 2.14 |
| 13.8 | 0.000 | 0.000 | 0.314 | 0.000 | 0.000 | 0.000 | 0.000 | 1820 | 9.32 |
| 14.0 | 0.001 | 0.000 | 2.914 | 0.001 | 0.001 | 0.002 | 0.000 | 4570 | 23.3 |
| 14.2 | 0.001 | 0.001 | 6.910 | 0.002 | 0.004 | 0.006 | 0.000 | 6650 | 34 |
| 14.4 | 0.001 | 0.001 | 4.630 | 0.002 | 0.003 | 0.004 | 0.000 | 5730 | 29.4 |
| 14.6 | 0.002 | 0.000 | 1.284 | 0.000 | 0.001 | 0.001 | 0.000 | 3010 | 15.5 |
| 14.8 | 0.000 | 0.000 | 0.170 | 0.000 | 0.000 | 0.000 | 0.000 | 998 | 5.13 |
| 15.0 | 0.000 | 0.000 | 0.007 | 0.000 | 0.000 | 0.000 | 0.000 | 212 | 1.09 |
| 30.4 | 0.000 | 0.000 | 0.000 | 0.000 | 0.001 | 0.000 | 0.000 | 250 | 16.3 |
| 30.6 | 0.000 | 0.000 | 0.000 | 0.000 | 0.073 | 0.000 | 0.000 | 1330 | 86.9 |
| 30.8 | 0.000 | 0.000 | 0.000 | 0.000 | 1.069 | 0.000 | 0.000 | 4230 | 277 |
| 31.0 | 0.000 | 0.000 | 0.000 | 0.000 | 3.917 | 0.000 | 0.000 | 8500 | 556 |
| 31.2 | 0.001 | 0.001 | 0.001 | 0.000 | 5.952 | 0.000 | 0.000 | 11300 | 738 |
| 31.4 | 0.001 | 0.001 | 0.000 | 0.000 | 5.057 | 0.000 | 0.000 | 10200 | 670 |
| 31.6 | 0.000 | 0.000 | 0.000 | 0.000 | 2.437 | 0.000 | 0.000 | 6410 | 419 |
| 31.8 | 0.000 | 0.000 | 0.000 | 0.000 | 0.501 | 0.000 | 0.000 | 2700 | 177 |
| 32.0 | 0.000 | 0.000 | 0.000 | 0.000 | 0.026 | 0.000 | 0.000 | 733 | 47.9 |

The peaks at 1.5 keV are below. A peak's place in LAK is the energy that has the same share of the electrons above it.

| Phase | Binding energy (eV) | In LAK (eV) | Height (b/eV per atom) | Made of |
| --- | --- | --- | --- | --- |
| Hf2Ga | 0.6 ± <0.1 | 0.6 | 1100 | Hf d 78%, Hf p 12% |
| Hf2Ga | 14.2 ± <0.1 | 14.2 | 6650 | Ga d 100% |
| Hf2Ga | 31.2 ± 0.1 | 31.3 | 11300 | Hf p 100% |

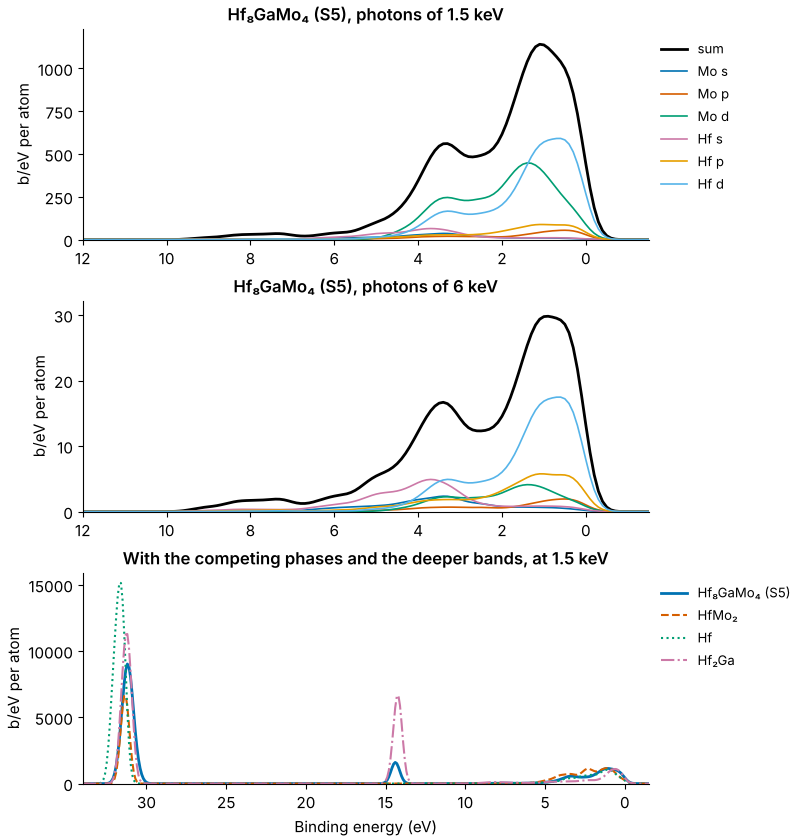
The valence photoemission of Hf8GaMo4 (S5) in r²SCAN without spin–orbit coupling, by orbital at two photon energies, and beside its competing phases. Each crystal's energies are counted from its own valence top, or Fermi level if it has no gap, and lines are drawn 0.6 eV wide. The first two panels are scaled to the upper band, so a deeper peak may run off them.

Each is the whole time from the start to the converged result. Like runs can differ several times over from one machine to another.

```
```
